# Simulated properties of Zr2Ti2Mn3Fe2Sn3F44, polymorph F1 (part 3 of 5)

The nominal charges in Zr2Ti2Mn3Fe2Sn3F44 are Zr +4, Ti +4, Mn +4, Fe +2, Sn +4 and F -1. A structure search gave the polymorphs and their orderings their names. “The learned potential” is the interatomic potential of that search. Our DFT code, like VASP, is a plane-wave DFT code. These logs supplement a report on the compound, whose other calculations supply the inputs that aren't derived here.

F1-6, an ordering of polymorph F1, as relaxed in r²SCAN+rVV10 with no U, in fractional coordinates:
P1; a 7.638, b 8.603, c 12.118, α 77.9, β 81.6, γ 64.8
Zr 0.889 0.758 0.415
Zr 0.425 0.796 0.087
Ti 0.069 0.138 0.729
Ti 0.819 0.640 0.734
Mn 0.658 0.307 0.074
Mn 0.570 0.148 0.711
Mn 0.321 0.641 0.718
Fe 0.109 0.245 0.402
Fe 0.611 0.249 0.392
Sn 0.162 0.308 0.067
Sn 0.357 0.745 0.386
Sn 0.877 0.817 0.071
F 0.669 0.309 0.932
F 0.296 0.606 0.863
F 0.093 0.224 0.564
F 0.830 0.148 0.697
F 0.870 0.770 0.238
F 0.943 0.383 0.738
F 0.875 0.210 0.408
F 0.081 0.553 0.083
F 0.840 0.623 0.574
F 0.569 0.176 0.553
F 0.144 0.809 0.081
F 0.437 0.839 0.926
F 0.045 0.094 0.876
F 0.258 0.993 0.427
F 0.575 0.638 0.729
F 0.082 0.876 0.323
F 0.698 0.880 0.714
F 0.423 0.890 0.241
F 0.819 0.068 0.100
F 0.692 0.016 0.363
F 0.615 0.747 0.413
F 0.886 0.347 0.061
F 0.198 0.341 0.908
F 0.813 0.596 0.881
F 0.966 0.492 0.386
F 0.316 0.138 0.722
F 0.723 0.656 0.111
F 0.447 0.398 0.702
F 0.651 0.310 0.229
F 0.498 0.540 0.053
F 0.548 0.481 0.419
F 0.348 0.281 0.377
F 0.588 0.956 0.055
F 0.918 0.839 0.912
F 0.569 0.110 0.855
F 0.915 0.883 0.523
F 0.067 0.639 0.710
F 0.114 0.261 0.235
F 0.186 0.905 0.710
F 0.383 0.634 0.243
F 0.220 0.061 0.073
F 0.354 0.703 0.561
F 0.184 0.607 0.447
F 0.427 0.264 0.106
Zr has 8 F at 1.90–2.20 Å; Ti has 6 F at 1.74–1.99 Å; Mn has 5 or 6 F at 1.70–2.04 Å (uncounted ones from 2.07); Fe has 6 F at 1.91–2.00 Å; Sn has 6 to 8 F at 1.89–2.13 Å.
By those neighbours, no two Zr share an anion; the Ti polyhedra share corners with one another and form isolated groups; the Mn polyhedra share corners with one another and form isolated groups; the Fe polyhedra share corners with one another and form chains; the Sn polyhedra share corners with one another and form isolated groups. All the bonds between cations and anions together form sheets.

F1-1, one ordering of polymorph F1, as relaxed in r²SCAN+rVV10 with no U, in fractional coordinates:
P1; a 7.639, b 8.632, c 12.123, α 77.9, β 81.5, γ 64.5
Zr 0.888 0.757 0.415
Zr 0.354 0.745 0.388
Ti 0.069 0.138 0.730
Ti 0.817 0.639 0.737
Mn 0.658 0.307 0.074
Mn 0.571 0.146 0.711
Mn 0.320 0.639 0.722
Fe 0.108 0.249 0.403
Fe 0.612 0.247 0.393
Sn 0.163 0.305 0.066
Sn 0.877 0.817 0.071
Sn 0.425 0.796 0.091
F 0.670 0.310 0.932
F 0.294 0.603 0.867
F 0.095 0.226 0.563
F 0.833 0.149 0.693
F 0.872 0.769 0.237
F 0.941 0.385 0.738
F 0.877 0.209 0.406
F 0.078 0.552 0.079
F 0.837 0.627 0.574
F 0.569 0.176 0.552
F 0.148 0.805 0.083
F 0.437 0.837 0.931
F 0.040 0.096 0.876
F 0.258 0.997 0.423
F 0.576 0.637 0.731
F 0.081 0.875 0.321
F 0.698 0.879 0.713
F 0.420 0.891 0.237
F 0.819 0.070 0.099
F 0.690 0.015 0.363
F 0.616 0.749 0.411
F 0.882 0.347 0.061
F 0.198 0.335 0.907
F 0.814 0.597 0.883
F 0.961 0.493 0.385
F 0.314 0.137 0.723
F 0.718 0.657 0.114
F 0.448 0.396 0.703
F 0.650 0.308 0.228
F 0.502 0.537 0.052
F 0.548 0.479 0.417
F 0.347 0.283 0.375
F 0.590 0.958 0.056
F 0.918 0.840 0.912
F 0.573 0.108 0.854
F 0.923 0.881 0.520
F 0.064 0.639 0.711
F 0.117 0.264 0.233
F 0.187 0.905 0.711
F 0.387 0.636 0.238
F 0.217 0.059 0.075
F 0.350 0.700 0.564
F 0.183 0.602 0.444
F 0.430 0.266 0.103
Zr has 8 F at 1.94–2.20 Å; Ti has 6 F at 1.73–2.02 Å; Mn has 5 or 6 F at 1.70–1.99 Å (uncounted ones from 2.06); Fe has 6 F at 1.90–2.03 Å; Sn has 6 to 8 F at 1.88–2.19 Å.
By those neighbours, the Zr polyhedra share corners and edges with one another and form chains; the Ti polyhedra share corners with one another and form isolated groups; the Mn polyhedra share corners with one another and form isolated groups; the Fe polyhedra share corners with one another and form chains; the Sn polyhedra share corners and edges with one another and form sheets. All the bonds between cations and anions together form sheets.

A calculation below may use another cell or other axes, or relax the structure again.

## The vibrations under pressure: polymorph F1 of Zr2Ti2Mn3Fe2Sn3F44

### Ordering F1-6 (P1)

It stands for 79% of the polymorph at 300 K. Its modes are its own, so what follows isn't averaged with other orderings.

The modes are from r²SCAN+rVV10 with a Hubbard U of 3.79 eV on Fe and 5.39 eV on Mn, in our DFT code. The log of the vibrations tells of the spins and the U.

Pressure shortens bonds and usually raises their frequencies, and a mode that falls instead may point to a coming distortion. The elastic constants and the atoms' shifts under strain, from strained cells, gave the cell and the atoms for a small pressure of each sign. Each of those cells then had its force constants calculated as the relaxed one had, by displacements of 0.015 Å in r²SCAN+rVV10 with a Hubbard U of 3.79 eV on Fe and 5.39 eV on Mn, in our DFT code.

### The squeezed cell

Its vectors, as rows in Å, are:

```
 7.6535   0.0048   0.0041
 3.6818   7.7906  -0.0040
 1.7869   1.9561  11.6967
```

It returned this stress in GPa, positive in tension:

```
-0.6219   0.0005   0.0008
 0.0005  -0.6222   0.0016
 0.0008   0.0016  -0.6377
```

So its pressure is +0.6258 GPa from the relaxed cell's 0.0015, at a volume -1.20% from it. The largest force left on an atom is 6.1 meV/Å. Its displaced cells returned these forces in eV/Å, with the shifts in Å:

```
at rest
F1 -0.00159 0.00016 0.00177
F2 -0.00107 -0.00147 -0.00329
F3 -0.00033 0.00058 -0.00034
F4 0.00078 0.00004 -0.00098
F5 0.00041 0.00037 -0.00123
F6 -0.00074 0.00007 -0.00269
F7 -0.00015 0.00008 -0.00008
F8 -0.00221 -0.00102 0.00496
F9 -0.00012 -0.00027 0.00008
F10 -0.00022 0.00045 -0.00108
F11 0.00029 0.00013 0.00119
F12 -0.00113 0.00026 0.00182
F13 0.00037 -0.00059 -0.00413
F14 0.00001 0.00084 0.00000
F15 0.00167 -0.00048 -0.00150
F16 0.00005 -0.00032 0.00029
F17 -0.00052 -0.00138 -0.00157
F18 -0.00021 0.00050 0.00037
F19 -0.00137 -0.00038 0.00229
F20 0.00009 0.00092 -0.00009
F21 -0.00016 0.00028 -0.00008
F22 -0.00014 -0.00243 0.00218
F23 0.00099 0.00178 0.00444
F24 0.00140 0.00100 -0.00528
F25 0.00001 -0.00038 0.00020
F26 -0.00127 -0.00156 -0.00225
F27 -0.00052 0.00195 0.00380
F28 0.00076 0.00013 -0.00103
F29 0.00004 -0.00024 0.00005
F30 0.00132 -0.00149 0.00157
F31 -0.00037 -0.00014 0.00000
F32 0.00004 0.00024 0.00008
F33 0.00066 -0.00306 0.00526
F34 -0.00011 0.00148 0.00080
F35 0.00027 0.00274 -0.00260
F36 0.00010 0.00021 -0.00052
F37 -0.00052 -0.00023 -0.00099
F38 -0.00027 -0.00026 -0.00040
F39 0.00052 0.00052 -0.00074
F40 -0.00071 0.00000 0.00016
F41 0.00171 -0.00019 0.00190
F42 0.00043 -0.00027 0.00115
F43 -0.00014 0.00001 -0.00035
F44 0.00049 0.00023 0.00094
Ti1 -0.00009 0.00065 -0.00192
Ti2 -0.00116 0.00065 -0.00217
Mn1 -0.00096 -0.00066 0.00091
Mn2 0.00035 0.00068 -0.00154
Mn3 0.00012 0.00013 -0.00287
Fe1 0.00055 -0.00070 0.00094
Fe2 -0.00005 -0.00052 0.00128
Zr1 0.00007 -0.00034 0.00045
Zr2 0.00117 0.00099 0.00239
Sn1 0.00188 0.00198 -0.00193
Sn2 0.00061 -0.00033 -0.00015
Sn3 -0.00108 -0.00142 0.00041

F1 moved by 0.01500 0.00001 0.00001
F1 -0.05585 -0.00202 -0.02455
F2 0.00050 -0.00378 -0.00140
F3 -0.00026 0.00056 -0.00107
F4 -0.00017 0.00006 -0.00109
F5 0.00037 0.00032 -0.00134
F6 0.00031 0.00018 -0.00446
F7 -0.00022 0.00008 -0.00015
F8 -0.00162 -0.00123 0.00494
F9 -0.00012 -0.00020 -0.00044
F10 -0.00025 0.00043 -0.00032
F11 0.00044 -0.00004 0.00122
F12 -0.00111 0.00023 0.00208
F13 0.00538 -0.00635 -0.00871
F14 0.00003 0.00068 -0.00004
F15 0.00070 -0.00050 -0.00153
F16 0.00014 -0.00037 0.00027
F17 -0.00057 -0.00068 -0.00166
F18 -0.00014 0.00054 0.00024
F19 -0.00337 -0.00167 0.00588
F20 0.00004 0.00085 -0.00010
F21 -0.00029 0.00029 -0.00013
F22 0.01085 0.00126 0.01844
F23 0.00209 0.00183 0.00452
F24 0.00291 0.00298 -0.00726
F25 0.00003 -0.00034 0.00013
F26 -0.00020 -0.00155 -0.00237
F27 -0.00072 0.00240 0.00378
F28 0.00081 0.00024 -0.00081
F29 -0.00483 -0.00013 -0.00019
F30 -0.00187 -0.00568 -0.00148
F31 -0.00038 0.00003 0.00002
F32 -0.00004 0.00022 -0.00003
F33 0.00058 -0.00253 0.00520
F34 -0.00012 0.00149 0.00097
F35 0.00721 0.01134 0.00399
F36 0.00010 0.00021 -0.00058
F37 0.00028 -0.00023 -0.00107
F38 0.00069 -0.00038 -0.00025
F39 0.00052 -0.00059 -0.00093
F40 -0.00071 -0.00009 -0.00010
F41 0.00230 -0.00054 0.00195
F42 0.00039 -0.00035 0.00170
F43 -0.00003 0.00001 -0.00038
F44 0.00697 -0.00042 -0.01314
Ti1 0.00002 0.00149 0.00185
Ti2 -0.00091 -0.00066 0.00070
Mn1 0.03510 -0.00004 0.02122
Mn2 0.00078 0.00082 -0.00317
Mn3 0.00010 0.00095 -0.00507
Fe1 0.00041 -0.00060 0.00136
Fe2 0.00015 -0.00052 0.00127
Zr1 0.00001 -0.00040 0.00080
Zr2 0.00109 0.00167 0.00220
Sn1 -0.00752 0.00243 -0.00149
Sn2 0.00057 -0.00030 -0.00002
Sn3 -0.00060 -0.00148 0.00044

F1 moved by -0.01500 -0.00001 -0.00001
F1 0.05286 0.00285 0.02992
F2 -0.00269 0.00091 -0.00522
F3 -0.00041 0.00060 0.00038
F4 0.00172 0.00002 -0.00088
F5 0.00044 0.00043 -0.00111
F6 -0.00176 -0.00004 -0.00097
F7 -0.00010 0.00007 -0.00002
F8 -0.00281 -0.00079 0.00498
F9 -0.00013 -0.00035 0.00059
F10 -0.00018 0.00047 -0.00185
F11 0.00015 0.00030 0.00115
F12 -0.00114 0.00030 0.00154
F13 -0.00450 0.00496 0.00035
F14 -0.00001 0.00099 0.00005
F15 0.00265 -0.00047 -0.00147
F16 -0.00005 -0.00027 0.00031
F17 -0.00046 -0.00204 -0.00148
F18 -0.00028 0.00046 0.00051
F19 0.00058 0.00082 -0.00136
F20 0.00014 0.00101 -0.00008
F21 -0.00003 0.00027 -0.00004
F22 -0.01052 -0.00593 -0.01349
F23 -0.00010 0.00172 0.00434
F24 -0.00007 -0.00092 -0.00333
F25 -0.00002 -0.00041 0.00026
F26 -0.00231 -0.00157 -0.00213
F27 -0.00033 0.00151 0.00381
F28 0.00070 0.00000 -0.00126
F29 0.00492 -0.00034 0.00045
F30 0.00456 0.00269 0.00449
F31 -0.00036 -0.00033 -0.00002
F32 0.00013 0.00025 0.00019
F33 0.00074 -0.00359 0.00531
F34 -0.00010 0.00148 0.00063
F35 -0.00681 -0.00611 -0.00932
F36 0.00009 0.00021 -0.00047
F37 -0.00132 -0.00024 -0.00091
F38 -0.00123 -0.00013 -0.00052
F39 0.00053 0.00163 -0.00056
F40 -0.00070 0.00009 0.00042
F41 0.00112 0.00015 0.00186
F42 0.00047 -0.00018 0.00059
F43 -0.00024 0.00001 -0.00032
F44 -0.00632 0.00085 0.01548
Ti1 -0.00021 -0.00022 -0.00567
Ti2 -0.00142 0.00194 -0.00501
Mn1 -0.03749 -0.00154 -0.02189
Mn2 -0.00009 0.00053 -0.00001
Mn3 0.00014 -0.00069 -0.00064
Fe1 0.00070 -0.00080 0.00049
Fe2 -0.00025 -0.00053 0.00131
Zr1 0.00014 -0.00028 0.00008
Zr2 0.00126 0.00032 0.00258
Sn1 0.01128 0.00155 -0.00234
Sn2 0.00065 -0.00035 -0.00030
Sn3 -0.00155 -0.00137 0.00040

F1 moved by 0.00641 0.01356 -0.00001
F1 -0.02666 -0.06015 -0.05758
F2 -0.00197 -0.00096 -0.00390
F3 -0.00038 0.00048 0.00027
F4 0.00078 0.00013 -0.00076
F5 0.00042 0.00070 -0.00166
F6 -0.00035 -0.00119 -0.00344
F7 0.00020 0.00005 0.00008
F8 -0.00199 -0.00096 0.00494
F9 -0.00007 -0.00032 -0.00041
F10 -0.00030 0.00036 0.00052
F11 -0.00045 0.00048 0.00109
F12 -0.00115 0.00077 0.00166
F13 -0.00312 0.00126 -0.00168
F14 0.00002 0.00085 0.00003
F15 0.00120 0.00003 -0.00250
F16 -0.00008 -0.00021 0.00022
F17 -0.00052 -0.00012 -0.00168
F18 -0.00005 0.00074 0.00029
F19 -0.00518 0.00308 -0.01076
F20 0.00006 0.00045 -0.00010
F21 -0.00011 0.00031 -0.00010
F22 0.00699 -0.00241 0.01165
F23 0.00148 0.00153 0.00435
F24 0.00382 0.00331 -0.00800
F25 0.00002 -0.00036 0.00019
F26 -0.00143 -0.00158 -0.00203
F27 0.00014 0.00269 0.00374
F28 0.00088 -0.00096 -0.00094
F29 -0.00187 -0.00462 0.00160
F30 -0.00175 0.01236 0.01951
F31 -0.00035 0.00001 0.00017
F32 -0.00029 0.00020 0.00017
F33 0.00158 -0.00215 0.00506
F34 -0.00002 0.00217 0.00082
F35 0.01126 0.01261 0.00622
F36 0.00012 0.00027 -0.00049
F37 0.00022 -0.00027 -0.00117
F38 0.00029 -0.00037 -0.00025
F39 0.00048 0.00129 -0.00063
F40 -0.00072 0.00055 0.00096
F41 0.00183 -0.00010 0.00180
F42 0.00041 -0.00024 0.00116
F43 -0.00021 0.00004 -0.00031
F44 0.00450 -0.00177 -0.00643
Ti1 0.00058 0.00107 -0.00454
Ti2 -0.00177 0.00031 0.00158
Mn1 0.01483 0.03675 0.04408
Mn2 0.00079 0.00124 -0.00425
Mn3 0.00035 0.00045 -0.00228
Fe1 0.00042 -0.00066 0.00055
Fe2 0.00022 -0.00012 0.00009
Zr1 0.00001 -0.00045 0.00089
Zr2 0.00041 -0.00329 0.00241
Sn1 -0.00292 0.00335 -0.00148
Sn2 0.00061 -0.00082 -0.00043
Sn3 -0.00120 -0.00588 0.00155

F1 moved by -0.00641 -0.01356 0.00001
F1 0.02402 0.06105 0.06208
F2 -0.00018 -0.00197 -0.00269
F3 -0.00029 0.00068 -0.00094
F4 0.00076 -0.00006 -0.00121
F5 0.00039 0.00005 -0.00078
F6 -0.00113 0.00133 -0.00196
F7 -0.00050 0.00010 -0.00024
F8 -0.00244 -0.00108 0.00499
F9 -0.00018 -0.00022 0.00057
F10 -0.00013 0.00054 -0.00265
F11 0.00104 -0.00022 0.00128
F12 -0.00110 -0.00023 0.00194
F13 0.00390 -0.00243 -0.00660
F14 0.00000 0.00082 -0.00003
F15 0.00214 -0.00098 -0.00053
F16 0.00018 -0.00043 0.00037
F17 -0.00051 -0.00259 -0.00146
F18 -0.00037 0.00026 0.00046
F19 0.00260 -0.00405 0.01557
F20 0.00012 0.00141 -0.00006
F21 -0.00021 0.00025 -0.00006
F22 -0.00692 -0.00250 -0.00710
F23 0.00052 0.00202 0.00450
F24 -0.00091 -0.00122 -0.00262
F25 -0.00001 -0.00039 0.00020
F26 -0.00107 -0.00155 -0.00247
F27 -0.00118 0.00122 0.00385
F28 0.00064 0.00119 -0.00112
F29 0.00196 0.00415 -0.00119
F30 0.00416 -0.01471 -0.01583
F31 -0.00039 -0.00031 -0.00015
F32 0.00037 0.00028 0.00000
F33 -0.00027 -0.00397 0.00545
F34 -0.00019 0.00080 0.00077
F35 -0.01114 -0.00748 -0.01167
F36 0.00007 0.00015 -0.00055
F37 -0.00125 -0.00020 -0.00081
F38 -0.00083 -0.00014 -0.00052
F39 0.00057 -0.00025 -0.00085
F40 -0.00069 -0.00053 -0.00061
F41 0.00159 -0.00028 0.00201
F42 0.00045 -0.00029 0.00115
F43 -0.00007 -0.00003 -0.00038
F44 -0.00375 0.00228 0.00833
Ti1 -0.00078 0.00023 0.00073
Ti2 -0.00053 0.00096 -0.00588
Mn1 -0.01698 -0.03884 -0.04405
Mn2 -0.00014 0.00010 0.00098
Mn3 -0.00011 -0.00019 -0.00346
Fe1 0.00068 -0.00073 0.00130
Fe2 -0.00032 -0.00091 0.00243
Zr1 0.00014 -0.00023 -0.00003
Zr2 0.00193 0.00520 0.00240
Sn1 0.00667 0.00063 -0.00232
Sn2 0.00060 0.00016 0.00008
Sn3 -0.00094 0.00309 -0.00071

F1 moved by 0.00223 0.00245 0.01463
F1 -0.03763 -0.06570 -0.40274
F2 0.00104 -0.00387 -0.00286
F3 -0.00067 0.00054 0.00494
F4 0.00060 0.00130 0.00091
F5 0.00045 -0.00010 -0.00063
F6 -0.00435 -0.00026 0.00102
F7 0.00297 -0.00007 0.00179
F8 -0.00222 -0.00028 0.00391
F9 -0.00068 -0.00079 0.00436
F10 -0.00052 0.00016 0.00691
F11 -0.00003 0.00003 0.00028
F12 -0.00098 0.00088 -0.00168
F13 -0.00424 0.00333 -0.00192
F14 0.00007 0.00022 0.00085
F15 0.00027 -0.00298 0.00089
F16 -0.00006 -0.00061 0.00104
F17 -0.00065 -0.00207 -0.00098
F18 -0.00016 0.00054 0.00028
F19 -0.00120 -0.00765 0.00679
F20 0.00017 -0.00283 0.00162
F21 0.00006 0.00033 0.00075
F22 0.01106 -0.00100 0.00777
F23 0.00140 0.00166 0.00156
F24 0.00001 -0.00044 -0.00599
F25 0.00007 0.00028 0.00101
F26 -0.00220 -0.00136 -0.00150
F27 0.00027 0.00278 0.00290
F28 0.00214 0.00003 0.00091
F29 -0.00045 0.00029 0.01320
F30 0.00056 0.01163 0.01023
F31 -0.00035 0.00306 0.00175
F32 -0.00285 0.00019 0.00157
F33 0.00076 -0.00301 0.00414
F34 -0.00006 0.00173 -0.00172
F35 0.01004 0.01212 0.00299
F36 0.00052 0.00042 0.00119
F37 -0.00106 -0.00051 -0.00036
F38 -0.00006 -0.00025 0.00042
F39 0.00044 0.00171 -0.00005
F40 -0.00068 0.00160 0.00058
F41 0.00177 -0.00040 0.00095
F42 0.00044 -0.00034 0.00524
F43 -0.00040 0.00012 0.00064
F44 -0.00577 0.00028 0.00268
Ti1 0.00528 -0.00467 -0.01143
Ti2 0.00431 0.00635 -0.00754
Mn1 0.02565 0.04829 0.36994
Mn2 -0.00235 -0.00186 -0.01064
Mn3 -0.00254 0.00306 -0.00837
Fe1 0.00006 -0.00091 -0.00440
Fe2 0.00164 0.00076 -0.01362
Zr1 -0.00031 0.00176 -0.00589
Zr2 -0.00017 -0.00401 0.00748
Sn1 -0.00012 0.00234 0.00620
Sn2 0.00074 -0.00241 -0.00478
Sn3 -0.00004 0.00054 0.00729

F1 moved by -0.00223 -0.00245 -0.01463
F1 0.03204 0.06120 0.36859
F2 -0.00314 0.00088 -0.00369
F3 -0.00001 0.00061 -0.00539
F4 0.00091 -0.00121 -0.00286
F5 0.00036 0.00082 -0.00178
F6 0.00290 0.00040 -0.00641
F7 -0.00316 0.00021 -0.00184
F8 -0.00221 -0.00171 0.00596
F9 0.00041 0.00023 -0.00401
F10 0.00008 0.00072 -0.00873
F11 0.00063 0.00022 0.00205
F12 -0.00125 -0.00030 0.00511
F13 0.00490 -0.00441 -0.00617
F14 -0.00005 0.00143 -0.00080
F15 0.00305 0.00202 -0.00389
F16 0.00015 -0.00005 -0.00042
F17 -0.00038 -0.00063 -0.00213
F18 -0.00026 0.00046 0.00046
F19 -0.00150 0.00583 -0.00242
F20 0.00001 0.00454 -0.00168
F21 -0.00037 0.00023 -0.00087
F22 -0.01012 -0.00376 -0.00359
F23 0.00062 0.00187 0.00714
F24 0.00271 0.00236 -0.00453
F25 -0.00005 -0.00100 -0.00057
F26 -0.00031 -0.00177 -0.00297
F27 -0.00127 0.00118 0.00465
F28 -0.00059 0.00014 -0.00293
F29 0.00068 -0.00041 -0.00976
F30 0.00191 -0.01344 -0.00732
F31 -0.00039 -0.00325 -0.00164
F32 0.00282 0.00028 -0.00131
F33 0.00055 -0.00308 0.00629
F34 -0.00017 0.00126 0.00319
F35 -0.00944 -0.00660 -0.00791
F36 -0.00031 0.00002 -0.00216
F37 0.00001 0.00003 -0.00159
F38 -0.00048 -0.00026 -0.00116
F39 0.00060 -0.00062 -0.00141
F40 -0.00072 -0.00150 -0.00023
F41 0.00165 0.00000 0.00281
F42 0.00042 -0.00019 -0.00276
F43 0.00012 -0.00011 -0.00129
F44 0.00570 0.00006 -0.00108
Ti1 -0.00533 0.00584 0.00724
Ti2 -0.00651 -0.00496 0.00293
Mn1 -0.02543 -0.04528 -0.33235
Mn2 0.00294 0.00313 0.00695
Mn3 0.00273 -0.00269 0.00244
Fe1 0.00103 -0.00049 0.00601
Fe2 -0.00161 -0.00169 0.01508
Zr1 0.00044 -0.00236 0.00647
Zr2 0.00239 0.00568 -0.00242
Sn1 0.00379 0.00166 -0.00959
Sn2 0.00047 0.00167 0.00421
Sn3 -0.00198 -0.00325 -0.00607

F2 moved by 0.01500 0.00001 0.00001
F1 0.00002 -0.00160 0.00398
F2 -0.05042 -0.00574 0.01673
F3 -0.00032 0.00059 -0.00027
F4 0.00102 -0.00010 -0.00090
F5 0.00039 0.00021 -0.00165
F6 -0.00003 -0.00013 -0.00259
F7 -0.00002 0.00006 -0.00011
F8 -0.00108 -0.00124 0.00153
F9 0.00108 -0.00029 -0.00029
F10 -0.00021 0.00041 -0.00102
F11 -0.00096 0.00008 0.00094
F12 0.00123 0.00285 0.00502
F13 0.00039 -0.00057 -0.00368
F14 0.00002 0.00124 -0.00013
F15 0.01866 -0.00042 -0.01372
F16 -0.00010 -0.00028 0.00020
F17 0.00034 -0.00108 -0.00151
F18 -0.00012 0.00069 0.00039
F19 -0.00135 -0.00155 0.00227
F20 0.00011 0.00082 -0.00009
F21 -0.00003 0.00028 -0.00008
F22 0.00143 -0.00243 0.00205
F23 0.00748 0.01179 0.00041
F24 0.00274 0.00095 -0.00415
F25 0.00000 -0.00040 0.00008
F26 -0.00149 -0.00137 -0.00215
F27 0.00051 0.00195 0.00363
F28 -0.00051 -0.00094 -0.00143
F29 0.00010 -0.00027 0.00065
F30 0.00390 -0.00227 0.00579
F31 -0.00035 -0.00031 -0.00005
F32 -0.00010 0.00024 0.00004
F33 0.00168 -0.00317 0.00508
F34 0.00414 -0.00409 -0.00235
F35 0.00022 0.00269 -0.00225
F36 0.00022 0.00021 -0.00026
F37 0.00917 -0.00023 0.00811
F38 -0.00025 -0.00013 -0.00100
F39 -0.00084 0.00111 -0.00057
F40 -0.00084 0.00000 0.00043
F41 0.00175 0.00126 0.00146
F42 -0.00415 -0.00007 -0.00241
F43 -0.00057 -0.00011 -0.00033
F44 -0.00075 0.00025 0.00077
Ti1 -0.00008 0.00033 -0.00277
Ti2 -0.01752 0.00082 -0.00275
Mn1 -0.00173 0.00117 -0.00207
Mn2 0.00047 0.00109 -0.00208
Mn3 0.02539 -0.00014 -0.01757
Fe1 0.00059 -0.00088 0.00135
Fe2 0.00000 -0.00030 0.00117
Zr1 -0.00010 -0.00043 0.00073
Zr2 0.00091 -0.00076 -0.00093
Sn1 0.00132 -0.00039 0.00318
Sn2 0.00052 -0.00039 0.00068
Sn3 -0.00192 0.00091 0.00433

F2 moved by -0.01500 -0.00001 -0.00001
F1 -0.00316 0.00188 -0.00040
F2 0.04858 0.00296 -0.02557
F3 -0.00035 0.00056 -0.00041
F4 0.00052 0.00018 -0.00107
F5 0.00042 0.00053 -0.00080
F6 -0.00145 0.00020 -0.00280
F7 -0.00028 0.00010 -0.00006
F8 -0.00335 -0.00081 0.00847
F9 -0.00132 -0.00026 0.00039
F10 -0.00022 0.00049 -0.00113
F11 0.00156 0.00019 0.00143
F12 -0.00343 -0.00225 -0.00134
F13 0.00035 -0.00061 -0.00459
F14 0.00000 0.00042 0.00013
F15 -0.01473 -0.00055 0.01027
F16 0.00020 -0.00037 0.00038
F17 -0.00137 -0.00162 -0.00164
F18 -0.00030 0.00031 0.00036
F19 -0.00139 0.00078 0.00230
F20 0.00007 0.00103 -0.00008
F21 -0.00031 0.00028 -0.00008
F22 -0.00171 -0.00243 0.00232
F23 -0.00562 -0.00855 0.00854
F24 0.00006 0.00104 -0.00638
F25 0.00002 -0.00036 0.00031
F26 -0.00102 -0.00175 -0.00236
F27 -0.00156 0.00196 0.00397
F28 0.00203 0.00140 -0.00058
F29 -0.00002 -0.00022 -0.00053
F30 -0.00120 -0.00073 -0.00254
F31 -0.00038 0.00003 0.00006
F32 0.00017 0.00024 0.00012
F33 -0.00036 -0.00294 0.00544
F34 -0.00444 0.00723 0.00401
F35 0.00032 0.00280 -0.00298
F36 -0.00002 0.00021 -0.00079
F37 -0.01055 -0.00025 -0.01040
F38 -0.00029 -0.00038 0.00020
F39 0.00189 -0.00026 -0.00088
F40 -0.00057 0.00000 -0.00010
F41 0.00167 -0.00164 0.00236
F42 0.00501 -0.00045 0.00473
F43 0.00032 0.00013 -0.00036
F44 0.00174 0.00020 0.00112
Ti1 -0.00011 0.00108 -0.00103
Ti2 0.01517 0.00048 -0.00157
Mn1 -0.00018 -0.00249 0.00388
Mn2 0.00023 0.00018 -0.00098
Mn3 -0.02560 0.00034 0.01442
Fe1 0.00052 -0.00050 0.00050
Fe2 -0.00010 -0.00074 0.00136
Zr1 0.00023 -0.00024 0.00018
Zr2 0.00145 0.00275 0.00569
Sn1 0.00243 0.00437 -0.00706
Sn2 0.00069 -0.00028 -0.00108
Sn3 -0.00024 -0.00375 -0.00353

F2 moved by 0.00641 0.01356 -0.00001
F1 -0.00302 0.00093 0.00058
F2 -0.02583 -0.04055 0.00868
F3 -0.00025 0.00099 -0.00113
F4 -0.00014 0.00055 -0.00108
F5 0.00038 0.00031 -0.00122
F6 -0.00037 0.00111 -0.00251
F7 -0.00026 0.00009 -0.00021
F8 -0.00152 -0.00335 0.00325
F9 0.00038 -0.00029 -0.00001
F10 -0.00018 0.00072 -0.00082
F11 0.00004 0.00049 0.00218
F12 0.00258 0.00296 0.00612
F13 0.00049 0.00019 -0.00353
F14 0.00002 0.00094 -0.00007
F15 0.00797 -0.00281 -0.00654
F16 -0.00004 -0.00028 0.00028
F17 -0.00019 -0.00147 -0.00164
F18 -0.00015 0.00078 0.00064
F19 -0.00138 0.00038 0.00231
F20 0.00008 0.00113 -0.00014
F21 0.00005 0.00029 -0.00009
F22 0.00088 -0.00249 0.00185
F23 0.01290 0.01458 -0.00151
F24 0.00200 0.00053 -0.00473
F25 -0.00001 -0.00046 0.00009
F26 -0.00026 -0.00086 -0.00220
F27 -0.00012 0.00160 0.00396
F28 -0.00016 0.00060 0.00695
F29 0.00001 -0.00038 -0.00065
F30 0.00204 -0.00340 0.00281
F31 -0.00035 -0.00063 0.00002
F32 0.00014 0.00024 -0.00004
F33 0.00078 -0.00254 0.00558
F34 -0.00331 0.00302 0.00249
F35 0.00008 0.00353 -0.00212
F36 0.00004 0.00014 -0.00052
F37 0.00444 -0.00196 0.00302
F38 -0.00024 -0.00023 -0.00113
F39 0.00006 0.00788 -0.00824
F40 -0.00080 -0.00027 0.00063
F41 0.00182 0.00230 0.00127
F42 -0.00139 -0.00422 -0.00246
F43 -0.00044 -0.00015 -0.00030
F44 -0.00032 0.00046 0.00028
Ti1 -0.00039 -0.00676 -0.00218
Ti2 -0.00807 0.00187 -0.00255
Mn1 -0.00014 0.00003 0.00276
Mn2 0.00053 -0.00240 -0.00247
Mn3 0.01067 0.02855 -0.01159
Fe1 0.00056 -0.00083 0.00203
Fe2 0.00001 -0.00052 0.00152
Zr1 0.00005 -0.00037 0.00052
Zr2 0.00032 0.00029 -0.00246
Sn1 -0.00018 0.00059 0.00571
Sn2 0.00061 -0.00033 0.00014
Sn3 -0.00043 -0.00061 -0.00165

F2 moved by -0.00641 -0.01356 0.00001
F1 -0.00013 -0.00060 0.00295
F2 0.02429 0.03824 -0.01781
F3 -0.00042 0.00018 0.00044
F4 0.00169 -0.00047 -0.00089
F5 0.00043 0.00044 -0.00123
F6 -0.00111 -0.00094 -0.00288
F7 -0.00004 0.00007 0.00004
F8 -0.00291 0.00133 0.00668
F9 -0.00062 -0.00025 0.00018
F10 -0.00026 0.00016 -0.00133
F11 0.00054 -0.00021 0.00021
F12 -0.00470 -0.00234 -0.00240
F13 0.00024 -0.00137 -0.00474
F14 0.00000 0.00070 0.00008
F15 -0.00465 0.00176 0.00351
F16 0.00014 -0.00037 0.00031
F17 -0.00084 -0.00129 -0.00150
F18 -0.00027 0.00022 0.00012
F19 -0.00136 -0.00117 0.00226
F20 0.00010 0.00070 -0.00002
F21 -0.00037 0.00027 -0.00006
F22 -0.00117 -0.00236 0.00253
F23 -0.01147 -0.01161 0.01060
F24 0.00079 0.00146 -0.00585
F25 0.00002 -0.00028 0.00031
F26 -0.00227 -0.00227 -0.00230
F27 -0.00093 0.00231 0.00364
F28 0.00174 -0.00043 -0.00922
F29 0.00007 -0.00011 0.00077
F30 0.00060 0.00041 0.00031
F31 -0.00039 0.00037 0.00000
F32 -0.00006 0.00024 0.00020
F33 0.00055 -0.00358 0.00495
F34 0.00306 -0.00007 -0.00090
F35 0.00048 0.00198 -0.00310
F36 0.00016 0.00028 -0.00053
F37 -0.00545 0.00155 -0.00503
F38 -0.00030 -0.00028 0.00034
F39 0.00094 -0.00666 0.00654
F40 -0.00061 0.00028 -0.00029
F41 0.00160 -0.00269 0.00256
F42 0.00227 0.00370 0.00483
F43 0.00018 0.00017 -0.00038
F44 0.00130 -0.00001 0.00161
Ti1 0.00022 0.00800 -0.00162
Ti2 0.00574 -0.00060 -0.00176
Mn1 -0.00177 -0.00134 -0.00093
Mn2 0.00016 0.00377 -0.00060
Mn3 -0.01061 -0.02846 0.00858
Fe1 0.00054 -0.00056 -0.00017
Fe2 -0.00011 -0.00052 0.00103
Zr1 0.00008 -0.00030 0.00034
Zr2 0.00203 0.00171 0.00719
Sn1 0.00393 0.00334 -0.00959
Sn2 0.00060 -0.00034 -0.00056
Sn3 -0.00171 -0.00222 0.00249

F2 moved by 0.00223 0.00245 0.01463
F1 0.00011 -0.00134 0.00206
F2 0.01034 -0.00522 -0.34518
F3 -0.00033 0.00031 0.00059
F4 -0.00184 0.00023 -0.00134
F5 0.00052 0.00082 0.00275
F6 -0.00072 -0.00046 -0.00354
F7 -0.00009 0.00009 0.00076
F8 -0.00714 -0.00110 0.01199
F9 -0.00019 -0.00044 0.00057
F10 -0.00030 0.00093 0.00038
F11 0.00055 0.00202 0.00364
F12 0.00210 0.00294 0.00307
F13 0.00058 -0.00057 -0.00866
F14 0.00008 -0.00188 0.00183
F15 -0.00418 -0.00082 -0.00107
F16 0.00021 -0.00055 0.00191
F17 -0.00050 -0.00231 -0.00220
F18 -0.00012 0.00087 0.00344
F19 -0.00124 -0.00154 0.00262
F20 0.00012 0.00038 0.00100
F21 -0.00224 0.00030 0.00175
F22 0.00013 -0.00260 0.00226
F23 -0.00170 -0.00129 0.00112
F24 0.00087 0.00097 -0.01048
F25 0.00012 0.00002 0.00119
F26 0.00120 -0.00143 -0.00295
F27 -0.00067 0.00232 0.00436
F28 0.00007 0.01564 0.00242
F29 0.00022 -0.00024 0.00372
F30 0.00786 -0.00373 0.00850
F31 -0.00031 0.00179 0.00176
F32 -0.00005 0.00019 0.00107
F33 0.00056 -0.00258 0.00539
F34 -0.00374 0.00490 -0.00028
F35 0.00008 0.00256 -0.00642
F36 0.00097 0.00045 0.00059
F37 0.00852 -0.00051 0.00242
F38 -0.00045 -0.00064 0.00334
F39 0.00059 -0.01178 -0.00074
F40 -0.00071 0.00028 0.00383
F41 0.00166 -0.00002 0.00225
F42 -0.00058 -0.00198 0.02407
F43 0.00161 0.00021 0.00128
F44 0.00081 -0.00088 0.00214
Ti1 0.00006 0.00585 0.00534
Ti2 -0.00336 0.00146 0.00665
Mn1 -0.00516 0.00514 -0.00347
Mn2 0.00045 -0.00515 0.00365
Mn3 -0.01321 0.00014 0.30987
Fe1 0.00035 0.00055 -0.00367
Fe2 -0.00003 -0.00140 -0.00404
Zr1 -0.00059 -0.00019 -0.00575
Zr2 -0.00315 -0.00339 -0.00585
Sn1 0.00841 0.01067 -0.00840
Sn2 -0.00076 -0.00120 -0.01711
Sn3 0.00424 -0.00688 -0.00457

F2 moved by -0.00223 -0.00245 -0.01463
F1 -0.00333 0.00170 0.00140
F2 -0.01524 0.00102 0.36943
F3 -0.00034 0.00085 -0.00124
F4 0.00341 -0.00015 -0.00061
F5 0.00028 -0.00008 -0.00532
F6 -0.00076 0.00058 -0.00181
F7 -0.00021 0.00007 -0.00095
F8 0.00260 -0.00094 -0.00192
F9 -0.00005 -0.00011 -0.00038
F10 -0.00013 -0.00004 -0.00252
F11 0.00002 -0.00173 -0.00126
F12 -0.00437 -0.00242 0.00048
F13 0.00016 -0.00062 0.00052
F14 -0.00006 0.00370 -0.00189
F15 0.00797 -0.00016 -0.00164
F16 -0.00012 -0.00008 -0.00139
F17 -0.00053 -0.00038 -0.00091
F18 -0.00030 0.00012 -0.00280
F19 -0.00151 0.00077 0.00194
F20 0.00006 0.00150 -0.00120
F21 0.00203 0.00026 -0.00198
F22 -0.00037 -0.00226 0.00209
F23 0.00386 0.00503 0.00762
F24 0.00196 0.00102 0.00010
F25 -0.00011 -0.00079 -0.00082
F26 -0.00373 -0.00169 -0.00153
F27 -0.00037 0.00158 0.00321
F28 0.00148 -0.01604 -0.00442
F29 -0.00014 -0.00026 -0.00373
F30 -0.00503 0.00071 -0.00520
F31 -0.00042 -0.00219 -0.00181
F32 0.00013 0.00028 -0.00093
F33 0.00078 -0.00354 0.00511
F34 0.00361 -0.00202 0.00178
F35 0.00047 0.00294 0.00132
F36 -0.00081 -0.00003 -0.00166
F37 -0.01027 0.00004 -0.00437
F38 -0.00009 0.00013 -0.00425
F39 0.00045 0.01315 -0.00055
F40 -0.00070 -0.00028 -0.00362
F41 0.00176 -0.00032 0.00152
F42 0.00163 0.00164 -0.02357
F43 -0.00199 -0.00022 -0.00203
F44 0.00016 0.00133 -0.00027
Ti1 -0.00025 -0.00461 -0.00941
Ti2 0.00107 -0.00018 -0.01134
Mn1 0.00331 -0.00649 0.00551
Mn2 0.00024 0.00661 -0.00695
Mn3 0.01589 0.00129 -0.34587
Fe1 0.00076 -0.00200 0.00563
Fe2 -0.00006 0.00041 0.00670
Zr1 0.00078 -0.00049 0.00679
Zr2 0.00555 0.00542 0.01091
Sn1 -0.00471 -0.00678 0.00485
Sn2 0.00203 0.00056 0.01747
Sn3 -0.00646 0.00412 0.00562

F3 moved by 0.01500 0.00001 0.00001
F1 -0.00151 0.00007 0.00143
F2 -0.00106 -0.00138 -0.00330
F3 -0.04871 -0.00075 -0.00369
F4 0.01631 0.00324 -0.01630
F5 0.00040 0.00033 -0.00131
F6 -0.00363 -0.00243 -0.00457
F7 0.00801 0.00139 0.00798
F8 -0.00225 -0.00083 0.00489
F9 -0.00048 -0.00057 0.00045
F10 0.00212 0.00042 -0.00082
F11 0.00011 0.00019 0.00105
F12 -0.00114 0.00016 0.00190
F13 0.00216 -0.00081 -0.00731
F14 -0.00296 -0.00138 -0.00106
F15 0.00166 -0.00064 -0.00149
F16 -0.00043 -0.00005 0.00006
F17 -0.00001 -0.00138 -0.00146
F18 -0.00016 0.00041 0.00005
F19 -0.00129 -0.00044 0.00215
F20 0.00076 0.00065 -0.00013
F21 0.00002 0.00009 -0.00007
F22 -0.00025 -0.00246 0.00212
F23 0.00091 0.00187 0.00457
F24 0.00140 0.00086 -0.00540
F25 -0.00239 -0.00114 0.00120
F26 0.00756 -0.00536 0.01731
F27 -0.00043 0.00193 0.00373
F28 0.00174 -0.00021 -0.00083
F29 0.00059 -0.00034 -0.00023
F30 0.00135 -0.00165 0.00150
F31 0.00035 -0.00038 0.00008
F32 0.00576 0.00015 -0.00665
F33 0.00083 -0.00309 0.00519
F34 0.00000 0.00163 0.00046
F35 0.00137 0.00275 -0.00250
F36 0.00057 0.00093 0.00006
F37 -0.00068 -0.00005 -0.00082
F38 -0.00043 -0.00026 -0.00087
F39 -0.00147 0.00213 -0.00120
F40 -0.00059 0.00005 -0.00006
F41 0.00163 -0.00022 0.00185
F42 0.00047 -0.00033 0.00175
F43 -0.00008 0.00087 -0.00077
F44 0.00068 0.00022 0.00083
Ti1 0.01878 0.00277 -0.00853
Ti2 -0.00067 0.00177 -0.00245
Mn1 -0.00127 -0.00036 0.00166
Mn2 -0.00923 0.00095 -0.00297
Mn3 -0.00003 -0.00052 -0.00336
Fe1 0.01201 0.00042 0.01150
Fe2 -0.00924 0.00011 0.00190
Zr1 0.00055 -0.00107 -0.00010
Zr2 0.00121 0.00107 0.00286
Sn1 0.00221 0.00195 -0.00163
Sn2 0.00008 0.00028 0.00005
Sn3 -0.00126 -0.00165 0.00114

F3 moved by -0.01500 -0.00001 -0.00001
F1 -0.00167 0.00025 0.00211
F2 -0.00108 -0.00155 -0.00328
F3 0.04788 0.00188 0.00159
F4 -0.01522 -0.00327 0.01487
F5 0.00041 0.00041 -0.00116
F6 0.00218 0.00247 -0.00090
F7 -0.00842 -0.00128 -0.00837
F8 -0.00217 -0.00121 0.00504
F9 0.00023 0.00002 -0.00029
F10 -0.00251 0.00047 -0.00134
F11 0.00047 0.00007 0.00132
F12 -0.00111 0.00036 0.00173
F13 -0.00144 -0.00038 -0.00109
F14 0.00296 0.00318 0.00113
F15 0.00169 -0.00033 -0.00152
F16 0.00054 -0.00059 0.00052
F17 -0.00102 -0.00141 -0.00167
F18 -0.00026 0.00060 0.00069
F19 -0.00145 -0.00034 0.00242
F20 -0.00057 0.00117 -0.00005
F21 -0.00034 0.00047 -0.00009
F22 -0.00002 -0.00240 0.00224
F23 0.00107 0.00169 0.00431
F24 0.00140 0.00113 -0.00515
F25 0.00241 0.00031 -0.00076
F26 -0.00994 0.00213 -0.02132
F27 -0.00061 0.00197 0.00386
F28 -0.00021 0.00051 -0.00122
F29 -0.00051 -0.00015 0.00030
F30 0.00130 -0.00134 0.00163
F31 -0.00109 0.00012 -0.00007
F32 -0.00566 0.00032 0.00666
F33 0.00049 -0.00303 0.00534
F34 -0.00021 0.00134 0.00115
F35 -0.00083 0.00273 -0.00269
F36 -0.00038 -0.00052 -0.00112
F37 -0.00037 -0.00042 -0.00115
F38 -0.00011 -0.00025 0.00009
F39 0.00253 -0.00103 -0.00031
F40 -0.00082 -0.00004 0.00038
F41 0.00178 -0.00015 0.00196
F42 0.00039 -0.00019 0.00055
F43 -0.00019 -0.00085 0.00007
F44 0.00030 0.00023 0.00105
Ti1 -0.01870 -0.00134 0.00424
Ti2 -0.00166 -0.00042 -0.00192
Mn1 -0.00065 -0.00094 0.00019
Mn2 0.00996 0.00042 -0.00016
Mn3 0.00026 0.00073 -0.00240
Fe1 -0.01066 -0.00167 -0.00830
Fe2 0.00913 -0.00114 0.00070
Zr1 -0.00039 0.00043 0.00101
Zr2 0.00114 0.00090 0.00194
Sn1 0.00156 0.00203 -0.00223
Sn2 0.00113 -0.00100 -0.00036
Sn3 -0.00090 -0.00119 -0.00031

F3 moved by 0.00641 0.01356 -0.00001
F1 -0.00157 0.00003 0.00161
F2 -0.00105 -0.00103 -0.00361
F3 -0.02218 -0.04221 -0.00467
F4 0.01148 -0.00155 -0.00929
F5 0.00034 0.00080 -0.00223
F6 -0.00359 0.00463 0.00832
F7 0.00459 -0.00111 0.00438
F8 -0.00221 -0.00085 0.00476
F9 -0.00041 0.00267 0.00074
F10 0.00071 0.00009 -0.00038
F11 0.00034 0.00026 0.00089
F12 -0.00136 0.00036 0.00152
F13 0.00128 0.00102 -0.01032
F14 -0.00163 0.01265 0.00993
F15 -0.00011 0.00003 -0.00138
F16 0.00112 0.00050 0.00015
F17 -0.00041 0.00042 -0.00154
F18 -0.00040 0.00103 0.00121
F19 -0.00127 -0.00049 0.00207
F20 0.00021 0.00112 -0.00016
F21 -0.00181 0.00095 -0.00020
F22 -0.00021 -0.00253 0.00213
F23 0.00105 0.00165 0.00457
F24 0.00150 0.00148 -0.00437
F25 -0.00166 0.00512 -0.00808
F26 -0.00207 -0.00674 0.00246
F27 -0.00066 0.00211 0.00365
F28 0.00130 -0.00080 -0.00070
F29 0.00032 -0.00033 -0.00034
F30 0.00130 -0.00145 0.00150
F31 -0.00016 -0.00013 -0.00012
F32 0.00328 -0.00148 -0.00331
F33 0.00062 -0.00303 0.00518
F34 0.00021 0.00176 0.00034
F35 0.00070 0.00273 -0.00254
F36 0.00142 0.00172 0.00044
F37 0.00104 0.00051 -0.00068
F38 -0.00033 -0.00050 -0.00109
F39 0.00042 0.00752 -0.00748
F40 -0.00050 0.00031 -0.00028
F41 0.00158 -0.00044 0.00179
F42 0.00051 0.00056 0.00155
F43 0.00123 0.00156 -0.00106
F44 0.00060 0.00019 0.00085
Ti1 0.00967 0.01779 -0.01579
Ti2 -0.00070 -0.00501 -0.00525
Mn1 -0.00107 -0.00027 0.00155
Mn2 -0.00361 0.00150 -0.00303
Mn3 -0.00004 -0.00384 -0.00284
Fe1 0.00629 0.01255 0.02275
Fe2 -0.00458 0.00073 0.00152
Zr1 -0.00087 -0.00755 0.00180
Zr2 0.00144 0.00036 0.00302
Sn1 0.00201 0.00261 -0.00139
Sn2 -0.00065 -0.00597 -0.00073
Sn3 -0.00146 -0.00206 0.00203

F3 moved by -0.00641 -0.01356 0.00001
F1 -0.00161 0.00029 0.00194
F2 -0.00109 -0.00191 -0.00296
F3 0.02140 0.04282 0.00321
F4 -0.01002 0.00172 0.00744
F5 0.00047 -0.00005 -0.00024
F6 0.00204 -0.00447 -0.01354
F7 -0.00486 0.00130 -0.00458
F8 -0.00222 -0.00120 0.00517
F9 0.00015 -0.00315 -0.00058
F10 -0.00114 0.00080 -0.00179
F11 0.00025 0.00000 0.00148
F12 -0.00090 0.00017 0.00211
F13 -0.00055 -0.00224 0.00198
F14 0.00173 -0.01118 -0.01020
F15 0.00346 -0.00100 -0.00162
F16 -0.00102 -0.00113 0.00043
F17 -0.00062 -0.00316 -0.00160
F18 -0.00003 -0.00003 -0.00048
F19 -0.00147 -0.00028 0.00250
F20 -0.00003 0.00074 -0.00002
F21 0.00149 -0.00039 0.00003
F22 -0.00005 -0.00233 0.00223
F23 0.00093 0.00190 0.00432
F24 0.00131 0.00052 -0.00617
F25 0.00162 -0.00590 0.00833
F26 -0.00059 0.00359 -0.00707
F27 -0.00039 0.00179 0.00394
F28 0.00023 0.00106 -0.00136
F29 -0.00024 -0.00015 0.00044
F30 0.00135 -0.00154 0.00163
F31 -0.00058 -0.00017 0.00012
F32 -0.00326 0.00193 0.00347
F33 0.00070 -0.00309 0.00534
F34 -0.00042 0.00121 0.00127
F35 -0.00016 0.00275 -0.00266
F36 -0.00123 -0.00130 -0.00150
F37 -0.00209 -0.00098 -0.00129
F38 -0.00020 -0.00001 0.00033
F39 0.00064 -0.00666 0.00621
F40 -0.00091 -0.00031 0.00060
F41 0.00184 0.00007 0.00202
F42 0.00035 -0.00109 0.00075
F43 -0.00149 -0.00153 0.00035
F44 0.00038 0.00027 0.00103
Ti1 -0.00966 -0.01613 0.01176
Ti2 -0.00161 0.00628 0.00085
Mn1 -0.00085 -0.00104 0.00027
Mn2 0.00434 -0.00012 -0.00007
Mn3 0.00027 0.00411 -0.00291
Fe1 -0.00496 -0.01350 -0.01980
Fe2 0.00447 -0.00176 0.00105
Zr1 0.00103 0.00684 -0.00085
Zr2 0.00091 0.00162 0.00177
Sn1 0.00175 0.00137 -0.00249
Sn2 0.00185 0.00530 0.00044
Sn3 -0.00070 -0.00078 -0.00120

F3 moved by 0.00223 0.00245 0.01463
F1 -0.00230 0.00113 0.00683
F2 -0.00100 -0.00225 -0.00231
F3 -0.00964 -0.00902 -0.26044
F4 -0.02523 -0.00274 0.00221
F5 0.00084 -0.00057 0.00384
F6 -0.00447 0.03012 0.01446
F7 0.02592 0.00227 0.00759
F8 -0.00212 -0.00284 0.00759
F9 0.00061 0.00094 -0.01142
F10 0.00032 0.00088 -0.01362
F11 0.00072 -0.00046 0.00353
F12 -0.00045 -0.00052 0.00806
F13 0.00006 0.00277 0.03187
F14 -0.00130 0.03508 0.00779
F15 0.00202 -0.00004 -0.00237
F16 0.00216 0.00105 0.00119
F17 -0.00034 -0.00325 -0.00276
F18 -0.00044 0.00239 0.00647
F19 -0.00187 -0.00001 0.00423
F20 -0.00007 0.00358 -0.00023
F21 -0.00107 0.00042 -0.00108
F22 0.00086 -0.00212 0.00432
F23 0.00201 0.00275 0.00840
F24 0.00155 0.00259 -0.00296
F25 0.00064 -0.02772 0.00922
F26 0.03243 -0.00802 0.01800
F27 -0.00041 0.00148 0.00582
F28 0.00090 0.00551 -0.00229
F29 0.00022 0.00041 0.00870
F30 0.00128 -0.00143 0.00272
F31 0.00009 -0.00345 -0.00091
F32 -0.02112 -0.00059 0.00697
F33 0.00005 -0.00317 0.00722
F34 -0.00110 0.00046 0.00442
F35 0.00082 0.00302 -0.00198
F36 -0.00046 -0.00052 -0.00513
F37 -0.00089 0.00032 -0.00238
F38 -0.00015 0.00080 0.01980
F39 -0.00022 -0.01924 0.00007
F40 -0.00119 -0.00039 0.00404
F41 0.00260 0.00141 0.00519
F42 0.00052 0.00062 -0.00992
F43 -0.00139 -0.00100 -0.00209
F44 -0.00127 0.00030 0.00280
Ti1 -0.00086 -0.00788 0.02003
Ti2 -0.00069 -0.01355 0.00500
Mn1 0.00024 -0.00308 -0.01230
Mn2 -0.00251 -0.00043 0.00808
Mn3 -0.00068 0.00545 0.00297
Fe1 0.00532 0.00867 0.11257
Fe2 -0.00159 -0.00043 0.00645
Zr1 0.00151 0.00823 0.01189
Zr2 -0.00014 0.00143 -0.01355
Sn1 0.00105 0.00020 -0.02159
Sn2 -0.00022 -0.01081 0.00111
Sn3 0.00042 0.00119 -0.01224

F3 moved by -0.00223 -0.00245 -0.01463
F1 -0.00089 -0.00080 -0.00329
F2 -0.00114 -0.00068 -0.00429
F3 0.01002 0.01295 0.26752
F4 0.02646 0.00280 -0.00444
F5 -0.00002 0.00132 -0.00624
F6 0.00285 -0.02919 -0.01939
F7 -0.02661 -0.00215 -0.00779
F8 -0.00230 0.00083 0.00234
F9 -0.00086 -0.00157 0.01150
F10 -0.00080 0.00001 0.01143
F11 -0.00013 0.00071 -0.00114
F12 -0.00179 0.00104 -0.00440
F13 0.00075 -0.00377 -0.03923
F14 0.00138 -0.03387 -0.00776
F15 0.00132 -0.00093 -0.00066
F16 -0.00207 -0.00170 -0.00057
F17 -0.00070 0.00049 -0.00041
F18 0.00002 -0.00139 -0.00569
F19 -0.00089 -0.00076 0.00036
F20 0.00025 -0.00176 0.00008
F21 0.00078 0.00013 0.00094
F22 -0.00115 -0.00273 0.00006
F23 -0.00001 0.00081 0.00048
F24 0.00125 -0.00058 -0.00762
F25 -0.00064 0.02737 -0.00884
F26 -0.03389 0.00464 -0.02200
F27 -0.00064 0.00242 0.00178
F28 0.00062 -0.00520 0.00019
F29 -0.00014 -0.00089 -0.00855
F30 0.00136 -0.00154 0.00041
F31 -0.00082 0.00318 0.00094
F32 0.02144 0.00110 -0.00679
F33 0.00127 -0.00294 0.00330
F34 0.00088 0.00249 -0.00281
F35 -0.00026 0.00246 -0.00325
F36 0.00068 0.00096 0.00412
F37 -0.00014 -0.00079 0.00037
F38 -0.00039 -0.00131 -0.02069
F39 0.00127 0.02001 -0.00173
F40 -0.00023 0.00039 -0.00367
F41 0.00083 -0.00181 -0.00137
F42 0.00034 -0.00115 0.01220
F43 0.00109 0.00097 0.00144
F44 0.00227 0.00015 -0.00091
Ti1 -0.00044 0.00739 -0.01710
Ti2 -0.00164 0.01474 -0.00908
Mn1 -0.00213 0.00174 0.01406
Mn2 0.00314 0.00175 -0.01095
Mn3 0.00092 -0.00516 -0.00862
Fe1 -0.00464 -0.01124 -0.12658
Fe2 0.00153 -0.00062 -0.00405
Zr1 -0.00141 -0.00886 -0.01119
Zr2 0.00247 0.00059 0.01824
Sn1 0.00267 0.00373 0.01773
Sn2 0.00147 0.01015 -0.00154
Sn3 -0.00254 -0.00400 0.01300

F4 moved by 0.01500 0.00001 0.00001
F1 -0.00254 0.00062 0.00165
F2 -0.00082 -0.00260 -0.00577
F3 0.01550 0.00504 -0.03021
F4 -0.30356 0.00420 -0.03792
F5 0.00029 0.00059 -0.00070
F6 0.00576 0.03528 0.00013
F7 -0.00408 -0.00007 0.00036
F8 -0.00220 -0.00061 0.00488
F9 -0.00023 0.00177 -0.00008
F10 0.00957 0.00075 0.01005
F11 0.00004 -0.00039 0.00181
F12 0.00048 -0.00038 0.00293
F13 0.00139 -0.00074 0.01977
F14 -0.00013 -0.00176 -0.00090
F15 -0.00131 -0.00046 -0.00187
F16 -0.00060 -0.00043 0.00066
F17 0.00540 0.03379 -0.00376
F18 0.00005 0.00028 0.00046
F19 -0.00211 0.00008 0.00281
F20 0.00017 0.00173 0.00073
F21 0.00012 0.00013 0.00007
F22 -0.00102 -0.00201 0.00249
F23 0.00284 0.00250 0.00504
F24 0.00120 0.00276 -0.00682
F25 -0.00012 0.00214 -0.00056
F26 0.04534 -0.00255 -0.01048
F27 -0.00029 0.00215 0.00376
F28 0.01189 -0.04092 -0.00049
F29 0.00001 -0.00021 0.00075
F30 0.00125 -0.00180 0.00155
F31 -0.00030 -0.00140 0.00107
F32 0.00379 0.00019 -0.00014
F33 0.00100 -0.00213 0.00399
F34 -0.00204 0.00113 0.00013
F35 0.00897 0.00321 -0.00981
F36 0.00041 0.00262 0.00185
F37 0.00285 0.00024 -0.00104
F38 -0.00026 -0.00019 -0.00121
F39 0.01148 -0.03452 -0.00060
F40 -0.00061 -0.00023 0.00089
F41 0.00270 -0.00035 0.00268
F42 0.00045 -0.00274 0.00209
F43 0.00013 0.00024 -0.00008
F44 0.00113 0.00013 0.00082
Ti1 0.15364 -0.00058 0.04576
Ti2 0.00005 -0.03054 0.00170
Mn1 0.00082 -0.00172 0.00066
Mn2 0.03237 0.00354 -0.01069
Mn3 -0.00038 0.02430 0.00136
Fe1 0.00266 -0.00003 0.01334
Fe2 -0.00055 0.00006 -0.00781
Zr1 -0.00092 -0.00448 -0.00224
Zr2 -0.00163 0.00234 0.00050
Sn1 -0.00082 0.00034 -0.00254
Sn2 0.00053 0.00282 -0.00134
Sn3 0.00224 -0.00120 0.00020

F4 moved by -0.01500 -0.00001 -0.00001
F1 -0.00064 -0.00030 0.00184
F2 -0.00133 -0.00035 -0.00069
F3 -0.01604 -0.00379 0.02909
F4 0.29398 -0.00418 0.03015
F5 0.00053 0.00015 -0.00172
F6 -0.00736 -0.03496 -0.00552
F7 0.00382 0.00022 -0.00046
F8 -0.00222 -0.00141 0.00506
F9 -0.00001 -0.00234 0.00015
F10 -0.01008 0.00012 -0.01263
F11 0.00053 0.00066 0.00057
F12 -0.00273 0.00090 0.00076
F13 -0.00088 -0.00045 -0.02752
F14 0.00013 0.00347 0.00092
F15 0.00479 -0.00053 -0.00114
F16 0.00069 -0.00021 -0.00007
F17 -0.00644 -0.03744 0.00063
F18 -0.00047 0.00073 0.00032
F19 -0.00064 -0.00086 0.00177
F20 0.00003 0.00010 -0.00090
F21 -0.00042 0.00042 -0.00024
F22 0.00073 -0.00284 0.00189
F23 -0.00087 0.00106 0.00387
F24 0.00160 -0.00078 -0.00368
F25 0.00012 -0.00291 0.00096
F26 -0.04632 -0.00056 0.00576
F27 -0.00074 0.00175 0.00384
F28 -0.01041 0.04243 -0.00162
F29 0.00007 -0.00028 -0.00064
F30 0.00140 -0.00120 0.00159
F31 -0.00042 0.00111 -0.00105
F32 -0.00375 0.00029 0.00029
F33 0.00034 -0.00402 0.00656
F34 0.00184 0.00186 0.00139
F35 -0.00824 0.00225 0.00504
F36 -0.00015 -0.00211 -0.00284
F37 -0.00402 -0.00069 -0.00096
F38 -0.00029 -0.00032 0.00045
F39 -0.01049 0.03501 -0.00093
F40 -0.00080 0.00023 -0.00054
F41 0.00072 -0.00002 0.00115
F42 0.00042 0.00223 0.00010
F43 -0.00042 -0.00021 -0.00061
F44 -0.00013 0.00033 0.00108
Ti1 -0.13542 0.00197 -0.04425
Ti2 -0.00237 0.03214 -0.00597
Mn1 -0.00274 0.00042 0.00117
Mn2 -0.04031 -0.00236 0.00840
Mn3 0.00062 -0.02423 -0.00722
Fe1 -0.00141 -0.00136 -0.01164
Fe2 0.00031 -0.00110 0.01039
Zr1 0.00102 0.00377 0.00307
Zr2 0.00399 -0.00033 0.00416
Sn1 0.00459 0.00360 -0.00142
Sn2 0.00070 -0.00352 0.00104
Sn3 -0.00441 -0.00162 0.00063

F4 moved by 0.00641 0.01356 -0.00001
F1 -0.00198 0.00044 0.00287
F2 -0.00109 -0.00138 -0.00427
F3 0.00939 -0.00061 -0.01557
F4 -0.12375 -0.02999 -0.01560
F5 0.00037 0.00046 -0.00098
F6 0.01401 0.02649 0.00160
F7 -0.00188 -0.00026 0.00005
F8 -0.00227 -0.00026 0.00485
F9 0.00016 0.00154 -0.00065
F10 0.00423 -0.00075 0.00406
F11 -0.00017 -0.00009 0.00127
F12 -0.00050 0.00004 0.00192
F13 0.00063 -0.00278 0.00563
F14 -0.00013 -0.00061 -0.00025
F15 0.00041 0.00080 -0.00168
F16 -0.00036 -0.00029 0.00057
F17 0.00519 0.02074 -0.00333
F18 -0.00011 0.00040 0.00034
F19 -0.00169 -0.00079 0.00248
F20 0.00023 0.00092 0.00042
F21 0.00009 0.00034 -0.00006
F22 -0.00031 -0.00224 0.00236
F23 0.00187 0.00206 0.00507
F24 0.00142 0.00247 -0.00575
F25 0.00006 0.00109 -0.00028
F26 0.01818 -0.00027 -0.00575
F27 -0.00022 0.00218 0.00366
F28 0.00036 -0.01171 -0.00045
F29 0.00006 -0.00020 0.00085
F30 0.00129 -0.00125 0.00161
F31 -0.00050 -0.00050 0.00023
F32 0.00173 0.00016 -0.00007
F33 0.00107 -0.00283 0.00458
F34 -0.00073 0.00173 -0.00138
F35 0.00367 0.00129 -0.00557
F36 0.00132 0.00304 0.00230
F37 0.00153 0.00135 -0.00115
F38 -0.00026 -0.00024 -0.00084
F39 -0.01019 -0.00351 -0.00278
F40 -0.00069 0.00003 0.00033
F41 0.00213 -0.00056 0.00226
F42 0.00029 -0.00067 0.00175
F43 -0.00016 0.00041 -0.00026
F44 0.00058 0.00016 0.00094
Ti1 0.06242 0.01193 0.01788
Ti2 -0.00209 -0.02421 0.00013
Mn1 -0.00034 -0.00106 -0.00054
Mn2 0.01412 0.00535 -0.00526
Mn3 0.00082 0.00290 -0.00148
Fe1 0.00148 0.00042 0.00712
Fe2 -0.00009 0.00062 -0.00263
Zr1 -0.00145 -0.00396 -0.00135
Zr2 -0.00007 0.00133 0.00206
Sn1 0.00068 0.00119 -0.00251
Sn2 0.00094 0.00022 -0.00075
Sn3 0.00026 -0.00116 0.00186

F4 moved by -0.00641 -0.01356 0.00001
F1 -0.00120 -0.00012 0.00066
F2 -0.00105 -0.00155 -0.00231
F3 -0.01000 0.00167 0.01480
F4 0.12364 0.03054 0.01300
F5 0.00044 0.00029 -0.00149
F6 -0.01492 -0.02578 -0.00681
F7 0.00159 0.00042 -0.00020
F8 -0.00215 -0.00179 0.00508
F9 -0.00041 -0.00209 0.00077
F10 -0.00468 0.00168 -0.00629
F11 0.00076 0.00036 0.00110
F12 -0.00177 0.00049 0.00173
F13 0.00004 0.00157 -0.01387
F14 0.00014 0.00229 0.00026
F15 0.00285 -0.00177 -0.00133
F16 0.00046 -0.00035 0.00000
F17 -0.00644 -0.02381 0.00023
F18 -0.00032 0.00060 0.00040
F19 -0.00105 0.00002 0.00209
F20 -0.00004 0.00093 -0.00060
F21 -0.00042 0.00022 -0.00010
F22 0.00003 -0.00262 0.00201
F23 0.00012 0.00149 0.00382
F24 0.00138 -0.00047 -0.00477
F25 -0.00004 -0.00186 0.00067
F26 -0.02080 -0.00273 0.00126
F27 -0.00083 0.00172 0.00394
F28 0.00116 0.01193 -0.00162
F29 0.00002 -0.00029 -0.00076
F30 0.00136 -0.00174 0.00152
F31 -0.00024 0.00022 -0.00022
F32 -0.00167 0.00031 0.00023
F33 0.00025 -0.00329 0.00595
F34 0.00053 0.00124 0.00300
F35 -0.00307 0.00423 0.00044
F36 -0.00114 -0.00266 -0.00340
F37 -0.00250 -0.00181 -0.00083
F38 -0.00028 -0.00027 0.00004
F39 0.01123 0.00467 0.00127
F40 -0.00072 -0.00002 0.00000
F41 0.00129 0.00019 0.00155
F42 0.00057 0.00014 0.00056
F43 -0.00010 -0.00040 -0.00044
F44 0.00042 0.00029 0.00095
Ti1 -0.06067 -0.01182 -0.02117
Ti2 -0.00020 0.02552 -0.00447
Mn1 -0.00158 -0.00024 0.00237
Mn2 -0.01399 -0.00364 0.00215
Mn3 -0.00059 -0.00268 -0.00427
Fe1 -0.00035 -0.00182 -0.00530
Fe2 -0.00003 -0.00167 0.00520
Zr1 0.00160 0.00331 0.00228
Zr2 0.00243 0.00066 0.00271
Sn1 0.00308 0.00278 -0.00135
Sn2 0.00028 -0.00089 0.00043
Sn3 -0.00242 -0.00168 -0.00104

F4 moved by 0.00223 0.00245 0.01463
F1 -0.00183 0.00054 0.00382
F2 -0.00098 -0.00167 -0.00401
F3 -0.01259 -0.00112 0.00076
F4 -0.07718 -0.00485 -0.05590
F5 0.00053 0.00041 0.00046
F6 0.00472 0.01310 -0.00416
F7 -0.00048 -0.00002 0.00171
F8 -0.00216 -0.00117 0.00537
F9 0.00000 0.00023 -0.00205
F10 0.00845 0.00038 0.00219
F11 0.00050 -0.00009 0.00182
F12 -0.00072 -0.00012 0.00290
F13 0.01077 -0.00114 0.00389
F14 -0.00020 0.00165 0.00027
F15 0.00133 -0.00030 -0.00193
F16 -0.00026 -0.00016 0.00090
F17 0.00111 0.00385 -0.00319
F18 -0.00019 0.00062 0.00158
F19 -0.00158 -0.00034 0.00286
F20 0.00025 0.00135 0.00062
F21 0.00015 0.00023 0.00003
F22 -0.00008 -0.00224 0.00257
F23 0.00146 0.00226 0.00506
F24 0.00130 0.00151 -0.00603
F25 -0.00013 -0.00076 0.00051
F26 0.01958 -0.00167 -0.00433
F27 -0.00056 0.00189 0.00422
F28 0.00237 -0.00331 -0.00281
F29 0.00015 -0.00005 0.00281
F30 0.00129 -0.00123 0.00182
F31 -0.00011 -0.00127 0.00063
F32 0.00029 0.00015 0.00087
F33 0.00049 -0.00291 0.00538
F34 -0.00069 0.00065 0.00231
F35 -0.00744 0.00270 -0.00180
F36 0.00141 0.00317 0.00159
F37 0.00009 0.00026 -0.00154
F38 -0.00034 -0.00016 0.00145
F39 0.00019 -0.00669 -0.00529
F40 -0.00077 -0.00011 0.00146
F41 0.00205 -0.00019 0.00263
F42 0.00041 -0.00052 -0.00032
F43 -0.00042 0.00006 -0.00026
F44 0.00030 0.00024 0.00124
Ti1 0.06170 0.00285 0.03761
Ti2 -0.00103 -0.00809 0.00201
Mn1 -0.00061 -0.00169 -0.00305
Mn2 -0.01264 0.00113 0.01326
Mn3 0.00003 0.00366 -0.00025
Fe1 0.00261 -0.00067 -0.00279
Fe2 -0.00173 0.00016 -0.00498
Zr1 -0.00114 -0.00253 -0.00165
Zr2 0.00045 0.00156 -0.00108
Sn1 0.00123 0.00118 -0.00480
Sn2 0.00077 -0.00012 -0.00151
Sn3 -0.00011 -0.00064 -0.00298

F4 moved by -0.00223 -0.00245 -0.01463
F1 -0.00135 -0.00021 -0.00027
F2 -0.00117 -0.00126 -0.00259
F3 0.01204 0.00233 -0.00140
F4 0.07659 0.00509 0.05476
F5 0.00028 0.00034 -0.00294
F6 -0.00617 -0.01288 -0.00129
F7 0.00020 0.00017 -0.00193
F8 -0.00226 -0.00087 0.00455
F9 -0.00025 -0.00078 0.00224
F10 -0.00914 0.00051 -0.00446
F11 0.00009 0.00035 0.00055
F12 -0.00153 0.00065 0.00073
F13 -0.00962 -0.00007 -0.01189
F14 0.00022 0.00002 -0.00027
F15 0.00199 -0.00067 -0.00107
F16 0.00036 -0.00048 -0.00032
F17 -0.00212 -0.00650 0.00007
F18 -0.00023 0.00038 -0.00084
F19 -0.00117 -0.00043 0.00172
F20 -0.00007 0.00049 -0.00079
F21 -0.00048 0.00033 -0.00020
F22 -0.00019 -0.00261 0.00180
F23 0.00054 0.00130 0.00381
F24 0.00150 0.00049 -0.00453
F25 0.00014 0.00001 -0.00011
F26 -0.02212 -0.00144 -0.00010
F27 -0.00048 0.00202 0.00338
F28 -0.00079 0.00342 0.00077
F29 -0.00007 -0.00044 -0.00274
F30 0.00136 -0.00175 0.00131
F31 -0.00063 0.00101 -0.00062
F32 -0.00023 0.00033 -0.00072
F33 0.00084 -0.00321 0.00514
F34 0.00048 0.00231 -0.00071
F35 0.00788 0.00277 -0.00328
F36 -0.00124 -0.00282 -0.00267
F37 -0.00111 -0.00073 -0.00043
F38 -0.00019 -0.00035 -0.00227
F39 0.00073 0.00782 0.00377
F40 -0.00064 0.00012 -0.00115
F41 0.00138 -0.00018 0.00118
F42 0.00045 -0.00001 0.00266
F43 0.00015 -0.00005 -0.00043
F44 0.00069 0.00022 0.00064
Ti1 -0.06051 -0.00179 -0.04225
Ti2 -0.00128 0.00935 -0.00637
Mn1 -0.00130 0.00038 0.00490
Mn2 0.01401 0.00023 -0.01673
Mn3 0.00020 -0.00339 -0.00550
Fe1 -0.00154 -0.00074 0.00466
Fe2 0.00166 -0.00120 0.00762
Zr1 0.00129 0.00189 0.00254
Zr2 0.00189 0.00043 0.00588
Sn1 0.00252 0.00277 0.00096
Sn2 0.00044 -0.00055 0.00119
Sn3 -0.00204 -0.00219 0.00383

F5 moved by 0.01500 0.00001 0.00001
F1 -0.00162 0.00019 0.00182
F2 -0.00109 -0.00149 -0.00316
F3 -0.00034 0.00051 0.00011
F4 0.00066 0.00005 -0.00084
F5 -0.05408 -0.01304 -0.02315
F6 -0.00073 -0.00001 -0.00243
F7 -0.00054 0.00035 -0.00018
F8 -0.00377 -0.00198 0.00348
F9 -0.00115 -0.00127 0.00350
F10 -0.00022 0.00052 -0.00070
F11 0.01336 -0.00010 -0.01058
F12 0.00007 0.00026 0.00248
F13 0.00034 -0.00056 -0.00393
F14 0.00135 0.00158 0.00021
F15 0.00156 -0.00044 -0.00127
F16 0.02002 0.00661 0.01174
F17 -0.00058 -0.00118 -0.00129
F18 0.00359 0.00046 -0.00143
F19 -0.00326 0.00097 0.00106
F20 -0.00242 0.00006 -0.00186
F21 0.00416 -0.00038 -0.00854
F22 -0.00030 -0.00204 0.00227
F23 0.00101 0.00167 0.00452
F24 0.00142 0.00111 -0.00389
F25 -0.00319 -0.00204 0.00044
F26 -0.00107 -0.00159 -0.00214
F27 0.01599 0.00949 0.01668
F28 0.00080 -0.00010 -0.00091
F29 0.00012 -0.00017 -0.00051
F30 0.00238 -0.00070 0.00168
F31 0.00013 -0.00007 -0.00013
F32 0.00037 0.00005 -0.00001
F33 0.00618 -0.00483 0.00979
F34 -0.00116 0.00154 0.00108
F35 0.00028 0.00270 -0.00191
F36 0.00119 0.00135 0.00055
F37 -0.00056 -0.00023 -0.00067
F38 -0.00027 -0.00029 -0.00111
F39 0.00054 0.00057 -0.00061
F40 0.00148 0.00001 -0.00117
F41 0.00265 -0.00054 0.00184
F42 0.00105 -0.00032 0.00152
F43 0.00053 -0.00089 0.00076
F44 0.00066 -0.00014 0.00091
Ti1 -0.00016 0.00073 -0.00278
Ti2 -0.00102 0.00027 -0.00534
Mn1 -0.00103 -0.00135 0.00092
Mn2 0.00033 0.00063 -0.00265
Mn3 0.00002 0.00020 -0.00352
Fe1 0.00040 -0.00033 0.00130
Fe2 0.00002 -0.00067 0.00183
Zr1 0.01089 0.00080 0.00844
Zr2 -0.01604 0.00234 0.00177
Sn1 0.00193 0.00259 -0.00172
Sn2 -0.00995 0.00155 0.00026
Sn3 0.00905 -0.00246 0.00731

F5 moved by -0.01500 -0.00001 -0.00001
F1 -0.00155 0.00013 0.00173
F2 -0.00106 -0.00145 -0.00342
F3 -0.00033 0.00066 -0.00080
F4 0.00090 0.00003 -0.00113
F5 0.05470 0.01377 0.01963
F6 -0.00075 0.00015 -0.00296
F7 0.00024 -0.00019 0.00001
F8 -0.00067 -0.00001 0.00647
F9 0.00091 0.00073 -0.00336
F10 -0.00021 0.00037 -0.00147
F11 -0.01256 0.00036 0.01259
F12 -0.00232 0.00027 0.00114
F13 0.00040 -0.00062 -0.00432
F14 -0.00132 0.00013 -0.00019
F15 0.00178 -0.00053 -0.00173
F16 -0.01933 -0.00693 -0.01075
F17 -0.00045 -0.00157 -0.00185
F18 -0.00409 0.00055 0.00217
F19 0.00051 -0.00185 0.00357
F20 0.00262 0.00169 0.00163
F21 -0.00455 0.00095 0.00857
F22 0.00002 -0.00282 0.00210
F23 0.00098 0.00189 0.00436
F24 0.00138 0.00088 -0.00667
F25 0.00320 0.00139 -0.00013
F26 -0.00147 -0.00154 -0.00236
F27 -0.01734 -0.00588 -0.00947
F28 0.00073 0.00037 -0.00115
F29 -0.00004 -0.00032 0.00061
F30 0.00027 -0.00231 0.00145
F31 -0.00087 -0.00022 0.00014
F32 -0.00030 0.00043 0.00016
F33 -0.00488 -0.00124 0.00062
F34 0.00095 0.00143 0.00052
F35 0.00026 0.00278 -0.00329
F36 -0.00102 -0.00097 -0.00162
F37 -0.00048 -0.00024 -0.00131
F38 -0.00027 -0.00022 0.00029
F39 0.00050 0.00047 -0.00088
F40 -0.00289 -0.00001 0.00148
F41 0.00076 0.00018 0.00196
F42 -0.00019 -0.00022 0.00080
F43 -0.00082 0.00090 -0.00144
F44 0.00033 0.00059 0.00098
Ti1 -0.00003 0.00056 -0.00106
Ti2 -0.00130 0.00103 0.00100
Mn1 -0.00091 0.00011 0.00090
Mn2 0.00037 0.00073 -0.00043
Mn3 0.00022 0.00005 -0.00223
Fe1 0.00071 -0.00110 0.00057
Fe2 -0.00012 -0.00033 0.00073
Zr1 -0.01098 -0.00149 -0.00789
Zr2 0.01843 -0.00036 0.00307
Sn1 0.00182 0.00133 -0.00213
Sn2 0.01114 -0.00218 -0.00062
Sn3 -0.01107 -0.00038 -0.00474

F5 moved by 0.00641 0.01356 -0.00001
F1 -0.00166 0.00053 0.00131
F2 -0.00122 -0.00147 -0.00280
F3 -0.00037 0.00099 -0.00109
F4 0.00093 0.00004 -0.00092
F5 -0.03489 -0.05245 -0.02049
F6 -0.00066 -0.00004 -0.00254
F7 0.00142 0.00084 -0.00009
F8 -0.00398 0.00763 0.01093
F9 -0.00125 -0.00131 0.00342
F10 -0.00024 0.00080 0.00003
F11 0.00469 -0.00238 -0.00321
F12 -0.00067 0.00017 0.00236
F13 0.00044 -0.00064 -0.00427
F14 0.00074 0.00253 0.00021
F15 0.00162 -0.00043 -0.00128
F16 0.01644 0.00175 0.00914
F17 -0.00052 -0.00148 -0.00130
F18 0.00080 -0.00015 -0.00093
F19 -0.00109 0.01321 -0.00668
F20 -0.00162 0.01470 0.01012
F21 0.00076 -0.00159 -0.00346
F22 0.00159 -0.00154 0.00223
F23 0.00107 0.00229 0.00510
F24 0.00155 0.00109 -0.00392
F25 -0.00129 0.01040 -0.01247
F26 -0.00135 -0.00153 -0.00219
F27 0.01796 0.00610 0.01677
F28 0.00073 0.00025 -0.00092
F29 0.00020 0.00049 -0.00037
F30 0.00187 0.00137 0.00183
F31 0.00002 0.00056 -0.00013
F32 -0.00161 0.00089 -0.00005
F33 0.00025 -0.00521 0.00508
F34 -0.00046 0.00077 0.00118
F35 0.00021 0.00269 -0.00233
F36 0.00012 0.00033 0.00005
F37 -0.00048 -0.00026 -0.00072
F38 -0.00024 0.00066 -0.00105
F39 0.00053 0.00052 -0.00066
F40 -0.00003 -0.00059 -0.00107
F41 0.00201 -0.00023 0.00182
F42 0.00064 -0.00032 0.00175
F43 -0.00002 -0.00135 0.00007
F44 -0.00109 0.00065 0.00079
Ti1 -0.00030 0.00066 -0.00173
Ti2 -0.00144 0.00059 -0.00503
Mn1 0.00037 -0.00817 0.00162
Mn2 0.00036 0.00061 -0.00257
Mn3 0.00021 0.00008 -0.00383
Fe1 0.00105 -0.00595 0.00244
Fe2 -0.00077 -0.00580 0.00062
Zr1 0.00714 0.01006 0.00846
Zr2 -0.00744 0.00493 0.00175
Sn1 0.00142 -0.00382 -0.00266
Sn2 -0.00452 0.00222 -0.00004
Sn3 0.00208 0.00528 0.00155

F5 moved by -0.00641 -0.01356 0.00001
F1 -0.00152 -0.00020 0.00223
F2 -0.00092 -0.00146 -0.00379
F3 -0.00030 0.00017 0.00041
F4 0.00063 0.00004 -0.00105
F5 0.03571 0.05327 0.01652
F6 -0.00082 0.00019 -0.00285
F7 -0.00172 -0.00069 -0.00007
F8 -0.00038 -0.00978 -0.00114
F9 0.00101 0.00077 -0.00328
F10 -0.00019 0.00010 -0.00218
F11 -0.00417 0.00261 0.00558
F12 -0.00159 0.00037 0.00128
F13 0.00030 -0.00054 -0.00399
F14 -0.00071 -0.00085 -0.00020
F15 0.00173 -0.00054 -0.00172
F16 -0.01595 -0.00237 -0.00832
F17 -0.00051 -0.00127 -0.00184
F18 -0.00122 0.00115 0.00167
F19 -0.00163 -0.01367 0.01096
F20 0.00171 -0.01255 -0.01000
F21 -0.00103 0.00218 0.00327
F22 -0.00185 -0.00332 0.00214
F23 0.00092 0.00126 0.00378
F24 0.00125 0.00091 -0.00664
F25 0.00136 -0.01135 0.01319
F26 -0.00119 -0.00159 -0.00231
F27 -0.01944 -0.00231 -0.00956
F28 0.00079 0.00002 -0.00115
F29 -0.00012 -0.00098 0.00047
F30 0.00077 -0.00432 0.00130
F31 -0.00076 -0.00083 0.00013
F32 0.00168 -0.00041 0.00020
F33 0.00111 -0.00090 0.00546
F34 0.00025 0.00220 0.00042
F35 0.00032 0.00279 -0.00288
F36 0.00004 0.00003 -0.00112
F37 -0.00056 -0.00021 -0.00126
F38 -0.00029 -0.00118 0.00024
F39 0.00052 0.00051 -0.00083
F40 -0.00138 0.00060 0.00139
F41 0.00141 -0.00015 0.00199
F42 0.00022 -0.00021 0.00055
F43 -0.00028 0.00136 -0.00076
F44 0.00207 -0.00020 0.00109
Ti1 0.00012 0.00064 -0.00211
Ti2 -0.00089 0.00070 0.00071
Mn1 -0.00226 0.00683 0.00019
Mn2 0.00034 0.00076 -0.00053
Mn3 0.00003 0.00017 -0.00191
Fe1 0.00006 0.00456 -0.00058
Fe2 0.00066 0.00474 0.00192
Zr1 -0.00711 -0.01090 -0.00786
Zr2 0.00985 -0.00301 0.00304
Sn1 0.00233 0.00782 -0.00118
Sn2 0.00573 -0.00288 -0.00027
Sn3 -0.00417 -0.00814 0.00107

F5 moved by 0.00223 0.00245 0.01463
F1 -0.00172 -0.00020 0.00237
F2 -0.00152 -0.00126 0.00090
F3 -0.00041 -0.00039 0.00478
F4 0.00131 0.00008 0.00066
F5 -0.03071 -0.02096 -0.32754
F6 -0.00059 -0.00147 -0.00060
F7 -0.00010 0.00070 -0.00124
F8 -0.00485 0.02071 0.01090
F9 -0.00500 -0.00487 0.01969
F10 -0.00047 0.00158 0.00404
F11 -0.02799 0.00040 0.00758
F12 -0.00098 0.00058 0.00531
F13 -0.00001 -0.00109 0.00130
F14 0.00094 0.00238 -0.00050
F15 0.00049 -0.00028 0.00052
F16 0.02319 0.00526 0.00231
F17 -0.00067 -0.00054 0.00075
F18 0.00127 -0.00047 -0.01000
F19 -0.00258 -0.02186 0.00587
F20 -0.00272 0.02641 0.00565
F21 -0.01964 0.00010 0.00645
F22 -0.00004 -0.00211 0.00215
F23 0.00125 0.00241 0.00728
F24 0.00208 0.00121 0.00245
F25 -0.00149 -0.02399 0.00773
F26 -0.00124 -0.00160 -0.00093
F27 0.02860 0.01251 0.01323
F28 0.00075 -0.00053 0.00031
F29 0.00026 -0.00013 -0.00832
F30 0.00290 -0.00051 0.00155
F31 -0.00050 -0.00111 -0.00125
F32 0.00027 0.00042 -0.00118
F33 0.01561 -0.00834 0.01021
F34 0.00004 0.00146 0.00378
F35 0.00056 0.00270 0.00148
F36 0.00999 0.01556 0.00922
F37 0.00016 -0.00030 0.00144
F38 0.00000 -0.00002 -0.00960
F39 0.00056 0.00112 0.00087
F40 0.00085 -0.00050 -0.00955
F41 0.00226 -0.00397 0.00102
F42 0.00036 -0.00062 0.00799
F43 0.00792 -0.00301 0.00011
F44 0.00029 0.00018 0.00017
Ti1 -0.00035 0.00206 -0.01434
Ti2 -0.00166 -0.00028 -0.02413
Mn1 -0.00321 0.00660 0.00482
Mn2 0.00025 -0.00007 -0.01141
Mn3 0.00037 0.00035 -0.01320
Fe1 -0.00066 0.00602 0.00514
Fe2 -0.00072 -0.00973 0.00600
Zr1 0.00607 -0.00304 0.04848
Zr2 -0.00635 0.00383 0.01358
Sn1 0.00016 -0.00558 0.00119
Sn2 -0.00331 0.00292 0.00967
Sn3 0.01073 0.00122 0.19465

F5 moved by -0.00223 -0.00245 -0.01463
F1 -0.00146 0.00051 0.00120
F2 -0.00063 -0.00167 -0.00743
F3 -0.00025 0.00154 -0.00546
F4 0.00028 0.00000 -0.00261
F5 0.03127 0.02073 0.33883
F6 -0.00089 0.00156 -0.00476
F7 -0.00019 -0.00053 0.00105
F8 0.00051 -0.02299 -0.00099
F9 0.00459 0.00417 -0.01908
F10 0.00003 -0.00067 -0.00619
F11 0.02882 -0.00012 -0.00510
F12 -0.00128 -0.00005 -0.00162
F13 0.00075 -0.00010 -0.00949
F14 -0.00091 -0.00070 0.00047
F15 0.00281 -0.00069 -0.00349
F16 -0.02272 -0.00577 -0.00191
F17 -0.00037 -0.00219 -0.00386
F18 -0.00161 0.00147 0.01066
F19 -0.00012 0.02105 -0.00117
F20 0.00278 -0.02400 -0.00584
F21 0.01885 0.00044 -0.00657
F22 -0.00024 -0.00275 0.00222
F23 0.00074 0.00114 0.00164
F24 0.00073 0.00078 -0.01289
F25 0.00144 0.02281 -0.00740
F26 -0.00130 -0.00153 -0.00356
F27 -0.03014 -0.00891 -0.00565
F28 0.00077 0.00078 -0.00236
F29 -0.00018 -0.00036 0.00836
F30 -0.00025 -0.00249 0.00159
F31 -0.00022 0.00082 0.00123
F32 -0.00021 0.00006 0.00131
F33 -0.01451 0.00236 0.00030
F34 -0.00026 0.00153 -0.00193
F35 -0.00002 0.00278 -0.00664
F36 -0.00948 -0.01463 -0.00999
F37 -0.00117 -0.00017 -0.00338
F38 -0.00053 -0.00048 0.00873
F39 0.00049 -0.00007 -0.00234
F40 -0.00228 0.00050 0.00979
F41 0.00114 0.00358 0.00280
F42 0.00050 0.00009 -0.00564
F43 -0.00798 0.00295 -0.00084
F44 0.00072 0.00027 0.00173
Ti1 0.00015 -0.00075 0.01039
Ti2 -0.00066 0.00158 0.01943
Mn1 0.00127 -0.00776 -0.00302
Mn2 0.00046 0.00141 0.00823
Mn3 -0.00014 -0.00009 0.00735
Fe1 0.00175 -0.00741 -0.00315
Fe2 0.00062 0.00860 -0.00332
Zr1 -0.00467 0.00278 -0.04025
Zr2 0.00872 -0.00184 -0.00888
Sn1 0.00361 0.00950 -0.00511
Sn2 0.00444 -0.00359 -0.00969
Sn3 -0.01356 -0.00356 -0.21573

F6 moved by 0.01500 0.00001 0.00001
F1 -0.00057 0.00010 -0.00205
F2 -0.00036 -0.00139 -0.00339
F3 -0.00325 -0.00112 -0.00328
F4 0.00728 0.01277 0.00140
F5 0.00041 0.00046 -0.00109
F6 -0.04505 0.00125 -0.00533
F7 -0.00048 0.00011 -0.00005
F8 -0.00225 -0.00022 0.00524
F9 -0.00400 -0.00213 0.00308
F10 0.00031 0.00045 -0.00118
F11 0.00029 0.00014 0.00120
F12 -0.00113 0.00003 0.00176
F13 -0.00346 0.00010 -0.00407
F14 0.00001 0.00056 -0.00007
F15 0.00894 -0.01237 -0.00096
F16 -0.00008 -0.00028 0.00026
F17 0.00103 -0.00144 -0.00157
F18 -0.00018 0.00043 0.00042
F19 -0.00138 0.00003 0.00223
F20 0.00011 0.00093 -0.00012
F21 -0.00010 0.00024 -0.00003
F22 -0.00138 -0.00242 0.00227
F23 0.00449 0.00191 0.01055
F24 -0.00196 0.00176 -0.00508
F25 -0.00011 -0.00010 0.00021
F26 0.00461 -0.01185 -0.00307
F27 -0.00062 0.00194 0.00381
F28 0.00248 0.00016 -0.00102
F29 -0.00004 -0.00038 -0.00093
F30 0.00136 -0.00194 0.00146
F31 -0.00022 -0.00021 0.00007
F32 0.00031 0.00021 -0.00002
F33 0.00077 -0.00306 0.00526
F34 -0.00020 0.00156 0.00080
F35 0.00099 0.00274 -0.00271
F36 -0.00019 0.00021 -0.00066
F37 0.00600 0.01191 -0.00236
F38 -0.00031 -0.00025 -0.00032
F39 0.00234 -0.00065 -0.00083
F40 -0.00067 -0.00007 0.00013
F41 0.00159 -0.00102 0.00224
F42 0.00088 -0.00036 0.00120
F43 -0.00013 0.00022 -0.00059
F44 0.00175 0.00020 0.00113
Ti1 0.01661 -0.00100 -0.00202
Ti2 0.01582 0.00138 -0.00254
Mn1 -0.00044 -0.00025 0.00363
Mn2 -0.00679 0.00059 -0.00112
Mn3 -0.00692 0.00044 -0.00314
Fe1 0.00102 -0.00077 0.00172
Fe2 -0.00050 -0.00060 0.00154
Zr1 0.00088 -0.00047 -0.00004
Zr2 0.00108 0.00181 0.00244
Sn1 0.00221 0.00181 -0.00473
Sn2 0.00019 -0.00011 -0.00018
Sn3 -0.00098 -0.00210 0.00034

F6 moved by -0.01500 -0.00001 -0.00001
F1 -0.00264 0.00022 0.00567
F2 -0.00178 -0.00154 -0.00319
F3 0.00255 0.00234 0.00270
F4 -0.00587 -0.01305 -0.00346
F5 0.00040 0.00029 -0.00137
F6 0.04359 -0.00139 -0.00023
F7 0.00019 0.00004 -0.00011
F8 -0.00218 -0.00180 0.00469
F9 0.00379 0.00148 -0.00278
F10 -0.00074 0.00044 -0.00099
F11 0.00030 0.00012 0.00117
F12 -0.00112 0.00050 0.00187
F13 0.00421 -0.00117 -0.00427
F14 0.00001 0.00111 0.00008
F15 -0.00580 0.01177 -0.00206
F16 0.00018 -0.00036 0.00033
F17 -0.00205 -0.00151 -0.00154
F18 -0.00024 0.00057 0.00032
F19 -0.00137 -0.00081 0.00235
F20 0.00007 0.00090 -0.00005
F21 -0.00022 0.00032 -0.00014
F22 0.00112 -0.00244 0.00209
F23 -0.00240 0.00164 -0.00151
F24 0.00475 0.00014 -0.00554
F25 0.00013 -0.00065 0.00018
F26 -0.00700 0.00841 -0.00145
F27 -0.00043 0.00197 0.00378
F28 -0.00096 0.00010 -0.00104
F29 0.00012 -0.00011 0.00105
F30 0.00129 -0.00104 0.00167
F31 -0.00051 -0.00007 -0.00006
F32 -0.00024 0.00026 0.00018
F33 0.00056 -0.00306 0.00526
F34 -0.00001 0.00141 0.00080
F35 -0.00045 0.00273 -0.00250
F36 0.00037 0.00021 -0.00039
F37 -0.00685 -0.01203 0.00032
F38 -0.00023 -0.00026 -0.00048
F39 -0.00129 0.00191 -0.00063
F40 -0.00074 0.00007 0.00019
F41 0.00182 0.00063 0.00157
F42 -0.00002 -0.00016 0.00111
F43 -0.00015 -0.00021 -0.00010
F44 -0.00075 0.00025 0.00076
Ti1 -0.01686 0.00352 -0.00180
Ti2 -0.01817 -0.00111 -0.00183
Mn1 -0.00150 -0.00107 -0.00183
Mn2 0.00750 0.00085 -0.00197
Mn3 0.00717 -0.00027 -0.00260
Fe1 0.00008 -0.00062 0.00012
Fe2 0.00041 -0.00042 0.00101
Zr1 -0.00072 -0.00020 0.00090
Zr2 0.00127 0.00018 0.00235
Sn1 0.00156 0.00215 0.00086
Sn2 0.00103 -0.00057 -0.00013
Sn3 -0.00117 -0.00072 0.00050

F6 moved by 0.00641 0.01356 -0.00001
F1 -0.00103 -0.00117 -0.00005
F2 -0.00091 -0.00035 -0.00394
F3 -0.00376 0.00554 0.02518
F4 0.03495 0.01649 0.00527
F5 0.00033 0.00033 -0.00255
F6 -0.01851 -0.23208 -0.00277
F7 0.00168 0.00023 0.00086
F8 -0.00181 -0.00111 0.00549
F9 -0.00174 0.01135 -0.03082
F10 -0.00020 0.00130 -0.00075
F11 0.00031 0.00077 0.00050
F12 -0.00318 0.00221 0.00223
F13 -0.00052 0.01669 -0.02772
F14 0.00001 0.00417 0.00107
F15 -0.02707 0.00553 -0.00310
F16 0.00160 0.00025 -0.00035
F17 -0.00206 0.04619 -0.00851
F18 -0.00041 0.00095 0.00025
F19 -0.00086 -0.00061 0.00168
F20 -0.00026 0.00320 -0.00051
F21 -0.00271 0.00041 -0.00149
F22 -0.00087 -0.00363 0.00281
F23 0.00258 -0.00077 0.00704
F24 0.00194 0.01684 0.01768
F25 0.00001 -0.00480 0.00004
F26 -0.02926 0.00283 -0.00006
F27 -0.00086 0.00273 0.00470
F28 0.00176 -0.01340 -0.00164
F29 -0.00003 -0.00035 -0.00005
F30 0.00101 -0.00236 0.00191
F31 -0.00027 -0.00148 0.00004
F32 -0.00153 0.00004 0.00090
F33 0.00065 -0.00252 0.00517
F34 0.00256 0.00444 0.00076
F35 0.00063 0.00374 -0.00222
F36 0.00185 0.00232 -0.00200
F37 0.03433 0.01648 -0.00537
F38 -0.00024 -0.00042 0.00114
F39 0.00104 0.05031 0.00350
F40 -0.00074 -0.00008 -0.00002
F41 0.00087 -0.00042 0.00140
F42 0.00023 0.00114 0.00111
F43 0.00143 -0.00039 -0.00129
F44 0.00079 0.00007 0.00111
Ti1 0.00682 0.04523 -0.00880
Ti2 0.00843 0.02669 0.00838
Mn1 -0.00020 0.00280 0.00175
Mn2 -0.00292 -0.00760 -0.00234
Mn3 -0.00209 -0.01058 0.00090
Fe1 0.00016 0.00053 -0.01054
Fe2 -0.00040 -0.00104 0.00017
Zr1 -0.00314 -0.00300 0.01436
Zr2 0.00436 -0.00201 0.00216
Sn1 0.00170 0.00612 -0.00430
Sn2 0.00029 -0.00208 0.00045
Sn3 -0.00472 -0.00575 0.00106

F6 moved by -0.00641 -0.01356 0.00001
F1 -0.00212 0.00149 0.00346
F2 -0.00123 -0.00261 -0.00257
F3 0.00318 -0.00420 -0.02600
F4 -0.03415 -0.01680 -0.00748
F5 0.00048 0.00042 0.00010
F6 0.01661 0.23418 -0.00219
F7 -0.00196 -0.00007 -0.00102
F8 -0.00261 -0.00101 0.00444
F9 0.00138 -0.01201 0.03061
F10 -0.00024 -0.00038 -0.00149
F11 0.00029 -0.00050 0.00189
F12 0.00092 -0.00168 0.00147
F13 0.00136 -0.01811 0.02024
F14 0.00000 -0.00246 -0.00107
F15 0.03012 -0.00675 0.00008
F16 -0.00150 -0.00090 0.00093
F17 0.00104 -0.04805 0.00524
F18 -0.00001 0.00006 0.00050
F19 -0.00189 -0.00011 0.00290
F20 0.00044 -0.00135 0.00033
F21 0.00239 0.00014 0.00132
F22 0.00059 -0.00124 0.00155
F23 -0.00068 0.00430 0.00168
F24 0.00081 -0.01461 -0.02744
F25 0.00000 0.00403 0.00037
F26 0.02692 -0.00568 -0.00446
F27 -0.00019 0.00116 0.00292
F28 -0.00023 0.01363 -0.00042
F29 0.00011 -0.00014 0.00009
F30 0.00164 -0.00067 0.00123
F31 -0.00046 0.00119 -0.00003
F32 0.00159 0.00044 -0.00074
F33 0.00067 -0.00358 0.00537
F34 -0.00276 -0.00146 0.00089
F35 -0.00010 0.00178 -0.00292
F36 -0.00168 -0.00194 0.00090
F37 -0.03449 -0.01652 0.00320
F38 -0.00030 -0.00009 -0.00195
F39 -0.00006 -0.05006 -0.00506
F40 -0.00068 0.00007 0.00036
F41 0.00256 0.00011 0.00240
F42 0.00064 -0.00169 0.00112
F43 -0.00171 0.00038 0.00061
F44 0.00019 0.00038 0.00076
Ti1 -0.00615 -0.05460 0.00437
Ti2 -0.01105 -0.01688 -0.01270
Mn1 -0.00169 -0.00408 0.00021
Mn2 0.00374 0.00866 -0.00078
Mn3 0.00218 0.01112 -0.00668
Fe1 0.00095 -0.00198 0.01233
Fe2 0.00029 -0.00002 0.00244
Zr1 0.00331 0.00242 -0.01347
Zr2 -0.00199 0.00399 0.00252
Sn1 0.00206 -0.00213 0.00058
Sn2 0.00093 0.00143 -0.00073
Sn3 0.00255 0.00290 -0.00035

F6 moved by 0.00223 0.00245 0.01463
F1 -0.00315 -0.00008 0.00518
F2 -0.00088 -0.00110 -0.00434
F3 -0.00291 0.01373 0.01883
F4 0.01020 0.00717 -0.00203
F5 0.00065 0.00042 0.00057
F6 -0.00962 -0.04107 -0.07022
F7 0.00123 0.00018 0.00070
F8 -0.00208 -0.00038 0.00561
F9 0.00032 -0.01614 0.01182
F10 -0.00024 0.00059 -0.00183
F11 0.00032 0.00015 0.00148
F12 -0.00157 0.00072 0.00241
F13 -0.00001 -0.01378 -0.00585
F14 -0.00001 0.00279 0.00083
F15 -0.00374 -0.00020 -0.00436
F16 -0.00019 -0.00035 0.00084
F17 -0.00074 0.00968 -0.00278
F18 -0.00024 0.00069 0.00170
F19 -0.00136 -0.00097 0.00252
F20 0.00014 0.00068 0.00030
F21 0.00042 0.00028 0.00039
F22 -0.00033 -0.00266 0.00279
F23 0.00580 0.00136 0.01012
F24 0.00191 0.01961 0.00256
F25 -0.00002 -0.00138 0.00109
F26 -0.00679 -0.00059 -0.00409
F27 -0.00057 0.00228 0.00449
F28 0.00107 -0.00266 -0.00170
F29 0.00009 -0.00007 0.00244
F30 0.00115 -0.00114 0.00192
F31 -0.00023 -0.00030 0.00034
F32 -0.00122 0.00021 0.00084
F33 0.00060 -0.00297 0.00545
F34 0.00044 0.00215 0.00096
F35 0.00038 0.00281 -0.00343
F36 -0.00025 -0.00009 -0.00086
F37 0.00528 0.00147 -0.00439
F38 -0.00025 -0.00017 0.00213
F39 0.00071 0.00938 0.00058
F40 -0.00084 0.00005 0.00134
F41 0.00162 -0.00095 0.00245
F42 0.00045 0.00010 -0.00006
F43 -0.00071 -0.00020 -0.00014
F44 0.00059 0.00016 0.00149
Ti1 0.00196 0.01581 0.01624
Ti2 0.00164 -0.00107 0.01973
Mn1 -0.00049 -0.00046 -0.00315
Mn2 -0.00114 -0.00121 0.00111
Mn3 -0.00042 -0.00181 0.00069
Fe1 0.00035 -0.00134 -0.00774
Fe2 -0.00016 -0.00045 -0.00055
Zr1 0.00117 0.00152 -0.00318
Zr2 0.00168 0.00031 -0.00059
Sn1 0.00101 0.00269 -0.00717
Sn2 0.00058 -0.00115 -0.00178
Sn3 -0.00163 -0.00232 -0.00187

F6 moved by -0.00223 -0.00245 -0.01463
F1 -0.00008 0.00039 -0.00158
F2 -0.00126 -0.00182 -0.00226
F3 0.00237 -0.01309 -0.02014
F4 -0.00871 -0.00716 0.00012
F5 0.00016 0.00033 -0.00303
F6 0.00800 0.04110 0.06479
F7 -0.00154 -0.00003 -0.00087
F8 -0.00235 -0.00165 0.00432
F9 -0.00059 0.01603 -0.01196
F10 -0.00020 0.00030 -0.00031
F11 0.00027 0.00012 0.00089
F12 -0.00069 -0.00018 0.00121
F13 0.00073 0.01242 -0.00240
F14 0.00002 -0.00115 -0.00084
F15 0.00714 -0.00083 0.00134
F16 0.00029 -0.00029 -0.00026
F17 -0.00029 -0.01252 -0.00032
F18 -0.00019 0.00031 -0.00096
F19 -0.00138 0.00020 0.00205
F20 0.00005 0.00116 -0.00047
F21 -0.00074 0.00028 -0.00055
F22 0.00006 -0.00219 0.00157
F23 -0.00363 0.00218 -0.00110
F24 0.00090 -0.01697 -0.01285
F25 0.00003 0.00065 -0.00070
F26 0.00421 -0.00249 -0.00039
F27 -0.00047 0.00162 0.00311
F28 0.00045 0.00294 -0.00036
F29 -0.00001 -0.00041 -0.00234
F30 0.00150 -0.00184 0.00121
F31 -0.00051 0.00002 -0.00033
F32 0.00131 0.00027 -0.00069
F33 0.00072 -0.00314 0.00506
F34 -0.00065 0.00083 0.00064
F35 0.00016 0.00266 -0.00179
F36 0.00045 0.00051 -0.00017
F37 -0.00637 -0.00200 0.00239
F38 -0.00028 -0.00035 -0.00295
F39 0.00033 -0.00823 -0.00208
F40 -0.00057 -0.00004 -0.00102
F41 0.00179 0.00056 0.00136
F42 0.00041 -0.00063 0.00239
F43 0.00044 0.00021 -0.00055
F44 0.00040 0.00029 0.00040
Ti1 -0.00212 -0.01397 -0.01970
Ti2 -0.00398 0.00170 -0.02405
Mn1 -0.00143 -0.00085 0.00497
Mn2 0.00186 0.00261 -0.00420
Mn3 0.00065 0.00202 -0.00644
Fe1 0.00077 -0.00006 0.00969
Fe2 0.00006 -0.00058 0.00309
Zr1 -0.00104 -0.00220 0.00405
Zr2 0.00068 0.00167 0.00539
Sn1 0.00274 0.00128 0.00331
Sn2 0.00064 0.00049 0.00145
Sn3 -0.00053 -0.00052 0.00271

F7 moved by 0.01500 0.00001 0.00001
F1 -0.00165 0.00058 0.00483
F2 -0.00094 -0.00165 -0.00321
F3 0.00787 0.00197 0.02536
F4 -0.00319 -0.00002 -0.00075
F5 0.00001 0.00230 -0.00144
F6 -0.00108 0.00225 -0.00158
F7 -0.26434 0.00169 -0.00705
F8 -0.00219 0.00129 0.00403
F9 0.00011 0.00118 0.00054
F10 0.00919 0.00155 -0.02147
F11 0.00044 0.00014 0.00131
F12 -0.00091 0.00007 0.00189
F13 0.00019 -0.00035 -0.00149
F14 0.01231 -0.02541 0.00162
F15 0.00144 -0.00051 -0.00140
F16 -0.00307 -0.00127 -0.00011
F17 -0.00057 0.00015 -0.00206
F18 0.00012 -0.00129 -0.00128
F19 -0.00148 0.00122 0.00274
F20 0.00978 0.02375 0.00175
F21 0.00016 -0.00024 -0.00040
F22 -0.00400 -0.00238 0.00212
F23 0.00116 0.00178 0.00421
F24 0.00130 0.00115 -0.00501
F25 0.00791 0.02767 -0.00089
F26 0.00263 -0.00190 -0.00148
F27 -0.00111 0.00194 0.00380
F28 0.00093 -0.00120 -0.00170
F29 0.00673 -0.00074 0.02377
F30 0.00141 -0.00299 0.00202
F31 0.00728 -0.03152 -0.00111
F32 0.03975 0.00069 -0.00141
F33 0.00107 -0.00281 0.00498
F34 -0.00030 0.00171 0.00081
F35 0.00023 0.00279 -0.00446
F36 -0.00055 0.00482 -0.00088
F37 -0.00040 -0.00011 -0.00103
F38 0.00726 -0.00049 -0.02494
F39 0.00045 -0.00095 -0.00003
F40 -0.00007 -0.00153 0.00231
F41 0.00167 -0.00252 0.00110
F42 0.00065 -0.00264 0.00165
F43 0.00305 0.00011 -0.00028
F44 0.00497 0.00026 0.00075
Ti1 0.00177 0.00190 -0.01603
Ti2 -0.00089 -0.00242 -0.00280
Mn1 -0.00139 -0.00276 -0.01006
Mn2 0.00104 0.00089 0.00845
Mn3 -0.00001 0.00235 -0.00315
Fe1 0.08515 0.00864 0.00430
Fe2 0.06868 -0.00852 0.00277
Zr1 0.00088 -0.02292 -0.00056
Zr2 0.00113 0.00454 0.00219
Sn1 0.00112 0.00199 0.00740
Sn2 -0.00115 0.02205 0.00073
Sn3 -0.00058 -0.00437 0.00046

F7 moved by -0.01500 -0.00001 -0.00001
F1 -0.00153 -0.00026 -0.00134
F2 -0.00120 -0.00129 -0.00337
F3 -0.00853 -0.00077 -0.02554
F4 0.00471 0.00010 -0.00128
F5 0.00081 -0.00155 -0.00101
F6 -0.00041 -0.00209 -0.00380
F7 0.26369 -0.00511 0.00764
F8 -0.00224 -0.00332 0.00590
F9 -0.00035 -0.00171 -0.00040
F10 -0.00971 -0.00067 0.01975
F11 0.00015 0.00013 0.00106
F12 -0.00134 0.00046 0.00175
F13 0.00055 -0.00082 -0.00674
F14 -0.01213 0.02650 -0.00155
F15 0.00191 -0.00046 -0.00161
F16 0.00312 0.00078 0.00067
F17 -0.00045 -0.00292 -0.00108
F18 -0.00055 0.00228 0.00201
F19 -0.00125 -0.00202 0.00184
F20 -0.00974 -0.02246 -0.00201
F21 -0.00043 0.00077 0.00023
F22 0.00375 -0.00248 0.00226
F23 0.00082 0.00178 0.00467
F24 0.00150 0.00085 -0.00555
F25 -0.00798 -0.02801 0.00125
F26 -0.00519 -0.00123 -0.00300
F27 0.00007 0.00195 0.00381
F28 0.00060 0.00149 -0.00037
F29 -0.00659 0.00026 -0.02395
F30 0.00124 0.00002 0.00111
F31 -0.00788 0.03166 0.00116
F32 -0.03967 -0.00020 0.00154
F33 0.00026 -0.00331 0.00554
F34 0.00009 0.00125 0.00079
F35 0.00032 0.00269 -0.00071
F36 0.00089 -0.00420 -0.00014
F37 -0.00065 -0.00036 -0.00096
F38 -0.00783 -0.00003 0.02379
F39 0.00059 0.00197 -0.00146
F40 -0.00135 0.00154 -0.00199
F41 0.00174 0.00213 0.00271
F42 0.00021 0.00210 0.00069
F43 -0.00333 -0.00006 -0.00043
F44 -0.00399 0.00020 0.00114
Ti1 -0.00182 -0.00059 0.01213
Ti2 -0.00145 0.00371 -0.00150
Mn1 -0.00057 0.00147 0.01189
Mn2 -0.00043 0.00047 -0.01161
Mn3 0.00025 -0.00210 -0.00260
Fe1 -0.07064 -0.00824 -0.00244
Fe2 -0.08187 0.00921 -0.00099
Zr1 -0.00098 0.02213 0.00131
Zr2 0.00121 -0.00256 0.00256
Sn1 0.00269 0.00198 -0.01129
Sn2 0.00249 -0.02270 -0.00099
Sn3 -0.00157 0.00155 0.00035

F7 moved by 0.00641 0.01356 -0.00001
F1 -0.00161 0.00031 0.00297
F2 -0.00103 -0.00153 -0.00325
F3 0.00438 -0.00063 0.01274
F4 -0.00104 -0.00026 -0.00090
F5 0.00048 0.00185 -0.00092
F6 -0.00085 0.00113 -0.00215
F7 -0.11103 -0.04764 -0.00084
F8 -0.00219 -0.00009 0.00452
F9 0.00051 0.00139 0.00003
F10 0.00412 -0.00056 -0.00989
F11 0.00028 0.00026 0.00131
F12 -0.00107 0.00018 0.00184
F13 0.00030 -0.00051 -0.00283
F14 -0.00243 -0.00566 -0.00002
F15 0.00171 -0.00041 -0.00144
F16 -0.00188 0.00418 0.00044
F17 -0.00045 -0.00060 -0.00197
F18 -0.00030 0.00037 0.00025
F19 -0.00133 0.00010 0.00265
F20 0.01008 0.01425 0.00131
F21 0.00078 0.00159 -0.00012
F22 -0.00171 -0.00250 0.00216
F23 0.00107 0.00176 0.00437
F24 0.00137 0.00110 -0.00523
F25 0.01203 0.02267 -0.00085
F26 0.00053 -0.00179 -0.00181
F27 -0.00075 0.00221 0.00360
F28 0.00075 -0.00041 -0.00113
F29 0.00190 -0.00216 0.00800
F30 0.00137 -0.00219 0.00173
F31 -0.00870 0.00247 0.00023
F32 0.01742 0.00051 -0.00072
F33 0.00084 -0.00284 0.00520
F34 -0.00018 0.00160 0.00079
F35 0.00025 0.00273 -0.00340
F36 0.00316 0.00945 -0.00200
F37 -0.00047 -0.00002 -0.00115
F38 0.00276 -0.00231 -0.01099
F39 0.00042 -0.00033 -0.00055
F40 -0.00090 0.00021 0.00014
F41 0.00160 -0.00127 0.00167
F42 0.00034 -0.00043 0.00165
F43 0.00020 0.00191 -0.00034
F44 0.00230 0.00018 0.00084
Ti1 0.00094 0.00204 -0.00870
Ti2 -0.00148 -0.00143 -0.00212
Mn1 -0.00130 -0.00086 -0.00334
Mn2 0.00060 0.00141 0.00286
Mn3 0.00031 0.00062 -0.00304
Fe1 0.05144 0.01457 0.00242
Fe2 0.01542 0.00749 0.00177
Zr1 -0.00389 -0.02211 -0.00169
Zr2 0.00145 0.00152 0.00230
Sn1 0.00164 0.00251 0.00197
Sn2 0.00301 -0.00085 0.00120
Sn3 -0.00116 -0.00328 0.00029

F7 moved by -0.00641 -0.01356 0.00001
F1 -0.00157 0.00001 0.00058
F2 -0.00111 -0.00141 -0.00333
F3 -0.00503 0.00174 -0.01331
F4 0.00259 0.00034 -0.00108
F5 0.00033 -0.00110 -0.00158
F6 -0.00063 -0.00099 -0.00323
F7 0.10810 0.04792 0.00059
F8 -0.00224 -0.00196 0.00541
F9 -0.00077 -0.00194 0.00016
F10 -0.00454 0.00150 0.00774
F11 0.00032 0.00001 0.00106
F12 -0.00119 0.00035 0.00180
F13 0.00044 -0.00066 -0.00542
F14 0.00239 0.00738 0.00002
F15 0.00162 -0.00056 -0.00156
F16 0.00202 -0.00493 0.00010
F17 -0.00058 -0.00215 -0.00116
F18 -0.00013 0.00063 0.00049
F19 -0.00141 -0.00086 0.00192
F20 -0.01024 -0.01264 -0.00155
F21 -0.00116 -0.00104 -0.00005
F22 0.00144 -0.00235 0.00221
F23 0.00092 0.00180 0.00451
F24 0.00143 0.00090 -0.00532
F25 -0.01160 -0.02287 0.00118
F26 -0.00306 -0.00133 -0.00269
F27 -0.00030 0.00169 0.00400
F28 0.00078 0.00067 -0.00093
F29 -0.00174 0.00170 -0.00780
F30 0.00128 -0.00080 0.00141
F31 0.00787 -0.00282 -0.00020
F32 -0.01729 -0.00003 0.00088
F33 0.00048 -0.00328 0.00531
F34 -0.00003 0.00136 0.00081
F35 0.00029 0.00275 -0.00180
F36 -0.00301 -0.00923 0.00110
F37 -0.00056 -0.00045 -0.00082
F38 -0.00334 0.00175 0.01018
F39 0.00063 0.00136 -0.00093
F40 -0.00050 -0.00022 0.00019
F41 0.00182 0.00090 0.00214
F42 0.00052 -0.00011 0.00065
F43 -0.00042 -0.00190 -0.00035
F44 -0.00130 0.00027 0.00105
Ti1 -0.00110 -0.00074 0.00485
Ti2 -0.00084 0.00273 -0.00225
Mn1 -0.00062 -0.00046 0.00511
Mn2 0.00008 -0.00005 -0.00594
Mn3 -0.00007 -0.00037 -0.00271
Fe1 -0.04724 -0.01638 -0.00056
Fe2 -0.01598 -0.00818 0.00074
Zr1 0.00401 0.02141 0.00255
Zr2 0.00091 0.00047 0.00248
Sn1 0.00212 0.00146 -0.00584
Sn2 -0.00182 0.00021 -0.00152
Sn3 -0.00099 0.00045 0.00056

F7 moved by 0.00223 0.00245 0.01463
F1 -0.00166 0.00042 0.00399
F2 -0.00108 -0.00161 -0.00240
F3 0.00923 0.00155 0.01021
F4 0.00057 -0.00007 0.00083
F5 0.00030 0.00081 -0.00231
F6 -0.00076 0.00143 -0.00190
F7 -0.04600 -0.00560 -0.03701
F8 -0.00220 -0.00198 0.00542
F9 -0.00005 0.00019 -0.00011
F10 -0.00475 0.00020 -0.00086
F11 0.00039 0.00018 0.00141
F12 -0.00111 0.00015 0.00286
F13 0.00033 -0.00048 -0.00150
F14 0.00177 -0.00410 -0.00233
F15 0.00178 -0.00046 -0.00124
F16 -0.00056 0.00247 -0.00090
F17 -0.00054 -0.00192 -0.00131
F18 -0.00026 0.00054 -0.00050
F19 -0.00125 0.00075 0.00275
F20 0.00452 0.00745 -0.00181
F21 0.00011 0.00056 -0.00060
F22 -0.00076 -0.00248 0.00285
F23 0.00104 0.00183 0.00540
F24 0.00146 0.00098 -0.00387
F25 0.00189 0.00449 -0.00290
F26 0.00012 -0.00173 -0.00126
F27 -0.00064 0.00155 0.00407
F28 0.00062 0.00094 -0.00066
F29 0.00948 -0.00163 0.01429
F30 0.00142 -0.00260 0.00194
F31 -0.00249 -0.00001 -0.00362
F32 0.00713 0.00038 -0.00056
F33 0.00071 -0.00297 0.00554
F34 -0.00016 0.00146 0.00166
F35 0.00036 0.00292 -0.00161
F36 -0.00184 -0.00347 -0.00171
F37 -0.00070 -0.00022 -0.00079
F38 -0.00799 -0.00080 0.00611
F39 0.00065 -0.00070 -0.00023
F40 -0.00076 -0.00034 -0.00054
F41 0.00162 0.00061 0.00236
F42 0.00044 -0.00056 0.00105
F43 0.00021 0.00048 -0.00107
F44 0.00081 0.00032 0.00156
Ti1 -0.00152 0.00135 -0.01165
Ti2 -0.00112 -0.00001 -0.00460
Mn1 -0.00149 -0.00172 -0.00716
Mn2 0.00130 0.00065 -0.00458
Mn3 0.00012 0.00051 -0.00432
Fe1 0.01254 0.00250 0.01409
Fe2 0.01417 -0.00012 0.01406
Zr1 0.00041 -0.00510 0.00600
Zr2 0.00132 0.00159 0.00130
Sn1 0.00255 0.00207 -0.00670
Sn2 0.00149 0.00117 0.00365
Sn3 -0.00120 -0.00185 -0.00093

F7 moved by -0.00223 -0.00245 -0.01463
F1 -0.00152 -0.00010 -0.00046
F2 -0.00106 -0.00132 -0.00418
F3 -0.00960 -0.00035 -0.01073
F4 0.00100 0.00015 -0.00277
F5 0.00051 -0.00006 -0.00013
F6 -0.00072 -0.00127 -0.00349
F7 0.04571 0.00598 0.03705
F8 -0.00223 -0.00006 0.00451
F9 -0.00019 -0.00073 0.00025
F10 0.00425 0.00069 -0.00136
F11 0.00020 0.00008 0.00096
F12 -0.00115 0.00037 0.00079
F13 0.00041 -0.00070 -0.00675
F14 -0.00181 0.00585 0.00230
F15 0.00156 -0.00050 -0.00177
F16 0.00067 -0.00315 0.00150
F17 -0.00049 -0.00083 -0.00183
F18 -0.00017 0.00046 0.00126
F19 -0.00150 -0.00153 0.00182
F20 -0.00438 -0.00560 0.00168
F21 -0.00043 0.00000 0.00043
F22 0.00050 -0.00238 0.00152
F23 0.00095 0.00172 0.00348
F24 0.00134 0.00102 -0.00669
F25 -0.00192 -0.00534 0.00327
F26 -0.00264 -0.00140 -0.00324
F27 -0.00040 0.00236 0.00353
F28 0.00090 -0.00067 -0.00140
F29 -0.00972 0.00123 -0.01451
F30 0.00123 -0.00037 0.00119
F31 0.00182 -0.00043 0.00360
F32 -0.00706 0.00009 0.00073
F33 0.00061 -0.00315 0.00499
F34 -0.00005 0.00151 -0.00006
F35 0.00017 0.00255 -0.00360
F36 0.00202 0.00388 0.00063
F37 -0.00034 -0.00024 -0.00119
F38 0.00766 0.00031 -0.00701
F39 0.00040 0.00172 -0.00126
F40 -0.00065 0.00035 0.00088
F41 0.00180 -0.00098 0.00145
F42 0.00042 0.00003 0.00123
F43 -0.00048 -0.00047 0.00037
F44 0.00017 0.00013 0.00033
Ti1 0.00131 -0.00005 0.00775
Ti2 -0.00121 0.00129 0.00028
Mn1 -0.00044 0.00042 0.00904
Mn2 -0.00058 0.00072 0.00151
Mn3 0.00012 -0.00025 -0.00141
Fe1 -0.01211 -0.00403 -0.01245
Fe2 -0.01365 -0.00096 -0.01118
Zr1 -0.00026 0.00445 -0.00510
Zr2 0.00103 0.00039 0.00345
Sn1 0.00121 0.00190 0.00284
Sn2 -0.00029 -0.00182 -0.00398
Sn3 -0.00095 -0.00097 0.00174

F8 moved by 0.01500 0.00001 0.00001
F1 -0.00099 0.00013 0.00168
F2 0.00006 -0.00124 -0.00852
F3 -0.00037 0.00060 -0.00025
F4 0.00079 -0.00003 -0.00093
F5 -0.00114 -0.00090 -0.00354
F6 -0.00077 0.00053 -0.00262
F7 -0.00012 0.00009 -0.00008
F8 -0.07427 -0.01839 0.00508
F9 -0.00010 -0.00017 0.00046
F10 -0.00019 0.00039 -0.00093
F11 0.01186 0.01874 0.00131
F12 -0.00038 0.00026 0.00237
F13 0.00025 -0.00062 -0.00408
F14 0.00001 0.00086 -0.00012
F15 0.00276 -0.00045 -0.00141
F16 -0.00010 -0.00028 0.00040
F17 -0.00043 -0.00165 -0.00139
F18 0.00029 0.00024 -0.00029
F19 -0.00129 -0.00150 0.00207
F20 0.00014 0.00059 -0.00010
F21 0.00002 0.00024 -0.00026
F22 0.00953 0.00184 0.00237
F23 -0.00153 0.00203 0.00389
F24 0.00249 0.00113 -0.00221
F25 -0.00026 -0.00017 0.00022
F26 -0.00132 -0.00158 -0.00222
F27 0.03236 -0.01363 -0.00042
F28 0.00077 -0.00057 -0.00110
F29 0.00075 -0.00015 0.00021
F30 0.00451 -0.00116 0.00157
F31 -0.00023 -0.00016 -0.00001
F32 -0.00002 0.00008 0.00040
F33 0.00107 -0.00501 0.00547
F34 -0.00159 -0.00069 0.00265
F35 0.00031 0.00255 -0.00249
F36 -0.00002 0.00013 -0.00051
F37 -0.00151 -0.00016 -0.00082
F38 -0.00319 0.00137 -0.00142
F39 0.00043 0.00112 -0.00070
F40 0.00063 0.00051 0.00003
F41 0.00228 -0.00024 0.00183
F42 0.00050 -0.00015 -0.00010
F43 -0.00033 0.00009 -0.00030
F44 0.01023 -0.00807 0.00125
Ti1 0.00015 0.00026 -0.00221
Ti2 -0.00160 0.00019 -0.00504
Mn1 -0.01269 0.00013 0.00182
Mn2 0.00024 0.00134 -0.00189
Mn3 0.00034 0.00001 -0.00056
Fe1 0.00122 -0.00051 0.00084
Fe2 -0.00067 -0.00033 0.00093
Zr1 0.00090 -0.00034 0.00103
Zr2 -0.01190 0.00341 0.00105
Sn1 0.01482 0.04275 0.00328
Sn2 -0.00014 -0.00064 0.00046
Sn3 0.01739 -0.02285 0.00368

F8 moved by -0.01500 -0.00001 -0.00001
F1 -0.00218 0.00019 0.00186
F2 -0.00221 -0.00169 0.00188
F3 -0.00030 0.00056 -0.00044
F4 0.00077 0.00011 -0.00104
F5 0.00196 0.00160 0.00103
F6 -0.00071 -0.00039 -0.00276
F7 -0.00017 0.00006 -0.00009
F8 0.06949 0.01418 0.00459
F9 -0.00015 -0.00038 -0.00031
F10 -0.00025 0.00050 -0.00123
F11 -0.01118 -0.01804 0.00106
F12 -0.00187 0.00027 0.00125
F13 0.00050 -0.00056 -0.00417
F14 0.00000 0.00083 0.00012
F15 0.00059 -0.00052 -0.00159
F16 0.00019 -0.00036 0.00018
F17 -0.00060 -0.00110 -0.00175
F18 -0.00072 0.00077 0.00104
F19 -0.00145 0.00069 0.00251
F20 0.00004 0.00125 -0.00007
F21 -0.00033 0.00032 0.00010
F22 -0.00996 -0.00683 0.00199
F23 0.00351 0.00157 0.00500
F24 0.00029 0.00087 -0.00838
F25 0.00027 -0.00059 0.00017
F26 -0.00122 -0.00154 -0.00228
F27 -0.03463 0.01812 0.00825
F28 0.00075 0.00083 -0.00097
F29 -0.00066 -0.00034 -0.00010
F30 -0.00178 -0.00184 0.00155
F31 -0.00050 -0.00012 0.00002
F32 0.00008 0.00040 -0.00024
F33 0.00028 -0.00110 0.00504
F34 0.00140 0.00362 -0.00103
F35 0.00022 0.00293 -0.00272
F36 0.00020 0.00028 -0.00054
F37 0.00047 -0.00031 -0.00115
F38 0.00267 -0.00182 0.00054
F39 0.00061 -0.00008 -0.00078
F40 -0.00204 -0.00049 0.00031
F41 0.00114 -0.00008 0.00197
F42 0.00035 -0.00038 0.00240
F43 0.00005 -0.00007 -0.00039
F44 -0.00910 0.00831 0.00066
Ti1 -0.00034 0.00103 -0.00163
Ti2 -0.00074 0.00110 0.00071
Mn1 0.01073 -0.00140 -0.00001
Mn2 0.00047 0.00003 -0.00120
Mn3 -0.00009 0.00025 -0.00519
Fe1 -0.00010 -0.00088 0.00107
Fe2 0.00056 -0.00070 0.00161
Zr1 -0.00075 -0.00032 -0.00011
Zr2 0.01432 -0.00151 0.00375
Sn1 -0.01012 -0.03767 -0.00698
Sn2 0.00137 -0.00005 -0.00080
Sn3 -0.01918 0.02041 -0.00285

F8 moved by 0.00641 0.01356 -0.00001
F1 -0.00154 0.00031 0.00240
F2 -0.00079 -0.00362 -0.00513
F3 -0.00018 0.00068 -0.00204
F4 0.00115 0.00061 -0.00126
F5 -0.00119 0.00902 0.01681
F6 -0.00004 -0.00011 -0.00212
F7 0.00194 0.00004 -0.00127
F8 -0.04627 -0.29235 -0.00685
F9 -0.00036 -0.00080 0.00139
F10 -0.00028 0.00062 -0.00141
F11 0.03859 0.03330 0.00248
F12 -0.00063 0.00047 -0.00018
F13 0.00148 0.00097 -0.00495
F14 -0.00003 0.00374 -0.00067
F15 0.00176 -0.00080 -0.00144
F16 0.00131 0.00051 0.00140
F17 -0.00092 -0.00177 -0.00190
F18 -0.00053 0.00237 0.00157
F19 -0.00132 0.00855 0.00248
F20 -0.00010 0.00366 0.00040
F21 -0.00121 0.00036 0.00071
F22 0.01937 0.00151 0.00214
F23 0.00200 0.01088 0.01918
F24 0.00185 -0.00084 -0.00443
F25 -0.00019 -0.00458 0.00035
F26 -0.00068 -0.00065 -0.00183
F27 -0.01099 -0.00245 0.00522
F28 0.00026 -0.00044 -0.00052
F29 0.00006 -0.00054 -0.00135
F30 0.00153 -0.00611 0.00099
F31 -0.00024 -0.00167 0.00033
F32 -0.00184 -0.00014 -0.00080
F33 -0.00309 0.00012 0.00551
F34 -0.00319 0.00974 -0.01213
F35 -0.00097 0.00438 -0.00239
F36 0.00060 0.00124 0.00013
F37 -0.00050 -0.00113 -0.00084
F38 0.00206 0.01145 -0.02852
F39 0.00096 0.00162 -0.00114
F40 0.00012 -0.00039 0.00245
F41 0.00310 0.01223 0.00068
F42 0.00045 -0.00015 0.00100
F43 0.00007 -0.00043 0.00015
F44 -0.01548 0.00532 0.00023
Ti1 -0.00340 -0.00360 -0.00064
Ti2 -0.00147 0.00462 -0.00343
Mn1 -0.00169 -0.00068 0.00110
Mn2 0.00200 -0.00142 -0.00182
Mn3 0.00039 0.00224 -0.00237
Fe1 0.00142 0.00213 0.01259
Fe2 -0.00036 -0.00093 0.00254
Zr1 -0.00102 -0.00114 -0.00934
Zr2 -0.00641 -0.00392 0.00294
Sn1 0.02773 0.17697 0.02169
Sn2 -0.00013 -0.00209 -0.00326
Sn3 -0.00315 0.02306 -0.00500

F8 moved by -0.00641 -0.01356 0.00001
F1 -0.00165 0.00003 0.00113
F2 -0.00138 0.00068 -0.00134
F3 -0.00049 0.00048 0.00136
F4 0.00041 -0.00052 -0.00071
F5 0.00194 -0.00818 -0.01894
F6 -0.00144 0.00027 -0.00327
F7 -0.00225 0.00012 0.00112
F8 0.04423 0.30297 0.01897
F9 0.00011 0.00025 -0.00122
F10 -0.00015 0.00027 -0.00075
F11 -0.03655 -0.03160 -0.00008
F12 -0.00161 0.00005 0.00381
F13 -0.00074 -0.00215 -0.00332
F14 0.00005 -0.00208 0.00067
F15 0.00158 -0.00016 -0.00156
F16 -0.00121 -0.00116 -0.00081
F17 -0.00012 -0.00100 -0.00124
F18 0.00011 -0.00139 -0.00082
F19 -0.00143 -0.00932 0.00209
F20 0.00028 -0.00181 -0.00057
F21 0.00088 0.00019 -0.00087
F22 -0.02009 -0.00646 0.00221
F23 0.00001 -0.00740 -0.01073
F24 0.00097 0.00284 -0.00607
F25 0.00021 0.00384 0.00002
F26 -0.00185 -0.00248 -0.00267
F27 0.01035 0.00607 0.00234
F28 0.00127 0.00074 -0.00154
F29 0.00002 0.00006 0.00146
F30 0.00109 0.00318 0.00214
F31 -0.00050 0.00140 -0.00032
F32 0.00192 0.00062 0.00095
F33 0.00442 -0.00626 0.00502
F34 0.00292 -0.00676 0.01348
F35 0.00151 0.00109 -0.00283
F36 -0.00041 -0.00082 -0.00117
F37 -0.00054 0.00067 -0.00113
F38 -0.00263 -0.01214 0.02840
F39 0.00009 -0.00061 -0.00035
F40 -0.00153 0.00037 -0.00213
F41 0.00035 -0.01252 0.00312
F42 0.00041 -0.00038 0.00134
F43 -0.00034 0.00044 -0.00084
F44 0.01668 -0.00484 0.00168
Ti1 0.00322 0.00490 -0.00317
Ti2 -0.00085 -0.00333 -0.00097
Mn1 -0.00009 -0.00074 0.00072
Mn2 -0.00130 0.00278 -0.00126
Mn3 -0.00016 -0.00199 -0.00346
Fe1 -0.00034 -0.00357 -0.01078
Fe2 0.00027 -0.00012 0.00002
Zr1 0.00116 0.00049 0.01018
Zr2 0.00850 0.00609 0.00180
Sn1 -0.02595 -0.19148 -0.02774
Sn2 0.00135 0.00145 0.00294
Sn3 -0.00072 -0.02115 0.00552

F8 moved by 0.00223 0.00245 0.01463
F1 -0.00156 0.00017 0.00086
F2 -0.00427 -0.00208 0.00343
F3 -0.00038 0.00042 0.00202
F4 0.00076 0.00006 -0.00059
F5 -0.00149 0.00917 0.00687
F6 -0.00035 0.00051 -0.00205
F7 -0.00068 0.00002 0.00031
F8 -0.01551 -0.06944 -0.03512
F9 -0.00035 -0.00039 0.00305
F10 -0.00026 0.00047 0.00075
F11 0.00841 0.00831 -0.00302
F12 -0.00096 0.00023 -0.00019
F13 0.00057 -0.00028 -0.00389
F14 0.00009 0.00043 0.00059
F15 0.00172 -0.00054 -0.00109
F16 0.00054 -0.00019 0.00092
F17 -0.00043 -0.00205 -0.00116
F18 -0.00027 0.00068 -0.00001
F19 -0.00140 0.00124 0.00174
F20 0.00008 0.00191 0.00043
F21 -0.00084 0.00037 0.00063
F22 0.00559 -0.00109 0.00077
F23 0.00180 0.01092 0.01096
F24 0.00329 0.00051 -0.00204
F25 -0.00007 -0.00076 0.00176
F26 -0.00088 -0.00116 -0.00167
F27 -0.00597 0.00261 -0.00030
F28 0.00044 0.00102 -0.00040
F29 0.00006 -0.00051 -0.00139
F30 0.00149 -0.00269 0.00092
F31 -0.00037 -0.00027 0.00046
F32 0.00068 0.00000 0.00065
F33 0.00055 -0.00238 0.00440
F34 0.00070 -0.00448 0.00125
F35 -0.00006 0.00308 -0.00219
F36 0.00053 0.00087 0.00069
F37 -0.00019 -0.00044 -0.00032
F38 -0.00241 -0.01001 0.00256
F39 0.00051 -0.00007 -0.00042
F40 0.00011 0.00040 0.00027
F41 0.00228 0.00312 0.00038
F42 0.00040 -0.00046 0.00433
F43 0.00031 0.00004 0.00036
F44 -0.00065 -0.00037 -0.00127
Ti1 -0.00097 0.00002 -0.00465
Ti2 -0.00276 0.00147 -0.00762
Mn1 -0.00306 -0.00036 0.00383
Mn2 0.00075 -0.00012 -0.00385
Mn3 0.00059 0.00072 -0.00780
Fe1 0.00065 0.00097 -0.00360
Fe2 -0.00035 -0.00065 0.00005
Zr1 -0.00059 -0.00229 -0.00759
Zr2 -0.00090 -0.00074 0.00674
Sn1 0.01183 0.06116 0.01885
Sn2 0.00007 -0.00053 -0.00328
Sn3 0.00318 -0.00660 0.01453

F8 moved by -0.00223 -0.00245 -0.01463
F1 -0.00162 0.00016 0.00269
F2 0.00224 -0.00084 -0.01017
F3 -0.00029 0.00074 -0.00271
F4 0.00081 0.00002 -0.00138
F5 0.00223 -0.00817 -0.00917
F6 -0.00113 -0.00037 -0.00333
F7 0.00039 0.00013 -0.00048
F8 0.01062 0.06822 0.04432
F9 0.00010 -0.00015 -0.00289
F10 -0.00018 0.00043 -0.00291
F11 -0.00783 -0.00809 0.00529
F12 -0.00129 0.00030 0.00384
F13 0.00017 -0.00090 -0.00435
F14 -0.00007 0.00124 -0.00059
F15 0.00163 -0.00043 -0.00192
F16 -0.00043 -0.00045 -0.00034
F17 -0.00060 -0.00070 -0.00198
F18 -0.00016 0.00032 0.00074
F19 -0.00135 -0.00201 0.00283
F20 0.00010 -0.00005 -0.00061
F21 0.00051 0.00019 -0.00079
F22 -0.00585 -0.00376 0.00361
F23 0.00018 -0.00760 -0.00223
F24 -0.00053 0.00149 -0.00856
F25 0.00008 -0.00001 -0.00136
F26 -0.00166 -0.00197 -0.00283
F27 0.00513 0.00117 0.00784
F28 0.00109 -0.00076 -0.00166
F29 0.00002 0.00002 0.00147
F30 0.00116 -0.00029 0.00221
F31 -0.00037 -0.00001 -0.00045
F32 -0.00061 0.00048 -0.00050
F33 0.00078 -0.00374 0.00612
F34 -0.00092 0.00754 0.00032
F35 0.00061 0.00240 -0.00301
F36 -0.00034 -0.00045 -0.00173
F37 -0.00085 -0.00003 -0.00165
F38 0.00182 0.00934 -0.00336
F39 0.00054 0.00111 -0.00106
F40 -0.00151 -0.00039 0.00004
F41 0.00114 -0.00349 0.00343
F42 0.00046 -0.00007 -0.00204
F43 -0.00058 -0.00003 -0.00105
F44 0.00162 0.00085 0.00316
Ti1 0.00079 0.00129 0.00080
Ti2 0.00044 -0.00019 0.00328
Mn1 0.00115 -0.00095 -0.00200
Mn2 -0.00005 0.00149 0.00075
Mn3 -0.00034 -0.00047 0.00205
Fe1 0.00046 -0.00233 0.00548
Fe2 0.00024 -0.00039 0.00252
Zr1 0.00073 0.00160 0.00845
Zr2 0.00321 0.00275 -0.00195
Sn1 -0.00792 -0.05729 -0.02178
Sn2 0.00115 -0.00015 0.00298
Sn3 -0.00508 0.00318 -0.01353

F9 moved by 0.01500 0.00001 0.00001
F1 -0.00158 0.00022 0.00121
F2 0.00013 -0.00148 -0.00354
F3 -0.00069 0.00044 0.00049
F4 0.00068 0.00041 -0.00090
F5 -0.00062 -0.00040 -0.00586
F6 -0.00464 0.00025 -0.00171
F7 0.00009 0.00067 -0.00014
F8 -0.00219 -0.00129 0.00478
F9 -0.07774 -0.03051 0.01399
F10 -0.00042 0.00068 -0.00021
F11 0.00072 0.00011 0.00093
F12 -0.00112 0.00004 0.00094
F13 0.00043 -0.00054 -0.00434
F14 0.00076 0.00021 0.00014
F15 0.01200 -0.00371 -0.02023
F16 0.00106 -0.00006 -0.00044
F17 -0.00270 -0.00301 -0.00223
F18 0.00052 0.00021 0.00126
F19 -0.00139 0.00005 0.00209
F20 -0.00161 0.00429 -0.00032
F21 0.00835 -0.00362 0.01564
F22 -0.00025 -0.00240 0.00207
F23 0.00100 0.00170 0.00437
F24 0.00398 0.00112 -0.00587
F25 -0.00247 -0.00270 -0.00033
F26 -0.00113 -0.00170 -0.00218
F27 -0.00096 0.00186 0.00363
F28 0.00178 0.00048 -0.00104
F29 0.00006 -0.00017 -0.00053
F30 0.00133 -0.00142 0.00138
F31 0.00081 0.00040 0.00034
F32 -0.00006 0.00010 0.00009
F33 0.00035 -0.00299 0.00512
F34 -0.00016 0.00153 0.00070
F35 0.00027 0.00267 -0.00272
F36 0.00918 0.01946 -0.00816
F37 0.01229 0.00346 0.01374
F38 -0.00024 -0.00034 -0.00067
F39 0.00109 0.00053 -0.00067
F40 -0.00003 0.00001 -0.00060
F41 0.00176 -0.00029 0.00185
F42 0.00256 -0.00036 0.00221
F43 0.00980 -0.00002 -0.00594
F44 0.00061 0.00023 0.00086
Ti1 0.00019 -0.00030 -0.00216
Ti2 0.01793 0.00403 0.01850
Mn1 -0.00088 -0.00101 0.00216
Mn2 0.00027 0.00085 -0.00214
Mn3 -0.00967 0.00040 -0.00251
Fe1 0.00072 0.00008 0.00024
Fe2 -0.00029 -0.00280 0.00087
Zr1 0.02788 0.01425 -0.02796
Zr2 0.00082 0.00092 0.00362
Sn1 0.00190 0.00223 -0.00137
Sn2 -0.00971 -0.00130 -0.00091
Sn3 -0.00077 -0.00153 0.00233

F9 moved by -0.01500 -0.00001 -0.00001
F1 -0.00159 0.00010 0.00234
F2 -0.00227 -0.00145 -0.00303
F3 0.00002 0.00072 -0.00117
F4 0.00090 -0.00033 -0.00106
F5 0.00143 0.00114 0.00339
F6 0.00314 0.00003 -0.00378
F7 -0.00038 -0.00052 -0.00002
F8 -0.00224 -0.00075 0.00515
F9 0.07803 0.02932 -0.01298
F10 -0.00001 0.00020 -0.00195
F11 -0.00013 0.00016 0.00144
F12 -0.00113 0.00049 0.00269
F13 0.00031 -0.00063 -0.00391
F14 -0.00075 0.00147 -0.00015
F15 -0.00885 0.00284 0.01775
F16 -0.00104 -0.00058 0.00103
F17 0.00167 0.00018 -0.00094
F18 -0.00095 0.00080 -0.00054
F19 -0.00135 -0.00082 0.00248
F20 0.00180 -0.00245 0.00015
F21 -0.00880 0.00429 -0.01619
F22 -0.00001 -0.00245 0.00229
F23 0.00099 0.00185 0.00451
F24 -0.00119 0.00091 -0.00489
F25 0.00247 0.00201 0.00079
F26 -0.00141 -0.00143 -0.00232
F27 -0.00008 0.00203 0.00396
F28 -0.00026 -0.00024 -0.00102
F29 0.00003 -0.00032 0.00061
F30 0.00132 -0.00156 0.00175
F31 -0.00155 -0.00070 -0.00034
F32 0.00012 0.00037 0.00007
F33 0.00097 -0.00312 0.00540
F34 -0.00006 0.00143 0.00091
F35 0.00027 0.00280 -0.00249
F36 -0.00891 -0.01859 0.00697
F37 -0.01289 -0.00382 -0.01523
F38 -0.00029 -0.00017 -0.00014
F39 -0.00004 0.00053 -0.00081
F40 -0.00138 0.00000 0.00090
F41 0.00166 -0.00008 0.00196
F42 -0.00174 -0.00016 0.00010
F43 -0.00983 0.00004 0.00503
F44 0.00038 0.00022 0.00103
Ti1 -0.00038 0.00153 -0.00171
Ti2 -0.02070 -0.00301 -0.02349
Mn1 -0.00105 -0.00030 -0.00033
Mn2 0.00043 0.00056 -0.00097
Mn3 0.00993 -0.00016 -0.00327
Fe1 0.00039 -0.00150 0.00164
Fe2 0.00019 0.00180 0.00170
Zr1 -0.02815 -0.01488 0.02862
Zr2 0.00152 0.00107 0.00119
Sn1 0.00187 0.00173 -0.00246
Sn2 0.01095 0.00059 0.00066
Sn3 -0.00138 -0.00129 -0.00149

F9 moved by 0.00641 0.01356 -0.00001
F1 -0.00152 0.00011 0.00106
F2 -0.00057 -0.00149 -0.00355
F3 -0.00075 0.00352 0.00071
F4 0.00259 0.00113 -0.00092
F5 -0.00094 -0.00057 -0.00719
F6 -0.00398 0.01252 -0.01883
F7 0.00126 0.00138 -0.00007
F8 -0.00211 -0.00171 0.00485
F9 -0.06099 -0.08513 0.02222
F10 -0.00046 0.00144 -0.00051
F11 0.00069 0.00012 0.00085
F12 -0.00132 0.00028 0.00130
F13 0.00047 0.00039 -0.00566
F14 0.00057 0.00231 0.00020
F15 0.00405 -0.00541 -0.00770
F16 0.00374 -0.00004 -0.00081
F17 -0.00038 0.00247 0.00452
F18 0.00001 0.00046 0.00018
F19 -0.00134 0.00022 0.00201
F20 -0.00094 0.00448 -0.00123
F21 -0.00265 -0.00388 0.00202
F22 -0.00008 -0.00250 0.00208
F23 0.00081 0.00163 0.00392
F24 0.00300 0.00310 -0.00119
F25 -0.00235 0.00160 0.00986
F26 -0.00308 -0.00092 -0.00227
F27 -0.00095 0.00182 0.00375
F28 0.00131 -0.00004 -0.00124
F29 0.00005 -0.00008 -0.00051
F30 0.00127 -0.00167 0.00144
F31 0.00034 -0.00011 0.00054
F32 -0.00118 0.00064 0.00029
F33 0.00039 -0.00292 0.00505
F34 0.00012 0.00166 0.00069
F35 0.00027 0.00308 -0.00257
F36 0.02269 0.02600 -0.01409
F37 0.00643 -0.00179 0.00592
F38 -0.00025 0.00006 0.00020
F39 0.00080 0.00257 -0.00059
F40 -0.00041 -0.00032 -0.00014
F41 0.00168 0.00023 0.00170
F42 0.00148 -0.00072 0.00224
F43 0.00290 -0.00290 -0.00063
F44 0.00041 0.00026 0.00085
Ti1 0.00014 -0.00946 0.00014
Ti2 0.00907 0.02191 0.03537
Mn1 -0.00086 -0.00080 0.00226
Mn2 0.00034 -0.00265 -0.00222
Mn3 -0.00416 0.00099 -0.00268
Fe1 0.00073 -0.00630 -0.00247
Fe2 -0.00010 -0.00470 0.00126
Zr1 0.02544 0.03648 -0.04404
Zr2 0.00145 0.00094 0.00366
Sn1 0.00196 0.00224 -0.00141
Sn2 -0.00373 0.00154 -0.00149
Sn3 -0.00137 -0.00152 0.00271

F9 moved by -0.00641 -0.01356 0.00001
F1 -0.00166 0.00022 0.00249
F2 -0.00157 -0.00145 -0.00303
F3 0.00010 -0.00244 -0.00140
F4 -0.00103 -0.00106 -0.00104
F5 0.00174 0.00132 0.00468
F6 0.00262 -0.01250 0.01378
F7 -0.00156 -0.00122 -0.00011
F8 -0.00232 -0.00034 0.00507
F9 0.05960 0.08437 -0.02031
F10 0.00002 -0.00055 -0.00165
F11 -0.00010 0.00015 0.00152
F12 -0.00093 0.00024 0.00234
F13 0.00027 -0.00157 -0.00257
F14 -0.00055 -0.00066 -0.00021
F15 -0.00059 0.00450 0.00462
F16 -0.00367 -0.00061 0.00140
F17 -0.00066 -0.00509 -0.00748
F18 -0.00043 0.00053 0.00057
F19 -0.00141 -0.00099 0.00256
F20 0.00113 -0.00267 0.00106
F21 0.00245 0.00442 -0.00206
F22 -0.00019 -0.00235 0.00228
F23 0.00117 0.00193 0.00496
F24 -0.00019 -0.00103 -0.00954
F25 0.00241 -0.00235 -0.00959
F26 0.00056 -0.00221 -0.00222
F27 -0.00009 0.00208 0.00384
F28 0.00020 0.00034 -0.00082
F29 0.00003 -0.00041 0.00059
F30 0.00139 -0.00132 0.00169
F31 -0.00109 -0.00015 -0.00054
F32 0.00126 -0.00016 -0.00014
F33 0.00093 -0.00319 0.00547
F34 -0.00033 0.00130 0.00091
F35 0.00027 0.00240 -0.00264
F36 -0.02155 -0.02453 0.01255
F37 -0.00744 0.00124 -0.00783
F38 -0.00029 -0.00057 -0.00102
F39 0.00025 -0.00158 -0.00090
F40 -0.00100 0.00033 0.00046
F41 0.00174 -0.00060 0.00211
F42 -0.00063 0.00019 0.00007
F43 -0.00323 0.00290 -0.00003
F44 0.00058 0.00019 0.00104
Ti1 -0.00035 0.01083 -0.00405
Ti2 -0.01177 -0.02136 -0.03958
Mn1 -0.00106 -0.00052 -0.00043
Mn2 0.00037 0.00402 -0.00088
Mn3 0.00441 -0.00075 -0.00309
Fe1 0.00035 0.00493 0.00440
Fe2 0.00003 0.00367 0.00132
Zr1 -0.02507 -0.03724 0.04319
Zr2 0.00089 0.00105 0.00113
Sn1 0.00180 0.00172 -0.00242
Sn2 0.00494 -0.00221 0.00120
Sn3 -0.00078 -0.00131 -0.00186

F9 moved by 0.00223 0.00245 0.01463
F1 -0.00208 -0.00013 0.00592
F2 -0.00122 -0.00141 -0.00285
F3 -0.00007 0.00168 -0.01172
F4 0.00100 -0.00044 -0.00300
F5 0.00342 0.00219 0.01593
F6 0.00126 -0.03249 0.01175
F7 0.00058 0.00007 -0.00027
F8 -0.00181 0.00007 0.00765
F9 -0.00460 -0.00337 -0.23097
F10 0.00023 0.00037 -0.00963
F11 -0.00010 0.00024 0.00367
F12 -0.00198 0.00139 0.00857
F13 0.00025 -0.00213 -0.00279
F14 -0.00021 -0.00103 -0.00120
F15 -0.02901 0.00271 0.01200
F16 -0.01353 -0.00260 0.00423
F17 0.00013 0.02158 -0.00062
F18 0.00029 0.00054 0.00756
F19 -0.00138 -0.00226 0.00393
F20 0.00278 -0.01270 0.00131
F21 0.02909 -0.00528 0.01855
F22 -0.00074 -0.00351 0.00453
F23 0.00220 0.00064 0.00764
F24 0.00427 -0.00500 0.03477
F25 -0.00183 0.02156 0.01638
F26 -0.00221 -0.00173 -0.00351
F27 0.00004 0.00309 0.00734
F28 0.00085 -0.00565 -0.00305
F29 0.00004 -0.00015 0.00650
F30 0.00100 -0.00129 0.00322
F31 -0.00006 0.00284 -0.00041
F32 -0.00102 0.00060 -0.00010
F33 0.00058 -0.00299 0.00748
F34 0.00090 0.00303 0.00453
F35 0.00039 0.00366 -0.00211
F36 -0.00942 -0.01209 -0.01632
F37 0.03130 0.00297 0.00604
F38 -0.00032 0.00037 0.00503
F39 0.00035 0.00266 -0.00244
F40 -0.00177 0.00072 0.00594
F41 0.00179 -0.00128 0.00402
F42 0.00040 0.00006 -0.01186
F43 -0.01449 0.00290 -0.00040
F44 -0.00006 0.00004 0.00225
Ti1 0.00001 0.01353 0.00830
Ti2 0.00432 0.02607 0.05710
Mn1 0.00078 0.00127 -0.01046
Mn2 0.00028 -0.00471 0.00582
Mn3 0.00053 0.00024 0.00912
Fe1 0.00212 -0.01069 0.00526
Fe2 -0.00019 0.00388 0.00367
Zr1 -0.00286 -0.00638 0.05381
Zr2 0.00254 -0.00127 -0.01629
Sn1 -0.00010 0.00427 -0.01462
Sn2 -0.00003 -0.00106 0.00218
Sn3 -0.00266 -0.00367 -0.01755

F9 moved by -0.00223 -0.00245 -0.01463
F1 -0.00110 0.00045 -0.00237
F2 -0.00092 -0.00152 -0.00375
F3 -0.00060 -0.00044 0.01099
F4 0.00059 0.00054 0.00099
F5 -0.00262 -0.00146 -0.01832
F6 -0.00272 0.03195 -0.01696
F7 -0.00087 0.00008 0.00014
F8 -0.00260 -0.00211 0.00230
F9 0.00180 -0.00156 0.22628
F10 -0.00067 0.00052 0.00741
F11 0.00070 0.00003 -0.00128
F12 -0.00029 -0.00084 -0.00490
F13 0.00049 0.00095 -0.00550
F14 0.00023 0.00272 0.00124
F15 0.03151 -0.00363 -0.01487
F16 0.01386 0.00199 -0.00367
F17 -0.00120 -0.02379 -0.00257
F18 -0.00071 0.00047 -0.00679
F19 -0.00137 0.00148 0.00065
F20 -0.00264 0.01464 -0.00143
F21 -0.03000 0.00608 -0.01908
F22 0.00046 -0.00137 -0.00014
F23 -0.00019 0.00289 0.00124
F24 -0.00140 0.00680 -0.04418
F25 0.00192 -0.02280 -0.01645
F26 -0.00036 -0.00139 -0.00102
F27 -0.00109 0.00083 0.00029
F28 0.00068 0.00584 0.00094
F29 0.00004 -0.00034 -0.00633
F30 0.00164 -0.00169 -0.00007
F31 -0.00066 -0.00309 0.00045
F32 0.00109 -0.00011 0.00028
F33 0.00074 -0.00311 0.00306
F34 -0.00108 -0.00004 -0.00291
F35 0.00015 0.00184 -0.00311
F36 0.00933 0.01219 0.01574
F37 -0.03151 -0.00342 -0.00796
F38 -0.00022 -0.00088 -0.00578
F39 0.00070 -0.00158 0.00092
F40 0.00035 -0.00072 -0.00556
F41 0.00163 0.00090 -0.00020
F42 0.00050 -0.00060 0.01409
F43 0.01419 -0.00296 -0.00013
F44 0.00104 0.00042 -0.00035
Ti1 -0.00017 -0.01225 -0.01188
Ti2 -0.00557 -0.02216 -0.05128
Mn1 -0.00266 -0.00255 0.01219
Mn2 0.00041 0.00597 -0.00878
Mn3 -0.00034 0.00004 -0.01461
Fe1 -0.00100 0.00926 -0.00358
Fe2 0.00006 -0.00494 -0.00121
Zr1 0.00512 0.00821 -0.05948
Zr2 -0.00016 0.00323 0.02093
Sn1 0.00382 -0.00025 0.01067
Sn2 0.00122 0.00046 -0.00272
Sn3 0.00047 0.00078 0.01827

F10 moved by 0.01500 0.00001 0.00001
F1 -0.00162 0.00008 0.00149
F2 -0.00107 -0.00143 -0.00338
F3 0.00196 0.00051 -0.00012
F4 0.01074 0.00034 0.00660
F5 0.00040 0.00035 -0.00148
F6 -0.00022 -0.00013 -0.00275
F7 0.00937 0.00040 -0.00629
F8 -0.00218 -0.00110 0.00493
F9 -0.00033 -0.00044 0.00060
F10 -0.04391 -0.00184 0.00425
F11 0.00032 0.00013 0.00112
F12 -0.00120 0.00029 0.00146
F13 0.00102 -0.00062 -0.00460
F14 0.00093 0.00125 0.00037
F15 0.00163 -0.00034 -0.00153
F16 0.00037 -0.00055 0.00026
F17 -0.00184 -0.00123 -0.00178
F18 -0.00018 0.00063 0.00041
F19 -0.00137 -0.00048 0.00224
F20 -0.00216 0.00058 0.00038
F21 -0.00010 0.00070 0.00015
F22 0.00008 -0.00243 0.00209
F23 0.00091 0.00176 0.00419
F24 0.00139 0.00100 -0.00546
F25 0.00064 -0.00074 0.00027
F26 0.00796 -0.00206 -0.01113
F27 -0.00053 0.00196 0.00373
F28 -0.00149 0.00051 -0.00091
F29 -0.00012 -0.00037 -0.00143
F30 0.00129 -0.00135 0.00151
F31 -0.00165 0.00475 -0.00219
F32 0.00588 -0.00184 0.01034
F33 0.00069 -0.00315 0.00538
F34 -0.00008 0.00145 0.00077
F35 -0.00564 0.00285 -0.00231
F36 0.00099 -0.00646 -0.00265
F37 -0.00056 -0.00035 -0.00093
F38 0.00036 -0.00020 -0.00038
F39 0.00128 0.00072 -0.00081
F40 -0.00091 0.00009 -0.00031
F41 0.00170 -0.00014 0.00186
F42 0.00047 -0.00004 0.00147
F43 -0.00011 -0.00081 -0.00010
F44 0.00031 0.00025 0.00100
Ti1 -0.01229 0.00090 -0.00106
Ti2 -0.00093 0.00029 -0.00215
Mn1 -0.00065 -0.00053 0.00176
Mn2 0.02185 0.00273 0.01741
Mn3 0.00001 -0.00009 -0.00277
Fe1 -0.00937 -0.00094 -0.00074
Fe2 0.01347 0.00431 -0.02170
Zr1 0.00189 0.00147 0.00160
Zr2 0.00128 0.00083 0.00289
Sn1 0.00178 0.00191 -0.00176
Sn2 0.00074 -0.00220 -0.00060
Sn3 -0.00120 -0.00126 0.00064

F10 moved by -0.01500 -0.00001 -0.00001
F1 -0.00156 0.00025 0.00206
F2 -0.00107 -0.00150 -0.00320
F3 -0.00267 0.00065 -0.00057
F4 -0.00893 -0.00024 -0.00834
F5 0.00041 0.00040 -0.00099
F6 -0.00126 0.00032 -0.00263
F7 -0.00953 -0.00024 0.00593
F8 -0.00224 -0.00094 0.00499
F9 0.00008 -0.00010 -0.00044
F10 0.04435 0.00299 -0.00614
F11 0.00027 0.00014 0.00125
F12 -0.00105 0.00024 0.00218
F13 -0.00029 -0.00056 -0.00362
F14 -0.00092 0.00040 -0.00038
F15 0.00171 -0.00063 -0.00147
F16 -0.00028 -0.00010 0.00032
F17 0.00081 -0.00146 -0.00138
F18 -0.00024 0.00037 0.00032
F19 -0.00137 -0.00029 0.00233
F20 0.00235 0.00133 -0.00050
F21 -0.00022 -0.00015 -0.00032
F22 -0.00036 -0.00242 0.00228
F23 0.00108 0.00179 0.00469
F24 0.00141 0.00100 -0.00508
F25 -0.00062 0.00000 0.00012
F26 -0.01067 -0.00106 0.00688
F27 -0.00051 0.00194 0.00387
F28 0.00301 -0.00033 -0.00118
F29 0.00021 -0.00012 0.00155
F30 0.00135 -0.00164 0.00162
F31 0.00088 -0.00508 0.00221
F32 -0.00585 0.00237 -0.01041
F33 0.00063 -0.00295 0.00513
F34 -0.00013 0.00152 0.00083
F35 0.00615 0.00262 -0.00289
F36 -0.00078 0.00677 0.00158
F37 -0.00048 -0.00011 -0.00105
F38 -0.00090 -0.00031 -0.00046
F39 -0.00023 0.00029 -0.00068
F40 -0.00049 -0.00009 0.00063
F41 0.00172 -0.00023 0.00195
F42 0.00038 -0.00050 0.00084
F43 -0.00016 0.00082 -0.00060
F44 0.00069 0.00020 0.00088
Ti1 0.01213 0.00039 -0.00285
Ti2 -0.00140 0.00094 -0.00221
Mn1 -0.00126 -0.00078 0.00005
Mn2 -0.02157 -0.00145 -0.02156
Mn3 0.00022 0.00039 -0.00299
Fe1 0.01048 -0.00046 0.00267
Fe2 -0.01413 -0.00548 0.02495
Zr1 -0.00173 -0.00218 -0.00069
Zr2 0.00106 0.00116 0.00191
Sn1 0.00197 0.00206 -0.00207
Sn2 0.00047 0.00157 0.00030
Sn3 -0.00094 -0.00159 0.00020

F10 moved by 0.00641 0.01356 -0.00001
F1 -0.00162 0.00004 0.00140
F2 -0.00111 -0.00115 -0.00292
F3 0.00063 0.00021 0.00023
F4 0.00526 -0.00120 0.00234
F5 0.00047 0.00068 -0.00037
F6 -0.00051 0.00081 -0.00273
F7 0.00489 -0.00130 -0.00283
F8 -0.00225 -0.00086 0.00494
F9 0.00001 0.00055 0.00006
F10 -0.02107 -0.04416 0.00871
F11 0.00007 0.00020 0.00112
F12 -0.00112 0.00023 0.00124
F13 0.00069 -0.00060 -0.00452
F14 0.00059 0.00082 0.00043
F15 0.00358 0.00014 -0.00157
F16 -0.00077 0.00000 0.00069
F17 -0.00202 0.00579 -0.00799
F18 -0.00013 0.00078 0.00043
F19 -0.00136 -0.00074 0.00235
F20 -0.00165 0.00313 0.00672
F21 0.00191 0.00150 0.00036
F22 0.00007 -0.00242 0.00206
F23 0.00086 0.00176 0.00438
F24 0.00133 0.00127 -0.00616
F25 0.00037 0.00050 0.00031
F26 0.00305 -0.00340 -0.00643
F27 -0.00034 0.00202 0.00367
F28 0.00052 0.00878 0.00862
F29 -0.00005 -0.00057 -0.00195
F30 0.00136 -0.00138 0.00145
F31 0.00148 0.01237 -0.00830
F32 -0.00079 -0.00253 0.00202
F33 0.00079 -0.00320 0.00552
F34 -0.00014 0.00140 0.00055
F35 -0.00219 -0.00241 -0.00261
F36 -0.00329 0.00632 0.00208
F37 -0.00236 0.00027 -0.00104
F38 -0.00008 -0.00028 -0.00056
F39 0.00090 0.00051 -0.00088
F40 -0.00114 0.00057 -0.00115
F41 0.00168 -0.00025 0.00187
F42 0.00043 0.00057 0.00134
F43 -0.00193 0.00111 -0.00018
F44 0.00034 0.00019 0.00094
Ti1 -0.00588 0.00139 -0.00153
Ti2 -0.00091 -0.00502 -0.00034
Mn1 -0.00088 -0.00007 0.00201
Mn2 0.01140 0.02095 0.01750
Mn3 0.00011 -0.00385 -0.00326
Fe1 -0.00324 0.00024 -0.00037
Fe2 0.00991 0.01313 -0.02668
Zr1 0.00045 -0.00737 -0.00326
Zr2 0.00109 0.00054 0.00346
Sn1 0.00196 0.00197 -0.00168
Sn2 0.00181 -0.00670 0.00012
Sn3 -0.00118 -0.00137 0.00025

F10 moved by -0.00641 -0.01356 0.00001
F1 -0.00156 0.00028 0.00214
F2 -0.00103 -0.00178 -0.00365
F3 -0.00130 0.00096 -0.00091
F4 -0.00369 0.00125 -0.00428
F5 0.00034 0.00006 -0.00211
F6 -0.00097 -0.00068 -0.00266
F7 -0.00522 0.00143 0.00265
F8 -0.00217 -0.00118 0.00498
F9 -0.00025 -0.00110 0.00011
F10 0.02097 0.04574 -0.01043
F11 0.00052 0.00007 0.00125
F12 -0.00113 0.00031 0.00239
F13 0.00005 -0.00058 -0.00373
F14 -0.00058 0.00087 -0.00044
F15 -0.00025 -0.00111 -0.00143
F16 0.00087 -0.00064 -0.00011
F17 0.00104 -0.00867 0.00502
F18 -0.00030 0.00022 0.00030
F19 -0.00138 -0.00003 0.00222
F20 0.00187 -0.00128 -0.00702
F21 -0.00223 -0.00094 -0.00053
F22 -0.00035 -0.00244 0.00231
F23 0.00114 0.00178 0.00450
F24 0.00147 0.00072 -0.00437
F25 -0.00035 -0.00127 0.00008
F26 -0.00559 0.00032 0.00195
F27 -0.00070 0.00189 0.00392
F28 0.00097 -0.00830 -0.01041
F29 0.00013 0.00009 0.00207
F30 0.00129 -0.00161 0.00168
F31 -0.00216 -0.01239 0.00805
F32 0.00094 0.00301 -0.00181
F33 0.00053 -0.00290 0.00498
F34 -0.00008 0.00158 0.00105
F35 0.00272 0.00786 -0.00260
F36 0.00358 -0.00596 -0.00316
F37 0.00133 -0.00074 -0.00094
F38 -0.00046 -0.00023 -0.00025
F39 0.00014 0.00053 -0.00060
F40 -0.00027 -0.00056 0.00145
F41 0.00174 -0.00012 0.00193
F42 0.00043 -0.00111 0.00097
F43 0.00166 -0.00110 -0.00052
F44 0.00066 0.00026 0.00095
Ti1 0.00572 -0.00011 -0.00233
Ti2 -0.00143 0.00637 -0.00404
Mn1 -0.00103 -0.00123 -0.00019
Mn2 -0.01097 -0.01997 -0.02160
Mn3 0.00013 0.00409 -0.00251
Fe1 0.00435 -0.00165 0.00226
Fe2 -0.01033 -0.01474 0.02965
Zr1 -0.00032 0.00673 0.00419
Zr2 0.00125 0.00143 0.00135
Sn1 0.00179 0.00201 -0.00216
Sn2 -0.00056 0.00600 -0.00041
Sn3 -0.00096 -0.00148 0.00060

F10 moved by 0.00223 0.00245 0.01463
F1 -0.00086 0.00148 0.00911
F2 -0.00103 -0.00115 -0.00184
F3 0.00029 0.00115 -0.01292
F4 0.01345 0.00020 0.00168
F5 0.00079 0.00144 0.00384
F6 -0.00075 0.00063 -0.00354
F7 -0.01862 -0.00016 0.00237
F8 -0.00207 -0.00141 0.00684
F9 0.00074 0.00008 -0.00861
F10 -0.00367 -0.00165 -0.30713
F11 0.00056 0.00004 0.00291
F12 -0.00195 -0.00084 0.00720
F13 0.00011 -0.00060 -0.00260
F14 0.00033 0.00438 -0.00096
F15 0.00388 -0.00055 -0.00208
F16 -0.00088 0.00051 0.00066
F17 0.00023 -0.01734 0.00137
F18 -0.00033 0.00088 0.00460
F19 -0.00100 0.00104 0.00408
F20 -0.00218 0.02516 0.01197
F21 -0.00007 0.00025 -0.00091
F22 -0.00149 -0.00240 0.00381
F23 -0.00019 0.00299 0.00760
F24 0.00138 0.00064 -0.00367
F25 0.00035 -0.00324 -0.00036
F26 -0.01467 -0.00135 0.00199
F27 -0.00088 0.00076 0.00574
F28 0.00094 0.02190 0.00339
F29 0.00005 0.00108 0.02207
F30 0.00143 -0.00254 0.00285
F31 -0.00322 -0.02131 0.00191
F32 0.02529 -0.00386 0.01364
F33 0.00045 -0.00562 0.01030
F34 0.00094 0.00027 0.00380
F35 0.00235 0.00398 0.01982
F36 -0.00225 0.00221 -0.00517
F37 -0.00253 -0.00012 -0.00228
F38 -0.00001 0.00009 0.00587
F39 0.00056 -0.00226 -0.00179
F40 -0.00088 -0.00147 0.00516
F41 0.00131 0.00002 0.00396
F42 0.00066 0.00016 -0.00811
F43 0.00001 -0.00079 -0.00175
F44 0.00140 0.00070 0.00298
Ti1 0.00036 0.00044 0.00517
Ti2 -0.00146 0.00950 0.00279
Mn1 -0.00297 -0.00399 -0.01928
Mn2 0.01440 0.01158 0.13465
Mn3 -0.00010 -0.00762 0.00127
Fe1 -0.00328 -0.00072 0.00776
Fe2 -0.01065 -0.01171 0.08825
Zr1 0.00328 -0.01174 0.00935
Zr2 0.00396 0.00449 -0.01252
Sn1 0.00386 -0.00003 -0.01513
Sn2 -0.00124 0.00602 0.00152
Sn3 -0.00416 0.00036 -0.01179

F10 moved by -0.00223 -0.00245 -0.01463
F1 -0.00234 -0.00119 -0.00570
F2 -0.00112 -0.00178 -0.00476
F3 -0.00091 0.00002 0.01218
F4 -0.01169 -0.00012 -0.00374
F5 0.00003 -0.00070 -0.00621
F6 -0.00072 -0.00049 -0.00188
F7 0.01841 0.00031 -0.00241
F8 -0.00236 -0.00062 0.00309
F9 -0.00098 -0.00061 0.00870
F10 -0.00022 -0.00054 0.30111
F11 0.00003 0.00022 -0.00053
F12 -0.00031 0.00136 -0.00354
F13 0.00064 -0.00058 -0.00571
F14 -0.00030 -0.00270 0.00100
F15 -0.00052 -0.00041 -0.00095
F16 0.00097 -0.00116 -0.00003
F17 -0.00128 0.01444 -0.00458
F18 -0.00010 0.00013 -0.00379
F19 -0.00174 -0.00187 0.00051
F20 0.00238 -0.02380 -0.01242
F21 -0.00023 0.00031 0.00077
F22 0.00129 -0.00245 0.00056
F23 0.00215 0.00059 0.00127
F24 0.00142 0.00136 -0.00694
F25 -0.00034 0.00251 0.00077
F26 0.01193 -0.00179 -0.00656
F27 -0.00017 0.00314 0.00187
F28 0.00057 -0.02128 -0.00550
F29 0.00002 -0.00158 -0.02187
F30 0.00121 -0.00037 0.00029
F31 0.00250 0.02104 -0.00171
F32 -0.02570 0.00448 -0.01372
F33 0.00086 -0.00053 0.00027
F34 -0.00114 0.00267 -0.00220
F35 -0.00171 0.00152 -0.02361
F36 0.00240 -0.00155 0.00425
F37 0.00147 -0.00035 0.00027
F38 -0.00054 -0.00060 -0.00660
F39 0.00050 0.00327 0.00027
F40 -0.00053 0.00148 -0.00475
F41 0.00210 -0.00040 -0.00014
F42 0.00020 -0.00069 0.01035
F43 -0.00028 0.00079 0.00109
F44 -0.00049 -0.00024 -0.00107
Ti1 -0.00059 0.00087 -0.00875
Ti2 -0.00087 -0.00821 -0.00694
Mn1 0.00105 0.00266 0.02110
Mn2 -0.01232 -0.00943 -0.12315
Mn3 0.00034 0.00784 -0.00690
Fe1 0.00440 -0.00065 -0.00606
Fe2 0.01304 0.01298 -0.09736
Zr1 -0.00323 0.01095 -0.00874
Zr2 -0.00158 -0.00250 0.01715
Sn1 -0.00006 0.00396 0.01119
Sn2 0.00247 -0.00663 -0.00197
Sn3 0.00198 -0.00312 0.01252

F11 moved by 0.01500 0.00001 0.00001
F1 -0.00144 -0.00073 0.00155
F2 -0.00233 -0.00114 -0.00284
F3 -0.00052 0.00071 0.00011
F4 0.00055 -0.00035 -0.00067
F5 0.01334 -0.00087 -0.03179
F6 -0.00074 0.00006 -0.00267
F7 0.00000 -0.00001 0.00001
F8 0.00935 0.03489 0.00550
F9 0.00031 -0.00004 -0.00044
F10 -0.00019 0.00019 -0.00077
F11 -0.25188 -0.01161 -0.00696
F12 0.00960 -0.00084 -0.01712
F13 -0.00112 -0.00114 -0.00335
F14 -0.00022 0.00220 0.00088
F15 0.00238 -0.00083 -0.00185
F16 -0.00451 0.00014 0.00164
F17 0.00062 -0.00140 -0.00138
F18 0.00209 0.00376 0.00900
F19 0.00760 -0.03254 0.00255
F20 0.00026 -0.00101 -0.00080
F21 0.00371 0.00024 0.00007
F22 0.00000 -0.00230 0.00208
F23 0.00115 0.00422 0.00409
F24 0.00300 0.00134 -0.00534
F25 0.00000 0.00164 -0.00074
F26 -0.00197 -0.00126 -0.00248
F27 0.02505 -0.00634 0.00479
F28 0.00074 0.00023 -0.00092
F29 0.00021 -0.00182 -0.00052
F30 0.00501 -0.02356 0.00041
F31 0.00022 -0.00221 0.00175
F32 -0.00026 0.00007 0.00026
F33 0.02098 0.00207 0.00254
F34 0.01336 0.00263 0.01925
F35 0.00153 0.00249 -0.00287
F36 -0.00076 -0.00068 -0.00081
F37 -0.00023 0.00027 -0.00066
F38 -0.00006 0.00230 -0.00064
F39 -0.00033 0.00048 -0.00052
F40 0.00506 -0.00652 0.01987
F41 0.01212 0.03195 -0.00036
F42 0.00039 -0.00024 0.00221
F43 -0.00221 0.00031 0.00053
F44 0.00093 0.00100 0.00093
Ti1 0.00310 0.00123 -0.00298
Ti2 -0.00487 -0.00004 -0.00222
Mn1 -0.00478 0.02135 -0.00184
Mn2 -0.00123 0.00115 -0.00183
Mn3 0.00185 -0.00024 -0.00394
Fe1 0.00101 -0.00303 0.00060
Fe2 0.00001 0.00284 0.00077
Zr1 0.00427 0.00163 0.01128
Zr2 0.04809 0.00385 0.00621
Sn1 -0.00087 -0.01993 -0.00165
Sn2 0.00052 -0.00314 -0.01280
Sn3 0.08206 -0.00147 0.01469

F11 moved by -0.01500 -0.00001 -0.00001
F1 -0.00174 0.00105 0.00198
F2 0.00018 -0.00177 -0.00366
F3 -0.00016 0.00045 -0.00077
F4 0.00104 0.00044 -0.00130
F5 -0.01260 0.00163 0.02999
F6 -0.00074 0.00004 -0.00272
F7 -0.00029 0.00017 -0.00017
F8 -0.01367 -0.03737 0.00444
F9 -0.00055 -0.00051 0.00059
F10 -0.00024 0.00070 -0.00140
F11 0.25848 0.01200 0.00986
F12 -0.01174 0.00135 0.02009
F13 0.00185 -0.00009 -0.00475
F14 0.00022 -0.00052 -0.00087
F15 0.00094 -0.00015 -0.00116
F16 0.00456 -0.00077 -0.00118
F17 -0.00165 -0.00136 -0.00177
F18 -0.00254 -0.00268 -0.00802
F19 -0.01027 0.03200 0.00207
F20 -0.00007 0.00285 0.00063
F21 -0.00400 0.00031 -0.00022
F22 -0.00026 -0.00257 0.00228
F23 0.00084 -0.00065 0.00477
F24 -0.00020 0.00064 -0.00525
F25 0.00002 -0.00240 0.00113
F26 -0.00061 -0.00186 -0.00202
F27 -0.02555 0.00995 0.00285
F28 0.00078 0.00006 -0.00114
F29 -0.00013 0.00132 0.00062
F30 -0.00240 0.02030 0.00269
F31 -0.00096 0.00192 -0.00173
F32 0.00032 0.00041 -0.00011
F33 -0.01929 -0.00800 0.00791
F34 -0.01355 0.00031 -0.01812
F35 -0.00098 0.00300 -0.00236
F36 0.00096 0.00110 -0.00024
F37 -0.00078 -0.00074 -0.00133
F38 -0.00048 -0.00279 -0.00015
F39 0.00137 0.00056 -0.00096
F40 -0.00660 0.00637 -0.01921
F41 -0.00872 -0.03170 0.00414
F42 0.00046 -0.00030 0.00013
F43 0.00193 -0.00028 -0.00123
F44 0.00005 -0.00053 0.00096
Ti1 -0.00326 0.00009 -0.00101
Ti2 0.00252 0.00139 -0.00206
Mn1 0.00285 -0.02252 0.00365
Mn2 0.00192 0.00019 -0.00122
Mn3 -0.00160 0.00049 -0.00188
Fe1 0.00009 0.00163 0.00126
Fe2 -0.00011 -0.00386 0.00179
Zr1 -0.00425 -0.00233 -0.01037
Zr2 -0.03682 -0.00213 -0.00081
Sn1 0.00461 0.02377 -0.00220
Sn2 0.00084 0.00245 0.01239
Sn3 -0.10011 -0.00112 -0.01498

F11 moved by 0.00641 0.01356 -0.00001
F1 -0.00168 0.00020 0.00155
F2 -0.00166 -0.00095 -0.00144
F3 -0.00036 0.00074 -0.00072
F4 0.00021 -0.00013 -0.00098
F5 0.00576 -0.00252 -0.01374
F6 -0.00073 0.00070 -0.00277
F7 -0.00009 0.00016 -0.00002
F8 0.01881 0.03822 0.00613
F9 0.00004 -0.00017 -0.00004
F10 -0.00021 0.00040 -0.00104
F11 -0.11869 -0.07093 0.00105
F12 0.00293 -0.00181 -0.00542
F13 -0.00018 0.00032 -0.00736
F14 0.00001 0.00143 0.00040
F15 0.00176 -0.00059 -0.00160
F16 -0.00149 -0.00074 0.00274
F17 -0.00005 -0.00160 -0.00145
F18 0.00092 0.00088 0.00426
F19 -0.00816 0.00546 0.00248
F20 0.00009 0.00014 -0.00021
F21 0.00118 0.00016 -0.00002
F22 0.00103 -0.00143 0.00210
F23 0.00122 0.00416 0.00427
F24 0.00212 0.00116 -0.00501
F25 0.00006 0.00045 -0.00033
F26 -0.00103 -0.00144 -0.00245
F27 0.01187 -0.00259 0.00451
F28 0.00073 0.00076 -0.00094
F29 -0.00004 -0.00031 0.00023
F30 -0.00187 -0.00066 0.00146
F31 -0.00027 -0.00039 0.00030
F32 -0.00009 0.00033 0.00004
F33 0.00703 -0.00254 0.00446
F34 0.00569 -0.00033 0.00870
F35 0.00077 0.00257 -0.00284
F36 -0.00031 -0.00020 -0.00051
F37 -0.00023 -0.00002 -0.00082
F38 0.00001 0.00213 -0.00073
F39 0.00020 -0.00046 -0.00074
F40 -0.00335 -0.00305 0.00185
F41 0.02185 0.03261 -0.00056
F42 0.00039 -0.00038 0.00212
F43 -0.00075 -0.00019 -0.00001
F44 0.00053 0.00148 0.00090
Ti1 0.00105 0.00100 0.00045
Ti2 -0.00267 0.00005 -0.00256
Mn1 -0.00132 -0.00279 0.00155
Mn2 -0.00028 0.00072 -0.00144
Mn3 0.00091 0.00026 -0.00477
Fe1 0.00050 -0.00207 0.00123
Fe2 0.00020 0.00000 0.00090
Zr1 0.00230 0.00141 0.00452
Zr2 0.01882 0.01188 0.00228
Sn1 -0.00136 -0.01932 -0.00218
Sn2 0.00016 0.00064 -0.00459
Sn3 0.03769 0.00711 0.00670

F11 moved by -0.00641 -0.01356 0.00001
F1 -0.00150 0.00012 0.00200
F2 -0.00048 -0.00197 -0.00515
F3 -0.00031 0.00042 0.00004
F4 0.00136 0.00021 -0.00099
F5 -0.00492 0.00334 0.01132
F6 -0.00075 -0.00057 -0.00262
F7 -0.00022 -0.00001 -0.00014
F8 -0.02425 -0.04185 0.00377
F9 -0.00028 -0.00037 0.00019
F10 -0.00022 0.00049 -0.00112
F11 0.12040 0.07100 0.00162
F12 -0.00522 0.00229 0.00901
F13 0.00091 -0.00149 -0.00090
F14 0.00000 0.00022 -0.00040
F15 0.00158 -0.00037 -0.00141
F16 0.00158 0.00009 -0.00217
F17 -0.00098 -0.00115 -0.00168
F18 -0.00134 0.00010 -0.00349
F19 0.00531 -0.00624 0.00211
F20 0.00010 0.00169 0.00004
F21 -0.00150 0.00040 -0.00015
F22 -0.00139 -0.00344 0.00227
F23 0.00076 -0.00061 0.00452
F24 0.00068 0.00084 -0.00556
F25 -0.00004 -0.00118 0.00072
F26 -0.00152 -0.00169 -0.00204
F27 -0.01282 0.00646 0.00310
F28 0.00079 -0.00049 -0.00112
F29 0.00012 -0.00018 -0.00012
F30 0.00454 -0.00230 0.00166
F31 -0.00048 0.00013 -0.00030
F32 0.00017 0.00015 0.00013
F33 -0.00572 -0.00360 0.00606
F34 -0.00586 0.00336 -0.00715
F35 -0.00023 0.00291 -0.00237
F36 0.00050 0.00061 -0.00054
F37 -0.00081 -0.00045 -0.00116
F38 -0.00056 -0.00265 0.00005
F39 0.00085 0.00149 -0.00074
F40 0.00184 0.00308 -0.00163
F41 -0.01749 -0.03177 0.00428
F42 0.00047 -0.00015 0.00018
F43 0.00049 0.00020 -0.00069
F44 0.00055 -0.00102 0.00099
Ti1 -0.00122 0.00031 -0.00431
Ti2 0.00035 0.00123 -0.00177
Mn1 -0.00061 0.00151 0.00026
Mn2 0.00097 0.00065 -0.00165
Mn3 -0.00067 -0.00002 -0.00098
Fe1 0.00060 0.00067 0.00059
Fe2 -0.00030 -0.00104 0.00166
Zr1 -0.00217 -0.00209 -0.00359
Zr2 -0.01565 -0.01013 0.00256
Sn1 0.00512 0.02332 -0.00167
Sn2 0.00109 -0.00127 0.00431
Sn3 -0.04164 -0.00928 -0.00598

F11 moved by 0.00223 0.00245 0.01463
F1 -0.00156 -0.00001 0.00085
F2 -0.00151 -0.00019 -0.00066
F3 -0.00048 0.00037 0.00202
F4 0.00126 -0.00021 -0.00039
F5 -0.00910 0.00035 0.00228
F6 -0.00073 -0.00056 -0.00229
F7 0.00000 0.00016 0.00013
F8 0.00265 0.01017 0.00087
F9 -0.00032 -0.00047 0.00258
F10 -0.00028 0.00038 0.00068
F11 -0.04771 -0.00991 -0.04478
F12 -0.00887 0.00009 -0.00153
F13 -0.00007 -0.00279 0.00013
F14 0.00028 0.00188 0.00065
F15 0.00146 -0.00039 -0.00118
F16 -0.00041 0.00025 0.00590
F17 -0.00019 -0.00126 -0.00091
F18 0.00106 0.00126 0.00037
F19 -0.00247 -0.00077 -0.00034
F20 -0.00007 0.00169 0.00022
F21 0.00001 0.00036 0.00073
F22 0.00016 -0.00222 0.00184
F23 0.00105 0.00249 0.00375
F24 0.00193 0.00152 -0.00456
F25 -0.00011 -0.00113 0.00058
F26 -0.00193 -0.00166 -0.00187
F27 0.00450 0.00046 0.00314
F28 0.00075 0.00044 -0.00062
F29 0.00006 -0.00080 -0.00131
F30 0.00041 -0.00194 0.00040
F31 -0.00002 -0.00154 0.00128
F32 -0.00012 0.00006 0.00032
F33 0.00495 -0.00243 0.00362
F34 0.01194 0.00171 0.00921
F35 0.00064 0.00224 -0.00223
F36 0.00011 0.00085 0.00095
F37 -0.00019 0.00005 -0.00039
F38 -0.00013 0.00048 -0.00158
F39 0.00029 0.00045 -0.00003
F40 0.01050 -0.00581 0.01175
F41 0.00556 0.00788 -0.00239
F42 0.00041 -0.00035 0.00424
F43 -0.00066 -0.00043 0.00090
F44 0.00053 0.00054 0.00061
Ti1 0.00087 0.00255 -0.00757
Ti2 -0.00216 -0.00033 -0.00563
Mn1 -0.00150 0.00038 0.00330
Mn2 -0.00012 0.00116 -0.00383
Mn3 0.00082 -0.00058 -0.00741
Fe1 0.00058 -0.00093 -0.00042
Fe2 0.00003 0.00027 0.00008
Zr1 0.00260 -0.00015 -0.00570
Zr2 0.00879 0.00241 0.02062
Sn1 0.00091 -0.00444 0.00050
Sn2 -0.00243 -0.00185 -0.00841
Sn3 0.01803 0.00019 0.02141

F11 moved by -0.00223 -0.00245 -0.01463
F1 -0.00162 0.00033 0.00270
F2 -0.00063 -0.00278 -0.00597
F3 -0.00019 0.00079 -0.00271
F4 0.00030 0.00030 -0.00158
F5 0.00971 0.00038 -0.00470
F6 -0.00075 0.00071 -0.00310
F7 -0.00029 0.00000 -0.00030
F8 -0.00701 -0.01211 0.00915
F9 0.00007 -0.00007 -0.00242
F10 -0.00015 0.00051 -0.00285
F11 0.04838 0.01032 0.04678
F12 0.00669 0.00044 0.00517
F13 0.00081 0.00167 -0.00844
F14 -0.00026 -0.00020 -0.00065
F15 0.00189 -0.00058 -0.00182
F16 0.00051 -0.00086 -0.00515
F17 -0.00085 -0.00149 -0.00223
F18 -0.00147 -0.00026 0.00035
F19 -0.00021 -0.00011 0.00490
F20 0.00024 0.00016 -0.00039
F21 -0.00032 0.00020 -0.00090
F22 -0.00042 -0.00263 0.00253
F23 0.00094 0.00107 0.00514
F24 0.00087 0.00047 -0.00598
F25 0.00012 0.00037 -0.00020
F26 -0.00060 -0.00146 -0.00262
F27 -0.00557 0.00345 0.00447
F28 0.00077 -0.00017 -0.00144
F29 0.00003 0.00031 0.00139
F30 0.00221 -0.00100 0.00274
F31 -0.00072 0.00125 -0.00126
F32 0.00019 0.00041 -0.00017
F33 -0.00365 -0.00369 0.00691
F34 -0.01250 0.00126 -0.00783
F35 -0.00011 0.00324 -0.00297
F36 0.00008 -0.00043 -0.00199
F37 -0.00086 -0.00052 -0.00159
F38 -0.00040 -0.00099 0.00075
F39 0.00076 0.00058 -0.00146
F40 -0.01161 0.00559 -0.01117
F41 -0.00222 -0.00836 0.00614
F42 0.00045 -0.00018 -0.00194
F43 0.00038 0.00044 -0.00159
F44 0.00046 -0.00008 0.00128
Ti1 -0.00107 -0.00127 0.00375
Ti2 -0.00015 0.00162 0.00128
Mn1 -0.00042 -0.00168 -0.00148
Mn2 0.00083 0.00020 0.00073
Mn3 -0.00059 0.00084 0.00167
Fe1 0.00053 -0.00047 0.00231
Fe2 -0.00013 -0.00129 0.00250
Zr1 -0.00242 -0.00051 0.00661
Zr2 -0.00676 -0.00044 -0.01597
Sn1 0.00285 0.00840 -0.00436
Sn2 0.00362 0.00117 0.00807
Sn3 -0.01976 -0.00293 -0.02026

F12 moved by 0.01500 0.00001 0.00001
F1 -0.00157 0.00013 0.00192
F2 0.00123 0.00142 -0.00084
F3 -0.00035 0.00033 0.00037
F4 0.00239 -0.00001 -0.00081
F5 0.00159 0.00032 -0.00123
F6 -0.00075 -0.00219 -0.00277
F7 0.00007 0.00004 -0.00009
F8 -0.00147 -0.00084 0.00499
F9 -0.00011 -0.00050 -0.00077
F10 -0.00029 0.00049 -0.00193
F11 0.01086 -0.00040 -0.00817
F12 -0.03525 -0.00618 0.00120
F13 0.00252 -0.00305 -0.00097
F14 0.00003 0.00072 -0.00009
F15 -0.00061 -0.00051 -0.00162
F16 0.00010 -0.00016 0.00006
F17 0.00053 -0.00169 -0.00362
F18 0.00055 -0.00159 -0.00266
F19 -0.00041 0.00056 0.00230
F20 0.00011 0.00094 -0.00011
F21 -0.00038 0.00035 -0.00010
F22 -0.00006 -0.00280 0.00222
F23 0.00106 0.00164 0.00464
F24 0.00523 -0.00421 -0.01002
F25 0.00004 -0.00061 0.00020
F26 -0.00285 -0.00192 -0.00174
F27 0.00076 0.00096 0.00854
F28 0.00070 0.00087 -0.00101
F29 0.00002 -0.00032 -0.00024
F30 -0.00088 0.00208 0.00021
F31 -0.00028 -0.00019 0.00023
F32 -0.00019 0.00020 0.00007
F33 0.01094 0.00325 0.01625
F34 0.00207 0.00148 0.00082
F35 0.00256 0.00620 -0.00514
F36 0.00024 0.00020 -0.00070
F37 0.00123 -0.00032 -0.00122
F38 -0.00027 -0.00052 -0.00088
F39 0.00117 0.00017 0.00019
F40 -0.00083 -0.00240 0.00378
F41 0.00013 -0.00393 -0.00033
F42 0.00035 -0.00022 0.00213
F43 -0.00009 0.00008 -0.00030
F44 0.00040 0.00061 0.00092
Ti1 -0.00114 0.00407 -0.00684
Ti2 -0.00096 0.00422 0.00386
Mn1 -0.00074 -0.00187 0.00067
Mn2 0.00077 -0.00088 0.00150
Mn3 -0.00011 -0.00156 -0.00641
Fe1 0.00054 -0.00036 0.00076
Fe2 -0.00013 -0.00039 0.00158
Zr1 -0.00021 -0.00036 0.00101
Zr2 0.01452 0.00738 0.00440
Sn1 0.00233 0.00322 -0.00200
Sn2 0.00039 -0.00166 -0.00080
Sn3 -0.01550 -0.00035 -0.00155

F12 moved by -0.01500 -0.00001 -0.00001
F1 -0.00161 0.00020 0.00164
F2 -0.00344 -0.00445 -0.00578
F3 -0.00032 0.00083 -0.00109
F4 -0.00083 0.00010 -0.00117
F5 -0.00079 0.00043 -0.00120
F6 -0.00073 0.00233 -0.00262
F7 -0.00036 0.00011 -0.00008
F8 -0.00296 -0.00122 0.00495
F9 -0.00013 -0.00005 0.00089
F10 -0.00014 0.00040 -0.00027
F11 -0.01047 0.00068 0.01087
F12 0.03298 0.00651 0.00476
F13 -0.00185 0.00196 -0.00733
F14 -0.00001 0.00093 0.00007
F15 0.00395 -0.00046 -0.00137
F16 0.00003 -0.00049 0.00051
F17 -0.00153 -0.00106 0.00042
F18 -0.00105 0.00246 0.00319
F19 -0.00233 -0.00130 0.00228
F20 0.00007 0.00091 -0.00006
F21 0.00004 0.00021 -0.00009
F22 -0.00020 -0.00207 0.00216
F23 0.00093 0.00190 0.00426
F24 -0.00233 0.00604 -0.00060
F25 -0.00003 -0.00014 0.00019
F26 0.00032 -0.00121 -0.00275
F27 -0.00185 0.00293 -0.00084
F28 0.00083 -0.00060 -0.00106
F29 0.00006 -0.00016 0.00035
F30 0.00357 -0.00486 0.00287
F31 -0.00046 -0.00007 -0.00024
F32 0.00026 0.00028 0.00008
F33 -0.00949 -0.00916 -0.00539
F34 -0.00227 0.00149 0.00081
F35 -0.00196 -0.00061 -0.00011
F36 -0.00005 0.00021 -0.00036
F37 -0.00226 -0.00016 -0.00077
F38 -0.00027 -0.00001 0.00007
F39 -0.00014 0.00087 -0.00171
F40 -0.00048 0.00250 -0.00365
F41 0.00334 0.00343 0.00413
F42 0.00051 -0.00031 0.00013
F43 -0.00017 -0.00007 -0.00041
F44 0.00058 -0.00015 0.00097
Ti1 0.00095 -0.00282 0.00308
Ti2 -0.00136 -0.00290 -0.00813
Mn1 -0.00114 0.00047 0.00112
Mn2 -0.00007 0.00224 -0.00455
Mn3 0.00034 0.00183 0.00072
Fe1 0.00057 -0.00102 0.00115
Fe2 0.00004 -0.00066 0.00101
Zr1 0.00034 -0.00031 -0.00007
Zr2 -0.01224 -0.00537 -0.00214
Sn1 0.00144 0.00083 -0.00190
Sn2 0.00082 0.00100 0.00066
Sn3 0.01337 -0.00248 0.00228

F12 moved by 0.00641 0.01356 -0.00001
F1 -0.00162 0.00066 0.00230
F2 0.00216 0.00129 -0.00040
F3 -0.00043 0.00061 -0.00078
F4 0.00089 0.00006 -0.00119
F5 0.00091 0.00025 -0.00093
F6 -0.00095 0.00115 -0.00262
F7 -0.00023 0.00006 -0.00016
F8 -0.00190 -0.00071 0.00491
F9 -0.00032 -0.00025 0.00075
F10 -0.00023 0.00042 -0.00248
F11 0.00394 -0.00167 -0.00261
F12 -0.02151 -0.04294 0.00072
F13 -0.00078 -0.00013 -0.00517
F14 0.00012 0.00035 -0.00018
F15 0.00071 0.00092 0.00064
F16 0.00002 -0.00019 0.00035
F17 -0.00017 -0.00379 -0.00208
F18 -0.00172 -0.00257 -0.00591
F19 -0.00100 0.00356 0.00228
F20 0.00009 0.00091 -0.00018
F21 -0.00041 0.00040 -0.00014
F22 -0.00227 -0.00206 0.00209
F23 0.00099 0.00291 0.00423
F24 -0.00131 0.00243 -0.00327
F25 -0.00002 -0.00024 0.00025
F26 -0.00238 -0.00076 -0.00355
F27 -0.00142 0.00033 0.00372
F28 0.00085 0.00248 -0.00098
F29 -0.00007 -0.00009 -0.00128
F30 0.00202 0.01706 -0.00845
F31 -0.00018 -0.00024 0.00025
F32 0.00008 0.00019 0.00000
F33 0.01283 0.00020 0.01570
F34 0.00085 0.00091 0.00055
F35 0.00473 0.00701 -0.00651
F36 0.00011 0.00011 -0.00052
F37 -0.00078 -0.00024 -0.00073
F38 -0.00019 0.00027 0.00037
F39 0.00071 -0.00138 -0.00052
F40 -0.00318 -0.00261 0.00703
F41 -0.00103 0.00867 0.00990
F42 0.00044 -0.00033 0.00235
F43 -0.00027 0.00013 -0.00009
F44 0.00246 0.00111 0.00094
Ti1 0.00188 0.00114 -0.00010
Ti2 0.00141 0.00186 -0.00515
Mn1 0.00124 -0.00935 0.00108
Mn2 -0.00041 -0.00018 0.00327
Mn3 -0.00104 -0.00066 -0.00722
Fe1 0.00056 -0.00045 0.00082
Fe2 -0.00025 -0.00036 0.00249
Zr1 0.00048 -0.00034 -0.00002
Zr2 0.01295 0.01953 0.00040
Sn1 0.00138 -0.00461 -0.00256
Sn2 -0.00058 -0.00218 -0.00099
Sn3 -0.00818 0.00128 -0.00079

F12 moved by -0.00641 -0.01356 0.00001
F1 -0.00156 -0.00033 0.00123
F2 -0.00444 -0.00433 -0.00625
F3 -0.00024 0.00055 0.00007
F4 0.00068 0.00002 -0.00079
F5 -0.00010 0.00049 -0.00154
F6 -0.00052 -0.00101 -0.00277
F7 -0.00006 0.00010 0.00000
F8 -0.00253 -0.00130 0.00503
F9 0.00008 -0.00029 -0.00062
F10 -0.00021 0.00048 0.00028
F11 -0.00322 0.00196 0.00501
F12 0.01906 0.04362 0.00485
F13 0.00152 -0.00105 -0.00308
F14 -0.00010 0.00130 0.00017
F15 0.00267 -0.00193 -0.00371
F16 0.00011 -0.00046 0.00022
F17 -0.00086 0.00102 -0.00105
F18 0.00124 0.00345 0.00649
F19 -0.00172 -0.00444 0.00230
F20 0.00009 0.00092 0.00000
F21 0.00007 0.00016 -0.00004
F22 0.00204 -0.00278 0.00228
F23 0.00100 0.00064 0.00467
F24 0.00414 -0.00043 -0.00727
F25 0.00003 -0.00051 0.00014
F26 -0.00018 -0.00235 -0.00098
F27 0.00025 0.00360 0.00387
F28 0.00067 -0.00220 -0.00109
F29 0.00016 -0.00039 0.00142
F30 0.00062 -0.02048 0.01195
F31 -0.00056 -0.00001 -0.00026
F32 -0.00002 0.00029 0.00015
F33 -0.01130 -0.00628 -0.00487
F34 -0.00106 0.00205 0.00107
F35 -0.00400 -0.00136 0.00119
F36 0.00008 0.00030 -0.00054
F37 -0.00026 -0.00023 -0.00125
F38 -0.00035 -0.00078 -0.00117
F39 0.00033 0.00242 -0.00097
F40 0.00184 0.00272 -0.00685
F41 0.00436 -0.00900 -0.00588
F42 0.00042 -0.00020 -0.00009
F43 0.00000 -0.00012 -0.00062
F44 -0.00151 -0.00066 0.00096
Ti1 -0.00204 0.00015 -0.00371
Ti2 -0.00377 -0.00057 0.00082
Mn1 -0.00320 0.00808 0.00076
Mn2 0.00111 0.00156 -0.00629
Mn3 0.00128 0.00090 0.00154
Fe1 0.00054 -0.00093 0.00107
Fe2 0.00016 -0.00069 0.00007
Zr1 -0.00034 -0.00033 0.00096
Zr2 -0.01059 -0.01748 0.00192
Sn1 0.00238 0.00857 -0.00134
Sn2 0.00179 0.00152 0.00085
Sn3 0.00605 -0.00403 0.00157

F12 moved by 0.00223 0.00245 0.01463
F1 -0.00133 -0.00003 -0.00154
F2 0.00278 0.00237 -0.00225
F3 -0.00027 0.00021 0.00594
F4 0.00197 -0.00036 -0.00001
F5 0.00124 0.00062 0.00212
F6 -0.00083 0.00054 -0.00214
F7 -0.00008 0.00006 0.00093
F8 -0.00155 -0.00337 0.00325
F9 -0.00101 -0.00044 0.00706
F10 -0.00058 0.00000 0.00415
F11 -0.01649 0.00056 -0.00099
F12 -0.00868 -0.00940 -0.35841
F13 0.00296 -0.00294 -0.00434
F14 -0.00026 0.00323 0.00273
F15 -0.00012 0.00431 0.00327
F16 -0.00304 0.00037 0.00283
F17 -0.00440 -0.00005 0.00259
F18 0.00450 0.01069 0.01977
F19 -0.00066 0.00224 0.00163
F20 0.00035 0.00145 0.00117
F21 0.00255 0.00018 0.00283
F22 -0.00092 -0.00228 0.00104
F23 0.00103 0.00217 0.00044
F24 -0.00279 0.00458 -0.00563
F25 0.00001 -0.00075 0.00156
F26 0.00068 -0.00497 0.00095
F27 0.01284 -0.00273 0.00302
F28 0.00086 0.00080 -0.00022
F29 0.00004 -0.00122 -0.00098
F30 -0.00013 -0.01769 0.00102
F31 0.00025 -0.00264 0.00277
F32 -0.00009 -0.00003 0.00133
F33 0.01910 0.00412 0.00748
F34 0.00001 0.00091 -0.00499
F35 -0.00269 -0.00053 -0.00253
F36 0.00043 0.00148 0.00263
F37 -0.00234 0.00022 0.00011
F38 -0.00030 0.00071 0.00126
F39 0.00294 -0.00118 0.00166
F40 -0.00839 -0.01013 0.02229
F41 -0.00154 0.01888 0.00246
F42 0.00053 -0.00032 0.00794
F43 -0.00157 -0.00002 0.00225
F44 0.00145 0.00067 0.00010
Ti1 -0.00810 0.00800 -0.00957
Ti2 0.00959 -0.00883 -0.01215
Mn1 -0.00239 0.00209 0.00719
Mn2 0.00438 0.00574 -0.00886
Mn3 -0.00476 -0.00462 -0.01217
Fe1 0.00085 -0.00205 -0.00598
Fe2 0.00004 0.00173 -0.00466
Zr1 0.00090 -0.00075 -0.01146
Zr2 0.00713 0.00454 0.32563
Sn1 0.00097 -0.00381 0.00697
Sn2 0.00151 -0.00189 -0.02315
Sn3 -0.00657 -0.00050 0.01151

F12 moved by -0.00223 -0.00245 -0.01463
F1 -0.00185 0.00035 0.00503
F2 -0.00495 -0.00533 -0.00426
F3 -0.00040 0.00095 -0.00657
F4 -0.00041 0.00044 -0.00194
F5 -0.00042 0.00013 -0.00462
F6 -0.00064 -0.00040 -0.00323
F7 -0.00022 0.00010 -0.00109
F8 -0.00286 0.00133 0.00666
F9 0.00077 -0.00011 -0.00685
F10 0.00015 0.00089 -0.00624
F11 0.01697 -0.00029 0.00318
F12 0.00661 0.01043 0.33663
F13 -0.00219 0.00175 -0.00379
F14 0.00027 -0.00151 -0.00270
F15 0.00351 -0.00543 -0.00639
F16 0.00308 -0.00100 -0.00223
F17 0.00347 -0.00271 -0.00580
F18 -0.00478 -0.00942 -0.01868
F19 -0.00208 -0.00305 0.00294
F20 -0.00017 0.00040 -0.00134
F21 -0.00282 0.00038 -0.00297
F22 0.00068 -0.00257 0.00331
F23 0.00096 0.00136 0.00842
F24 0.00556 -0.00253 -0.00474
F25 0.00000 -0.00001 -0.00117
F26 -0.00323 0.00191 -0.00548
F27 -0.01366 0.00656 0.00447
F28 0.00067 -0.00056 -0.00183
F29 0.00004 0.00072 0.00104
F30 0.00277 0.01485 0.00188
F31 -0.00097 0.00231 -0.00273
F32 0.00016 0.00050 -0.00117
F33 -0.01751 -0.01009 0.00298
F34 -0.00024 0.00205 0.00655
F35 0.00318 0.00596 -0.00256
F36 -0.00024 -0.00106 -0.00366
F37 0.00130 -0.00069 -0.00207
F38 -0.00024 -0.00122 -0.00210
F39 -0.00194 0.00226 -0.00317
F40 0.00676 0.00983 -0.02142
F41 0.00490 -0.01905 0.00125
F42 0.00032 -0.00021 -0.00556
F43 0.00127 0.00004 -0.00291
F44 -0.00049 -0.00022 0.00177
Ti1 0.00795 -0.00676 0.00555
Ti2 -0.01202 0.01017 0.00757
Mn1 0.00048 -0.00350 -0.00527
Mn2 -0.00371 -0.00439 0.00560
Mn3 0.00506 0.00493 0.00634
Fe1 0.00027 0.00063 0.00783
Fe2 -0.00014 -0.00272 0.00718
Zr1 -0.00073 0.00008 0.01230
Zr2 -0.00515 -0.00320 -0.29545
Sn1 0.00278 0.00784 -0.01069
Sn2 -0.00028 0.00117 0.02253
Sn3 0.00443 -0.00234 -0.01049

F13 moved by 0.01500 0.00001 0.00001
F1 0.00327 -0.00594 -0.00257
F2 -0.00105 -0.00133 -0.00312
F3 0.00145 0.00070 -0.00073
F4 0.00191 -0.00016 0.00918
F5 0.00037 0.00046 -0.00161
F6 -0.00457 0.00073 -0.00258
F7 -0.00031 0.00009 -0.00009
F8 -0.00234 0.00026 0.00498
F9 -0.00007 -0.00020 -0.00006
F10 0.00044 0.00049 -0.00147
F11 -0.00119 0.00024 0.00094
F12 0.00109 -0.00208 0.00452
F13 -0.04060 -0.00265 0.01712
F14 -0.00005 0.00080 -0.00007
F15 0.00190 -0.00063 -0.00144
F16 -0.00008 -0.00031 0.00024
F17 -0.00005 -0.00169 -0.00148
F18 -0.00001 0.00044 0.00071
F19 -0.00024 -0.00115 -0.00017
F20 0.00012 0.00099 -0.00024
F21 -0.00006 0.00025 -0.00012
F22 -0.00157 -0.00239 0.00231
F23 0.00417 0.00556 0.00643
F24 0.00154 0.00123 -0.00486
F25 -0.00003 -0.00028 0.00013
F26 0.00861 -0.00119 -0.01698
F27 0.00018 0.00196 0.00364
F28 0.00134 0.00051 -0.00103
F29 -0.00002 -0.00045 -0.00121
F30 0.00135 -0.00283 0.00137
F31 -0.00033 -0.00026 -0.00007
F32 0.00026 0.00024 -0.00009
F33 0.00201 -0.00316 0.00510
F34 0.00620 0.00956 -0.00271
F35 0.00138 0.00267 -0.00215
F36 0.00011 0.00028 -0.00052
F37 -0.00074 -0.00011 -0.00096
F38 -0.00027 -0.00007 -0.00026
F39 -0.00285 -0.00081 -0.00129
F40 -0.00082 -0.00022 0.00024
F41 0.00437 -0.00031 0.00656
F42 0.00044 -0.00031 0.00103
F43 -0.00016 0.00006 -0.00042
F44 0.00177 0.00022 0.00102
Ti1 0.02083 0.00046 -0.01811
Ti2 -0.00133 0.00035 -0.00269
Mn1 -0.00079 0.00170 0.00491
Mn2 -0.00696 0.00065 -0.00208
Mn3 0.00025 0.00040 -0.00307
Fe1 0.00102 -0.00080 0.00145
Fe2 -0.00041 -0.00049 0.00218
Zr1 0.00011 -0.00051 0.00094
Zr2 0.00049 0.00319 -0.00060
Sn1 0.00129 -0.00057 -0.00521
Sn2 0.00067 -0.00012 -0.00003
Sn3 -0.00204 -0.00356 0.00493

F13 moved by -0.01500 -0.00001 -0.00001
F1 -0.00661 0.00650 0.00622
F2 -0.00109 -0.00159 -0.00349
F3 -0.00215 0.00039 0.00053
F4 -0.00038 0.00025 -0.01145
F5 0.00044 0.00028 -0.00082
F6 0.00310 -0.00082 -0.00272
F7 0.00005 0.00007 -0.00006
F8 -0.00209 -0.00231 0.00495
F9 -0.00018 -0.00036 0.00023
F10 -0.00087 0.00040 -0.00071
F11 0.00178 0.00003 0.00143
F12 -0.00328 0.00253 -0.00085
F13 0.04182 0.00155 -0.02862
F14 0.00006 0.00091 0.00009
F15 0.00144 -0.00034 -0.00157
F16 0.00018 -0.00034 0.00036
F17 -0.00098 -0.00109 -0.00166
F18 -0.00041 0.00056 0.00006
F19 -0.00252 0.00039 0.00481
F20 0.00006 0.00085 0.00008
F21 -0.00026 0.00030 -0.00004
F22 0.00131 -0.00247 0.00205
F23 -0.00209 -0.00188 0.00247
F24 0.00126 0.00075 -0.00573
F25 0.00005 -0.00051 0.00028
F26 -0.01091 -0.00192 0.01201
F27 -0.00122 0.00194 0.00397
F28 0.00019 -0.00024 -0.00104
F29 0.00011 -0.00003 0.00135
F30 0.00130 -0.00014 0.00176
F31 -0.00040 -0.00002 0.00008
F32 -0.00022 0.00023 0.00027
F33 -0.00069 -0.00296 0.00543
F34 -0.00659 -0.00689 0.00437
F35 -0.00085 0.00280 -0.00308
F36 0.00008 0.00014 -0.00053
F37 -0.00029 -0.00036 -0.00102
F38 -0.00026 -0.00044 -0.00050
F39 0.00389 0.00203 -0.00013
F40 -0.00060 0.00022 0.00011
F41 -0.00089 -0.00005 -0.00260
F42 0.00042 -0.00021 0.00128
F43 -0.00011 -0.00005 -0.00027
F44 -0.00078 0.00023 0.00087
Ti1 -0.02150 0.00083 0.01742
Ti2 -0.00099 0.00106 -0.00160
Mn1 -0.00113 -0.00304 -0.00316
Mn2 0.00765 0.00071 -0.00096
Mn3 -0.00002 -0.00022 -0.00264
Fe1 0.00008 -0.00062 0.00024
Fe2 0.00032 -0.00054 0.00036
Zr1 0.00004 -0.00013 -0.00010
Zr2 0.00184 -0.00118 0.00532
Sn1 0.00246 0.00450 0.00130
Sn2 0.00055 -0.00057 -0.00033
Sn3 -0.00009 0.00078 -0.00418

F13 moved by 0.00641 0.01356 -0.00001
F1 -0.00461 0.00176 0.00355
F2 -0.00104 -0.00063 -0.00333
F3 0.00021 0.00234 0.00238
F4 0.00119 -0.00214 0.00329
F5 0.00042 0.00035 -0.00184
F6 -0.00184 0.01772 -0.01800
F7 0.00000 0.00006 0.00000
F8 -0.00229 0.00109 0.00501
F9 -0.00006 0.00073 -0.00160
F10 0.00004 0.00047 -0.00125
F11 -0.00080 0.00129 -0.00107
F12 -0.00245 0.00081 0.00088
F13 -0.01885 -0.04452 0.01663
F14 -0.00001 0.00080 0.00011
F15 0.00005 0.00018 -0.00154
F16 0.00015 -0.00031 0.00016
F17 -0.00034 -0.00003 -0.00167
F18 -0.00016 0.00032 0.00024
F19 -0.00107 -0.00221 0.00132
F20 0.00009 0.00085 -0.00014
F21 -0.00039 0.00030 -0.00021
F22 -0.00089 -0.00167 0.00331
F23 0.00585 0.00594 0.00698
F24 0.00163 0.00214 -0.00436
F25 0.00001 -0.00045 0.00006
F26 0.00268 -0.00419 -0.00823
F27 -0.00011 0.00237 0.00348
F28 0.00099 0.00025 -0.00114
F29 0.00003 -0.00023 0.00053
F30 0.00127 -0.00092 0.00166
F31 -0.00038 0.00003 -0.00004
F32 -0.00008 0.00022 0.00009
F33 0.00150 -0.00355 0.00490
F34 0.00959 0.01084 -0.00379
F35 0.00082 0.00236 -0.00236
F36 0.00034 0.00039 -0.00050
F37 0.00113 0.00060 -0.00104
F38 -0.00022 -0.00017 0.00001
F39 -0.00146 0.00589 0.01283
F40 -0.00078 0.00014 -0.00021
F41 0.00318 -0.00214 0.00445
F42 0.00036 0.00012 0.00164
F43 0.00006 0.00010 -0.00046
F44 0.00081 0.00017 0.00124
Ti1 0.00910 0.01613 -0.02120
Ti2 -0.00123 -0.00838 -0.00207
Mn1 -0.00006 0.00015 -0.00104
Mn2 -0.00269 0.00119 -0.00186
Mn3 0.00034 -0.00381 -0.00329
Fe1 0.00062 -0.00029 0.00060
Fe2 -0.00014 -0.00051 0.00127
Zr1 -0.00026 -0.00075 0.00182
Zr2 0.00212 0.00154 0.00392
Sn1 0.00014 0.00026 -0.00650
Sn2 0.00063 -0.00055 -0.00012
Sn3 -0.00313 -0.00250 0.00632

F13 moved by -0.00641 -0.01356 0.00001
F1 0.00139 -0.00144 0.00000
F2 -0.00109 -0.00230 -0.00328
F3 -0.00093 -0.00125 -0.00257
F4 0.00051 0.00227 -0.00527
F5 0.00039 0.00040 -0.00059
F6 0.00029 -0.01721 0.01212
F7 -0.00027 0.00010 -0.00014
F8 -0.00213 -0.00315 0.00493
F9 -0.00018 -0.00127 0.00172
F10 -0.00047 0.00042 -0.00091
F11 0.00141 -0.00106 0.00351
F12 0.00021 -0.00028 0.00275
F13 0.02016 0.04382 -0.02775
F14 0.00003 0.00091 -0.00010
F15 0.00327 -0.00115 -0.00147
F16 -0.00004 -0.00033 0.00043
F17 -0.00069 -0.00268 -0.00148
F18 -0.00026 0.00068 0.00053
F19 -0.00167 0.00146 0.00325
F20 0.00009 0.00100 -0.00003
F21 0.00007 0.00026 0.00004
F22 0.00061 -0.00316 0.00110
F23 -0.00365 -0.00222 0.00194
F24 0.00116 -0.00015 -0.00622
F25 0.00000 -0.00034 0.00035
F26 -0.00536 0.00100 0.00369
F27 -0.00094 0.00153 0.00412
F28 0.00054 -0.00003 -0.00093
F29 0.00005 -0.00025 -0.00040
F30 0.00138 -0.00206 0.00147
F31 -0.00035 -0.00031 0.00005
F32 0.00012 0.00026 0.00008
F33 -0.00019 -0.00256 0.00563
F34 -0.01028 -0.00830 0.00551
F35 -0.00029 0.00311 -0.00288
F36 -0.00014 0.00004 -0.00054
F37 -0.00215 -0.00107 -0.00095
F38 -0.00032 -0.00033 -0.00077
F39 0.00260 -0.00493 -0.01467
F40 -0.00063 -0.00014 0.00056
F41 0.00024 0.00174 -0.00061
F42 0.00049 -0.00066 0.00065
F43 -0.00034 -0.00009 -0.00023
F44 0.00018 0.00028 0.00065
Ti1 -0.00953 -0.01515 0.02057
Ti2 -0.00109 0.00962 -0.00221
Mn1 -0.00182 -0.00148 0.00282
Mn2 0.00340 0.00018 -0.00119
Mn3 -0.00011 0.00407 -0.00240
Fe1 0.00048 -0.00113 0.00108
Fe2 0.00005 -0.00052 0.00124
Zr1 0.00040 0.00009 -0.00095
Zr2 0.00020 0.00046 0.00082
Sn1 0.00359 0.00369 0.00257
Sn2 0.00059 -0.00014 -0.00023
Sn3 0.00101 -0.00032 -0.00559

F13 moved by 0.00223 0.00245 0.01463
F1 -0.00618 0.00472 0.00370
F2 -0.00063 -0.00086 -0.00799
F3 -0.00311 -0.00419 0.03643
F4 0.02372 -0.00074 0.00493
F5 0.00059 0.00014 0.00401
F6 -0.00110 -0.02257 -0.00268
F7 0.00239 0.00026 0.00212
F8 -0.00220 -0.00143 0.00534
F9 -0.00032 -0.00165 0.00145
F10 -0.00060 0.00025 0.00054
F11 0.00067 -0.00349 0.00560
F12 0.00187 -0.00238 0.00147
F13 0.01494 0.00346 -0.40064
F14 0.00005 0.00409 0.00226
F15 0.00002 -0.00048 -0.00247
F16 -0.00021 -0.00045 0.00246
F17 -0.00065 0.00110 -0.00245
F18 0.00006 0.00051 0.00476
F19 -0.00563 0.00175 0.00814
F20 0.00016 0.00096 0.00152
F21 0.00027 0.00030 0.00125
F22 -0.00057 0.00030 0.00448
F23 0.00561 0.00630 0.00300
F24 0.00077 0.00049 -0.01166
F25 0.00008 -0.00299 0.00249
F26 -0.02574 -0.00204 -0.00141
F27 -0.00004 0.00163 0.00443
F28 0.00101 -0.00443 -0.00189
F29 -0.00009 0.00039 0.00589
F30 0.00105 -0.00014 0.00186
F31 -0.00017 -0.00064 0.00141
F32 -0.00232 0.00017 0.00230
F33 0.00059 -0.00329 0.00522
F34 -0.00372 -0.00242 -0.00181
F35 -0.00029 0.00245 -0.00734
F36 0.00096 0.00145 0.00130
F37 0.00136 -0.00025 -0.00170
F38 -0.00009 0.00055 0.00669
F39 -0.00074 0.02796 0.00733
F40 -0.00077 -0.00027 0.00396
F41 0.00981 0.00031 0.01107
F42 0.00039 0.00078 0.00236
F43 -0.00062 -0.00049 0.00094
F44 -0.00020 0.00053 0.00148
Ti1 -0.01097 -0.00149 0.34740
Ti2 -0.00089 0.00716 0.00715
Mn1 0.00493 -0.00940 -0.00763
Mn2 -0.00012 0.00171 0.00500
Mn3 0.00007 -0.00697 0.00427
Fe1 -0.00025 -0.00226 -0.01854
Fe2 0.00018 -0.00031 -0.00666
Zr1 -0.00014 0.00087 -0.00811
Zr2 -0.00591 0.00758 -0.00618
Sn1 -0.00550 -0.00770 -0.00985
Sn2 0.00048 -0.00180 -0.00931
Sn3 0.00772 0.00690 -0.00785

F13 moved by -0.00223 -0.00245 -0.01463
F1 0.00303 -0.00445 -0.00032
F2 -0.00152 -0.00206 0.00147
F3 0.00252 0.00550 -0.03815
F4 -0.02269 0.00084 -0.00695
F5 0.00021 0.00061 -0.00652
F6 -0.00038 0.02285 -0.00243
F7 -0.00275 -0.00011 -0.00231
F8 -0.00223 -0.00058 0.00457
F9 0.00007 0.00111 -0.00124
F10 0.00017 0.00064 -0.00267
F11 -0.00009 0.00367 -0.00318
F12 -0.00417 0.00294 0.00205
F13 -0.01725 -0.00657 0.42358
F14 -0.00003 -0.00248 -0.00229
F15 0.00336 -0.00049 -0.00052
F16 0.00031 -0.00020 -0.00189
F17 -0.00038 -0.00389 -0.00067
F18 -0.00048 0.00047 -0.00406
F19 0.00276 -0.00249 -0.00341
F20 0.00002 0.00087 -0.00170
F21 -0.00058 0.00026 -0.00142
F22 0.00028 -0.00509 -0.00007
F23 -0.00362 -0.00276 0.00580
F24 0.00203 0.00151 0.00116
F25 -0.00007 0.00231 -0.00212
F26 0.02361 -0.00109 -0.00285
F27 -0.00099 0.00228 0.00314
F28 0.00052 0.00475 -0.00016
F29 0.00016 -0.00088 -0.00586
F30 0.00160 -0.00284 0.00126
F31 -0.00057 0.00038 -0.00141
F32 0.00245 0.00031 -0.00217
F33 0.00076 -0.00284 0.00528
F34 0.00365 0.00553 0.00325
F35 0.00086 0.00302 0.00220
F36 -0.00078 -0.00104 -0.00235
F37 -0.00243 -0.00022 -0.00026
F38 -0.00045 -0.00105 -0.00757
F39 0.00183 -0.02762 -0.00890
F40 -0.00063 0.00028 -0.00368
F41 -0.00610 -0.00071 -0.00696
F42 0.00046 -0.00133 -0.00002
F43 0.00035 0.00051 -0.00164
F44 0.00120 -0.00007 0.00039
Ti1 0.01351 0.00488 -0.38237
Ti2 -0.00144 -0.00582 -0.01163
Mn1 -0.00678 0.00806 0.00963
Mn2 0.00082 -0.00035 -0.00824
Mn3 0.00017 0.00727 -0.01015
Fe1 0.00138 0.00089 0.02071
Fe2 -0.00028 -0.00073 0.00925
Zr1 0.00029 -0.00156 0.00902
Zr2 0.00824 -0.00555 0.01116
Sn1 0.00920 0.01159 0.00611
Sn2 0.00074 0.00117 0.00905
Sn3 -0.00985 -0.00970 0.00890

F14 moved by 0.01500 0.00001 0.00001
F1 -0.00157 0.00016 0.00183
F2 -0.00106 -0.00146 -0.00322
F3 -0.00330 0.00010 -0.00121
F4 0.00066 -0.00005 -0.00116
F5 0.00173 0.00054 -0.00053
F6 -0.00074 0.00007 -0.00271
F7 0.01196 -0.00824 0.00127
F8 -0.00221 -0.00107 0.00505
F9 0.00063 -0.00001 -0.00030
F10 0.00071 0.00066 -0.00092
F11 0.00008 0.00024 0.00147
F12 -0.00110 0.00038 0.00154
F13 0.00032 -0.00058 -0.00408
F14 -0.05252 0.00791 -0.00794
F15 0.00179 -0.00057 -0.00147
F16 0.01765 0.01248 0.00971
F17 -0.00028 -0.00155 -0.00156
F18 -0.00310 -0.00384 -0.00719
F19 -0.00121 -0.00054 0.00238
F20 0.00285 0.00038 -0.00016
F21 0.01061 -0.01056 -0.00140
F22 -0.00002 -0.00246 0.00223
F23 0.00097 0.00180 0.00448
F24 0.00144 0.00098 -0.00526
F25 0.00056 -0.00099 0.00018
F26 -0.00161 -0.00141 -0.00211
F27 -0.00027 0.00185 0.00377
F28 0.00078 0.00026 -0.00102
F29 0.00058 -0.00023 0.00010
F30 0.00134 -0.00166 0.00161
F31 -0.00028 -0.00089 -0.00008
F32 0.00593 0.00823 -0.00169
F33 0.00095 -0.00313 0.00513
F34 -0.00005 0.00147 0.00082
F35 0.00031 0.00276 -0.00252
F36 0.00385 0.00175 -0.00048
F37 -0.00038 -0.00017 -0.00113
F38 -0.00146 -0.00077 0.00104
F39 0.00022 0.00050 -0.00077
F40 -0.00161 0.00019 0.00080
F41 0.00147 0.00011 0.00187
F42 -0.00319 0.00024 0.00049
F43 0.00026 0.00124 -0.00105
F44 0.00045 0.00029 0.00084
Ti1 0.00110 0.00054 -0.00183
Ti2 -0.00191 0.00085 -0.00207
Mn1 -0.00147 -0.00046 0.00086
Mn2 -0.00030 0.00054 -0.00204
Mn3 0.00036 0.00013 -0.00275
Fe1 0.01289 -0.01584 0.00362
Fe2 -0.00981 -0.00093 0.00122
Zr1 -0.01356 -0.00265 0.00184
Zr2 0.00245 0.00150 0.00338
Sn1 0.00239 0.00177 -0.00234
Sn2 0.01763 0.01141 0.00345
Sn3 -0.00194 -0.00135 -0.00015

F14 moved by -0.01500 -0.00001 -0.00001
F1 -0.00161 0.00016 0.00172
F2 -0.00108 -0.00147 -0.00336
F3 0.00263 0.00099 0.00043
F4 0.00092 0.00013 -0.00080
F5 -0.00093 0.00020 -0.00196
F6 -0.00074 0.00006 -0.00268
F7 -0.01247 0.00865 -0.00148
F8 -0.00222 -0.00098 0.00488
F9 -0.00088 -0.00054 0.00047
F10 -0.00114 0.00024 -0.00123
F11 0.00052 0.00002 0.00089
F12 -0.00115 0.00015 0.00211
F13 0.00042 -0.00059 -0.00418
F14 0.05240 -0.00580 0.00812
F15 0.00155 -0.00040 -0.00153
F16 -0.01798 -0.01348 -0.00951
F17 -0.00075 -0.00121 -0.00157
F18 0.00260 0.00493 0.00805
F19 -0.00153 -0.00023 0.00219
F20 -0.00263 0.00146 -0.00003
F21 -0.01076 0.01081 0.00120
F22 -0.00024 -0.00240 0.00213
F23 0.00101 0.00175 0.00440
F24 0.00136 0.00101 -0.00529
F25 -0.00055 0.00017 0.00021
F26 -0.00094 -0.00172 -0.00239
F27 -0.00078 0.00205 0.00383
F28 0.00074 0.00002 -0.00104
F29 -0.00049 -0.00026 -0.00003
F30 0.00131 -0.00132 0.00152
F31 -0.00047 0.00064 0.00009
F32 -0.00585 -0.00759 0.00180
F33 0.00036 -0.00299 0.00540
F34 -0.00016 0.00150 0.00078
F35 0.00023 0.00272 -0.00268
F36 -0.00373 -0.00136 -0.00055
F37 -0.00066 -0.00030 -0.00084
F38 0.00093 0.00023 -0.00179
F39 0.00082 0.00053 -0.00072
F40 0.00020 -0.00018 -0.00049
F41 0.00195 -0.00048 0.00194
F42 0.00405 -0.00066 0.00171
F43 -0.00052 -0.00124 0.00036
F44 0.00053 0.00016 0.00105
Ti1 -0.00129 0.00074 -0.00199
Ti2 -0.00042 0.00045 -0.00229
Mn1 -0.00044 -0.00085 0.00098
Mn2 0.00100 0.00082 -0.00108
Mn3 -0.00013 0.00013 -0.00297
Fe1 -0.01137 0.01373 -0.00159
Fe2 0.00971 -0.00015 0.00135
Zr1 0.01369 0.00207 -0.00095
Zr2 -0.00012 0.00046 0.00136
Sn1 0.00138 0.00220 -0.00154
Sn2 -0.01610 -0.01159 -0.00358
Sn3 -0.00020 -0.00147 0.00099

F14 moved by 0.00641 0.01356 -0.00001
F1 -0.00172 0.00024 0.00124
F2 -0.00069 -0.00153 -0.00587
F3 -0.00374 0.01338 0.02968
F4 -0.00164 -0.00034 0.00011
F5 0.00162 0.00183 0.00016
F6 -0.00099 0.00351 -0.00140
F7 -0.01836 0.00094 -0.00127
F8 -0.00220 0.00187 0.00414
F9 -0.00037 0.00160 -0.00202
F10 0.00056 0.00032 0.00225
F11 0.00143 0.00021 0.00208
F12 -0.00122 -0.00011 0.00398
F13 0.00029 -0.00061 -0.00104
F14 -0.01492 -0.20164 -0.01438
F15 0.00019 -0.00027 -0.00221
F16 0.03004 0.00985 0.01249
F17 -0.00042 -0.00282 -0.00156
F18 -0.00508 0.00547 0.02345
F19 -0.00141 -0.00170 0.00246
F20 0.00172 -0.00609 -0.00026
F21 -0.01947 0.00655 0.00049
F22 -0.00128 -0.00239 0.00161
F23 0.00119 0.00195 0.00434
F24 0.00132 0.00140 -0.00553
F25 0.00030 0.02298 -0.00022
F26 0.00097 -0.00192 -0.00078
F27 -0.00161 0.00296 0.00431
F28 0.00083 0.00433 -0.00148
F29 0.00032 -0.00025 -0.00320
F30 0.00121 0.00054 0.00175
F31 -0.00052 0.00992 0.00021
F32 0.02501 0.01360 -0.00472
F33 -0.00089 -0.00335 0.00686
F34 -0.00018 0.00136 0.00118
F35 0.00028 0.00268 -0.00196
F36 0.00364 -0.00096 -0.00149
F37 0.00074 -0.00002 -0.00161
F38 -0.00159 0.00102 -0.01715
F39 0.00051 -0.00469 -0.00081
F40 -0.00056 0.00305 0.00287
F41 0.00207 -0.00415 0.00251
F42 0.00027 0.01867 -0.03148
F43 0.00563 0.00466 -0.00133
F44 0.00171 0.00006 0.00030
Ti1 0.00185 0.00520 -0.01800
Ti2 -0.00084 -0.00156 -0.00059
Mn1 -0.00075 -0.00076 0.00330
Mn2 -0.00027 -0.00041 -0.00441
Mn3 -0.00200 0.00027 0.01020
Fe1 -0.00050 0.06161 -0.00616
Fe2 -0.00596 -0.00172 0.00119
Zr1 -0.00908 -0.00973 0.00361
Zr2 0.00004 -0.00198 -0.00936
Sn1 0.00126 0.00338 0.00560
Sn2 0.01359 0.04612 0.00954
Sn3 -0.00032 -0.00259 -0.00174

F14 moved by -0.00641 -0.01356 0.00001
F1 -0.00146 0.00008 0.00230
F2 -0.00145 -0.00140 -0.00067
F3 0.00295 -0.01204 -0.02983
F4 0.00320 0.00041 -0.00208
F5 -0.00082 -0.00108 -0.00264
F6 -0.00049 -0.00336 -0.00397
F7 0.01811 -0.00097 0.00112
F8 -0.00223 -0.00391 0.00579
F9 0.00012 -0.00213 0.00219
F10 -0.00100 0.00055 -0.00439
F11 -0.00083 0.00006 0.00029
F12 -0.00104 0.00064 -0.00033
F13 0.00045 -0.00056 -0.00719
F14 0.01718 0.20420 0.01733
F15 0.00316 -0.00069 -0.00080
F16 -0.03058 -0.01051 -0.01233
F17 -0.00062 0.00008 -0.00158
F18 0.00476 -0.00419 -0.02271
F19 -0.00134 0.00093 0.00212
F20 -0.00157 0.00792 0.00009
F21 0.01931 -0.00589 -0.00064
F22 0.00101 -0.00247 0.00275
F23 0.00080 0.00160 0.00454
F24 0.00148 0.00059 -0.00502
F25 -0.00029 -0.02352 0.00061
F26 -0.00350 -0.00121 -0.00371
F27 0.00056 0.00095 0.00329
F28 0.00069 -0.00408 -0.00058
F29 -0.00023 -0.00024 0.00328
F30 0.00144 -0.00352 0.00138
F31 -0.00021 -0.01019 -0.00020
F32 -0.02438 -0.01277 0.00472
F33 0.00220 -0.00277 0.00367
F34 -0.00004 0.00161 0.00043
F35 0.00026 0.00280 -0.00324
F36 -0.00342 0.00143 0.00048
F37 -0.00179 -0.00045 -0.00037
F38 0.00103 -0.00159 0.01626
F39 0.00054 0.00571 -0.00071
F40 -0.00082 -0.00302 -0.00256
F41 0.00135 0.00376 0.00131
F42 0.00068 -0.01958 0.03459
F43 -0.00598 -0.00467 0.00065
F44 -0.00072 0.00039 0.00159
Ti1 -0.00203 -0.00381 0.01412
Ti2 -0.00148 0.00282 -0.00375
Mn1 -0.00116 -0.00055 -0.00147
Mn2 0.00097 0.00180 0.00132
Mn3 0.00225 -0.00007 -0.01603
Fe1 0.00010 -0.05488 0.00672
Fe2 0.00571 0.00080 0.00134
Zr1 0.00934 0.00889 -0.00279
Zr2 0.00228 0.00392 0.01408
Sn1 0.00250 0.00062 -0.00948
Sn2 -0.01318 -0.05623 -0.01200
Sn3 -0.00181 -0.00025 0.00257

F14 moved by 0.00223 0.00245 0.01463
F1 -0.00166 0.00023 0.00251
F2 -0.00113 -0.00150 -0.00187
F3 -0.00226 0.01442 0.01108
F4 -0.00056 0.00011 -0.00042
F5 0.00092 0.00078 -0.00145
F6 -0.00086 0.00189 -0.00181
F7 -0.00095 -0.00114 -0.00262
F8 -0.00232 -0.00117 0.00554
F9 0.00003 0.00024 -0.00161
F10 0.00036 0.00074 -0.00157
F11 0.00133 0.00018 0.00188
F12 -0.00122 0.00006 0.00493
F13 0.00028 -0.00044 -0.00130
F14 -0.01442 -0.04743 -0.07153
F15 0.00239 -0.00057 -0.00118
F16 0.01872 0.00977 0.00384
F17 -0.00037 -0.00175 -0.00131
F18 -0.00541 0.01745 0.02751
F19 -0.00142 -0.00082 0.00257
F20 0.00055 -0.00040 -0.00110
F21 -0.00348 0.00064 -0.00285
F22 0.00031 -0.00247 0.00252
F23 0.00103 0.00170 0.00549
F24 0.00148 0.00116 -0.00393
F25 0.00004 0.00340 -0.00037
F26 -0.00011 -0.00142 -0.00141
F27 -0.00136 0.00252 0.00446
F28 0.00074 0.00013 -0.00070
F29 0.00014 -0.00019 -0.00070
F30 0.00136 -0.00050 0.00189
F31 -0.00060 0.00135 -0.00103
F32 0.00237 0.00116 -0.00292
F33 -0.00079 -0.00311 0.00677
F34 -0.00030 0.00151 0.00201
F35 0.00031 0.00275 -0.00161
F36 -0.00134 -0.00149 -0.00268
F37 -0.00118 -0.00027 -0.00084
F38 0.00011 -0.00429 0.00347
F39 0.00030 0.00029 0.00081
F40 -0.00020 0.00185 0.00032
F41 0.00199 -0.00129 0.00315
F42 -0.00051 -0.01311 0.00721
F43 0.00032 0.00115 -0.00222
F44 -0.00010 0.00007 0.00124
Ti1 0.00110 -0.00131 -0.01235
Ti2 -0.00142 -0.00012 -0.00367
Mn1 -0.00068 -0.00067 -0.00019
Mn2 -0.00005 0.00061 -0.00328
Mn3 0.00051 0.00151 -0.00704
Fe1 0.00392 -0.00905 0.01474
Fe2 -0.00153 -0.00083 0.00436
Zr1 -0.00375 -0.00178 0.00862
Zr2 -0.00042 -0.00279 -0.00827
Sn1 0.00209 0.00345 -0.00619
Sn2 0.00787 0.03042 0.02529
Sn3 -0.00016 -0.00168 -0.00237

F14 moved by -0.00223 -0.00245 -0.01463
F1 -0.00152 0.00010 0.00104
F2 -0.00101 -0.00143 -0.00471
F3 0.00153 -0.01285 -0.01161
F4 0.00211 -0.00003 -0.00155
F5 -0.00011 -0.00003 -0.00099
F6 -0.00062 -0.00173 -0.00357
F7 0.00078 0.00124 0.00247
F8 -0.00210 -0.00087 0.00439
F9 -0.00027 -0.00078 0.00174
F10 -0.00079 0.00016 -0.00062
F11 -0.00075 0.00008 0.00049
F12 -0.00103 0.00047 -0.00131
F13 0.00046 -0.00073 -0.00694
F14 0.01449 0.05162 0.07172
F15 0.00095 -0.00040 -0.00183
F16 -0.01903 -0.01061 -0.00332
F17 -0.00066 -0.00101 -0.00183
F18 0.00529 -0.01707 -0.02775
F19 -0.00132 0.00005 0.00200
F20 -0.00037 0.00225 0.00093
F21 0.00310 -0.00002 0.00270
F22 -0.00058 -0.00239 0.00185
F23 0.00096 0.00186 0.00339
F24 0.00132 0.00084 -0.00662
F25 -0.00003 -0.00420 0.00077
F26 -0.00242 -0.00171 -0.00309
F27 0.00032 0.00137 0.00313
F28 0.00079 0.00015 -0.00137
F29 -0.00006 -0.00030 0.00083
F30 0.00129 -0.00250 0.00124
F31 -0.00013 -0.00164 0.00103
F32 -0.00239 -0.00074 0.00307
F33 0.00213 -0.00300 0.00374
F34 0.00009 0.00146 -0.00040
F35 0.00023 0.00273 -0.00360
F36 0.00154 0.00191 0.00162
F37 0.00014 -0.00020 -0.00114
F38 -0.00066 0.00387 -0.00432
F39 0.00074 0.00073 -0.00227
F40 -0.00122 -0.00186 0.00003
F41 0.00142 0.00094 0.00066
F42 0.00134 0.01237 -0.00490
F43 -0.00060 -0.00115 0.00153
F44 0.00109 0.00039 0.00065
Ti1 -0.00126 0.00257 0.00846
Ti2 -0.00091 0.00141 -0.00065
Mn1 -0.00123 -0.00064 0.00198
Mn2 0.00075 0.00075 0.00021
Mn3 -0.00028 -0.00123 0.00131
Fe1 -0.00266 0.00682 -0.01254
Fe2 0.00141 -0.00020 -0.00179
Zr1 0.00393 0.00114 -0.00774
Zr2 0.00279 0.00481 0.01312
Sn1 0.00167 0.00051 0.00231
Sn2 -0.00669 -0.03217 -0.02530
Sn3 -0.00201 -0.00115 0.00318

F15 moved by 0.01500 0.00001 0.00001
F1 -0.00256 0.00012 0.00044
F2 0.01552 -0.00236 -0.01157
F3 -0.00035 -0.00137 0.00031
F4 -0.00220 0.00015 -0.00089
F5 0.00029 0.00037 -0.00239
F6 0.00659 -0.03506 -0.00354
F7 -0.00039 0.00024 0.00003
F8 -0.00113 -0.00143 0.00493
F9 0.01021 -0.00269 -0.03223
F10 -0.00026 0.00257 0.00076
F11 0.00103 -0.00011 0.00090
F12 -0.00340 0.00021 0.00021
F13 0.00060 -0.00247 -0.00552
F14 0.00014 -0.00086 0.00100
F15 -0.34225 -0.01182 -0.00642
F16 0.00188 -0.00021 -0.00010
F17 0.00860 0.03579 -0.00610
F18 -0.00035 0.00057 0.00055
F19 -0.00142 0.00034 0.00220
F20 -0.00045 0.00285 -0.00042
F21 -0.00448 0.00038 -0.00036
F22 -0.00115 -0.00331 0.00310
F23 0.00330 0.00113 0.00481
F24 0.01325 0.00031 0.02249
F25 0.00006 -0.00256 -0.00072
F26 0.00231 -0.00191 -0.00247
F27 -0.00127 0.00273 0.00487
F28 0.01112 0.04516 0.00529
F29 -0.00011 -0.00021 -0.00028
F30 0.00024 -0.00145 0.00128
F31 -0.00030 0.00076 0.00108
F32 0.00035 0.00016 0.00026
F33 0.00009 -0.00251 0.00516
F34 0.00204 0.00285 0.00194
F35 0.00014 0.00417 -0.00525
F36 0.00137 0.00137 -0.00307
F37 0.04883 -0.00287 -0.01326
F38 -0.00014 -0.00042 -0.00018
F39 0.00794 -0.03711 0.00109
F40 -0.00060 -0.00009 0.00022
F41 0.00172 -0.00052 0.00187
F42 0.00845 -0.00157 0.01753
F43 0.00404 0.00008 -0.00068
F44 0.00075 0.00034 0.00077
Ti1 -0.00098 0.03386 0.00150
Ti2 0.17715 0.00983 0.01507
Mn1 0.00221 -0.00049 0.00223
Mn2 0.00101 -0.02484 0.00237
Mn3 0.03696 -0.00394 -0.01367
Fe1 0.00011 0.00195 0.00012
Fe2 -0.00002 -0.00281 -0.00036
Zr1 -0.00175 -0.00333 0.01450
Zr2 0.00417 0.00051 0.00333
Sn1 -0.00171 0.00332 -0.00275
Sn2 -0.00121 -0.00037 -0.00898
Sn3 -0.00396 -0.00351 -0.00118

F15 moved by -0.01500 -0.00001 -0.00001
F1 -0.00061 0.00024 0.00297
F2 -0.01786 -0.00052 0.00571
F3 -0.00032 0.00256 -0.00107
F4 0.00390 -0.00004 -0.00111
F5 0.00052 0.00039 -0.00005
F6 -0.00818 0.03517 -0.00187
F7 0.00009 -0.00008 -0.00021
F8 -0.00330 -0.00061 0.00503
F9 -0.01064 0.00208 0.03218
F10 -0.00018 -0.00171 -0.00304
F11 -0.00040 0.00038 0.00148
F12 0.00116 0.00023 0.00322
F13 0.00014 0.00131 -0.00266
F14 -0.00011 0.00254 -0.00101
F15 0.33166 0.01020 0.00363
F16 -0.00179 -0.00043 0.00068
F17 -0.00978 -0.03799 0.00286
F18 -0.00007 0.00042 0.00018
F19 -0.00132 -0.00109 0.00238
F20 0.00063 -0.00103 0.00025
F21 0.00421 0.00018 0.00022
F22 0.00084 -0.00155 0.00128
F23 -0.00133 0.00240 0.00411
F24 -0.01042 0.00167 -0.03237
F25 -0.00005 0.00183 0.00112
F26 -0.00499 -0.00124 -0.00203
F27 0.00019 0.00118 0.00274
F28 -0.00956 -0.04636 -0.00757
F29 0.00019 -0.00028 0.00035
F30 0.00242 -0.00152 0.00185
F31 -0.00042 -0.00103 -0.00108
F32 -0.00028 0.00032 -0.00011
F33 0.00120 -0.00361 0.00537
F34 -0.00226 0.00014 -0.00030
F35 0.00042 0.00135 0.00021
F36 -0.00123 -0.00099 0.00200
F37 -0.04791 0.00238 0.01104
F38 -0.00040 -0.00009 -0.00062
F39 -0.00693 0.03925 -0.00270
F40 -0.00080 0.00010 0.00008
F41 0.00170 0.00010 0.00195
F42 -0.00746 0.00109 -0.01566
F43 -0.00434 -0.00007 -0.00002
F44 0.00027 0.00011 0.00112
Ti1 0.00082 -0.03303 -0.00537
Ti2 -0.15787 -0.00811 -0.01882
Mn1 -0.00411 -0.00083 -0.00028
Mn2 -0.00032 0.02645 -0.00562
Mn3 -0.04594 0.00441 0.00738
Fe1 0.00101 -0.00337 0.00177
Fe2 -0.00009 0.00177 0.00298
Zr1 0.00203 0.00271 -0.01378
Zr2 -0.00183 0.00151 0.00161
Sn1 0.00550 0.00071 -0.00121
Sn2 0.00238 -0.00029 0.00872
Sn3 0.00184 0.00063 0.00190

F15 moved by 0.00641 0.01356 -0.00001
F1 -0.00201 0.00064 -0.00116
F2 0.00613 -0.00413 -0.00686
F3 -0.00048 0.00032 0.00028
F4 -0.00044 0.00136 -0.00098
F5 0.00040 0.00040 -0.00155
F6 -0.00850 -0.00358 -0.00297
F7 -0.00027 0.00024 -0.00002
F8 -0.00172 -0.00153 0.00494
F9 0.00130 -0.00486 -0.00960
F10 -0.00011 0.00192 -0.00047
F11 0.00030 0.00006 0.00119
F12 -0.00213 0.00170 0.00545
F13 0.00034 -0.00067 -0.00483
F14 -0.00002 0.00036 0.00032
F15 -0.15335 -0.03417 -0.00564
F16 0.00071 -0.00031 0.00011
F17 0.02005 0.02588 -0.00471
F18 -0.00023 0.00066 0.00074
F19 -0.00137 0.00037 0.00219
F20 -0.00010 0.00184 -0.00034
F21 -0.00183 0.00016 -0.00021
F22 -0.00090 -0.00282 0.00251
F23 0.00191 0.00145 0.00428
F24 0.00613 -0.00218 0.00674
F25 -0.00002 -0.00135 -0.00010
F26 -0.00042 -0.00030 -0.00229
F27 -0.00062 0.00212 0.00436
F28 0.01119 0.02526 0.00274
F29 -0.00006 -0.00035 -0.00082
F30 0.00087 -0.00235 0.00138
F31 -0.00024 0.00007 0.00061
F32 0.00019 0.00026 0.00014
F33 0.00070 -0.00264 0.00534
F34 0.00087 0.00205 0.00163
F35 0.00036 0.00400 -0.00382
F36 0.00046 0.00012 -0.00225
F37 0.02195 0.00056 -0.00633
F38 -0.00022 -0.00029 -0.00032
F39 0.00062 -0.00845 -0.00003
F40 -0.00078 -0.00027 0.00058
F41 0.00165 0.00027 0.00191
F42 0.00297 -0.00226 0.00713
F43 0.00143 -0.00014 -0.00045
F44 0.00088 0.00030 0.00080
Ti1 0.00141 0.00318 -0.00118
Ti2 0.07639 0.01458 0.00403
Mn1 0.00048 0.00006 0.00358
Mn2 -0.00015 -0.01766 0.00064
Mn3 0.01612 0.00126 -0.00774
Fe1 0.00053 -0.00011 0.00038
Fe2 -0.00024 -0.00193 0.00089
Zr1 -0.00051 -0.00041 0.00611
Zr2 0.00260 0.00108 -0.00005
Sn1 0.00036 0.00241 -0.00194
Sn2 -0.00009 0.00023 -0.00376
Sn3 -0.00253 -0.00251 -0.00075

F15 moved by -0.00641 -0.01356 0.00001
F1 -0.00116 -0.00033 0.00473
F2 -0.00827 0.00128 0.00038
F3 -0.00019 0.00084 -0.00098
F4 0.00210 -0.00126 -0.00099
F5 0.00041 0.00035 -0.00090
F6 0.00702 0.00382 -0.00241
F7 -0.00002 -0.00008 -0.00014
F8 -0.00271 -0.00051 0.00499
F9 -0.00172 0.00428 0.00996
F10 -0.00033 -0.00104 -0.00174
F11 0.00030 0.00020 0.00118
F12 -0.00013 -0.00117 -0.00181
F13 0.00041 -0.00051 -0.00342
F14 0.00004 0.00131 -0.00032
F15 0.15415 0.03364 0.00257
F16 -0.00062 -0.00033 0.00047
F17 -0.02024 -0.02782 0.00145
F18 -0.00020 0.00033 0.00000
F19 -0.00138 -0.00114 0.00239
F20 0.00028 -0.00002 0.00017
F21 0.00152 0.00040 0.00005
F22 0.00063 -0.00203 0.00186
F23 0.00007 0.00211 0.00461
F24 -0.00341 0.00410 -0.01724
F25 0.00003 0.00061 0.00050
F26 -0.00219 -0.00283 -0.00221
F27 -0.00043 0.00178 0.00323
F28 -0.01006 -0.02543 -0.00491
F29 0.00014 -0.00014 0.00093
F30 0.00178 -0.00062 0.00175
F31 -0.00049 -0.00033 -0.00060
F32 -0.00013 0.00021 0.00002
F33 0.00062 -0.00348 0.00519
F34 -0.00108 0.00091 -0.00002
F35 0.00018 0.00148 -0.00134
F36 -0.00028 0.00028 0.00119
F37 -0.02292 -0.00088 0.00435
F38 -0.00032 -0.00022 -0.00049
F39 0.00041 0.00946 -0.00147
F40 -0.00063 0.00028 -0.00026
F41 0.00176 -0.00065 0.00190
F42 -0.00204 0.00176 -0.00484
F43 -0.00171 0.00016 -0.00024
F44 0.00010 0.00015 0.00109
Ti1 -0.00162 -0.00193 -0.00267
Ti2 -0.07597 -0.01469 -0.00837
Mn1 -0.00241 -0.00139 -0.00177
Mn2 0.00088 0.01905 -0.00375
Mn3 -0.01645 -0.00065 0.00195
Fe1 0.00057 -0.00129 0.00149
Fe2 0.00014 0.00090 0.00169
Zr1 0.00068 -0.00023 -0.00529
Zr2 -0.00026 0.00091 0.00486
Sn1 0.00341 0.00155 -0.00193
Sn2 0.00131 -0.00090 0.00345
Sn3 0.00038 -0.00031 0.00156

F15 moved by 0.00223 0.00245 0.01463
F1 -0.00177 -0.00081 0.00373
F2 -0.01033 -0.00192 -0.00246
F3 -0.00035 0.00051 -0.00105
F4 -0.00003 0.00027 -0.00135
F5 0.00062 0.00051 0.00058
F6 -0.00110 -0.00504 -0.00541
F7 -0.00009 0.00013 0.00018
F8 -0.00196 -0.00111 0.00535
F9 -0.01742 0.00082 0.01179
F10 -0.00023 0.00081 -0.00137
F11 0.00001 0.00016 0.00153
F12 -0.00160 0.00297 0.00686
F13 0.00044 -0.00081 -0.00533
F14 0.00004 -0.00013 0.00058
F15 -0.05480 -0.00950 -0.04859
F16 -0.00009 -0.00048 0.00090
F17 0.00157 0.00594 -0.00652
F18 -0.00014 0.00072 0.00196
F19 -0.00132 -0.00077 0.00255
F20 0.00011 0.00026 0.00029
F21 -0.00016 0.00028 0.00080
F22 -0.00005 -0.00271 0.00262
F23 0.00147 0.00124 0.00452
F24 0.01796 0.00075 0.00176
F25 0.00001 0.00023 0.00073
F26 -0.00055 -0.00141 -0.00263
F27 -0.00030 0.00218 0.00452
F28 0.00513 0.01017 -0.00134
F29 0.00005 -0.00014 0.00177
F30 0.00108 -0.00177 0.00187
F31 -0.00022 0.00077 0.00073
F32 -0.00005 0.00025 0.00035
F33 0.00082 -0.00278 0.00552
F34 0.00042 0.00218 0.00118
F35 0.00026 0.00305 -0.00383
F36 -0.00025 -0.00061 -0.00113
F37 0.01267 -0.00043 -0.00269
F38 -0.00025 -0.00024 0.00086
F39 0.00170 -0.00502 -0.00149
F40 -0.00094 -0.00007 0.00184
F41 0.00166 0.00010 0.00222
F42 0.00951 -0.00139 0.00911
F43 0.00022 0.00025 0.00035
F44 0.00018 0.00018 0.00113
Ti1 0.00016 0.00498 0.00145
Ti2 0.02099 0.00274 0.01885
Mn1 -0.00047 0.00022 -0.00215
Mn2 0.00032 -0.00514 0.00126
Mn3 0.01412 -0.00059 0.00789
Fe1 0.00057 -0.00068 -0.00019
Fe2 -0.00011 -0.00097 -0.00031
Zr1 0.00151 0.00165 -0.00437
Zr2 0.00190 -0.00009 -0.00348
Sn1 0.00102 0.00273 -0.00376
Sn2 -0.00008 -0.00030 -0.00632
Sn3 -0.00187 -0.00222 -0.00201

F15 moved by -0.00223 -0.00245 -0.01463
F1 -0.00141 0.00111 -0.00017
F2 0.00806 -0.00103 -0.00402
F3 -0.00032 0.00065 0.00039
F4 0.00159 -0.00019 -0.00061
F5 0.00019 0.00024 -0.00304
F6 -0.00045 0.00529 0.00002
F7 -0.00021 0.00002 -0.00035
F8 -0.00246 -0.00093 0.00457
F9 0.01760 -0.00142 -0.01187
F10 -0.00020 0.00008 -0.00077
F11 0.00058 0.00011 0.00084
F12 -0.00066 -0.00235 -0.00313
F13 0.00030 -0.00037 -0.00293
F14 -0.00002 0.00183 -0.00058
F15 0.05878 0.00862 0.04590
F16 0.00019 -0.00016 -0.00032
F17 -0.00270 -0.00881 0.00335
F18 -0.00029 0.00028 -0.00122
F19 -0.00142 0.00000 0.00203
F20 0.00007 0.00159 -0.00046
F21 -0.00015 0.00028 -0.00097
F22 -0.00022 -0.00215 0.00175
F23 0.00052 0.00231 0.00436
F24 -0.01460 0.00121 -0.01212
F25 0.00000 -0.00099 -0.00034
F26 -0.00198 -0.00171 -0.00187
F27 -0.00074 0.00172 0.00307
F28 -0.00365 -0.00982 -0.00067
F29 0.00003 -0.00035 -0.00167
F30 0.00156 -0.00122 0.00126
F31 -0.00051 -0.00107 -0.00072
F32 0.00012 0.00023 -0.00019
F33 0.00051 -0.00333 0.00500
F34 -0.00063 0.00079 0.00041
F35 0.00028 0.00242 -0.00139
F36 0.00044 0.00103 0.00009
F37 -0.01394 -0.00003 0.00080
F38 -0.00029 -0.00027 -0.00167
F39 -0.00063 0.00597 0.00002
F40 -0.00047 0.00008 -0.00152
F41 0.00175 -0.00047 0.00159
F42 -0.00901 0.00092 -0.00714
F43 -0.00051 -0.00025 -0.00105
F44 0.00081 0.00027 0.00076
Ti1 -0.00034 -0.00371 -0.00530
Ti2 -0.02455 -0.00159 -0.02366
Mn1 -0.00144 -0.00152 0.00397
Mn2 0.00038 0.00653 -0.00436
Mn3 -0.01336 0.00088 -0.01348
Fe1 0.00054 -0.00072 0.00205
Fe2 0.00002 -0.00006 0.00285
Zr1 -0.00137 -0.00233 0.00525
Zr2 0.00045 0.00206 0.00826
Sn1 0.00273 0.00124 -0.00008
Sn2 0.00131 -0.00037 0.00608
Sn3 -0.00029 -0.00062 0.00285

F16 moved by 0.01500 0.00001 0.00001
F1 -0.00149 -0.00002 0.00169
F2 -0.00122 -0.00150 -0.00309
F3 -0.00082 0.00200 0.00167
F4 0.00014 -0.00011 -0.00118
F5 0.01978 0.00883 0.01759
F6 -0.00087 0.00183 -0.00321
F7 -0.00323 -0.00065 -0.00014
F8 -0.00235 0.00043 0.00524
F9 0.00093 0.00329 -0.01455
F10 0.00011 -0.00061 -0.00190
F11 -0.00422 0.00059 0.00137
F12 -0.00109 0.00020 -0.00131
F13 0.00024 -0.00043 -0.00439
F14 0.01799 0.02622 0.01262
F15 0.00350 -0.00062 -0.00190
F16 -0.15771 0.02296 -0.00446
F17 -0.00010 -0.00202 -0.00253
F18 0.02149 -0.00231 -0.01587
F19 -0.00089 -0.00238 0.00339
F20 0.01366 -0.01404 -0.00268
F21 0.01687 0.00004 0.00284
F22 -0.00055 -0.00239 0.00208
F23 0.00093 0.00206 0.00400
F24 0.00138 0.00122 -0.00723
F25 -0.00005 0.00821 0.00033
F26 -0.00103 -0.00153 -0.00223
F27 0.00331 0.00186 0.00375
F28 0.00077 -0.00009 -0.00094
F29 0.00026 -0.00174 0.00108
F30 0.00168 -0.00422 0.00047
F31 -0.00005 -0.00369 0.00106
F32 0.00270 0.00037 -0.00001
F33 0.00428 -0.00329 0.00394
F34 -0.00006 0.00139 0.00044
F35 0.00034 0.00266 -0.00317
F36 -0.00199 -0.00567 -0.01702
F37 -0.00199 0.00003 -0.00167
F38 -0.00040 0.00117 -0.00116
F39 0.00025 0.00071 -0.00053
F40 0.00576 -0.01525 -0.01321
F41 0.00135 0.00156 0.00052
F42 0.00053 -0.00143 0.00612
F43 -0.02469 -0.00106 0.00185
F44 0.00116 0.00030 0.00079
Ti1 0.00096 -0.00076 -0.00267
Ti2 -0.00165 0.00014 0.00616
Mn1 -0.00237 0.00310 0.00029
Mn2 -0.00014 0.00202 0.00001
Mn3 0.00112 0.00040 -0.00530
Fe1 0.00388 -0.01621 0.00157
Fe2 -0.00052 0.01186 0.00163
Zr1 0.02341 -0.00335 0.00275
Zr2 0.00068 0.00395 0.02132
Sn1 0.00199 -0.00110 0.00014
Sn2 0.06152 -0.02106 0.01463
Sn3 -0.00347 -0.00200 -0.00916

F16 moved by -0.01500 -0.00001 -0.00001
F1 -0.00168 0.00035 0.00187
F2 -0.00092 -0.00144 -0.00348
F3 0.00015 -0.00083 -0.00235
F4 0.00143 0.00019 -0.00079
F5 -0.01957 -0.00844 -0.02061
F6 -0.00061 -0.00172 -0.00217
F7 0.00296 0.00073 -0.00006
F8 -0.00206 -0.00249 0.00469
F9 -0.00118 -0.00390 0.01506
F10 -0.00054 0.00151 -0.00025
F11 0.00485 -0.00030 0.00107
F12 -0.00116 0.00034 0.00495
F13 0.00050 -0.00075 -0.00384
F14 -0.01762 -0.02403 -0.01226
F15 -0.00018 -0.00035 -0.00110
F16 0.15446 -0.01919 0.00055
F17 -0.00093 -0.00071 -0.00060
F18 -0.02120 0.00329 0.01610
F19 -0.00183 0.00162 0.00119
F20 -0.01396 0.01634 0.00261
F21 -0.01734 0.00051 -0.00303
F22 0.00028 -0.00247 0.00229
F23 0.00106 0.00149 0.00489
F24 0.00142 0.00077 -0.00329
F25 0.00009 -0.00907 0.00004
F26 -0.00151 -0.00160 -0.00226
F27 -0.00439 0.00202 0.00383
F28 0.00075 0.00036 -0.00113
F29 -0.00017 0.00126 -0.00100
F30 0.00096 0.00123 0.00267
F31 -0.00071 0.00343 -0.00106
F32 -0.00264 0.00014 0.00017
F33 -0.00296 -0.00282 0.00655
F34 -0.00015 0.00158 0.00117
F35 0.00019 0.00282 -0.00204
F36 0.00251 0.00623 0.01607
F37 0.00098 -0.00050 -0.00031
F38 -0.00015 -0.00170 0.00035
F39 0.00079 0.00032 -0.00095
F40 -0.00732 0.01507 0.01342
F41 0.00204 -0.00193 0.00330
F42 0.00031 0.00089 -0.00379
F43 0.02458 0.00163 -0.00305
F44 -0.00017 0.00015 0.00110
Ti1 -0.00114 0.00206 -0.00118
Ti2 -0.00070 0.00115 -0.01063
Mn1 0.00044 -0.00440 0.00152
Mn2 0.00084 -0.00066 -0.00311
Mn3 -0.00087 -0.00015 -0.00045
Fe1 -0.00269 0.01485 0.00036
Fe2 0.00033 -0.01303 0.00094
Zr1 -0.02695 0.00128 -0.00002
Zr2 0.00187 -0.00197 -0.01656
Sn1 0.00180 0.00510 -0.00403
Sn2 -0.05348 0.01654 -0.01154
Sn3 0.00119 -0.00085 0.01006

F16 moved by 0.00641 0.01356 -0.00001
F1 -0.00159 0.00021 0.00146
F2 -0.00110 -0.00145 -0.00343
F3 -0.00030 0.00189 0.00164
F4 0.00041 0.00005 -0.00092
F5 0.01471 0.00321 0.01109
F6 -0.00076 0.00139 -0.00304
F7 -0.00242 0.00484 0.00184
F8 -0.00223 0.00043 0.00506
F9 0.00057 0.00141 -0.00838
F10 -0.00028 0.00041 -0.00070
F11 -0.00122 -0.00029 0.00181
F12 -0.00096 0.00030 0.00109
F13 0.00033 -0.00052 -0.00436
F14 0.01959 0.01628 0.01239
F15 0.00255 -0.00058 -0.00183
F16 -0.04677 -0.09825 0.03769
F17 -0.00040 -0.00215 -0.00181
F18 0.01088 -0.00428 -0.00676
F19 -0.00175 -0.00110 0.00210
F20 -0.00056 -0.00508 0.00128
F21 0.00962 -0.00044 0.00173
F22 -0.00059 -0.00216 0.00188
F23 0.00100 0.00205 0.00397
F24 0.00137 0.00118 -0.00648
F25 0.00134 0.00629 0.00046
F26 -0.00093 -0.00148 -0.00219
F27 0.00074 0.00189 0.00415
F28 0.00061 0.00058 -0.00124
F29 -0.00036 0.00004 -0.00003
F30 0.00133 -0.00122 0.00179
F31 -0.00146 0.00169 0.00025
F32 0.00168 0.00183 0.00008
F33 0.00202 -0.00355 0.00477
F34 -0.00012 0.00134 0.00062
F35 0.00029 0.00268 -0.00287
F36 -0.00542 -0.00710 -0.00175
F37 -0.00100 -0.00040 -0.00160
F38 0.00050 0.00154 -0.00184
F39 0.00045 0.00020 -0.00057
F40 -0.01068 0.00496 0.00619
F41 0.00224 -0.00012 0.00058
F42 -0.00026 -0.00176 0.00211
F43 -0.00708 0.02950 -0.03345
F44 0.00103 0.00040 0.00075
Ti1 0.00011 -0.00035 -0.00282
Ti2 -0.00161 0.00109 0.00294
Mn1 -0.00055 -0.00150 0.00182
Mn2 0.00030 0.00074 -0.00119
Mn3 0.00068 0.00067 -0.00270
Fe1 -0.00205 -0.01604 -0.00031
Fe2 0.00357 -0.00217 0.00012
Zr1 0.02077 0.02734 -0.01140
Zr2 0.00121 0.00722 0.00635
Sn1 0.00086 -0.00112 0.00138
Sn2 -0.00696 0.02948 -0.01331
Sn3 -0.00136 -0.00009 -0.00455

F16 moved by -0.00641 -0.01356 0.00001
F1 -0.00159 0.00012 0.00209
F2 -0.00105 -0.00148 -0.00315
F3 -0.00037 -0.00073 -0.00231
F4 0.00116 0.00003 -0.00105
F5 -0.01431 -0.00250 -0.01386
F6 -0.00072 -0.00125 -0.00234
F7 0.00209 -0.00455 -0.00195
F8 -0.00219 -0.00246 0.00486
F9 -0.00081 -0.00200 0.00865
F10 -0.00015 0.00048 -0.00146
F11 0.00184 0.00056 0.00058
F12 -0.00129 0.00023 0.00257
F13 0.00041 -0.00066 -0.00388
F14 -0.01906 -0.01446 -0.01200
F15 0.00078 -0.00039 -0.00117
F16 0.04840 0.09828 -0.03937
F17 -0.00063 -0.00059 -0.00133
F18 -0.01125 0.00520 0.00750
F19 -0.00100 0.00033 0.00247
F20 0.00076 0.00697 -0.00147
F21 -0.01006 0.00099 -0.00193
F22 0.00031 -0.00270 0.00249
F23 0.00099 0.00150 0.00491
F24 0.00143 0.00082 -0.00406
F25 -0.00133 -0.00706 -0.00007
F26 -0.00161 -0.00165 -0.00230
F27 -0.00181 0.00201 0.00344
F28 0.00092 -0.00031 -0.00082
F29 0.00043 -0.00052 0.00011
F30 0.00132 -0.00175 0.00135
F31 0.00072 -0.00193 -0.00026
F32 -0.00160 -0.00135 0.00007
F33 -0.00072 -0.00256 0.00576
F34 -0.00009 0.00163 0.00099
F35 0.00025 0.00280 -0.00233
F36 0.00578 0.00754 0.00055
F37 -0.00003 -0.00007 -0.00038
F38 -0.00102 -0.00202 0.00100
F39 0.00060 0.00082 -0.00092
F40 0.00937 -0.00494 -0.00587
F41 0.00118 -0.00028 0.00322
F42 0.00111 0.00124 0.00016
F43 0.00721 -0.03020 0.03384
F44 -0.00004 0.00006 0.00114
Ti1 -0.00029 0.00166 -0.00104
Ti2 -0.00072 0.00018 -0.00732
Mn1 -0.00135 0.00017 0.00001
Mn2 0.00040 0.00063 -0.00190
Mn3 -0.00045 -0.00042 -0.00303
Fe1 0.00312 0.01461 0.00216
Fe2 -0.00365 0.00110 0.00245
Zr1 -0.02282 -0.02852 0.01359
Zr2 0.00120 -0.00522 -0.00171
Sn1 0.00289 0.00508 -0.00520
Sn2 0.00813 -0.02980 0.01295
Sn3 -0.00083 -0.00274 0.00542

F16 moved by 0.00223 0.00245 0.01463
F1 -0.00160 0.00009 0.00245
F2 -0.00117 -0.00144 -0.00165
F3 -0.00059 0.00087 0.00108
F4 0.00102 0.00017 -0.00045
F5 0.01523 0.00568 0.00211
F6 -0.00079 -0.00023 -0.00213
F7 -0.00116 0.00124 -0.00095
F8 -0.00212 0.00048 0.00542
F9 -0.00064 -0.00055 0.00162
F10 -0.00023 0.00081 -0.00081
F11 0.00105 0.00205 0.00618
F12 -0.00131 0.00044 0.00400
F13 0.00029 -0.00068 -0.00199
F14 0.01433 0.01451 0.00377
F15 0.00158 -0.00053 -0.00092
F16 -0.02232 0.02682 -0.11002
F17 -0.00083 -0.00129 -0.00050
F18 -0.00733 0.00065 -0.00198
F19 -0.00065 -0.00226 0.00324
F20 0.00070 0.00169 -0.00369
F21 -0.00334 0.00020 -0.00189
F22 -0.00017 -0.00264 0.00241
F23 0.00098 0.00160 0.00555
F24 0.00151 0.00099 -0.00315
F25 -0.00069 -0.00110 -0.00136
F26 -0.00131 -0.00155 -0.00179
F27 -0.00040 0.00247 0.00443
F28 0.00086 -0.00042 -0.00050
F29 0.00021 -0.00021 -0.00161
F30 0.00138 -0.00099 0.00195
F31 0.00003 -0.00095 -0.00142
F32 0.00118 0.00035 -0.00101
F33 0.00080 -0.00334 0.00583
F34 0.00015 0.00164 0.00234
F35 0.00033 0.00280 -0.00143
F36 -0.01494 0.00260 0.01997
F37 -0.00082 -0.00038 0.00000
F38 -0.00067 -0.00081 -0.00301
F39 0.00059 0.00113 -0.00003
F40 -0.01023 0.01066 0.00085
F41 0.00076 -0.00193 0.00301
F42 0.00116 -0.00084 0.00486
F43 -0.00554 -0.02933 0.01200
F44 0.00055 0.00015 0.00099
Ti1 -0.00022 0.00032 -0.00654
Ti2 -0.00018 0.00141 -0.00775
Mn1 -0.00160 0.00116 -0.00006
Mn2 0.00044 0.00038 -0.00430
Mn3 0.00002 0.00045 -0.00781
Fe1 0.00205 -0.00520 0.00558
Fe2 -0.00053 0.00017 0.00557
Zr1 -0.00774 -0.00888 0.03932
Zr2 0.00745 -0.00092 -0.00483
Sn1 0.00260 0.00352 -0.00321
Sn2 0.03708 -0.01838 0.03873
Sn3 -0.00525 -0.00275 -0.00659

F16 moved by -0.00223 -0.00245 -0.01463
F1 -0.00158 0.00024 0.00109
F2 -0.00097 -0.00149 -0.00494
F3 -0.00008 0.00029 -0.00177
F4 0.00054 -0.00009 -0.00152
F5 -0.01477 -0.00506 -0.00459
F6 -0.00069 0.00039 -0.00326
F7 0.00086 -0.00107 0.00078
F8 -0.00231 -0.00254 0.00450
F9 0.00040 0.00002 -0.00158
F10 -0.00020 0.00009 -0.00137
F11 -0.00049 -0.00187 -0.00402
F12 -0.00094 0.00008 -0.00036
F13 0.00045 -0.00050 -0.00628
F14 -0.01394 -0.01257 -0.00371
F15 0.00177 -0.00044 -0.00209
F16 0.02206 -0.02600 0.11003
F17 -0.00021 -0.00147 -0.00264
F18 0.00692 0.00037 0.00282
F19 -0.00212 0.00152 0.00131
F20 -0.00045 0.00008 0.00352
F21 0.00305 0.00036 0.00174
F22 -0.00010 -0.00221 0.00195
F23 0.00101 0.00195 0.00332
F24 0.00129 0.00100 -0.00742
F25 0.00071 0.00039 0.00177
F26 -0.00123 -0.00157 -0.00271
F27 -0.00065 0.00143 0.00317
F28 0.00066 0.00069 -0.00156
F29 -0.00014 -0.00028 0.00173
F30 0.00127 -0.00199 0.00119
F31 -0.00077 0.00068 0.00144
F32 -0.00110 0.00013 0.00116
F33 0.00051 -0.00278 0.00470
F34 -0.00037 0.00132 -0.00074
F35 0.00021 0.00268 -0.00378
F36 0.01460 -0.00207 -0.02028
F37 -0.00023 -0.00009 -0.00198
F38 0.00014 0.00030 0.00223
F39 0.00046 -0.00010 -0.00146
F40 0.00890 -0.01079 -0.00041
F41 0.00268 0.00158 0.00077
F42 -0.00030 0.00030 -0.00254
F43 0.00512 0.02881 -0.01274
F44 0.00044 0.00031 0.00090
Ti1 0.00003 0.00096 0.00274
Ti2 -0.00214 -0.00010 0.00346
Mn1 -0.00031 -0.00251 0.00187
Mn2 0.00026 0.00099 0.00123
Mn3 0.00022 -0.00020 0.00208
Fe1 -0.00091 0.00378 -0.00372
Fe2 0.00042 -0.00117 -0.00302
Zr1 0.00735 0.00795 -0.03843
Zr2 -0.00522 0.00295 0.00959
Sn1 0.00115 0.00042 -0.00064
Sn2 -0.03447 0.01690 -0.03915
Sn3 0.00318 -0.00007 0.00745

F17 moved by 0.01500 0.00001 0.00001
F1 -0.00164 0.00019 0.00164
F2 -0.00022 -0.00151 -0.00340
F3 0.00017 0.00046 -0.00021
F4 0.00674 0.00375 -0.00085
F5 0.00034 0.00040 -0.00137
F6 0.00080 -0.00219 -0.00274
F7 -0.00021 0.00018 -0.00012
F8 -0.00213 -0.00151 0.00512
F9 -0.00231 0.00094 0.00096
F10 -0.00154 -0.00063 0.00007
F11 0.00143 0.00011 0.00135
F12 -0.00010 0.00015 -0.00232
F13 0.00083 -0.00061 -0.00433
F14 0.00024 0.00083 0.00011
F15 0.01079 0.01721 -0.00369
F16 0.00046 -0.00039 -0.00008
F17 -0.04425 0.00249 0.00334
F18 -0.00025 0.00035 0.00013
F19 -0.00139 0.00015 0.00236
F20 -0.00024 0.00136 -0.00018
F21 -0.00055 0.00039 0.00011
F22 -0.00026 -0.00248 0.00224
F23 0.00104 0.00159 0.00453
F24 -0.00087 -0.00003 -0.00412
F25 -0.00003 -0.00080 0.00025
F26 0.00672 -0.00648 -0.00282
F27 -0.00114 0.00198 0.00391
F28 0.00089 -0.00008 -0.00097
F29 0.00001 -0.00022 0.00009
F30 0.00129 -0.00114 0.00152
F31 -0.00034 -0.00023 0.00007
F32 0.00013 0.00018 0.00017
F33 -0.00015 -0.00294 0.00530
F34 0.00126 0.00190 0.00496
F35 -0.00132 0.00322 -0.00264
F36 0.00094 -0.00211 -0.00875
F37 0.00844 -0.01380 -0.00142
F38 -0.00025 -0.00032 -0.00032
F39 0.00198 0.00053 -0.00078
F40 -0.00053 0.00008 -0.00011
F41 0.00174 -0.00052 0.00185
F42 0.00113 -0.00020 0.00138
F43 0.00020 -0.00019 -0.00051
F44 0.00058 0.00022 0.00095
Ti1 -0.00923 0.00175 -0.00218
Ti2 0.01943 -0.00527 -0.00017
Mn1 -0.00071 -0.00111 0.00107
Mn2 0.00573 0.00239 -0.00037
Mn3 -0.00900 -0.00001 -0.00308
Fe1 0.00016 -0.00045 0.00068
Fe2 0.00041 -0.00070 0.00052
Zr1 0.00285 0.00145 0.00159
Zr2 0.00127 0.00104 0.00510
Sn1 0.00183 0.00262 -0.00208
Sn2 -0.00041 -0.00032 -0.00028
Sn3 -0.00079 -0.00175 -0.00165

F17 moved by -0.01500 -0.00001 -0.00001
F1 -0.00153 0.00014 0.00191
F2 -0.00193 -0.00142 -0.00317
F3 -0.00084 0.00071 -0.00047
F4 -0.00514 -0.00353 -0.00112
F5 0.00047 0.00035 -0.00109
F6 -0.00228 0.00264 -0.00263
F7 -0.00009 -0.00003 -0.00005
F8 -0.00230 -0.00054 0.00481
F9 0.00207 -0.00145 -0.00071
F10 0.00112 0.00150 -0.00222
F11 -0.00084 0.00016 0.00102
F12 -0.00217 0.00037 0.00602
F13 -0.00009 -0.00056 -0.00392
F14 -0.00023 0.00084 -0.00011
F15 -0.00762 -0.01867 0.00074
F16 -0.00036 -0.00025 0.00066
F17 0.04342 -0.00587 -0.00626
F18 -0.00017 0.00065 0.00061
F19 -0.00136 -0.00091 0.00221
F20 0.00042 0.00048 0.00000
F21 0.00024 0.00016 -0.00027
F22 -0.00001 -0.00237 0.00212
F23 0.00094 0.00197 0.00435
F24 0.00365 0.00207 -0.00654
F25 0.00004 0.00005 0.00014
F26 -0.00932 0.00353 -0.00167
F27 0.00009 0.00191 0.00368
F28 0.00063 0.00043 -0.00109
F29 0.00007 -0.00027 0.00000
F30 0.00136 -0.00185 0.00161
F31 -0.00040 -0.00005 -0.00007
F32 -0.00006 0.00029 -0.00002
F33 0.00147 -0.00317 0.00522
F34 -0.00144 0.00107 -0.00327
F35 0.00185 0.00223 -0.00258
F36 -0.00075 0.00249 0.00757
F37 -0.00932 0.01293 -0.00058
F38 -0.00028 -0.00020 -0.00049
F39 -0.00094 0.00053 -0.00071
F40 -0.00088 -0.00008 0.00044
F41 0.00167 0.00015 0.00196
F42 -0.00027 -0.00033 0.00092
F43 -0.00048 0.00020 -0.00019
F44 0.00041 0.00023 0.00094
Ti1 0.00908 -0.00062 -0.00168
Ti2 -0.02194 0.00825 -0.00443
Mn1 -0.00122 -0.00020 0.00076
Mn2 -0.00506 -0.00179 -0.00270
Mn3 0.00924 0.00026 -0.00268
Fe1 0.00095 -0.00095 0.00120
Fe2 -0.00051 -0.00034 0.00205
Zr1 -0.00269 -0.00209 -0.00073
Zr2 0.00107 0.00095 -0.00033
Sn1 0.00194 0.00134 -0.00176
Sn2 0.00164 -0.00034 -0.00002
Sn3 -0.00135 -0.00107 0.00248

F17 moved by 0.00641 0.01356 -0.00001
F1 -0.00100 0.00112 0.00081
F2 -0.00047 -0.00168 -0.00423
F3 -0.00009 0.00231 -0.00237
F4 0.03588 0.00873 -0.00227
F5 0.00055 0.00020 -0.00051
F6 -0.00011 0.04593 -0.00032
F7 0.00122 0.00024 -0.00084
F8 -0.00243 -0.00148 0.00449
F9 -0.00250 0.00471 0.02081
F10 -0.00071 0.00715 -0.01672
F11 0.00076 -0.00009 0.00140
F12 -0.00094 -0.00206 0.00161
F13 0.00030 0.00085 -0.00206
F14 -0.00004 -0.00056 -0.00004
F15 0.03847 0.01800 -0.00253
F16 -0.00038 -0.00085 0.00040
F17 -0.01580 -0.24506 0.02298
F18 -0.00025 0.00026 0.00084
F19 -0.00118 0.00038 0.00244
F20 0.00039 -0.00167 -0.00071
F21 0.00094 0.00002 0.00119
F22 0.00061 -0.00152 0.00116
F23 -0.00067 0.00400 0.00382
F24 -0.00175 0.00458 -0.02855
F25 -0.00010 0.00160 0.00106
F26 -0.03261 0.00368 -0.00187
F27 -0.00054 0.00064 0.00304
F28 0.00078 0.00552 0.00033
F29 0.00013 -0.00021 -0.00158
F30 0.00156 -0.00096 0.00098
F31 -0.00014 0.00273 -0.00029
F32 -0.00143 0.00054 -0.00086
F33 0.00039 -0.00452 0.00704
F34 0.00065 -0.00115 0.00379
F35 0.00039 0.01347 0.00929
F36 -0.00038 -0.00574 -0.00461
F37 -0.02592 0.00155 0.00182
F38 -0.00038 -0.00011 -0.00114
F39 0.00122 -0.00741 -0.00027
F40 -0.00075 0.00003 0.00007
F41 0.00157 0.00024 0.00204
F42 0.00087 -0.00062 0.00400
F43 -0.00086 -0.00003 0.00052
F44 0.00047 0.00062 0.00092
Ti1 -0.00283 -0.01703 -0.00610
Ti2 0.00245 0.13976 -0.02036
Mn1 -0.00288 -0.00345 0.00324
Mn2 0.00345 0.01809 0.00061
Mn3 -0.00451 0.00052 -0.00574
Fe1 0.00080 -0.00203 0.00277
Fe2 -0.00142 -0.00233 0.01069
Zr1 0.00434 0.00792 -0.00883
Zr2 0.00121 0.00422 0.00249
Sn1 0.00449 -0.00173 0.00008
Sn2 0.00037 -0.00026 -0.00266
Sn3 -0.00126 0.00291 -0.00143

F17 moved by -0.00641 -0.01356 0.00001
F1 -0.00218 -0.00079 0.00276
F2 -0.00169 -0.00124 -0.00234
F3 -0.00055 -0.00115 0.00158
F4 -0.03356 -0.00849 0.00021
F5 0.00026 0.00055 -0.00192
F6 -0.00143 -0.04622 -0.00510
F7 -0.00151 -0.00009 0.00067
F8 -0.00200 -0.00053 0.00544
F9 0.00227 -0.00525 -0.02089
F10 0.00021 -0.00627 0.01419
F11 -0.00017 0.00036 0.00096
F12 -0.00126 0.00258 0.00187
F13 0.00045 -0.00205 -0.00611
F14 0.00006 0.00220 0.00004
F15 -0.03610 -0.01950 -0.00042
F16 0.00045 0.00021 0.00021
F17 0.01372 0.25417 -0.02854
F18 -0.00018 0.00073 -0.00009
F19 -0.00157 -0.00118 0.00214
F20 -0.00020 0.00345 0.00056
F21 -0.00123 0.00055 -0.00134
F22 -0.00088 -0.00333 0.00321
F23 0.00266 -0.00043 0.00507
F24 0.00461 -0.00242 0.01841
F25 0.00011 -0.00230 -0.00066
F26 0.02969 -0.00688 -0.00266
F27 -0.00051 0.00327 0.00456
F28 0.00070 -0.00555 -0.00239
F29 -0.00005 -0.00027 0.00171
F30 0.00108 -0.00199 0.00216
F31 -0.00060 -0.00298 0.00029
F32 0.00149 -0.00007 0.00101
F33 0.00093 -0.00163 0.00351
F34 -0.00089 0.00409 -0.00226
F35 0.00014 -0.00788 -0.01391
F36 0.00049 0.00624 0.00385
F37 0.02500 -0.00173 -0.00385
F38 -0.00016 -0.00040 0.00034
F39 -0.00016 0.00829 -0.00124
F40 -0.00066 -0.00002 0.00025
F41 0.00185 -0.00064 0.00178
F42 -0.00001 0.00010 -0.00172
F43 0.00056 0.00007 -0.00121
F44 0.00051 -0.00016 0.00098
Ti1 0.00242 0.01858 0.00228
Ti2 -0.00282 -0.15447 0.01833
Mn1 0.00097 0.00212 -0.00149
Mn2 -0.00285 -0.01188 -0.00396
Mn3 0.00485 -0.00034 0.00005
Fe1 0.00031 0.00065 -0.00086
Fe2 0.00131 0.00134 -0.00807
Zr1 -0.00425 -0.00879 0.00948
Zr2 0.00115 -0.00223 0.00239
Sn1 -0.00073 0.00568 -0.00400
Sn2 0.00086 -0.00044 0.00233
Sn3 -0.00090 -0.00571 0.00228

F17 moved by 0.00223 0.00245 0.01463
F1 -0.00158 0.00026 0.00218
F2 -0.00083 -0.00161 -0.00411
F3 -0.00015 0.00087 -0.00186
F4 0.00530 0.00094 -0.00235
F5 0.00069 0.00051 0.00112
F6 -0.00052 0.00092 -0.00225
F7 -0.00038 -0.00009 0.00015
F8 -0.00207 -0.00158 0.00535
F9 -0.00133 0.00735 0.00380
F10 -0.00059 -0.00528 0.00033
F11 0.00065 0.00013 0.00186
F12 -0.00302 0.00021 0.00597
F13 0.00048 -0.00047 -0.00467
F14 0.00002 0.00060 0.00026
F15 0.00476 0.00297 -0.00588
F16 -0.00093 -0.00024 0.00146
F17 -0.00177 -0.02131 -0.04639
F18 -0.00021 0.00071 0.00192
F19 -0.00129 -0.00003 0.00264
F20 0.00034 -0.00011 0.00075
F21 0.00118 0.00042 0.00064
F22 -0.00017 -0.00249 0.00243
F23 0.00096 0.00189 0.00454
F24 0.00155 -0.00992 -0.00534
F25 0.00002 0.00090 0.00077
F26 -0.00492 -0.00155 -0.00345
F27 -0.00053 0.00176 0.00442
F28 0.00075 0.00010 -0.00169
F29 0.00004 -0.00022 0.00155
F30 0.00125 -0.00177 0.00172
F31 -0.00037 -0.00014 0.00031
F32 0.00019 0.00019 0.00034
F33 0.00045 -0.00293 0.00592
F34 0.00229 0.00159 0.00552
F35 0.00032 0.01328 0.00032
F36 -0.00495 0.00326 0.01078
F37 -0.00231 -0.00027 -0.00375
F38 -0.00029 -0.00021 0.00077
F39 0.00079 -0.00077 -0.00127
F40 -0.00094 -0.00006 0.00156
F41 0.00163 0.00018 0.00225
F42 0.00060 -0.00011 0.00020
F43 -0.00111 0.00047 0.00003
F44 0.00043 0.00028 0.00116
Ti1 -0.00127 0.00035 0.00096
Ti2 0.00339 0.00931 0.01954
Mn1 -0.00091 -0.00083 -0.00075
Mn2 0.00237 0.00518 0.01273
Mn3 -0.00128 0.00011 -0.00048
Fe1 0.00062 -0.00096 0.00052
Fe2 0.00018 0.00066 -0.00100
Zr1 -0.00052 -0.00345 -0.00872
Zr2 0.00186 0.00110 -0.00275
Sn1 0.00190 0.00192 -0.00357
Sn2 0.00095 -0.00068 -0.00229
Sn3 -0.00173 -0.00138 -0.00438

F17 moved by -0.00223 -0.00245 -0.01463
F1 -0.00160 0.00007 0.00136
F2 -0.00131 -0.00132 -0.00248
F3 -0.00052 0.00030 0.00121
F4 -0.00381 -0.00087 0.00039
F5 0.00011 0.00024 -0.00359
F6 -0.00096 -0.00053 -0.00313
F7 0.00009 0.00025 -0.00031
F8 -0.00235 -0.00047 0.00458
F9 0.00111 -0.00816 -0.00372
F10 0.00016 0.00630 -0.00259
F11 -0.00006 0.00014 0.00051
F12 0.00071 0.00031 -0.00226
F13 0.00026 -0.00070 -0.00361
F14 0.00000 0.00108 -0.00026
F15 -0.00128 -0.00385 0.00292
F16 0.00104 -0.00041 -0.00089
F17 0.00049 0.01702 0.04351
F18 -0.00021 0.00030 -0.00118
F19 -0.00145 -0.00073 0.00193
F20 -0.00016 0.00196 -0.00092
F21 -0.00151 0.00013 -0.00080
F22 -0.00010 -0.00237 0.00193
F23 0.00102 0.00166 0.00433
F24 0.00126 0.01167 -0.00515
F25 -0.00001 -0.00166 -0.00038
F26 0.00248 -0.00159 -0.00105
F27 -0.00052 0.00214 0.00317
F28 0.00077 0.00027 -0.00038
F29 0.00004 -0.00027 -0.00147
F30 0.00140 -0.00122 0.00140
F31 -0.00036 -0.00013 -0.00031
F32 -0.00013 0.00028 -0.00019
F33 0.00087 -0.00318 0.00460
F34 -0.00240 0.00138 -0.00380
F35 0.00022 -0.00747 -0.00539
F36 0.00538 -0.00291 -0.01216
F37 0.00115 -0.00012 0.00179
F38 -0.00025 -0.00030 -0.00158
F39 0.00026 0.00182 -0.00022
F40 -0.00047 0.00006 -0.00124
F41 0.00178 -0.00054 0.00156
F42 0.00025 -0.00042 0.00213
F43 0.00085 -0.00047 -0.00072
F44 0.00056 0.00017 0.00072
Ti1 0.00109 0.00084 -0.00481
Ti2 -0.00581 -0.00623 -0.02411
Mn1 -0.00101 -0.00049 0.00259
Mn2 -0.00169 -0.00436 -0.01581
Mn3 0.00152 0.00013 -0.00529
Fe1 0.00048 -0.00044 0.00133
Fe2 -0.00029 -0.00171 0.00358
Zr1 0.00067 0.00282 0.00966
Zr2 0.00049 0.00089 0.00753
Sn1 0.00186 0.00205 -0.00026
Sn2 0.00027 0.00002 0.00197
Sn3 -0.00042 -0.00145 0.00520

F18 moved by 0.01500 0.00001 0.00001
F1 -0.00152 0.00031 0.00179
F2 -0.00098 -0.00144 -0.00321
F3 -0.00028 0.00035 -0.00054
F4 0.00104 0.00004 -0.00100
F5 0.00429 -0.00034 -0.00023
F6 -0.00071 -0.00017 -0.00268
F7 0.00019 -0.00018 -0.00014
F8 -0.00171 -0.00161 0.00493
F9 0.00061 -0.00038 0.00052
F10 -0.00019 0.00053 -0.00121
F11 0.00263 0.00029 0.00210
F12 -0.00036 -0.00176 0.00686
F13 0.00057 -0.00063 -0.00386
F14 -0.00281 -0.00328 -0.00438
F15 0.00153 -0.00043 -0.00141
F16 0.02103 0.00181 -0.01045
F17 -0.00056 -0.00140 -0.00156
F18 -0.09581 -0.05501 0.01155
F19 -0.00063 0.00081 0.00223
F20 0.00221 0.00145 0.00077
F21 0.01069 -0.00614 0.01916
F22 0.00032 -0.00277 0.00215
F23 0.00084 0.00140 0.00471
F24 0.00130 0.00092 -0.00550
F25 0.00060 -0.00112 0.00039
F26 -0.00144 -0.00161 -0.00218
F27 -0.00058 -0.00181 -0.00055
F28 0.00072 0.00028 -0.00106
F29 -0.00003 0.00051 0.00020
F30 0.00111 0.00028 0.00205
F31 -0.00134 0.00010 -0.00064
F32 -0.00009 0.00072 0.00020
F33 0.00751 -0.00364 -0.01358
F34 0.00068 0.00121 0.00010
F35 0.00011 0.00278 -0.00306
F36 0.00105 0.00024 -0.00099
F37 -0.00034 -0.00025 -0.00104
F38 -0.00069 -0.00104 -0.00046
F39 0.00059 0.00056 -0.00074
F40 0.00771 0.03246 0.00242
F41 0.00282 -0.00770 0.01245
F42 -0.00029 -0.00033 0.00119
F43 0.00096 0.00064 -0.00157
F44 0.00057 0.00087 0.00058
Ti1 -0.00046 0.00087 -0.00208
Ti2 -0.00118 0.00073 -0.00240
Mn1 -0.00175 -0.00325 0.00088
Mn2 0.00055 0.00070 -0.00125
Mn3 0.00011 0.00001 -0.00296
Fe1 0.00115 0.00097 0.00032
Fe2 -0.00084 -0.00259 0.00135
Zr1 -0.01426 -0.00176 0.00063
Zr2 0.02658 0.02411 0.02086
Sn1 0.00394 0.00425 -0.00117
Sn2 0.03531 0.01958 -0.03229
Sn3 -0.01051 0.00083 0.00365

F18 moved by -0.01500 -0.00001 -0.00001
F1 -0.00166 0.00002 0.00175
F2 -0.00116 -0.00149 -0.00337
F3 -0.00038 0.00081 -0.00014
F4 0.00053 0.00005 -0.00096
F5 -0.00338 0.00105 -0.00224
F6 -0.00077 0.00031 -0.00270
F7 -0.00048 0.00033 -0.00002
F8 -0.00272 -0.00044 0.00500
F9 -0.00086 -0.00018 -0.00033
F10 -0.00025 0.00037 -0.00094
F11 -0.00200 -0.00003 0.00026
F12 -0.00196 0.00227 -0.00312
F13 0.00017 -0.00055 -0.00438
F14 0.00290 0.00488 0.00430
F15 0.00181 -0.00053 -0.00159
F16 -0.02165 -0.00249 0.01141
F17 -0.00048 -0.00135 -0.00158
F18 0.09493 0.05730 -0.01180
F19 -0.00211 -0.00157 0.00234
F20 -0.00200 0.00042 -0.00092
F21 -0.01102 0.00656 -0.01900
F22 -0.00058 -0.00209 0.00222
F23 0.00115 0.00216 0.00417
F24 0.00150 0.00108 -0.00505
F25 -0.00059 0.00035 0.00000
F26 -0.00110 -0.00151 -0.00232
F27 -0.00050 0.00566 0.00809
F28 0.00081 -0.00001 -0.00100
F29 0.00011 -0.00100 -0.00011
F30 0.00154 -0.00321 0.00109
F31 0.00060 -0.00036 0.00065
F32 0.00015 -0.00024 -0.00004
F33 -0.00615 -0.00246 0.02370
F34 -0.00088 0.00175 0.00149
F35 0.00043 0.00270 -0.00214
F36 -0.00086 0.00019 -0.00004
F37 -0.00070 -0.00022 -0.00093
F38 0.00015 0.00052 -0.00035
F39 0.00046 0.00047 -0.00074
F40 -0.00901 -0.03310 -0.00211
F41 0.00066 0.00736 -0.00875
F42 0.00114 -0.00019 0.00111
F43 -0.00121 -0.00064 0.00088
F44 0.00042 -0.00040 0.00130
Ti1 0.00026 0.00043 -0.00177
Ti2 -0.00113 0.00056 -0.00197
Mn1 -0.00017 0.00189 0.00096
Mn2 0.00015 0.00066 -0.00185
Mn3 0.00012 0.00024 -0.00279
Fe1 -0.00004 -0.00231 0.00154
Fe2 0.00074 0.00150 0.00119
Zr1 0.01445 0.00114 0.00016
Zr2 -0.02362 -0.02214 -0.01632
Sn1 -0.00016 -0.00025 -0.00269
Sn2 -0.03388 -0.02073 0.03306
Sn3 0.00830 -0.00362 -0.00274

F18 moved by 0.00641 0.01356 -0.00001
F1 -0.00152 0.00044 0.00177
F2 -0.00086 -0.00126 -0.00298
F3 -0.00040 0.00105 0.00124
F4 0.00069 0.00004 -0.00085
F5 0.00200 -0.00056 -0.00157
F6 -0.00079 0.00045 -0.00258
F7 -0.00162 0.00060 0.00008
F8 -0.00224 0.00073 0.00481
F9 -0.00008 -0.00022 0.00030
F10 -0.00009 0.00070 -0.00084
F11 0.00420 -0.00078 0.00200
F12 -0.00262 -0.00274 0.01384
F13 0.00040 -0.00076 -0.00396
F14 -0.00522 0.00572 0.01365
F15 0.00168 -0.00033 -0.00129
F16 0.00669 -0.00292 -0.00329
F17 -0.00066 -0.00156 -0.00133
F18 -0.09001 -0.14692 0.00688
F19 -0.00103 0.00043 0.00204
F20 0.00199 0.00096 0.00104
F21 -0.00292 -0.00465 0.00017
F22 -0.00103 -0.00198 0.00200
F23 0.00095 0.00210 0.00389
F24 0.00118 0.00126 -0.00480
F25 0.00019 0.00104 0.00031
F26 -0.00104 -0.00174 -0.00200
F27 -0.00584 0.00287 0.00653
F28 0.00078 0.00046 -0.00105
F29 -0.00009 0.00128 0.00004
F30 0.00118 0.00239 0.00268
F31 -0.00103 0.00257 -0.00160
F32 0.00166 0.00165 0.00027
F33 0.00563 -0.00824 -0.00734
F34 0.00036 0.00111 0.00057
F35 0.00011 0.00252 -0.00276
F36 0.00029 -0.00026 -0.00062
F37 -0.00069 -0.00021 -0.00095
F38 -0.00195 0.00421 -0.00150
F39 0.00063 0.00020 -0.00047
F40 0.03353 0.05323 0.00395
F41 -0.00348 -0.00187 -0.00614
F42 0.00011 -0.00104 0.00165
F43 0.00131 -0.00031 -0.00145
F44 0.00251 0.00138 0.00005
Ti1 -0.00035 0.00097 -0.00348
Ti2 -0.00060 0.00001 -0.00318
Mn1 -0.00216 -0.00582 0.00107
Mn2 0.00053 0.00092 -0.00193
Mn3 -0.00009 0.00004 -0.00367
Fe1 0.00201 -0.00758 -0.00245
Fe2 -0.00121 -0.00567 0.00148
Zr1 -0.00479 0.00149 -0.00020
Zr2 0.03103 0.05828 0.03467
Sn1 0.00346 -0.00440 0.00418
Sn2 0.03451 0.04787 -0.04871
Sn3 -0.00525 0.00277 0.00171

F18 moved by -0.00641 -0.01356 0.00001
F1 -0.00166 -0.00012 0.00177
F2 -0.00128 -0.00167 -0.00361
F3 -0.00027 0.00011 -0.00192
F4 0.00088 0.00005 -0.00112
F5 -0.00119 0.00130 -0.00087
F6 -0.00069 -0.00030 -0.00281
F7 0.00133 -0.00044 -0.00023
F8 -0.00219 -0.00275 0.00511
F9 -0.00017 -0.00032 -0.00017
F10 -0.00035 0.00019 -0.00131
F11 -0.00359 0.00106 0.00037
F12 0.00036 0.00326 -0.01031
F13 0.00034 -0.00042 -0.00429
F14 0.00515 -0.00419 -0.01356
F15 0.00166 -0.00064 -0.00172
F16 -0.00651 0.00234 0.00383
F17 -0.00037 -0.00120 -0.00181
F18 0.09291 0.15217 -0.00637
F19 -0.00171 -0.00122 0.00253
F20 -0.00176 0.00086 -0.00118
F21 0.00240 0.00526 -0.00054
F22 0.00077 -0.00288 0.00236
F23 0.00103 0.00145 0.00499
F24 0.00162 0.00073 -0.00576
F25 -0.00019 -0.00176 0.00009
F26 -0.00150 -0.00139 -0.00250
F27 0.00479 0.00104 0.00108
F28 0.00075 -0.00018 -0.00101
F29 0.00018 -0.00178 0.00006
F30 0.00147 -0.00533 0.00043
F31 0.00031 -0.00282 0.00163
F32 -0.00160 -0.00117 -0.00009
F33 -0.00431 0.00201 0.01783
F34 -0.00057 0.00186 0.00103
F35 0.00043 0.00295 -0.00245
F36 -0.00009 0.00067 -0.00043
F37 -0.00035 -0.00026 -0.00103
F38 0.00134 -0.00460 0.00068
F39 0.00042 0.00083 -0.00102
F40 -0.03665 -0.05589 -0.00377
F41 0.00686 0.00133 0.01003
F42 0.00076 0.00051 0.00062
F43 -0.00158 0.00035 0.00075
F44 -0.00149 -0.00090 0.00180
Ti1 0.00017 0.00033 -0.00035
Ti2 -0.00172 0.00128 -0.00113
Mn1 0.00019 0.00451 0.00079
Mn2 0.00017 0.00044 -0.00116
Mn3 0.00032 0.00020 -0.00205
Fe1 -0.00087 0.00618 0.00423
Fe2 0.00107 0.00463 0.00103
Zr1 0.00495 -0.00215 0.00109
Zr2 -0.02924 -0.05722 -0.03246
Sn1 0.00037 0.00836 -0.00792
Sn2 -0.03422 -0.04915 0.05155
Sn3 0.00311 -0.00558 -0.00090

F18 moved by 0.00223 0.00245 0.01463
F1 -0.00170 0.00020 0.00172
F2 -0.00102 -0.00116 -0.00016
F3 -0.00066 0.00172 0.00586
F4 0.00085 -0.00003 0.00024
F5 -0.00080 -0.00041 -0.01115
F6 -0.00070 -0.00004 -0.00133
F7 -0.00200 0.00078 -0.00080
F8 -0.00282 0.00083 0.00440
F9 0.00082 -0.00089 0.00727
F10 -0.00015 0.00055 0.00310
F11 0.00937 0.00024 0.00012
F12 -0.00416 -0.00567 0.02464
F13 0.00070 -0.00092 0.00032
F14 -0.00876 0.03027 0.02660
F15 0.00184 -0.00014 0.00005
F16 -0.01272 -0.00094 -0.00121
F17 -0.00078 -0.00080 -0.00005
F18 -0.01037 -0.02613 -0.19949
F19 -0.00225 -0.00123 0.00124
F20 0.00102 0.00368 -0.00090
F21 0.03317 -0.01087 0.02607
F22 0.00040 -0.00271 0.00184
F23 0.00084 0.00066 0.00633
F24 0.00137 0.00146 -0.00081
F25 0.00044 -0.00087 -0.00087
F26 -0.00071 -0.00185 -0.00082
F27 -0.00971 0.00785 0.00461
F28 0.00070 -0.00077 0.00014
F29 0.00004 -0.00022 -0.00563
F30 0.00187 0.00807 0.00066
F31 -0.00154 -0.00471 -0.00091
F32 0.00180 0.00127 -0.00086
F33 -0.02189 -0.00442 0.02688
F34 -0.00107 0.00215 0.00335
F35 -0.00004 0.00226 0.00073
F36 -0.00013 0.00100 0.00156
F37 -0.00104 -0.00016 0.00041
F38 -0.00049 -0.00020 -0.00860
F39 0.00064 0.00123 0.00091
F40 0.00417 0.00777 -0.02655
F41 0.01209 -0.02077 0.01949
F42 -0.00047 -0.00151 0.00972
F43 -0.00033 -0.00134 -0.00007
F44 0.00012 -0.00034 0.00027
Ti1 -0.00095 0.00112 -0.01352
Ti2 -0.00073 -0.00112 -0.01435
Mn1 0.00028 -0.00335 0.00534
Mn2 0.00059 0.00133 -0.00952
Mn3 0.00043 0.00033 -0.01299
Fe1 0.00237 -0.01400 0.00521
Fe2 -0.00010 -0.00100 0.00428
Zr1 -0.00829 0.00152 0.00075
Zr2 0.02020 0.03523 0.05133
Sn1 0.00316 0.01156 0.00250
Sn2 -0.01009 -0.01069 0.05607
Sn3 0.00715 -0.00391 0.00642

F18 moved by -0.00223 -0.00245 -0.01463
F1 -0.00148 0.00013 0.00184
F2 -0.00113 -0.00178 -0.00643
F3 -0.00001 -0.00055 -0.00658
F4 0.00071 0.00011 -0.00222
F5 0.00158 0.00118 0.00878
F6 -0.00078 0.00018 -0.00407
F7 0.00169 -0.00063 0.00063
F8 -0.00159 -0.00291 0.00554
F9 -0.00105 0.00035 -0.00717
F10 -0.00028 0.00034 -0.00533
F11 -0.00897 0.00003 0.00229
F12 0.00199 0.00636 -0.02154
F13 0.00003 -0.00025 -0.00860
F14 0.00844 -0.02782 -0.02571
F15 0.00151 -0.00083 -0.00307
F16 0.01300 0.00036 0.00158
F17 -0.00025 -0.00196 -0.00310
F18 0.01338 0.03269 0.20124
F19 -0.00048 0.00045 0.00337
F20 -0.00085 -0.00185 0.00070
F21 -0.03272 0.01099 -0.02559
F22 -0.00067 -0.00214 0.00254
F23 0.00115 0.00291 0.00254
F24 0.00144 0.00053 -0.00977
F25 -0.00042 0.00013 0.00125
F26 -0.00183 -0.00127 -0.00369
F27 0.00887 -0.00405 0.00306
F28 0.00082 0.00104 -0.00222
F29 0.00004 -0.00025 0.00580
F30 0.00076 -0.01133 0.00251
F31 0.00080 0.00443 0.00090
F32 -0.00172 -0.00080 0.00100
F33 0.02400 -0.00158 -0.01705
F34 0.00087 0.00081 -0.00176
F35 0.00058 0.00323 -0.00595
F36 0.00032 -0.00060 -0.00265
F37 0.00001 -0.00031 -0.00240
F38 -0.00002 -0.00038 0.00786
F39 0.00040 -0.00020 -0.00241
F40 -0.00523 -0.00724 0.02735
F41 -0.00908 0.02101 -0.01618
F42 0.00132 0.00097 -0.00748
F43 0.00009 0.00138 -0.00066
F44 0.00084 0.00078 0.00164
Ti1 0.00078 0.00015 0.00976
Ti2 -0.00162 0.00244 0.01011
Mn1 -0.00219 0.00212 -0.00364
Mn2 0.00011 0.00002 0.00651
Mn3 -0.00019 -0.00006 0.00731
Fe1 -0.00128 0.01257 -0.00320
Fe2 0.00002 -0.00003 -0.00169
Zr1 0.00833 -0.00227 0.00030
Zr2 -0.02001 -0.03721 -0.05258
Sn1 0.00053 -0.00762 -0.00656
Sn2 0.00875 0.00706 -0.05145
Sn3 -0.00930 0.00109 -0.00581

F19 moved by 0.01500 0.00001 0.00001
F1 -0.00353 -0.00325 0.00278
F2 -0.00105 -0.00149 -0.00315
F3 -0.00025 0.00066 -0.00087
F4 0.00005 0.00003 -0.00108
F5 -0.00148 0.00159 -0.00244
F6 -0.00075 0.00065 -0.00278
F7 -0.00026 0.00018 0.00005
F8 -0.00214 -0.00097 0.00492
F9 -0.00014 -0.00022 0.00007
F10 -0.00022 0.00046 -0.00070
F11 0.00927 -0.01166 0.00060
F12 -0.00017 0.00021 0.00240
F13 0.00152 -0.00081 -0.00859
F14 0.00017 0.00072 -0.00006
F15 0.00162 -0.00045 -0.00145
F16 0.00052 -0.00096 0.00109
F17 -0.00053 -0.00115 -0.00152
F18 0.00053 0.00052 -0.00065
F19 -0.08691 0.01139 -0.01193
F20 -0.00027 0.00094 -0.00041
F21 -0.00032 0.00030 -0.00022
F22 0.00521 0.01317 -0.00060
F23 0.00162 0.00187 0.00439
F24 0.00136 0.00126 -0.00538
F25 0.00002 -0.00019 0.00013
F26 -0.00047 -0.00159 -0.00233
F27 -0.00059 0.00361 0.00336
F28 0.00078 0.00004 -0.00098
F29 -0.00220 -0.00051 0.00013
F30 -0.00287 -0.00292 0.00077
F31 -0.00038 -0.00009 -0.00003
F32 0.00017 0.00020 -0.00001
F33 0.02962 0.01352 0.00921
F34 -0.00125 0.00191 0.00129
F35 0.00027 0.00269 -0.00190
F36 -0.00004 0.00019 -0.00048
F37 -0.00051 -0.00020 -0.00095
F38 0.00043 -0.00009 -0.00036
F39 0.00053 -0.00007 -0.00083
F40 -0.00027 0.00004 -0.00033
F41 0.00616 -0.00145 0.00147
F42 0.00046 -0.00031 0.00123
F43 -0.00017 -0.00018 -0.00023
F44 0.00827 -0.00815 0.00214
Ti1 -0.00029 0.00068 0.00083
Ti2 -0.00105 -0.00008 -0.00228
Mn1 0.03714 -0.03803 0.01101
Mn2 0.00027 0.00068 -0.00254
Mn3 0.00009 0.00039 -0.00315
Fe1 0.00008 -0.00081 0.00094
Fe2 0.00062 -0.00051 0.00096
Zr1 0.00111 -0.00009 0.00048
Zr2 -0.00878 0.00071 0.00444
Sn1 -0.00623 0.00084 -0.00180
Sn2 -0.00045 -0.00007 0.00028
Sn3 0.01567 0.01678 0.00491

F19 moved by -0.01500 -0.00001 -0.00001
F1 0.00041 0.00350 0.00074
F2 -0.00109 -0.00144 -0.00343
F3 -0.00041 0.00050 0.00018
F4 0.00151 0.00005 -0.00089
F5 0.00229 -0.00080 -0.00007
F6 -0.00073 -0.00050 -0.00261
F7 -0.00004 -0.00002 -0.00021
F8 -0.00229 -0.00103 0.00500
F9 -0.00010 -0.00032 0.00009
F10 -0.00022 0.00043 -0.00146
F11 -0.00858 0.01167 0.00175
F12 -0.00209 0.00031 0.00122
F13 -0.00077 -0.00038 0.00028
F14 -0.00015 0.00095 0.00006
F15 0.00172 -0.00051 -0.00155
F16 -0.00042 0.00031 -0.00049
F17 -0.00050 -0.00160 -0.00162
F18 -0.00095 0.00047 0.00140
F19 0.08373 -0.01143 0.01674
F20 0.00045 0.00089 0.00023
F21 0.00000 0.00026 0.00005
F22 -0.00534 -0.01767 0.00490
F23 0.00037 0.00169 0.00447
F24 0.00144 0.00074 -0.00517
F25 -0.00001 -0.00055 0.00026
F26 -0.00207 -0.00153 -0.00217
F27 -0.00044 0.00029 0.00423
F28 0.00075 0.00023 -0.00108
F29 0.00229 -0.00005 -0.00004
F30 0.00549 0.00001 0.00232
F31 -0.00036 -0.00019 0.00004
F32 -0.00009 0.00028 0.00017
F33 -0.02933 -0.02024 0.00109
F34 0.00105 0.00108 0.00033
F35 0.00027 0.00279 -0.00330
F36 0.00023 0.00022 -0.00057
F37 -0.00053 -0.00027 -0.00102
F38 -0.00097 -0.00042 -0.00043
F39 0.00052 0.00110 -0.00066
F40 -0.00114 -0.00004 0.00065
F41 -0.00260 0.00104 0.00233
F42 0.00040 -0.00022 0.00108
F43 -0.00011 0.00019 -0.00046
F44 -0.00770 0.00890 -0.00026
Ti1 0.00011 0.00062 -0.00467
Ti2 -0.00128 0.00136 -0.00207
Mn1 -0.03809 0.03637 -0.00899
Mn2 0.00043 0.00069 -0.00055
Mn3 0.00016 -0.00014 -0.00260
Fe1 0.00102 -0.00059 0.00092
Fe2 -0.00072 -0.00052 0.00159
Zr1 -0.00096 -0.00058 0.00043
Zr2 0.01117 0.00136 0.00035
Sn1 0.01000 0.00308 -0.00204
Sn2 0.00167 -0.00059 -0.00060
Sn3 -0.01741 -0.01983 -0.00405

F19 moved by 0.00641 0.01356 -0.00001
F1 -0.00358 0.00270 -0.00465
F2 -0.00212 -0.00021 -0.00436
F3 -0.00035 0.00053 -0.00019
F4 0.00090 -0.00057 -0.00095
F5 0.00087 0.01355 -0.02362
F6 -0.00036 -0.00013 -0.00326
F7 0.00127 -0.00010 0.00084
F8 -0.00316 0.00837 0.00503
F9 0.00026 0.00017 -0.00179
F10 -0.00030 0.00014 0.00049
F11 -0.02485 0.01474 0.00180
F12 0.00011 0.00384 0.00374
F13 0.00015 -0.00218 -0.00364
F14 -0.00006 -0.00046 -0.00020
F15 0.00229 -0.00002 -0.00201
F16 -0.00156 -0.00044 -0.00089
F17 -0.00005 -0.00072 -0.00139
F18 0.00118 0.00084 -0.00105
F19 -0.02502 -0.23776 0.01883
F20 0.00010 -0.00345 -0.00052
F21 0.00127 0.00034 -0.00100
F22 0.02009 0.01792 -0.00176
F23 0.00146 0.00171 0.00383
F24 0.00248 0.00260 -0.00657
F25 0.00009 0.00270 -0.00083
F26 -0.00151 -0.00179 -0.00225
F27 0.00536 0.00754 0.00309
F28 0.00053 -0.00012 -0.00139
F29 -0.00228 0.01006 0.01454
F30 -0.00392 0.03392 0.00353
F31 -0.00034 0.00195 0.00052
F32 -0.00145 0.00016 0.00087
F33 0.04235 0.01031 0.00949
F34 0.00090 0.00811 0.00990
F35 -0.00005 0.00117 -0.00218
F36 -0.00055 -0.00100 -0.00143
F37 -0.00031 0.00030 -0.00101
F38 0.00012 -0.00006 0.00141
F39 0.00015 0.00031 -0.00053
F40 -0.00127 0.00283 0.00069
F41 0.00369 -0.00527 0.00208
F42 0.00042 -0.00006 0.00021
F43 -0.00100 0.00061 -0.00068
F44 -0.00949 -0.00308 0.00136
Ti1 0.00025 0.00361 -0.00245
Ti2 -0.00376 -0.00248 0.00025
Mn1 -0.00336 0.11634 -0.01713
Mn2 0.00011 0.00226 -0.00221
Mn3 0.00122 -0.00156 -0.00140
Fe1 0.00036 -0.00173 -0.00071
Fe2 0.00112 0.00190 -0.00721
Zr1 0.00193 0.00175 0.01244
Zr2 -0.00556 -0.02220 -0.00176
Sn1 -0.00355 0.00196 -0.00198
Sn2 0.00089 -0.00267 0.00176
Sn3 0.00790 0.01273 0.00616

F19 moved by -0.00641 -0.01356 0.00001
F1 0.00035 -0.00261 0.00802
F2 -0.00002 -0.00273 -0.00223
F3 -0.00032 0.00063 -0.00047
F4 0.00068 0.00065 -0.00102
F5 -0.00007 -0.01313 0.02185
F6 -0.00112 0.00024 -0.00213
F7 -0.00156 0.00025 -0.00101
F8 -0.00123 -0.01046 0.00489
F9 -0.00051 -0.00072 0.00195
F10 -0.00013 0.00075 -0.00265
F11 0.02590 -0.01458 0.00055
F12 -0.00238 -0.00332 -0.00020
F13 0.00056 0.00101 -0.00449
F14 0.00008 0.00214 0.00020
F15 0.00105 -0.00095 -0.00099
F16 0.00165 -0.00017 0.00144
F17 -0.00099 -0.00201 -0.00175
F18 -0.00161 0.00018 0.00182
F19 0.02689 0.23244 -0.01139
F20 0.00009 0.00530 0.00030
F21 -0.00159 0.00022 0.00085
F22 -0.01960 -0.02186 0.00590
F23 0.00054 0.00182 0.00504
F24 0.00031 -0.00060 -0.00402
F25 -0.00007 -0.00347 0.00123
F26 -0.00104 -0.00134 -0.00224
F27 -0.00643 -0.00363 0.00451
F28 0.00100 0.00037 -0.00067
F29 0.00227 -0.01039 -0.01409
F30 0.00630 -0.03620 -0.00051
F31 -0.00040 -0.00223 -0.00051
F32 0.00152 0.00031 -0.00071
F33 -0.04212 -0.01649 0.00083
F34 -0.00112 -0.00521 -0.00856
F35 0.00059 0.00431 -0.00300
F36 0.00075 0.00144 0.00039
F37 -0.00072 -0.00078 -0.00097
F38 -0.00066 -0.00047 -0.00219
F39 0.00090 0.00075 -0.00095
F40 -0.00014 -0.00281 -0.00034
F41 -0.00034 0.00491 0.00173
F42 0.00044 -0.00047 0.00209
F43 0.00073 -0.00059 -0.00001
F44 0.01050 0.00328 0.00058
Ti1 -0.00044 -0.00232 -0.00149
Ti2 0.00145 0.00378 -0.00454
Mn1 -0.00117 -0.10675 0.01716
Mn2 0.00060 -0.00090 -0.00091
Mn3 -0.00099 0.00181 -0.00433
Fe1 0.00075 0.00036 0.00257
Fe2 -0.00122 -0.00285 0.00975
Zr1 -0.00183 -0.00253 -0.01162
Zr2 0.00800 0.02404 0.00661
Sn1 0.00724 0.00217 -0.00188
Sn2 0.00035 0.00197 -0.00209
Sn3 -0.01168 -0.02261 -0.00644

F19 moved by 0.00223 0.00245 0.01463
F1 0.00141 -0.01528 0.00724
F2 -0.00127 -0.00121 -0.00313
F3 -0.00046 0.00041 0.00163
F4 0.00126 -0.00010 -0.00049
F5 -0.00088 -0.00611 -0.00020
F6 -0.00073 -0.00055 -0.00245
F7 0.00054 0.00024 0.00046
F8 -0.00259 0.00099 0.00441
F9 -0.00024 -0.00040 0.00145
F10 -0.00028 0.00049 0.00101
F11 -0.00339 0.00204 -0.00141
F12 -0.00082 0.00089 0.00157
F13 -0.00197 -0.00078 0.00169
F14 0.00010 0.00073 0.00021
F15 0.00169 -0.00046 -0.00131
F16 0.00087 -0.00111 0.00106
F17 -0.00036 -0.00112 -0.00121
F18 0.00004 0.00032 -0.00098
F19 -0.02628 -0.01857 -0.05123
F20 -0.00008 0.00046 0.00246
F21 -0.00055 0.00016 0.00004
F22 0.00191 -0.00033 -0.00095
F23 0.00102 0.00171 0.00393
F24 0.00168 0.00135 -0.00500
F25 -0.00001 -0.00049 0.00043
F26 -0.00190 -0.00162 -0.00190
F27 0.00030 0.00323 0.00281
F28 0.00077 -0.00016 -0.00082
F29 -0.00205 0.01365 0.00496
F30 -0.00023 0.00216 -0.00288
F31 -0.00038 0.00061 0.00036
F32 -0.00069 0.00035 0.00052
F33 0.01596 0.00349 0.00248
F34 0.00064 0.00608 0.00344
F35 0.00042 0.00237 -0.00174
F36 0.00037 0.00028 0.00027
F37 -0.00046 -0.00007 -0.00066
F38 -0.00002 -0.00011 -0.00084
F39 0.00037 0.00106 -0.00032
F40 -0.00066 0.00062 -0.00092
F41 0.00262 -0.00144 0.00128
F42 0.00042 -0.00026 0.00233
F43 -0.00005 -0.00021 0.00001
F44 -0.00123 -0.00026 -0.00053
Ti1 0.00075 0.00149 -0.00698
Ti2 -0.00168 0.00019 -0.00408
Mn1 0.00951 -0.00743 0.03781
Mn2 0.00000 0.00100 -0.00410
Mn3 0.00039 -0.00034 -0.00422
Fe1 0.00029 -0.00087 -0.00061
Fe2 0.00043 -0.00221 -0.00421
Zr1 0.00006 0.00201 -0.00271
Zr2 -0.00139 -0.00222 0.00527
Sn1 0.00071 0.00166 0.00065
Sn2 -0.00007 -0.00032 -0.00066
Sn3 0.00619 0.01390 0.01661

F19 moved by -0.00223 -0.00245 -0.01463
F1 -0.00467 0.01600 -0.00406
F2 -0.00087 -0.00172 -0.00344
F3 -0.00020 0.00075 -0.00232
F4 0.00030 0.00018 -0.00148
F5 0.00167 0.00677 -0.00223
F6 -0.00075 0.00070 -0.00294
F7 -0.00083 -0.00008 -0.00063
F8 -0.00183 -0.00304 0.00552
F9 0.00000 -0.00015 -0.00129
F10 -0.00016 0.00041 -0.00317
F11 0.00400 -0.00175 0.00379
F12 -0.00143 -0.00037 0.00208
F13 0.00281 -0.00040 -0.01009
F14 -0.00008 0.00094 -0.00021
F15 0.00165 -0.00050 -0.00170
F16 -0.00076 0.00045 -0.00047
F17 -0.00067 -0.00164 -0.00193
F18 -0.00046 0.00068 0.00171
F19 0.02330 0.01879 0.05496
F20 0.00025 0.00138 -0.00256
F21 0.00023 0.00040 -0.00021
F22 -0.00221 -0.00462 0.00530
F23 0.00097 0.00184 0.00496
F24 0.00112 0.00064 -0.00554
F25 0.00002 -0.00026 -0.00004
F26 -0.00063 -0.00151 -0.00260
F27 -0.00136 0.00066 0.00478
F28 0.00075 0.00043 -0.00124
F29 0.00207 -0.01369 -0.00465
F30 0.00284 -0.00516 0.00595
F31 -0.00036 -0.00088 -0.00035
F32 0.00075 0.00013 -0.00037
F33 -0.01473 -0.00959 0.00816
F34 -0.00087 -0.00323 -0.00191
F35 0.00012 0.00311 -0.00347
F36 -0.00018 0.00014 -0.00132
F37 -0.00058 -0.00040 -0.00132
F38 -0.00051 -0.00040 0.00002
F39 0.00068 -0.00003 -0.00117
F40 -0.00075 -0.00062 0.00122
F41 0.00080 0.00106 0.00252
F42 0.00043 -0.00027 -0.00002
F43 -0.00022 0.00022 -0.00071
F44 0.00225 0.00067 0.00242
Ti1 -0.00095 -0.00020 0.00316
Ti2 -0.00064 0.00110 -0.00028
Mn1 -0.01101 0.00487 -0.03528
Mn2 0.00071 0.00036 0.00100
Mn3 -0.00016 0.00060 -0.00154
Fe1 0.00081 -0.00053 0.00249
Fe2 -0.00052 0.00116 0.00673
Zr1 0.00009 -0.00266 0.00361
Zr2 0.00375 0.00426 -0.00043
Sn1 0.00305 0.00231 -0.00449
Sn2 0.00128 -0.00034 0.00036
Sn3 -0.00831 -0.01702 -0.01547

F20 moved by 0.01500 0.00001 0.00001
F1 -0.00164 0.00015 0.00186
F2 -0.00105 -0.00149 -0.00326
F3 0.00033 0.00040 -0.00057
F4 0.00085 0.00016 -0.00085
F5 -0.00212 -0.00022 -0.00350
F6 -0.00072 -0.00032 -0.00258
F7 0.00971 0.00681 0.00192
F8 -0.00216 -0.00125 0.00498
F9 -0.00182 -0.00061 0.00316
F10 -0.00246 -0.00045 -0.00297
F11 0.00045 0.00005 0.00102
F12 -0.00111 0.00026 0.00208
F13 0.00040 -0.00061 -0.00405
F14 0.00273 0.00136 -0.00003
F15 0.00113 -0.00043 -0.00141
F16 0.01405 -0.00772 -0.00003
F17 -0.00084 -0.00089 -0.00134
F18 0.00188 0.00157 0.00082
F19 -0.00173 -0.00021 0.00215
F20 -0.06954 0.00900 -0.02624
F21 0.00656 0.01419 -0.00310
F22 -0.00026 -0.00243 0.00221
F23 0.00107 0.00173 0.00456
F24 0.00138 0.00096 -0.00478
F25 -0.00009 -0.00477 -0.00091
F26 -0.00099 -0.00161 -0.00236
F27 -0.00072 0.00206 0.00383
F28 0.00078 -0.00025 -0.00111
F29 -0.00236 0.00213 -0.00236
F30 0.00127 -0.00149 0.00148
F31 0.00025 0.00027 -0.00003
F32 0.00924 -0.01153 -0.00140
F33 0.00051 -0.00276 0.00546
F34 -0.00016 0.00154 0.00094
F35 0.00026 0.00278 -0.00275
F36 0.00817 -0.00808 0.01592
F37 -0.00036 -0.00051 -0.00044
F38 0.00050 -0.00040 -0.00044
F39 0.00071 0.00068 -0.00072
F40 0.00011 -0.00043 -0.00054
F41 0.00192 -0.00021 0.00198
F42 0.00119 -0.00023 0.00066
F43 0.00062 -0.00120 -0.00013
F44 0.00042 0.00004 0.00130
Ti1 -0.00089 0.00076 -0.00192
Ti2 -0.00017 0.00075 -0.00434
Mn1 0.00033 -0.00025 0.00063
Mn2 0.00083 0.00037 -0.00053
Mn3 -0.00042 0.00033 -0.00283
Fe1 -0.01003 0.00140 0.00186
Fe2 0.01496 0.02462 0.00675
Zr1 0.02803 -0.02432 0.01307
Zr2 0.00000 0.00034 0.00169
Sn1 0.00092 0.00229 -0.00248
Sn2 -0.00990 -0.00051 -0.00099
Sn3 -0.00006 -0.00188 0.00053

F20 moved by -0.01500 -0.00001 -0.00001
F1 -0.00154 0.00018 0.00169
F2 -0.00109 -0.00145 -0.00332
F3 -0.00100 0.00076 -0.00009
F4 0.00071 -0.00008 -0.00112
F5 0.00292 0.00105 0.00112
F6 -0.00076 0.00047 -0.00280
F7 -0.00983 -0.00645 -0.00202
F8 -0.00226 -0.00078 0.00494
F9 0.00158 0.00007 -0.00302
F10 0.00204 0.00130 0.00069
F11 0.00013 0.00022 0.00135
F12 -0.00115 0.00027 0.00155
F13 0.00034 -0.00057 -0.00420
F14 -0.00276 0.00032 0.00004
F15 0.00222 -0.00053 -0.00160
F16 -0.01356 0.00680 0.00058
F17 -0.00019 -0.00186 -0.00179
F18 -0.00233 -0.00059 -0.00011
F19 -0.00101 -0.00056 0.00243
F20 0.07027 -0.00586 0.02566
F21 -0.00696 -0.01395 0.00302
F22 -0.00002 -0.00243 0.00216
F23 0.00092 0.00182 0.00431
F24 0.00142 0.00104 -0.00578
F25 0.00011 0.00405 0.00129
F26 -0.00155 -0.00151 -0.00214
F27 -0.00032 0.00184 0.00377
F28 0.00075 0.00051 -0.00096
F29 0.00240 -0.00266 0.00256
F30 0.00138 -0.00151 0.00165
F31 -0.00099 -0.00062 0.00004
F32 -0.00924 0.01231 0.00159
F33 0.00082 -0.00335 0.00506
F34 -0.00005 0.00143 0.00066
F35 0.00028 0.00270 -0.00246
F36 -0.00791 0.00834 -0.01659
F37 -0.00068 0.00004 -0.00154
F38 -0.00104 -0.00011 -0.00039
F39 0.00033 0.00036 -0.00077
F40 -0.00151 0.00041 0.00085
F41 0.00149 -0.00016 0.00183
F42 -0.00034 -0.00031 0.00165
F43 -0.00098 0.00122 -0.00055
F44 0.00058 0.00042 0.00058
Ti1 0.00071 0.00053 -0.00193
Ti2 -0.00215 0.00054 0.00001
Mn1 -0.00227 -0.00107 0.00117
Mn2 -0.00013 0.00100 -0.00252
Mn3 0.00065 -0.00007 -0.00292
Fe1 0.01117 -0.00285 0.00001
Fe2 -0.01564 -0.02632 -0.00438
Zr1 -0.02821 0.02328 -0.01211
Zr2 0.00235 0.00166 0.00314
Sn1 0.00285 0.00167 -0.00134
Sn2 0.01113 -0.00006 0.00062
Sn3 -0.00210 -0.00095 0.00028

F20 moved by 0.00641 0.01356 -0.00001
F1 -0.00169 -0.00030 -0.00156
F2 -0.00116 -0.00122 -0.00382
F3 -0.00028 0.00080 0.00203
F4 0.00155 -0.00027 -0.00058
F5 -0.00137 0.01395 0.01872
F6 -0.00072 0.00217 -0.00325
F7 0.02518 0.00655 0.00306
F8 -0.00249 0.00175 0.00544
F9 0.00219 0.00172 -0.01205
F10 -0.00157 0.00240 0.02057
F11 -0.00138 0.00015 0.00208
F12 -0.00111 0.00025 0.00242
F13 0.00045 -0.00070 -0.00404
F14 0.00071 -0.00573 -0.00004
F15 0.00320 -0.00036 -0.00236
F16 -0.00787 -0.00286 0.00290
F17 -0.00025 -0.00392 -0.00204
F18 0.00115 0.00081 0.00309
F19 -0.00150 -0.00472 0.00256
F20 -0.02396 -0.21270 -0.00879
F21 0.02832 0.02239 -0.00429
F22 0.00187 -0.00236 0.00144
F23 0.00090 0.00201 0.00431
F24 0.00140 0.00142 -0.00717
F25 0.00192 0.01582 0.00202
F26 -0.00209 -0.00170 -0.00174
F27 0.00121 0.00294 0.00449
F28 0.00062 0.00303 -0.00064
F29 0.00260 0.01260 -0.02778
F30 0.00125 0.00098 0.00107
F31 0.00103 0.02262 0.00065
F32 -0.02173 0.00804 0.00100
F33 0.00126 -0.00371 0.00630
F34 -0.00010 0.00119 0.00110
F35 0.00032 0.00242 -0.00082
F36 -0.00844 -0.01089 -0.00846
F37 -0.00165 -0.00001 -0.00198
F38 -0.00018 -0.00025 -0.00230
F39 0.00044 -0.00100 -0.00094
F40 -0.00134 0.00255 0.00059
F41 0.00186 -0.00175 0.00223
F42 0.00045 0.00036 -0.00132
F43 -0.01581 0.00467 -0.00040
F44 -0.00129 0.00003 0.00052
Ti1 0.00007 0.00109 -0.00317
Ti2 -0.00136 0.00063 0.00709
Mn1 0.00021 0.00343 0.01362
Mn2 -0.00077 0.00178 -0.00953
Mn3 0.00041 -0.00151 -0.00057
Fe1 -0.00064 -0.00322 -0.00031
Fe2 0.01502 0.09244 0.01797
Zr1 0.00543 0.03477 -0.00543
Zr2 0.00004 -0.00149 -0.00111
Sn1 0.00172 0.00136 -0.00037
Sn2 -0.00111 -0.00837 -0.00058
Sn3 -0.00092 -0.00015 -0.00998

F20 moved by -0.00641 -0.01356 0.00001
F1 -0.00150 0.00061 0.00503
F2 -0.00098 -0.00171 -0.00275
F3 -0.00038 0.00035 -0.00269
F4 0.00002 0.00034 -0.00139
F5 0.00229 -0.01347 -0.02157
F6 -0.00076 -0.00203 -0.00213
F7 -0.02493 -0.00627 -0.00315
F8 -0.00193 -0.00380 0.00448
F9 -0.00245 -0.00225 0.01229
F10 0.00107 -0.00160 -0.02253
F11 0.00197 0.00012 0.00029
F12 -0.00115 0.00028 0.00122
F13 0.00029 -0.00048 -0.00420
F14 -0.00066 0.00737 0.00004
F15 0.00015 -0.00060 -0.00064
F16 0.00779 0.00241 -0.00238
F17 -0.00078 0.00117 -0.00111
F18 -0.00157 0.00023 -0.00235
F19 -0.00125 0.00390 0.00208
F20 0.02204 0.20789 0.00522
F21 -0.02942 -0.02258 0.00438
F22 -0.00212 -0.00250 0.00293
F23 0.00109 0.00154 0.00458
F24 0.00140 0.00057 -0.00338
F25 -0.00190 -0.01654 -0.00164
F26 -0.00045 -0.00143 -0.00276
F27 -0.00226 0.00097 0.00310
F28 0.00090 -0.00275 -0.00142
F29 -0.00248 -0.01280 0.02727
F30 0.00140 -0.00395 0.00206
F31 -0.00174 -0.02274 -0.00064
F32 0.02154 -0.00763 -0.00085
F33 0.00006 -0.00238 0.00424
F34 -0.00011 0.00178 0.00052
F35 0.00022 0.00305 -0.00436
F36 0.00845 0.01168 0.00719
F37 0.00061 -0.00045 -0.00001
F38 -0.00035 -0.00028 0.00147
F39 0.00061 0.00203 -0.00055
F40 -0.00008 -0.00251 -0.00029
F41 0.00156 0.00137 0.00159
F42 0.00039 -0.00087 0.00367
F43 0.01579 -0.00469 -0.00029
F44 0.00226 0.00041 0.00138
Ti1 -0.00026 0.00022 -0.00069
Ti2 -0.00098 0.00062 -0.01145
Mn1 -0.00208 -0.00457 -0.01177
Mn2 0.00146 -0.00040 0.00642
Mn3 -0.00017 0.00174 -0.00519
Fe1 0.00162 0.00193 0.00220
Fe2 -0.01391 -0.08223 -0.01283
Zr1 -0.00389 -0.03988 0.00771
Zr2 0.00230 0.00342 0.00586
Sn1 0.00202 0.00263 -0.00350
Sn2 0.00243 0.00744 0.00039
Sn3 -0.00122 -0.00277 0.01076

F20 moved by 0.00223 0.00245 0.01463
F1 -0.00162 0.00007 0.00284
F2 -0.00109 -0.00148 -0.00228
F3 -0.00032 0.00055 -0.00008
F4 0.00172 0.00017 -0.00035
F5 -0.00178 0.01426 0.00623
F6 -0.00077 -0.00001 -0.00233
F7 0.00691 0.00238 -0.00153
F8 -0.00228 -0.00001 0.00548
F9 -0.00005 -0.00106 -0.00034
F10 -0.00021 0.00811 0.01379
F11 -0.00069 0.00032 0.00172
F12 -0.00115 0.00018 0.00321
F13 0.00023 -0.00059 -0.00248
F14 0.00027 -0.00047 -0.00099
F15 0.00158 -0.00058 -0.00121
F16 -0.00300 0.00140 -0.00290
F17 -0.00058 -0.00245 -0.00068
F18 0.00099 0.00143 -0.00015
F19 -0.00172 -0.00144 0.00488
F20 -0.03468 -0.03249 -0.07397
F21 0.00007 0.00122 -0.00425
F22 -0.00097 -0.00255 0.00253
F23 0.00101 0.00182 0.00537
F24 0.00147 0.00094 -0.00363
F25 -0.00042 -0.00153 -0.00077
F26 -0.00204 -0.00150 -0.00172
F27 0.00019 0.00225 0.00427
F28 0.00079 0.00120 -0.00040
F29 -0.00230 -0.01013 0.00339
F30 0.00149 -0.00237 0.00189
F31 -0.00006 0.00419 -0.00034
F32 -0.00335 0.00068 -0.00325
F33 0.00145 -0.00283 0.00618
F34 -0.00009 0.00161 0.00201
F35 0.00051 0.00285 -0.00038
F36 0.01698 -0.01441 0.01486
F37 -0.00074 -0.00055 -0.00025
F38 -0.00014 -0.00053 -0.00227
F39 0.00061 0.00050 -0.00037
F40 -0.00068 0.00038 -0.00107
F41 0.00169 -0.00062 0.00221
F42 0.00075 -0.00020 0.00117
F43 0.00087 0.00015 -0.00099
F44 0.00120 -0.00006 0.00147
Ti1 -0.00020 0.00040 -0.00500
Ti2 -0.00039 0.00235 -0.00587
Mn1 -0.00074 0.00285 -0.00473
Mn2 -0.00020 0.00022 -0.00922
Mn3 -0.00022 -0.00012 -0.00488
Fe1 -0.00131 0.00024 0.00373
Fe2 0.00848 0.04910 0.02418
Zr1 0.01395 -0.01934 0.03108
Zr2 0.00042 0.00069 0.00058
Sn1 0.00135 0.00214 -0.00320
Sn2 -0.00015 -0.00319 0.00590
Sn3 -0.00107 -0.00419 -0.00723

F20 moved by -0.00223 -0.00245 -0.01463
F1 -0.00156 0.00026 0.00070
F2 -0.00105 -0.00145 -0.00431
F3 -0.00035 0.00061 -0.00063
F4 -0.00015 -0.00009 -0.00162
F5 0.00267 -0.01392 -0.00882
F6 -0.00071 0.00016 -0.00306
F7 -0.00720 -0.00223 0.00133
F8 -0.00215 -0.00204 0.00444
F9 -0.00018 0.00052 0.00042
F10 -0.00024 -0.00693 -0.01557
F11 0.00129 -0.00006 0.00066
F12 -0.00111 0.00035 0.00042
F13 0.00051 -0.00058 -0.00579
F14 -0.00025 0.00214 0.00099
F15 0.00177 -0.00039 -0.00180
F16 0.00299 -0.00200 0.00352
F17 -0.00045 -0.00032 -0.00246
F18 -0.00145 -0.00045 0.00092
F19 -0.00100 0.00068 -0.00040
F20 0.03422 0.03349 0.07432
F21 -0.00025 -0.00055 0.00408
F22 0.00071 -0.00230 0.00184
F23 0.00098 0.00173 0.00350
F24 0.00133 0.00106 -0.00694
F25 0.00045 0.00084 0.00119
F26 -0.00051 -0.00163 -0.00278
F27 -0.00124 0.00164 0.00333
F28 0.00073 -0.00091 -0.00167
F29 0.00244 0.00979 -0.00325
F30 0.00116 -0.00060 0.00124
F31 -0.00067 -0.00447 0.00036
F32 0.00348 -0.00027 0.00340
F33 -0.00014 -0.00329 0.00433
F34 -0.00012 0.00135 -0.00042
F35 0.00003 0.00262 -0.00481
F36 -0.01619 0.01443 -0.01544
F37 -0.00030 0.00008 -0.00173
F38 -0.00040 0.00002 0.00149
F39 0.00044 0.00053 -0.00113
F40 -0.00074 -0.00037 0.00142
F41 0.00172 0.00025 0.00160
F42 0.00011 -0.00033 0.00110
F43 -0.00123 -0.00011 0.00029
F44 -0.00022 0.00052 0.00041
Ti1 0.00002 0.00089 0.00119
Ti2 -0.00193 -0.00104 0.00159
Mn1 -0.00119 -0.00424 0.00658
Mn2 0.00090 0.00116 0.00609
Mn3 0.00045 0.00037 -0.00084
Fe1 0.00243 -0.00166 -0.00187
Fe2 -0.00859 -0.04907 -0.02228
Zr1 -0.01391 0.01866 -0.03069
Zr2 0.00194 0.00130 0.00418
Sn1 0.00242 0.00182 -0.00066
Sn2 0.00139 0.00254 -0.00624
Sn3 -0.00109 0.00141 0.00811

F21 moved by 0.01500 0.00001 0.00001
F1 -0.00172 0.00028 0.00200
F2 -0.00093 -0.00130 -0.00552
F3 -0.00015 -0.00133 -0.00099
F4 0.00106 0.00020 -0.00073
F5 0.00475 -0.00073 -0.02162
F6 -0.00068 -0.00279 -0.00162
F7 0.00015 0.00102 -0.00001
F8 -0.00204 -0.00227 0.00445
F9 0.00840 -0.00721 0.03050
F10 -0.00016 0.00271 -0.00139
F11 0.00416 -0.00021 0.00082
F12 -0.00134 0.00010 0.00464
F13 0.00047 -0.00089 -0.00365
F14 0.01071 -0.02547 -0.00055
F15 -0.00269 -0.00028 -0.00088
F16 0.01733 0.00252 -0.00616
F17 -0.00092 0.00001 -0.00036
F18 0.01077 -0.00747 0.03370
F19 -0.00154 0.00127 0.00164
F20 0.00678 0.02990 -0.00582
F21 -0.22266 -0.00149 -0.01545
F22 -0.00006 -0.00253 0.00228
F23 0.00121 0.00156 0.00477
F24 0.00158 0.00061 -0.00205
F25 0.00637 -0.02399 -0.00187
F26 -0.00121 -0.00165 -0.00217
F27 -0.00365 0.00226 0.00410
F28 0.00091 0.00151 -0.00152
F29 0.00013 0.00131 -0.00019
F30 0.00098 0.00052 0.00201
F31 0.01219 0.03536 -0.00119
F32 0.00047 0.00001 0.00012
F33 -0.00262 -0.00270 0.00640
F34 -0.00007 0.00160 0.00113
F35 0.00020 0.00292 -0.00222
F36 0.00682 0.01083 0.01006
F37 0.00344 -0.00024 0.00006
F38 -0.00001 -0.00166 -0.00073
F39 0.00090 -0.00139 -0.00136
F40 0.00289 0.00144 0.00465
F41 0.00266 -0.00225 0.00355
F42 0.01660 0.00109 -0.03042
F43 0.02058 -0.00819 0.00122
F44 0.00018 0.00012 0.00099
Ti1 -0.00093 0.00433 -0.00233
Ti2 -0.00057 0.00030 -0.01806
Mn1 0.00015 -0.00308 0.00110
Mn2 0.00080 -0.00213 -0.00256
Mn3 -0.00120 -0.00123 0.00847
Fe1 -0.00134 0.01891 -0.00050
Fe2 -0.00304 -0.02348 -0.00140
Zr1 0.04097 0.00127 -0.00019
Zr2 -0.00077 -0.00338 -0.01273
Sn1 0.00148 0.00487 -0.00257
Sn2 0.06315 0.00215 0.01164
Sn3 0.00105 -0.00173 0.00838

F21 moved by -0.01500 -0.00001 -0.00001
F1 -0.00146 0.00004 0.00155
F2 -0.00121 -0.00163 -0.00104
F3 -0.00052 0.00249 0.00031
F4 0.00052 -0.00011 -0.00124
F5 -0.00398 0.00144 0.01880
F6 -0.00080 0.00291 -0.00376
F7 -0.00044 -0.00085 -0.00016
F8 -0.00239 0.00022 0.00548
F9 -0.00874 0.00650 -0.02977
F10 -0.00029 -0.00181 -0.00077
F11 -0.00355 0.00047 0.00154
F12 -0.00091 0.00042 -0.00098
F13 0.00027 -0.00029 -0.00459
F14 -0.01068 0.02753 0.00060
F15 0.00600 -0.00068 -0.00213
F16 -0.01688 -0.00307 0.00655
F17 -0.00013 -0.00276 -0.00277
F18 -0.01092 0.00863 -0.03325
F19 -0.00121 -0.00204 0.00294
F20 -0.00672 -0.02759 0.00553
F21 0.22724 0.00213 0.01648
F22 -0.00021 -0.00232 0.00208
F23 0.00077 0.00199 0.00411
F24 0.00122 0.00138 -0.00848
F25 -0.00640 0.02286 0.00220
F26 -0.00133 -0.00147 -0.00233
F27 0.00259 0.00163 0.00352
F28 0.00063 -0.00125 -0.00055
F29 -0.00005 -0.00179 0.00028
F30 0.00167 -0.00350 0.00112
F31 -0.01281 -0.03604 0.00123
F32 -0.00039 0.00045 0.00004
F33 0.00393 -0.00342 0.00413
F34 -0.00014 0.00137 0.00048
F35 0.00034 0.00256 -0.00298
F36 -0.00653 -0.01009 -0.01077
F37 -0.00448 -0.00023 -0.00202
F38 -0.00053 0.00114 -0.00008
F39 0.00016 0.00243 -0.00013
F40 -0.00427 -0.00147 -0.00443
F41 0.00077 0.00186 0.00027
F42 -0.01588 -0.00163 0.03338
F43 -0.02045 0.00796 -0.00185
F44 0.00080 0.00033 0.00090
Ti1 0.00073 -0.00303 -0.00151
Ti2 -0.00166 0.00099 0.01363
Mn1 -0.00206 0.00177 0.00071
Mn2 -0.00008 0.00348 -0.00053
Mn3 0.00138 0.00150 -0.01423
Fe1 0.00244 -0.02026 0.00237
Fe2 0.00295 0.02234 0.00395
Zr1 -0.03240 -0.00161 0.00122
Zr2 0.00301 0.00533 0.01743
Sn1 0.00228 -0.00089 -0.00130
Sn2 -0.07607 -0.00330 -0.01378
Sn3 -0.00313 -0.00110 -0.00757

F21 moved by 0.00641 0.01356 -0.00001
F1 -0.00164 0.00024 0.00190
F2 -0.00101 -0.00139 -0.00423
F3 -0.00043 0.00051 -0.00059
F4 0.00077 0.00023 -0.00092
F5 0.00165 -0.00171 -0.00966
F6 -0.00075 -0.00099 -0.00226
F7 -0.00043 0.00201 0.00003
F8 -0.00217 -0.00145 0.00482
F9 -0.00013 -0.00567 0.00857
F10 0.00019 0.00245 -0.00144
F11 0.00191 -0.00012 0.00113
F12 -0.00116 0.00028 0.00291
F13 0.00039 -0.00068 -0.00391
F14 -0.00508 0.00025 -0.00026
F15 -0.00009 -0.00056 -0.00122
F16 0.00717 0.00027 -0.00237
F17 -0.00058 -0.00111 -0.00088
F18 -0.00122 -0.00519 0.00591
F19 -0.00142 0.00037 0.00189
F20 0.01602 0.03012 -0.00654
F21 -0.09735 -0.05732 0.00753
F22 -0.00009 -0.00240 0.00223
F23 0.00108 0.00174 0.00456
F24 0.00143 0.00086 -0.00407
F25 -0.00629 -0.00037 0.00005
F26 -0.00128 -0.00148 -0.00215
F27 -0.00178 0.00171 0.00433
F28 0.00092 0.00080 -0.00142
F29 0.00025 0.00121 0.00001
F30 0.00117 -0.00055 0.00186
F31 0.01975 0.03644 -0.00128
F32 0.00037 0.00156 0.00010
F33 -0.00057 -0.00312 0.00560
F34 -0.00009 0.00148 0.00098
F35 0.00025 0.00284 -0.00245
F36 0.00365 0.00393 0.00360
F37 0.00099 -0.00033 -0.00060
F38 -0.00027 -0.00035 -0.00057
F39 0.00061 -0.00027 -0.00090
F40 0.00131 -0.00031 0.00359
F41 0.00205 -0.00086 0.00238
F42 0.00757 -0.00220 -0.01279
F43 0.01146 -0.00536 0.00071
F44 0.00041 0.00027 0.00090
Ti1 -0.00007 0.00157 -0.00228
Ti2 -0.00102 0.00129 -0.00838
Mn1 -0.00069 -0.00225 0.00105
Mn2 0.00030 -0.00109 -0.00205
Mn3 -0.00043 -0.00007 0.00197
Fe1 0.00138 -0.00163 0.00151
Fe2 -0.00383 -0.02310 -0.00187
Zr1 0.01577 0.01342 0.00104
Zr2 0.00043 0.00102 -0.00396
Sn1 0.00185 0.00256 -0.00215
Sn2 0.02882 0.01319 0.00632
Sn3 -0.00007 -0.00076 0.00357

F21 moved by -0.00641 -0.01356 0.00001
F1 -0.00154 0.00008 0.00163
F2 -0.00113 -0.00154 -0.00235
F3 -0.00024 0.00065 -0.00010
F4 0.00080 -0.00015 -0.00105
F5 -0.00090 0.00242 0.00722
F6 -0.00073 0.00114 -0.00313
F7 0.00023 -0.00185 -0.00019
F8 -0.00225 -0.00059 0.00511
F9 -0.00029 0.00511 -0.00855
F10 -0.00063 -0.00156 -0.00066
F11 -0.00132 0.00038 0.00125
F12 -0.00110 0.00024 0.00074
F13 0.00035 -0.00049 -0.00434
F14 0.00511 0.00132 0.00027
F15 0.00344 -0.00041 -0.00178
F16 -0.00702 -0.00089 0.00293
F17 -0.00045 -0.00166 -0.00225
F18 0.00101 0.00616 -0.00491
F19 -0.00132 -0.00115 0.00269
F20 -0.01518 -0.02740 0.00607
F21 0.09787 0.05795 -0.00740
F22 -0.00016 -0.00246 0.00213
F23 0.00091 0.00181 0.00433
F24 0.00137 0.00113 -0.00649
F25 0.00629 -0.00031 0.00033
F26 -0.00127 -0.00164 -0.00234
F27 0.00074 0.00220 0.00327
F28 0.00061 -0.00051 -0.00064
F29 -0.00017 -0.00169 0.00001
F30 0.00148 -0.00242 0.00127
F31 -0.02130 -0.03796 0.00137
F32 -0.00039 -0.00109 0.00005
F33 0.00188 -0.00299 0.00493
F34 -0.00012 0.00149 0.00063
F35 0.00029 0.00264 -0.00274
F36 -0.00342 -0.00351 -0.00463
F37 -0.00204 -0.00014 -0.00138
F38 -0.00027 -0.00017 -0.00024
F39 0.00044 0.00130 -0.00059
F40 -0.00273 0.00033 -0.00334
F41 0.00138 0.00047 0.00145
F42 -0.00666 0.00176 0.01513
F43 -0.01162 0.00532 -0.00137
F44 0.00056 0.00018 0.00098
Ti1 -0.00012 -0.00027 -0.00156
Ti2 -0.00129 0.00002 0.00407
Mn1 -0.00122 0.00095 0.00082
Mn2 0.00040 0.00245 -0.00110
Mn3 0.00066 0.00031 -0.00770
Fe1 -0.00028 0.00026 0.00036
Fe2 0.00375 0.02209 0.00444
Zr1 -0.01423 -0.01414 -0.00010
Zr2 0.00188 0.00089 0.00867
Sn1 0.00191 0.00143 -0.00170
Sn2 -0.02988 -0.01345 -0.00689
Sn3 -0.00206 -0.00207 -0.00277

F21 moved by 0.00223 0.00245 0.01463
F1 -0.00165 0.00018 0.00263
F2 -0.00105 -0.00145 -0.00176
F3 -0.00033 0.00030 -0.00144
F4 0.00095 0.00004 -0.00086
F5 -0.00731 0.00025 0.00348
F6 -0.00068 -0.00188 -0.00182
F7 -0.00049 0.00060 -0.00054
F8 -0.00237 -0.00025 0.00548
F9 0.01631 -0.00700 0.02137
F10 0.00009 0.00134 -0.00213
F11 0.00100 0.00007 0.00194
F12 -0.00115 0.00021 0.00512
F13 0.00034 -0.00074 -0.00270
F14 -0.00137 0.00000 -0.00288
F15 0.00075 -0.00049 -0.00048
F16 0.00542 0.00061 -0.00300
F17 -0.00037 0.00006 -0.00088
F18 0.01865 -0.00926 0.02774
F19 -0.00152 -0.00106 0.00247
F20 0.00036 0.00484 -0.00479
F21 -0.04912 0.00501 -0.06612
F22 -0.00012 -0.00248 0.00247
F23 0.00105 0.00154 0.00549
F24 0.00173 0.00080 -0.00183
F25 -0.00210 -0.00107 -0.00248
F26 -0.00142 -0.00150 -0.00204
F27 -0.00134 0.00232 0.00511
F28 0.00072 -0.00110 -0.00087
F29 0.00013 0.00034 -0.00016
F30 0.00138 -0.00023 0.00205
F31 0.00419 0.00961 -0.00451
F32 0.00026 0.00054 -0.00045
F33 -0.00055 -0.00321 0.00664
F34 -0.00019 0.00169 0.00213
F35 0.00030 0.00281 -0.00166
F36 0.00200 0.00121 -0.00049
F37 0.00092 -0.00008 -0.00001
F38 -0.00019 -0.00067 -0.00125
F39 0.00045 0.00149 -0.00035
F40 0.00133 0.00106 0.00113
F41 0.00239 -0.00223 0.00352
F42 -0.01116 -0.00113 0.00828
F43 0.00404 -0.00186 -0.00098
F44 0.00029 0.00007 0.00118
Ti1 -0.00013 0.00126 -0.00374
Ti2 -0.00268 -0.00007 -0.01440
Mn1 -0.00058 -0.00099 -0.00054
Mn2 0.00030 0.00007 -0.00281
Mn3 0.00031 0.00060 -0.00720
Fe1 0.00062 0.00007 0.00387
Fe2 -0.00131 -0.00696 0.00297
Zr1 0.00148 0.00329 0.01748
Zr2 -0.00175 -0.00235 -0.01013
Sn1 0.00177 0.00354 -0.00416
Sn2 0.02085 0.00376 0.02105
Sn3 0.00056 -0.00156 -0.00431

F21 moved by -0.00223 -0.00245 -0.01463
F1 -0.00153 0.00014 0.00092
F2 -0.00109 -0.00148 -0.00483
F3 -0.00034 0.00086 0.00072
F4 0.00062 0.00004 -0.00112
F5 0.00830 0.00051 -0.00603
F6 -0.00080 0.00200 -0.00356
F7 0.00020 -0.00045 0.00038
F8 -0.00206 -0.00179 0.00445
F9 -0.01599 0.00618 -0.02066
F10 -0.00053 -0.00045 -0.00006
F11 -0.00042 0.00020 0.00043
F12 -0.00110 0.00032 -0.00150
F13 0.00040 -0.00043 -0.00556
F14 0.00146 0.00159 0.00288
F15 0.00258 -0.00048 -0.00253
F16 -0.00532 -0.00125 0.00359
F17 -0.00066 -0.00280 -0.00226
F18 -0.01972 0.01074 -0.02782
F19 -0.00122 0.00030 0.00211
F20 -0.00028 -0.00313 0.00463
F21 0.04943 -0.00465 0.06587
F22 -0.00015 -0.00238 0.00189
F23 0.00094 0.00201 0.00339
F24 0.00107 0.00118 -0.00870
F25 0.00206 0.00041 0.00289
F26 -0.00112 -0.00163 -0.00246
F27 0.00031 0.00158 0.00248
F28 0.00080 0.00136 -0.00120
F29 -0.00005 -0.00083 0.00029
F30 0.00127 -0.00277 0.00108
F31 -0.00485 -0.00980 0.00460
F32 -0.00019 -0.00006 0.00061
F33 0.00188 -0.00290 0.00388
F34 -0.00002 0.00128 -0.00052
F35 0.00024 0.00267 -0.00355
F36 -0.00180 -0.00082 -0.00060
F37 -0.00194 -0.00039 -0.00197
F38 -0.00035 0.00017 0.00047
F39 0.00060 -0.00046 -0.00114
F40 -0.00277 -0.00107 -0.00081
F41 0.00102 0.00188 0.00028
F42 0.01176 0.00058 -0.00590
F43 -0.00434 0.00189 0.00029
F44 0.00070 0.00039 0.00071
Ti1 -0.00005 0.00005 -0.00006
Ti2 0.00034 0.00135 0.00998
Mn1 -0.00133 -0.00032 0.00234
Mn2 0.00040 0.00129 -0.00026
Mn3 -0.00008 -0.00035 0.00148
Fe1 0.00049 -0.00146 -0.00201
Fe2 0.00121 0.00593 -0.00041
Zr1 -0.00157 -0.00396 -0.01660
Zr2 0.00413 0.00438 0.01500
Sn1 0.00199 0.00041 0.00030
Sn2 -0.01984 -0.00438 -0.02105
Sn3 -0.00273 -0.00127 0.00512

F22 moved by 0.01500 0.00001 0.00001
F1 0.00902 0.00276 0.01031
F2 0.00050 -0.00107 -0.00336
F3 -0.00045 0.00055 0.00073
F4 -0.00008 0.00026 -0.00083
F5 0.00024 0.00234 -0.00142
F6 -0.00199 -0.00013 -0.00266
F7 -0.00401 0.00016 -0.00015
F8 0.00761 0.01645 0.00648
F9 -0.00024 -0.00015 -0.00051
F10 0.00000 0.00057 -0.00255
F11 0.00044 0.00142 0.00125
F12 -0.00105 -0.00215 0.00136
F13 -0.00106 -0.00072 -0.00427
F14 0.00012 -0.00049 0.00066
F15 0.00071 -0.00086 -0.00120
F16 -0.00037 -0.00062 0.00037
F17 -0.00064 -0.00052 -0.00173
F18 0.00024 -0.00071 0.00105
F19 0.00401 0.01889 0.00036
F20 -0.00003 0.00317 -0.00130
F21 -0.00008 0.00028 -0.00008
F22 -0.32400 -0.01136 0.01451
F23 0.01610 -0.00135 -0.01188
F24 -0.00170 0.00245 -0.00862
F25 0.00012 0.00137 0.00102
F26 -0.00134 -0.00213 -0.00270
F27 -0.00540 0.00417 0.00394
F28 0.00176 -0.00042 -0.00133
F29 0.00847 -0.00068 -0.02010
F30 0.00934 -0.01709 -0.00059
F31 -0.00049 -0.00166 -0.00069
F32 0.00445 0.00041 -0.00013
F33 0.00343 -0.00116 0.00541
F34 -0.00024 0.00326 0.00067
F35 0.00215 0.00308 -0.00174
F36 -0.00010 0.00038 -0.00071
F37 -0.00068 0.00016 -0.00136
F38 0.01282 -0.00247 0.02487
F39 0.00047 0.00044 -0.00075
F40 -0.00082 -0.00171 -0.00074
F41 0.01186 -0.02606 0.00408
F42 0.00049 -0.00048 0.00091
F43 0.00023 -0.00002 -0.00048
F44 0.05078 0.00157 0.00135
Ti1 0.00330 0.00107 -0.00196
Ti2 0.00255 0.00000 0.00029
Mn1 0.12336 0.01800 0.00181
Mn2 -0.00133 0.00103 -0.00168
Mn3 -0.00159 -0.00004 -0.00236
Fe1 0.00003 -0.00162 -0.00879
Fe2 -0.00018 -0.00089 0.01056
Zr1 0.00046 -0.00313 0.00118
Zr2 0.00025 0.02064 0.00484
Sn1 0.07164 -0.00527 -0.01118
Sn2 0.00062 0.00267 0.00020
Sn3 0.00028 -0.02266 -0.00051

F22 moved by -0.01500 -0.00001 -0.00001
F1 -0.01235 -0.00255 -0.00729
F2 -0.00265 -0.00185 -0.00326
F3 -0.00022 0.00062 -0.00138
F4 0.00167 -0.00019 -0.00114
F5 0.00056 -0.00161 -0.00102
F6 0.00051 0.00030 -0.00271
F7 0.00373 -0.00001 -0.00002
F8 -0.01186 -0.01799 0.00348
F9 0.00000 -0.00039 0.00073
F10 -0.00044 0.00031 0.00041
F11 0.00018 -0.00113 0.00112
F12 -0.00119 0.00268 0.00222
F13 0.00181 -0.00042 -0.00390
F14 -0.00010 0.00215 -0.00066
F15 0.00269 -0.00010 -0.00180
F16 0.00046 -0.00001 0.00021
F17 -0.00039 -0.00228 -0.00140
F18 -0.00066 0.00171 -0.00031
F19 -0.00653 -0.02002 0.00425
F20 0.00021 -0.00135 0.00114
F21 -0.00023 0.00027 -0.00008
F22 0.32905 0.01179 -0.01146
F23 -0.01399 0.00482 0.02020
F24 0.00449 -0.00061 -0.00161
F25 -0.00011 -0.00211 -0.00063
F26 -0.00122 -0.00100 -0.00179
F27 0.00436 -0.00060 0.00362
F28 -0.00024 0.00069 -0.00074
F29 -0.00830 0.00023 0.02069
F30 -0.00692 0.01469 0.00370
F31 -0.00024 0.00140 0.00070
F32 -0.00440 0.00007 0.00030
F33 -0.00211 -0.00501 0.00512
F34 0.00002 -0.00030 0.00091
F35 -0.00164 0.00237 -0.00349
F36 0.00029 0.00003 -0.00033
F37 -0.00041 -0.00063 -0.00061
F38 -0.01336 0.00192 -0.02512
F39 0.00058 0.00061 -0.00073
F40 -0.00058 0.00174 0.00108
F41 -0.00853 0.02534 -0.00026
F42 0.00037 -0.00005 0.00139
F43 -0.00051 0.00004 -0.00021
F44 -0.05091 -0.00121 0.00066
Ti1 -0.00350 0.00020 -0.00198
Ti2 -0.00491 0.00131 -0.00487
Mn1 -0.14376 -0.02219 0.00105
Mn2 0.00204 0.00038 -0.00139
Mn3 0.00184 0.00026 -0.00335
Fe1 0.00112 0.00021 0.01062
Fe2 0.00005 -0.00013 -0.00810
Zr1 -0.00031 0.00247 -0.00033
Zr2 0.00189 -0.01875 -0.00004
Sn1 -0.05371 0.00729 0.00741
Sn2 0.00060 -0.00335 -0.00052
Sn3 -0.00225 0.01991 0.00136

F22 moved by 0.00641 0.01356 -0.00001
F1 0.00617 -0.00016 0.00645
F2 -0.00040 -0.00137 -0.00346
F3 -0.00041 0.00047 0.00041
F4 0.00079 0.00015 -0.00081
F5 0.00069 0.00194 -0.00118
F6 -0.00126 -0.00123 -0.00270
F7 -0.00175 0.00002 -0.00015
F8 0.00600 0.00859 0.00590
F9 -0.00015 -0.00031 -0.00117
F10 -0.00013 0.00051 -0.00169
F11 0.00050 0.00163 0.00123
F12 -0.00143 -0.00025 0.00173
F13 -0.00020 0.00007 -0.00184
F14 0.00003 0.00033 0.00023
F15 0.00046 -0.00066 -0.00151
F16 -0.00009 -0.00019 0.00008
F17 -0.00062 -0.00007 -0.00184
F18 -0.00033 0.00058 0.00034
F19 0.01445 0.02073 -0.00081
F20 0.00004 0.00196 -0.00073
F21 -0.00023 0.00036 -0.00012
F22 -0.14733 -0.07168 0.01337
F23 0.00667 -0.00142 -0.00190
F24 0.00021 0.00674 -0.01736
F25 0.00013 0.00015 0.00060
F26 -0.00170 -0.00179 -0.00234
F27 -0.00356 0.02091 0.00681
F28 0.00120 -0.00056 -0.00114
F29 0.00276 -0.00293 -0.00776
F30 -0.00350 -0.00785 0.00060
F31 -0.00047 -0.00093 -0.00025
F32 0.00183 0.00026 -0.00004
F33 0.00209 -0.00025 0.00504
F34 0.00012 0.00293 0.00075
F35 0.00111 0.00302 -0.00198
F36 0.00007 0.00036 -0.00071
F37 0.00018 -0.00012 -0.00132
F38 0.00468 -0.00318 0.00938
F39 0.00050 0.00110 -0.00064
F40 -0.00088 -0.00044 -0.00003
F41 -0.00272 -0.00079 0.00218
F42 0.00044 -0.00032 0.00091
F43 0.00006 0.00006 -0.00047
F44 0.02312 -0.00202 0.00124
Ti1 0.00143 0.00107 -0.00428
Ti2 0.00071 0.00079 0.00295
Mn1 0.07953 0.03448 0.00019
Mn2 -0.00037 0.00052 -0.00196
Mn3 -0.00060 0.00004 -0.00245
Fe1 0.00028 -0.00069 -0.00298
Fe2 -0.00007 -0.00033 0.00518
Zr1 -0.00012 -0.00208 0.00125
Zr2 0.00533 0.00189 0.00439
Sn1 0.00933 0.00754 -0.00607
Sn2 0.00085 0.00039 0.00013
Sn3 -0.00347 -0.01803 0.00022

F22 moved by -0.00641 -0.01356 0.00001
F1 -0.00943 0.00055 -0.00313
F2 -0.00175 -0.00157 -0.00313
F3 -0.00026 0.00069 -0.00109
F4 0.00079 -0.00007 -0.00116
F5 0.00012 -0.00120 -0.00124
F6 -0.00021 0.00136 -0.00268
F7 0.00147 0.00014 -0.00001
F8 -0.01015 -0.01040 0.00405
F9 -0.00009 -0.00024 0.00133
F10 -0.00031 0.00038 -0.00047
F11 0.00013 -0.00135 0.00114
F12 -0.00083 0.00078 0.00189
F13 0.00095 -0.00126 -0.00642
F14 -0.00002 0.00135 -0.00024
F15 0.00289 -0.00030 -0.00149
F16 0.00019 -0.00044 0.00050
F17 -0.00041 -0.00268 -0.00130
F18 -0.00010 0.00043 0.00040
F19 -0.01793 -0.02251 0.00558
F20 0.00014 -0.00011 0.00057
F21 -0.00010 0.00020 -0.00004
F22 0.15222 0.06656 -0.00928
F23 -0.00475 0.00490 0.01075
F24 0.00255 -0.00466 0.00659
F25 -0.00011 -0.00091 -0.00021
F26 -0.00085 -0.00133 -0.00216
F27 0.00240 -0.01629 0.00097
F28 0.00032 0.00083 -0.00093
F29 -0.00254 0.00251 0.00788
F30 0.00630 0.00500 0.00251
F31 -0.00027 0.00065 0.00026
F32 -0.00177 0.00021 0.00020
F33 -0.00083 -0.00586 0.00547
F34 -0.00033 0.00003 0.00083
F35 -0.00058 0.00246 -0.00323
F36 0.00013 0.00006 -0.00034
F37 -0.00122 -0.00035 -0.00066
F38 -0.00530 0.00261 -0.01020
F39 0.00055 -0.00005 -0.00084
F40 -0.00053 0.00045 0.00036
F41 0.00611 0.00053 0.00162
F42 0.00042 -0.00021 0.00140
F43 -0.00033 -0.00005 -0.00023
F44 -0.02255 0.00252 0.00069
Ti1 -0.00164 0.00021 0.00042
Ti2 -0.00304 0.00052 -0.00731
Mn1 -0.08633 -0.03563 0.00190
Mn2 0.00108 0.00085 -0.00112
Mn3 0.00084 0.00021 -0.00329
Fe1 0.00083 -0.00070 0.00489
Fe2 -0.00003 -0.00070 -0.00263
Zr1 0.00025 0.00141 -0.00038
Zr2 -0.00292 0.00000 0.00042
Sn1 -0.00489 -0.00377 0.00223
Sn2 0.00037 -0.00107 -0.00044
Sn3 0.00132 0.01527 0.00064

F22 moved by 0.00223 0.00245 0.01463
F1 0.01585 0.00299 0.00593
F2 -0.00097 -0.00172 -0.00316
F3 -0.00041 0.00053 0.00202
F4 0.00101 0.00013 -0.00061
F5 0.00053 0.00081 -0.00129
F6 -0.00084 0.00046 -0.00220
F7 -0.00078 0.00007 0.00058
F8 0.00015 0.00183 0.00380
F9 -0.00025 -0.00032 0.00217
F10 -0.00028 0.00037 0.00036
F11 0.00024 0.00045 0.00087
F12 -0.00115 -0.00012 0.00065
F13 0.00029 0.00063 -0.00168
F14 0.00007 0.00001 0.00053
F15 0.00227 -0.00061 -0.00117
F16 -0.00010 -0.00060 0.00055
F17 -0.00048 -0.00221 -0.00120
F18 -0.00023 0.00025 0.00009
F19 -0.00070 0.00207 -0.00067
F20 0.00010 0.00045 0.00018
F21 -0.00007 0.00031 0.00018
F22 -0.03784 -0.00986 -0.04659
F23 -0.00442 0.00191 0.00507
F24 0.00076 -0.00650 0.00479
F25 0.00013 0.00066 0.00084
F26 -0.00151 -0.00151 -0.00195
F27 -0.00143 0.01029 0.00300
F28 0.00081 0.00022 -0.00072
F29 -0.01522 -0.00127 0.00897
F30 0.00202 -0.00432 0.00000
F31 -0.00044 0.00019 0.00027
F32 0.00065 0.00032 0.00083
F33 0.00091 -0.00210 0.00483
F34 -0.00010 0.00171 0.00002
F35 0.00051 0.00311 -0.00211
F36 0.00014 0.00027 0.00005
F37 -0.00121 -0.00028 -0.00064
F38 0.01070 -0.00206 0.01022
F39 0.00052 0.00089 -0.00044
F40 -0.00078 0.00011 -0.00026
F41 0.00204 -0.00225 -0.00011
F42 0.00043 -0.00035 0.00234
F43 -0.00011 0.00005 -0.00004
F44 0.00690 -0.00006 -0.00274
Ti1 0.00028 -0.00045 -0.00609
Ti2 -0.00114 0.00168 -0.00755
Mn1 0.01196 0.00543 0.02681
Mn2 0.00021 0.00066 -0.00323
Mn3 0.00006 0.00034 -0.00412
Fe1 0.00006 -0.00109 -0.00505
Fe2 0.00035 -0.00032 -0.00187
Zr1 0.00015 -0.00055 -0.00166
Zr2 0.00276 0.00245 0.00573
Sn1 0.00907 0.00234 0.00408
Sn2 0.00061 0.00006 -0.00136
Sn3 -0.00208 -0.00557 0.00258

F22 moved by -0.00223 -0.00245 -0.01463
F1 -0.01964 -0.00278 -0.00274
F2 -0.00118 -0.00122 -0.00342
F3 -0.00026 0.00063 -0.00269
F4 0.00056 -0.00004 -0.00136
F5 0.00028 -0.00006 -0.00118
F6 -0.00064 -0.00032 -0.00318
F7 0.00049 0.00008 -0.00074
F8 -0.00454 -0.00382 0.00611
F9 0.00000 -0.00022 -0.00201
F10 -0.00016 0.00052 -0.00252
F11 0.00035 -0.00018 0.00150
F12 -0.00111 0.00065 0.00298
F13 0.00045 -0.00185 -0.00661
F14 -0.00005 0.00165 -0.00052
F15 0.00107 -0.00036 -0.00183
F16 0.00021 -0.00004 0.00003
F17 -0.00055 -0.00054 -0.00194
F18 -0.00019 0.00075 0.00064
F19 -0.00194 -0.00279 0.00524
F20 0.00008 0.00138 -0.00036
F21 -0.00025 0.00025 -0.00035
F22 0.03773 0.00433 0.05114
F23 0.00647 0.00164 0.00375
F24 0.00208 0.00875 -0.01554
F25 -0.00011 -0.00140 -0.00045
F26 -0.00102 -0.00161 -0.00254
F27 0.00037 -0.00632 0.00454
F28 0.00071 0.00005 -0.00134
F29 0.01491 0.00078 -0.00853
F30 0.00068 0.00136 0.00313
F31 -0.00030 -0.00047 -0.00026
F32 -0.00057 0.00016 -0.00066
F33 0.00041 -0.00401 0.00569
F34 -0.00011 0.00126 0.00159
F35 0.00003 0.00237 -0.00310
F36 0.00005 0.00015 -0.00110
F37 0.00017 -0.00019 -0.00133
F38 -0.01091 0.00148 -0.01073
F39 0.00053 0.00014 -0.00104
F40 -0.00063 -0.00010 0.00058
F41 0.00132 0.00192 0.00390
F42 0.00043 -0.00018 -0.00003
F43 -0.00016 -0.00003 -0.00065
F44 -0.00601 0.00050 0.00466
Ti1 -0.00047 0.00174 0.00226
Ti2 -0.00118 -0.00039 0.00320
Mn1 -0.01263 -0.00646 -0.02494
Mn2 0.00050 0.00071 0.00013
Mn3 0.00018 -0.00008 -0.00164
Fe1 0.00104 -0.00031 0.00688
Fe2 -0.00044 -0.00071 0.00439
Zr1 -0.00001 -0.00012 0.00255
Zr2 -0.00042 -0.00049 -0.00093
Sn1 -0.00618 0.00179 -0.00808
Sn2 0.00061 -0.00073 0.00105
Sn3 -0.00006 0.00272 -0.00176

F23 moved by 0.01500 0.00001 0.00001
F1 -0.00049 0.00018 0.00200
F2 0.00554 0.00906 -0.00892
F3 -0.00041 0.00069 0.00068
F4 0.00264 0.00014 -0.00081
F5 0.00042 0.00044 -0.00099
F6 0.00265 0.00025 0.00152
F7 0.00002 0.00008 -0.00006
F8 -0.00474 0.00123 0.00578
F9 -0.00012 -0.00047 0.00133
F10 -0.00030 0.00033 -0.00225
F11 0.00046 0.00031 0.00119
F12 -0.00106 0.00023 0.00186
F13 0.00346 0.00313 -0.00052
F14 -0.00001 0.00106 0.00000
F15 0.00398 -0.00056 -0.00136
F16 -0.00001 -0.00028 0.00028
F17 -0.00047 -0.00324 -0.00129
F18 -0.00037 0.00053 0.00022
F19 -0.00075 -0.00018 0.00218
F20 0.00016 0.00078 -0.00006
F21 0.00006 0.00027 -0.00006
F22 0.01483 -0.00321 -0.00546
F23 -0.03613 -0.00131 0.01659
F24 0.00626 -0.00480 -0.00074
F25 -0.00003 -0.00039 0.00031
F26 -0.00335 -0.00123 -0.00177
F27 -0.00082 0.00141 0.00375
F28 0.00157 0.00006 -0.00266
F29 0.00095 -0.00010 -0.00018
F30 0.00205 -0.00142 0.00155
F31 -0.00034 -0.00014 -0.00008
F32 -0.00017 0.00025 0.00015
F33 0.00068 -0.00370 0.00542
F34 -0.00008 0.00143 0.00063
F35 0.00580 -0.00392 -0.00739
F36 0.00006 0.00015 -0.00042
F37 -0.00254 -0.00050 -0.00057
F38 -0.00101 -0.00035 -0.00052
F39 0.00046 0.00236 -0.00058
F40 -0.00065 0.00006 0.00013
F41 -0.00147 0.00302 -0.00036
F42 0.00049 -0.00007 -0.00025
F43 -0.00035 0.00002 -0.00034
F44 0.01103 0.00009 0.00671
Ti1 -0.00038 -0.00311 -0.00763
Ti2 -0.00228 0.00415 -0.00858
Mn1 -0.01518 -0.00239 0.00112
Mn2 0.00079 0.00244 0.00264
Mn3 0.00006 -0.00142 0.00191
Fe1 0.00073 -0.00083 0.00039
Fe2 -0.00034 -0.00050 0.00169
Zr1 0.00019 -0.00007 -0.00035
Zr2 0.00154 0.00043 0.00230
Sn1 0.00737 0.00176 -0.00923
Sn2 0.00069 -0.00048 0.00035
Sn3 -0.00111 -0.00173 0.00061

F23 moved by -0.01500 -0.00001 -0.00001
F1 -0.00268 0.00015 0.00155
F2 -0.00756 -0.01170 0.00226
F3 -0.00025 0.00047 -0.00138
F4 -0.00107 -0.00005 -0.00116
F5 0.00039 0.00030 -0.00149
F6 -0.00424 -0.00011 -0.00704
F7 -0.00032 0.00008 -0.00010
F8 0.00031 -0.00339 0.00410
F9 -0.00013 -0.00007 -0.00119
F10 -0.00013 0.00056 0.00008
F11 0.00014 -0.00005 0.00119
F12 -0.00120 0.00030 0.00179
F13 -0.00280 -0.00442 -0.00777
F14 0.00003 0.00061 0.00000
F15 -0.00064 -0.00040 -0.00165
F16 0.00012 -0.00036 0.00030
F17 -0.00057 0.00049 -0.00185
F18 -0.00006 0.00048 0.00050
F19 -0.00199 -0.00061 0.00239
F20 0.00002 0.00106 -0.00011
F21 -0.00038 0.00029 -0.00011
F22 -0.01525 -0.00161 0.01004
F23 0.03808 0.00478 -0.00454
F24 -0.00358 0.00697 -0.00985
F25 0.00004 -0.00036 0.00008
F26 0.00082 -0.00189 -0.00271
F27 -0.00021 0.00250 0.00385
F28 -0.00003 0.00021 0.00057
F29 -0.00087 -0.00038 0.00029
F30 0.00059 -0.00154 0.00158
F31 -0.00040 -0.00013 0.00008
F32 0.00024 0.00023 0.00000
F33 0.00063 -0.00242 0.00511
F34 -0.00013 0.00153 0.00098
F35 -0.00512 0.00919 0.00210
F36 0.00013 0.00026 -0.00063
F37 0.00151 0.00002 -0.00140
F38 0.00047 -0.00016 -0.00029
F39 0.00059 -0.00134 -0.00091
F40 -0.00076 -0.00005 0.00019
F41 0.00492 -0.00325 0.00410
F42 0.00036 -0.00047 0.00254
F43 0.00008 0.00000 -0.00035
F44 -0.01005 0.00035 -0.00469
Ti1 0.00017 0.00440 0.00381
Ti2 -0.00006 -0.00286 0.00426
Mn1 0.01328 0.00108 0.00068
Mn2 -0.00007 -0.00109 -0.00572
Mn3 0.00019 0.00169 -0.00766
Fe1 0.00038 -0.00056 0.00150
Fe2 0.00024 -0.00054 0.00087
Zr1 -0.00005 -0.00060 0.00127
Zr2 0.00085 0.00147 0.00247
Sn1 -0.00344 0.00208 0.00236
Sn2 0.00054 -0.00019 -0.00063
Sn3 -0.00107 -0.00102 0.00020

F23 moved by 0.00641 0.01356 -0.00001
F1 -0.00107 -0.00010 0.00182
F2 0.01119 0.01200 -0.01158
F3 -0.00029 0.00046 0.00100
F4 0.00222 0.00006 -0.00057
F5 0.00031 0.00096 -0.00062
F6 0.00085 -0.00243 -0.00084
F7 -0.00008 0.00006 -0.00002
F8 -0.00309 0.00901 0.01244
F9 -0.00019 -0.00048 -0.00039
F10 -0.00027 0.00040 -0.00047
F11 0.00256 0.00156 0.00129
F12 -0.00121 0.00144 0.00204
F13 0.00497 0.00343 0.00065
F14 0.00002 0.00109 -0.00010
F15 0.00210 -0.00058 -0.00184
F16 0.00028 -0.00015 0.00006
F17 -0.00067 0.00012 -0.00170
F18 -0.00062 0.00100 -0.00076
F19 -0.00103 -0.00038 0.00219
F20 0.00008 0.00112 -0.00007
F21 -0.00026 0.00033 -0.00027
F22 0.00357 -0.00460 -0.00028
F23 -0.01774 -0.03797 0.00055
F24 -0.00231 0.00289 -0.00770
F25 -0.00002 -0.00070 0.00033
F26 -0.00179 0.00044 0.00072
F27 -0.00229 0.00257 0.00390
F28 0.00111 -0.00274 -0.00177
F29 0.00033 -0.00024 0.00001
F30 0.00182 -0.00116 0.00174
F31 -0.00037 -0.00036 -0.00007
F32 -0.00002 0.00018 0.00020
F33 -0.00068 -0.00253 0.00521
F34 -0.00023 0.00271 0.00066
F35 -0.00325 0.00433 -0.00044
F36 0.00009 0.00036 -0.00061
F37 -0.00143 0.00043 -0.00218
F38 -0.00068 -0.00146 -0.00061
F39 0.00060 0.00377 -0.00060
F40 -0.00047 0.00034 -0.00010
F41 0.00225 0.01216 -0.01008
F42 0.00052 -0.00006 -0.00105
F43 -0.00021 0.00000 -0.00049
F44 0.00377 -0.00143 0.00299
Ti1 -0.00271 -0.00136 -0.00942
Ti2 0.00043 0.00202 0.00077
Mn1 -0.00575 -0.00025 0.00097
Mn2 0.00134 0.00146 -0.00388
Mn3 -0.00076 -0.00027 0.00451
Fe1 0.00060 -0.00047 0.00024
Fe2 -0.00011 -0.00039 0.00097
Zr1 -0.00006 -0.00071 0.00044
Zr2 0.00286 -0.00685 0.00367
Sn1 0.00456 0.01012 0.00738
Sn2 0.00053 -0.00077 0.00147
Sn3 0.00067 -0.00848 0.00015

F23 moved by -0.00641 -0.01356 0.00001
F1 -0.00211 0.00043 0.00174
F2 -0.01279 -0.01437 0.00479
F3 -0.00038 0.00070 -0.00171
F4 -0.00067 0.00002 -0.00141
F5 0.00050 -0.00021 -0.00185
F6 -0.00234 0.00260 -0.00456
F7 -0.00022 0.00010 -0.00014
F8 -0.00134 -0.01104 -0.00235
F9 -0.00006 -0.00006 0.00055
F10 -0.00017 0.00050 -0.00170
F11 -0.00197 -0.00129 0.00109
F12 -0.00104 -0.00091 0.00161
F13 -0.00443 -0.00478 -0.00899
F14 -0.00001 0.00058 0.00010
F15 0.00126 -0.00039 -0.00116
F16 -0.00018 -0.00049 0.00052
F17 -0.00036 -0.00288 -0.00144
F18 0.00020 0.00000 0.00150
F19 -0.00172 -0.00038 0.00239
F20 0.00010 0.00073 -0.00010
F21 -0.00006 0.00023 0.00010
F22 -0.00372 -0.00024 0.00462
F23 0.01944 0.04144 0.01132
F24 0.00509 -0.00091 -0.00284
F25 0.00003 -0.00006 0.00005
F26 -0.00074 -0.00362 -0.00530
F27 0.00124 0.00133 0.00370
F28 0.00042 0.00300 -0.00029
F29 -0.00025 -0.00025 0.00007
F30 0.00083 -0.00184 0.00139
F31 -0.00037 0.00008 0.00008
F32 0.00009 0.00029 -0.00005
F33 0.00200 -0.00358 0.00531
F34 0.00001 0.00025 0.00095
F35 0.00381 0.00117 -0.00475
F36 0.00010 0.00006 -0.00044
F37 0.00038 -0.00088 0.00018
F38 0.00014 0.00095 -0.00019
F39 0.00045 -0.00274 -0.00089
F40 -0.00094 -0.00034 0.00042
F41 0.00115 -0.01263 0.01418
F42 0.00034 -0.00047 0.00333
F43 -0.00007 0.00001 -0.00021
F44 -0.00287 0.00186 -0.00111
Ti1 0.00252 0.00262 0.00564
Ti2 -0.00276 -0.00073 -0.00514
Mn1 0.00382 -0.00106 0.00084
Mn2 -0.00065 -0.00009 0.00077
Mn3 0.00103 0.00058 -0.01023
Fe1 0.00050 -0.00093 0.00166
Fe2 0.00001 -0.00065 0.00161
Zr1 0.00021 0.00003 0.00046
Zr2 -0.00052 0.00884 0.00110
Sn1 -0.00085 -0.00643 -0.01427
Sn2 0.00069 0.00010 -0.00176
Sn3 -0.00282 0.00565 0.00066

F23 moved by 0.00223 0.00245 0.01463
F1 -0.00133 -0.00001 -0.00101
F2 -0.00246 -0.00306 -0.00698
F3 -0.00021 0.00064 0.00391
F4 0.00174 0.00045 -0.00042
F5 0.00047 0.00117 0.00160
F6 0.00555 -0.00025 0.00256
F7 -0.00035 0.00010 0.00092
F8 -0.00310 0.01763 0.01035
F9 -0.00021 -0.00085 0.00340
F10 -0.00047 0.00048 0.00215
F11 0.00040 0.00043 0.00055
F12 -0.00095 0.00015 -0.00212
F13 0.00337 0.00223 -0.00495
F14 0.00005 0.00077 0.00105
F15 0.00225 -0.00084 -0.00146
F16 -0.00034 -0.00059 0.00148
F17 -0.00045 -0.00196 -0.00135
F18 -0.00003 -0.00012 0.00213
F19 -0.00130 -0.00101 0.00186
F20 0.00022 0.00075 0.00087
F21 0.00016 0.00026 0.00089
F22 -0.01415 -0.00231 0.00411
F23 0.00634 -0.01673 -0.41586
F24 0.00321 -0.00137 -0.00755
F25 0.00005 0.00000 0.00138
F26 0.00032 0.00312 0.00239
F27 -0.00145 0.00258 0.00352
F28 -0.00207 -0.00036 0.00194
F29 0.00018 -0.00017 0.00159
F30 0.00138 -0.00104 0.00113
F31 -0.00035 -0.00009 0.00093
F32 0.00029 0.00024 0.00125
F33 0.00139 -0.00338 0.00438
F34 -0.00019 0.00194 -0.00228
F35 -0.00359 0.00566 -0.00326
F36 0.00045 0.00065 0.00100
F37 0.00086 -0.00302 0.00130
F38 -0.00033 -0.00024 0.00238
F39 0.00076 0.00203 -0.00046
F40 -0.00066 0.00010 0.00149
F41 0.00008 -0.01854 0.00716
F42 0.00032 -0.00051 0.00361
F43 -0.00023 -0.00017 0.00069
F44 0.01445 -0.00029 0.00442
Ti1 -0.00723 -0.00612 -0.00714
Ti2 -0.00700 0.00726 -0.00465
Mn1 -0.00276 -0.00043 0.00620
Mn2 0.00408 -0.00318 -0.00576
Mn3 0.00373 0.00450 -0.00518
Fe1 0.00045 -0.00099 -0.00612
Fe2 0.00009 -0.00049 -0.00381
Zr1 -0.00013 -0.00039 -0.00639
Zr2 -0.00164 0.00662 0.00593
Sn1 -0.00216 0.01727 0.39718
Sn2 0.00067 0.00011 -0.00587
Sn3 0.00184 -0.00869 0.00486

F23 moved by -0.00223 -0.00245 -0.01463
F1 -0.00185 0.00033 0.00451
F2 0.00020 0.00000 0.00051
F3 -0.00046 0.00052 -0.00459
F4 -0.00019 -0.00038 -0.00154
F5 0.00034 -0.00041 -0.00405
F6 -0.00728 0.00041 -0.00811
F7 0.00005 0.00005 -0.00108
F8 -0.00131 -0.01911 -0.00031
F9 -0.00004 0.00031 -0.00322
F10 0.00004 0.00041 -0.00429
F11 0.00021 -0.00015 0.00181
F12 -0.00130 0.00038 0.00572
F13 -0.00264 -0.00341 -0.00322
F14 -0.00003 0.00090 -0.00104
F15 0.00109 -0.00012 -0.00153
F16 0.00044 -0.00005 -0.00090
F17 -0.00058 -0.00080 -0.00178
F18 -0.00039 0.00113 -0.00139
F19 -0.00144 0.00023 0.00271
F20 -0.00003 0.00110 -0.00104
F21 -0.00048 0.00030 -0.00105
F22 0.01366 -0.00255 0.00021
F23 -0.00273 0.02001 0.39327
F24 -0.00033 0.00330 -0.00289
F25 -0.00003 -0.00075 -0.00099
F26 -0.00288 -0.00645 -0.00705
F27 0.00039 0.00132 0.00407
F28 0.00368 0.00065 -0.00408
F29 -0.00009 -0.00032 -0.00149
F30 0.00126 -0.00192 0.00200
F31 -0.00039 -0.00019 -0.00092
F32 -0.00022 0.00024 -0.00109
F33 -0.00007 -0.00273 0.00613
F34 -0.00003 0.00103 0.00386
F35 0.00410 -0.00014 -0.00184
F36 -0.00025 -0.00023 -0.00205
F37 -0.00192 0.00264 -0.00333
F38 -0.00020 -0.00028 -0.00333
F39 0.00028 -0.00102 -0.00102
F40 -0.00075 -0.00009 -0.00116
F41 0.00325 0.01775 -0.00337
F42 0.00054 -0.00002 -0.00126
F43 -0.00005 0.00018 -0.00138
F44 -0.01308 0.00071 -0.00245
Ti1 0.00713 0.00748 0.00324
Ti2 0.00472 -0.00603 0.00018
Mn1 0.00077 -0.00089 -0.00428
Mn2 -0.00343 0.00459 0.00261
Mn3 -0.00352 -0.00429 -0.00067
Fe1 0.00066 -0.00040 0.00798
Fe2 -0.00019 -0.00055 0.00635
Zr1 0.00027 -0.00029 0.00725
Zr2 0.00397 -0.00464 -0.00109
Sn1 0.00453 -0.01285 -0.36914
Sn2 0.00055 -0.00078 0.00554
Sn3 -0.00395 0.00579 -0.00397

F24 moved by 0.01500 0.00001 0.00001
F1 -0.00012 0.00203 -0.00014
F2 0.00028 -0.00143 -0.00408
F3 -0.00034 0.00069 -0.00020
F4 0.00058 0.00016 -0.00108
F5 0.00043 0.00053 -0.00054
F6 -0.00409 0.00242 -0.00199
F7 -0.00025 0.00010 -0.00001
F8 -0.00109 -0.00106 0.00679
F9 0.00245 0.00032 0.00278
F10 -0.00023 0.00037 -0.00108
F11 0.00190 0.00018 0.00148
F12 0.00260 -0.00445 -0.00222
F13 0.00051 -0.00038 -0.00485
F14 0.00005 0.00073 0.00009
F15 0.01337 -0.00079 0.01318
F16 0.00002 -0.00035 0.00042
F17 -0.00277 -0.00393 -0.00064
F18 -0.00031 0.00031 0.00040
F19 -0.00142 0.00083 0.00238
F20 0.00007 0.00092 0.00000
F21 0.00004 0.00023 0.00025
F22 -0.00323 -0.00224 0.00192
F23 0.00599 -0.00476 0.00658
F24 -0.04024 0.00020 -0.03278
F25 -0.00005 -0.00022 0.00044
F26 -0.00107 -0.00176 -0.00238
F27 -0.00246 0.00209 0.00402
F28 0.00146 0.00064 -0.00110
F29 -0.00004 -0.00023 -0.00030
F30 0.00259 -0.00090 -0.00003
F31 -0.00033 -0.00008 0.00007
F32 0.00013 0.00023 0.00016
F33 -0.00040 -0.00290 0.00545
F34 0.00661 0.01220 0.00452
F35 0.00029 0.00261 -0.00308
F36 -0.00024 0.00019 -0.00063
F37 0.00244 -0.00017 -0.01396
F38 -0.00032 -0.00040 0.00029
F39 0.00101 0.00035 -0.00083
F40 -0.00057 0.00004 -0.00003
F41 0.00164 -0.00152 0.00218
F42 0.00108 -0.00028 0.00127
F43 -0.00012 0.00005 -0.00041
F44 0.00170 0.00022 0.00111
Ti1 -0.00010 -0.00031 -0.00086
Ti2 0.01758 -0.00114 0.02224
Mn1 -0.00044 -0.00283 0.00411
Mn2 0.00044 0.00144 -0.00082
Mn3 -0.00822 0.00001 -0.00182
Fe1 0.00057 -0.00073 0.00024
Fe2 -0.00009 -0.00059 0.00113
Zr1 0.00103 0.00001 -0.00128
Zr2 0.00146 0.00256 0.00640
Sn1 0.00102 0.00570 -0.00731
Sn2 0.00023 -0.00025 -0.00058
Sn3 -0.00106 -0.00473 -0.00501

F24 moved by -0.01500 -0.00001 -0.00001
F1 -0.00311 -0.00178 0.00372
F2 -0.00241 -0.00150 -0.00253
F3 -0.00034 0.00048 -0.00048
F4 0.00098 -0.00007 -0.00090
F5 0.00039 0.00022 -0.00187
F6 0.00262 -0.00206 -0.00333
F7 -0.00005 0.00006 -0.00015
F8 -0.00329 -0.00098 0.00320
F9 -0.00272 -0.00078 -0.00210
F10 -0.00021 0.00051 -0.00107
F11 -0.00130 0.00009 0.00090
F12 -0.00496 0.00514 0.00589
F13 0.00023 -0.00078 -0.00344
F14 -0.00003 0.00095 -0.00009
F15 -0.01032 -0.00018 -0.01669
F16 0.00006 -0.00029 0.00017
F17 0.00176 0.00100 -0.00244
F18 -0.00012 0.00070 0.00037
F19 -0.00133 -0.00161 0.00220
F20 0.00011 0.00090 -0.00016
F21 -0.00032 0.00033 -0.00039
F22 0.00297 -0.00257 0.00239
F23 -0.00385 0.00808 0.00232
F24 0.04240 0.00163 0.01952
F25 0.00006 -0.00050 -0.00002
F26 -0.00147 -0.00137 -0.00213
F27 0.00142 0.00181 0.00356
F28 0.00006 -0.00038 -0.00097
F29 0.00012 -0.00026 0.00043
F30 -0.00001 -0.00209 0.00323
F31 -0.00041 -0.00020 -0.00005
F32 -0.00007 0.00024 0.00000
F33 0.00171 -0.00321 0.00507
F34 -0.00666 -0.00890 -0.00287
F35 0.00024 0.00285 -0.00215
F36 0.00041 0.00021 -0.00041
F37 -0.00341 -0.00031 0.01161
F38 -0.00022 -0.00011 -0.00106
F39 0.00004 0.00071 -0.00066
F40 -0.00084 -0.00003 0.00038
F41 0.00177 0.00113 0.00164
F42 -0.00023 -0.00025 0.00101
F43 -0.00018 -0.00004 -0.00027
F44 -0.00070 0.00023 0.00078
Ti1 -0.00007 0.00150 -0.00292
Ti2 -0.01924 0.00221 -0.02358
Mn1 -0.00148 0.00156 -0.00234
Mn2 0.00026 0.00000 -0.00224
Mn3 0.00846 0.00023 -0.00387
Fe1 0.00054 -0.00069 0.00159
Fe2 0.00000 -0.00043 0.00139
Zr1 -0.00082 -0.00062 0.00197
Zr2 0.00089 -0.00061 -0.00168
Sn1 0.00272 -0.00166 0.00336
Sn2 0.00099 -0.00042 0.00024
Sn3 -0.00110 0.00184 0.00576

F24 moved by 0.00641 0.01356 -0.00001
F1 0.00076 0.00235 -0.00083
F2 -0.00054 -0.00190 -0.00358
F3 -0.00046 0.00116 0.00110
F4 0.00229 0.00080 -0.00092
F5 0.00052 0.00048 -0.00075
F6 -0.00143 0.01624 0.01162
F7 -0.00005 0.00012 -0.00010
F8 -0.00162 -0.00293 0.00558
F9 0.00108 0.00202 -0.00448
F10 -0.00022 0.00069 -0.00147
F11 0.00130 0.00016 0.00175
F12 -0.00417 0.00184 0.00348
F13 0.00065 0.00054 -0.00512
F14 0.00001 0.00120 0.00012
F15 0.00616 -0.00342 0.00521
F16 0.00024 -0.00025 0.00030
F17 -0.00247 0.00155 -0.01184
F18 -0.00033 0.00071 0.00078
F19 -0.00116 0.00163 0.00238
F20 0.00005 0.00135 -0.00017
F21 -0.00042 0.00028 -0.00006
F22 -0.00006 0.00263 -0.00591
F23 -0.00220 0.00345 0.00326
F24 -0.01719 -0.04456 -0.00946
F25 -0.00001 -0.00087 0.00029
F26 -0.00272 -0.00099 -0.00218
F27 -0.00176 0.00240 0.00720
F28 0.00101 0.00010 -0.00094
F29 0.00012 -0.00037 -0.00114
F30 0.00196 -0.00255 0.00061
F31 -0.00033 -0.00036 0.00005
F32 -0.00004 0.00023 0.00007
F33 -0.00008 -0.00243 0.00571
F34 0.01190 0.01513 0.00606
F35 0.00014 0.00341 -0.00269
F36 0.00020 0.00022 -0.00087
F37 0.00136 -0.00273 -0.00632
F38 -0.00041 -0.00034 -0.00053
F39 0.00079 0.00206 -0.00068
F40 -0.00081 -0.00025 0.00045
F41 0.00150 0.00110 0.00174
F42 0.00069 -0.00026 0.00143
F43 0.00005 -0.00010 -0.00035
F44 0.00119 0.00030 0.00072
Ti1 -0.00013 -0.00854 -0.00226
Ti2 0.00612 0.01351 0.00446
Mn1 -0.00329 -0.00177 0.00540
Mn2 0.00054 -0.00216 -0.00088
Mn3 -0.00339 0.00065 -0.00251
Fe1 0.00056 -0.00068 0.00019
Fe2 -0.00018 -0.00074 0.00193
Zr1 -0.00008 -0.00031 0.00079
Zr2 0.00303 0.00125 0.00052
Sn1 0.00385 0.00311 -0.00001
Sn2 0.00054 -0.00034 -0.00083
Sn3 -0.00305 -0.00386 -0.00649

F24 moved by -0.00641 -0.01356 0.00001
F1 -0.00406 -0.00214 0.00444
F2 -0.00160 -0.00104 -0.00303
F3 -0.00021 0.00000 -0.00181
F4 -0.00074 -0.00072 -0.00106
F5 0.00030 0.00027 -0.00166
F6 0.00001 -0.01642 -0.01747
F7 -0.00024 0.00003 -0.00006
F8 -0.00279 0.00088 0.00436
F9 -0.00132 -0.00248 0.00513
F10 -0.00022 0.00020 -0.00070
F11 -0.00070 0.00010 0.00063
F12 0.00187 -0.00130 0.00015
F13 0.00010 -0.00172 -0.00316
F14 0.00001 0.00047 -0.00012
F15 -0.00270 0.00253 -0.00826
F16 -0.00016 -0.00039 0.00030
F17 0.00136 -0.00427 0.00845
F18 -0.00010 0.00029 -0.00001
F19 -0.00158 -0.00240 0.00221
F20 0.00014 0.00046 0.00001
F21 0.00013 0.00027 -0.00008
F22 -0.00018 -0.00761 0.01054
F23 0.00424 0.00010 0.00561
F24 0.01934 0.04647 -0.00428
F25 0.00002 0.00015 0.00013
F26 0.00020 -0.00214 -0.00232
F27 0.00069 0.00150 0.00044
F28 0.00051 0.00022 -0.00113
F29 -0.00004 -0.00012 0.00128
F30 0.00068 -0.00042 0.00254
F31 -0.00040 0.00009 -0.00004
F32 0.00011 0.00025 0.00009
F33 0.00139 -0.00368 0.00481
F34 -0.01154 -0.01155 -0.00435
F35 0.00039 0.00207 -0.00254
F36 -0.00002 0.00017 -0.00017
F37 -0.00254 0.00220 0.00434
F38 -0.00012 -0.00017 -0.00024
F39 0.00026 -0.00107 -0.00082
F40 -0.00061 0.00026 -0.00010
F41 0.00192 -0.00147 0.00208
F42 0.00017 -0.00028 0.00088
F43 -0.00034 0.00012 -0.00033
F44 -0.00021 0.00016 0.00117
Ti1 -0.00006 0.00989 -0.00151
Ti2 -0.00825 -0.01240 -0.00562
Mn1 0.00141 0.00046 -0.00365
Mn2 0.00016 0.00353 -0.00217
Mn3 0.00363 -0.00039 -0.00321
Fe1 0.00055 -0.00073 0.00166
Fe2 0.00008 -0.00028 0.00059
Zr1 0.00028 -0.00029 -0.00010
Zr2 -0.00065 0.00071 0.00421
Sn1 -0.00012 0.00088 -0.00386
Sn2 0.00068 -0.00033 0.00046
Sn3 0.00087 0.00102 0.00721

F24 moved by 0.00223 0.00245 0.01463
F1 -0.00294 -0.00127 0.00100
F2 0.00020 -0.00146 -0.00883
F3 -0.00048 0.00172 0.00213
F4 -0.00047 0.00039 -0.00152
F5 0.00178 0.00124 0.00620
F6 -0.00090 0.02720 0.00360
F7 0.00012 0.00001 0.00130
F8 0.00103 -0.00192 0.00812
F9 -0.00025 0.00482 0.03764
F10 -0.00040 -0.00039 0.00067
F11 0.00055 0.00046 0.00196
F12 -0.00598 0.00450 0.00127
F13 0.00086 0.00043 -0.01093
F14 0.00002 0.00061 0.00142
F15 0.02978 -0.00074 0.00362
F16 -0.00182 -0.00070 0.00278
F17 0.00017 -0.02667 0.00080
F18 -0.00047 0.00115 0.00483
F19 -0.00144 -0.00125 0.00281
F20 0.00056 -0.00125 0.00185
F21 0.00291 0.00011 0.00291
F22 -0.00382 -0.01294 0.01337
F23 0.00516 -0.00307 0.00210
F24 -0.02921 0.00095 -0.39861
F25 -0.00004 0.00222 0.00315
F26 -0.00010 -0.00162 -0.00310
F27 -0.00263 0.00863 0.01648
F28 0.00089 0.00513 -0.00143
F29 -0.00045 -0.00032 0.00489
F30 -0.00152 -0.00271 0.00376
F31 -0.00023 0.00053 0.00158
F32 -0.00029 0.00026 0.00146
F33 0.00004 -0.00110 0.00549
F34 0.00872 0.01197 -0.00061
F35 0.00004 0.00195 -0.00707
F36 -0.00076 -0.00059 0.00254
F37 -0.02511 -0.00021 0.00332
F38 0.00005 -0.00044 0.00508
F39 0.00073 -0.00179 -0.00143
F40 -0.00149 0.00028 0.00467
F41 0.00175 -0.00046 0.00239
F42 0.00085 -0.00030 0.00254
F43 -0.00221 0.00012 0.00180
F44 -0.00043 -0.00013 0.00136
Ti1 0.00030 -0.00885 0.00693
Ti2 0.02275 -0.01059 0.33880
Mn1 0.00790 0.00572 -0.00443
Mn2 0.00033 0.00646 0.00416
Mn3 -0.00190 -0.00015 0.00356
Fe1 0.00059 -0.00238 -0.00666
Fe2 0.00029 0.00059 -0.00606
Zr1 0.00364 0.00403 -0.02367
Zr2 0.01002 -0.00668 -0.00753
Sn1 -0.00739 0.01263 -0.01036
Sn2 0.00095 -0.00065 -0.01063
Sn3 -0.01027 -0.01354 -0.01163

F24 moved by -0.00223 -0.00245 -0.01463
F1 -0.00019 0.00164 0.00244
F2 -0.00236 -0.00148 0.00232
F3 -0.00019 -0.00057 -0.00278
F4 0.00208 -0.00030 -0.00044
F5 -0.00097 -0.00049 -0.00871
F6 -0.00057 -0.02748 -0.00898
F7 -0.00043 0.00014 -0.00147
F8 -0.00536 -0.00015 0.00187
F9 -0.00005 -0.00560 -0.03849
F10 -0.00003 0.00129 -0.00282
F11 0.00004 -0.00019 0.00039
F12 0.00377 -0.00404 0.00219
F13 -0.00012 -0.00160 0.00274
F14 -0.00001 0.00107 -0.00142
F15 -0.02703 -0.00022 -0.00656
F16 0.00196 0.00006 -0.00222
F17 -0.00120 0.02443 -0.00378
F18 0.00003 -0.00015 -0.00414
F19 -0.00131 0.00049 0.00175
F20 -0.00039 0.00314 -0.00204
F21 -0.00329 0.00046 -0.00311
F22 0.00345 0.00777 -0.00878
F23 -0.00327 0.00669 0.00666
F24 0.03395 -0.00054 0.41955
F25 0.00005 -0.00302 -0.00279
F26 -0.00247 -0.00149 -0.00139
F27 0.00151 -0.00452 -0.00839
F28 0.00063 -0.00492 -0.00062
F29 0.00053 -0.00017 -0.00487
F30 0.00413 -0.00029 -0.00063
F31 -0.00051 -0.00082 -0.00159
F32 0.00036 0.00022 -0.00131
F33 0.00128 -0.00500 0.00501
F34 -0.00892 -0.00900 0.00202
F35 0.00050 0.00354 0.00192
F36 0.00099 0.00105 -0.00360
F37 0.02456 -0.00026 -0.00519
F38 -0.00059 -0.00008 -0.00592
F39 0.00031 0.00286 -0.00004
F40 0.00008 -0.00027 -0.00439
F41 0.00167 0.00010 0.00139
F42 0.00001 -0.00023 -0.00021
F43 0.00198 -0.00011 -0.00251
F44 0.00141 0.00058 0.00050
Ti1 -0.00049 0.01009 -0.01093
Ti2 -0.02665 0.01394 -0.37475
Mn1 -0.00980 -0.00706 0.00649
Mn2 0.00037 -0.00516 -0.00735
Mn3 0.00217 0.00041 -0.00945
Fe1 0.00051 0.00102 0.00855
Fe2 -0.00039 -0.00164 0.00866
Zr1 -0.00360 -0.00482 0.02488
Zr2 -0.00759 0.00864 0.01256
Sn1 0.01114 -0.00856 0.00668
Sn2 0.00027 -0.00002 0.01038
Sn3 0.00801 0.01057 0.01256

F25 moved by 0.01500 0.00001 0.00001
F1 -0.00157 0.00017 0.00183
F2 -0.00108 -0.00148 -0.00317
F3 -0.00274 -0.00007 0.00072
F4 0.00067 0.00015 -0.00112
F5 -0.00279 0.00038 -0.00222
F6 -0.00086 0.00013 -0.00271
F7 0.00779 0.00929 -0.00089
F8 -0.00248 -0.00112 0.00494
F9 -0.00258 -0.00176 -0.00124
F10 0.00041 0.00054 -0.00084
F11 0.00028 0.00020 0.00106
F12 -0.00109 0.00022 0.00182
F13 0.00033 -0.00057 -0.00405
F14 0.00056 0.00096 -0.00006
F15 0.00173 -0.00054 -0.00150
F16 -0.00003 0.00120 -0.00067
F17 -0.00055 -0.00147 -0.00153
F18 0.00038 0.00043 0.00073
F19 -0.00136 -0.00031 0.00226
F20 0.00000 0.00307 -0.00088
F21 0.00617 -0.00956 -0.00150
F22 -0.00002 -0.00235 0.00228
F23 0.00096 0.00177 0.00449
F24 0.00134 0.00101 -0.00532
F25 -0.05977 0.00674 -0.00955
F26 -0.00144 -0.00158 -0.00225
F27 -0.00038 0.00147 0.00432
F28 0.00097 0.00000 -0.00098
F29 0.00080 -0.00005 0.00009
F30 0.00145 -0.00156 0.00152
F31 0.00321 -0.00083 -0.00018
F32 0.01325 -0.00956 0.00006
F33 0.00064 -0.00321 0.00528
F34 -0.00016 0.00148 0.00086
F35 0.00029 0.00274 -0.00253
F36 0.00119 0.00117 0.00012
F37 -0.00097 -0.00020 -0.00076
F38 -0.00221 0.00008 0.00004
F39 0.00052 0.00069 -0.00068
F40 0.00046 0.00011 -0.00059
F41 0.00175 -0.00005 0.00196
F42 0.00202 0.00004 0.00236
F43 0.02427 0.01446 0.00652
F44 0.00046 0.00019 0.00087
Ti1 0.00046 0.00029 -0.00193
Ti2 -0.00038 0.00083 -0.00187
Mn1 -0.00155 -0.00077 0.00076
Mn2 0.00004 0.00071 -0.00174
Mn3 -0.00020 0.00018 -0.00361
Fe1 0.01457 -0.01989 0.00335
Fe2 -0.01116 -0.00210 0.00056
Zr1 0.01665 0.00762 0.00290
Zr2 -0.00012 0.00104 0.00263
Sn1 0.00258 0.00196 -0.00247
Sn2 -0.01059 -0.00132 0.00189
Sn3 -0.00013 -0.00102 0.00045

F25 moved by -0.01500 -0.00001 -0.00001
F1 -0.00161 0.00016 0.00171
F2 -0.00106 -0.00146 -0.00341
F3 0.00206 0.00129 -0.00153
F4 0.00091 -0.00007 -0.00085
F5 0.00360 0.00029 -0.00014
F6 -0.00062 0.00001 -0.00268
F7 -0.00812 -0.00935 0.00075
F8 -0.00195 -0.00092 0.00499
F9 0.00236 0.00116 0.00130
F10 -0.00085 0.00034 -0.00131
F11 0.00030 0.00007 0.00131
F12 -0.00116 0.00031 0.00181
F13 0.00041 -0.00061 -0.00421
F14 -0.00055 0.00081 0.00006
F15 0.00162 -0.00043 -0.00151
F16 0.00010 -0.00183 0.00125
F17 -0.00048 -0.00128 -0.00161
F18 -0.00081 0.00058 0.00001
F19 -0.00139 -0.00047 0.00232
F20 0.00020 -0.00128 0.00071
F21 -0.00659 0.01038 0.00138
F22 -0.00025 -0.00251 0.00209
F23 0.00103 0.00179 0.00439
F24 0.00146 0.00099 -0.00524
F25 0.05965 -0.00845 0.00972
F26 -0.00111 -0.00154 -0.00225
F27 -0.00066 0.00244 0.00326
F28 0.00055 0.00027 -0.00108
F29 -0.00072 -0.00044 -0.00002
F30 0.00120 -0.00143 0.00161
F31 -0.00402 0.00053 0.00020
F32 -0.01292 0.00972 0.00009
F33 0.00069 -0.00290 0.00524
F34 -0.00005 0.00149 0.00075
F35 0.00025 0.00274 -0.00268
F36 -0.00104 -0.00078 -0.00123
F37 -0.00009 -0.00027 -0.00122
F38 0.00168 -0.00055 -0.00076
F39 0.00053 0.00035 -0.00081
F40 -0.00187 -0.00010 0.00089
F41 0.00167 -0.00031 0.00185
F42 -0.00115 -0.00056 -0.00002
F43 -0.02374 -0.01393 -0.00686
F44 0.00052 0.00027 0.00102
Ti1 -0.00065 0.00099 -0.00186
Ti2 -0.00194 0.00047 -0.00243
Mn1 -0.00036 -0.00053 0.00109
Mn2 0.00067 0.00067 -0.00136
Mn3 0.00045 0.00007 -0.00216
Fe1 -0.01395 0.01941 -0.00163
Fe2 0.01108 0.00114 0.00199
Zr1 -0.01671 -0.00844 -0.00202
Zr2 0.00248 0.00093 0.00218
Sn1 0.00118 0.00201 -0.00140
Sn2 0.01180 0.00055 -0.00218
Sn3 -0.00204 -0.00182 0.00036

F25 moved by 0.00641 0.01356 -0.00001
F1 -0.00155 0.00017 0.00238
F2 -0.00109 -0.00155 -0.00284
F3 -0.00198 0.00616 -0.02620
F4 0.00303 0.00049 -0.00182
F5 -0.00257 0.01207 -0.02535
F6 -0.00054 -0.00445 -0.00292
F7 0.02815 0.01475 -0.00151
F8 -0.00213 -0.00537 0.00531
F9 -0.00337 0.00200 0.02000
F10 -0.00029 0.00155 -0.00376
F11 0.00212 0.00011 0.00016
F12 -0.00132 0.00048 0.00148
F13 0.00046 -0.00069 -0.00655
F14 -0.00029 0.02434 -0.00035
F15 -0.00029 -0.00055 -0.00062
F16 0.00790 0.00330 -0.00254
F17 -0.00092 0.00071 -0.00065
F18 -0.00062 0.00218 -0.00014
F19 -0.00121 0.00267 0.00164
F20 -0.00402 0.02008 -0.00400
F21 -0.01873 0.00594 0.00017
F22 0.00149 -0.00260 0.00297
F23 0.00097 0.00146 0.00486
F24 0.00150 0.00043 -0.00278
F25 -0.01989 -0.19352 0.00363
F26 -0.00345 -0.00130 -0.00344
F27 -0.00176 0.00099 0.00339
F28 0.00091 -0.00201 -0.00100
F29 0.00054 0.00036 0.00263
F30 0.00125 -0.00233 0.00150
F31 0.00176 -0.00752 -0.00035
F32 -0.02001 0.00171 0.00125
F33 -0.00065 -0.00244 0.00462
F34 0.00003 0.00161 0.00062
F35 0.00022 0.00296 -0.00281
F36 0.01152 0.01100 0.01531
F37 0.00084 -0.00057 0.00038
F38 -0.00157 0.00763 0.02103
F39 0.00076 0.00355 -0.00116
F40 0.00050 -0.00078 -0.00152
F41 0.00167 0.00337 0.00261
F42 0.00179 0.00111 0.00315
F43 0.03117 0.00804 0.00651
F44 -0.00146 0.00029 0.00161
Ti1 -0.00169 -0.00044 0.01108
Ti2 -0.00059 0.00267 -0.01390
Mn1 -0.00091 -0.00197 -0.00125
Mn2 0.00087 -0.00040 -0.00037
Mn3 -0.00046 0.00002 -0.00486
Fe1 -0.00105 0.07561 -0.00478
Fe2 -0.00640 -0.00572 0.00141
Zr1 0.00455 0.02116 -0.00662
Zr2 0.00140 -0.00048 0.00461
Sn1 0.00308 0.00330 -0.01234
Sn2 -0.00687 -0.00931 0.00163
Sn3 -0.00081 -0.00037 0.01033

F25 moved by -0.00641 -0.01356 0.00001
F1 -0.00163 0.00016 0.00116
F2 -0.00105 -0.00139 -0.00373
F3 0.00137 -0.00488 0.02564
F4 -0.00145 -0.00039 -0.00015
F5 0.00326 -0.01116 0.02233
F6 -0.00094 0.00458 -0.00247
F7 -0.02898 -0.01496 0.00140
F8 -0.00229 0.00332 0.00465
F9 0.00302 -0.00273 -0.01965
F10 -0.00016 -0.00063 0.00161
F11 -0.00152 0.00015 0.00220
F12 -0.00093 0.00005 0.00217
F13 0.00028 -0.00049 -0.00170
F14 0.00031 -0.02273 0.00035
F15 0.00363 -0.00042 -0.00238
F16 -0.00767 -0.00395 0.00305
F17 -0.00012 -0.00347 -0.00247
F18 0.00021 -0.00119 0.00085
F19 -0.00154 -0.00342 0.00293
F20 0.00406 -0.01790 0.00370
F21 0.01818 -0.00549 -0.00036
F22 -0.00175 -0.00225 0.00140
F23 0.00102 0.00210 0.00402
F24 0.00130 0.00156 -0.00775
F25 0.01709 0.19702 -0.00552
F26 0.00091 -0.00182 -0.00106
F27 0.00072 0.00287 0.00423
F28 0.00061 0.00227 -0.00106
F29 -0.00046 -0.00083 -0.00256
F30 0.00140 -0.00065 0.00163
F31 -0.00244 0.00725 0.00035
F32 0.01992 -0.00099 -0.00112
F33 0.00197 -0.00368 0.00590
F34 -0.00024 0.00135 0.00099
F35 0.00032 0.00252 -0.00239
F36 -0.01102 -0.01036 -0.01592
F37 -0.00189 0.00009 -0.00234
F38 0.00107 -0.00816 -0.02207
F39 0.00029 -0.00249 -0.00033
F40 -0.00191 0.00075 0.00183
F41 0.00175 -0.00375 0.00120
F42 -0.00090 -0.00165 -0.00080
F43 -0.03072 -0.00803 -0.00693
F44 0.00244 0.00017 0.00028
Ti1 0.00149 0.00168 -0.01488
Ti2 -0.00171 -0.00131 0.00951
Mn1 -0.00101 0.00063 0.00307
Mn2 -0.00016 0.00174 -0.00275
Mn3 0.00069 0.00025 -0.00093
Fe1 0.00403 -0.08749 0.00805
Fe2 0.00645 0.00441 0.00117
Zr1 -0.00351 -0.01584 0.00829
Zr2 0.00092 0.00251 0.00016
Sn1 0.00068 0.00058 0.00840
Sn2 0.00792 0.00879 -0.00188
Sn3 -0.00134 -0.00235 -0.00951

F25 moved by 0.00223 0.00245 0.01463
F1 -0.00164 0.00019 0.00269
F2 -0.00119 -0.00154 -0.00217
F3 0.00016 -0.00787 0.00552
F4 0.00044 -0.00004 -0.00070
F5 -0.00006 -0.01137 0.00423
F6 -0.00070 -0.00093 -0.00181
F7 0.00459 0.00285 -0.00321
F8 -0.00219 -0.00164 0.00654
F9 -0.00148 0.01104 0.01856
F10 -0.00011 0.00074 -0.00215
F11 -0.00029 0.00000 0.00155
F12 -0.00115 0.00036 0.00311
F13 0.00031 -0.00073 -0.00222
F14 -0.00002 0.00469 -0.00056
F15 0.00041 -0.00040 -0.00068
F16 0.00160 0.00066 -0.00190
F17 -0.00053 -0.00009 -0.00099
F18 -0.00005 0.00083 -0.00078
F19 -0.00141 -0.00091 0.00259
F20 -0.00173 0.00701 -0.00207
F21 -0.00499 0.00135 -0.00266
F22 0.00096 -0.00239 0.00284
F23 0.00110 0.00182 0.00567
F24 0.00164 0.00088 -0.00188
F25 -0.01704 -0.02660 -0.05205
F26 -0.00084 -0.00160 -0.00186
F27 0.00040 0.00127 0.00472
F28 0.00078 -0.00037 -0.00079
F29 0.00037 0.00008 -0.00016
F30 0.00138 -0.00169 0.00174
F31 0.00034 -0.00197 -0.00101
F32 -0.00388 0.00089 -0.00291
F33 0.00098 -0.00331 0.00569
F34 -0.00009 0.00144 0.00196
F35 0.00032 0.00288 -0.00184
F36 0.00165 0.00219 0.00180
F37 0.00057 -0.00014 -0.00023
F38 -0.00111 0.00914 0.00967
F39 0.00051 0.00038 -0.00038
F40 -0.00066 -0.00059 -0.00130
F41 0.00176 0.00126 0.00266
F42 0.00091 0.00002 0.00194
F43 0.01604 0.00673 -0.00138
F44 -0.00081 0.00033 0.00142
Ti1 0.00006 0.00213 -0.00678
Ti2 -0.00167 -0.00054 -0.01280
Mn1 -0.00107 -0.00063 -0.00079
Mn2 0.00037 0.00030 -0.00248
Mn3 0.00016 0.00033 -0.00490
Fe1 0.00315 -0.00535 0.01625
Fe2 -0.00156 -0.00240 0.00401
Zr1 0.00617 0.01084 0.01895
Zr2 0.00050 0.00104 0.00126
Sn1 0.00228 0.00016 -0.01043
Sn2 -0.00247 -0.00181 0.00518
Sn3 -0.00117 0.00100 -0.00483

F25 moved by -0.00223 -0.00245 -0.01463
F1 -0.00154 0.00014 0.00086
F2 -0.00095 -0.00139 -0.00442
F3 -0.00081 0.00884 -0.00616
F4 0.00113 0.00012 -0.00128
F5 0.00089 0.01236 -0.00675
F6 -0.00078 0.00105 -0.00358
F7 -0.00477 -0.00264 0.00308
F8 -0.00223 -0.00040 0.00337
F9 0.00116 -0.01114 -0.01781
F10 -0.00032 0.00016 -0.00004
F11 0.00088 0.00027 0.00083
F12 -0.00110 0.00017 0.00053
F13 0.00043 -0.00045 -0.00604
F14 0.00004 -0.00293 0.00056
F15 0.00291 -0.00057 -0.00232
F16 -0.00149 -0.00130 0.00249
F17 -0.00050 -0.00264 -0.00215
F18 -0.00037 0.00017 0.00154
F19 -0.00134 0.00014 0.00198
F20 0.00189 -0.00511 0.00190
F21 0.00471 -0.00085 0.00247
F22 -0.00124 -0.00246 0.00152
F23 0.00089 0.00173 0.00321
F24 0.00116 0.00111 -0.00865
F25 0.01697 0.02401 0.05249
F26 -0.00170 -0.00153 -0.00264
F27 -0.00145 0.00265 0.00287
F28 0.00074 0.00063 -0.00128
F29 -0.00029 -0.00057 0.00029
F30 0.00127 -0.00130 0.00139
F31 -0.00107 0.00168 0.00102
F32 0.00380 -0.00034 0.00309
F33 0.00034 -0.00280 0.00484
F34 -0.00012 0.00153 -0.00036
F35 0.00022 0.00260 -0.00338
F36 -0.00150 -0.00178 -0.00291
F37 -0.00159 -0.00033 -0.00175
F38 0.00060 -0.00994 -0.01063
F39 0.00053 0.00065 -0.00112
F40 -0.00076 0.00059 0.00164
F41 0.00166 -0.00165 0.00115
F42 -0.00005 -0.00054 0.00035
F43 -0.01611 -0.00664 0.00061
F44 0.00182 0.00012 0.00047
Ti1 -0.00025 -0.00083 0.00298
Ti2 -0.00067 0.00183 0.00838
Mn1 -0.00084 -0.00068 0.00259
Mn2 0.00033 0.00107 -0.00058
Mn3 0.00008 -0.00008 -0.00082
Fe1 -0.00220 0.00498 -0.01462
Fe2 0.00147 0.00136 -0.00147
Zr1 -0.00591 -0.01114 -0.01816
Zr2 0.00186 0.00094 0.00350
Sn1 0.00147 0.00383 0.00663
Sn2 0.00367 0.00110 -0.00552
Sn3 -0.00099 -0.00387 0.00566

F26 moved by 0.01500 0.00001 0.00001
F1 -0.00053 -0.00054 0.00078
F2 -0.00132 -0.00026 -0.00086
F3 0.00849 -0.00432 0.03303
F4 0.04575 -0.00004 0.01327
F5 0.00060 0.00019 -0.00119
F6 0.00513 -0.03367 -0.00358
F7 0.00379 0.00022 0.00072
F8 -0.00226 -0.00038 0.00526
F9 0.00002 -0.00237 -0.00058
F10 0.00905 0.00080 -0.01638
F11 -0.00037 0.00072 0.00051
F12 -0.00273 -0.00017 0.00406
F13 0.01014 -0.00079 -0.03054
F14 -0.00032 0.00349 0.00081
F15 0.00538 -0.00122 -0.00120
F16 0.00030 -0.00006 0.00017
F17 0.00753 -0.04013 -0.00020
F18 -0.00039 0.00084 0.00092
F19 -0.00057 -0.00103 0.00163
F20 0.00037 -0.00013 -0.00074
F21 -0.00010 0.00025 -0.00024
F22 -0.00017 -0.00287 0.00201
F23 -0.00110 0.00214 0.00625
F24 0.00160 -0.00072 -0.00377
F25 -0.00015 -0.00273 0.00105
F26 -0.32918 -0.00666 0.00759
F27 -0.00028 0.00169 0.00390
F28 0.00965 0.04326 -0.00349
F29 0.00017 -0.00036 -0.00086
F30 0.00142 -0.00193 0.00160
F31 0.00000 0.00082 -0.00075
F32 -0.00343 0.00025 0.00000
F33 0.00129 -0.00412 0.00667
F34 0.00212 0.00239 -0.00017
F35 0.01413 0.00295 0.00474
F36 0.00115 0.00017 -0.00084
F37 -0.00316 -0.00009 -0.00115
F38 -0.00038 -0.00025 0.00099
F39 0.01152 0.03671 0.00198
F40 -0.00091 0.00006 0.00004
F41 0.00054 -0.00026 0.00163
F42 0.00026 0.00221 -0.00023
F43 -0.00066 0.00023 -0.00075
F44 0.00061 0.00033 0.00127
Ti1 0.16019 -0.00060 -0.02623
Ti2 -0.00287 0.03350 -0.00487
Mn1 -0.00283 0.00126 0.00246
Mn2 0.04693 -0.00147 0.00302
Mn3 0.00135 -0.02464 -0.00673
Fe1 0.00212 -0.00163 -0.01124
Fe2 -0.00270 -0.00111 0.00962
Zr1 -0.00008 0.00214 0.00164
Zr2 0.00400 0.00050 0.00048
Sn1 0.00486 0.00273 -0.00425
Sn2 0.00089 -0.00311 0.00060
Sn3 -0.00487 -0.00224 0.00197

F26 moved by -0.01500 -0.00001 -0.00001
F1 -0.00265 0.00087 0.00280
F2 -0.00084 -0.00269 -0.00558
F3 -0.00899 0.00554 -0.03394
F4 -0.04588 0.00013 -0.01552
F5 0.00021 0.00055 -0.00126
F6 -0.00650 0.03395 -0.00183
F7 -0.00403 -0.00006 -0.00087
F8 -0.00216 -0.00172 0.00466
F9 -0.00026 0.00180 0.00067
F10 -0.00958 0.00007 0.01385
F11 0.00099 -0.00046 0.00186
F12 0.00044 0.00077 -0.00059
F13 -0.00939 -0.00041 0.02298
F14 0.00035 -0.00176 -0.00078
F15 -0.00191 0.00027 -0.00180
F16 -0.00019 -0.00058 0.00042
F17 -0.00855 0.03638 -0.00295
F18 -0.00005 0.00016 -0.00018
F19 -0.00218 0.00026 0.00296
F20 -0.00019 0.00196 0.00057
F21 -0.00022 0.00031 0.00008
F22 -0.00005 -0.00199 0.00235
F23 0.00306 0.00132 0.00246
F24 0.00120 0.00270 -0.00671
F25 0.00017 0.00194 -0.00065
F26 0.34047 0.00281 -0.01283
F27 -0.00079 0.00220 0.00371
F28 -0.00816 -0.04169 0.00135
F29 -0.00009 -0.00012 0.00100
F30 0.00123 -0.00102 0.00154
F31 -0.00074 -0.00109 0.00075
F32 0.00345 0.00022 0.00018
F33 0.00000 -0.00202 0.00389
F34 -0.00232 0.00056 0.00181
F35 -0.01348 0.00253 -0.00936
F36 -0.00096 0.00023 -0.00024
F37 0.00201 -0.00041 -0.00085
F38 -0.00015 -0.00027 -0.00178
F39 -0.01038 -0.03627 -0.00354
F40 -0.00050 -0.00004 0.00028
F41 0.00289 -0.00009 0.00217
F42 0.00061 -0.00270 0.00243
F43 0.00038 -0.00023 0.00006
F44 0.00033 0.00013 0.00062
Ti1 -0.18202 0.00267 0.02392
Ti2 0.00054 -0.03190 0.00053
Mn1 0.00092 -0.00261 -0.00073
Mn2 -0.03705 0.00291 -0.00677
Mn3 -0.00111 0.02468 0.00082
Fe1 -0.00108 0.00024 0.01290
Fe2 0.00264 0.00007 -0.00704
Zr1 0.00022 -0.00277 -0.00071
Zr2 -0.00161 0.00145 0.00441
Sn1 -0.00109 0.00127 0.00048
Sn2 0.00033 0.00239 -0.00088
Sn3 0.00270 -0.00054 -0.00124

F26 moved by 0.00641 0.01356 -0.00001
F1 -0.00113 -0.00016 0.00154
F2 -0.00100 -0.00033 -0.00227
F3 0.00010 -0.00509 0.00932
F4 0.01947 0.00159 0.00494
F5 0.00047 0.00034 -0.00125
F6 -0.00742 -0.00583 -0.00222
F7 0.00123 0.00005 0.00017
F8 -0.00225 0.00019 0.00532
F9 -0.00018 -0.00046 -0.00045
F10 0.00330 -0.00107 -0.00701
F11 0.00028 0.00039 0.00076
F12 -0.00213 0.00102 -0.00049
F13 0.00491 -0.00338 -0.01557
F14 0.00001 0.00155 0.00052
F15 0.00297 0.00060 -0.00142
F16 0.00019 -0.00014 0.00023
F17 -0.00160 -0.01031 -0.00152
F18 -0.00033 0.00049 0.00036
F19 -0.00105 -0.00088 0.00199
F20 0.00017 0.00036 -0.00028
F21 -0.00021 0.00039 -0.00010
F22 -0.00067 -0.00261 0.00223
F23 0.00039 0.00386 0.00937
F24 0.00131 0.00092 -0.00479
F25 -0.00008 -0.00112 0.00049
F26 -0.14777 -0.03222 0.00289
F27 -0.00065 0.00200 0.00376
F28 0.00943 0.02494 -0.00244
F29 0.00010 -0.00028 -0.00019
F30 0.00137 -0.00117 0.00157
F31 -0.00021 0.00037 -0.00041
F32 -0.00125 0.00013 0.00000
F33 0.00076 -0.00367 0.00574
F34 0.00086 0.00186 0.00002
F35 0.00654 0.00096 0.00054
F36 0.00068 0.00053 -0.00024
F37 -0.00195 0.00104 -0.00099
F38 -0.00032 -0.00031 0.00021
F39 0.02105 0.02576 0.00087
F40 -0.00070 0.00019 -0.00020
F41 0.00120 -0.00127 0.00196
F42 0.00046 0.00143 0.00075
F43 -0.00029 0.00039 -0.00069
F44 0.00097 0.00022 0.00125
Ti1 0.06711 0.01255 -0.01175
Ti2 0.00002 0.00379 -0.00259
Mn1 -0.00170 -0.00002 0.00131
Mn2 0.02410 0.00201 0.00061
Mn3 -0.00018 -0.01804 -0.00481
Fe1 0.00107 -0.00033 -0.00335
Fe2 -0.00112 -0.00034 0.00459
Zr1 0.00017 -0.00030 0.00080
Zr2 0.00238 0.00090 0.00406
Sn1 0.00324 0.00254 -0.00492
Sn2 0.00042 -0.00209 0.00008
Sn3 -0.00252 -0.00206 0.00155

F26 moved by -0.00641 -0.01356 0.00001
F1 -0.00205 0.00048 0.00201
F2 -0.00114 -0.00261 -0.00427
F3 -0.00059 0.00626 -0.00977
F4 -0.01789 -0.00164 -0.00687
F5 0.00034 0.00041 -0.00121
F6 0.00593 0.00589 -0.00317
F7 -0.00150 0.00011 -0.00033
F8 -0.00217 -0.00223 0.00461
F9 -0.00006 -0.00009 0.00060
F10 -0.00377 0.00192 0.00482
F11 0.00032 -0.00012 0.00161
F12 -0.00013 -0.00048 0.00412
F13 -0.00411 0.00227 0.00736
F14 0.00001 0.00015 -0.00052
F15 0.00046 -0.00157 -0.00158
F16 -0.00008 -0.00050 0.00035
F17 0.00058 0.00755 -0.00163
F18 -0.00009 0.00051 0.00038
F19 -0.00169 0.00010 0.00258
F20 0.00001 0.00148 0.00010
F21 -0.00010 0.00017 -0.00007
F22 0.00040 -0.00225 0.00213
F23 0.00158 -0.00026 -0.00040
F24 0.00149 0.00107 -0.00576
F25 0.00009 0.00034 -0.00009
F26 0.14658 0.02865 -0.00765
F27 -0.00039 0.00190 0.00384
F28 -0.00761 -0.02424 0.00034
F29 -0.00001 -0.00021 0.00030
F30 0.00128 -0.00181 0.00156
F31 -0.00052 -0.00066 0.00041
F32 0.00130 0.00035 0.00016
F33 0.00056 -0.00245 0.00478
F34 -0.00107 0.00111 0.00158
F35 -0.00599 0.00445 -0.00564
F36 -0.00049 -0.00011 -0.00082
F37 0.00082 -0.00152 -0.00098
F38 -0.00021 -0.00020 -0.00100
F39 -0.02085 -0.02544 -0.00243
F40 -0.00071 -0.00018 0.00053
F41 0.00222 0.00089 0.00185
F42 0.00040 -0.00195 0.00151
F43 0.00001 -0.00038 -0.00001
F44 0.00002 0.00023 0.00064
Ti1 -0.06924 -0.00991 0.00796
Ti2 -0.00232 -0.00246 -0.00176
Mn1 -0.00022 -0.00129 0.00049
Mn2 -0.02247 -0.00107 -0.00377
Mn3 0.00039 0.01826 -0.00099
Fe1 0.00004 -0.00107 0.00513
Fe2 0.00102 -0.00069 -0.00203
Zr1 -0.00001 -0.00037 0.00011
Zr2 -0.00002 0.00107 0.00074
Sn1 0.00053 0.00144 0.00106
Sn2 0.00080 0.00141 -0.00036
Sn3 0.00037 -0.00078 -0.00073

F26 moved by 0.00223 0.00245 0.01463
F1 -0.00155 0.00035 0.00236
F2 -0.00097 -0.00116 -0.00368
F3 0.01884 -0.00444 0.02123
F4 -0.00028 0.00029 0.00025
F5 0.00054 0.00037 0.00006
F6 -0.00229 -0.00072 -0.00487
F7 0.00111 0.00021 0.00087
F8 -0.00219 -0.00031 0.00555
F9 -0.00006 -0.00052 -0.00129
F10 -0.00760 -0.00016 0.00236
F11 0.00002 0.00011 0.00149
F12 -0.00093 -0.00127 0.00501
F13 -0.01238 -0.00087 -0.00526
F14 0.00012 0.00266 0.00072
F15 0.00194 -0.00029 -0.00182
F16 0.00010 -0.00022 0.00072
F17 -0.00070 -0.00499 -0.00269
F18 -0.00018 0.00076 0.00179
F19 -0.00133 -0.00049 0.00254
F20 0.00002 0.00134 0.00028
F21 -0.00009 0.00036 0.00010
F22 -0.00068 -0.00238 0.00252
F23 0.00120 0.00528 0.00967
F24 0.00128 0.00099 -0.00595
F25 -0.00002 -0.00195 0.00091
F26 -0.04225 -0.00657 -0.04866
F27 -0.00035 0.00182 0.00414
F28 0.00173 0.00647 -0.00292
F29 0.00005 -0.00014 0.00195
F30 0.00131 -0.00167 0.00175
F31 -0.00034 -0.00081 0.00023
F32 -0.00098 0.00014 0.00093
F33 0.00093 -0.00320 0.00565
F34 0.00001 0.00121 0.00082
F35 0.01261 0.00294 -0.00026
F36 0.00021 0.00056 -0.00062
F37 -0.00070 0.00001 -0.00140
F38 -0.00025 -0.00014 0.00197
F39 0.00637 0.00692 -0.00442
F40 -0.00086 -0.00014 0.00131
F41 0.00164 -0.00047 0.00261
F42 0.00050 0.00031 -0.00013
F43 -0.00035 -0.00024 -0.00023
F44 0.00085 0.00024 0.00139
Ti1 0.02187 0.00287 0.01528
Ti2 -0.00100 0.00196 0.00062
Mn1 -0.00106 -0.00085 -0.00110
Mn2 0.00292 0.00065 0.01079
Mn3 0.00003 -0.00409 -0.00118
Fe1 0.00024 -0.00114 -0.00785
Fe2 0.00031 -0.00005 -0.00167
Zr1 0.00010 -0.00006 -0.00012
Zr2 0.00109 0.00181 -0.00215
Sn1 0.00212 0.00115 -0.00683
Sn2 0.00057 -0.00127 -0.00165
Sn3 -0.00125 -0.00124 -0.00126

F26 moved by -0.00223 -0.00245 -0.01463
F1 -0.00163 -0.00002 0.00118
F2 -0.00117 -0.00177 -0.00292
F3 -0.02021 0.00583 -0.02253
F4 0.00221 -0.00020 -0.00216
F5 0.00028 0.00038 -0.00252
F6 0.00086 0.00077 -0.00053
F7 -0.00142 -0.00005 -0.00104
F8 -0.00223 -0.00172 0.00438
F9 -0.00019 -0.00003 0.00148
F10 0.00736 0.00106 -0.00469
F11 0.00057 0.00016 0.00088
F12 -0.00132 0.00175 -0.00132
F13 0.01286 -0.00033 -0.00296
F14 -0.00010 -0.00101 -0.00072
F15 0.00139 -0.00069 -0.00118
F16 -0.00001 -0.00043 -0.00013
F17 -0.00035 0.00235 -0.00045
F18 -0.00025 0.00024 -0.00105
F19 -0.00141 -0.00028 0.00203
F20 0.00016 0.00049 -0.00045
F21 -0.00023 0.00020 -0.00026
F22 0.00040 -0.00248 0.00184
F23 0.00080 -0.00158 -0.00065
F24 0.00152 0.00100 -0.00462
F25 0.00003 0.00122 -0.00052
F26 0.03903 0.00319 0.04412
F27 -0.00069 0.00208 0.00345
F28 -0.00022 -0.00637 0.00085
F29 0.00003 -0.00035 -0.00186
F30 0.00133 -0.00131 0.00138
F31 -0.00040 0.00055 -0.00022
F32 0.00105 0.00034 -0.00077
F33 0.00040 -0.00292 0.00487
F34 -0.00022 0.00175 0.00077
F35 -0.01165 0.00254 -0.00477
F36 -0.00002 -0.00015 -0.00042
F37 -0.00032 -0.00048 -0.00058
F38 -0.00029 -0.00037 -0.00279
F39 -0.00531 -0.00582 0.00302
F40 -0.00056 0.00015 -0.00098
F41 0.00178 0.00009 0.00120
F42 0.00036 -0.00084 0.00247
F43 0.00008 0.00025 -0.00045
F44 0.00015 0.00021 0.00049
Ti1 -0.02041 -0.00159 -0.01895
Ti2 -0.00133 -0.00065 -0.00496
Mn1 -0.00086 -0.00046 0.00294
Mn2 -0.00323 0.00070 -0.01379
Mn3 0.00020 0.00435 -0.00456
Fe1 0.00087 -0.00025 0.00978
Fe2 -0.00041 -0.00099 0.00426
Zr1 0.00003 -0.00061 0.00098
Zr2 0.00126 0.00019 0.00693
Sn1 0.00164 0.00281 0.00298
Sn2 0.00066 0.00061 0.00131
Sn3 -0.00091 -0.00159 0.00210

F27 moved by 0.01500 0.00001 0.00001
F1 -0.00178 0.00098 0.00246
F2 -0.00004 -0.00151 -0.00361
F3 -0.00024 0.00039 -0.00021
F4 0.00101 0.00027 -0.00110
F5 0.01715 0.01336 0.02447
F6 -0.00083 -0.00023 -0.00268
F7 -0.00074 0.00011 -0.00012
F8 0.03191 -0.02910 -0.00136
F9 -0.00056 -0.00054 0.00079
F10 -0.00023 0.00065 -0.00148
F11 0.02545 0.00183 0.00219
F12 0.00020 -0.00127 0.01529
F13 0.00107 -0.00046 -0.00377
F14 0.00026 -0.00047 -0.00068
F15 0.00096 -0.00025 -0.00120
F16 0.00390 -0.00073 -0.00009
F17 -0.00113 -0.00111 -0.00152
F18 -0.00019 -0.00535 -0.00811
F19 -0.00146 0.00616 0.00205
F20 -0.00011 0.00294 0.00034
F21 -0.00327 0.00035 -0.00047
F22 -0.00501 -0.00328 0.00220
F23 0.00069 -0.00003 0.00383
F24 -0.00054 0.00058 -0.00692
F25 0.00014 -0.00181 0.00135
F26 -0.00101 -0.00183 -0.00207
F27 -0.16884 0.01071 -0.00263
F28 0.00085 0.00008 -0.00110
F29 0.00021 0.00117 -0.00087
F30 0.02097 0.02044 0.00817
F31 -0.00075 0.00118 -0.00120
F32 0.00076 0.00034 -0.00003
F33 -0.02538 0.00173 0.00470
F34 0.00374 0.00519 -0.00628
F35 -0.00024 0.00281 -0.00266
F36 0.00086 0.00104 -0.00012
F37 -0.00056 -0.00044 -0.00115
F38 -0.00038 -0.00247 0.00076
F39 0.00106 0.00061 -0.00083
F40 0.00755 -0.00032 -0.01114
F41 0.00103 -0.01400 0.00303
F42 0.00047 -0.00030 0.00046
F43 0.00169 -0.00027 -0.00103
F44 0.00375 -0.00005 0.00101
Ti1 -0.00171 0.00061 -0.00223
Ti2 0.00149 0.00066 -0.00182
Mn1 0.00148 -0.01693 0.00142
Mn2 0.00119 0.00055 -0.00136
Mn3 -0.00105 0.00021 -0.00230
Fe1 -0.00001 0.00177 -0.00029
Fe2 -0.00023 -0.00328 0.00297
Zr1 -0.00260 -0.00236 -0.00932
Zr2 0.05696 -0.01963 0.00297
Sn1 0.00452 0.02353 -0.00079
Sn2 -0.00023 0.00217 0.01040
Sn3 0.02779 0.00549 -0.00848

F27 moved by -0.01500 -0.00001 -0.00001
F1 -0.00139 -0.00066 0.00109
F2 -0.00211 -0.00143 -0.00300
F3 -0.00043 0.00077 -0.00048
F4 0.00055 -0.00019 -0.00087
F5 -0.01615 -0.01232 -0.02639
F6 -0.00065 0.00041 -0.00271
F7 0.00044 0.00005 -0.00005
F8 -0.03510 0.02620 0.01102
F9 0.00031 0.00000 -0.00060
F10 -0.00021 0.00025 -0.00068
F11 -0.02513 -0.00158 0.00017
F12 -0.00240 0.00179 -0.01199
F13 -0.00033 -0.00071 -0.00450
F14 -0.00024 0.00216 0.00068
F15 0.00242 -0.00073 -0.00180
F16 -0.00381 0.00010 0.00069
F17 0.00010 -0.00166 -0.00161
F18 -0.00012 0.00639 0.00896
F19 -0.00131 -0.00695 0.00252
F20 0.00029 -0.00109 -0.00051
F21 0.00296 0.00019 0.00029
F22 0.00475 -0.00133 0.00222
F23 0.00129 0.00359 0.00502
F24 0.00334 0.00145 -0.00344
F25 -0.00014 0.00106 -0.00098
F26 -0.00152 -0.00130 -0.00243
F27 0.16823 -0.01288 0.01254
F28 0.00068 0.00018 -0.00096
F29 -0.00010 -0.00165 0.00098
F30 -0.01906 -0.02410 -0.00536
F31 0.00003 -0.00148 0.00121
F32 -0.00069 0.00013 0.00019
F33 0.02686 -0.00870 0.00602
F34 -0.00398 -0.00220 0.00775
F35 0.00079 0.00267 -0.00254
F36 -0.00067 -0.00062 -0.00093
F37 -0.00051 -0.00003 -0.00082
F38 -0.00018 0.00198 -0.00153
F39 -0.00002 0.00042 -0.00066
F40 -0.00915 0.00031 0.01177
F41 0.00239 0.01400 0.00076
F42 0.00039 -0.00024 0.00184
F43 -0.00198 0.00028 0.00035
F44 -0.00273 0.00046 0.00088
Ti1 0.00154 0.00065 -0.00157
Ti2 -0.00384 0.00063 -0.00265
Mn1 -0.00364 0.01570 0.00034
Mn2 -0.00050 0.00083 -0.00173
Mn3 0.00129 0.00005 -0.00342
Fe1 0.00114 -0.00320 0.00217
Fe2 0.00010 0.00224 -0.00040
Zr1 0.00281 0.00170 0.01018
Zr2 -0.06079 0.02530 0.00101
Sn1 -0.00060 -0.01961 -0.00309
Sn2 0.00136 -0.00285 -0.01077
Sn3 -0.02463 -0.00452 0.00765

F27 moved by 0.00641 0.01356 -0.00001
F1 -0.00127 0.00106 0.00265
F2 -0.00063 -0.00183 -0.00302
F3 -0.00032 0.00066 -0.00074
F4 0.00106 0.00028 -0.00114
F5 0.01464 0.00685 0.01860
F6 -0.00079 0.00073 -0.00251
F7 -0.00040 0.00036 -0.00051
F8 -0.00232 -0.01028 0.00477
F9 -0.00039 -0.00048 0.00146
F10 -0.00021 0.00059 -0.00237
F11 0.00387 -0.00018 0.00153
F12 -0.00144 -0.00161 0.00375
F13 0.00068 -0.00012 -0.00434
F14 0.00003 0.00131 0.00008
F15 0.00206 -0.00054 -0.00124
F16 0.00164 -0.00052 0.00062
F17 -0.00075 -0.00259 -0.00151
F18 -0.00360 0.00048 0.00230
F19 0.00009 0.00728 0.00234
F20 0.00010 0.00272 0.00021
F21 -0.00122 -0.00007 0.00011
F22 -0.00005 0.01435 0.00650
F23 0.00037 0.00186 0.00470
F24 0.00070 0.00122 0.00000
F25 -0.00037 -0.00172 0.00024
F26 -0.00139 -0.00152 -0.00228
F27 -0.06412 -0.16652 0.02500
F28 0.00078 0.00084 -0.00105
F29 0.00124 0.00159 -0.00117
F30 0.02069 0.01072 0.00724
F31 -0.00023 -0.00007 -0.00074
F32 0.00034 0.00043 -0.00021
F33 -0.01352 0.06079 -0.01399
F34 0.00259 0.00180 -0.00427
F35 0.00007 0.00309 -0.00399
F36 0.00053 0.00079 -0.00014
F37 -0.00122 -0.00045 -0.00089
F38 -0.00104 -0.00002 -0.00072
F39 0.00080 0.00042 -0.00091
F40 0.00391 -0.00280 -0.00376
F41 -0.00006 -0.00238 0.00227
F42 0.00045 -0.00037 0.00112
F43 0.00070 -0.00040 -0.00053
F44 0.00314 0.00233 0.00107
Ti1 -0.00078 -0.00063 -0.00125
Ti2 -0.00026 0.00169 -0.00582
Mn1 -0.00779 -0.01765 0.00036
Mn2 0.00086 0.00043 0.00024
Mn3 -0.00040 0.00048 -0.00299
Fe1 0.00108 -0.00092 0.00214
Fe2 -0.00104 -0.00295 0.00418
Zr1 -0.00098 -0.00034 -0.00681
Zr2 -0.01037 0.04184 -0.00650
Sn1 0.00974 -0.00016 -0.00319
Sn2 0.00054 0.00333 0.00199
Sn3 0.04426 0.04673 -0.01700

F27 moved by -0.00641 -0.01356 0.00001
F1 -0.00191 -0.00074 0.00088
F2 -0.00151 -0.00109 -0.00356
F3 -0.00035 0.00050 0.00006
F4 0.00051 -0.00020 -0.00083
F5 -0.01345 -0.00597 -0.02055
F6 -0.00068 -0.00058 -0.00288
F7 0.00012 -0.00020 0.00036
F8 -0.00226 0.00830 0.00518
F9 0.00014 -0.00007 -0.00129
F10 -0.00023 0.00030 0.00020
F11 -0.00303 0.00046 0.00084
F12 -0.00077 0.00212 0.00002
F13 0.00007 -0.00106 -0.00391
F14 -0.00001 0.00034 -0.00008
F15 0.00129 -0.00042 -0.00176
F16 -0.00151 -0.00012 -0.00004
F17 -0.00029 -0.00017 -0.00162
F18 0.00318 0.00047 -0.00163
F19 -0.00284 -0.00808 0.00224
F20 0.00008 -0.00088 -0.00038
F21 0.00088 0.00063 -0.00029
F22 -0.00016 -0.01999 -0.00236
F23 0.00162 0.00170 0.00418
F24 0.00211 0.00081 -0.01051
F25 0.00039 0.00097 0.00015
F26 -0.00115 -0.00161 -0.00222
F27 0.05842 0.16618 -0.01483
F28 0.00074 -0.00057 -0.00101
F29 -0.00119 -0.00211 0.00131
F30 -0.01872 -0.01387 -0.00435
F31 -0.00051 -0.00019 0.00075
F32 -0.00028 0.00005 0.00037
F33 0.01419 -0.06441 0.02361
F34 -0.00278 0.00117 0.00578
F35 0.00047 0.00238 -0.00122
F36 -0.00033 -0.00037 -0.00090
F37 0.00017 -0.00002 -0.00108
F38 0.00051 -0.00049 -0.00008
F39 0.00025 0.00061 -0.00057
F40 -0.00532 0.00287 0.00405
F41 0.00346 0.00190 0.00155
F42 0.00041 -0.00016 0.00118
F43 -0.00096 0.00041 -0.00017
F44 -0.00218 -0.00187 0.00082
Ti1 0.00058 0.00193 -0.00259
Ti2 -0.00206 -0.00041 0.00143
Mn1 0.00594 0.01639 0.00147
Mn2 -0.00015 0.00095 -0.00333
Mn3 0.00063 -0.00024 -0.00276
Fe1 0.00002 -0.00046 -0.00028
Fe2 0.00095 0.00190 -0.00166
Zr1 0.00112 -0.00034 0.00764
Zr2 0.01279 -0.04038 0.01128
Sn1 -0.00602 0.00411 -0.00066
Sn2 0.00064 -0.00401 -0.00220
Sn3 -0.04103 -0.04642 0.01611

F27 moved by 0.00223 0.00245 0.01463
F1 -0.00156 0.00033 0.00112
F2 -0.00109 -0.00129 -0.00270
F3 -0.00039 0.00046 0.00165
F4 0.00081 -0.00003 -0.00057
F5 0.01714 0.01079 0.01037
F6 -0.00074 0.00111 -0.00213
F7 -0.00024 -0.00009 0.00014
F8 -0.00411 -0.00108 0.00049
F9 -0.00036 -0.00030 0.00392
F10 -0.00028 0.00038 0.00062
F11 0.00373 0.00052 0.00045
F12 0.00343 -0.00239 0.00208
F13 0.00031 -0.00076 -0.00341
F14 0.00000 0.00140 0.00054
F15 0.00272 -0.00035 -0.00089
F16 0.00058 0.00002 0.00089
F17 -0.00049 -0.00243 -0.00080
F18 -0.00509 0.00507 0.00071
F19 -0.00154 0.00090 0.00145
F20 0.00011 0.00213 0.00034
F21 -0.00029 0.00066 0.00113
F22 -0.00032 0.00363 0.00170
F23 0.00081 0.00179 0.00416
F24 0.00136 0.00448 0.00715
F25 0.00047 -0.00142 0.00126
F26 -0.00118 -0.00166 -0.00190
F27 -0.03114 -0.00185 -0.04251
F28 0.00076 0.00040 -0.00067
F29 -0.00049 -0.00093 -0.00196
F30 0.01056 0.00533 0.00142
F31 -0.00075 -0.00080 0.00054
F32 0.00017 0.00016 0.00018
F33 -0.00180 -0.01300 -0.00482
F34 -0.00241 -0.00006 0.00178
F35 0.00030 0.00249 -0.00210
F36 0.00055 0.00097 0.00077
F37 -0.00161 -0.00014 -0.00028
F38 -0.00001 -0.00062 -0.00194
F39 0.00050 0.00037 -0.00030
F40 -0.00453 0.00082 -0.00088
F41 0.00161 -0.00218 0.00149
F42 0.00035 -0.00032 0.00337
F43 0.00006 -0.00010 0.00025
F44 0.00102 0.00022 0.00050
Ti1 -0.00006 0.00068 -0.00477
Ti2 -0.00149 -0.00033 -0.01132
Mn1 -0.00071 -0.00409 0.00522
Mn2 0.00029 0.00136 -0.00386
Mn3 0.00021 -0.00013 -0.00547
Fe1 0.00001 0.00045 -0.00055
Fe2 0.00050 -0.00001 0.00034
Zr1 -0.00184 -0.00178 -0.00846
Zr2 0.01513 -0.00605 0.02607
Sn1 0.00220 0.00288 0.00197
Sn2 0.00297 -0.00104 -0.00514
Sn3 -0.00412 -0.00463 0.02323

F27 moved by -0.00223 -0.00245 -0.01463
F1 -0.00162 -0.00001 0.00243
F2 -0.00106 -0.00165 -0.00387
F3 -0.00028 0.00070 -0.00233
F4 0.00076 0.00011 -0.00139
F5 -0.01582 -0.00973 -0.01261
F6 -0.00074 -0.00099 -0.00325
F7 -0.00006 0.00024 -0.00031
F8 -0.00046 -0.00085 0.00948
F9 0.00012 -0.00025 -0.00377
F10 -0.00015 0.00051 -0.00278
F11 -0.00304 -0.00024 0.00191
F12 -0.00580 0.00300 0.00155
F13 0.00043 -0.00042 -0.00482
F14 0.00001 0.00028 -0.00054
F15 0.00061 -0.00061 -0.00212
F16 -0.00046 -0.00066 -0.00031
F17 -0.00054 -0.00030 -0.00234
F18 0.00457 -0.00395 0.00004
F19 -0.00121 -0.00169 0.00312
F20 0.00007 -0.00028 -0.00051
F21 -0.00003 -0.00010 -0.00129
F22 0.00006 -0.00856 0.00271
F23 0.00118 0.00176 0.00473
F24 0.00146 -0.00264 -0.01811
F25 -0.00045 0.00066 -0.00086
F26 -0.00136 -0.00146 -0.00260
F27 0.02995 0.00660 0.04937
F28 0.00077 -0.00014 -0.00139
F29 0.00056 0.00043 0.00204
F30 -0.00806 -0.00837 0.00176
F31 0.00001 0.00052 -0.00053
F32 -0.00010 0.00032 -0.00003
F33 0.00315 0.00645 0.01557
F34 0.00224 0.00306 -0.00018
F35 0.00024 0.00299 -0.00308
F36 -0.00036 -0.00055 -0.00182
F37 0.00059 -0.00033 -0.00169
F38 -0.00053 0.00010 0.00110
F39 0.00055 0.00066 -0.00119
F40 0.00307 -0.00081 0.00116
F41 0.00181 0.00176 0.00231
F42 0.00051 -0.00021 -0.00105
F43 -0.00033 0.00011 -0.00095
F44 -0.00004 0.00023 0.00138
Ti1 -0.00012 0.00062 0.00091
Ti2 -0.00083 0.00162 0.00703
Mn1 -0.00119 0.00279 -0.00338
Mn2 0.00041 0.00000 0.00074
Mn3 0.00003 0.00039 -0.00030
Fe1 0.00109 -0.00183 0.00243
Fe2 -0.00059 -0.00101 0.00223
Zr1 0.00196 0.00109 0.00932
Zr2 -0.01239 0.00770 -0.02092
Sn1 0.00153 0.00108 -0.00581
Sn2 -0.00172 0.00037 0.00482
Sn3 0.00156 0.00142 -0.02216

F28 moved by 0.01500 0.00001 0.00001
F1 -0.00154 0.00027 0.00316
F2 -0.00234 -0.00193 -0.00376
F3 0.00064 0.00071 -0.00037
F4 0.01191 -0.00576 -0.00010
F5 0.00044 0.00032 -0.00124
F6 0.00098 0.00035 -0.00268
F7 0.00001 -0.00002 -0.00024
F8 -0.00220 -0.00158 0.00472
F9 0.00090 -0.00014 -0.00002
F10 -0.00246 0.00129 -0.00064
F11 0.00028 0.00011 0.00118
F12 -0.00119 0.00040 0.00190
F13 0.00095 -0.00061 -0.00396
F14 0.00003 0.00090 -0.00004
F15 0.01204 0.00650 0.00030
F16 0.00006 -0.00050 0.00042
F17 -0.00039 -0.00142 -0.00160
F18 -0.00026 0.00054 0.00031
F19 -0.00136 -0.00065 0.00234
F20 0.00010 0.00077 -0.00003
F21 -0.00002 0.00038 -0.00016
F22 0.00087 -0.00242 0.00208
F23 0.00179 0.00178 0.00140
F24 0.00210 0.00095 -0.00523
F25 0.00022 -0.00031 0.00017
F26 0.00768 0.00357 -0.00347
F27 -0.00044 0.00194 0.00378
F28 -0.02301 0.00204 0.00008
F29 0.00004 -0.00017 0.00067
F30 0.00131 -0.00118 0.00163
F31 -0.00084 -0.00001 -0.00046
F32 -0.00009 0.00033 0.00020
F33 0.00059 -0.00310 0.00531
F34 -0.00007 0.00130 0.00081
F35 -0.00172 0.00172 -0.00187
F36 0.00023 0.00003 -0.00039
F37 0.01179 -0.00639 -0.00226
F38 -0.00025 -0.00026 -0.00058
F39 0.00062 0.00030 -0.00070
F40 -0.00080 0.00008 0.00017
F41 0.00176 0.00049 0.00164
F42 -0.00173 0.00070 0.00072
F43 -0.00014 -0.00057 0.00035
F44 -0.00028 0.00025 0.00083
Ti1 -0.01372 0.00086 -0.00302
Ti2 -0.01576 0.00056 -0.00146
Mn1 -0.00105 -0.00100 -0.00079
Mn2 0.00544 0.00062 -0.00027
Mn3 0.00563 -0.00241 -0.00402
Fe1 -0.00023 -0.00079 0.00097
Fe2 0.00098 -0.00007 0.00116
Zr1 -0.00124 -0.00003 0.00022
Zr2 0.00133 0.00049 0.00232
Sn1 0.00186 0.00192 0.00010
Sn2 0.00179 -0.00043 -0.00010
Sn3 -0.00123 -0.00078 0.00039

F28 moved by -0.01500 -0.00001 -0.00001
F1 -0.00164 0.00006 0.00040
F2 0.00020 -0.00103 -0.00287
F3 -0.00131 0.00045 -0.00032
F4 -0.01035 0.00565 -0.00185
F5 0.00037 0.00043 -0.00123
F6 -0.00246 -0.00021 -0.00270
F7 -0.00032 0.00018 0.00007
F8 -0.00222 -0.00045 0.00520
F9 -0.00114 -0.00040 0.00017
F10 0.00204 -0.00035 -0.00146
F11 0.00031 0.00016 0.00119
F12 -0.00106 0.00013 0.00173
F13 -0.00021 -0.00057 -0.00429
F14 -0.00001 0.00076 0.00004
F15 -0.00871 -0.00724 -0.00325
F16 0.00005 -0.00014 0.00016
F17 -0.00064 -0.00140 -0.00154
F18 -0.00017 0.00046 0.00043
F19 -0.00139 -0.00012 0.00223
F20 0.00008 0.00108 -0.00014
F21 -0.00030 0.00018 0.00000
F22 -0.00114 -0.00244 0.00228
F23 0.00019 0.00178 0.00753
F24 0.00070 0.00105 -0.00531
F25 -0.00021 -0.00044 0.00022
F26 -0.01017 -0.00687 -0.00100
F27 -0.00061 0.00197 0.00381
F28 0.02452 -0.00192 -0.00200
F29 0.00004 -0.00032 -0.00056
F30 0.00134 -0.00181 0.00150
F31 0.00010 -0.00027 0.00047
F32 0.00017 0.00014 -0.00004
F33 0.00073 -0.00301 0.00521
F34 -0.00014 0.00167 0.00079
F35 0.00225 0.00381 -0.00338
F36 -0.00004 0.00039 -0.00066
F37 -0.01284 0.00614 0.00032
F38 -0.00029 -0.00026 -0.00023
F39 0.00043 0.00081 -0.00080
F40 -0.00061 -0.00007 0.00015
F41 0.00166 -0.00087 0.00217
F42 0.00257 -0.00129 0.00166
F43 -0.00013 0.00059 -0.00105
F44 0.00126 0.00020 0.00106
Ti1 0.01353 0.00047 -0.00084
Ti2 0.01344 0.00069 -0.00291
Mn1 -0.00086 -0.00032 0.00260
Mn2 -0.00477 0.00193 -0.00297
Mn3 -0.00532 0.00153 -0.00188
Fe1 0.00133 -0.00059 0.00091
Fe2 -0.00107 -0.00096 0.00138
Zr1 0.00138 -0.00065 0.00069
Zr2 0.00102 0.00149 0.00247
Sn1 0.00189 0.00204 -0.00394
Sn2 -0.00057 -0.00024 -0.00023
Sn3 -0.00092 -0.00205 0.00044

F28 moved by 0.00641 0.01356 -0.00001
F1 -0.00145 -0.00092 0.00245
F2 -0.00272 -0.00079 0.01162
F3 -0.00025 -0.00013 0.00476
F4 -0.03197 0.00365 0.00096
F5 0.00021 0.00056 -0.00183
F6 0.00003 -0.01332 -0.00303
F7 -0.00130 0.00008 0.00078
F8 -0.00285 -0.00157 0.00584
F9 0.00064 -0.00058 -0.00530
F10 -0.00081 0.00913 0.01738
F11 0.00036 0.00071 0.00136
F12 -0.00049 0.00235 0.00206
F13 0.00095 -0.00061 -0.00835
F14 0.00012 0.00503 -0.00074
F15 0.04794 0.00832 0.00126
F16 -0.00015 0.00014 -0.00022
F17 -0.00067 0.00447 -0.00258
F18 -0.00010 0.00077 -0.00054
F19 -0.00145 -0.00071 0.00209
F20 -0.00024 0.00390 0.00046
F21 0.00116 0.00038 -0.00146
F22 -0.00020 -0.00288 0.00237
F23 0.00128 -0.00107 0.00310
F24 0.00216 0.00070 -0.00062
F25 -0.00002 -0.00243 0.00010
F26 0.04051 0.00704 -0.00377
F27 -0.00054 0.00267 0.00393
F28 -0.00747 -0.21431 -0.00147
F29 0.00001 -0.00032 0.00144
F30 0.00200 -0.00254 0.00236
F31 -0.00061 -0.00481 -0.00027
F32 0.00136 0.00001 0.00127
F33 0.00063 -0.00134 0.00352
F34 -0.00095 0.00401 0.00092
F35 -0.00123 0.00590 -0.01655
F36 -0.00037 0.00225 -0.00104
F37 -0.03463 0.00213 -0.00264
F38 -0.00025 -0.00037 0.00032
F39 0.00072 0.00511 0.00074
F40 -0.00058 -0.00010 -0.00005
F41 0.00174 0.00016 0.00141
F42 0.00035 0.01062 -0.01803
F43 -0.00154 -0.00080 -0.00144
F44 0.00049 -0.00037 0.00094
Ti1 -0.00576 0.00111 0.00070
Ti2 -0.00803 0.00056 -0.00316
Mn1 -0.00122 0.00259 -0.00048
Mn2 0.00046 0.08125 -0.00561
Mn3 -0.00128 0.08845 -0.00052
Fe1 0.00007 -0.00152 -0.00290
Fe2 0.00200 0.00182 -0.00938
Zr1 -0.00009 -0.00338 0.00536
Zr2 -0.00054 -0.00243 0.00275
Sn1 0.00220 0.00686 -0.00230
Sn2 0.00125 0.00021 0.01096
Sn3 0.00109 -0.00566 0.00089

F28 moved by -0.00641 -0.01356 0.00001
F1 -0.00172 0.00125 0.00103
F2 0.00051 -0.00244 -0.01737
F3 -0.00042 0.00131 -0.00550
F4 0.03386 -0.00344 -0.00306
F5 0.00060 0.00019 -0.00061
F6 -0.00151 0.01348 -0.00237
F7 0.00100 0.00009 -0.00094
F8 -0.00159 -0.00050 0.00410
F9 -0.00089 0.00001 0.00541
F10 0.00038 -0.00830 -0.02008
F11 0.00023 -0.00044 0.00102
F12 -0.00176 -0.00182 0.00161
F13 -0.00022 -0.00055 0.00011
F14 -0.00010 -0.00334 0.00074
F15 -0.04363 -0.00914 -0.00422
F16 0.00025 -0.00079 0.00081
F17 -0.00031 -0.00678 -0.00057
F18 -0.00032 0.00023 0.00130
F19 -0.00129 -0.00006 0.00249
F20 0.00043 -0.00207 -0.00063
F21 -0.00146 0.00017 0.00129
F22 -0.00005 -0.00198 0.00200
F23 0.00072 0.00462 0.00569
F24 0.00065 0.00129 -0.00992
F25 0.00004 0.00168 0.00030
F26 -0.04391 -0.01031 -0.00073
F27 -0.00051 0.00123 0.00367
F28 0.00892 0.21509 -0.00213
F29 0.00007 -0.00016 -0.00132
F30 0.00065 -0.00045 0.00079
F31 -0.00012 0.00453 0.00035
F32 -0.00129 0.00048 -0.00111
F33 0.00069 -0.00480 0.00703
F34 0.00074 -0.00105 0.00069
F35 0.00186 -0.00013 0.01214
F36 0.00055 -0.00185 -0.00002
F37 0.03326 -0.00277 0.00052
F38 -0.00029 -0.00014 -0.00111
F39 0.00030 -0.00455 -0.00218
F40 -0.00083 0.00010 0.00042
F41 0.00168 -0.00051 0.00240
F42 0.00051 -0.01100 0.01979
F43 0.00127 0.00076 0.00079
F44 0.00048 0.00083 0.00095
Ti1 0.00576 0.00014 -0.00442
Ti2 0.00551 0.00078 -0.00106
Mn1 -0.00071 -0.00388 0.00232
Mn2 0.00097 -0.08927 0.00296
Mn3 0.00069 -0.07925 -0.00468
Fe1 0.00104 0.00010 0.00475
Fe2 -0.00212 -0.00298 0.01189
Zr1 0.00020 0.00276 -0.00451
Zr2 0.00290 0.00441 0.00193
Sn1 0.00159 -0.00287 -0.00154
Sn2 -0.00001 -0.00075 -0.01131
Sn3 -0.00325 0.00284 -0.00014

F28 moved by 0.00223 0.00245 0.01463
F1 -0.00134 -0.00003 0.00390
F2 -0.00190 0.00773 0.00138
F3 -0.00006 0.00072 -0.00072
F4 -0.00391 0.00066 -0.00248
F5 0.00049 0.00047 -0.00003
F6 -0.00047 -0.00300 -0.00331
F7 -0.00099 0.00027 0.00050
F8 -0.00239 -0.00058 0.00564
F9 0.00008 -0.00054 -0.00284
F10 -0.00036 0.01208 0.00496
F11 0.00041 0.00028 0.00160
F12 -0.00099 0.00070 0.00265
F13 0.00052 -0.00071 -0.00573
F14 0.00004 0.00111 0.00028
F15 0.01692 0.00275 -0.00238
F16 0.00011 -0.00052 0.00077
F17 -0.00048 0.00103 -0.00265
F18 -0.00022 0.00055 0.00138
F19 -0.00134 -0.00087 0.00253
F20 -0.00004 0.00190 0.00058
F21 -0.00039 0.00011 -0.00007
F22 -0.00036 -0.00249 0.00256
F23 -0.00050 0.00121 0.00726
F24 0.00153 0.00107 -0.00486
F25 0.00007 -0.00073 0.00041
F26 0.00473 0.00001 -0.00406
F27 -0.00058 0.00209 0.00419
F28 -0.00134 -0.03886 -0.04296
F29 0.00008 0.00004 0.00302
F30 0.00153 -0.00129 0.00206
F31 -0.00046 -0.00105 0.00230
F32 0.00084 0.00037 0.00085
F33 0.00057 -0.00283 0.00528
F34 -0.00027 0.00200 0.00111
F35 0.00020 -0.00891 -0.00278
F36 0.00009 0.00070 -0.00086
F37 -0.00961 -0.00024 -0.00345
F38 -0.00027 -0.00025 0.00120
F39 0.00059 -0.00037 -0.00117
F40 -0.00071 -0.00017 0.00174
F41 0.00166 -0.00080 0.00234
F42 -0.00008 -0.00768 -0.00135
F43 0.00051 -0.00103 0.00036
F44 0.00045 0.00006 0.00139
Ti1 -0.00146 0.00108 0.00188
Ti2 -0.00425 0.00067 0.00107
Mn1 -0.00137 -0.00032 -0.00321
Mn2 0.00221 0.00604 0.01940
Mn3 -0.00129 0.02799 0.01752
Fe1 0.00025 -0.00100 -0.00078
Fe2 0.00075 -0.00234 -0.00645
Zr1 -0.00094 -0.00062 0.00067
Zr2 0.00079 0.00040 -0.00071
Sn1 0.00260 0.00305 -0.00588
Sn2 0.00089 0.00229 -0.00275
Sn3 -0.00055 -0.00229 -0.00146

F28 moved by -0.00223 -0.00245 -0.01463
F1 -0.00183 0.00035 -0.00033
F2 -0.00029 -0.01034 -0.00777
F3 -0.00061 0.00043 0.00007
F4 0.00525 -0.00053 0.00054
F5 0.00032 0.00027 -0.00243
F6 -0.00101 0.00312 -0.00208
F7 0.00071 -0.00011 -0.00066
F8 -0.00203 -0.00146 0.00428
F9 -0.00033 -0.00001 0.00302
F10 -0.00008 -0.01159 -0.00729
F11 0.00018 -0.00001 0.00077
F12 -0.00126 -0.00017 0.00098
F13 0.00022 -0.00047 -0.00254
F14 -0.00002 0.00057 -0.00028
F15 -0.01361 -0.00371 -0.00066
F16 -0.00001 -0.00012 -0.00019
F17 -0.00055 -0.00388 -0.00048
F18 -0.00020 0.00045 -0.00065
F19 -0.00141 0.00010 0.00205
F20 0.00023 -0.00007 -0.00076
F21 0.00007 0.00045 -0.00010
F22 0.00009 -0.00237 0.00180
F23 0.00244 0.00234 0.00166
F24 0.00127 0.00092 -0.00570
F25 -0.00005 -0.00002 -0.00002
F26 -0.00706 -0.00310 -0.00042
F27 -0.00046 0.00181 0.00340
F28 0.00297 0.03854 0.04136
F29 0.00000 -0.00053 -0.00293
F30 0.00112 -0.00169 0.00107
F31 -0.00027 0.00078 -0.00235
F32 -0.00078 0.00010 -0.00070
F33 0.00076 -0.00328 0.00523
F34 0.00005 0.00097 0.00049
F35 0.00033 0.01425 -0.00233
F36 0.00010 -0.00029 -0.00018
F37 0.00868 -0.00026 0.00147
F38 -0.00026 -0.00026 -0.00201
F39 0.00046 0.00146 -0.00033
F40 -0.00070 0.00018 -0.00143
F41 0.00176 0.00042 0.00147
F42 0.00097 0.00722 0.00360
F43 -0.00080 0.00105 -0.00106
F44 0.00054 0.00039 0.00049
Ti1 0.00129 0.00020 -0.00572
Ti2 0.00190 0.00066 -0.00542
Mn1 -0.00055 -0.00098 0.00504
Mn2 -0.00154 -0.00391 -0.02281
Mn3 0.00144 -0.02778 -0.02354
Fe1 0.00087 -0.00040 0.00262
Fe2 -0.00085 0.00134 0.00907
Zr1 0.00109 -0.00005 0.00020
Zr2 0.00155 0.00157 0.00552
Sn1 0.00116 0.00093 0.00204
Sn2 0.00033 -0.00300 0.00245
Sn3 -0.00159 -0.00055 0.00230

F29 moved by 0.01500 0.00001 0.00001
F1 -0.00646 0.00034 0.00187
F2 -0.00101 -0.00153 -0.00310
F3 0.00022 0.00063 -0.00024
F4 0.00075 0.00008 -0.00087
F5 0.00049 0.00052 -0.00104
F6 -0.00082 0.00003 -0.00262
F7 0.00656 -0.00107 0.00904
F8 -0.00151 -0.00132 0.00493
F9 -0.00011 -0.00027 0.00008
F10 -0.00038 0.00042 -0.00102
F11 0.00046 -0.00003 0.00120
F12 -0.00115 0.00015 0.00184
F13 0.00030 -0.00056 -0.00424
F14 0.00054 0.00088 0.00001
F15 0.00152 -0.00053 -0.00146
F16 0.00026 -0.00086 0.00053
F17 -0.00054 -0.00126 -0.00159
F18 -0.00028 0.00038 0.00040
F19 -0.00363 -0.00180 0.00080
F20 -0.00227 0.00489 -0.00284
F21 -0.00007 0.00047 -0.00004
F22 0.00835 -0.00348 -0.01461
F23 0.00190 0.00167 0.00445
F24 0.00131 0.00112 -0.00579
F25 0.00076 -0.00017 0.00038
F26 -0.00114 -0.00156 -0.00225
F27 -0.00036 0.00323 0.00301
F28 0.00077 0.00010 -0.00098
F29 -0.05133 -0.00260 -0.00363
F30 -0.00046 -0.00382 0.00558
F31 -0.00172 0.00081 0.00089
F32 0.00960 0.00035 -0.00794
F33 0.00035 -0.00236 0.00523
F34 -0.00007 0.00150 0.00067
F35 0.00030 0.00278 -0.00244
F36 -0.00019 0.00004 -0.00064
F37 -0.00043 -0.00025 -0.00099
F38 0.00168 -0.00034 -0.00062
F39 0.00055 0.00049 -0.00072
F40 -0.00141 -0.00401 -0.00025
F41 0.00237 -0.00051 0.00178
F42 0.00039 -0.00023 0.00138
F43 -0.00026 -0.00026 -0.00031
F44 0.01192 0.00324 0.01252
Ti1 -0.00018 0.00053 -0.00206
Ti2 -0.00095 0.00072 -0.00184
Mn1 0.02826 0.00188 0.01979
Mn2 0.00041 0.00059 -0.00173
Mn3 0.00007 0.00024 -0.00322
Fe1 -0.00782 -0.00130 0.00032
Fe2 0.00970 0.00117 -0.01057
Zr1 0.00043 -0.00099 0.00027
Zr2 0.00248 0.00128 0.00239
Sn1 -0.00752 0.00278 -0.00090
Sn2 0.00095 -0.00045 0.00036
Sn3 -0.00162 -0.00182 0.00066

F29 moved by -0.01500 -0.00001 -0.00001
F1 0.00329 -0.00003 0.00159
F2 -0.00113 -0.00140 -0.00348
F3 -0.00089 0.00053 -0.00042
F4 0.00081 0.00000 -0.00110
F5 0.00032 0.00024 -0.00142
F6 -0.00066 0.00011 -0.00277
F7 -0.00678 0.00119 -0.00900
F8 -0.00292 -0.00070 0.00499
F9 -0.00014 -0.00027 0.00009
F10 -0.00005 0.00047 -0.00114
F11 0.00012 0.00030 0.00117
F12 -0.00110 0.00038 0.00179
F13 0.00043 -0.00061 -0.00400
F14 -0.00053 0.00078 -0.00001
F15 0.00182 -0.00044 -0.00154
F16 -0.00016 0.00021 0.00006
F17 -0.00049 -0.00149 -0.00155
F18 -0.00014 0.00061 0.00034
F19 0.00087 0.00109 0.00383
F20 0.00249 -0.00297 0.00262
F21 -0.00025 0.00009 -0.00012
F22 -0.00841 -0.00138 0.01849
F23 0.00009 0.00188 0.00441
F24 0.00148 0.00087 -0.00477
F25 -0.00075 -0.00057 0.00001
F26 -0.00139 -0.00156 -0.00224
F27 -0.00068 0.00069 0.00457
F28 0.00076 0.00017 -0.00108
F29 0.05086 0.00189 0.00375
F30 0.00315 0.00082 -0.00242
F31 0.00097 -0.00110 -0.00089
F32 -0.00972 0.00013 0.00834
F33 0.00098 -0.00376 0.00529
F34 -0.00014 0.00147 0.00093
F35 0.00025 0.00271 -0.00276
F36 0.00037 0.00038 -0.00041
F37 -0.00061 -0.00021 -0.00098
F38 -0.00219 -0.00017 -0.00018
F39 0.00050 0.00055 -0.00076
F40 0.00002 0.00401 0.00057
F41 0.00104 0.00012 0.00203
F42 0.00046 -0.00031 0.00094
F43 -0.00001 0.00028 -0.00039
F44 -0.01133 -0.00292 -0.01106
Ti1 0.00001 0.00075 -0.00181
Ti2 -0.00136 0.00057 -0.00252
Mn1 -0.02976 -0.00297 -0.01679
Mn2 0.00028 0.00077 -0.00137
Mn3 0.00016 0.00002 -0.00254
Fe1 0.00892 -0.00010 0.00151
Fe2 -0.00952 -0.00212 0.01245
Zr1 -0.00028 0.00029 0.00061
Zr2 -0.00012 0.00073 0.00241
Sn1 0.01128 0.00118 -0.00291
Sn2 0.00027 -0.00021 -0.00067
Sn3 -0.00054 -0.00106 0.00018

F29 moved by 0.00641 0.01356 -0.00001
F1 -0.00358 -0.00417 0.00281
F2 -0.00107 -0.00162 -0.00318
F3 -0.00018 0.00055 0.00032
F4 0.00080 0.00009 -0.00077
F5 0.00051 0.00114 -0.00116
F6 -0.00090 0.00000 -0.00248
F7 0.00221 -0.00213 0.00278
F8 -0.00183 -0.00149 0.00474
F9 -0.00005 -0.00014 0.00014
F10 -0.00040 0.00016 0.00022
F11 -0.00105 0.00067 0.00079
F12 -0.00121 0.00040 0.00090
F13 0.00015 -0.00048 -0.00358
F14 0.00025 0.00085 0.00006
F15 0.00164 -0.00063 -0.00137
F16 -0.00122 0.00038 0.00048
F17 -0.00050 -0.00131 -0.00156
F18 0.00044 0.00166 0.00010
F19 -0.00251 0.00917 0.01244
F20 0.00122 0.01412 -0.01257
F21 0.00128 0.00115 0.00013
F22 0.00304 -0.00543 -0.00535
F23 0.00151 0.00168 0.00450
F24 0.00137 0.00092 -0.00555
F25 0.00051 0.00021 0.00047
F26 -0.00132 -0.00154 -0.00214
F27 0.00083 0.00377 0.00242
F28 0.00083 0.00000 -0.00074
F29 -0.02385 -0.05838 -0.01193
F30 -0.00203 -0.00077 -0.00887
F31 -0.00094 0.00345 0.00498
F32 0.00260 -0.00141 -0.00272
F33 0.00167 -0.00180 0.00514
F34 0.00000 0.00190 0.00084
F35 0.00047 0.00295 -0.00209
F36 -0.00053 0.00035 -0.00088
F37 -0.00057 -0.00023 -0.00094
F38 0.00062 -0.00058 -0.00112
F39 0.00050 0.00071 -0.00064
F40 -0.00394 0.01081 0.00047
F41 0.00185 0.00032 0.00174
F42 0.00037 -0.00001 0.00199
F43 -0.00144 0.00045 -0.00004
F44 0.00902 0.00038 0.00817
Ti1 0.00024 0.00028 -0.00322
Ti2 -0.00095 0.00094 -0.00226
Mn1 0.01363 0.03036 0.03415
Mn2 0.00013 0.00063 -0.00280
Mn3 0.00007 0.00028 -0.00373
Fe1 -0.00267 -0.00033 0.00043
Fe2 0.00624 0.00887 -0.01527
Zr1 0.00176 -0.00538 0.00130
Zr2 0.00173 -0.00366 0.00706
Sn1 -0.00298 0.00332 -0.00082
Sn2 0.00094 -0.00512 -0.00270
Sn3 -0.00275 -0.00637 0.00080

F29 moved by -0.00641 -0.01356 0.00001
F1 0.00040 0.00453 0.00061
F2 -0.00107 -0.00131 -0.00340
F3 -0.00049 0.00061 -0.00100
F4 0.00076 -0.00001 -0.00120
F5 0.00030 -0.00039 -0.00129
F6 -0.00059 0.00014 -0.00291
F7 -0.00255 0.00226 -0.00297
F8 -0.00260 -0.00055 0.00518
F9 -0.00020 -0.00040 0.00003
F10 -0.00003 0.00074 -0.00239
F11 0.00164 -0.00040 0.00157
F12 -0.00105 0.00013 0.00272
F13 0.00059 -0.00070 -0.00467
F14 -0.00023 0.00083 -0.00005
F15 0.00170 -0.00035 -0.00163
F16 0.00131 -0.00101 0.00010
F17 -0.00053 -0.00144 -0.00157
F18 -0.00086 -0.00065 0.00065
F19 -0.00014 -0.01026 -0.00820
F20 -0.00108 -0.01261 0.01280
F21 -0.00160 -0.00059 -0.00030
F22 -0.00333 0.00051 0.00973
F23 0.00048 0.00187 0.00437
F24 0.00142 0.00107 -0.00501
F25 -0.00049 -0.00098 -0.00007
F26 -0.00121 -0.00158 -0.00236
F27 -0.00185 0.00018 0.00514
F28 0.00069 0.00026 -0.00132
F29 0.02378 0.05728 0.01223
F30 0.00459 -0.00219 0.01188
F31 0.00019 -0.00370 -0.00487
F32 -0.00248 0.00191 0.00287
F33 -0.00035 -0.00430 0.00538
F34 -0.00022 0.00106 0.00075
F35 0.00008 0.00254 -0.00312
F36 0.00073 0.00007 -0.00016
F37 -0.00047 -0.00024 -0.00104
F38 -0.00115 0.00006 0.00032
F39 0.00055 0.00033 -0.00085
F40 0.00238 -0.01050 -0.00011
F41 0.00157 -0.00068 0.00207
F42 0.00049 -0.00052 0.00033
F43 0.00116 -0.00044 -0.00065
F44 -0.00821 0.00011 -0.00644
Ti1 -0.00041 0.00099 -0.00062
Ti2 -0.00137 0.00036 -0.00209
Mn1 -0.01525 -0.03116 -0.03168
Mn2 0.00057 0.00073 -0.00029
Mn3 0.00016 -0.00002 -0.00202
Fe1 0.00376 -0.00106 0.00143
Fe2 -0.00613 -0.00957 0.01723
Zr1 -0.00162 0.00471 -0.00043
Zr2 0.00063 0.00563 -0.00222
Sn1 0.00676 0.00065 -0.00302
Sn2 0.00028 0.00443 0.00235
Sn3 0.00059 0.00355 0.00004

F29 moved by 0.00223 0.00245 0.01463
F1 -0.00270 0.00091 0.01232
F2 -0.00050 -0.00252 0.00054
F3 -0.00053 0.00028 0.00845
F4 0.00146 0.00060 0.00163
F5 -0.00011 0.00032 -0.00939
F6 -0.00173 0.00044 -0.00019
F7 0.02424 -0.00292 0.01245
F8 -0.00194 -0.00270 0.00375
F9 -0.00066 -0.00057 0.00660
F10 -0.00173 -0.00108 0.02160
F11 -0.00047 0.00066 -0.00021
F12 -0.00142 -0.00102 0.00094
F13 -0.00092 0.00052 0.00182
F14 0.00016 -0.00269 -0.00018
F15 0.00135 -0.00129 0.00041
F16 0.00085 -0.00079 -0.00141
F17 -0.00047 -0.00314 0.00023
F18 0.00005 0.00060 -0.00537
F19 -0.00165 0.01643 0.00633
F20 -0.00228 -0.02495 0.00577
F21 -0.00011 0.00057 -0.00025
F22 -0.01854 -0.00204 0.01128
F23 0.00093 0.00183 0.00601
F24 0.00104 -0.00013 -0.00025
F25 0.00020 0.00252 -0.00045
F26 -0.00217 -0.00140 -0.00022
F27 -0.00118 0.00143 0.00183
F28 0.00137 0.00131 0.00169
F29 -0.01017 -0.02053 -0.27911
F30 0.00360 -0.01687 0.00967
F31 -0.00003 0.02072 0.00900
F32 -0.02084 -0.00014 0.00476
F33 0.00216 -0.00163 0.00462
F34 -0.00003 0.00221 0.00168
F35 0.00272 0.00520 0.00422
F36 0.00077 -0.00113 0.00149
F37 -0.00128 -0.00042 0.00058
F38 0.00025 -0.00074 -0.01159
F39 0.00047 0.00080 0.00077
F40 -0.00149 0.00458 -0.00902
F41 0.00142 0.00130 0.00053
F42 0.00015 0.00018 0.00849
F43 -0.00073 0.00121 0.00001
F44 0.01743 0.00223 0.00554
Ti1 0.00242 -0.00181 -0.01826
Ti2 0.00094 0.00395 -0.01586
Mn1 0.01423 0.02133 0.14619
Mn2 -0.00216 -0.00139 -0.02214
Mn3 -0.00046 0.00123 -0.01371
Fe1 -0.00230 -0.00040 0.00254
Fe2 -0.00130 -0.00011 0.04981
Zr1 -0.00209 0.00818 -0.00047
Zr2 0.00248 0.00757 0.01753
Sn1 0.00159 0.00214 0.00627
Sn2 0.00272 -0.00944 0.00426
Sn3 -0.00300 -0.00949 0.00638

F29 moved by -0.00223 -0.00245 -0.01463
F1 -0.00065 -0.00088 -0.01065
F2 -0.00166 -0.00039 -0.00715
F3 -0.00013 0.00088 -0.00923
F4 0.00011 -0.00053 -0.00363
F5 0.00092 0.00043 0.00700
F6 0.00027 -0.00029 -0.00523
F7 -0.02412 0.00297 -0.01240
F8 -0.00249 0.00069 0.00621
F9 0.00043 0.00004 -0.00653
F10 0.00129 0.00195 -0.02375
F11 0.00109 -0.00041 0.00262
F12 -0.00082 0.00158 0.00275
F13 0.00168 -0.00172 -0.01012
F14 -0.00014 0.00436 0.00017
F15 0.00200 0.00035 -0.00344
F16 -0.00075 0.00015 0.00196
F17 -0.00056 0.00041 -0.00338
F18 -0.00049 0.00038 0.00617
F19 -0.00104 -0.01768 -0.00161
F20 0.00242 0.02678 -0.00619
F21 -0.00018 0.00000 0.00007
F22 0.01890 -0.00276 -0.00688
F23 0.00107 0.00172 0.00287
F24 0.00177 0.00215 -0.01033
F25 -0.00019 -0.00327 0.00082
F26 -0.00035 -0.00173 -0.00429
F27 0.00011 0.00242 0.00584
F28 0.00014 -0.00105 -0.00378
F29 0.01268 0.02382 0.28862
F30 -0.00103 0.01453 -0.00658
F31 -0.00067 -0.02068 -0.00879
F32 0.02084 0.00061 -0.00474
F33 -0.00086 -0.00451 0.00592
F34 -0.00019 0.00074 -0.00006
F35 -0.00216 0.00028 -0.00938
F36 -0.00059 0.00154 -0.00259
F37 0.00024 -0.00005 -0.00257
F38 -0.00083 0.00023 0.01089
F39 0.00058 0.00022 -0.00227
F40 0.00010 -0.00483 0.00935
F41 0.00199 -0.00170 0.00331
F42 0.00071 -0.00070 -0.00627
F43 0.00045 -0.00120 -0.00073
F44 -0.01699 -0.00183 -0.00355
Ti1 -0.00267 0.00316 0.01459
Ti2 -0.00332 -0.00273 0.01167
Mn1 -0.01772 -0.02547 -0.16116
Mn2 0.00289 0.00279 0.01905
Mn3 0.00072 -0.00101 0.00808
Fe1 0.00335 -0.00102 -0.00054
Fe2 0.00012 -0.00166 -0.03820
Zr1 0.00224 -0.00898 0.00150
Zr2 -0.00021 -0.00561 -0.01314
Sn1 0.00221 0.00182 -0.01037
Sn2 -0.00146 0.00882 -0.00438
Sn3 0.00094 0.00681 -0.00569

F30 moved by 0.01500 0.00001 0.00001
F1 -0.00483 -0.00149 0.00187
F2 0.00145 -0.00187 0.00293
F3 -0.00031 0.00054 -0.00038
F4 0.00071 0.00004 -0.00101
F5 0.00147 0.00049 0.00021
F6 -0.00070 -0.00030 -0.00281
F7 -0.00006 0.00009 0.00000
F8 0.00089 -0.00226 0.00486
F9 -0.00012 -0.00034 -0.00024
F10 -0.00025 0.00050 -0.00098
F11 0.00398 -0.00510 0.00059
F12 -0.00336 0.00206 0.00038
F13 0.00039 -0.00066 -0.00440
F14 0.00002 0.00070 0.00005
F15 0.00058 -0.00047 -0.00158
F16 0.00041 -0.00049 0.00032
F17 -0.00055 -0.00109 -0.00168
F18 -0.00043 0.00044 0.00098
F19 -0.00555 -0.00407 0.00198
F20 0.00004 0.00087 0.00010
F21 -0.00050 0.00028 0.00003
F22 0.00822 -0.01187 0.00319
F23 0.00172 0.00197 0.00435
F24 0.00272 0.00109 -0.00841
F25 0.00014 -0.00052 0.00026
F26 -0.00117 -0.00155 -0.00228
F27 0.01984 0.01452 0.00834
F28 0.00075 0.00088 -0.00095
F29 -0.00179 -0.00303 0.00316
F30 -0.07088 0.02166 -0.01492
F31 -0.00053 0.00038 -0.00009
F32 -0.00003 0.00034 -0.00009
F33 -0.00112 -0.00164 0.00520
F34 0.00046 0.00141 0.00045
F35 0.00019 0.00279 -0.00269
F36 0.00022 0.00025 -0.00049
F37 0.00044 -0.00025 -0.00110
F38 0.00038 -0.00017 -0.00023
F39 0.00056 -0.00018 -0.00074
F40 -0.00385 -0.00225 -0.00336
F41 0.00196 0.00139 0.00172
F42 0.00028 -0.00037 0.00235
F43 0.00020 -0.00004 -0.00041
F44 0.00644 0.01718 -0.00246
Ti1 -0.00019 0.00136 -0.00150
Ti2 -0.00101 0.00069 0.00055
Mn1 0.03982 -0.04565 0.00722
Mn2 0.00039 0.00014 -0.00143
Mn3 0.00079 0.00006 -0.00524
Fe1 0.00008 -0.00058 0.00096
Fe2 0.00048 -0.00099 0.00064
Zr1 -0.00051 -0.00025 -0.00017
Zr2 0.01502 0.01589 0.00678
Sn1 -0.00689 -0.00006 -0.00210
Sn2 0.00105 0.00025 -0.00009
Sn3 -0.00745 -0.00080 0.00222

F30 moved by -0.01500 -0.00001 -0.00001
F1 0.00160 0.00196 0.00167
F2 -0.00365 -0.00105 -0.00966
F3 -0.00036 0.00062 -0.00030
F4 0.00086 0.00005 -0.00096
F5 -0.00064 0.00027 -0.00266
F6 -0.00078 0.00044 -0.00257
F7 -0.00024 0.00007 -0.00016
F8 -0.00540 0.00024 0.00507
F9 -0.00012 -0.00020 0.00039
F10 -0.00019 0.00040 -0.00119
F11 -0.00341 0.00548 0.00180
F12 0.00109 -0.00160 0.00332
F13 0.00035 -0.00052 -0.00385
F14 0.00000 0.00097 -0.00006
F15 0.00277 -0.00050 -0.00142
F16 -0.00030 -0.00016 0.00026
F17 -0.00049 -0.00165 -0.00145
F18 0.00000 0.00055 -0.00026
F19 0.00281 0.00323 0.00262
F20 0.00015 0.00098 -0.00027
F21 0.00018 0.00028 -0.00019
F22 -0.00803 0.00666 0.00121
F23 0.00027 0.00157 0.00452
F24 0.00012 0.00091 -0.00220
F25 -0.00012 -0.00023 0.00014
F26 -0.00137 -0.00157 -0.00222
F27 -0.02021 -0.01017 -0.00051
F28 0.00078 -0.00062 -0.00112
F29 0.00182 0.00259 -0.00307
F30 0.07411 -0.02470 0.01805
F31 -0.00020 -0.00065 0.00010
F32 0.00010 0.00014 0.00025
F33 0.00242 -0.00447 0.00532
F34 -0.00067 0.00157 0.00115
F35 0.00035 0.00269 -0.00251
F36 -0.00002 0.00017 -0.00056
F37 -0.00149 -0.00022 -0.00088
F38 -0.00092 -0.00035 -0.00056
F39 0.00049 0.00122 -0.00075
F40 0.00247 0.00218 0.00353
F41 0.00147 -0.00185 0.00209
F42 0.00058 -0.00016 -0.00007
F43 -0.00047 0.00005 -0.00029
F44 -0.00559 -0.01713 0.00446
Ti1 0.00001 -0.00007 -0.00234
Ti2 -0.00131 0.00060 -0.00489
Mn1 -0.04268 0.04476 -0.00546
Mn2 0.00031 0.00123 -0.00166
Mn3 -0.00057 0.00019 -0.00050
Fe1 0.00102 -0.00082 0.00090
Fe2 -0.00058 -0.00005 0.00192
Zr1 0.00065 -0.00043 0.00106
Zr2 -0.01308 -0.01399 -0.00207
Sn1 0.01066 0.00409 -0.00175
Sn2 0.00018 -0.00090 -0.00017
Sn3 0.00526 -0.00214 -0.00139

F30 moved by 0.00641 0.01356 -0.00001
F1 -0.00667 0.01461 0.01118
F2 -0.00065 -0.00321 -0.00222
F3 -0.00046 0.00067 -0.00030
F4 0.00047 0.00041 -0.00078
F5 0.00159 0.00292 -0.00019
F6 -0.00113 -0.00072 -0.00225
F7 -0.00147 0.00003 -0.00086
F8 -0.00052 -0.00636 0.00455
F9 -0.00006 -0.00051 0.00017
F10 -0.00010 0.00053 -0.00207
F11 -0.01809 0.00807 0.00182
F12 0.00107 0.01855 -0.01771
F13 -0.00084 0.00053 -0.00301
F14 -0.00014 0.00289 0.00063
F15 0.00123 -0.00136 -0.00164
F16 -0.00226 0.00103 0.00091
F17 -0.00021 -0.00091 -0.00199
F18 0.00128 0.00360 0.00900
F19 -0.00438 0.03342 -0.00015
F20 0.00008 0.00337 -0.00124
F21 0.00151 0.00035 0.00087
F22 -0.01101 -0.00588 0.00208
F23 0.00136 0.00219 0.00473
F24 0.00248 -0.00029 -0.00756
F25 0.00000 -0.00125 0.00018
F26 -0.00164 -0.00104 -0.00245
F27 0.02850 0.01003 0.00860
F28 0.00104 -0.00070 -0.00065
F29 -0.00282 0.00036 -0.01311
F30 -0.01089 -0.27178 0.00062
F31 0.00003 -0.00399 0.00082
F32 0.00128 -0.00002 -0.00056
F33 0.01168 0.00286 0.00428
F34 0.00045 0.00270 -0.00007
F35 0.00163 0.00438 -0.00182
F36 -0.00007 0.00070 -0.00040
F37 0.00005 -0.00044 -0.00105
F38 0.00015 0.00008 -0.00153
F39 0.00022 0.00159 -0.00087
F40 -0.00342 0.00381 0.02035
F41 -0.00196 0.01803 0.00012
F42 0.00041 -0.00034 0.00188
F43 -0.00126 -0.00005 0.00058
F44 0.02077 0.02008 -0.00364
Ti1 0.00224 -0.00196 -0.00328
Ti2 -0.00170 0.00361 0.00000
Mn1 -0.00734 0.14007 -0.00323
Mn2 -0.00076 -0.00094 -0.00222
Mn3 0.00045 0.00168 -0.00297
Fe1 0.00082 -0.00112 0.00218
Fe2 -0.00058 0.00143 0.00814
Zr1 0.00111 -0.00233 0.00014
Zr2 0.01278 0.02555 0.00856
Sn1 -0.00393 -0.00161 -0.00234
Sn2 0.00056 -0.00212 -0.01039
Sn3 -0.01093 -0.02127 0.00002

F30 moved by -0.00641 -0.01356 0.00001
F1 0.00367 -0.01455 -0.00818
F2 -0.00144 0.00028 -0.00421
F3 -0.00021 0.00049 -0.00038
F4 0.00109 -0.00033 -0.00120
F5 -0.00076 -0.00218 -0.00220
F6 -0.00035 0.00090 -0.00314
F7 0.00117 0.00013 0.00070
F8 -0.00383 0.00429 0.00537
F9 -0.00019 -0.00004 0.00002
F10 -0.00033 0.00037 -0.00009
F11 0.01841 -0.00780 0.00055
F12 -0.00330 -0.01757 0.02045
F13 0.00158 -0.00171 -0.00528
F14 0.00016 -0.00121 -0.00061
F15 0.00210 0.00039 -0.00135
F16 0.00235 -0.00168 -0.00031
F17 -0.00082 -0.00187 -0.00115
F18 -0.00168 -0.00259 -0.00798
F19 0.00189 -0.03482 0.00485
F20 0.00011 -0.00151 0.00107
F21 -0.00182 0.00020 -0.00101
F22 0.01076 0.00131 0.00223
F23 0.00063 0.00140 0.00411
F24 0.00029 0.00227 -0.00294
F25 0.00001 0.00050 0.00021
F26 -0.00089 -0.00208 -0.00205
F27 -0.02884 -0.00608 -0.00080
F28 0.00048 0.00102 -0.00140
F29 0.00291 -0.00063 0.01326
F30 0.00867 0.27676 -0.00046
F31 -0.00077 0.00371 -0.00080
F32 -0.00120 0.00050 0.00072
F33 -0.01018 -0.00894 0.00619
F34 -0.00065 0.00023 0.00163
F35 -0.00109 0.00111 -0.00340
F36 0.00026 -0.00028 -0.00064
F37 -0.00109 -0.00003 -0.00092
F38 -0.00070 -0.00056 0.00075
F39 0.00083 -0.00060 -0.00062
F40 0.00189 -0.00402 -0.01996
F41 0.00526 -0.01802 0.00361
F42 0.00044 -0.00020 0.00050
F43 0.00099 0.00006 -0.00127
F44 -0.02055 -0.02051 0.00581
Ti1 -0.00243 0.00326 -0.00050
Ti2 -0.00059 -0.00231 -0.00444
Mn1 0.00904 -0.15459 0.00692
Mn2 0.00146 0.00229 -0.00085
Mn3 -0.00020 -0.00142 -0.00293
Fe1 0.00029 -0.00030 -0.00033
Fe2 0.00049 -0.00248 -0.00556
Zr1 -0.00098 0.00167 0.00069
Zr2 -0.00938 -0.01772 -0.00222
Sn1 0.00769 0.00529 -0.00145
Sn2 0.00070 0.00153 0.00997
Sn3 0.00865 0.01861 0.00085

F30 moved by 0.00223 0.00245 0.01463
F1 -0.00561 0.02273 0.00912
F2 0.00314 -0.00236 0.00356
F3 -0.00041 0.00056 0.00084
F4 0.00070 0.00017 -0.00070
F5 0.00080 0.00108 -0.00103
F6 -0.00091 0.00031 -0.00232
F7 0.00007 0.00003 0.00010
F8 -0.00167 -0.00270 0.00434
F9 -0.00029 -0.00036 0.00175
F10 -0.00026 0.00036 0.00006
F11 -0.00385 0.00160 0.00018
F12 -0.00219 -0.00674 -0.00024
F13 -0.00003 -0.00020 -0.00364
F14 0.00002 0.00138 0.00040
F15 0.00124 -0.00071 -0.00118
F16 -0.00143 0.00067 0.00082
F17 -0.00051 -0.00188 -0.00138
F18 0.00051 0.00205 0.00077
F19 -0.00297 0.00800 -0.00288
F20 0.00000 0.00085 0.00014
F21 0.00055 0.00041 0.00049
F22 -0.00360 -0.00376 0.00099
F23 0.00110 0.00205 0.00402
F24 0.00011 0.00049 -0.00343
F25 -0.00003 -0.00059 0.00038
F26 -0.00130 -0.00148 -0.00210
F27 0.01276 0.00745 0.00323
F28 0.00087 0.00085 -0.00061
F29 0.00336 -0.01358 0.00785
F30 -0.02155 -0.04200 -0.07573
F31 -0.00003 -0.00171 0.00103
F32 -0.00017 0.00004 0.00027
F33 0.00317 -0.00154 0.00461
F34 0.00012 0.00162 -0.00013
F35 0.00068 0.00318 -0.00220
F36 0.00013 0.00048 0.00011
F37 -0.00052 -0.00028 -0.00060
F38 -0.00019 -0.00017 -0.00116
F39 0.00052 0.00014 -0.00055
F40 -0.00201 0.01463 0.02544
F41 0.00053 0.00534 0.00110
F42 0.00033 -0.00034 0.00369
F43 -0.00110 0.00007 0.00070
F44 0.00383 0.00122 -0.00226
Ti1 0.00051 0.00010 -0.00367
Ti2 -0.00030 0.00152 -0.00545
Mn1 0.00940 -0.00881 0.03424
Mn2 0.00005 0.00013 -0.00297
Mn3 0.00052 0.00044 -0.00666
Fe1 0.00067 -0.00073 0.00032
Fe2 0.00019 0.00065 -0.00086
Zr1 0.00099 -0.00059 -0.00160
Zr2 0.00845 0.01904 0.01719
Sn1 0.00071 0.00039 0.00037
Sn2 -0.00077 -0.00354 -0.00738
Sn3 -0.00436 -0.00602 0.00246

F30 moved by -0.00223 -0.00245 -0.01463
F1 0.00257 -0.02317 -0.00599
F2 -0.00549 -0.00054 -0.01035
F3 -0.00025 0.00060 -0.00152
F4 0.00087 -0.00009 -0.00127
F5 0.00001 -0.00033 -0.00145
F6 -0.00057 -0.00017 -0.00307
F7 -0.00036 0.00012 -0.00026
F8 -0.00274 0.00066 0.00558
F9 0.00005 -0.00018 -0.00159
F10 -0.00018 0.00053 -0.00221
F11 0.00443 -0.00133 0.00218
F12 -0.00006 0.00726 0.00384
F13 0.00078 -0.00098 -0.00461
F14 -0.00001 0.00030 -0.00040
F15 0.00211 -0.00026 -0.00182
F16 0.00151 -0.00129 -0.00024
F17 -0.00053 -0.00087 -0.00175
F18 -0.00093 -0.00103 -0.00006
F19 0.00027 -0.00886 0.00751
F20 0.00018 0.00098 -0.00031
F21 -0.00086 0.00015 -0.00066
F22 0.00334 -0.00105 0.00335
F23 0.00089 0.00150 0.00486
F24 0.00272 0.00151 -0.00713
F25 0.00005 -0.00016 0.00000
F26 -0.00124 -0.00165 -0.00239
F27 -0.01365 -0.00349 0.00430
F28 0.00065 -0.00059 -0.00145
F29 -0.00316 0.01271 -0.00726
F30 0.02451 0.03730 0.07904
F31 -0.00070 0.00141 -0.00101
F32 0.00023 0.00044 -0.00011
F33 -0.00184 -0.00457 0.00590
F34 -0.00033 0.00135 0.00174
F35 -0.00014 0.00229 -0.00300
F36 0.00006 -0.00006 -0.00115
F37 -0.00052 -0.00019 -0.00138
F38 -0.00035 -0.00034 0.00034
F39 0.00053 0.00090 -0.00093
F40 0.00047 -0.01403 -0.02417
F41 0.00287 -0.00568 0.00271
F42 0.00053 -0.00019 -0.00138
F43 0.00081 -0.00005 -0.00138
F44 -0.00282 -0.00064 0.00414
Ti1 -0.00071 0.00119 -0.00018
Ti2 -0.00202 -0.00023 0.00109
Mn1 -0.01177 0.00910 -0.03301
Mn2 0.00065 0.00125 -0.00013
Mn3 -0.00030 -0.00019 0.00088
Fe1 0.00043 -0.00067 0.00156
Fe2 -0.00027 -0.00168 0.00337
Zr1 -0.00083 -0.00008 0.00250
Zr2 -0.00607 -0.01654 -0.01260
Sn1 0.00303 0.00357 -0.00421
Sn2 0.00196 0.00284 0.00703
Sn3 0.00219 0.00316 -0.00164

F31 moved by 0.01500 0.00001 0.00001
F1 -0.00160 0.00019 0.00180
F2 -0.00106 -0.00145 -0.00324
F3 0.00038 0.00047 0.00004
F4 0.00084 -0.00013 -0.00070
F5 0.00090 0.00057 -0.00149
F6 -0.00060 0.00010 -0.00258
F7 0.00745 -0.01281 -0.00133
F8 -0.00207 -0.00094 0.00493
F9 0.00106 -0.00003 0.00018
F10 -0.00147 0.00307 -0.00429
F11 0.00089 -0.00003 0.00148
F12 -0.00104 0.00043 0.00240
F13 0.00040 -0.00062 -0.00392
F14 0.00010 0.00061 -0.00022
F15 0.00173 -0.00037 -0.00138
F16 0.00039 -0.00168 0.00087
F17 -0.00049 -0.00113 -0.00162
F18 -0.00118 0.00022 -0.00064
F19 -0.00138 -0.00034 0.00228
F20 0.00071 0.00221 -0.00008
F21 0.01241 0.01727 -0.00017
F22 -0.00026 -0.00248 0.00214
F23 0.00103 0.00176 0.00446
F24 0.00144 0.00101 -0.00513
F25 0.00365 0.00024 0.00026
F26 -0.00090 -0.00156 -0.00227
F27 -0.00092 0.00229 0.00341
F28 0.00029 0.00009 -0.00105
F29 -0.00130 -0.00021 0.00063
F30 0.00116 -0.00097 0.00185
F31 -0.07804 0.00651 -0.01822
F32 0.00920 0.00526 0.00101
F33 0.00038 -0.00302 0.00517
F34 -0.00007 0.00150 0.00085
F35 0.00023 0.00271 -0.00275
F36 0.00047 -0.00060 -0.00075
F37 -0.00017 -0.00028 -0.00115
F38 0.00033 -0.00037 -0.00084
F39 0.00057 0.00030 -0.00073
F40 -0.00069 -0.00724 0.01601
F41 0.00170 -0.00051 0.00185
F42 -0.00161 -0.00130 -0.00013
F43 0.02762 -0.01594 -0.00285
F44 0.00054 0.00025 0.00097
Ti1 -0.00098 0.00105 -0.00275
Ti2 -0.00211 0.00017 -0.00281
Mn1 -0.00059 -0.00104 0.00100
Mn2 0.00110 0.00101 -0.00074
Mn3 0.00063 0.00001 -0.00269
Fe1 -0.00933 0.00033 0.00164
Fe2 0.01678 0.02727 0.00625
Zr1 -0.01317 0.00082 -0.00090
Zr2 0.00319 0.00207 0.00028
Sn1 0.00146 0.00216 -0.00155
Sn2 0.02371 -0.02523 0.00624
Sn3 -0.00176 -0.00172 0.00083

F31 moved by -0.01500 -0.00001 -0.00001
F1 -0.00158 0.00013 0.00176
F2 -0.00109 -0.00148 -0.00334
F3 -0.00105 0.00068 -0.00070
F4 0.00072 0.00021 -0.00127
F5 -0.00009 0.00018 -0.00098
F6 -0.00088 0.00004 -0.00281
F7 -0.00769 0.01267 0.00114
F8 -0.00235 -0.00110 0.00500
F9 -0.00131 -0.00051 0.00000
F10 0.00106 -0.00215 0.00208
F11 -0.00029 0.00029 0.00089
F12 -0.00122 0.00010 0.00124
F13 0.00034 -0.00056 -0.00433
F14 -0.00009 0.00103 0.00022
F15 0.00160 -0.00059 -0.00162
F16 -0.00027 0.00104 -0.00031
F17 -0.00054 -0.00162 -0.00152
F18 0.00075 0.00078 0.00138
F19 -0.00136 -0.00042 0.00230
F20 -0.00053 -0.00030 -0.00010
F21 -0.01262 -0.01634 -0.00001
F22 -0.00001 -0.00238 0.00223
F23 0.00096 0.00179 0.00442
F24 0.00136 0.00098 -0.00541
F25 -0.00357 -0.00099 0.00013
F26 -0.00164 -0.00156 -0.00223
F27 -0.00014 0.00162 0.00418
F28 0.00124 0.00018 -0.00102
F29 0.00139 -0.00024 -0.00046
F30 0.00149 -0.00201 0.00128
F31 0.07690 -0.00797 0.01821
F32 -0.00926 -0.00492 -0.00089
F33 0.00094 -0.00309 0.00535
F34 -0.00014 0.00146 0.00076
F35 0.00031 0.00277 -0.00246
F36 -0.00028 0.00104 -0.00029
F37 -0.00086 -0.00019 -0.00082
F38 -0.00087 -0.00015 0.00001
F39 0.00048 0.00072 -0.00076
F40 -0.00062 0.00726 -0.01577
F41 0.00171 0.00013 0.00196
F42 0.00250 0.00071 0.00237
F43 -0.02887 0.01654 0.00233
F44 0.00046 0.00020 0.00091
Ti1 0.00079 0.00026 -0.00111
Ti2 -0.00021 0.00112 -0.00156
Mn1 -0.00133 -0.00028 0.00080
Mn2 -0.00039 0.00035 -0.00233
Mn3 -0.00039 0.00024 -0.00303
Fe1 0.01042 -0.00167 0.00023
Fe2 -0.01622 -0.02798 -0.00361
Zr1 0.01335 -0.00159 0.00182
Zr2 -0.00082 -0.00007 0.00446
Sn1 0.00229 0.00181 -0.00229
Sn2 -0.02207 0.02486 -0.00657
Sn3 -0.00040 -0.00111 0.00000

F31 moved by 0.00641 0.01356 -0.00001
F1 -0.00144 0.00026 0.00463
F2 -0.00122 -0.00188 -0.00133
F3 -0.00026 0.00067 -0.00322
F4 -0.00032 0.00014 -0.00178
F5 0.00069 0.00111 -0.00236
F6 -0.00074 -0.00122 -0.00257
F7 -0.02528 0.01079 0.00125
F8 -0.00217 -0.00250 0.00509
F9 0.00088 -0.00040 0.00283
F10 0.00365 0.01171 -0.02420
F11 -0.00130 0.00068 0.00021
F12 -0.00114 0.00024 -0.00019
F13 0.00027 -0.00038 -0.00453
F14 -0.00066 0.01111 -0.00034
F15 0.00250 -0.00062 -0.00069
F16 -0.00301 0.00240 -0.00027
F17 -0.00059 0.00161 -0.00206
F18 -0.00043 0.00297 -0.00480
F19 -0.00133 0.00169 0.00262
F20 0.00075 0.02380 0.00010
F21 0.03804 0.02993 0.00027
F22 -0.00156 -0.00258 0.00270
F23 0.00100 0.00155 0.00453
F24 0.00147 0.00075 -0.00456
F25 0.00092 -0.00718 -0.00019
F26 -0.00025 -0.00146 -0.00303
F27 0.00051 0.00158 0.00293
F28 0.00069 -0.00460 -0.00114
F29 0.00033 0.00295 0.01870
F30 0.00172 -0.00531 0.00086
F31 -0.02547 -0.20105 -0.00764
F32 0.02129 0.00462 0.00207
F33 0.00193 -0.00226 0.00438
F34 -0.00021 0.00180 0.00051
F35 0.00022 0.00275 -0.00478
F36 -0.00047 0.00411 0.00044
F37 -0.00109 -0.00023 -0.00036
F38 -0.00025 0.00005 0.00237
F39 0.00031 0.00394 -0.00005
F40 -0.00874 -0.00162 -0.01985
F41 0.00139 0.00208 0.00137
F42 -0.00407 0.01027 0.02380
F43 -0.01335 -0.00232 0.00154
F44 0.00174 0.00025 0.00136
Ti1 -0.00001 -0.00141 0.00039
Ti2 -0.00186 -0.00050 -0.00547
Mn1 -0.00218 -0.00002 -0.00846
Mn2 0.00144 0.00223 0.00976
Mn3 0.00161 0.00306 -0.01353
Fe1 0.00119 -0.00039 0.00239
Fe2 0.01966 0.07993 0.01063
Zr1 -0.00669 -0.01317 0.00244
Zr2 -0.00002 -0.00045 0.01475
Sn1 0.00193 0.00184 -0.00390
Sn2 0.00149 0.03179 -0.00579
Sn3 -0.00152 -0.00315 0.00203

F31 moved by -0.00641 -0.01356 0.00001
F1 -0.00175 0.00006 -0.00116
F2 -0.00092 -0.00105 -0.00525
F3 -0.00042 0.00051 0.00257
F4 0.00189 -0.00005 -0.00020
F5 0.00013 -0.00038 -0.00012
F6 -0.00074 0.00137 -0.00282
F7 0.02538 -0.01061 -0.00142
F8 -0.00225 0.00048 0.00484
F9 -0.00112 -0.00017 -0.00266
F10 -0.00417 -0.01105 0.02257
F11 0.00192 -0.00042 0.00218
F12 -0.00111 0.00029 0.00386
F13 0.00047 -0.00080 -0.00372
F14 0.00066 -0.00948 0.00033
F15 0.00084 -0.00035 -0.00232
F16 0.00315 -0.00309 0.00086
F17 -0.00044 -0.00439 -0.00107
F18 -0.00002 -0.00199 0.00547
F19 -0.00141 -0.00248 0.00196
F20 -0.00056 -0.02224 -0.00029
F21 -0.03719 -0.02832 -0.00046
F22 0.00132 -0.00227 0.00166
F23 0.00098 0.00200 0.00435
F24 0.00133 0.00124 -0.00599
F25 -0.00094 0.00648 0.00058
F26 -0.00230 -0.00166 -0.00146
F27 -0.00157 0.00232 0.00468
F28 0.00085 0.00490 -0.00098
F29 -0.00022 -0.00342 -0.01880
F30 0.00092 0.00239 0.00229
F31 0.02737 0.20614 0.01024
F32 -0.02170 -0.00421 -0.00198
F33 -0.00062 -0.00387 0.00614
F34 0.00000 0.00116 0.00110
F35 0.00032 0.00273 -0.00039
F36 0.00068 -0.00372 -0.00148
F37 0.00006 -0.00025 -0.00163
F38 -0.00030 -0.00055 -0.00321
F39 0.00073 -0.00291 -0.00144
F40 0.00739 0.00126 0.02058
F41 0.00203 -0.00247 0.00244
F42 0.00482 -0.01068 -0.02112
F43 0.01353 0.00199 -0.00223
F44 -0.00077 0.00020 0.00052
Ti1 -0.00015 0.00269 -0.00424
Ti2 -0.00046 0.00183 0.00115
Mn1 0.00028 -0.00132 0.01034
Mn2 -0.00078 -0.00096 -0.01295
Mn3 -0.00137 -0.00274 0.00781
Fe1 0.00004 -0.00112 -0.00055
Fe2 -0.02181 -0.09236 -0.01016
Zr1 0.00651 0.01280 -0.00163
Zr2 0.00242 0.00253 -0.01013
Sn1 0.00184 0.00212 0.00006
Sn2 -0.00214 -0.02650 0.00431
Sn3 -0.00063 0.00036 -0.00121

F31 moved by 0.00223 0.00245 0.01463
F1 -0.00154 0.00035 0.00395
F2 -0.00115 -0.00150 -0.00114
F3 -0.00019 0.00042 -0.00176
F4 0.00163 -0.00021 -0.00060
F5 0.00036 0.00044 -0.00265
F6 -0.00067 -0.00015 -0.00234
F7 -0.00530 0.00188 -0.00349
F8 -0.00221 -0.00092 0.00538
F9 0.00048 0.00015 0.00001
F10 -0.00176 -0.00514 -0.00211
F11 0.00174 -0.00025 0.00212
F12 -0.00090 0.00044 0.00418
F13 0.00028 -0.00057 -0.00277
F14 -0.00018 0.00293 -0.00114
F15 0.00289 -0.00034 -0.00081
F16 0.00056 -0.00014 -0.00132
F17 -0.00046 -0.00116 -0.00131
F18 -0.00094 -0.00052 -0.00118
F19 -0.00140 0.00056 0.00261
F20 0.00021 0.00588 -0.00051
F21 0.00630 0.00582 -0.00428
F22 -0.00107 -0.00241 0.00263
F23 0.00092 0.00169 0.00540
F24 0.00147 0.00098 -0.00357
F25 0.00025 -0.00185 -0.00081
F26 -0.00179 -0.00164 -0.00205
F27 -0.00153 0.00166 0.00437
F28 0.00025 -0.00085 0.00140
F29 0.00084 0.00515 0.01129
F30 0.00129 -0.00123 0.00234
F31 -0.02826 -0.03738 -0.06467
F32 0.00683 0.00236 -0.00128
F33 0.00013 -0.00331 0.00557
F34 -0.00014 0.00160 0.00179
F35 0.00038 0.00272 -0.00148
F36 -0.00027 0.00055 -0.00127
F37 -0.00156 -0.00009 -0.00055
F38 -0.00024 -0.00023 -0.00072
F39 0.00044 0.00183 -0.00009
F40 0.01110 -0.01647 0.02789
F41 0.00172 -0.00078 0.00218
F42 -0.00290 0.01212 0.01275
F43 -0.00604 0.00146 -0.00412
F44 0.00134 0.00029 0.00133
Ti1 -0.00062 0.00008 -0.00379
Ti2 -0.00174 0.00025 -0.00542
Mn1 -0.00131 -0.00218 -0.00596
Mn2 0.00073 0.00341 -0.00464
Mn3 0.00114 -0.00108 -0.01095
Fe1 -0.00065 -0.00032 0.00442
Fe2 0.00998 0.03871 0.01948
Zr1 -0.00103 -0.00374 0.00561
Zr2 0.00316 0.00483 -0.00509
Sn1 0.00202 0.00214 -0.00405
Sn2 0.00854 -0.01455 0.02199
Sn3 -0.00114 -0.00175 -0.00094

F31 moved by -0.00223 -0.00245 -0.01463
F1 -0.00164 -0.00002 -0.00042
F2 -0.00099 -0.00143 -0.00543
F3 -0.00047 0.00074 0.00105
F4 -0.00005 0.00028 -0.00137
F5 0.00045 0.00031 0.00021
F6 -0.00081 0.00029 -0.00304
F7 0.00495 -0.00165 0.00335
F8 -0.00221 -0.00112 0.00455
F9 -0.00072 -0.00069 0.00011
F10 0.00130 0.00599 -0.00010
F11 -0.00116 0.00052 0.00025
F12 -0.00136 0.00008 -0.00054
F13 0.00046 -0.00061 -0.00549
F14 0.00020 -0.00127 0.00113
F15 0.00047 -0.00062 -0.00219
F16 -0.00046 -0.00051 0.00191
F17 -0.00057 -0.00159 -0.00183
F18 0.00052 0.00152 0.00196
F19 -0.00134 -0.00134 0.00197
F20 -0.00004 -0.00404 0.00034
F21 -0.00671 -0.00535 0.00405
F22 0.00082 -0.00244 0.00173
F23 0.00107 0.00186 0.00348
F24 0.00133 0.00102 -0.00699
F25 -0.00023 0.00111 0.00120
F26 -0.00075 -0.00148 -0.00245
F27 0.00049 0.00224 0.00323
F28 0.00126 0.00111 -0.00341
F29 -0.00078 -0.00582 -0.01144
F30 0.00136 -0.00175 0.00080
F31 0.02788 0.03748 0.06461
F32 -0.00677 -0.00188 0.00146
F33 0.00120 -0.00280 0.00495
F34 -0.00007 0.00136 -0.00019
F35 0.00015 0.00276 -0.00373
F36 0.00046 -0.00015 0.00020
F37 0.00051 -0.00037 -0.00143
F38 -0.00029 -0.00028 -0.00007
F39 0.00060 -0.00080 -0.00139
F40 -0.01301 0.01702 -0.02843
F41 0.00169 0.00041 0.00164
F42 0.00366 -0.01227 -0.01025
F43 0.00600 -0.00157 0.00337
F44 -0.00036 0.00016 0.00056
Ti1 0.00043 0.00121 -0.00003
Ti2 -0.00059 0.00103 0.00111
Mn1 -0.00060 0.00086 0.00782
Mn2 -0.00002 -0.00201 0.00155
Mn3 -0.00090 0.00131 0.00517
Fe1 0.00176 -0.00107 -0.00254
Fe2 -0.01005 -0.04036 -0.01626
Zr1 0.00115 0.00310 -0.00471
Zr2 -0.00084 -0.00287 0.00984
Sn1 0.00174 0.00183 0.00018
Sn2 -0.00711 0.01355 -0.02190
Sn3 -0.00101 -0.00107 0.00173

F32 moved by 0.01500 0.00001 0.00001
F1 -0.00168 -0.00017 -0.00110
F2 -0.00120 -0.00129 -0.00339
F3 0.00542 0.00148 -0.02301
F4 0.00455 0.00014 -0.00131
F5 0.00074 -0.00161 -0.00072
F6 -0.00046 -0.00178 -0.00372
F7 0.03956 0.00050 0.00105
F8 -0.00225 -0.00307 0.00598
F9 -0.00021 -0.00158 -0.00077
F10 0.00558 -0.00329 0.02495
F11 0.00001 0.00012 0.00107
F12 -0.00135 0.00043 0.00171
F13 0.00061 -0.00081 -0.00656
F14 0.00593 0.02521 -0.00255
F15 0.00198 -0.00046 -0.00164
F16 0.00272 0.00022 0.00096
F17 -0.00042 -0.00304 -0.00114
F18 -0.00033 0.00237 0.00188
F19 -0.00124 -0.00210 0.00182
F20 0.00930 -0.02758 -0.00030
F21 0.00028 0.00052 0.00004
F22 0.00429 -0.00253 0.00214
F23 0.00079 0.00181 0.00473
F24 0.00150 0.00087 -0.00560
F25 0.01301 -0.02833 -0.00102
F26 -0.00470 -0.00134 -0.00280
F27 0.00020 0.00195 0.00382
F28 0.00062 0.00167 -0.00044
F29 0.00976 -0.00203 -0.02272
F30 0.00125 -0.00008 0.00114
F31 0.00891 0.01951 0.00235
F32 -0.24334 0.01113 -0.00035
F33 0.00032 -0.00332 0.00559
F34 0.00008 0.00123 0.00082
F35 0.00019 0.00276 -0.00047
F36 0.00114 -0.00117 -0.00066
F37 -0.00070 -0.00032 -0.00105
F38 0.01019 0.00257 0.02280
F39 0.00059 0.00174 -0.00137
F40 -0.00076 0.00248 -0.00188
F41 0.00165 0.00220 0.00280
F42 0.00015 0.00187 0.00009
F43 -0.00332 0.00036 -0.00022
F44 -0.00359 0.00023 0.00111
Ti1 -0.00161 -0.00048 0.01040
Ti2 -0.00154 0.00347 -0.00108
Mn1 0.00037 0.00131 0.01250
Mn2 0.00012 0.00017 -0.01150
Mn3 0.00025 -0.00201 -0.00243
Fe1 0.06000 0.00438 -0.00939
Fe2 0.07276 -0.00579 0.01017
Zr1 -0.00088 0.02137 0.00045
Zr2 0.00107 -0.00273 0.00289
Sn1 0.00318 0.00176 -0.01245
Sn2 0.00210 -0.02066 -0.00176
Sn3 -0.00162 0.00168 -0.00004

F32 moved by -0.01500 -0.00001 -0.00001
F1 -0.00152 0.00049 0.00458
F2 -0.00094 -0.00164 -0.00319
F3 -0.00602 -0.00031 0.02267
F4 -0.00298 -0.00006 -0.00065
F5 0.00007 0.00235 -0.00176
F6 -0.00101 0.00194 -0.00167
F7 -0.03986 -0.00036 -0.00123
F8 -0.00216 0.00104 0.00396
F9 -0.00003 0.00104 0.00093
F10 -0.00613 0.00413 -0.02678
F11 0.00059 0.00013 0.00131
F12 -0.00090 0.00010 0.00195
F13 0.00013 -0.00036 -0.00167
F14 -0.00582 -0.02386 0.00259
F15 0.00136 -0.00051 -0.00136
F16 -0.00261 -0.00090 -0.00037
F17 -0.00061 0.00028 -0.00199
F18 -0.00009 -0.00135 -0.00115
F19 -0.00151 0.00131 0.00276
F20 -0.00920 0.02901 0.00007
F21 -0.00058 0.00007 -0.00021
F22 -0.00456 -0.00233 0.00221
F23 0.00120 0.00174 0.00416
F24 0.00130 0.00113 -0.00495
F25 -0.01318 0.02822 0.00140
F26 0.00219 -0.00178 -0.00170
F27 -0.00125 0.00195 0.00377
F28 0.00089 -0.00138 -0.00163
F29 -0.00958 0.00151 0.02237
F30 0.00139 -0.00288 0.00200
F31 -0.00953 -0.01934 -0.00228
F32 0.24335 -0.00775 -0.00289
F33 0.00099 -0.00279 0.00494
F34 -0.00029 0.00174 0.00079
F35 0.00035 0.00272 -0.00470
F36 -0.00094 0.00156 -0.00039
F37 -0.00034 -0.00015 -0.00093
F38 -0.01084 -0.00315 -0.02408
F39 0.00046 -0.00073 -0.00011
F40 -0.00070 -0.00252 0.00221
F41 0.00177 -0.00261 0.00101
F42 0.00069 -0.00240 0.00223
F43 0.00305 -0.00055 -0.00049
F44 0.00455 0.00023 0.00084
Ti1 0.00138 0.00178 -0.01430
Ti2 -0.00080 -0.00218 -0.00326
Mn1 -0.00213 -0.00261 -0.01064
Mn2 0.00060 0.00118 0.00839
Mn3 -0.00001 0.00227 -0.00331
Fe1 -0.07089 -0.00723 0.01340
Fe2 -0.06065 0.00334 -0.00613
Zr1 0.00086 -0.02203 0.00042
Zr2 0.00129 0.00473 0.00181
Sn1 0.00046 0.00218 0.00855
Sn2 -0.00074 0.01999 0.00152
Sn3 -0.00053 -0.00449 0.00085

F32 moved by 0.00641 0.01356 -0.00001
F1 -0.00164 -0.00001 0.00052
F2 -0.00113 -0.00139 -0.00338
F3 0.00206 -0.00069 -0.01059
F4 0.00234 0.00003 -0.00120
F5 0.00038 0.00026 -0.00093
F6 -0.00064 -0.00092 -0.00312
F7 0.01719 0.00034 0.00047
F8 -0.00237 -0.00221 0.00525
F9 -0.00028 -0.00038 -0.00001
F10 0.00033 -0.00301 0.00663
F11 0.00001 0.00029 0.00097
F12 -0.00126 0.00030 0.00153
F13 0.00048 -0.00071 -0.00524
F14 0.00950 0.02088 -0.00288
F15 0.00174 -0.00041 -0.00155
F16 0.00127 0.00146 0.00040
F17 -0.00053 -0.00175 -0.00148
F18 0.00017 0.00250 0.00170
F19 -0.00135 -0.00117 0.00220
F20 -0.00672 0.00180 -0.00024
F21 -0.00015 0.00180 0.00004
F22 0.00191 -0.00252 0.00223
F23 0.00091 0.00173 0.00457
F24 0.00144 0.00094 -0.00540
F25 -0.00307 -0.00703 0.00066
F26 -0.00272 -0.00158 -0.00256
F27 -0.00011 0.00210 0.00369
F28 0.00079 0.00051 -0.00062
F29 0.00426 -0.00273 -0.00966
F30 0.00139 -0.00120 0.00123
F31 0.00829 0.01048 0.00191
F32 -0.09415 -0.04005 0.00403
F33 0.00054 -0.00296 0.00547
F34 -0.00005 0.00143 0.00075
F35 0.00024 0.00274 -0.00191
F36 0.00023 0.00076 -0.00061
F37 -0.00065 -0.00016 -0.00090
F38 0.00576 -0.00071 0.01199
F39 0.00058 0.00111 -0.00112
F40 0.00060 0.00315 -0.00224
F41 0.00171 0.00109 0.00239
F42 0.00064 0.00150 0.00066
F43 -0.00202 0.00862 0.00110
F44 -0.00140 -0.00002 0.00118
Ti1 -0.00079 0.00062 0.00374
Ti2 -0.00108 0.00141 -0.00202
Mn1 -0.00031 0.00106 0.00594
Mn2 0.00020 0.00092 -0.00487
Mn3 0.00001 -0.00115 -0.00277
Fe1 0.03902 0.01429 -0.00621
Fe2 0.01473 0.00958 0.00295
Zr1 0.00374 -0.00193 0.00147
Zr2 0.00040 -0.00205 0.00369
Sn1 0.00259 0.00280 -0.00711
Sn2 -0.00209 -0.01896 -0.00127
Sn3 -0.00094 -0.00087 0.00039

F32 moved by -0.00641 -0.01356 0.00001
F1 -0.00154 0.00034 0.00302
F2 -0.00102 -0.00154 -0.00320
F3 -0.00269 0.00188 0.00992
F4 -0.00078 0.00005 -0.00078
F5 0.00043 0.00049 -0.00153
F6 -0.00084 0.00106 -0.00226
F7 -0.01755 -0.00019 -0.00063
F8 -0.00205 0.00017 0.00468
F9 0.00004 -0.00017 0.00017
F10 -0.00086 0.00390 -0.00893
F11 0.00057 -0.00002 0.00140
F12 -0.00099 0.00023 0.00210
F13 0.00027 -0.00047 -0.00302
F14 -0.00982 -0.01969 0.00301
F15 0.00161 -0.00055 -0.00145
F16 -0.00121 -0.00210 0.00017
F17 -0.00050 -0.00099 -0.00166
F18 -0.00059 -0.00150 -0.00098
F19 -0.00139 0.00040 0.00238
F20 0.00694 0.00012 0.00006
F21 -0.00012 -0.00123 -0.00021
F22 -0.00219 -0.00234 0.00214
F23 0.00107 0.00182 0.00431
F24 0.00136 0.00106 -0.00516
F25 0.00316 0.00620 -0.00028
F26 0.00019 -0.00154 -0.00194
F27 -0.00093 0.00181 0.00390
F28 0.00073 -0.00025 -0.00145
F29 -0.00421 0.00219 0.00976
F30 0.00126 -0.00179 0.00190
F31 -0.00878 -0.01061 -0.00184
F32 0.09644 0.04046 -0.00443
F33 0.00078 -0.00316 0.00505
F34 -0.00016 0.00154 0.00086
F35 0.00030 0.00274 -0.00331
F36 -0.00006 -0.00034 -0.00044
F37 -0.00039 -0.00030 -0.00107
F38 -0.00635 0.00025 -0.01291
F39 0.00046 -0.00006 -0.00036
F40 -0.00199 -0.00310 0.00251
F41 0.00171 -0.00146 0.00142
F42 0.00022 -0.00204 0.00169
F43 0.00169 -0.00837 -0.00170
F44 0.00239 0.00047 0.00072
Ti1 0.00060 0.00066 -0.00757
Ti2 -0.00124 -0.00012 -0.00233
Mn1 -0.00159 -0.00237 -0.00414
Mn2 0.00050 0.00046 0.00183
Mn3 0.00023 0.00141 -0.00300
Fe1 -0.04050 -0.01531 0.00853
Fe2 -0.01431 -0.01093 -0.00035
Zr1 -0.00354 0.00124 -0.00056
Zr2 0.00195 0.00404 0.00114
Sn1 0.00115 0.00116 0.00326
Sn2 0.00330 0.01832 0.00099
Sn3 -0.00121 -0.00197 0.00043

F32 moved by 0.00223 0.00245 0.01463
F1 -0.00171 0.00025 0.00278
F2 -0.00113 -0.00155 -0.00229
F3 -0.00605 -0.00018 0.00415
F4 0.00113 -0.00002 -0.00021
F5 0.00034 0.00011 -0.00234
F6 -0.00080 0.00069 -0.00223
F7 0.00442 -0.00002 -0.00029
F8 -0.00193 -0.00247 0.00580
F9 -0.00015 -0.00016 -0.00024
F10 0.01061 -0.00322 0.01495
F11 0.00041 0.00003 0.00138
F12 -0.00117 0.00020 0.00302
F13 0.00023 -0.00054 -0.00226
F14 0.00050 0.00203 -0.00274
F15 0.00189 -0.00049 -0.00127
F16 0.00038 0.00009 -0.00072
F17 -0.00042 -0.00262 -0.00109
F18 -0.00003 0.00113 -0.00024
F19 -0.00145 0.00024 0.00255
F20 -0.00196 0.00078 -0.00350
F21 -0.00009 0.00058 -0.00059
F22 0.00034 -0.00248 0.00297
F23 0.00104 0.00187 0.00563
F24 0.00149 0.00093 -0.00394
F25 0.00041 -0.00238 -0.00302
F26 -0.00187 -0.00160 -0.00148
F27 -0.00051 0.00172 0.00395
F28 0.00087 0.00155 -0.00036
F29 -0.00638 -0.00007 0.00253
F30 0.00116 -0.00195 0.00180
F31 0.00277 0.00489 -0.00131
F32 -0.03379 -0.00240 -0.04239
F33 0.00052 -0.00290 0.00572
F34 -0.00009 0.00136 0.00168
F35 0.00036 0.00297 -0.00045
F36 -0.00015 -0.00043 -0.00137
F37 -0.00084 -0.00016 -0.00076
F38 0.01034 0.00146 0.00919
F39 0.00047 -0.00018 -0.00046
F40 -0.00140 -0.00090 -0.00092
F41 0.00175 0.00114 0.00255
F42 0.00048 0.00012 0.00120
F43 -0.00063 0.00418 -0.00113
F44 -0.00059 0.00039 0.00270
Ti1 0.00069 0.00104 -0.00705
Ti2 -0.00109 0.00107 -0.00430
Mn1 0.00112 -0.00112 -0.00335
Mn2 -0.00016 0.00031 -0.00944
Mn3 0.00010 -0.00045 -0.00458
Fe1 -0.00497 0.00005 0.01562
Fe2 0.02332 -0.00113 0.01760
Zr1 0.00151 0.00045 0.00442
Zr2 0.00145 0.00084 0.00073
Sn1 0.00053 0.00156 -0.01016
Sn2 0.00011 -0.00403 0.00434
Sn3 -0.00139 -0.00068 -0.00092

F32 moved by -0.00223 -0.00245 -0.01463
F1 -0.00146 0.00007 0.00077
F2 -0.00101 -0.00138 -0.00430
F3 0.00526 0.00132 -0.00481
F4 0.00044 0.00010 -0.00176
F5 0.00047 0.00064 -0.00010
F6 -0.00068 -0.00055 -0.00317
F7 -0.00469 0.00019 0.00014
F8 -0.00250 0.00045 0.00413
F9 -0.00010 -0.00039 0.00037
F10 -0.01068 0.00398 -0.01675
F11 0.00018 0.00024 0.00099
F12 -0.00109 0.00032 0.00062
F13 0.00051 -0.00064 -0.00600
F14 -0.00044 -0.00024 0.00273
F15 0.00146 -0.00048 -0.00173
F16 -0.00028 -0.00072 0.00130
F17 -0.00061 -0.00015 -0.00204
F18 -0.00039 -0.00013 0.00100
F19 -0.00130 -0.00102 0.00203
F20 0.00208 0.00119 0.00335
F21 -0.00023 -0.00002 0.00042
F22 -0.00062 -0.00237 0.00139
F23 0.00095 0.00168 0.00325
F24 0.00131 0.00106 -0.00662
F25 -0.00032 0.00152 0.00342
F26 -0.00068 -0.00153 -0.00302
F27 -0.00054 0.00218 0.00365
F28 0.00065 -0.00127 -0.00170
F29 0.00658 -0.00040 -0.00240
F30 0.00149 -0.00103 0.00134
F31 -0.00349 -0.00519 0.00129
F32 0.03304 0.00287 0.04308
F33 0.00080 -0.00322 0.00481
F34 -0.00012 0.00161 -0.00008
F35 0.00018 0.00251 -0.00474
F36 0.00033 0.00084 0.00031
F37 -0.00020 -0.00030 -0.00122
F38 -0.01123 -0.00202 -0.01017
F39 0.00058 0.00121 -0.00104
F40 0.00000 0.00091 0.00127
F41 0.00167 -0.00153 0.00125
F42 0.00038 -0.00064 0.00107
F43 0.00035 -0.00412 0.00042
F44 0.00159 0.00005 -0.00086
Ti1 -0.00087 0.00026 0.00323
Ti2 -0.00123 0.00023 -0.00002
Mn1 -0.00308 -0.00019 0.00516
Mn2 0.00087 0.00105 0.00630
Mn3 0.00013 0.00069 -0.00115
Fe1 0.00700 -0.00135 -0.01403
Fe2 -0.02362 0.00006 -0.01552
Zr1 -0.00134 -0.00112 -0.00351
Zr2 0.00090 0.00115 0.00403
Sn1 0.00326 0.00241 0.00637
Sn2 0.00111 0.00334 -0.00469
Sn3 -0.00076 -0.00216 0.00172

F33 moved by 0.01500 0.00001 0.00001
F1 -0.00168 0.00122 0.00170
F2 -0.00005 -0.00182 -0.00351
F3 -0.00016 0.00045 -0.00097
F4 0.00110 0.00034 -0.00126
F5 0.00593 -0.00272 0.01399
F6 -0.00063 0.00001 -0.00276
F7 0.00025 0.00009 -0.00009
F8 -0.00182 -0.00537 0.00551
F9 -0.00043 -0.00042 0.00008
F10 -0.00019 0.00058 -0.00128
F11 0.02033 -0.00232 0.00292
F12 0.00902 0.00869 0.01736
F13 0.00172 -0.00029 -0.00448
F14 0.00031 -0.00101 -0.00123
F15 0.00112 -0.00018 -0.00131
F16 0.00366 -0.00052 -0.00007
F17 -0.00133 -0.00127 -0.00167
F18 0.00667 0.00276 -0.02440
F19 0.02863 0.03286 0.00819
F20 -0.00007 0.00166 0.00062
F21 -0.00343 0.00047 -0.00086
F22 0.00263 -0.00210 0.00197
F23 0.00103 0.00029 0.00542
F24 0.00035 0.00068 -0.00569
F25 -0.00002 -0.00181 0.00076
F26 -0.00061 -0.00176 -0.00205
F27 -0.02654 -0.00057 0.00561
F28 0.00069 0.00011 -0.00111
F29 -0.00028 0.00103 0.00144
F30 -0.00044 0.01135 0.00223
F31 -0.00065 0.00139 -0.00075
F32 -0.00030 0.00026 -0.00002
F33 -0.20581 0.03307 0.01226
F34 0.00964 -0.00709 -0.01391
F35 -0.00282 0.00314 -0.00295
F36 0.00065 0.00063 -0.00045
F37 -0.00072 -0.00070 -0.00133
F38 -0.00021 -0.00177 -0.00154
F39 0.00131 0.00064 -0.00106
F40 0.00061 0.00269 -0.00722
F41 0.02476 -0.01663 0.00040
F42 0.00052 -0.00019 0.00012
F43 0.00106 -0.00011 -0.00086
F44 -0.00495 -0.00075 0.00082
Ti1 -0.00314 -0.00003 -0.00083
Ti2 0.00158 0.00113 -0.00142
Mn1 0.00500 -0.02198 0.00262
Mn2 0.00117 0.00043 -0.00117
Mn3 -0.00130 0.00054 -0.00178
Fe1 0.00010 0.00151 0.00198
Fe2 0.00011 -0.00250 0.00043
Zr1 -0.00173 -0.00113 -0.00567
Zr2 0.03063 0.00591 0.00138
Sn1 0.00144 0.01827 -0.00225
Sn2 -0.00126 -0.00179 0.00932
Sn3 0.09852 -0.05547 -0.00134

F33 moved by -0.01500 -0.00001 -0.00001
F1 -0.00151 -0.00090 0.00183
F2 -0.00209 -0.00112 -0.00309
F3 -0.00051 0.00071 0.00029
F4 0.00043 -0.00026 -0.00071
F5 -0.00512 0.00344 -0.01623
F6 -0.00085 0.00014 -0.00262
F7 -0.00055 0.00007 -0.00007
F8 -0.00262 0.00332 0.00442
F9 0.00019 -0.00012 0.00009
F10 -0.00024 0.00031 -0.00080
F11 -0.01994 0.00261 -0.00057
F12 -0.01141 -0.00838 -0.01421
F13 -0.00098 -0.00088 -0.00380
F14 -0.00029 0.00270 0.00123
F15 0.00223 -0.00079 -0.00170
F16 -0.00357 -0.00012 0.00066
F17 0.00030 -0.00145 -0.00147
F18 -0.00699 -0.00174 0.02546
F19 -0.03030 -0.03275 -0.00332
F20 0.00024 0.00019 -0.00080
F21 0.00312 0.00009 0.00070
F22 -0.00291 -0.00271 0.00240
F23 0.00098 0.00327 0.00344
F24 0.00246 0.00131 -0.00485
F25 0.00003 0.00106 -0.00037
F26 -0.00190 -0.00136 -0.00245
F27 0.02570 0.00532 0.00175
F28 0.00083 0.00012 -0.00095
F29 0.00035 -0.00151 -0.00133
F30 0.00312 -0.01451 0.00087
F31 -0.00008 -0.00170 0.00077
F32 0.00037 0.00021 0.00018
F33 0.20189 -0.03108 -0.00344
F34 -0.00985 0.00993 0.01519
F35 0.00336 0.00227 -0.00199
F36 -0.00047 -0.00020 -0.00059
F37 -0.00032 0.00023 -0.00065
F38 -0.00031 0.00128 0.00076
F39 -0.00027 0.00040 -0.00043
F40 -0.00202 -0.00272 0.00775
F41 -0.02239 0.01687 0.00349
F42 0.00034 -0.00034 0.00219
F43 -0.00135 0.00012 0.00018
F44 0.00592 0.00094 0.00103
Ti1 0.00296 0.00130 -0.00296
Ti2 -0.00392 0.00014 -0.00293
Mn1 -0.00672 0.02067 -0.00079
Mn2 -0.00049 0.00092 -0.00202
Mn3 0.00154 -0.00026 -0.00394
Fe1 0.00100 -0.00292 -0.00012
Fe2 -0.00020 0.00149 0.00209
Zr1 0.00190 0.00044 0.00655
Zr2 -0.03263 -0.00656 0.00420
Sn1 0.00214 -0.01443 -0.00160
Sn2 0.00244 0.00109 -0.00968
Sn3 -0.09109 0.04579 0.00284

F33 moved by 0.00641 0.01356 -0.00001
F1 -0.00114 0.00130 0.00158
F2 -0.00075 -0.00104 -0.00302
F3 -0.00029 0.00057 -0.00072
F4 0.00178 -0.00001 -0.00107
F5 0.00109 -0.00231 0.00066
F6 -0.00070 0.00058 -0.00273
F7 0.00025 0.00019 -0.00005
F8 -0.00381 0.00118 0.00542
F9 -0.00020 -0.00023 0.00010
F10 -0.00029 0.00040 -0.00352
F11 0.01328 -0.00252 0.00208
F12 0.00872 0.00446 0.01402
F13 0.00085 -0.00092 -0.00440
F14 0.00007 -0.00022 -0.00053
F15 0.00193 -0.00017 -0.00128
F16 0.00137 -0.00080 -0.00003
F17 -0.00075 -0.00283 -0.00126
F18 0.00226 -0.00335 -0.01074
F19 0.02691 0.01991 0.00755
F20 0.00029 0.00043 0.00052
F21 -0.00123 0.00015 -0.00058
F22 0.00280 -0.00032 0.00238
F23 0.00043 0.00194 0.00451
F24 0.00109 0.00143 -0.00376
F25 -0.00014 -0.00029 0.00011
F26 -0.00195 -0.00180 -0.00212
F27 -0.00676 0.05992 -0.01477
F28 0.00069 0.00188 -0.00115
F29 0.00054 0.00124 0.00174
F30 0.00184 0.00931 0.00218
F31 -0.00045 0.00131 -0.00069
F32 -0.00035 0.00046 0.00019
F33 -0.05549 -0.16679 0.03642
F34 -0.00029 -0.00261 -0.00084
F35 -0.00113 0.00322 -0.01299
F36 0.00024 -0.00003 -0.00064
F37 -0.00105 -0.00021 -0.00098
F38 -0.00080 -0.00016 -0.00009
F39 0.00075 -0.00014 -0.00067
F40 0.00039 0.00127 -0.00616
F41 0.00106 -0.00833 0.00234
F42 0.00046 -0.00021 0.00067
F43 0.00041 -0.00003 -0.00076
F44 -0.00018 0.02086 0.00381
Ti1 -0.00117 0.00140 -0.00157
Ti2 -0.00031 0.00026 -0.00403
Mn1 -0.00614 -0.02080 0.00159
Mn2 0.00101 0.00153 0.00145
Mn3 -0.00035 -0.00092 -0.00315
Fe1 0.00079 -0.00056 0.00094
Fe2 -0.00059 -0.00240 0.00099
Zr1 -0.00050 0.00094 -0.00015
Zr2 0.03354 0.04680 -0.00544
Sn1 0.00889 -0.00111 -0.00240
Sn2 -0.00002 0.00033 0.00548
Sn3 -0.02695 0.03777 -0.00458

F33 moved by -0.00641 -0.01356 0.00001
F1 -0.00203 -0.00097 0.00195
F2 -0.00141 -0.00188 -0.00357
F3 -0.00038 0.00059 0.00004
F4 -0.00021 0.00008 -0.00090
F5 -0.00038 0.00310 -0.00329
F6 -0.00078 -0.00043 -0.00265
F7 -0.00054 -0.00004 -0.00011
F8 -0.00062 -0.00315 0.00449
F9 -0.00005 -0.00031 0.00005
F10 -0.00014 0.00050 0.00135
F11 -0.01303 0.00283 0.00025
F12 -0.01121 -0.00400 -0.01074
F13 -0.00012 -0.00027 -0.00386
F14 -0.00006 0.00188 0.00053
F15 0.00142 -0.00080 -0.00173
F16 -0.00129 0.00016 0.00061
F17 -0.00027 0.00008 -0.00187
F18 -0.00254 0.00447 0.01143
F19 -0.02877 -0.02049 -0.00277
F20 -0.00011 0.00139 -0.00070
F21 0.00092 0.00041 0.00041
F22 -0.00305 -0.00455 0.00198
F23 0.00156 0.00162 0.00435
F24 0.00172 0.00058 -0.00679
F25 0.00016 -0.00044 0.00028
F26 -0.00059 -0.00132 -0.00238
F27 0.00620 -0.05830 0.02323
F28 0.00083 -0.00161 -0.00091
F29 -0.00046 -0.00174 -0.00161
F30 0.00081 -0.01234 0.00094
F31 -0.00028 -0.00159 0.00071
F32 0.00042 0.00001 -0.00002
F33 0.06062 0.16384 -0.02785
F34 -0.00008 0.00566 0.00259
F35 0.00165 0.00217 0.00783
F36 -0.00006 0.00044 -0.00041
F37 0.00001 -0.00025 -0.00099
F38 0.00026 -0.00035 -0.00070
F39 0.00028 0.00117 -0.00082
F40 -0.00180 -0.00128 0.00662
F41 0.00241 0.00806 0.00147
F42 0.00040 -0.00032 0.00164
F43 -0.00069 0.00005 0.00007
F44 0.00108 -0.01952 -0.00176
Ti1 0.00101 -0.00010 -0.00227
Ti2 -0.00205 0.00100 -0.00031
Mn1 0.00418 0.01954 0.00023
Mn2 -0.00034 -0.00016 -0.00459
Mn3 0.00061 0.00116 -0.00259
Fe1 0.00031 -0.00084 0.00091
Fe2 0.00049 0.00139 0.00154
Zr1 0.00067 -0.00160 0.00113
Zr2 -0.03577 -0.04754 0.01120
Sn1 -0.00513 0.00505 -0.00143
Sn2 0.00122 -0.00105 -0.00581
Sn3 0.02496 -0.04006 0.00548

F33 moved by 0.00223 0.00245 0.01463
F1 -0.00157 0.00026 0.00070
F2 -0.00112 -0.00099 -0.00315
F3 -0.00039 0.00052 0.00153
F4 -0.00025 -0.00009 -0.00068
F5 0.00547 -0.00271 0.00492
F6 -0.00072 0.00005 -0.00249
F7 -0.00032 0.00017 0.00023
F8 -0.00226 -0.00077 0.00416
F9 -0.00030 -0.00044 0.00235
F10 -0.00011 0.00068 0.00338
F11 0.00153 -0.00016 0.00017
F12 0.01176 0.00765 0.00474
F13 0.00039 -0.00095 -0.00414
F14 -0.00010 0.00231 0.00106
F15 0.00158 -0.00028 -0.00119
F16 -0.00073 -0.00035 0.00095
F17 -0.00058 0.00024 -0.00118
F18 -0.01778 -0.00508 0.02248
F19 0.00977 0.00843 -0.00033
F20 0.00031 0.00191 0.00080
F21 0.00052 0.00010 0.00101
F22 0.00074 -0.00232 0.00180
F23 0.00105 0.00157 0.00365
F24 0.00146 0.00145 -0.00487
F25 0.00000 -0.00117 0.00076
F26 0.00000 -0.00174 -0.00200
F27 -0.00420 -0.00738 -0.00635
F28 0.00079 -0.00145 -0.00072
F29 0.00008 0.00000 -0.00018
F30 0.00123 0.00041 0.00126
F31 -0.00049 -0.00068 0.00029
F32 0.00026 0.00036 0.00048
F33 -0.01625 -0.00028 -0.06309
F34 -0.00817 0.00542 0.00355
F35 0.00023 -0.00419 0.01784
F36 0.00049 0.00092 0.00067
F37 -0.00049 -0.00008 -0.00059
F38 -0.00040 -0.00014 -0.00081
F39 0.00048 0.00064 -0.00032
F40 -0.00125 -0.00050 -0.00314
F41 0.00316 -0.00198 -0.00084
F42 0.00036 -0.00044 0.00310
F43 0.00008 -0.00029 0.00015
F44 0.00024 0.00688 -0.00045
Ti1 -0.00021 0.00156 -0.00374
Ti2 -0.00118 -0.00143 -0.00499
Mn1 -0.00108 -0.00562 0.00412
Mn2 -0.00027 0.00003 -0.00687
Mn3 0.00021 0.00023 -0.00468
Fe1 0.00069 -0.00126 -0.00071
Fe2 -0.00002 -0.00124 -0.00145
Zr1 -0.00123 -0.00043 -0.00615
Zr2 0.00356 0.00166 0.02574
Sn1 0.00264 0.00283 0.00151
Sn2 0.00229 0.00281 -0.00542
Sn3 0.01006 -0.00470 0.01702

F33 moved by -0.00223 -0.00245 -0.01463
F1 -0.00161 0.00006 0.00285
F2 -0.00103 -0.00194 -0.00342
F3 -0.00028 0.00064 -0.00221
F4 0.00185 0.00017 -0.00128
F5 -0.00453 0.00335 -0.00729
F6 -0.00076 0.00009 -0.00289
F7 0.00003 -0.00001 -0.00039
F8 -0.00217 -0.00126 0.00576
F9 0.00005 -0.00011 -0.00218
F10 -0.00033 0.00021 -0.00562
F11 -0.00088 0.00041 0.00220
F12 -0.01441 -0.00733 -0.00123
F13 0.00035 -0.00023 -0.00409
F14 0.00011 -0.00061 -0.00106
F15 0.00177 -0.00069 -0.00181
F16 0.00082 -0.00029 -0.00037
F17 -0.00045 -0.00302 -0.00195
F18 0.01676 0.00595 -0.02108
F19 -0.01242 -0.00916 0.00480
F20 -0.00013 -0.00007 -0.00097
F21 -0.00083 0.00045 -0.00117
F22 -0.00100 -0.00253 0.00257
F23 0.00094 0.00198 0.00524
F24 0.00135 0.00055 -0.00566
F25 0.00001 0.00041 -0.00037
F26 -0.00257 -0.00138 -0.00249
F27 0.00316 0.01167 0.01374
F28 0.00073 0.00175 -0.00134
F29 0.00000 -0.00049 0.00026
F30 0.00142 -0.00335 0.00188
F31 -0.00025 0.00040 -0.00029
F32 -0.00019 0.00012 -0.00033
F33 0.01861 -0.00725 0.07468
F34 0.00813 -0.00252 -0.00198
F35 0.00034 0.01004 -0.02385
F36 -0.00030 -0.00050 -0.00172
F37 -0.00055 -0.00038 -0.00138
F38 -0.00013 -0.00037 -0.00002
F39 0.00056 0.00038 -0.00116
F40 -0.00017 0.00049 0.00340
F41 0.00033 0.00155 0.00466
F42 0.00050 -0.00010 -0.00078
F43 -0.00035 0.00030 -0.00084
F44 0.00073 -0.00639 0.00227
Ti1 0.00003 -0.00026 -0.00013
Ti2 -0.00115 0.00273 0.00061
Mn1 -0.00084 0.00429 -0.00229
Mn2 0.00099 0.00139 0.00375
Mn3 0.00003 0.00001 -0.00109
Fe1 0.00042 -0.00014 0.00260
Fe2 -0.00009 0.00019 0.00405
Zr1 0.00136 -0.00023 0.00702
Zr2 -0.00088 0.00070 -0.02107
Sn1 0.00114 0.00115 -0.00536
Sn2 -0.00107 -0.00345 0.00512
Sn3 -0.01316 0.00253 -0.01642

F34 moved by 0.01500 0.00001 0.00001
F1 -0.00160 0.00026 0.00182
F2 0.00327 -0.00710 -0.00681
F3 -0.00023 0.00088 -0.00143
F4 -0.00117 0.00026 -0.00132
F5 -0.00065 0.00048 -0.00093
F6 -0.00084 0.00306 -0.00262
F7 -0.00034 0.00009 -0.00012
F8 -0.00372 -0.00364 0.00646
F9 -0.00017 0.00000 0.00105
F10 -0.00019 0.00040 -0.00002
F11 0.01380 0.00017 0.01178
F12 0.00104 0.00030 0.00162
F13 0.00684 0.00750 -0.01026
F14 0.00007 0.00073 -0.00019
F15 0.00382 -0.00042 -0.00130
F16 0.00009 -0.00035 0.00055
F17 0.00082 -0.00116 0.00056
F18 0.00057 0.00065 -0.00076
F19 -0.00252 0.00125 0.00296
F20 0.00004 0.00095 -0.00007
F21 -0.00013 0.00028 -0.00018
F22 -0.00026 -0.00212 0.00216
F23 0.00102 0.00164 0.00438
F24 0.00797 0.01069 0.00108
F25 -0.00005 -0.00020 0.00019
F26 0.00095 -0.00154 -0.00247
F27 0.00335 0.00309 0.00065
F28 0.00079 -0.00081 -0.00104
F29 0.00008 -0.00014 0.00010
F30 0.00189 -0.00116 0.00165
F31 -0.00033 -0.00027 -0.00001
F32 0.00022 0.00021 0.00007
F33 0.01038 -0.00772 -0.00369
F34 -0.04508 0.00148 0.01883
F35 0.00409 -0.00282 0.00110
F36 -0.00008 0.00021 -0.00040
F37 -0.00269 -0.00020 -0.00080
F38 -0.00030 -0.00042 -0.00018
F39 0.00166 0.00078 -0.00245
F40 0.00021 -0.00005 0.00042
F41 0.00296 -0.00023 0.00190
F42 0.00052 -0.00028 -0.00009
F43 -0.00029 -0.00002 -0.00033
F44 0.00054 -0.00032 0.00094
Ti1 -0.00085 -0.00292 0.00495
Ti2 -0.00121 -0.00253 -0.00913
Mn1 -0.00062 -0.00158 0.00101
Mn2 0.00023 0.00203 -0.00527
Mn3 -0.00049 0.00179 0.00113
Fe1 0.00057 -0.00075 0.00147
Fe2 0.00004 -0.00039 0.00101
Zr1 0.00058 -0.00041 -0.00021
Zr2 -0.01453 -0.00008 0.00380
Sn1 0.00188 0.00349 -0.00201
Sn2 0.00001 -0.00038 0.00075
Sn3 0.00803 -0.00271 -0.02044

F34 moved by -0.01500 -0.00001 -0.00001
F1 -0.00158 0.00006 0.00173
F2 -0.00531 0.00401 0.00018
F3 -0.00044 0.00028 0.00073
F4 0.00272 -0.00018 -0.00065
F5 0.00146 0.00027 -0.00153
F6 -0.00064 -0.00292 -0.00277
F7 0.00004 0.00007 -0.00005
F8 -0.00073 0.00170 0.00344
F9 -0.00007 -0.00054 -0.00091
F10 -0.00024 0.00049 -0.00216
F11 -0.01312 0.00010 -0.00916
F12 -0.00331 0.00023 0.00205
F13 -0.00595 -0.00842 0.00193
F14 -0.00005 0.00094 0.00019
F15 -0.00048 -0.00055 -0.00170
F16 0.00001 -0.00029 0.00003
F17 -0.00188 -0.00159 -0.00376
F18 -0.00099 0.00036 0.00151
F19 -0.00022 -0.00209 0.00160
F20 0.00014 0.00089 -0.00011
F21 -0.00019 0.00028 0.00001
F22 0.00000 -0.00274 0.00221
F23 0.00097 0.00192 0.00451
F24 -0.00530 -0.00898 -0.01170
F25 0.00006 -0.00055 0.00020
F26 -0.00348 -0.00158 -0.00202
F27 -0.00437 0.00081 0.00699
F28 0.00073 0.00108 -0.00102
F29 0.00001 -0.00035 -0.00001
F30 0.00076 -0.00184 0.00148
F31 -0.00041 -0.00001 0.00002
F32 -0.00015 0.00027 0.00008
F33 -0.00910 0.00173 0.01441
F34 0.04440 0.00153 -0.01453
F35 -0.00362 0.00846 -0.00636
F36 0.00027 0.00020 -0.00065
F37 0.00165 -0.00027 -0.00118
F38 -0.00024 -0.00009 -0.00064
F39 -0.00059 0.00025 0.00093
F40 -0.00162 0.00005 -0.00010
F41 0.00046 -0.00014 0.00191
F42 0.00034 -0.00025 0.00239
F43 0.00002 0.00003 -0.00037
F44 0.00045 0.00077 0.00095
Ti1 0.00068 0.00422 -0.00876
Ti2 -0.00113 0.00380 0.00480
Mn1 -0.00130 0.00032 0.00080
Mn2 0.00046 -0.00066 0.00218
Mn3 0.00073 -0.00154 -0.00687
Fe1 0.00054 -0.00065 0.00043
Fe2 -0.00013 -0.00064 0.00157
Zr1 -0.00044 -0.00026 0.00113
Zr2 0.01686 0.00207 0.00094
Sn1 0.00187 0.00041 -0.00186
Sn2 0.00121 -0.00029 -0.00104
Sn3 -0.00974 -0.00025 0.01847

F34 moved by 0.00641 0.01356 -0.00001
F1 -0.00159 0.00089 0.00190
F2 -0.00434 0.00013 -0.00145
F3 -0.00016 0.00093 -0.00182
F4 -0.00038 0.00054 -0.00192
F5 0.00001 -0.00032 -0.00102
F6 -0.00072 0.00427 -0.00255
F7 -0.00002 0.00010 -0.00016
F8 -0.00477 0.00702 -0.00114
F9 -0.00010 0.00000 0.00187
F10 -0.00023 0.00035 -0.00172
F11 0.00703 -0.00221 0.00609
F12 -0.00020 -0.00029 0.00131
F13 0.01077 0.00906 -0.01265
F14 0.00002 0.00067 -0.00004
F15 0.00380 -0.00046 -0.00096
F16 -0.00001 -0.00044 0.00058
F17 0.00043 -0.00406 -0.00014
F18 -0.00012 0.00031 0.00058
F19 -0.00150 0.00682 0.00579
F20 0.00012 0.00062 0.00009
F21 -0.00005 0.00023 0.00005
F22 0.00142 -0.00161 0.00202
F23 0.00096 0.00297 0.00464
F24 0.01348 0.01374 0.00413
F25 -0.00002 -0.00017 0.00013
F26 0.00052 -0.00157 -0.00272
F27 0.00448 0.00118 0.00071
F28 0.00060 0.00234 -0.00096
F29 0.00007 0.00022 0.00069
F30 0.00149 -0.00007 0.00153
F31 -0.00033 0.00011 0.00005
F32 -0.00012 0.00028 -0.00001
F33 -0.00280 -0.00560 0.00629
F34 -0.01925 -0.03618 -0.00598
F35 -0.00375 0.00505 -0.00519
F36 0.00002 0.00004 -0.00028
F37 -0.00202 0.00057 0.00033
F38 -0.00015 0.00036 -0.00128
F39 0.00111 -0.00191 -0.00164
F40 -0.00025 -0.00017 0.00044
F41 0.00202 0.00051 0.00195
F42 0.00042 -0.00041 0.00187
F43 -0.00023 -0.00001 -0.00019
F44 -0.00086 0.00074 0.00091
Ti1 -0.00207 -0.00147 0.00744
Ti2 -0.00366 -0.00125 -0.01303
Mn1 -0.00036 -0.00718 0.00081
Mn2 0.00112 0.00145 0.00098
Mn3 0.00091 0.00080 -0.00529
Fe1 0.00059 -0.00089 0.00213
Fe2 -0.00003 -0.00071 0.00115
Zr1 0.00038 0.00026 -0.00090
Zr2 -0.00521 0.00406 0.00246
Sn1 0.00140 -0.00521 -0.00136
Sn2 0.00039 -0.00019 -0.00073
Sn3 0.00177 0.00567 0.00610

F34 moved by -0.00641 -0.01356 0.00001
F1 -0.00159 -0.00056 0.00166
F2 0.00222 -0.00305 -0.00512
F3 -0.00051 0.00024 0.00110
F4 0.00193 -0.00045 -0.00006
F5 0.00080 0.00107 -0.00145
F6 -0.00076 -0.00413 -0.00284
F7 -0.00028 0.00005 -0.00001
F8 0.00041 -0.00906 0.01119
F9 -0.00014 -0.00055 -0.00174
F10 -0.00020 0.00054 -0.00045
F11 -0.00655 0.00244 -0.00373
F12 -0.00205 0.00082 0.00235
F13 -0.00957 -0.00984 0.00421
F14 0.00000 0.00099 0.00003
F15 -0.00049 -0.00050 -0.00205
F16 0.00012 -0.00020 0.00000
F17 -0.00147 0.00134 -0.00300
F18 -0.00030 0.00070 0.00014
F19 -0.00125 -0.00756 -0.00113
F20 0.00007 0.00122 -0.00026
F21 -0.00028 0.00033 -0.00023
F22 -0.00169 -0.00325 0.00235
F23 0.00103 0.00058 0.00425
F24 -0.01125 -0.01233 -0.01490
F25 0.00004 -0.00058 0.00026
F26 -0.00303 -0.00156 -0.00178
F27 -0.00552 0.00274 0.00692
F28 0.00092 -0.00207 -0.00110
F29 0.00002 -0.00070 -0.00059
F30 0.00116 -0.00290 0.00161
F31 -0.00040 -0.00039 -0.00005
F32 0.00019 0.00020 0.00017
F33 0.00425 -0.00057 0.00416
F34 0.01900 0.03966 0.01065
F35 0.00424 0.00043 -0.00002
F36 0.00017 0.00037 -0.00078
F37 0.00101 -0.00106 -0.00233
F38 -0.00039 -0.00087 0.00046
F39 -0.00006 0.00292 0.00015
F40 -0.00116 0.00018 -0.00013
F41 0.00141 -0.00091 0.00187
F42 0.00043 -0.00012 0.00043
F43 -0.00004 0.00002 -0.00051
F44 0.00185 -0.00029 0.00098
Ti1 0.00191 0.00281 -0.01120
Ti2 0.00131 0.00248 0.00878
Mn1 -0.00153 0.00585 0.00099
Mn2 -0.00042 -0.00009 -0.00408
Mn3 -0.00067 -0.00054 -0.00048
Fe1 0.00051 -0.00050 -0.00023
Fe2 -0.00007 -0.00032 0.00142
Zr1 -0.00024 -0.00094 0.00184
Zr2 0.00755 -0.00213 0.00232
Sn1 0.00234 0.00920 -0.00252
Sn2 0.00083 -0.00048 0.00046
Sn3 -0.00382 -0.00874 -0.00814

F34 moved by 0.00223 0.00245 0.01463
F1 -0.00142 0.00024 -0.00069
F2 -0.00447 0.00173 -0.00428
F3 -0.00063 0.00032 0.00305
F4 -0.00017 -0.00190 0.00075
F5 0.00052 0.00054 0.00151
F6 -0.00075 0.00096 -0.00248
F7 -0.00013 0.00007 0.00076
F8 -0.00097 -0.01455 0.00659
F9 -0.00023 -0.00027 0.00423
F10 -0.00025 0.00018 0.00194
F11 0.02099 -0.00036 0.00864
F12 -0.00079 -0.00012 -0.00403
F13 -0.00083 -0.00175 -0.00746
F14 0.00004 0.00120 0.00112
F15 0.00330 -0.00010 -0.00123
F16 -0.00032 -0.00038 0.00196
F17 0.00368 -0.00049 0.00258
F18 -0.00082 0.00055 0.00298
F19 -0.00101 0.01090 0.00395
F20 0.00023 0.00112 0.00110
F21 0.00018 0.00031 0.00121
F22 0.00002 -0.00225 0.00138
F23 0.00082 0.00191 0.00143
F24 0.00770 0.00796 -0.00552
F25 0.00005 -0.00055 0.00137
F26 -0.00176 -0.00194 -0.00211
F27 -0.00625 -0.00034 0.00542
F28 0.00074 0.00058 -0.00072
F29 -0.00008 -0.00004 0.00103
F30 0.00105 -0.00196 0.00080
F31 -0.00032 -0.00044 0.00105
F32 0.00004 0.00018 0.00095
F33 -0.01362 0.00108 0.00890
F34 0.01108 -0.02265 -0.39606
F35 0.00343 -0.00139 -0.00331
F36 0.00069 0.00118 0.00178
F37 -0.00033 0.00256 0.00168
F38 -0.00042 -0.00059 0.00213
F39 -0.00247 -0.00126 0.00187
F40 -0.00041 -0.00025 0.00275
F41 0.00116 0.00257 0.00110
F42 0.00030 -0.00022 0.00435
F43 -0.00034 -0.00012 0.00087
F44 0.00095 0.00052 0.00056
Ti1 0.00565 0.00675 -0.00409
Ti2 -0.00867 -0.00753 -0.00923
Mn1 -0.00047 -0.00593 0.00565
Mn2 -0.00298 0.00483 -0.00565
Mn3 0.00398 -0.00351 -0.00699
Fe1 0.00053 -0.00066 -0.00414
Fe2 0.00007 -0.00033 -0.00333
Zr1 -0.00038 -0.00087 -0.00920
Zr2 0.00088 0.00321 0.00743
Sn1 0.00331 0.00451 0.00362
Sn2 0.00060 -0.00049 -0.00767
Sn3 -0.02072 0.01720 0.37950

F34 moved by -0.00223 -0.00245 -0.01463
F1 -0.00175 0.00008 0.00421
F2 0.00230 -0.00463 -0.00222
F3 -0.00003 0.00084 -0.00372
F4 0.00176 0.00203 -0.00276
F5 0.00027 0.00021 -0.00413
F6 -0.00073 -0.00084 -0.00289
F7 -0.00016 0.00009 -0.00093
F8 -0.00342 0.01227 0.00332
F9 -0.00002 -0.00028 -0.00406
F10 -0.00019 0.00072 -0.00408
F11 -0.01984 0.00060 -0.00613
F12 -0.00145 0.00065 0.00763
F13 0.00148 0.00048 -0.00066
F14 -0.00002 0.00048 -0.00112
F15 0.00003 -0.00087 -0.00176
F16 0.00042 -0.00027 -0.00138
F17 -0.00488 -0.00229 -0.00588
F18 0.00040 0.00045 -0.00224
F19 -0.00171 -0.01142 0.00066
F20 -0.00005 0.00073 -0.00127
F21 -0.00050 0.00025 -0.00137
F22 -0.00028 -0.00261 0.00298
F23 0.00117 0.00165 0.00743
F24 -0.00492 -0.00598 -0.00484
F25 -0.00004 -0.00021 -0.00098
F26 -0.00079 -0.00117 -0.00238
F27 0.00508 0.00416 0.00221
F28 0.00078 -0.00032 -0.00133
F29 0.00016 -0.00044 -0.00094
F30 0.00160 -0.00101 0.00232
F31 -0.00042 0.00016 -0.00104
F32 0.00003 0.00030 -0.00079
F33 0.01464 -0.00705 0.00158
F34 -0.00865 0.02494 0.36748
F35 -0.00285 0.00685 -0.00180
F36 -0.00050 -0.00076 -0.00284
F37 -0.00072 -0.00314 -0.00375
F38 -0.00011 0.00008 -0.00293
F39 0.00361 0.00234 -0.00342
F40 -0.00100 0.00025 -0.00242
F41 0.00226 -0.00293 0.00271
F42 0.00056 -0.00032 -0.00202
F43 0.00007 0.00013 -0.00156
F44 0.00004 -0.00007 0.00132
Ti1 -0.00590 -0.00553 0.00010
Ti2 0.00647 0.00896 0.00481
Mn1 -0.00142 0.00458 -0.00376
Mn2 0.00373 -0.00352 0.00250
Mn3 -0.00380 0.00381 0.00119
Fe1 0.00057 -0.00074 0.00600
Fe2 -0.00017 -0.00071 0.00588
Zr1 0.00053 0.00021 0.01009
Zr2 0.00141 -0.00123 -0.00257
Sn1 0.00045 -0.00058 -0.00742
Sn2 0.00061 -0.00017 0.00735
Sn3 0.01593 -0.01927 -0.34853

F35 moved by 0.01500 0.00001 0.00001
F1 0.00550 0.00940 0.00925
F2 -0.00112 -0.00166 -0.00347
F3 0.00077 0.00054 0.00003
F4 0.00955 -0.00031 -0.01026
F5 0.00042 0.00031 -0.00091
F6 -0.00002 0.00017 -0.00270
F7 -0.00020 0.00007 0.00003
F8 -0.00216 -0.00241 0.00485
F9 -0.00012 -0.00027 0.00021
F10 -0.00612 0.00051 0.00193
F11 0.00155 0.00009 0.00139
F12 0.00111 0.00397 -0.00214
F13 0.00149 -0.00050 -0.00490
F14 0.00005 0.00083 0.00003
F15 0.00151 -0.00031 -0.00152
F16 0.00012 -0.00034 0.00035
F17 -0.00210 -0.00037 -0.00141
F18 -0.00037 0.00040 0.00010
F19 -0.00137 -0.00075 0.00250
F20 0.00008 0.00099 0.00016
F21 -0.00023 0.00030 -0.00004
F22 0.00177 -0.00239 0.00213
F23 0.00638 -0.00460 0.00078
F24 0.00142 0.00085 -0.00551
F25 0.00002 -0.00044 0.00025
F26 0.01228 -0.00116 0.00782
F27 -0.00104 0.00197 0.00390
F28 -0.00122 -0.00076 -0.00064
F29 0.00006 -0.00003 0.00256
F30 0.00124 0.00007 0.00174
F31 -0.00041 -0.00019 0.00014
F32 -0.00003 0.00024 0.00019
F33 -0.00243 -0.00313 0.00566
F34 0.00379 -0.00485 0.00450
F35 -0.04615 0.00059 -0.03323
F36 0.00002 0.00018 -0.00052
F37 -0.00034 -0.00041 -0.00100
F38 -0.00029 -0.00034 -0.00043
F39 0.00140 0.00063 -0.00077
F40 -0.00060 0.00023 0.00007
F41 0.00188 0.00023 0.00123
F42 0.00044 -0.00030 0.00129
F43 -0.00010 -0.00004 -0.00028
F44 -0.00128 0.00016 0.00064
Ti1 -0.01532 0.00062 -0.00181
Ti2 -0.00112 0.00025 -0.00189
Mn1 0.00000 -0.00109 -0.00348
Mn2 0.02774 0.00064 0.02078
Mn3 0.00023 0.00058 -0.00271
Fe1 0.00039 -0.00064 0.00072
Fe2 0.00020 -0.00039 -0.00035
Zr1 0.00007 -0.00030 0.00000
Zr2 0.00154 -0.00059 0.00599
Sn1 0.00155 0.00379 0.00246
Sn2 0.00054 -0.00040 -0.00032
Sn3 -0.00099 0.00030 -0.00354

F35 moved by -0.01500 -0.00001 -0.00001
F1 -0.00852 -0.00878 -0.00556
F2 -0.00103 -0.00128 -0.00314
F3 -0.00143 0.00063 -0.00076
F4 -0.00767 0.00038 0.00797
F5 0.00039 0.00044 -0.00153
F6 -0.00146 0.00004 -0.00269
F7 -0.00011 0.00008 -0.00019
F8 -0.00226 0.00037 0.00508
F9 -0.00012 -0.00027 -0.00004
F10 0.00568 0.00038 -0.00404
F11 -0.00096 0.00017 0.00099
F12 -0.00341 -0.00354 0.00582
F13 -0.00074 -0.00067 -0.00334
F14 -0.00003 0.00084 -0.00003
F15 0.00180 -0.00065 -0.00149
F16 -0.00003 -0.00030 0.00024
F17 0.00107 -0.00217 -0.00170
F18 -0.00005 0.00060 0.00065
F19 -0.00137 -0.00004 0.00208
F20 0.00010 0.00087 -0.00032
F21 -0.00009 0.00026 -0.00011
F22 -0.00202 -0.00246 0.00223
F23 -0.00453 0.00837 0.00816
F24 0.00137 0.00115 -0.00507
F25 -0.00001 -0.00031 0.00014
F26 -0.01533 -0.00199 -0.01271
F27 -0.00001 0.00192 0.00370
F28 0.00275 0.00079 -0.00137
F29 0.00002 -0.00045 -0.00237
F30 0.00141 -0.00303 0.00139
F31 -0.00033 -0.00010 -0.00012
F32 0.00012 0.00024 -0.00002
F33 0.00375 -0.00297 0.00478
F34 -0.00392 0.00763 -0.00284
F35 0.04624 0.00461 0.02553
F36 0.00017 0.00024 -0.00052
F37 -0.00067 -0.00006 -0.00098
F38 -0.00025 -0.00017 -0.00036
F39 -0.00035 0.00035 -0.00072
F40 -0.00082 -0.00023 0.00027
F41 0.00154 -0.00060 0.00259
F42 0.00042 -0.00024 0.00104
F43 -0.00017 0.00005 -0.00041
F44 0.00223 0.00029 0.00125
Ti1 0.01515 0.00065 -0.00201
Ti2 -0.00120 0.00091 -0.00241
Mn1 -0.00187 -0.00018 0.00530
Mn2 -0.02648 0.00080 -0.02106
Mn3 0.00000 -0.00023 -0.00300
Fe1 0.00071 -0.00076 0.00116
Fe2 -0.00027 -0.00063 0.00279
Zr1 0.00008 -0.00038 0.00085
Zr2 0.00080 0.00257 -0.00122
Sn1 0.00220 0.00018 -0.00632
Sn2 0.00068 -0.00026 -0.00003
Sn3 -0.00116 -0.00311 0.00435

F35 moved by 0.00641 0.01356 -0.00001
F1 0.00952 0.01056 0.01151
F2 -0.00115 -0.00074 -0.00366
F3 0.00014 0.00054 0.00009
F4 0.00489 -0.00181 -0.00471
F5 0.00038 0.00031 -0.00112
F6 -0.00043 0.00107 -0.00279
F7 -0.00012 0.00005 0.00014
F8 -0.00237 0.00011 0.00497
F9 -0.00018 0.00010 0.00092
F10 -0.00264 -0.00471 0.00219
F11 0.00059 0.00006 0.00086
F12 0.00283 0.00452 -0.00376
F13 0.00079 -0.00090 -0.00466
F14 0.00004 0.00077 0.00004
F15 0.00288 0.00024 -0.00153
F16 0.00001 -0.00036 0.00039
F17 -0.00074 0.00934 0.00616
F18 -0.00025 0.00023 -0.00016
F19 -0.00142 -0.00211 0.00230
F20 0.00012 0.00062 0.00018
F21 -0.00003 0.00031 -0.00003
F22 0.00102 -0.00228 0.00243
F23 -0.00261 0.00338 0.00571
F24 0.00130 0.00165 -0.00621
F25 0.00001 -0.00018 0.00031
F26 0.00481 -0.00319 0.00257
F27 -0.00067 0.00229 0.00354
F28 -0.00107 0.00335 -0.01218
F29 0.00008 0.00004 0.00340
F30 0.00133 0.00080 0.00178
F31 -0.00042 -0.00014 0.00005
F32 0.00002 0.00023 0.00034
F33 -0.00026 -0.00274 -0.00126
F34 -0.00353 0.00354 -0.00146
F35 -0.02153 -0.04243 -0.02174
F36 0.00001 0.00035 -0.00002
F37 -0.00166 0.00029 -0.00087
F38 -0.00029 -0.00027 0.00007
F39 0.00086 0.00053 -0.00066
F40 -0.00056 0.00040 -0.00015
F41 0.00176 -0.00144 0.00188
F42 0.00048 0.00008 0.00085
F43 -0.00030 0.00009 -0.00033
F44 -0.00080 0.00026 0.00131
Ti1 -0.00667 0.00170 -0.00178
Ti2 -0.00098 -0.00709 -0.00151
Mn1 -0.00018 -0.00058 -0.00471
Mn2 0.01196 0.02695 0.01811
Mn3 0.00021 -0.00349 -0.00227
Fe1 0.00045 -0.00071 0.00026
Fe2 0.00022 -0.00023 -0.00067
Zr1 0.00014 -0.00048 -0.00074
Zr2 0.00044 -0.00005 0.00744
Sn1 0.00307 0.00213 -0.00363
Sn2 0.00055 -0.00059 0.00012
Sn3 -0.00008 -0.00042 0.00255

F35 moved by -0.00641 -0.01356 0.00001
F1 -0.01222 -0.00984 -0.00766
F2 -0.00100 -0.00219 -0.00293
F3 -0.00081 0.00061 -0.00077
F4 -0.00335 0.00184 0.00273
F5 0.00043 0.00044 -0.00133
F6 -0.00105 -0.00095 -0.00260
F7 -0.00018 0.00011 -0.00029
F8 -0.00206 -0.00215 0.00496
F9 -0.00006 -0.00064 -0.00077
F10 0.00220 0.00560 -0.00432
F11 -0.00001 0.00021 0.00151
F12 -0.00526 -0.00415 0.00752
F13 -0.00005 -0.00028 -0.00360
F14 -0.00002 0.00091 -0.00003
F15 0.00044 -0.00121 -0.00148
F16 0.00009 -0.00029 0.00020
F17 -0.00026 -0.01237 -0.00955
F18 -0.00018 0.00078 0.00092
F19 -0.00133 0.00130 0.00227
F20 0.00006 0.00123 -0.00034
F21 -0.00029 0.00025 -0.00014
F22 -0.00125 -0.00257 0.00194
F23 0.00458 0.00015 0.00315
F24 0.00150 0.00034 -0.00434
F25 0.00000 -0.00057 0.00008
F26 -0.00736 0.00013 -0.00712
F27 -0.00036 0.00162 0.00405
F28 0.00250 -0.00291 0.00985
F29 0.00000 -0.00052 -0.00319
F30 0.00131 -0.00375 0.00135
F31 -0.00032 -0.00015 -0.00003
F32 0.00005 0.00025 -0.00017
F33 0.00159 -0.00335 0.01181
F34 0.00337 -0.00057 0.00306
F35 0.02148 0.04741 0.01379
F36 0.00018 0.00007 -0.00102
F37 0.00065 -0.00076 -0.00111
F38 -0.00025 -0.00024 -0.00086
F39 0.00019 0.00052 -0.00083
F40 -0.00085 -0.00039 0.00048
F41 0.00166 0.00106 0.00193
F42 0.00038 -0.00061 0.00145
F43 0.00003 -0.00008 -0.00037
F44 0.00174 0.00019 0.00057
Ti1 0.00649 -0.00040 -0.00204
Ti2 -0.00136 0.00844 -0.00283
Mn1 -0.00164 -0.00066 0.00654
Mn2 -0.01101 -0.02531 -0.01839
Mn3 0.00003 0.00373 -0.00346
Fe1 0.00065 -0.00068 0.00159
Fe2 -0.00030 -0.00079 0.00311
Zr1 0.00001 -0.00020 0.00161
Zr2 0.00189 0.00200 -0.00269
Sn1 0.00069 0.00184 -0.00020
Sn2 0.00067 -0.00007 -0.00045
Sn3 -0.00206 -0.00240 -0.00170

F35 moved by 0.00223 0.00245 0.01463
F1 0.00741 0.00930 0.00729
F2 -0.00074 -0.00100 -0.00730
F3 -0.00009 0.00059 0.00038
F4 -0.00477 -0.00012 -0.00039
F5 0.00106 0.00034 0.00270
F6 -0.00074 0.00070 -0.00357
F7 -0.00193 0.00007 0.00121
F8 -0.00213 -0.00072 0.00530
F9 -0.00025 -0.00011 0.00076
F10 -0.00085 -0.00062 0.02026
F11 0.00019 -0.00002 0.00155
F12 -0.00263 -0.00162 0.00134
F13 0.00097 -0.00058 -0.00903
F14 0.00010 0.00145 0.00087
F15 -0.00078 -0.00042 -0.00229
F16 -0.00049 -0.00036 0.00155
F17 -0.00070 0.01289 0.00069
F18 -0.00067 0.00048 0.00359
F19 -0.00071 -0.00063 0.00303
F20 -0.00004 0.00280 0.00184
F21 0.00022 0.00027 0.00081
F22 0.00107 -0.00213 0.00254
F23 -0.00385 0.00607 0.00359
F24 0.00094 0.00124 -0.00984
F25 0.00008 -0.00060 0.00101
F26 0.00732 -0.00173 0.00062
F27 -0.00064 0.00058 0.00448
F28 0.00105 -0.01479 -0.00054
F29 0.00020 0.00030 0.00744
F30 0.00123 -0.00006 0.00187
F31 -0.00052 -0.00238 0.00153
F32 0.00204 0.00002 0.00196
F33 -0.00023 -0.01414 0.02719
F34 0.00313 -0.00305 0.00005
F35 -0.03455 -0.01121 -0.38861
F36 0.00018 0.00162 0.00088
F37 0.00197 -0.00030 -0.00146
F38 -0.00038 0.00000 0.00317
F39 0.00065 0.00148 -0.00144
F40 -0.00096 -0.00023 0.00292
F41 0.00082 -0.00032 0.00302
F42 0.00046 -0.00080 0.00189
F43 -0.00018 -0.00031 0.00051
F44 0.00005 0.00138 0.00279
Ti1 -0.00182 0.00047 0.00667
Ti2 -0.00053 -0.00576 0.00506
Mn1 -0.00386 -0.00412 -0.00842
Mn2 0.02535 0.01714 0.34268
Mn3 -0.00022 0.00423 0.00345
Fe1 0.00006 -0.00090 -0.00329
Fe2 0.00209 0.00098 -0.01359
Zr1 -0.00024 -0.00238 -0.00536
Zr2 0.00543 0.00471 -0.00338
Sn1 0.00693 -0.00312 -0.00843
Sn2 0.00061 0.00088 -0.00621
Sn3 -0.00611 0.00449 -0.00552

F35 moved by -0.00223 -0.00245 -0.01463
F1 -0.01048 -0.00887 -0.00395
F2 -0.00142 -0.00195 0.00083
F3 -0.00059 0.00057 -0.00106
F4 0.00697 0.00022 -0.00137
F5 -0.00027 0.00040 -0.00530
F6 -0.00074 -0.00052 -0.00178
F7 0.00173 0.00008 -0.00143
F8 -0.00230 -0.00130 0.00460
F9 0.00000 -0.00043 -0.00056
F10 0.00033 0.00149 -0.02470
F11 0.00040 0.00029 0.00079
F12 0.00048 0.00226 0.00216
F13 -0.00025 -0.00061 0.00097
F14 -0.00008 0.00018 -0.00090
F15 0.00413 -0.00055 -0.00068
F16 0.00061 -0.00028 -0.00101
F17 -0.00031 -0.01619 -0.00370
F18 0.00026 0.00051 -0.00298
F19 -0.00206 -0.00020 0.00152
F20 0.00023 -0.00105 -0.00209
F21 -0.00055 0.00029 -0.00100
F22 -0.00131 -0.00273 0.00182
F23 0.00592 -0.00260 0.00517
F24 0.00188 0.00076 -0.00058
F25 -0.00007 -0.00013 -0.00065
F26 -0.01058 -0.00138 -0.00498
F27 -0.00039 0.00339 0.00307
F28 0.00049 0.01580 -0.00123
F29 -0.00012 -0.00080 -0.00750
F30 0.00142 -0.00289 0.00124
F31 -0.00021 0.00223 -0.00157
F32 -0.00207 0.00047 -0.00188
F33 0.00149 0.00776 -0.01603
F34 -0.00345 0.00612 0.00145
F35 0.03678 0.01710 0.41783
F36 0.00002 -0.00128 -0.00197
F37 -0.00301 -0.00017 -0.00050
F38 -0.00016 -0.00052 -0.00409
F39 0.00040 -0.00054 -0.00001
F40 -0.00044 0.00026 -0.00271
F41 0.00261 -0.00008 0.00077
F42 0.00039 0.00027 0.00045
F43 -0.00009 0.00034 -0.00122
F44 0.00092 -0.00092 -0.00088
Ti1 0.00169 0.00085 -0.01088
Ti2 -0.00181 0.00713 -0.00969
Mn1 0.00203 0.00292 0.01052
Mn2 -0.02633 -0.01611 -0.37964
Mn3 0.00047 -0.00407 -0.00944
Fe1 0.00107 -0.00049 0.00530
Fe2 -0.00232 -0.00213 0.01689
Zr1 0.00040 0.00182 0.00641
Zr2 -0.00327 -0.00287 0.00854
Sn1 -0.00321 0.00716 0.00479
Sn2 0.00061 -0.00160 0.00607
Sn3 0.00418 -0.00745 0.00663

F36 moved by 0.01500 0.00001 0.00001
F1 -0.00158 0.00019 0.00219
F2 -0.00095 -0.00159 -0.00237
F3 0.00014 0.00183 -0.00121
F4 0.00105 0.00128 0.00013
F5 0.00149 -0.00009 0.00869
F6 -0.00102 0.00216 -0.00335
F7 -0.00089 0.00384 -0.00259
F8 -0.00232 -0.00041 0.00532
F9 0.00891 0.01970 -0.01424
F10 0.00066 -0.00374 -0.00290
F11 -0.00057 0.00009 0.00134
F12 -0.00098 0.00021 0.00215
F13 0.00039 -0.00033 -0.00327
F14 0.00385 0.00298 -0.00245
F15 0.00298 -0.00069 -0.00202
F16 -0.00229 -0.00546 -0.01368
F17 0.00033 -0.00226 -0.00680
F18 0.00074 0.00026 0.00003
F19 -0.00151 -0.00104 0.00270
F20 0.00812 -0.01216 0.01770
F21 0.00657 0.00103 0.00071
F22 -0.00033 -0.00237 0.00225
F23 0.00096 0.00179 0.00480
F24 0.00107 0.00127 -0.00617
F25 0.00110 0.01161 -0.00035
F26 -0.00020 -0.00141 -0.00232
F27 0.00024 0.00207 0.00413
F28 0.00089 -0.00044 -0.00096
F29 -0.00024 -0.00081 0.00088
F30 0.00144 -0.00173 0.00163
F31 0.00001 -0.00096 -0.00029
F32 0.00108 -0.00009 -0.00027
F33 0.00122 -0.00315 0.00560
F34 -0.00028 0.00148 0.00144
F35 0.00020 0.00268 -0.00250
F36 -0.09048 -0.06762 -0.06542
F37 -0.00455 -0.00297 0.00286
F38 -0.00012 0.00017 -0.00066
F39 0.00173 0.00211 0.00068
F40 -0.00024 -0.00043 -0.00057
F41 0.00181 -0.00027 0.00195
F42 0.00450 -0.00271 0.00153
F43 -0.00443 -0.01039 -0.00699
F44 0.00067 0.00018 0.00108
Ti1 -0.00287 -0.00444 -0.00436
Ti2 0.00579 0.00124 0.00555
Mn1 -0.00104 -0.00011 -0.00039
Mn2 0.00215 0.00115 -0.00105
Mn3 -0.00315 0.00278 -0.00769
Fe1 -0.00205 -0.00950 0.00408
Fe2 0.00462 0.00596 0.00325
Zr1 0.06911 0.06065 0.06749
Zr2 0.00010 0.00134 0.00253
Sn1 0.00176 0.00149 -0.00255
Sn2 -0.01310 0.00716 0.00860
Sn3 -0.00051 -0.00159 -0.00405

F36 moved by -0.01500 -0.00001 -0.00001
F1 -0.00160 0.00014 0.00136
F2 -0.00119 -0.00134 -0.00420
F3 -0.00081 -0.00065 0.00052
F4 0.00049 -0.00119 -0.00210
F5 -0.00071 0.00085 -0.01111
F6 -0.00046 -0.00200 -0.00203
F7 0.00055 -0.00368 0.00242
F8 -0.00210 -0.00163 0.00460
F9 -0.00918 -0.02066 0.01453
F10 -0.00110 0.00469 0.00074
F11 0.00115 0.00018 0.00103
F12 -0.00128 0.00032 0.00149
F13 0.00035 -0.00084 -0.00497
F14 -0.00372 -0.00125 0.00237
F15 0.00038 -0.00028 -0.00098
F16 0.00221 0.00482 0.01417
F17 -0.00136 -0.00048 0.00373
F18 -0.00117 0.00074 0.00071
F19 -0.00124 0.00027 0.00187
F20 -0.00797 0.01413 -0.01824
F21 -0.00680 -0.00049 -0.00090
F22 0.00006 -0.00249 0.00211
F23 0.00103 0.00176 0.00408
F24 0.00173 0.00072 -0.00439
F25 -0.00112 -0.01230 0.00075
F26 -0.00232 -0.00171 -0.00218
F27 -0.00129 0.00183 0.00346
F28 0.00063 0.00070 -0.00110
F29 0.00032 0.00032 -0.00079
F30 0.00120 -0.00126 0.00151
F31 -0.00075 0.00067 0.00030
F32 -0.00099 0.00057 0.00043
F33 0.00010 -0.00296 0.00492
F34 0.00007 0.00148 0.00016
F35 0.00034 0.00280 -0.00271
F36 0.09087 0.07050 0.06689
F37 0.00345 0.00251 -0.00485
F38 -0.00042 -0.00068 -0.00016
F39 -0.00066 -0.00105 -0.00213
F40 -0.00117 0.00044 0.00089
F41 0.00161 -0.00011 0.00186
F42 -0.00351 0.00209 0.00081
F43 0.00401 0.01034 0.00629
F44 0.00032 0.00027 0.00080
Ti1 0.00267 0.00567 0.00048
Ti2 -0.00815 -0.00004 -0.00980
Mn1 -0.00088 -0.00120 0.00220
Mn2 -0.00145 0.00026 -0.00200
Mn3 0.00338 -0.00248 0.00185
Fe1 0.00316 0.00800 -0.00217
Fe2 -0.00474 -0.00691 -0.00075
Zr1 -0.06884 -0.06367 -0.06905
Zr2 0.00225 0.00064 0.00225
Sn1 0.00200 0.00247 -0.00131
Sn2 0.01424 -0.00768 -0.00871
Sn3 -0.00164 -0.00124 0.00486

F36 moved by 0.00641 0.01356 -0.00001
F1 -0.00159 0.00024 0.00212
F2 -0.00102 -0.00159 -0.00267
F3 0.00053 0.00231 -0.00168
F4 0.00304 0.00243 0.00166
F5 0.00190 -0.00015 0.01668
F6 -0.00086 0.00311 -0.00361
F7 0.00366 0.00923 -0.00653
F8 -0.00233 0.00030 0.00556
F9 0.02052 0.02500 -0.02251
F10 -0.00589 0.00764 -0.00067
F11 -0.00086 0.00009 0.00197
F12 -0.00107 0.00015 0.00314
F13 0.00044 -0.00033 -0.00264
F14 0.00306 -0.00014 -0.00252
F15 0.00331 -0.00115 -0.00254
F16 -0.00631 -0.00725 -0.00177
F17 -0.00220 -0.00677 0.00012
F18 0.00021 -0.00007 0.00104
F19 -0.00144 -0.00186 0.00273
F20 -0.00382 -0.01252 -0.00322
F21 0.01210 -0.00014 -0.00011
F22 -0.00006 -0.00233 0.00223
F23 0.00093 0.00196 0.00498
F24 0.00126 0.00114 -0.00643
F25 0.00136 0.01498 -0.00004
F26 -0.00083 -0.00117 -0.00200
F27 0.00054 0.00222 0.00449
F28 0.00065 0.00204 -0.00087
F29 -0.00024 -0.00027 -0.00085
F30 0.00141 -0.00112 0.00176
F31 -0.00096 0.00379 -0.00040
F32 -0.00074 0.00123 -0.00066
F33 0.00127 -0.00351 0.00607
F34 -0.00018 0.00132 0.00199
F35 0.00021 0.00286 -0.00124
F36 -0.09815 -0.17286 -0.10989
F37 -0.00379 -0.00069 -0.00308
F38 0.00001 0.00020 -0.00115
F39 0.00190 0.00068 0.00066
F40 -0.00111 -0.00001 0.00110
F41 0.00179 -0.00076 0.00220
F42 0.00204 -0.00210 -0.00126
F43 -0.01526 0.01067 0.00490
F44 0.00042 0.00024 0.00104
Ti1 -0.00501 -0.00516 -0.00574
Ti2 0.00312 0.00881 0.00905
Mn1 -0.00106 -0.00029 0.00052
Mn2 0.00353 -0.00305 -0.00827
Mn3 -0.00186 0.00251 -0.00460
Fe1 -0.00535 -0.01165 0.00535
Fe2 0.00795 -0.00744 0.01122
Zr1 0.08547 0.12951 0.11066
Zr2 0.00073 0.00143 -0.00057
Sn1 0.00182 0.00116 -0.00280
Sn2 -0.00211 0.00792 0.00434
Sn3 -0.00109 -0.00085 -0.00743

F36 moved by -0.00641 -0.01356 0.00001
F1 -0.00159 0.00009 0.00142
F2 -0.00112 -0.00134 -0.00392
F3 -0.00119 -0.00114 0.00102
F4 -0.00146 -0.00231 -0.00357
F5 -0.00112 0.00091 -0.01953
F6 -0.00061 -0.00293 -0.00177
F7 -0.00388 -0.00880 0.00614
F8 -0.00209 -0.00236 0.00436
F9 -0.02162 -0.02651 0.02326
F10 0.00531 -0.00668 -0.00145
F11 0.00148 0.00018 0.00040
F12 -0.00118 0.00037 0.00048
F13 0.00031 -0.00085 -0.00560
F14 -0.00299 0.00178 0.00250
F15 0.00006 0.00020 -0.00045
F16 0.00634 0.00670 0.00260
F17 0.00123 0.00399 -0.00339
F18 -0.00065 0.00108 -0.00030
F19 -0.00130 0.00111 0.00184
F20 0.00415 0.01427 0.00331
F21 -0.01251 0.00071 -0.00003
F22 -0.00021 -0.00253 0.00213
F23 0.00106 0.00160 0.00389
F24 0.00155 0.00085 -0.00414
F25 -0.00134 -0.01573 0.00045
F26 -0.00168 -0.00196 -0.00250
F27 -0.00161 0.00167 0.00310
F28 0.00086 -0.00173 -0.00119
F29 0.00031 -0.00022 0.00094
F30 0.00124 -0.00187 0.00137
F31 0.00021 -0.00405 0.00041
F32 0.00084 -0.00076 0.00082
F33 0.00004 -0.00260 0.00444
F34 -0.00004 0.00165 -0.00040
F35 0.00033 0.00261 -0.00397
F36 0.10390 0.18054 0.11734
F37 0.00277 0.00027 0.00103
F38 -0.00054 -0.00072 0.00032
F39 -0.00084 0.00032 -0.00213
F40 -0.00030 0.00002 -0.00076
F41 0.00163 0.00038 0.00161
F42 -0.00122 0.00157 0.00358
F43 0.01521 -0.01077 -0.00564
F44 0.00057 0.00022 0.00085
Ti1 0.00475 0.00644 0.00184
Ti2 -0.00567 -0.00777 -0.01326
Mn1 -0.00085 -0.00103 0.00131
Mn2 -0.00279 0.00445 0.00515
Mn3 0.00217 -0.00226 -0.00111
Fe1 0.00635 0.01026 -0.00345
Fe2 -0.00792 0.00647 -0.00861
Zr1 -0.09039 -0.13664 -0.11884
Zr2 0.00163 0.00055 0.00536
Sn1 0.00193 0.00282 -0.00102
Sn2 0.00352 -0.00862 -0.00472
Sn3 -0.00106 -0.00199 0.00836

F36 moved by 0.00223 0.00245 0.01463
F1 -0.00164 0.00024 0.00354
F2 -0.00080 -0.00161 -0.00201
F3 0.00043 0.00175 -0.00550
F4 0.00351 0.00258 0.00103
F5 0.00181 0.00039 0.01214
F6 -0.00092 -0.00073 -0.00299
F7 0.00009 0.00043 -0.00224
F8 -0.00222 -0.00005 0.00619
F9 -0.00295 -0.00494 -0.01822
F10 -0.00322 0.00520 -0.00622
F11 -0.00025 0.00027 0.00283
F12 -0.00128 0.00033 0.00524
F13 0.00039 -0.00050 -0.00197
F14 0.00084 -0.00027 -0.00259
F15 -0.00042 -0.00131 -0.00185
F16 -0.01717 0.00439 0.02010
F17 -0.00890 -0.00319 0.01139
F18 -0.00053 0.00050 0.00263
F19 -0.00135 -0.00170 0.00335
F20 0.01558 -0.01817 0.01583
F21 0.01260 -0.00009 -0.00146
F22 -0.00032 -0.00252 0.00282
F23 0.00108 0.00167 0.00610
F24 0.00124 0.00072 -0.00240
F25 0.00098 0.01957 -0.00040
F26 -0.00140 -0.00103 -0.00234
F27 0.00012 0.00223 0.00514
F28 0.00089 -0.00019 -0.00127
F29 -0.00014 -0.00063 0.00207
F30 0.00138 -0.00133 0.00221
F31 -0.00067 0.00164 -0.00098
F32 -0.00015 0.00036 -0.00089
F33 0.00088 -0.00330 0.00664
F34 -0.00001 0.00166 0.00332
F35 0.00026 0.00330 -0.00102
F36 -0.08567 -0.12418 -0.19862
F37 -0.00045 -0.00787 0.00785
F38 -0.00025 0.00004 0.00075
F39 0.00220 0.00222 0.00051
F40 -0.00174 0.00086 0.00234
F41 0.00167 -0.00090 0.00293
F42 0.00252 -0.00184 -0.00457
F43 -0.01127 0.00777 -0.00314
F44 0.00044 0.00015 0.00153
Ti1 -0.00506 -0.00383 -0.00384
Ti2 0.00995 0.01458 -0.00725
Mn1 -0.00094 0.00016 -0.00378
Mn2 0.00385 -0.00611 -0.00529
Mn3 -0.00488 0.00304 -0.00416
Fe1 -0.00120 -0.00881 0.00753
Fe2 0.00347 0.00354 0.01181
Zr1 0.08467 0.11328 0.15105
Zr2 0.00172 0.00064 -0.00620
Sn1 0.00179 0.00211 -0.00692
Sn2 0.00315 0.00127 0.00976
Sn3 -0.00169 -0.00188 -0.01067

F36 moved by -0.00223 -0.00245 -0.01463
F1 -0.00153 0.00009 0.00001
F2 -0.00134 -0.00132 -0.00457
F3 -0.00110 -0.00059 0.00480
F4 -0.00192 -0.00244 -0.00297
F5 -0.00100 0.00037 -0.01466
F6 -0.00057 0.00088 -0.00241
F7 -0.00045 -0.00037 0.00213
F8 -0.00220 -0.00200 0.00374
F9 0.00288 0.00465 0.01827
F10 0.00280 -0.00437 0.00396
F11 0.00085 0.00000 -0.00046
F12 -0.00098 0.00020 -0.00159
F13 0.00036 -0.00067 -0.00628
F14 -0.00087 0.00193 0.00262
F15 0.00375 0.00033 -0.00117
F16 0.01775 -0.00516 -0.02014
F17 0.00754 0.00046 -0.01413
F18 0.00011 0.00051 -0.00188
F19 -0.00139 0.00094 0.00122
F20 -0.01586 0.02042 -0.01637
F21 -0.01311 0.00068 0.00132
F22 0.00005 -0.00234 0.00155
F23 0.00091 0.00188 0.00278
F24 0.00156 0.00127 -0.00815
F25 -0.00097 -0.02076 0.00078
F26 -0.00112 -0.00209 -0.00216
F27 -0.00117 0.00167 0.00245
F28 0.00064 0.00045 -0.00081
F29 0.00023 0.00014 -0.00195
F30 0.00127 -0.00166 0.00092
F31 -0.00007 -0.00194 0.00099
F32 0.00024 0.00011 0.00106
F33 0.00044 -0.00281 0.00388
F34 -0.00020 0.00130 -0.00171
F35 0.00028 0.00218 -0.00420
F36 0.09267 0.13396 0.20588
F37 -0.00054 0.00716 -0.00960
F38 -0.00029 -0.00056 -0.00155
F39 -0.00112 -0.00117 -0.00198
F40 0.00033 -0.00086 -0.00200
F41 0.00175 0.00053 0.00088
F42 -0.00167 0.00131 0.00684
F43 0.01109 -0.00769 0.00261
F44 0.00055 0.00030 0.00036
Ti1 0.00482 0.00507 0.00001
Ti2 -0.01216 -0.01315 0.00303
Mn1 -0.00098 -0.00147 0.00558
Mn2 -0.00310 0.00743 0.00227
Mn3 0.00507 -0.00275 -0.00155
Fe1 0.00238 0.00759 -0.00569
Fe2 -0.00371 -0.00440 -0.00938
Zr1 -0.09133 -0.12349 -0.15803
Zr2 0.00064 0.00134 0.01097
Sn1 0.00197 0.00186 0.00306
Sn2 -0.00170 -0.00203 -0.01023
Sn3 -0.00046 -0.00095 0.01152

F37 moved by 0.01500 0.00001 0.00001
F1 -0.00078 0.00060 0.00104
F2 0.00870 -0.00063 0.00498
F3 -0.00048 0.00240 -0.00104
F4 0.00430 0.00064 -0.00101
F5 0.00037 0.00044 -0.00053
F6 0.00572 0.03508 -0.00357
F7 -0.00002 0.00006 -0.00029
F8 -0.00321 -0.00053 0.00538
F9 0.01239 0.00142 0.02983
F10 -0.00026 -0.00159 -0.00285
F11 0.00055 0.00032 0.00146
F12 0.00062 -0.00085 -0.00010
F13 0.00014 0.00135 -0.00244
F14 0.00014 0.00218 -0.00092
F15 0.04910 0.00147 0.00432
F16 -0.00145 -0.00016 0.00021
F17 0.00841 -0.03349 0.00068
F18 -0.00003 0.00023 -0.00014
F19 -0.00136 -0.00018 0.00231
F20 0.00027 -0.00044 -0.00010
F21 0.00384 0.00008 0.00081
F22 -0.00026 -0.00159 0.00136
F23 -0.00105 0.00175 0.00612
F24 0.00444 0.00174 -0.03106
F25 -0.00043 0.00137 0.00109
F26 -0.00393 -0.00186 -0.00200
F27 -0.00054 0.00120 0.00280
F28 0.01313 -0.04395 -0.00514
F29 0.00013 -0.00034 -0.00071
F30 0.00229 -0.00131 0.00140
F31 -0.00003 -0.00094 -0.00098
F32 -0.00015 0.00018 -0.00021
F33 0.00047 -0.00355 0.00541
F34 -0.00228 0.00081 0.00139
F35 0.00045 0.00140 0.00023
F36 -0.00383 -0.00156 0.00058
F37 -0.30589 0.00496 0.02429
F38 -0.00040 -0.00016 -0.00070
F39 0.00673 0.04122 -0.00150
F40 -0.00047 0.00014 -0.00073
F41 0.00169 -0.00088 0.00210
F42 0.00820 0.00079 -0.01035
F43 -0.00320 0.00058 -0.00213
F44 0.00118 0.00014 0.00115
Ti1 0.00062 -0.03320 -0.00601
Ti2 0.14309 -0.00729 -0.03997
Mn1 -0.00344 -0.00162 0.00257
Mn2 0.00004 0.02546 -0.00576
Mn3 0.04318 0.00324 0.01314
Fe1 0.00111 -0.00294 0.00195
Fe2 -0.00030 0.00125 0.00344
Zr1 0.00765 0.00352 -0.01152
Zr2 -0.00155 0.00255 0.00540
Sn1 0.00537 0.00140 -0.00310
Sn2 -0.00099 -0.00068 0.00887
Sn3 0.00197 -0.00031 0.00037

F37 moved by -0.01500 -0.00001 -0.00001
F1 -0.00239 -0.00027 0.00253
F2 -0.01101 -0.00226 -0.01103
F3 -0.00017 -0.00120 0.00028
F4 -0.00258 -0.00057 -0.00098
F5 0.00045 0.00031 -0.00188
F6 -0.00710 -0.03497 -0.00184
F7 -0.00027 0.00008 0.00012
F8 -0.00123 -0.00151 0.00456
F9 -0.01276 -0.00206 -0.03015
F10 -0.00018 0.00245 0.00056
F11 0.00000 -0.00005 0.00092
F12 -0.00287 0.00138 0.00380
F13 0.00060 -0.00250 -0.00575
F14 -0.00013 -0.00049 0.00091
F15 -0.04761 -0.00246 -0.00753
F16 0.00152 -0.00049 0.00042
F17 -0.00937 0.03122 -0.00387
F18 -0.00040 0.00078 0.00090
F19 -0.00138 -0.00063 0.00227
F20 -0.00006 0.00222 -0.00004
F21 -0.00408 0.00048 -0.00098
F22 0.00001 -0.00327 0.00301
F23 0.00301 0.00184 0.00264
F24 -0.00142 0.00024 0.02102
F25 0.00045 -0.00206 -0.00069
F26 0.00125 -0.00124 -0.00250
F27 -0.00049 0.00271 0.00480
F28 -0.01154 0.04280 0.00289
F29 -0.00005 -0.00014 0.00084
F30 0.00036 -0.00167 0.00175
F31 -0.00072 0.00066 0.00098
F32 0.00021 0.00030 0.00037
F33 0.00088 -0.00257 0.00512
F34 0.00206 0.00211 0.00010
F35 0.00011 0.00411 -0.00528
F36 0.00417 0.00192 -0.00131
F37 0.31749 -0.00609 -0.03142
F38 -0.00014 -0.00035 -0.00010
F39 -0.00571 -0.03908 -0.00008
F40 -0.00095 -0.00013 0.00108
F41 0.00174 0.00054 0.00170
F42 -0.00729 -0.00127 0.01218
F43 0.00284 -0.00058 0.00154
F44 -0.00023 0.00031 0.00073
Ti1 -0.00082 0.03404 0.00218
Ti2 -0.16524 0.00916 0.04032
Mn1 0.00151 0.00034 -0.00084
Mn2 0.00066 -0.02386 0.00256
Mn3 -0.03410 -0.00274 -0.01795
Fe1 0.00001 0.00150 -0.00007
Fe2 0.00019 -0.00224 -0.00085
Zr1 -0.00777 -0.00429 0.01202
Zr2 0.00390 -0.00061 -0.00074
Sn1 -0.00159 0.00258 -0.00072
Sn2 0.00235 0.00003 -0.00912
Sn3 -0.00412 -0.00251 0.00046

F37 moved by 0.00641 0.01356 -0.00001
F1 -0.00124 0.00032 0.00121
F2 0.00312 -0.00290 0.00022
F3 -0.00023 0.00202 -0.00027
F4 0.00264 0.00168 -0.00083
F5 0.00039 0.00037 -0.00100
F6 0.01254 0.02616 -0.00495
F7 0.00001 0.00024 -0.00021
F8 -0.00257 -0.00175 0.00509
F9 0.00850 -0.00255 0.01582
F10 -0.00034 0.00014 -0.00178
F11 0.00087 0.00021 0.00150
F12 -0.00045 -0.00018 0.00141
F13 0.00039 0.00101 -0.00356
F14 0.00012 0.00160 -0.00047
F15 0.02002 0.00213 0.00090
F16 -0.00034 -0.00053 0.00012
F17 -0.00879 -0.00790 -0.00006
F18 -0.00015 0.00041 0.00022
F19 -0.00134 0.00024 0.00236
F20 -0.00009 0.00069 -0.00041
F21 0.00153 0.00010 0.00046
F22 0.00017 -0.00213 0.00174
F23 -0.00011 0.00252 0.00247
F24 0.00276 -0.00116 -0.01598
F25 -0.00015 0.00002 0.00072
F26 -0.00219 -0.00047 -0.00214
F27 -0.00072 0.00150 0.00351
F28 0.00038 -0.01326 -0.00273
F29 0.00006 -0.00027 -0.00045
F30 0.00172 -0.00161 0.00149
F31 -0.00026 -0.00045 -0.00029
F32 -0.00012 0.00032 0.00001
F33 0.00015 -0.00305 0.00549
F34 -0.00101 0.00201 0.00359
F35 0.00018 0.00276 -0.00156
F36 -0.00411 0.00015 -0.00684
F37 -0.12798 -0.02931 0.01270
F38 -0.00032 -0.00023 -0.00061
F39 0.00734 0.02664 -0.00073
F40 -0.00063 -0.00003 -0.00002
F41 0.00174 0.00030 0.00173
F42 0.00424 -0.00074 -0.00412
F43 -0.00139 -0.00043 -0.00022
F44 0.00046 0.00021 0.00088
Ti1 -0.00116 -0.02589 -0.00435
Ti2 0.05873 0.00790 -0.01760
Mn1 -0.00195 -0.00116 0.00200
Mn2 0.00108 0.00461 -0.00290
Mn3 0.01957 0.00433 0.00427
Fe1 0.00053 -0.00220 0.00098
Fe2 0.00006 -0.00057 0.00218
Zr1 0.00455 0.00511 -0.00402
Zr2 0.00023 0.00149 0.00317
Sn1 0.00334 0.00207 -0.00061
Sn2 0.00003 0.00033 0.00363
Sn3 0.00015 -0.00088 -0.00134

F37 moved by -0.00641 -0.01356 0.00001
F1 -0.00193 0.00001 0.00234
F2 -0.00531 -0.00008 -0.00669
F3 -0.00043 -0.00085 -0.00046
F4 -0.00114 -0.00160 -0.00115
F5 0.00042 0.00038 -0.00146
F6 -0.01457 -0.02654 -0.00032
F7 -0.00032 -0.00008 0.00004
F8 -0.00186 -0.00030 0.00484
F9 -0.00881 0.00210 -0.01575
F10 -0.00009 0.00075 -0.00039
F11 -0.00028 0.00005 0.00088
F12 -0.00180 0.00071 0.00222
F13 0.00035 -0.00219 -0.00465
F14 -0.00010 0.00007 0.00046
F15 -0.01657 -0.00322 -0.00390
F16 0.00044 -0.00012 0.00046
F17 0.00777 0.00505 -0.00309
F18 -0.00027 0.00059 0.00053
F19 -0.00141 -0.00100 0.00222
F20 0.00027 0.00115 0.00024
F21 -0.00184 0.00046 -0.00063
F22 -0.00043 -0.00273 0.00262
F23 0.00210 0.00103 0.00641
F24 0.00011 0.00320 0.00542
F25 0.00016 -0.00076 -0.00033
F26 -0.00027 -0.00264 -0.00236
F27 -0.00033 0.00240 0.00409
F28 0.00116 0.01355 0.00066
F29 0.00002 -0.00022 0.00055
F30 0.00093 -0.00137 0.00165
F31 -0.00048 0.00018 0.00029
F32 0.00019 0.00016 0.00014
F33 0.00117 -0.00306 0.00503
F34 0.00078 0.00096 -0.00196
F35 0.00036 0.00272 -0.00365
F36 0.00426 0.00026 0.00576
F37 0.12811 0.02823 -0.01509
F38 -0.00022 -0.00029 -0.00020
F39 -0.00603 -0.02518 -0.00076
F40 -0.00078 0.00003 0.00035
F41 0.00168 -0.00067 0.00208
F42 -0.00336 0.00018 0.00633
F43 0.00110 0.00044 -0.00046
F44 0.00052 0.00024 0.00100
Ti1 0.00094 0.02711 0.00052
Ti2 -0.06275 -0.00537 0.01364
Mn1 0.00003 -0.00016 -0.00018
Mn2 -0.00037 -0.00322 -0.00020
Mn3 -0.01858 -0.00446 -0.01000
Fe1 0.00058 0.00079 0.00091
Fe2 -0.00016 -0.00046 0.00037
Zr1 -0.00444 -0.00578 0.00484
Zr2 0.00211 0.00050 0.00161
Sn1 0.00043 0.00189 -0.00322
Sn2 0.00120 -0.00098 -0.00392
Sn3 -0.00229 -0.00194 0.00216

F37 moved by 0.00223 0.00245 0.01463
F1 -0.00155 0.00007 0.00227
F2 0.00962 -0.00160 0.00003
F3 -0.00017 0.00122 -0.00180
F4 0.00133 0.00023 -0.00148
F5 0.00071 0.00052 0.00119
F6 0.00089 0.00339 -0.00569
F7 -0.00014 -0.00006 0.00012
F8 -0.00219 -0.00104 0.00564
F9 0.01619 0.00016 0.00968
F10 -0.00018 0.00016 -0.00259
F11 0.00075 0.00019 0.00180
F12 -0.00110 0.00049 0.00265
F13 0.00039 -0.00023 -0.00463
F14 -0.00010 0.00047 0.00013
F15 -0.00319 -0.00002 -0.00053
F16 -0.00079 -0.00069 0.00140
F17 -0.00174 -0.00168 -0.00438
F18 -0.00024 0.00053 0.00170
F19 -0.00133 -0.00029 0.00264
F20 0.00061 -0.00053 0.00072
F21 0.00143 0.00017 0.00091
F22 -0.00046 -0.00250 0.00248
F23 0.00105 0.00042 0.00672
F24 -0.01079 0.00080 -0.00286
F25 0.00017 0.00117 0.00085
F26 -0.00176 -0.00133 -0.00261
F27 -0.00073 0.00200 0.00437
F28 0.00031 -0.00644 -0.00370
F29 0.00005 -0.00020 0.00146
F30 0.00136 -0.00152 0.00195
F31 -0.00048 0.00050 0.00022
F32 -0.00006 0.00037 0.00027
F33 0.00022 -0.00293 0.00573
F34 -0.00024 0.00290 0.00383
F35 0.00026 0.00278 -0.00272
F36 0.00278 -0.00383 0.00713
F37 -0.01948 -0.00286 -0.04981
F38 -0.00029 -0.00023 0.00093
F39 0.00171 0.00892 -0.00227
F40 -0.00097 0.00006 0.00164
F41 0.00165 -0.00063 0.00240
F42 -0.00355 -0.00056 -0.00045
F43 -0.00143 -0.00013 0.00237
F44 0.00068 0.00017 0.00127
Ti1 -0.00034 -0.00509 0.00063
Ti2 -0.01287 0.00316 0.01906
Mn1 -0.00094 -0.00039 -0.00099
Mn2 0.00055 0.00197 0.00023
Mn3 0.02138 0.00180 0.01418
Fe1 0.00064 -0.00158 0.00030
Fe2 -0.00012 0.00001 0.00069
Zr1 -0.00222 0.00004 -0.01001
Zr2 0.00127 0.00078 -0.00100
Sn1 0.00205 0.00289 -0.00535
Sn2 0.00235 0.00017 -0.00289
Sn3 -0.00095 -0.00221 -0.00398

F37 moved by -0.00223 -0.00245 -0.01463
F1 -0.00163 0.00026 0.00127
F2 -0.01137 -0.00135 -0.00638
F3 -0.00050 -0.00006 0.00115
F4 0.00022 -0.00014 -0.00048
F5 0.00010 0.00023 -0.00367
F6 -0.00231 -0.00313 0.00032
F7 -0.00015 0.00021 -0.00028
F8 -0.00224 -0.00101 0.00428
F9 -0.01699 -0.00075 -0.00976
F10 -0.00025 0.00073 0.00045
F11 -0.00015 0.00007 0.00056
F12 -0.00115 0.00004 0.00097
F13 0.00035 -0.00095 -0.00364
F14 0.00012 0.00121 -0.00013
F15 0.00694 -0.00094 -0.00244
F16 0.00089 0.00005 -0.00083
F17 0.00079 -0.00120 0.00124
F18 -0.00018 0.00047 -0.00097
F19 -0.00141 -0.00047 0.00194
F20 -0.00043 0.00238 -0.00090
F21 -0.00177 0.00039 -0.00109
F22 0.00019 -0.00236 0.00189
F23 0.00094 0.00309 0.00219
F24 0.01326 0.00118 -0.00754
F25 -0.00016 -0.00194 -0.00046
F26 -0.00076 -0.00180 -0.00189
F27 -0.00032 0.00190 0.00322
F28 0.00119 0.00685 0.00166
F29 0.00004 -0.00029 -0.00137
F30 0.00129 -0.00147 0.00118
F31 -0.00025 -0.00079 -0.00021
F32 0.00013 0.00011 -0.00011
F33 0.00110 -0.00319 0.00479
F34 0.00002 0.00011 -0.00217
F35 0.00028 0.00270 -0.00250
F36 -0.00266 0.00442 -0.00837
F37 0.01725 0.00245 0.04883
F38 -0.00024 -0.00028 -0.00174
F39 -0.00066 -0.00795 0.00077
F40 -0.00044 -0.00006 -0.00133
F41 0.00176 0.00025 0.00141
F42 0.00447 0.00005 0.00271
F43 0.00117 0.00014 -0.00317
F44 0.00031 0.00029 0.00061
Ti1 0.00016 0.00636 -0.00448
Ti2 0.01225 -0.00199 -0.02411
Mn1 -0.00098 -0.00092 0.00283
Mn2 0.00015 -0.00059 -0.00333
Mn3 -0.02171 -0.00164 -0.02020
Fe1 0.00047 0.00019 0.00156
Fe2 0.00002 -0.00104 0.00186
Zr1 0.00241 -0.00072 0.01097
Zr2 0.00108 0.00120 0.00581
Sn1 0.00171 0.00108 0.00152
Sn2 -0.00116 -0.00085 0.00261
Sn3 -0.00120 -0.00063 0.00482

F38 moved by 0.01500 0.00001 0.00001
F1 -0.00063 0.00033 0.00180
F2 -0.00105 -0.00145 -0.00348
F3 -0.00050 0.00059 -0.00020
F4 0.00080 0.00005 -0.00107
F5 0.00041 0.00040 -0.00097
F6 -0.00078 0.00012 -0.00268
F7 0.00735 -0.00012 -0.00910
F8 -0.00516 0.00291 0.00260
F9 -0.00010 -0.00026 0.00002
F10 0.00041 0.00036 -0.00088
F11 0.00050 0.00035 0.00125
F12 -0.00113 0.00036 0.00178
F13 0.00037 -0.00054 -0.00395
F14 -0.00119 -0.00004 0.00072
F15 0.00181 -0.00049 -0.00150
F16 -0.00007 0.00058 -0.00026
F17 -0.00050 -0.00150 -0.00157
F18 -0.00063 -0.00112 0.00046
F19 -0.00067 -0.00030 0.00241
F20 0.00086 0.00064 -0.00002
F21 0.00010 0.00016 -0.00002
F22 0.01290 -0.00307 0.01124
F23 0.00025 0.00167 0.00451
F24 0.00135 0.00086 -0.00492
F25 -0.00193 -0.00094 -0.00030
F26 -0.00139 -0.00157 -0.00221
F27 -0.00062 0.00114 0.00421
F28 0.00078 0.00015 -0.00104
F29 0.00197 -0.00018 0.00030
F30 0.00198 -0.00132 0.00152
F31 0.00023 -0.00038 -0.00002
F32 0.01066 0.00200 0.00938
F33 0.00070 -0.00367 0.00522
F34 -0.00013 0.00163 0.00063
F35 0.00025 0.00272 -0.00271
F36 0.00024 0.00044 -0.00057
F37 -0.00065 -0.00023 -0.00100
F38 -0.04254 -0.00347 0.01223
F39 0.00050 0.00060 -0.00074
F40 -0.00057 0.00005 0.00019
F41 -0.00156 0.00196 0.00386
F42 0.00043 -0.00032 0.00112
F43 -0.00024 0.00042 -0.00046
F44 0.01858 -0.00007 -0.00854
Ti1 0.00019 0.00053 -0.00216
Ti2 -0.00115 0.00075 -0.00242
Mn1 -0.01608 -0.00256 0.00081
Mn2 0.00024 0.00073 -0.00145
Mn3 0.00010 0.00008 -0.00268
Fe1 0.00973 -0.00018 0.00685
Fe2 -0.00922 0.00026 0.00157
Zr1 -0.00052 -0.00050 0.00049
Zr2 0.00109 0.00091 0.00307
Sn1 0.01345 0.00298 -0.02101
Sn2 0.00134 -0.00018 -0.00041
Sn3 -0.00059 -0.00230 -0.00007

F38 moved by -0.01500 -0.00001 -0.00001
F1 -0.00255 0.00000 0.00172
F2 -0.00109 -0.00148 -0.00310
F3 -0.00017 0.00058 -0.00052
F4 0.00077 0.00003 -0.00090
F5 0.00040 0.00034 -0.00149
F6 -0.00070 0.00002 -0.00271
F7 -0.00772 0.00028 0.00916
F8 0.00071 -0.00503 0.00738
F9 -0.00015 -0.00029 0.00013
F10 -0.00085 0.00053 -0.00127
F11 0.00008 -0.00009 0.00112
F12 -0.00113 0.00018 0.00187
F13 0.00038 -0.00064 -0.00431
F14 0.00120 0.00175 -0.00074
F15 0.00154 -0.00047 -0.00151
F16 0.00017 -0.00123 0.00084
F17 -0.00053 -0.00125 -0.00157
F18 0.00020 0.00212 0.00028
F19 -0.00208 -0.00050 0.00216
F20 -0.00068 0.00119 -0.00014
F21 -0.00042 0.00040 -0.00015
F22 -0.01330 -0.00174 -0.00714
F23 0.00174 0.00188 0.00437
F24 0.00145 0.00114 -0.00564
F25 0.00195 0.00011 0.00065
F26 -0.00116 -0.00156 -0.00229
F27 -0.00042 0.00276 0.00338
F28 0.00074 0.00012 -0.00102
F29 -0.00191 -0.00030 -0.00018
F30 0.00067 -0.00164 0.00161
F31 -0.00097 0.00012 0.00003
F32 -0.01040 -0.00147 -0.00895
F33 0.00061 -0.00245 0.00530
F34 -0.00008 0.00134 0.00098
F35 0.00029 0.00275 -0.00250
F36 -0.00005 -0.00003 -0.00048
F37 -0.00039 -0.00024 -0.00098
F38 0.04240 0.00303 -0.01389
F39 0.00054 0.00044 -0.00075
F40 -0.00084 -0.00004 0.00013
F41 0.00499 -0.00224 0.00001
F42 0.00042 -0.00021 0.00118
F43 -0.00004 -0.00040 -0.00023
F44 -0.01724 0.00049 0.01011
Ti1 -0.00038 0.00076 -0.00166
Ti2 -0.00118 0.00054 -0.00191
Mn1 0.01415 0.00124 0.00101
Mn2 0.00046 0.00064 -0.00164
Mn3 0.00014 0.00017 -0.00307
Fe1 -0.00880 -0.00128 -0.00544
Fe2 0.00912 -0.00129 0.00095
Zr1 0.00067 -0.00013 0.00040
Zr2 0.00128 0.00101 0.00172
Sn1 -0.01018 0.00096 0.01856
Sn2 -0.00013 -0.00052 0.00010
Sn3 -0.00159 -0.00046 0.00090

F38 moved by 0.00641 0.01356 -0.00001
F1 -0.00129 0.00018 0.00182
F2 -0.00094 -0.00149 -0.00374
F3 -0.00041 0.00034 0.00072
F4 0.00085 0.00003 -0.00094
F5 0.00038 0.00132 -0.00105
F6 -0.00075 -0.00007 -0.00258
F7 0.00290 -0.00192 -0.00415
F8 -0.00201 0.01192 -0.00728
F9 -0.00019 0.00009 0.00059
F10 0.00010 0.00036 -0.00068
F11 0.00268 0.00153 0.00133
F12 -0.00136 0.00094 0.00262
F13 0.00053 -0.00056 -0.00334
F14 -0.00095 0.00199 -0.00363
F15 0.00158 -0.00045 -0.00147
F16 0.00129 0.00122 -0.00084
F17 -0.00056 -0.00126 -0.00155
F18 -0.00108 0.00451 -0.00018
F19 -0.00093 -0.00020 0.00243
F20 0.00029 0.00089 -0.00031
F21 -0.00131 0.00074 -0.00033
F22 0.00350 -0.00465 0.00510
F23 0.00059 0.00057 0.00469
F24 0.00125 0.00091 -0.00526
F25 -0.00056 0.00720 0.00757
F26 -0.00131 -0.00162 -0.00212
F27 -0.00258 0.00279 0.00375
F28 0.00077 0.00002 -0.00101
F29 0.00079 -0.00050 -0.00023
F30 0.00169 -0.00115 0.00156
F31 -0.00021 0.00010 -0.00003
F32 0.00712 -0.00074 0.00553
F33 -0.00069 -0.00257 0.00544
F34 -0.00027 0.00223 0.00032
F35 0.00018 0.00275 -0.00240
F36 0.00054 0.00059 -0.00037
F37 -0.00049 -0.00024 -0.00098
F38 -0.02120 -0.03963 -0.00209
F39 0.00056 0.00062 -0.00075
F40 -0.00003 0.00108 0.00004
F41 0.00074 0.01255 0.01404
F42 0.00048 0.00003 0.00061
F43 0.00061 0.00081 -0.00059
F44 0.00557 -0.00194 -0.00211
Ti1 -0.00013 0.00092 -0.00327
Ti2 -0.00098 0.00059 -0.00252
Mn1 -0.00592 -0.00061 0.00084
Mn2 0.00038 0.00070 -0.00196
Mn3 0.00000 0.00003 -0.00230
Fe1 0.00474 0.00822 0.00842
Fe2 -0.00455 0.00054 0.00150
Zr1 -0.00163 -0.00516 -0.00014
Zr2 0.00284 -0.00713 0.00144
Sn1 0.00815 0.01579 -0.01353
Sn2 0.00060 -0.00451 0.00239
Sn3 0.00063 -0.00874 0.00083

F38 moved by -0.00641 -0.01356 0.00001
F1 -0.00189 0.00015 0.00172
F2 -0.00120 -0.00144 -0.00284
F3 -0.00026 0.00082 -0.00143
F4 0.00072 0.00005 -0.00103
F5 0.00043 -0.00057 -0.00141
F6 -0.00073 0.00021 -0.00281
F7 -0.00316 0.00211 0.00399
F8 -0.00239 -0.01373 0.01685
F9 -0.00006 -0.00063 -0.00042
F10 -0.00054 0.00053 -0.00149
F11 -0.00209 -0.00126 0.00104
F12 -0.00090 -0.00041 0.00101
F13 0.00021 -0.00061 -0.00492
F14 0.00098 -0.00030 0.00368
F15 0.00176 -0.00052 -0.00153
F16 -0.00120 -0.00189 0.00144
F17 -0.00047 -0.00150 -0.00159
F18 0.00069 -0.00358 0.00092
F19 -0.00182 -0.00056 0.00214
F20 -0.00011 0.00096 0.00013
F21 0.00099 -0.00018 0.00017
F22 -0.00370 -0.00018 -0.00072
F23 0.00139 0.00299 0.00418
F24 0.00155 0.00108 -0.00529
F25 0.00055 -0.00785 -0.00702
F26 -0.00123 -0.00150 -0.00238
F27 0.00153 0.00111 0.00384
F28 0.00075 0.00024 -0.00105
F29 -0.00071 0.00001 0.00033
F30 0.00096 -0.00185 0.00157
F31 -0.00052 -0.00038 0.00004
F32 -0.00701 0.00118 -0.00530
F33 0.00202 -0.00354 0.00508
F34 0.00005 0.00074 0.00127
F35 0.00036 0.00273 -0.00280
F36 -0.00035 -0.00017 -0.00068
F37 -0.00055 -0.00023 -0.00100
F38 0.02092 0.03954 0.00060
F39 0.00049 0.00041 -0.00074
F40 -0.00138 -0.00108 0.00029
F41 0.00270 -0.01314 -0.01058
F42 0.00037 -0.00056 0.00169
F43 -0.00089 -0.00080 -0.00010
F44 -0.00465 0.00235 0.00401
Ti1 -0.00005 0.00036 -0.00055
Ti2 -0.00135 0.00071 -0.00183
Mn1 0.00401 -0.00071 0.00099
Mn2 0.00032 0.00067 -0.00113
Mn3 0.00023 0.00022 -0.00345
Fe1 -0.00376 -0.00982 -0.00698
Fe2 0.00445 -0.00157 0.00106
Zr1 0.00178 0.00447 0.00101
Zr2 -0.00049 0.00914 0.00336
Sn1 -0.00464 -0.01204 0.01121
Sn2 0.00061 0.00385 -0.00273
Sn3 -0.00278 0.00589 0.00000

F38 moved by 0.00223 0.00245 0.01463
F1 -0.00134 0.00026 0.00254
F2 -0.00164 -0.00199 0.00061
F3 -0.00084 0.00001 0.02045
F4 -0.00003 -0.00005 0.00103
F5 -0.00028 0.00016 -0.01021
F6 -0.00067 0.00170 -0.00041
F7 -0.02308 -0.00050 0.00880
F8 -0.00330 -0.02856 0.01086
F9 -0.00040 0.00059 0.00549
F10 -0.00008 0.00024 0.00528
F11 0.00050 0.00009 0.00014
F12 -0.00163 0.00144 0.00355
F13 0.00051 -0.00021 0.00312
F14 0.00115 -0.01790 0.00625
F15 0.00188 -0.00048 -0.00026
F16 -0.00046 -0.00115 -0.00229
F17 -0.00044 -0.00221 -0.00026
F18 -0.00045 0.00001 -0.00778
F19 -0.00120 0.00158 0.00157
F20 0.00016 -0.00114 -0.00168
F21 -0.00067 0.00033 -0.00094
F22 0.02560 -0.00380 0.01021
F23 0.00076 0.00139 0.00749
F24 0.00203 0.00051 0.00025
F25 0.00012 0.02431 0.00775
F26 0.00008 -0.00156 -0.00004
F27 0.00023 0.00115 0.00229
F28 0.00059 0.00097 0.00047
F29 0.00012 -0.00097 -0.01111
F30 0.00160 -0.00273 0.00100
F31 -0.00071 0.00312 -0.00081
F32 0.02522 0.00286 0.00751
F33 -0.00070 -0.00215 0.00493
F34 0.00009 0.00058 0.00339
F35 0.00022 0.00327 0.00099
F36 -0.00006 -0.00039 0.00080
F37 -0.00082 -0.00032 0.00041
F38 0.00460 -0.01590 -0.28437
F39 0.00047 -0.00050 0.00093
F40 -0.00008 0.00033 -0.00585
F41 0.00187 0.03443 0.01362
F42 0.00036 -0.00147 0.00717
F43 0.00137 0.00126 -0.00049
F44 -0.02091 0.00018 0.00385
Ti1 0.00023 0.00119 -0.02295
Ti2 -0.00189 0.00023 -0.01443
Mn1 -0.00363 -0.00030 0.00861
Mn2 0.00020 0.00012 -0.01126
Mn3 0.00081 0.00109 -0.01195
Fe1 0.00399 0.00278 0.02951
Fe2 -0.00042 -0.00070 0.00687
Zr1 -0.00082 -0.00745 0.00225
Zr2 0.00633 -0.01087 0.01268
Sn1 -0.01028 0.00320 0.17107
Sn2 0.00083 0.00653 0.00828
Sn3 -0.00509 0.00735 0.00496

F38 moved by -0.00223 -0.00245 -0.01463
F1 -0.00185 0.00006 0.00101
F2 -0.00051 -0.00095 -0.00715
F3 0.00017 0.00115 -0.02077
F4 0.00157 0.00013 -0.00298
F5 0.00109 0.00058 0.00769
F6 -0.00081 -0.00152 -0.00496
F7 0.02228 0.00062 -0.00886
F8 -0.00106 0.02674 -0.00077
F9 0.00015 -0.00112 -0.00531
F10 -0.00036 0.00065 -0.00741
F11 0.00008 0.00017 0.00223
F12 -0.00062 -0.00091 0.00012
F13 0.00023 -0.00097 -0.01129
F14 -0.00111 0.01917 -0.00615
F15 0.00147 -0.00048 -0.00273
F16 0.00057 0.00054 0.00281
F17 -0.00059 -0.00055 -0.00287
F18 0.00003 0.00110 0.00847
F19 -0.00154 -0.00235 0.00301
F20 0.00002 0.00296 0.00147
F21 0.00034 0.00023 0.00075
F22 -0.02634 -0.00099 -0.00598
F23 0.00124 0.00218 0.00159
F24 0.00078 0.00149 -0.01075
F25 -0.00014 -0.02449 -0.00728
F26 -0.00259 -0.00157 -0.00443
F27 -0.00125 0.00272 0.00532
F28 0.00093 -0.00069 -0.00252
F29 -0.00001 0.00048 0.01115
F30 0.00104 -0.00026 0.00213
F31 -0.00002 -0.00335 0.00080
F32 -0.02456 -0.00231 -0.00726
F33 0.00202 -0.00396 0.00561
F34 -0.00030 0.00238 -0.00176
F35 0.00032 0.00222 -0.00616
F36 0.00025 0.00080 -0.00185
F37 -0.00022 -0.00015 -0.00238
F38 -0.00757 0.01422 0.29521
F39 0.00057 0.00150 -0.00241
F40 -0.00133 -0.00032 0.00614
F41 0.00147 -0.03552 -0.01002
F42 0.00050 0.00093 -0.00483
F43 -0.00162 -0.00123 -0.00022
F44 0.02194 0.00027 -0.00184
Ti1 -0.00040 0.00012 0.01886
Ti2 -0.00044 0.00104 0.01000
Mn1 0.00182 -0.00097 -0.00684
Mn2 0.00049 0.00124 0.00810
Mn3 -0.00057 -0.00083 0.00614
Fe1 -0.00249 -0.00360 -0.02106
Fe2 0.00029 -0.00032 -0.00418
Zr1 0.00092 0.00668 -0.00128
Zr2 -0.00403 0.01287 -0.00798
Sn1 0.01635 0.00139 -0.19396
Sn2 0.00040 -0.00717 -0.00840
Sn3 0.00295 -0.01009 -0.00417

F39 moved by 0.01500 0.00001 0.00001
F1 -0.00160 0.00011 0.00170
F2 -0.00244 -0.00129 -0.00305
F3 -0.00234 0.00138 -0.00091
F4 0.01166 -0.01676 -0.00012
F5 0.00043 0.00037 -0.00120
F6 0.00108 -0.00031 -0.00273
F7 -0.00022 -0.00001 0.00007
F8 -0.00230 -0.00050 0.00488
F9 0.00044 -0.00024 -0.00018
F10 0.00054 0.00051 -0.00118
F11 -0.00056 0.00017 0.00107
F12 -0.00047 0.00017 0.00425
F13 -0.00300 -0.00127 -0.00486
F14 -0.00029 0.00096 -0.00020
F15 0.00910 -0.00394 -0.00087
F16 -0.00022 -0.00028 0.00039
F17 0.00095 -0.00132 -0.00153
F18 -0.00015 0.00058 0.00047
F19 -0.00137 -0.00080 0.00220
F20 0.00028 0.00074 0.00000
F21 0.00021 0.00020 -0.00021
F22 -0.00019 -0.00244 0.00218
F23 0.00092 0.00189 0.00468
F24 0.00189 0.00105 -0.00515
F25 0.00000 -0.00012 0.00014
F26 0.00982 0.01670 -0.00093
F27 0.00002 0.00199 0.00368
F28 0.00085 0.00029 -0.00102
F29 0.00006 -0.00028 -0.00001
F30 0.00136 -0.00185 0.00161
F31 -0.00033 -0.00039 -0.00004
F32 0.00010 0.00027 0.00001
F33 0.00145 -0.00317 0.00512
F34 0.00101 0.00160 -0.00247
F35 0.00114 0.00269 -0.00260
F36 0.00128 0.00115 0.00083
F37 0.00571 0.00415 -0.00146
F38 -0.00029 -0.00021 -0.00046
F39 -0.04035 0.00088 -0.00024
F40 -0.00080 -0.00009 0.00034
F41 0.00167 -0.00001 0.00197
F42 -0.00188 -0.00237 -0.00130
F43 -0.00056 0.00010 -0.00035
F44 0.00054 0.00021 0.00096
Ti1 0.02002 0.00177 -0.00152
Ti2 -0.01046 0.00093 -0.00153
Mn1 -0.00110 -0.00011 0.00098
Mn2 -0.00928 0.00063 -0.00114
Mn3 0.00507 -0.00217 -0.00369
Fe1 0.00128 -0.00095 0.00125
Fe2 -0.00059 -0.00028 0.00130
Zr1 -0.00104 -0.00137 -0.00038
Zr2 0.00093 0.00101 0.00032
Sn1 0.00191 0.00160 -0.00212
Sn2 0.00125 -0.00026 0.00055
Sn3 -0.00117 -0.00141 0.00234

F39 moved by -0.01500 -0.00001 -0.00001
F1 -0.00158 0.00021 0.00184
F2 0.00030 -0.00162 -0.00354
F3 0.00166 -0.00026 0.00031
F4 -0.01029 0.01732 -0.00190
F5 0.00038 0.00038 -0.00127
F6 -0.00255 0.00012 -0.00266
F7 -0.00007 0.00016 -0.00024
F8 -0.00212 -0.00155 0.00505
F9 -0.00069 -0.00032 0.00036
F10 -0.00097 0.00038 -0.00099
F11 0.00115 0.00009 0.00130
F12 -0.00178 0.00036 -0.00058
F13 0.00375 0.00001 -0.00352
F14 0.00031 0.00072 0.00019
F15 -0.00574 0.00285 -0.00212
F16 0.00032 -0.00037 0.00019
F17 -0.00197 -0.00146 -0.00160
F18 -0.00028 0.00042 0.00027
F19 -0.00137 0.00003 0.00237
F20 -0.00010 0.00111 -0.00018
F21 -0.00053 0.00035 0.00004
F22 -0.00008 -0.00242 0.00218
F23 0.00106 0.00166 0.00420
F24 0.00091 0.00093 -0.00541
F25 0.00001 -0.00065 0.00025
F26 -0.01212 -0.01931 -0.00353
F27 -0.00106 0.00191 0.00392
F28 0.00067 -0.00010 -0.00106
F29 0.00002 -0.00020 0.00010
F30 0.00129 -0.00114 0.00152
F31 -0.00041 0.00011 0.00005
F32 -0.00004 0.00020 0.00015
F33 -0.00013 -0.00294 0.00540
F34 -0.00124 0.00137 0.00414
F35 -0.00060 0.00279 -0.00260
F36 -0.00111 -0.00075 -0.00190
F37 -0.00678 -0.00478 -0.00050
F38 -0.00025 -0.00031 -0.00035
F39 0.04156 0.00050 -0.00104
F40 -0.00061 0.00009 -0.00002
F41 0.00175 -0.00035 0.00184
F42 0.00270 0.00189 0.00365
F43 0.00029 -0.00009 -0.00035
F44 0.00045 0.00024 0.00093
Ti1 -0.02025 -0.00207 -0.00253
Ti2 0.00813 0.00054 -0.00284
Mn1 -0.00082 -0.00120 0.00085
Mn2 0.00997 0.00075 -0.00196
Mn3 -0.00491 0.00328 -0.00208
Fe1 -0.00017 -0.00045 0.00058
Fe2 0.00049 -0.00076 0.00128
Zr1 0.00119 0.00072 0.00129
Zr2 0.00143 0.00097 0.00446
Sn1 0.00186 0.00237 -0.00172
Sn2 -0.00003 -0.00041 -0.00085
Sn3 -0.00099 -0.00142 -0.00152

F39 moved by 0.00641 0.01356 -0.00001
F1 -0.00260 0.00139 0.00278
F2 -0.00104 0.00560 -0.01570
F3 0.00024 0.00733 -0.02016
F4 -0.02601 0.00334 -0.00436
F5 0.00046 0.00035 -0.00066
F6 -0.00113 0.05102 -0.00286
F7 -0.00149 -0.00018 -0.00089
F8 -0.00172 0.00008 0.00416
F9 0.00011 0.00183 0.00152
F10 0.00030 0.00036 -0.00371
F11 -0.00010 -0.00080 0.00124
F12 -0.00118 -0.00152 0.00155
F13 -0.00241 0.00508 0.02076
F14 -0.00013 -0.00429 0.00061
F15 -0.02949 0.00544 -0.00230
F16 0.00011 -0.00069 0.00095
F17 0.00011 -0.00911 -0.00146
F18 -0.00015 0.00020 0.00113
F19 -0.00190 -0.00055 0.00283
F20 0.00032 -0.00074 0.00019
F21 -0.00173 0.00029 0.00102
F22 -0.00024 -0.00182 0.00245
F23 0.00264 0.00428 0.00530
F24 0.00144 0.00267 -0.00759
F25 0.00016 0.00267 -0.00047
F26 0.03690 0.01638 -0.00249
F27 -0.00021 0.00185 0.00362
F28 0.00059 0.00533 -0.00264
F29 0.00002 -0.00006 0.00029
F30 0.00071 -0.00023 0.00110
F31 -0.00054 0.00325 0.00064
F32 0.00117 0.00031 -0.00077
F33 0.00111 -0.00382 0.00542
F34 0.00063 -0.00099 -0.00193
F35 0.00078 0.00266 -0.00167
F36 0.00205 0.00014 0.00151
F37 0.03803 0.01032 -0.00042
F38 -0.00020 -0.00017 -0.00136
F39 -0.01659 -0.26259 -0.02996
F40 -0.00075 0.00012 0.00066
F41 0.00246 -0.00082 0.00277
F42 -0.00254 0.01035 0.02227
F43 0.00172 0.00095 0.00078
F44 0.00041 0.00055 0.00088
Ti1 0.00866 0.14384 0.01456
Ti2 -0.00600 -0.01775 0.00110
Mn1 0.00081 -0.00401 -0.00049
Mn2 -0.00401 0.00023 -0.00061
Mn3 0.00164 0.02006 -0.00059
Fe1 0.00094 0.00173 0.01129
Fe2 -0.00042 -0.00139 0.00342
Zr1 -0.00164 -0.00174 -0.00337
Zr2 0.00084 0.00389 0.00177
Sn1 -0.00077 -0.00269 -0.00219
Sn2 0.00038 -0.00031 -0.01144
Sn3 -0.00078 0.00234 0.00133

F39 moved by -0.00641 -0.01356 0.00001
F1 -0.00058 -0.00107 0.00078
F2 -0.00111 -0.00847 0.00974
F3 -0.00092 -0.00619 0.01930
F4 0.02746 -0.00361 0.00232
F5 0.00035 0.00040 -0.00179
F6 -0.00030 -0.05025 -0.00254
F7 0.00122 0.00033 0.00074
F8 -0.00272 -0.00209 0.00578
F9 -0.00037 -0.00235 -0.00148
F10 -0.00074 0.00052 0.00152
F11 0.00069 0.00107 0.00113
F12 -0.00111 0.00206 0.00199
F13 0.00307 -0.00642 -0.02854
F14 0.00015 0.00599 -0.00055
F15 0.03320 -0.00637 -0.00073
F16 -0.00001 0.00006 -0.00036
F17 -0.00116 0.00653 -0.00171
F18 -0.00028 0.00080 -0.00038
F19 -0.00085 -0.00025 0.00175
F20 -0.00014 0.00258 -0.00035
F21 0.00142 0.00028 -0.00119
F22 -0.00004 -0.00304 0.00193
F23 -0.00065 -0.00075 0.00361
F24 0.00135 -0.00066 -0.00289
F25 -0.00014 -0.00344 0.00086
F26 -0.03843 -0.01902 -0.00200
F27 -0.00084 0.00207 0.00397
F28 0.00098 -0.00473 0.00063
F29 0.00006 -0.00043 -0.00015
F30 0.00195 -0.00273 0.00204
F31 -0.00020 -0.00355 -0.00064
F32 -0.00112 0.00016 0.00094
F33 0.00021 -0.00231 0.00510
F34 -0.00082 0.00398 0.00346
F35 -0.00022 0.00281 -0.00353
F36 -0.00182 0.00033 -0.00253
F37 -0.03987 -0.01100 -0.00163
F38 -0.00034 -0.00035 0.00059
F39 0.01764 0.25237 0.02626
F40 -0.00065 -0.00011 -0.00034
F41 0.00096 0.00041 0.00105
F42 0.00353 -0.01089 -0.02044
F43 -0.00201 -0.00094 -0.00149
F44 0.00057 -0.00010 0.00102
Ti1 -0.00991 -0.12658 -0.01636
Ti2 0.00389 0.01873 -0.00539
Mn1 -0.00273 0.00271 0.00225
Mn2 0.00457 0.00119 -0.00242
Mn3 -0.00103 -0.02525 -0.00532
Fe1 0.00017 -0.00303 -0.00951
Fe2 0.00032 0.00038 -0.00090
Zr1 0.00176 0.00099 0.00428
Zr2 0.00150 -0.00193 0.00307
Sn1 0.00454 0.00670 -0.00176
Sn2 0.00084 -0.00045 0.01114
Sn3 -0.00136 -0.00519 -0.00047

F39 moved by 0.00223 0.00245 0.01463
F1 -0.00196 0.00059 0.00262
F2 -0.00101 -0.00828 -0.00431
F3 -0.00080 -0.00529 -0.00177
F4 -0.00302 -0.00288 -0.00569
F5 0.00055 0.00040 0.00044
F6 -0.00078 0.01381 -0.00215
F7 0.00030 -0.00010 0.00021
F8 -0.00209 -0.00123 0.00520
F9 0.00003 0.00024 -0.00136
F10 -0.00013 0.00031 -0.00255
F11 0.00037 -0.00014 0.00188
F12 -0.00015 -0.00026 0.00426
F13 -0.00097 0.01582 0.00612
F14 -0.00006 -0.00011 0.00163
F15 -0.00167 0.00025 -0.00262
F16 0.00024 -0.00029 0.00108
F17 -0.00033 -0.00225 -0.00215
F18 -0.00020 0.00075 0.00212
F19 -0.00155 -0.00017 0.00277
F20 0.00017 0.00039 0.00038
F21 -0.00101 0.00039 0.00057
F22 -0.00017 -0.00221 0.00251
F23 0.00145 0.00232 0.00484
F24 0.00136 0.00141 -0.00640
F25 0.00010 -0.00028 0.00051
F26 0.00898 0.00340 -0.00645
F27 -0.00051 0.00179 0.00424
F28 0.00078 0.00256 -0.00202
F29 0.00006 -0.00011 0.00158
F30 0.00122 -0.00143 0.00169
F31 -0.00038 0.00119 0.00064
F32 -0.00037 0.00013 0.00032
F33 0.00049 -0.00298 0.00570
F34 -0.00156 0.00086 0.00302
F35 0.00040 0.00282 -0.00316
F36 0.00188 0.00111 0.00082
F37 0.00632 0.00236 -0.00237
F38 -0.00025 -0.00024 0.00108
F39 -0.00504 -0.07648 -0.05122
F40 -0.00083 -0.00004 0.00164
F41 0.00201 -0.00004 0.00257
F42 -0.00188 0.01358 0.01254
F43 0.00071 0.00038 0.00026
F44 0.00038 0.00027 0.00117
Ti1 0.00311 0.04375 0.02566
Ti2 -0.00301 -0.00467 0.00220
Mn1 -0.00042 -0.00166 -0.00138
Mn2 -0.00164 0.00035 0.00124
Mn3 -0.00001 0.00034 0.01218
Fe1 0.00055 0.00149 -0.00163
Fe2 -0.00031 -0.00066 0.00061
Zr1 -0.00118 -0.00145 -0.00187
Zr2 0.00046 0.00175 -0.00245
Sn1 0.00114 0.00089 -0.00420
Sn2 0.00048 -0.00202 -0.00773
Sn3 -0.00027 -0.00050 -0.00298

F39 moved by -0.00223 -0.00245 -0.01463
F1 -0.00122 -0.00026 0.00092
F2 -0.00114 0.00526 -0.00221
F3 0.00014 0.00652 0.00110
F4 0.00471 0.00285 0.00375
F5 0.00026 0.00034 -0.00291
F6 -0.00069 -0.01376 -0.00321
F7 -0.00060 0.00026 -0.00038
F8 -0.00233 -0.00081 0.00473
F9 -0.00028 -0.00079 0.00157
F10 -0.00030 0.00058 0.00041
F11 0.00022 0.00040 0.00048
F12 -0.00209 0.00079 -0.00062
F13 0.00166 -0.01640 -0.01404
F14 0.00009 0.00180 -0.00166
F15 0.00488 -0.00120 -0.00038
F16 -0.00015 -0.00035 -0.00050
F17 -0.00070 -0.00052 -0.00098
F18 -0.00023 0.00025 -0.00139
F19 -0.00119 -0.00060 0.00180
F20 0.00001 0.00146 -0.00056
F21 0.00071 0.00017 -0.00074
F22 -0.00010 -0.00265 0.00185
F23 0.00054 0.00123 0.00403
F24 0.00144 0.00058 -0.00417
F25 -0.00009 -0.00047 -0.00012
F26 -0.01156 -0.00658 0.00188
F27 -0.00053 0.00211 0.00336
F28 0.00075 -0.00239 -0.00005
F29 0.00002 -0.00038 -0.00150
F30 0.00143 -0.00156 0.00144
F31 -0.00035 -0.00149 -0.00064
F32 0.00044 0.00034 -0.00017
F33 0.00083 -0.00314 0.00481
F34 0.00132 0.00210 -0.00139
F35 0.00014 0.00266 -0.00204
F36 -0.00173 -0.00071 -0.00189
F37 -0.00725 -0.00282 0.00042
F38 -0.00028 -0.00027 -0.00190
F39 0.00615 0.07732 0.05050
F40 -0.00058 0.00005 -0.00133
F41 0.00141 -0.00034 0.00124
F42 0.00285 -0.01464 -0.01060
F43 -0.00100 -0.00037 -0.00096
F44 0.00060 0.00018 0.00071
Ti1 -0.00344 -0.04256 -0.03025
Ti2 0.00070 0.00601 -0.00656
Mn1 -0.00150 0.00034 0.00321
Mn2 0.00233 0.00104 -0.00435
Mn3 0.00024 0.00045 -0.01803
Fe1 0.00055 -0.00292 0.00350
Fe2 0.00021 -0.00037 0.00194
Zr1 0.00134 0.00080 0.00275
Zr2 0.00188 0.00025 0.00726
Sn1 0.00261 0.00306 0.00037
Sn2 0.00075 0.00138 0.00750
Sn3 -0.00188 -0.00232 0.00383

F40 moved by 0.01500 0.00001 0.00001
F1 -0.00159 0.00015 0.00180
F2 -0.00120 -0.00151 -0.00327
F3 -0.00022 0.00075 -0.00087
F4 0.00088 0.00002 -0.00106
F5 0.00258 0.00010 0.00008
F6 -0.00071 0.00002 -0.00283
F7 0.00049 -0.00044 -0.00014
F8 -0.00088 -0.00074 0.00553
F9 0.00055 -0.00027 -0.00111
F10 -0.00043 0.00006 -0.00116
F11 0.00611 -0.00543 0.01246
F12 -0.00127 -0.00243 -0.00543
F13 0.00026 -0.00062 -0.00418
F14 -0.00090 0.00140 0.00057
F15 0.00177 -0.00062 -0.00174
F16 0.00661 -0.01437 -0.00809
F17 -0.00035 -0.00151 -0.00181
F18 0.00809 0.03571 -0.00195
F19 -0.00094 -0.00120 0.00240
F20 0.00090 -0.00015 0.00000
F21 0.00342 0.00083 0.00139
F22 -0.00026 -0.00257 0.00215
F23 0.00105 0.00201 0.00444
F24 0.00153 0.00082 -0.00607
F25 0.00116 0.00040 -0.00006
F26 -0.00147 -0.00146 -0.00239
F27 0.00791 0.00313 -0.00166
F28 0.00066 0.00032 -0.00105
F29 -0.00068 -0.00340 -0.00013
F30 -0.00184 -0.00288 0.00109
F31 -0.00046 -0.00907 0.01393
F32 0.00001 0.00167 -0.00087
F33 0.00195 -0.00247 0.00440
F34 0.00081 0.00156 0.00095
F35 0.00038 0.00284 -0.00290
F36 0.00056 -0.00046 -0.00154
F37 -0.00028 -0.00027 -0.00129
F38 -0.00014 0.00042 0.00010
F39 0.00043 0.00050 -0.00086
F40 -0.07299 -0.04036 0.00323
F41 0.00071 0.00204 0.00162
F42 -0.00021 -0.00028 0.00078
F43 0.00342 -0.00167 -0.00840
F44 0.00050 0.00065 0.00109
Ti1 0.00016 0.00046 -0.00122
Ti2 -0.00197 0.00113 -0.00023
Mn1 -0.00005 -0.00016 0.00078
Mn2 0.00024 0.00059 -0.00097
Mn3 0.00053 0.00016 -0.00233
Fe1 -0.00097 -0.00251 0.00121
Fe2 0.00291 0.00218 0.00262
Zr1 -0.01124 0.00150 0.00385
Zr2 0.02882 0.02336 -0.01299
Sn1 0.00080 -0.00080 -0.00237
Sn2 0.02624 0.01464 0.01545
Sn3 -0.01145 -0.00186 -0.00111

F40 moved by -0.01500 -0.00001 -0.00001
F1 -0.00159 0.00018 0.00175
F2 -0.00094 -0.00142 -0.00332
F3 -0.00045 0.00041 0.00019
F4 0.00069 0.00007 -0.00091
F5 -0.00179 0.00067 -0.00254
F6 -0.00077 0.00012 -0.00255
F7 -0.00079 0.00060 -0.00002
F8 -0.00355 -0.00132 0.00438
F9 -0.00080 -0.00028 0.00127
F10 -0.00001 0.00083 -0.00100
F11 -0.00556 0.00582 -0.01031
F12 -0.00093 0.00296 0.00912
F13 0.00048 -0.00056 -0.00408
F14 0.00091 0.00025 -0.00057
F15 0.00157 -0.00035 -0.00127
F16 -0.00646 0.01398 0.00877
F17 -0.00069 -0.00125 -0.00133
F18 -0.00863 -0.03404 0.00265
F19 -0.00181 0.00045 0.00217
F20 -0.00072 0.00200 -0.00018
F21 -0.00374 -0.00026 -0.00154
F22 -0.00002 -0.00229 0.00222
F23 0.00094 0.00154 0.00444
F24 0.00126 0.00117 -0.00449
F25 -0.00116 -0.00116 0.00046
F26 -0.00106 -0.00167 -0.00211
F27 -0.00878 0.00081 0.00908
F28 0.00086 -0.00005 -0.00101
F29 0.00075 0.00290 0.00023
F30 0.00448 -0.00003 0.00215
F31 -0.00038 0.00876 -0.01378
F32 0.00007 -0.00121 0.00104
F33 -0.00068 -0.00364 0.00611
F34 -0.00102 0.00141 0.00065
F35 0.00016 0.00263 -0.00230
F36 -0.00037 0.00088 0.00050
F37 -0.00076 -0.00020 -0.00069
F38 -0.00040 -0.00094 -0.00091
F39 0.00062 0.00053 -0.00063
F40 0.07240 0.03923 -0.00267
F41 0.00271 -0.00244 0.00219
F42 0.00107 -0.00025 0.00152
F43 -0.00367 0.00170 0.00783
F44 0.00050 -0.00020 0.00079
Ti1 -0.00035 0.00084 -0.00262
Ti2 -0.00035 0.00016 -0.00412
Mn1 -0.00187 -0.00118 0.00105
Mn2 0.00046 0.00077 -0.00212
Mn3 -0.00030 0.00009 -0.00341
Fe1 0.00209 0.00115 0.00064
Fe2 -0.00304 -0.00324 -0.00007
Zr1 0.01138 -0.00222 -0.00301
Zr2 -0.02687 -0.02123 0.01738
Sn1 0.00298 0.00481 -0.00146
Sn2 -0.02539 -0.01534 -0.01567
Sn3 0.00932 -0.00103 0.00197

F40 moved by 0.00641 0.01356 -0.00001
F1 -0.00167 0.00073 0.00313
F2 -0.00113 -0.00176 -0.00298
F3 -0.00024 0.00094 -0.00098
F4 0.00061 0.00016 -0.00111
F5 0.00135 -0.00034 -0.00103
F6 -0.00079 0.00001 -0.00270
F7 -0.00127 0.00073 -0.00036
F8 -0.00120 -0.00148 0.00560
F9 0.00017 -0.00060 0.00029
F10 -0.00022 0.00081 -0.00258
F11 -0.00298 -0.00260 0.00176
F12 -0.00342 -0.00251 -0.00998
F13 0.00013 -0.00037 -0.00441
F14 -0.00022 0.00402 0.00145
F15 0.00163 -0.00077 -0.00162
F16 -0.01092 0.00506 0.00682
F17 -0.00037 -0.00144 -0.00174
F18 0.03384 0.05728 -0.00505
F19 -0.00115 0.00205 0.00244
F20 0.00006 0.00316 -0.00009
F21 0.00269 -0.00044 0.00149
F22 -0.00174 -0.00219 0.00245
F23 0.00107 0.00219 0.00446
F24 0.00149 0.00065 -0.00533
F25 0.00059 -0.00084 -0.00033
F26 -0.00131 -0.00135 -0.00248
F27 0.00273 -0.00026 0.00277
F28 0.00079 0.00008 -0.00119
F29 -0.00380 0.01061 0.00279
F30 -0.00199 0.00276 0.01402
F31 -0.00693 -0.00216 -0.00897
F32 0.00227 0.00288 -0.00183
F33 0.00366 -0.00270 0.00403
F34 0.00024 0.00136 0.00067
F35 0.00053 0.00308 -0.00305
F36 -0.00009 0.00009 -0.00014
F37 -0.00030 -0.00033 -0.00107
F38 -0.00018 0.00110 -0.00007
F39 0.00040 0.00066 -0.00085
F40 -0.06912 -0.16655 0.00016
F41 0.00093 0.00346 0.00066
F42 0.00014 -0.00097 0.00148
F43 0.00184 -0.00347 -0.00437
F44 0.00204 0.00115 0.00125
Ti1 0.00049 -0.00021 -0.00097
Ti2 -0.00166 0.00157 -0.00182
Mn1 0.00037 -0.00802 -0.00479
Mn2 0.00015 0.00007 -0.00011
Mn3 0.00039 0.00081 -0.00286
Fe1 -0.00133 -0.00495 0.00174
Fe2 0.00250 -0.00810 0.00758
Zr1 -0.00196 0.00409 -0.00027
Zr2 0.03463 0.05376 -0.03008
Sn1 0.00066 -0.00327 -0.00231
Sn2 0.02365 0.05225 0.04061
Sn3 -0.00604 0.00007 -0.00030

F40 moved by -0.00641 -0.01356 0.00001
F1 -0.00150 -0.00041 0.00040
F2 -0.00101 -0.00117 -0.00360
F3 -0.00043 0.00022 0.00031
F4 0.00095 -0.00008 -0.00086
F5 -0.00054 0.00109 -0.00143
F6 -0.00069 0.00014 -0.00269
F7 0.00096 -0.00057 0.00020
F8 -0.00324 -0.00053 0.00431
F9 -0.00041 0.00005 -0.00014
F10 -0.00021 0.00009 0.00042
F11 0.00370 0.00282 0.00073
F12 0.00115 0.00306 0.01354
F13 0.00061 -0.00081 -0.00384
F14 0.00023 -0.00238 -0.00144
F15 0.00172 -0.00019 -0.00138
F16 0.01091 -0.00569 -0.00621
F17 -0.00066 -0.00131 -0.00140
F18 -0.03255 -0.05362 0.00556
F19 -0.00160 -0.00286 0.00214
F20 0.00013 -0.00134 -0.00007
F21 -0.00300 0.00098 -0.00165
F22 0.00148 -0.00266 0.00191
F23 0.00092 0.00136 0.00441
F24 0.00131 0.00134 -0.00523
F25 -0.00059 0.00011 0.00074
F26 -0.00123 -0.00177 -0.00202
F27 -0.00385 0.00415 0.00486
F28 0.00074 0.00019 -0.00088
F29 0.00408 -0.01144 -0.00277
F30 0.00472 -0.00573 -0.01103
F31 0.00621 0.00213 0.00881
F32 -0.00223 -0.00247 0.00205
F33 -0.00237 -0.00344 0.00647
F34 -0.00045 0.00161 0.00094
F35 0.00001 0.00240 -0.00217
F36 0.00029 0.00032 -0.00092
F37 -0.00074 -0.00014 -0.00091
F38 -0.00037 -0.00161 -0.00074
F39 0.00065 0.00037 -0.00064
F40 0.06480 0.16205 -0.00015
F41 0.00248 -0.00387 0.00313
F42 0.00072 0.00043 0.00080
F43 -0.00206 0.00350 0.00365
F44 -0.00105 -0.00070 0.00062
Ti1 -0.00068 0.00151 -0.00287
Ti2 -0.00066 -0.00028 -0.00251
Mn1 -0.00232 0.00673 0.00669
Mn2 0.00055 0.00129 -0.00297
Mn3 -0.00016 -0.00056 -0.00286
Fe1 0.00250 0.00356 0.00009
Fe2 -0.00270 0.00705 -0.00515
Zr1 0.00204 -0.00477 0.00116
Zr2 -0.03160 -0.05102 0.03251
Sn1 0.00314 0.00725 -0.00150
Sn2 -0.02197 -0.05156 -0.03770
Sn3 0.00388 -0.00289 0.00113

F40 moved by 0.00223 0.00245 0.01463
F1 -0.00186 0.00123 0.00231
F2 -0.00084 -0.00114 0.00039
F3 -0.00052 0.00029 0.00343
F4 0.00146 -0.00009 0.00021
F5 -0.00055 -0.00050 -0.01043
F6 -0.00078 -0.00013 -0.00149
F7 0.00181 -0.00087 -0.00100
F8 -0.00207 0.00144 0.00484
F9 -0.00076 -0.00030 0.00588
F10 -0.00069 -0.00071 0.00386
F11 0.01897 -0.00777 0.01173
F12 0.00205 0.00534 0.01945
F13 0.00038 -0.00099 -0.00031
F14 0.00053 0.00408 -0.00010
F15 0.00174 -0.00012 0.00006
F16 -0.01450 0.01230 0.00126
F17 -0.00075 -0.00137 -0.00018
F18 0.00847 0.01588 -0.02863
F19 -0.00177 0.00077 0.00120
F20 -0.00054 0.00204 -0.00136
F21 0.00507 0.00185 0.00032
F22 -0.00132 -0.00218 0.00191
F23 0.00098 0.00161 0.00582
F24 0.00123 0.00132 -0.00085
F25 -0.00052 -0.00188 -0.00104
F26 -0.00142 -0.00185 -0.00108
F27 -0.01048 0.00267 0.00377
F28 0.00077 -0.00012 0.00057
F29 -0.00113 0.00209 -0.00862
F30 -0.00280 0.02212 0.02471
F31 0.01423 -0.03074 0.03051
F32 -0.00155 -0.00078 -0.00088
F33 -0.00591 -0.00637 0.00341
F34 0.00027 0.00166 0.00330
F35 0.00022 0.00252 0.00017
F36 -0.00062 0.00148 0.00152
F37 -0.00135 -0.00004 0.00055
F38 -0.00021 -0.00011 -0.00626
F39 0.00067 0.00100 0.00061
F40 -0.01654 -0.03655 -0.16599
F41 0.00218 -0.00773 0.00035
F42 0.00065 0.00022 0.00930
F43 -0.01447 0.00267 0.01132
F44 0.00187 0.00073 0.00040
Ti1 -0.00074 0.00151 -0.01119
Ti2 0.00009 -0.00057 -0.01378
Mn1 0.00217 -0.01351 0.00641
Mn2 0.00044 0.00177 -0.00964
Mn3 0.00009 -0.00061 -0.01348
Fe1 0.00032 -0.00160 0.00341
Fe2 0.00253 0.01307 0.00877
Zr1 0.01037 -0.00200 0.00239
Zr2 -0.00381 -0.00844 0.03728
Sn1 0.00173 0.00226 0.00112
Sn2 0.01114 0.02569 0.05889
Sn3 -0.00396 -0.00059 0.00473

F40 moved by -0.00223 -0.00245 -0.01463
F1 -0.00132 -0.00092 0.00124
F2 -0.00131 -0.00179 -0.00697
F3 -0.00014 0.00087 -0.00415
F4 0.00011 0.00017 -0.00218
F5 0.00137 0.00124 0.00801
F6 -0.00070 0.00027 -0.00390
F7 -0.00208 0.00102 0.00082
F8 -0.00235 -0.00349 0.00510
F9 0.00051 -0.00024 -0.00574
F10 0.00025 0.00159 -0.00604
F11 -0.01878 0.00827 -0.00957
F12 -0.00433 -0.00485 -0.01593
F13 0.00036 -0.00018 -0.00796
F14 -0.00051 -0.00243 0.00007
F15 0.00161 -0.00085 -0.00306
F16 0.01449 -0.01290 -0.00088
F17 -0.00028 -0.00138 -0.00296
F18 -0.00915 -0.01532 0.02924
F19 -0.00096 -0.00156 0.00340
F20 0.00072 -0.00020 0.00118
F21 -0.00532 -0.00127 -0.00049
F22 0.00106 -0.00267 0.00246
F23 0.00101 0.00195 0.00306
F24 0.00158 0.00067 -0.00971
F25 0.00054 0.00112 0.00141
F26 -0.00113 -0.00127 -0.00342
F27 0.00949 0.00117 0.00391
F28 0.00076 0.00039 -0.00263
F29 0.00118 -0.00242 0.00883
F30 0.00564 -0.02592 -0.02257
F31 -0.01441 0.02958 -0.02960
F32 0.00163 0.00129 0.00100
F33 0.00741 0.00030 0.00714
F34 -0.00049 0.00130 -0.00170
F35 0.00032 0.00296 -0.00539
F36 0.00081 -0.00106 -0.00259
F37 0.00030 -0.00043 -0.00253
F38 -0.00033 -0.00040 0.00548
F39 0.00038 0.00004 -0.00210
F40 0.01216 0.03113 0.16273
F41 0.00122 0.00745 0.00349
F42 0.00020 -0.00075 -0.00703
F43 0.01385 -0.00266 -0.01172
F44 -0.00090 -0.00027 0.00151
Ti1 0.00056 -0.00022 0.00739
Ti2 -0.00242 0.00187 0.00946
Mn1 -0.00411 0.01229 -0.00485
Mn2 0.00026 -0.00041 0.00657
Mn3 0.00015 0.00086 0.00774
Fe1 0.00074 0.00020 -0.00149
Fe2 -0.00254 -0.01409 -0.00603
Zr1 -0.01024 0.00131 -0.00137
Zr2 0.00732 0.01230 -0.03571
Sn1 0.00201 0.00166 -0.00505
Sn2 -0.00801 -0.02125 -0.05205
Sn3 0.00181 -0.00216 -0.00401

F41 moved by 0.01500 0.00001 0.00001
F1 -0.00100 0.00002 0.00177
F2 -0.00103 -0.00136 -0.00337
F3 -0.00041 0.00048 0.00058
F4 0.00177 0.00003 -0.00079
F5 0.00135 0.00026 -0.00077
F6 -0.00085 -0.00081 -0.00261
F7 -0.00018 -0.00003 -0.00015
F8 -0.00164 0.00022 0.00525
F9 -0.00007 -0.00033 0.00017
F10 -0.00023 0.00042 -0.00148
F11 0.01066 0.01675 0.00078
F12 -0.00275 -0.00192 -0.00083
F13 0.00298 -0.00021 0.00349
F14 -0.00023 0.00134 0.00024
F15 0.00168 -0.00055 -0.00154
F16 -0.00029 0.00042 -0.00076
F17 -0.00048 -0.00155 -0.00162
F18 0.00084 -0.00576 0.01215
F19 0.00294 -0.00020 0.00253
F20 0.00030 0.00098 -0.00014
F21 0.00078 0.00020 0.00049
F22 0.01000 -0.01201 0.00261
F23 -0.00222 0.00387 0.00295
F24 0.00133 0.00080 -0.00519
F25 0.00005 -0.00044 0.00025
F26 -0.00244 -0.00157 -0.00214
F27 -0.00125 0.00032 0.00407
F28 0.00081 0.00015 -0.00109
F29 0.00071 -0.00040 -0.00031
F30 0.00158 -0.00556 0.00102
F31 -0.00037 -0.00049 0.00008
F32 -0.00003 0.00026 0.00013
F33 0.02468 -0.01520 0.00508
F34 0.00115 0.00122 0.00008
F35 0.00044 0.00271 -0.00354
F36 0.00019 0.00025 -0.00058
F37 -0.00054 -0.00019 -0.00105
F38 -0.00355 0.00019 0.00021
F39 0.00049 0.00136 -0.00057
F40 -0.00170 -0.00037 0.00086
F41 -0.07430 -0.02423 -0.00803
F42 0.00037 -0.00023 0.00128
F43 -0.00022 0.00020 -0.00042
F44 0.00897 0.00363 0.00085
Ti1 0.00037 0.00085 -0.00633
Ti2 -0.00108 0.00138 -0.00209
Mn1 -0.01299 0.00180 0.00167
Mn2 0.00035 0.00075 -0.00039
Mn3 0.00007 -0.00033 -0.00272
Fe1 0.00088 -0.00079 0.00056
Fe2 -0.00049 -0.00025 0.00173
Zr1 -0.00110 -0.00068 0.00068
Zr2 0.02330 -0.02558 0.00637
Sn1 0.02114 0.06031 -0.00699
Sn2 0.00285 -0.00018 -0.00205
Sn3 -0.01157 -0.00004 -0.00050

F41 moved by -0.01500 -0.00001 -0.00001
F1 -0.00218 0.00031 0.00177
F2 -0.00111 -0.00158 -0.00321
F3 -0.00026 0.00069 -0.00129
F4 -0.00021 0.00005 -0.00118
F5 -0.00054 0.00048 -0.00166
F6 -0.00063 0.00096 -0.00277
F7 -0.00011 0.00019 -0.00002
F8 -0.00278 -0.00230 0.00467
F9 -0.00017 -0.00021 -0.00001
F10 -0.00020 0.00048 -0.00068
F11 -0.01021 -0.01693 0.00161
F12 0.00046 0.00251 0.00451
F13 -0.00228 -0.00098 -0.01190
F14 0.00025 0.00033 -0.00024
F15 0.00166 -0.00042 -0.00147
F16 0.00040 -0.00107 0.00135
F17 -0.00055 -0.00121 -0.00152
F18 -0.00132 0.00670 -0.01130
F19 -0.00582 -0.00053 0.00206
F20 -0.00012 0.00086 -0.00003
F21 -0.00111 0.00036 -0.00065
F22 -0.01039 0.00740 0.00174
F23 0.00417 -0.00037 0.00595
F24 0.00147 0.00119 -0.00536
F25 -0.00003 -0.00032 0.00014
F26 -0.00009 -0.00155 -0.00236
F27 0.00013 0.00356 0.00353
F28 0.00071 0.00013 -0.00097
F29 -0.00063 -0.00008 0.00042
F30 0.00107 0.00263 0.00212
F31 -0.00036 0.00022 -0.00007
F32 0.00009 0.00021 0.00003
F33 -0.02247 0.00860 0.00541
F34 -0.00135 0.00173 0.00150
F35 0.00009 0.00277 -0.00167
F36 0.00000 0.00017 -0.00047
F37 -0.00050 -0.00028 -0.00093
F38 0.00300 -0.00078 -0.00110
F39 0.00056 -0.00034 -0.00092
F40 0.00030 0.00039 -0.00055
F41 0.07884 0.02529 0.01179
F42 0.00048 -0.00030 0.00103
F43 -0.00006 -0.00019 -0.00027
F44 -0.00783 -0.00306 0.00105
Ti1 -0.00058 0.00044 0.00252
Ti2 -0.00124 -0.00009 -0.00225
Mn1 0.01110 -0.00318 0.00016
Mn2 0.00036 0.00061 -0.00270
Mn3 0.00017 0.00058 -0.00304
Fe1 0.00023 -0.00060 0.00135
Fe2 0.00039 -0.00079 0.00081
Zr1 0.00125 0.00002 0.00019
Zr2 -0.02132 0.02727 -0.00156
Sn1 -0.01852 -0.05680 0.00319
Sn2 -0.00165 -0.00050 0.00177
Sn3 0.00939 -0.00271 0.00130

F41 moved by 0.00641 0.01356 -0.00001
F1 -0.00165 0.00033 0.00159
F2 0.00025 0.00046 -0.00371
F3 -0.00040 0.00029 0.00161
F4 0.00107 -0.00027 -0.00083
F5 0.00048 0.00045 -0.00449
F6 -0.00153 -0.00023 -0.00326
F7 -0.00227 -0.00006 0.00096
F8 -0.00205 0.01184 0.00608
F9 -0.00020 0.00016 -0.00096
F10 -0.00018 0.00035 -0.00104
F11 0.03288 0.02535 0.00106
F12 -0.00510 0.00970 0.01683
F13 0.00140 -0.00229 0.00003
F14 0.00018 -0.00304 -0.00029
F15 0.00139 0.00008 -0.00131
F16 0.00149 -0.00066 -0.00192
F17 -0.00080 -0.00086 -0.00131
F18 -0.00656 -0.00040 -0.01328
F19 -0.00060 -0.00489 0.00217
F20 0.00016 -0.00061 -0.00025
F21 -0.00162 0.00046 -0.00150
F22 -0.01911 0.00372 0.00226
F23 0.00246 0.01375 -0.01556
F24 0.00017 0.00276 -0.00564
F25 0.00014 0.00310 0.00097
F26 -0.00186 -0.00261 -0.00227
F27 -0.01331 0.00509 0.00338
F28 0.00140 0.00017 -0.00173
F29 0.00005 0.00032 0.00123
F30 0.00287 0.01403 0.00330
F31 -0.00066 0.00212 -0.00087
F32 0.00218 0.00049 0.00097
F33 -0.00452 -0.00905 0.00603
F34 0.00038 0.00212 0.00292
F35 0.00072 0.00130 -0.00293
F36 0.00007 -0.00031 -0.00111
F37 -0.00117 0.00057 -0.00146
F38 0.00018 0.01195 0.03030
F39 0.00066 0.00021 -0.00044
F40 0.00089 0.00254 -0.00727
F41 -0.05541 -0.32868 0.01782
F42 0.00051 -0.00022 -0.00004
F43 0.00066 0.00054 -0.00128
F44 0.01857 0.00354 0.00140
Ti1 0.00107 0.00458 -0.00478
Ti2 0.00197 -0.00310 -0.00110
Mn1 0.00012 -0.00264 0.00178
Mn2 -0.00016 0.00286 -0.00097
Mn3 -0.00155 -0.00238 -0.00134
Fe1 -0.00035 -0.00042 -0.01094
Fe2 -0.00001 -0.00121 0.00059
Zr1 -0.00085 -0.00139 0.00420
Zr2 0.00074 0.03351 -0.00176
Sn1 0.05210 0.21108 -0.02151
Sn2 0.00022 -0.00013 0.01058
Sn3 -0.00548 -0.00446 -0.00105

F41 moved by -0.00641 -0.01356 0.00001
F1 -0.00153 -0.00002 0.00194
F2 -0.00240 -0.00339 -0.00289
F3 -0.00027 0.00086 -0.00226
F4 0.00052 0.00035 -0.00113
F5 0.00032 0.00032 0.00207
F6 0.00005 0.00034 -0.00213
F7 0.00197 0.00021 -0.00113
F8 -0.00237 -0.01405 0.00383
F9 -0.00005 -0.00071 0.00111
F10 -0.00025 0.00054 -0.00111
F11 -0.03356 -0.02623 0.00136
F12 0.00295 -0.00924 -0.01357
F13 -0.00061 0.00114 -0.00814
F14 -0.00016 0.00470 0.00029
F15 0.00195 -0.00105 -0.00170
F16 -0.00138 0.00004 0.00249
F17 -0.00022 -0.00188 -0.00183
F18 0.00612 0.00169 0.01389
F19 -0.00210 0.00409 0.00241
F20 0.00002 0.00245 0.00008
F21 0.00129 0.00010 0.00133
F22 0.01866 -0.00862 0.00210
F23 -0.00049 -0.01016 0.02393
F24 0.00263 -0.00077 -0.00494
F25 -0.00012 -0.00386 -0.00057
F26 -0.00070 -0.00052 -0.00222
F27 0.01259 -0.00121 0.00423
F28 0.00013 0.00008 -0.00034
F29 0.00005 -0.00082 -0.00112
F30 -0.00025 -0.01714 -0.00020
F31 -0.00007 -0.00240 0.00089
F32 -0.00211 -0.00002 -0.00081
F33 0.00561 0.00318 0.00447
F34 -0.00061 0.00087 -0.00134
F35 -0.00018 0.00418 -0.00226
F36 0.00013 0.00073 0.00006
F37 0.00013 -0.00104 -0.00052
F38 -0.00077 -0.01237 -0.03050
F39 0.00039 0.00086 -0.00105
F40 -0.00232 -0.00253 0.00772
F41 0.05448 0.31301 -0.01300
F42 0.00035 -0.00031 0.00233
F43 -0.00094 -0.00052 0.00059
F44 -0.01724 -0.00303 0.00052
Ti1 -0.00125 -0.00329 0.00079
Ti2 -0.00430 0.00441 -0.00320
Mn1 -0.00220 0.00150 0.00006
Mn2 0.00085 -0.00149 -0.00215
Mn3 0.00179 0.00263 -0.00438
Fe1 0.00146 -0.00095 0.01276
Fe2 -0.00009 0.00020 0.00195
Zr1 0.00098 0.00069 -0.00332
Zr2 0.00298 -0.03601 0.00710
Sn1 -0.04428 -0.18642 0.01631
Sn2 0.00098 -0.00062 -0.01088
Sn3 0.00344 0.00143 0.00191

F41 moved by 0.00223 0.00245 0.01463
F1 -0.00151 0.00005 0.00083
F2 -0.00127 -0.00160 -0.00285
F3 -0.00041 0.00042 0.00338
F4 0.00164 0.00001 -0.00034
F5 0.00043 0.00031 -0.00267
F6 -0.00056 -0.00073 -0.00218
F7 -0.00132 0.00016 0.00066
F8 -0.00221 0.00012 0.00388
F9 -0.00019 -0.00039 0.00206
F10 -0.00026 0.00042 0.00095
F11 0.00488 0.00445 -0.00251
F12 -0.00411 0.01121 0.00368
F13 0.00509 -0.00025 0.00524
F14 -0.00001 0.00084 0.00110
F15 0.00158 -0.00036 -0.00115
F16 -0.00108 -0.00112 0.00128
F17 -0.00062 -0.00113 -0.00120
F18 0.00924 -0.01396 0.01756
F19 -0.00134 -0.00080 0.00166
F20 0.00019 0.00096 0.00012
F21 0.00126 0.00005 0.00112
F22 -0.00068 -0.00273 0.00002
F23 -0.00111 -0.00787 0.00835
F24 0.00143 0.00099 -0.00481
F25 0.00009 0.00099 0.00096
F26 -0.00171 -0.00157 -0.00153
F27 -0.00181 0.00227 0.00318
F28 0.00062 -0.00026 -0.00062
F29 -0.00003 -0.00028 -0.00112
F30 0.00145 -0.00074 0.00136
F31 -0.00048 -0.00031 0.00022
F32 0.00130 0.00040 0.00074
F33 -0.00014 -0.00381 0.00267
F34 0.00007 0.00163 0.00033
F35 -0.00030 0.00276 -0.00155
F36 0.00014 0.00042 0.00034
F37 -0.00045 -0.00036 -0.00057
F38 0.00148 0.01464 0.01478
F39 0.00061 0.00141 -0.00017
F40 -0.00076 -0.00077 -0.00249
F41 -0.02313 -0.03828 -0.04888
F42 0.00036 -0.00043 0.00321
F43 -0.00011 -0.00020 0.00012
F44 0.00431 0.00129 -0.00054
Ti1 -0.00111 0.00096 -0.00985
Ti2 -0.00127 0.00089 -0.00484
Mn1 -0.00240 -0.00072 0.00377
Mn2 0.00078 0.00067 -0.00459
Mn3 0.00034 0.00007 -0.00515
Fe1 0.00012 -0.00196 -0.00719
Fe2 0.00013 -0.00067 0.00003
Zr1 0.00013 -0.00037 -0.00168
Zr2 0.00381 -0.00020 0.01902
Sn1 0.00856 0.03227 0.00756
Sn2 0.00242 0.00299 -0.00513
Sn3 -0.00210 -0.00184 0.00330

F41 moved by -0.00223 -0.00245 -0.01463
F1 -0.00167 0.00028 0.00272
F2 -0.00087 -0.00133 -0.00372
F3 -0.00026 0.00074 -0.00406
F4 -0.00009 0.00007 -0.00163
F5 0.00038 0.00044 0.00018
F6 -0.00092 0.00089 -0.00321
F7 0.00102 -0.00001 -0.00082
F8 -0.00222 -0.00216 0.00603
F9 -0.00006 -0.00015 -0.00189
F10 -0.00018 0.00048 -0.00312
F11 -0.00421 -0.00412 0.00494
F12 0.00194 -0.01097 -0.00011
F13 -0.00458 -0.00094 -0.01380
F14 0.00003 0.00083 -0.00110
F15 0.00176 -0.00060 -0.00185
F16 0.00117 0.00047 -0.00069
F17 -0.00041 -0.00162 -0.00193
F18 -0.00930 0.01452 -0.01630
F19 -0.00140 0.00002 0.00291
F20 -0.00001 0.00088 -0.00029
F21 -0.00156 0.00050 -0.00128
F22 0.00044 -0.00216 0.00435
F23 0.00316 0.01162 0.00047
F24 0.00137 0.00100 -0.00573
F25 -0.00008 -0.00172 -0.00057
F26 -0.00081 -0.00155 -0.00297
F27 0.00074 0.00164 0.00441
F28 0.00090 0.00053 -0.00144
F29 0.00011 -0.00021 0.00120
F30 0.00121 -0.00218 0.00177
F31 -0.00026 0.00003 -0.00021
F32 -0.00122 0.00008 -0.00058
F33 0.00130 -0.00224 0.00785
F34 -0.00028 0.00134 0.00129
F35 0.00084 0.00272 -0.00365
F36 0.00005 0.00000 -0.00139
F37 -0.00060 -0.00011 -0.00141
F38 -0.00196 -0.01463 -0.01521
F39 0.00044 -0.00039 -0.00131
F40 -0.00065 0.00077 0.00277
F41 0.02699 0.03862 0.05277
F42 0.00050 -0.00010 -0.00089
F43 -0.00016 0.00021 -0.00081
F44 -0.00332 -0.00083 0.00242
Ti1 0.00092 0.00033 0.00606
Ti2 -0.00106 0.00040 0.00048
Mn1 0.00049 -0.00061 -0.00194
Mn2 -0.00008 0.00069 0.00149
Mn3 -0.00010 0.00019 -0.00061
Fe1 0.00099 0.00056 0.00902
Fe2 -0.00023 -0.00037 0.00254
Zr1 0.00001 -0.00031 0.00258
Zr2 -0.00175 0.00287 -0.01440
Sn1 -0.00527 -0.02982 -0.01181
Sn2 -0.00118 -0.00364 0.00482
Sn3 -0.00003 -0.00100 -0.00247

F42 moved by 0.01500 0.00001 0.00001
F1 -0.00163 0.00017 0.00179
F2 -0.00566 -0.00133 -0.00371
F3 -0.00029 0.00065 -0.00028
F4 0.00080 -0.00012 -0.00098
F5 0.00103 0.00031 -0.00139
F6 -0.00029 -0.00038 -0.00267
F7 0.00007 -0.00012 -0.00007
F8 -0.00214 -0.00104 0.00493
F9 0.00204 -0.00013 -0.00034
F10 -0.00017 0.00043 -0.00085
F11 0.00026 0.00011 0.00118
F12 -0.00121 0.00032 0.00194
F13 0.00038 -0.00067 -0.00415
F14 -0.00362 0.00226 -0.00060
F15 0.00970 -0.00148 0.00705
F16 0.00017 -0.00113 0.00115
F17 0.00018 -0.00121 -0.00152
F18 -0.00093 0.00048 -0.00043
F19 -0.00134 -0.00041 0.00228
F20 0.00085 0.00061 0.00017
F21 0.01625 0.00046 -0.01457
F22 -0.00008 -0.00244 0.00218
F23 0.00106 0.00185 0.00431
F24 0.00206 0.00097 -0.00493
F25 0.00159 0.00035 0.00032
F26 -0.00144 -0.00144 -0.00217
F27 -0.00048 0.00195 0.00371
F28 -0.00138 0.00109 -0.00143
F29 0.00001 -0.00030 -0.00022
F30 0.00117 -0.00144 0.00148
F31 -0.00243 -0.00403 -0.00234
F32 -0.00023 0.00059 0.00011
F33 0.00075 -0.00307 0.00518
F34 -0.00001 0.00143 0.00067
F35 0.00028 0.00280 -0.00258
F36 0.00406 0.00013 0.00101
F37 0.00713 0.00029 -0.00630
F38 -0.00026 -0.00020 -0.00049
F39 -0.00175 -0.00177 -0.00245
F40 -0.00134 -0.00001 0.00050
F41 0.00165 -0.00008 0.00183
F42 -0.05293 -0.00977 0.00832
F43 0.01996 0.00812 0.01606
F44 0.00043 0.00027 0.00090
Ti1 0.00018 0.00160 -0.00202
Ti2 -0.01211 0.00083 -0.00281
Mn1 -0.00084 -0.00077 0.00104
Mn2 0.00019 0.00023 -0.00179
Mn3 0.01912 0.00222 -0.02309
Fe1 0.00023 -0.00170 0.00103
Fe2 0.00050 0.00061 0.00145
Zr1 -0.01559 0.00125 -0.00207
Zr2 0.00181 0.00128 0.00264
Sn1 0.00172 0.00178 -0.00165
Sn2 0.01403 0.00084 0.01377
Sn3 -0.00152 -0.00130 0.00074

F42 moved by -0.01500 -0.00001 -0.00001
F1 -0.00155 0.00016 0.00175
F2 0.00351 -0.00161 -0.00282
F3 -0.00037 0.00050 -0.00041
F4 0.00077 0.00020 -0.00099
F5 -0.00022 0.00044 -0.00109
F6 -0.00119 0.00049 -0.00271
F7 -0.00037 0.00028 -0.00009
F8 -0.00228 -0.00101 0.00500
F9 -0.00227 -0.00042 0.00049
F10 -0.00026 0.00047 -0.00131
F11 0.00033 0.00016 0.00119
F12 -0.00105 0.00021 0.00171
F13 0.00036 -0.00051 -0.00410
F14 0.00362 -0.00070 0.00070
F15 -0.00622 0.00049 -0.00984
F16 -0.00005 0.00049 -0.00058
F17 -0.00121 -0.00152 -0.00161
F18 0.00050 0.00052 0.00117
F19 -0.00140 -0.00036 0.00229
F20 -0.00067 0.00126 -0.00036
F21 -0.01622 0.00010 0.01395
F22 -0.00019 -0.00242 0.00219
F23 0.00093 0.00171 0.00457
F24 0.00075 0.00102 -0.00560
F25 -0.00158 -0.00113 0.00006
F26 -0.00110 -0.00168 -0.00232
F27 -0.00057 0.00195 0.00389
F28 0.00292 -0.00075 -0.00068
F29 0.00008 -0.00019 0.00032
F30 0.00147 -0.00155 0.00165
F31 0.00167 0.00383 0.00241
F32 0.00030 -0.00012 0.00004
F33 0.00057 -0.00305 0.00534
F34 -0.00020 0.00153 0.00094
F35 0.00026 0.00269 -0.00263
F36 -0.00395 0.00031 -0.00209
F37 -0.00836 -0.00078 0.00448
F38 -0.00027 -0.00031 -0.00032
F39 0.00283 0.00273 0.00091
F40 -0.00006 0.00002 -0.00017
F41 0.00176 -0.00030 0.00198
F42 0.05313 0.00944 -0.00536
F43 -0.02071 -0.00847 -0.01726
F44 0.00056 0.00019 0.00098
Ti1 -0.00037 -0.00026 -0.00181
Ti2 0.00978 0.00047 -0.00158
Mn1 -0.00107 -0.00055 0.00078
Mn2 0.00051 0.00110 -0.00130
Mn3 -0.01831 -0.00179 0.01641
Fe1 0.00087 0.00035 0.00085
Fe2 -0.00061 -0.00169 0.00110
Zr1 0.01572 -0.00193 0.00302
Zr2 0.00055 0.00070 0.00213
Sn1 0.00203 0.00218 -0.00220
Sn2 -0.01245 -0.00144 -0.01330
Sn3 -0.00064 -0.00152 0.00010

F42 moved by 0.00641 0.01356 -0.00001
F1 -0.00168 0.00023 0.00171
F2 -0.00286 -0.00544 -0.00449
F3 -0.00038 0.00147 0.00038
F4 -0.00146 0.00063 -0.00099
F5 0.00063 0.00031 -0.00162
F6 -0.00064 0.00135 -0.00257
F7 -0.00221 0.00085 -0.00017
F8 -0.00208 -0.00096 0.00474
F9 0.00071 -0.00063 0.00030
F10 0.00001 0.00118 -0.00074
F11 0.00030 0.00000 0.00112
F12 -0.00112 0.00020 0.00182
F13 0.00033 -0.00021 -0.00321
F14 -0.00117 0.02065 -0.01555
F15 0.00385 -0.00236 0.00145
F16 -0.00095 -0.00167 0.00046
F17 -0.00016 -0.00170 -0.00135
F18 -0.00058 -0.00026 -0.00099
F19 -0.00140 -0.00017 0.00226
F20 0.00045 0.00138 -0.00002
F21 0.00804 -0.00224 -0.00675
F22 -0.00030 -0.00240 0.00212
F23 0.00121 0.00193 0.00411
F24 0.00167 0.00100 -0.00516
F25 0.00095 0.00120 0.00026
F26 0.00087 -0.00087 -0.00213
F27 -0.00053 0.00186 0.00373
F28 0.00075 0.01078 -0.00984
F29 0.00006 -0.00003 0.00029
F30 0.00117 -0.00149 0.00147
F31 -0.00213 0.00901 0.00850
F32 0.00186 0.00125 0.00001
F33 0.00077 -0.00304 0.00505
F34 -0.00008 0.00133 0.00081
F35 0.00025 0.00312 -0.00314
F36 -0.00035 -0.00064 -0.00085
F37 0.00371 -0.00089 -0.00356
F38 -0.00032 0.00008 -0.00161
F39 -0.00245 0.01116 0.01010
F40 -0.00099 -0.00070 0.00087
F41 0.00172 -0.00011 0.00171
F42 -0.03093 -0.05905 0.01002
F43 0.01876 0.00301 0.01400
F44 0.00069 0.00029 0.00081
Ti1 0.00038 -0.00553 -0.00393
Ti2 -0.00570 0.00120 -0.00267
Mn1 -0.00078 -0.00108 0.00107
Mn2 0.00014 -0.00387 -0.00153
Mn3 0.00972 0.01671 -0.02345
Fe1 0.00138 -0.00825 0.00221
Fe2 -0.00072 -0.00519 0.00030
Zr1 -0.00775 0.00365 -0.00050
Zr2 0.00168 0.00201 0.00307
Sn1 0.00149 0.00143 -0.00057
Sn2 0.00750 0.01060 0.01158
Sn3 -0.00135 -0.00115 0.00091

F42 moved by -0.00641 -0.01356 0.00001
F1 -0.00150 0.00010 0.00184
F2 0.00070 0.00252 -0.00202
F3 -0.00029 -0.00031 -0.00107
F4 0.00303 -0.00055 -0.00099
F5 0.00019 0.00044 -0.00084
F6 -0.00084 -0.00119 -0.00281
F7 0.00190 -0.00069 0.00001
F8 -0.00235 -0.00108 0.00519
F9 -0.00095 0.00008 -0.00014
F10 -0.00044 -0.00029 -0.00143
F11 0.00029 0.00027 0.00125
F12 -0.00113 0.00032 0.00182
F13 0.00041 -0.00097 -0.00503
F14 0.00112 -0.01851 0.01508
F15 -0.00053 0.00137 -0.00447
F16 0.00105 0.00103 0.00012
F17 -0.00087 -0.00106 -0.00179
F18 0.00015 0.00126 0.00173
F19 -0.00135 -0.00060 0.00232
F20 -0.00027 0.00046 -0.00015
F21 -0.00834 0.00273 0.00655
F22 0.00003 -0.00246 0.00224
F23 0.00079 0.00163 0.00477
F24 0.00113 0.00099 -0.00539
F25 -0.00094 -0.00194 0.00013
F26 -0.00342 -0.00225 -0.00237
F27 -0.00051 0.00204 0.00387
F28 0.00080 -0.01080 0.00804
F29 0.00002 -0.00046 -0.00020
F30 0.00148 -0.00149 0.00166
F31 0.00147 -0.00943 -0.00869
F32 -0.00178 -0.00076 0.00015
F33 0.00055 -0.00307 0.00547
F34 -0.00013 0.00164 0.00079
F35 0.00029 0.00235 -0.00206
F36 0.00057 0.00106 -0.00019
F37 -0.00478 0.00045 0.00160
F38 -0.00022 -0.00059 0.00079
F39 0.00339 -0.00996 -0.01134
F40 -0.00042 0.00071 -0.00054
F41 0.00170 -0.00026 0.00210
F42 0.03170 0.05773 -0.00725
F43 -0.01946 -0.00306 -0.01506
F44 0.00030 0.00016 0.00107
Ti1 -0.00056 0.00679 0.00008
Ti2 0.00338 0.00009 -0.00167
Mn1 -0.00113 -0.00024 0.00075
Mn2 0.00055 0.00527 -0.00156
Mn3 -0.00911 -0.01597 0.01689
Fe1 -0.00027 0.00681 -0.00033
Fe2 0.00062 0.00415 0.00227
Zr1 0.00788 -0.00433 0.00139
Zr2 0.00067 -0.00001 0.00170
Sn1 0.00226 0.00253 -0.00327
Sn2 -0.00605 -0.01101 -0.01108
Sn3 -0.00081 -0.00168 -0.00009

F42 moved by 0.00223 0.00245 0.01463
F1 -0.00107 -0.00008 0.00573
F2 -0.00529 -0.00448 0.02176
F3 0.00025 0.00089 -0.01139
F4 0.00134 0.00032 -0.00267
F5 0.00084 0.00084 0.00539
F6 -0.00065 0.00025 -0.00390
F7 -0.00003 0.00052 -0.00030
F8 -0.00341 -0.00062 0.00824
F9 0.00120 0.00035 -0.01318
F10 0.00013 0.00063 -0.01030
F11 0.00131 0.00068 0.00402
F12 -0.00015 0.00113 0.00829
F13 0.00025 0.00007 -0.00287
F14 -0.00101 -0.03071 0.00932
F15 0.01900 -0.00211 0.00556
F16 0.00466 -0.00184 0.00355
F17 -0.00018 0.00157 -0.00303
F18 -0.00030 0.00091 0.00859
F19 -0.00130 -0.00140 0.00363
F20 -0.00028 -0.00149 0.00047
F21 -0.02839 -0.00049 0.00961
F22 -0.00039 -0.00258 0.00343
F23 -0.00033 0.00008 0.00730
F24 0.00162 0.00124 -0.00393
F25 0.00145 0.00154 0.00057
F26 -0.00218 -0.00123 -0.00337
F27 -0.00119 0.00222 0.00605
F28 0.00016 -0.01804 -0.00182
F29 0.00026 0.00059 0.00732
F30 0.00247 -0.00131 0.00387
F31 -0.00203 0.02582 0.00889
F32 -0.00070 0.00038 0.00031
F33 -0.00033 -0.00310 0.00732
F34 -0.00131 0.00281 0.00394
F35 0.00039 0.00243 -0.00194
F36 0.00070 -0.00272 -0.00573
F37 -0.01019 -0.00076 -0.00176
F38 -0.00031 -0.00076 0.00550
F39 -0.00266 0.02669 0.00906
F40 -0.00117 0.00042 0.00847
F41 0.00183 -0.00150 0.00412
F42 -0.00073 -0.00462 -0.29070
F43 0.03371 0.01017 0.01062
F44 0.00041 -0.00029 0.00255
Ti1 -0.00002 -0.01254 0.00525
Ti2 -0.00565 -0.00002 0.00696
Mn1 -0.00250 0.00090 -0.01035
Mn2 0.00042 0.00719 0.00482
Mn3 -0.00753 -0.00548 0.11106
Fe1 -0.00091 0.00775 0.00356
Fe2 -0.00187 -0.00932 0.00222
Zr1 -0.00478 0.00596 0.00797
Zr2 -0.00029 -0.00106 -0.01863
Sn1 0.00458 0.00637 -0.01515
Sn2 0.01090 0.00179 0.08811
Sn3 0.00125 -0.00400 -0.01251

F42 moved by -0.00223 -0.00245 -0.01463
F1 -0.00210 0.00040 -0.00218
F2 0.00300 0.00146 -0.02721
F3 -0.00092 0.00026 0.01068
F4 0.00020 -0.00023 0.00068
F5 -0.00003 -0.00009 -0.00781
F6 -0.00083 -0.00010 -0.00150
F7 -0.00025 -0.00037 0.00015
F8 -0.00103 -0.00143 0.00171
F9 -0.00148 -0.00090 0.01329
F10 -0.00057 0.00027 0.00812
F11 -0.00072 -0.00040 -0.00164
F12 -0.00209 -0.00059 -0.00464
F13 0.00050 -0.00124 -0.00541
F14 0.00108 0.03272 -0.00918
F15 -0.01530 0.00108 -0.00841
F16 -0.00465 0.00122 -0.00298
F17 -0.00086 -0.00430 -0.00013
F18 -0.00013 0.00009 -0.00781
F19 -0.00144 0.00062 0.00095
F20 0.00045 0.00332 -0.00062
F21 0.02855 0.00109 -0.00975
F22 0.00013 -0.00228 0.00094
F23 0.00230 0.00346 0.00158
F24 0.00118 0.00076 -0.00665
F25 -0.00144 -0.00229 -0.00017
F26 -0.00034 -0.00189 -0.00115
F27 0.00015 0.00168 0.00156
F28 0.00137 0.01830 -0.00048
F29 -0.00017 -0.00108 -0.00717
F30 0.00019 -0.00169 -0.00073
F31 0.00140 -0.02659 -0.00895
F32 0.00077 0.00009 -0.00014
F33 0.00165 -0.00301 0.00320
F34 0.00109 0.00018 -0.00234
F35 0.00015 0.00305 -0.00328
F36 -0.00042 0.00316 0.00475
F37 0.00913 0.00029 -0.00039
F38 -0.00023 0.00024 -0.00626
F39 0.00359 -0.02518 -0.01036
F40 -0.00024 -0.00041 -0.00810
F41 0.00159 0.00113 -0.00030
F42 0.00450 0.00588 0.29394
F43 -0.03467 -0.01048 -0.01131
F44 0.00058 0.00073 -0.00065
Ti1 -0.00017 0.01381 -0.00897
Ti2 0.00327 0.00130 -0.01111
Mn1 0.00056 -0.00218 0.01212
Mn2 0.00028 -0.00586 -0.00785
Mn3 0.00600 0.00417 -0.10494
Fe1 0.00201 -0.00909 -0.00175
Fe2 0.00178 0.00831 0.00027
Zr1 0.00494 -0.00669 -0.00726
Zr2 0.00261 0.00302 0.02336
Sn1 -0.00078 -0.00235 0.01122
Sn2 -0.01076 -0.00258 -0.10240
Sn3 -0.00336 0.00114 0.01328

F43 moved by 0.01500 0.00001 0.00001
F1 -0.00149 0.00004 0.00151
F2 -0.00152 -0.00159 -0.00135
F3 -0.00026 0.00206 -0.00186
F4 0.00106 -0.00012 -0.00129
F5 0.00108 0.00020 0.00678
F6 -0.00072 0.00179 -0.00357
F7 0.00305 -0.00111 -0.00002
F8 -0.00240 -0.00071 0.00539
F9 0.00956 -0.00152 -0.01571
F10 -0.00020 -0.00154 -0.00059
F11 -0.00177 0.00043 0.00092
F12 -0.00109 0.00010 0.00040
F13 0.00035 -0.00036 -0.00466
F14 0.00039 0.00708 -0.00064
F15 0.00585 -0.00073 -0.00172
F16 -0.02453 0.00311 -0.00182
F17 -0.00017 -0.00231 -0.00247
F18 0.00085 0.00159 -0.00019
F19 -0.00140 -0.00133 0.00254
F20 0.00089 -0.01672 0.00381
F21 0.02026 0.00333 0.00056
F22 0.00024 -0.00239 0.00214
F23 0.00078 0.00180 0.00438
F24 0.00143 0.00120 -0.00745
F25 0.02361 0.02217 0.00899
F26 -0.00179 -0.00148 -0.00240
F27 0.00130 0.00200 0.00371
F28 0.00075 -0.00142 -0.00011
F29 -0.00009 -0.00162 -0.00033
F30 0.00166 -0.00289 0.00077
F31 0.02837 -0.02878 -0.00586
F32 -0.00316 -0.00023 0.00018
F33 0.00186 -0.00302 0.00529
F34 -0.00026 0.00145 0.00062
F35 0.00030 0.00254 -0.00262
F36 -0.00396 -0.01459 -0.00877
F37 -0.00351 -0.00020 -0.00189
F38 -0.00036 0.00062 0.00099
F39 0.00009 0.00279 -0.00017
F40 0.00279 0.00044 -0.01500
F41 0.00163 0.00073 0.00179
F42 0.02096 0.01148 0.03155
F43 -0.18378 0.00858 0.00382
F44 0.00018 0.00015 0.00101
Ti1 0.00030 -0.00271 0.00010
Ti2 -0.00250 0.00134 0.00993
Mn1 -0.00152 0.00125 0.00133
Mn2 -0.00004 0.00360 -0.00148
Mn3 0.00330 0.00082 -0.01463
Fe1 0.00160 -0.01524 0.00134
Fe2 0.00290 0.02047 0.00370
Zr1 0.05169 -0.01437 0.00385
Zr2 -0.00110 -0.00172 0.00978
Sn1 0.00220 0.00118 -0.00286
Sn2 0.04727 0.01541 -0.01452
Sn3 -0.00093 -0.00112 -0.00335

F43 moved by -0.01500 -0.00001 -0.00001
F1 -0.00169 0.00029 0.00203
F2 -0.00063 -0.00134 -0.00522
F3 -0.00038 -0.00089 0.00119
F4 0.00051 0.00020 -0.00068
F5 -0.00025 0.00053 -0.00937
F6 -0.00075 -0.00167 -0.00181
F7 -0.00332 0.00123 -0.00014
F8 -0.00202 -0.00134 0.00453
F9 -0.01008 0.00101 0.01629
F10 -0.00025 0.00245 -0.00154
F11 0.00237 -0.00016 0.00146
F12 -0.00117 0.00043 0.00325
F13 0.00040 -0.00082 -0.00359
F14 -0.00038 -0.00539 0.00063
F15 -0.00252 -0.00024 -0.00127
F16 0.02474 -0.00438 0.00286
F17 -0.00086 -0.00043 -0.00066
F18 -0.00131 -0.00059 0.00094
F19 -0.00134 0.00056 0.00204
F20 -0.00073 0.01898 -0.00407
F21 -0.02077 -0.00280 -0.00074
F22 -0.00050 -0.00247 0.00222
F23 0.00121 0.00176 0.00450
F24 0.00137 0.00079 -0.00308
F25 -0.02439 -0.02364 -0.00900
F26 -0.00075 -0.00164 -0.00210
F27 -0.00236 0.00190 0.00388
F28 0.00076 0.00169 -0.00197
F29 0.00016 0.00114 0.00039
F30 0.00099 -0.00009 0.00237
F31 -0.02814 0.02767 0.00568
F32 0.00322 0.00085 0.00002
F33 -0.00055 -0.00309 0.00523
F34 0.00005 0.00152 0.00098
F35 0.00024 0.00294 -0.00259
F36 0.00448 0.01511 0.00790
F37 0.00253 -0.00029 -0.00013
F38 -0.00017 -0.00114 -0.00181
F39 0.00095 -0.00175 -0.00131
F40 -0.00431 -0.00050 0.01525
F41 0.00179 -0.00111 0.00202
F42 -0.01969 -0.01164 -0.02852
F43 0.18216 -0.01450 -0.00103
F44 0.00081 0.00030 0.00087
Ti1 -0.00051 0.00399 -0.00393
Ti2 0.00005 -0.00004 -0.01441
Mn1 -0.00040 -0.00257 0.00050
Mn2 0.00076 -0.00227 -0.00161
Mn3 -0.00297 -0.00050 0.00888
Fe1 -0.00065 0.01391 0.00050
Fe2 -0.00284 -0.02159 -0.00117
Zr1 -0.05705 0.01700 -0.00427
Zr2 0.00350 0.00370 -0.00506
Sn1 0.00155 0.00279 -0.00099
Sn2 -0.03964 -0.01223 0.01131
Sn3 -0.00125 -0.00171 0.00421

F43 moved by 0.00641 0.01356 -0.00001
F1 -0.00155 0.00014 0.00176
F2 -0.00137 -0.00163 -0.00222
F3 0.00046 0.00238 -0.00221
F4 0.00110 0.00028 -0.00115
F5 -0.00012 -0.00067 -0.00022
F6 -0.00054 0.00034 -0.00321
F7 0.00127 0.00144 0.00006
F8 -0.00222 -0.00135 0.00525
F9 0.00406 -0.00368 -0.00360
F10 -0.00094 0.00104 -0.00174
F11 -0.00033 -0.00006 0.00068
F12 -0.00104 0.00029 0.00116
F13 0.00041 -0.00042 -0.00483
F14 0.00129 0.00766 -0.00007
F15 0.00354 -0.00077 -0.00135
F16 -0.01195 0.03209 -0.03312
F17 -0.00054 -0.00175 -0.00150
F18 0.00083 0.00036 -0.00111
F19 -0.00156 -0.00011 0.00211
F20 -0.00066 -0.00158 0.00104
F21 0.00139 -0.00029 -0.00011
F22 -0.00001 -0.00234 0.00219
F23 0.00091 0.00178 0.00425
F24 0.00145 0.00096 -0.00610
F25 0.02273 0.01131 0.00780
F26 -0.00128 -0.00124 -0.00262
F27 0.00001 0.00168 0.00375
F28 0.00024 -0.00106 -0.00143
F29 -0.00025 -0.00027 0.00096
F30 0.00143 -0.00212 0.00129
F31 -0.00304 -0.00738 0.00040
F32 -0.00090 0.00816 0.00245
F33 0.00107 -0.00304 0.00501
F34 -0.00020 0.00147 0.00062
F35 0.00024 0.00275 -0.00293
F36 -0.01121 0.00907 0.00201
F37 -0.00129 -0.00089 -0.00147
F38 0.00006 0.00075 0.00117
F39 0.00042 0.00239 -0.00032
F40 -0.00074 -0.00258 -0.00312
F41 0.00185 0.00065 0.00157
F42 0.01683 0.00419 0.02278
F43 -0.06990 -0.13380 0.04350
F44 0.00033 0.00029 0.00108
Ti1 -0.00099 -0.00235 0.00080
Ti2 -0.00252 0.00267 0.00207
Mn1 -0.00085 -0.00080 0.00052
Mn2 0.00096 0.00027 -0.00038
Mn3 0.00282 0.00254 -0.00949
Fe1 -0.00396 -0.01591 0.00061
Fe2 0.00594 -0.00188 0.00068
Zr1 -0.01019 0.04272 -0.01131
Zr2 -0.00018 0.00144 0.00615
Sn1 0.00168 0.00095 -0.00268
Sn2 0.05753 0.04640 -0.02596
Sn3 -0.00054 -0.00055 0.00037

F43 moved by -0.00641 -0.01356 0.00001
F1 -0.00163 0.00018 0.00178
F2 -0.00078 -0.00130 -0.00434
F3 -0.00115 -0.00124 0.00155
F4 0.00046 -0.00020 -0.00082
F5 0.00093 0.00142 -0.00217
F6 -0.00094 -0.00018 -0.00218
F7 -0.00161 -0.00129 -0.00022
F8 -0.00220 -0.00068 0.00468
F9 -0.00429 0.00319 0.00368
F10 0.00052 -0.00016 -0.00042
F11 0.00091 0.00033 0.00169
F12 -0.00121 0.00024 0.00249
F13 0.00033 -0.00076 -0.00341
F14 -0.00127 -0.00595 0.00006
F15 -0.00017 -0.00020 -0.00166
F16 0.01155 -0.03196 0.03259
F17 -0.00048 -0.00101 -0.00164
F18 -0.00125 0.00063 0.00186
F19 -0.00119 -0.00066 0.00247
F20 0.00084 0.00328 -0.00117
F21 -0.00154 0.00088 -0.00005
F22 -0.00027 -0.00251 0.00217
F23 0.00108 0.00177 0.00463
F24 0.00135 0.00104 -0.00446
F25 -0.02342 -0.01221 -0.00771
F26 -0.00125 -0.00189 -0.00188
F27 -0.00106 0.00222 0.00385
F28 0.00129 0.00133 -0.00063
F29 0.00034 -0.00022 -0.00086
F30 0.00122 -0.00086 0.00184
F31 0.00217 0.00718 -0.00036
F32 0.00101 -0.00797 -0.00241
F33 0.00025 -0.00308 0.00551
F34 -0.00002 0.00150 0.00099
F35 0.00029 0.00272 -0.00228
F36 0.01115 -0.00854 -0.00301
F37 0.00024 0.00043 -0.00053
F38 -0.00060 -0.00127 -0.00200
F39 0.00062 -0.00136 -0.00117
F40 -0.00074 0.00254 0.00349
F41 0.00157 -0.00103 0.00224
F42 -0.01550 -0.00466 -0.01989
F43 0.06548 0.13162 -0.04107
F44 0.00066 0.00016 0.00081
Ti1 0.00082 0.00364 -0.00468
Ti2 0.00017 -0.00139 -0.00635
Mn1 -0.00107 -0.00051 0.00130
Mn2 -0.00027 0.00112 -0.00272
Mn3 -0.00254 -0.00228 0.00368
Fe1 0.00514 0.01457 0.00127
Fe2 -0.00610 0.00088 0.00189
Zr1 0.01032 -0.04387 0.01219
Zr2 0.00253 0.00057 -0.00139
Sn1 0.00208 0.00301 -0.00116
Sn2 -0.05119 -0.04500 0.02335
Sn3 -0.00161 -0.00227 0.00043

F43 moved by 0.00223 0.00245 0.01463
F1 -0.00160 0.00020 0.00272
F2 -0.00115 -0.00146 -0.00131
F3 -0.00060 0.00044 -0.00241
F4 0.00112 0.00005 -0.00098
F5 0.00143 0.00012 -0.00015
F6 -0.00094 -0.00067 -0.00246
F7 0.00041 0.00021 -0.00078
F8 -0.00218 -0.00055 0.00566
F9 -0.00404 0.00123 -0.00144
F10 -0.00010 0.00048 -0.00265
F11 0.00089 0.00008 0.00220
F12 -0.00105 0.00052 0.00413
F13 0.00030 -0.00063 -0.00298
F14 -0.00042 0.00176 -0.00171
F15 0.00199 -0.00051 -0.00075
F16 -0.00139 -0.03140 0.01247
F17 -0.00065 -0.00050 -0.00139
F18 -0.00114 -0.00006 0.00066
F19 -0.00130 -0.00081 0.00269
F20 0.00022 -0.00099 -0.00024
F21 0.00312 0.00081 -0.00098
F22 -0.00022 -0.00248 0.00252
F23 0.00097 0.00163 0.00546
F24 0.00134 0.00102 -0.00342
F25 0.01231 0.00751 -0.00042
F26 -0.00171 -0.00168 -0.00213
F27 -0.00097 0.00203 0.00447
F28 0.00136 -0.00173 -0.00017
F29 0.00002 -0.00004 0.00051
F30 0.00130 -0.00068 0.00234
F31 -0.00140 -0.00020 -0.00423
F32 -0.00023 0.00307 -0.00051
F33 0.00031 -0.00326 0.00583
F34 -0.00012 0.00165 0.00194
F35 0.00033 0.00272 -0.00181
F36 -0.00874 0.00952 -0.00406
F37 -0.00269 0.00065 0.00179
F38 -0.00033 -0.00022 -0.00009
F39 0.00047 0.00225 -0.00022
F40 -0.00826 -0.00100 0.01115
F41 0.00165 -0.00094 0.00248
F42 0.02136 0.00952 0.01441
F43 -0.02336 0.02102 -0.07568
F44 0.00045 0.00023 0.00126
Ti1 0.00020 0.00016 -0.00294
Ti2 0.00206 0.00001 -0.00638
Mn1 -0.00087 -0.00095 -0.00134
Mn2 0.00010 0.00198 -0.00242
Mn3 -0.00097 -0.00036 -0.01150
Fe1 0.00100 -0.00388 0.00497
Fe2 0.00008 0.00023 0.00516
Zr1 0.01902 -0.01018 0.02767
Zr2 0.00278 0.00224 -0.00510
Sn1 0.00199 0.00233 -0.00484
Sn2 -0.01056 -0.00908 0.02848
Sn3 -0.00164 -0.00147 -0.00361

F43 moved by -0.00223 -0.00245 -0.01463
F1 -0.00157 0.00012 0.00084
F2 -0.00099 -0.00147 -0.00526
F3 -0.00008 0.00071 0.00171
F4 0.00045 0.00003 -0.00099
F5 -0.00062 0.00064 -0.00230
F6 -0.00054 0.00081 -0.00293
F7 -0.00072 -0.00005 0.00062
F8 -0.00224 -0.00149 0.00427
F9 0.00374 -0.00175 0.00155
F10 -0.00033 0.00041 0.00046
F11 -0.00030 0.00019 0.00018
F12 -0.00120 0.00001 -0.00049
F13 0.00044 -0.00055 -0.00527
F14 0.00044 -0.00011 0.00170
F15 0.00136 -0.00046 -0.00225
F16 0.00158 0.03134 -0.01186
F17 -0.00038 -0.00224 -0.00175
F18 0.00072 0.00107 0.00011
F19 -0.00145 0.00004 0.00189
F20 -0.00004 0.00277 0.00008
F21 -0.00336 -0.00025 0.00080
F22 -0.00005 -0.00238 0.00185
F23 0.00102 0.00192 0.00342
F24 0.00146 0.00097 -0.00713
F25 -0.01250 -0.00835 0.00087
F26 -0.00084 -0.00145 -0.00237
F27 -0.00007 0.00187 0.00313
F28 0.00018 0.00198 -0.00188
F29 0.00006 -0.00045 -0.00039
F30 0.00135 -0.00231 0.00079
F31 0.00053 0.00004 0.00427
F32 0.00031 -0.00265 0.00067
F33 0.00101 -0.00285 0.00470
F34 -0.00009 0.00132 -0.00033
F35 0.00021 0.00276 -0.00340
F36 0.00887 -0.00901 0.00293
F37 0.00161 -0.00108 -0.00367
F38 -0.00021 -0.00029 -0.00071
F39 0.00057 -0.00120 -0.00127
F40 0.00708 0.00102 -0.01114
F41 0.00176 0.00057 0.00134
F42 -0.01988 -0.00975 -0.01190
F43 0.02262 -0.02163 0.07411
F44 0.00054 0.00023 0.00063
Ti1 -0.00038 0.00114 -0.00089
Ti2 -0.00433 0.00127 0.00203
Mn1 -0.00105 -0.00036 0.00314
Mn2 0.00059 -0.00059 -0.00066
Mn3 0.00117 0.00059 0.00570
Fe1 0.00012 0.00250 -0.00308
Fe2 -0.00020 -0.00129 -0.00259
Zr1 -0.01873 0.00937 -0.02630
Zr2 -0.00043 -0.00028 0.00988
Sn1 0.00177 0.00165 0.00097
Sn2 0.01157 0.00826 -0.02839
Sn3 -0.00051 -0.00137 0.00441

F44 moved by 0.01500 0.00001 0.00001
F1 0.00494 0.00154 -0.00558
F2 -0.00232 -0.00179 -0.00269
F3 -0.00014 0.00061 -0.00219
F4 0.00140 -0.00017 -0.00124
F5 0.00056 -0.00145 -0.00116
F6 0.00052 -0.00018 -0.00275
F7 0.00434 -0.00005 -0.00040
F8 0.00749 -0.02321 0.00606
F9 0.00000 -0.00042 -0.00048
F10 -0.00041 0.00036 -0.00004
F11 0.00075 -0.00010 0.00119
F12 -0.00121 0.00252 0.00243
F13 0.00165 -0.00085 -0.00502
F14 -0.00003 0.00219 -0.00083
F15 0.00190 -0.00016 -0.00192
F16 0.00072 -0.00005 0.00021
F17 -0.00043 -0.00142 -0.00163
F18 -0.00012 0.00269 -0.00038
F19 0.00672 -0.01548 0.00176
F20 0.00000 -0.00101 0.00098
F21 -0.00047 0.00034 -0.00026
F22 0.05134 -0.00115 0.00080
F23 0.01155 0.00048 0.01697
F24 0.00260 0.00121 -0.00646
F25 -0.00002 -0.00251 -0.00079
F26 -0.00111 -0.00110 -0.00199
F27 0.00273 0.00339 0.00360
F28 -0.00001 0.00049 -0.00102
F29 0.01176 0.00387 0.01554
F30 0.00722 0.01873 0.00071
F31 -0.00033 0.00124 0.00065
F32 -0.00404 0.00006 -0.00041
F33 -0.00479 -0.00099 0.00555
F34 -0.00007 -0.00004 0.00151
F35 -0.00148 0.00218 -0.00264
F36 0.00027 0.00005 -0.00057
F37 0.00020 -0.00060 -0.00085
F38 0.01750 -0.00305 -0.02428
F39 0.00057 0.00040 -0.00085
F40 -0.00071 0.00172 0.00130
F41 0.01003 0.01544 0.00187
F42 0.00037 -0.00002 0.00105
F43 -0.00045 -0.00003 -0.00033
F44 -0.29485 -0.01298 0.00740
Ti1 -0.00312 0.00060 -0.00018
Ti2 -0.00414 0.00105 -0.00056
Mn1 0.10800 0.01381 -0.01822
Mn2 0.00167 0.00052 -0.00130
Mn3 0.00157 0.00003 -0.00325
Fe1 0.00094 0.00048 0.01267
Fe2 0.00117 -0.00007 -0.00762
Zr1 -0.00031 0.00228 0.00053
Zr2 0.00212 -0.01977 -0.00076
Sn1 0.05931 -0.00304 0.01415
Sn2 0.00034 -0.00375 0.00042
Sn3 -0.00168 0.01710 0.00113

F44 moved by -0.01500 -0.00001 -0.00001
F1 -0.00833 -0.00129 0.00872
F2 0.00017 -0.00116 -0.00384
F3 -0.00053 0.00055 0.00151
F4 0.00013 0.00025 -0.00073
F5 0.00024 0.00219 -0.00128
F6 -0.00198 0.00033 -0.00265
F7 -0.00463 0.00020 0.00026
F8 -0.01186 0.02149 0.00387
F9 -0.00024 -0.00012 0.00063
F10 -0.00003 0.00053 -0.00206
F11 -0.00013 0.00033 0.00118
F12 -0.00102 -0.00197 0.00116
F13 -0.00090 -0.00034 -0.00328
F14 0.00005 -0.00053 0.00084
F15 0.00142 -0.00080 -0.00109
F16 -0.00061 -0.00061 0.00039
F17 -0.00060 -0.00129 -0.00150
F18 -0.00028 -0.00166 0.00112
F19 -0.00925 0.01418 0.00282
F20 0.00016 0.00284 -0.00115
F21 0.00015 0.00022 0.00009
F22 -0.05034 -0.00361 0.00351
F23 -0.00953 0.00307 -0.00847
F24 0.00020 0.00080 -0.00413
F25 0.00004 0.00177 0.00118
F26 -0.00139 -0.00202 -0.00251
F27 -0.00375 0.00057 0.00397
F28 0.00153 -0.00025 -0.00104
F29 -0.01148 -0.00423 -0.01486
F30 -0.00480 -0.02130 0.00242
F31 -0.00041 -0.00150 -0.00062
F32 0.00410 0.00041 0.00052
F33 0.00609 -0.00477 0.00501
F34 -0.00016 0.00300 0.00008
F35 0.00202 0.00333 -0.00247
F36 -0.00008 0.00037 -0.00047
F37 -0.00121 0.00013 -0.00113
F38 -0.01834 0.00261 0.02419
F39 0.00048 0.00062 -0.00064
F40 -0.00070 -0.00171 -0.00097
F41 -0.00676 -0.01623 0.00191
F42 0.00049 -0.00051 0.00128
F43 0.00018 0.00004 -0.00036
F44 0.29307 0.00895 -0.00075
Ti1 0.00291 0.00072 -0.00359
Ti2 0.00179 0.00019 -0.00373
Mn1 -0.09442 -0.01288 0.01762
Mn2 -0.00097 0.00085 -0.00192
Mn3 -0.00132 0.00024 -0.00254
Fe1 0.00006 -0.00188 -0.01086
Fe2 -0.00115 -0.00093 0.01004
Zr1 0.00046 -0.00296 0.00035
Zr2 0.00005 0.02166 0.00552
Sn1 -0.06919 0.00878 -0.02069
Sn2 0.00087 0.00307 -0.00073
Sn3 -0.00028 -0.01985 -0.00026

F44 moved by 0.00641 0.01356 -0.00001
F1 0.00061 -0.00102 -0.00084
F2 -0.00158 -0.00138 -0.00411
F3 -0.00026 0.00055 -0.00106
F4 0.00096 -0.00007 -0.00107
F5 0.00015 0.00017 -0.00128
F6 -0.00022 -0.00019 -0.00275
F7 0.00180 -0.00003 -0.00013
F8 -0.00547 -0.00204 0.00456
F9 -0.00007 -0.00030 -0.00034
F10 -0.00028 0.00037 -0.00020
F11 0.00115 0.00096 0.00121
F12 -0.00082 0.00195 0.00231
F13 0.00091 -0.00075 -0.00422
F14 0.00005 0.00123 -0.00048
F15 0.00188 -0.00032 -0.00174
F16 0.00040 -0.00006 0.00015
F17 -0.00048 -0.00101 -0.00161
F18 0.00040 0.00229 -0.00069
F19 -0.00573 -0.00631 0.00275
F20 -0.00012 -0.00001 0.00014
F21 -0.00038 0.00040 -0.00030
F22 0.02306 -0.00479 0.00162
F23 0.00540 -0.00035 0.00967
F24 0.00191 0.00116 -0.00612
F25 -0.00004 -0.00122 -0.00013
F26 -0.00111 -0.00141 -0.00213
F27 0.00065 0.00475 0.00339
F28 0.00045 -0.00032 -0.00108
F29 0.00784 0.00029 0.00830
F30 0.01980 0.02052 -0.00261
F31 -0.00033 0.00046 0.00033
F32 -0.00171 -0.00008 0.00007
F33 -0.00239 0.01788 0.00813
F34 -0.00058 0.00158 0.00132
F35 -0.00054 0.00256 -0.00157
F36 0.00013 0.00017 -0.00061
F37 -0.00029 -0.00037 -0.00097
F38 0.00715 -0.00345 -0.01039
F39 0.00053 0.00080 -0.00080
F40 -0.00033 0.00148 0.00094
F41 0.00821 0.00835 0.00210
F42 0.00044 -0.00011 0.00062
F43 -0.00034 0.00009 -0.00035
F44 -0.13702 -0.06682 0.01079
Ti1 -0.00133 0.00067 -0.00148
Ti2 -0.00244 0.00053 -0.00098
Mn1 0.06402 0.03201 -0.01165
Mn2 0.00080 0.00088 -0.00239
Mn3 0.00068 0.00013 -0.00188
Fe1 0.00074 0.00027 0.00574
Fe2 0.00057 0.00040 -0.00310
Zr1 0.00015 0.00017 0.00079
Zr2 -0.00190 -0.01561 0.00101
Sn1 0.01184 0.00853 0.00108
Sn2 0.00004 -0.00264 0.00076
Sn3 0.00303 -0.00100 0.00110

F44 moved by -0.00641 -0.01356 0.00001
F1 -0.00394 0.00127 0.00430
F2 -0.00057 -0.00156 -0.00246
F3 -0.00041 0.00061 0.00037
F4 0.00060 0.00015 -0.00090
F5 0.00067 0.00057 -0.00117
F6 -0.00125 0.00033 -0.00264
F7 -0.00208 0.00019 -0.00003
F8 0.00108 -0.00010 0.00537
F9 -0.00018 -0.00024 0.00050
F10 -0.00016 0.00052 -0.00195
F11 -0.00060 -0.00071 0.00115
F12 -0.00143 -0.00141 0.00129
F13 -0.00017 -0.00043 -0.00405
F14 -0.00003 0.00045 0.00048
F15 0.00146 -0.00065 -0.00126
F16 -0.00030 -0.00058 0.00044
F17 -0.00055 -0.00174 -0.00153
F18 -0.00082 -0.00130 0.00145
F19 0.00286 0.00544 0.00185
F20 0.00029 0.00185 -0.00031
F21 0.00007 0.00016 0.00014
F22 -0.02290 -0.00012 0.00272
F23 -0.00336 0.00394 -0.00083
F24 0.00090 0.00083 -0.00445
F25 0.00006 0.00046 0.00052
F26 -0.00142 -0.00171 -0.00237
F27 -0.00165 -0.00087 0.00422
F28 0.00107 0.00058 -0.00098
F29 -0.00764 -0.00081 -0.00799
F30 -0.01636 -0.02251 0.00547
F31 -0.00041 -0.00074 -0.00032
F32 0.00177 0.00056 0.00007
F33 0.00382 -0.02484 0.00223
F34 0.00037 0.00138 0.00027
F35 0.00108 0.00292 -0.00362
F36 0.00006 0.00025 -0.00043
F37 -0.00074 -0.00010 -0.00100
F38 -0.00767 0.00302 0.00965
F39 0.00052 0.00023 -0.00069
F40 -0.00109 -0.00148 -0.00059
F41 -0.00500 -0.00890 0.00169
F42 0.00042 -0.00042 0.00170
F43 0.00006 -0.00007 -0.00034
F44 0.13363 0.06733 -0.00797
Ti1 0.00113 0.00062 -0.00235
Ti2 0.00010 0.00076 -0.00335
Mn1 -0.06195 -0.03338 0.01292
Mn2 -0.00009 0.00048 -0.00073
Mn3 -0.00043 0.00013 -0.00389
Fe1 0.00034 -0.00167 -0.00385
Fe2 -0.00064 -0.00142 0.00561
Zr1 -0.00001 -0.00084 0.00009
Zr2 0.00426 0.01754 0.00373
Sn1 -0.00872 -0.00430 -0.00495
Sn2 0.00118 0.00196 -0.00110
Sn3 -0.00523 -0.00175 -0.00028

F44 moved by 0.00223 0.00245 0.01463
F1 -0.01453 -0.00131 0.00490
F2 -0.00142 -0.00211 -0.00206
F3 -0.00041 0.00053 0.00128
F4 0.00073 0.00006 -0.00071
F5 0.00034 0.00006 -0.00199
F6 -0.00038 0.00011 -0.00220
F7 0.00034 0.00002 0.00053
F8 -0.00180 -0.00373 0.00287
F9 -0.00019 -0.00035 0.00129
F10 -0.00018 0.00039 0.00117
F11 0.00047 0.00023 0.00087
F12 -0.00110 0.00073 0.00113
F13 0.00063 -0.00035 -0.00372
F14 -0.00009 0.00035 0.00027
F15 0.00156 -0.00051 -0.00135
F16 0.00001 -0.00039 0.00035
F17 -0.00050 -0.00135 -0.00135
F18 -0.00045 0.00020 -0.00038
F19 -0.00043 -0.00265 0.00070
F20 0.00040 -0.00002 0.00061
F21 -0.00018 0.00024 0.00010
F22 0.00803 -0.00262 -0.00181
F23 0.00802 0.00089 0.00889
F24 0.00174 0.00073 -0.00505
F25 -0.00008 0.00007 0.00042
F26 -0.00092 -0.00132 -0.00184
F27 -0.00002 0.00266 0.00324
F28 0.00054 0.00013 -0.00058
F29 0.01400 0.00265 0.00511
F30 0.00158 0.00029 -0.00132
F31 -0.00033 0.00051 0.00041
F32 -0.00045 0.00036 0.00179
F33 -0.00039 0.00398 0.00399
F34 -0.00019 0.00135 0.00058
F35 -0.00030 0.00320 -0.00066
F36 0.00025 0.00023 0.00002
F37 -0.00022 -0.00044 -0.00065
F38 -0.00679 -0.00004 0.00014
F39 0.00054 0.00048 -0.00052
F40 -0.00049 0.00067 -0.00024
F41 0.00339 0.00300 0.00039
F42 0.00039 -0.00034 0.00268
F43 -0.00013 0.00013 -0.00007
F44 -0.04053 -0.00440 -0.04833
Ti1 -0.00090 0.00005 -0.00411
Ti2 -0.00195 0.00130 -0.00387
Mn1 -0.00511 0.00104 0.03208
Mn2 0.00055 0.00027 -0.00461
Mn3 0.00064 0.00067 -0.00528
Fe1 0.00181 -0.00076 -0.00144
Fe2 -0.00118 -0.00060 -0.00425
Zr1 -0.00012 0.00038 -0.00103
Zr2 0.00063 -0.00308 0.00548
Sn1 0.03483 -0.00187 0.01676
Sn2 0.00063 -0.00068 -0.00138
Sn3 -0.00032 0.00090 0.00262

F44 moved by -0.00223 -0.00245 -0.01463
F1 0.01161 0.00164 -0.00162
F2 -0.00072 -0.00081 -0.00453
F3 -0.00026 0.00063 -0.00196
F4 0.00084 0.00002 -0.00126
F5 0.00047 0.00068 -0.00048
F6 -0.00110 0.00004 -0.00318
F7 -0.00063 0.00013 -0.00070
F8 -0.00258 0.00167 0.00707
F9 -0.00006 -0.00020 -0.00113
F10 -0.00025 0.00050 -0.00334
F11 0.00012 0.00004 0.00150
F12 -0.00115 -0.00020 0.00251
F13 0.00011 -0.00083 -0.00453
F14 0.00011 0.00132 -0.00027
F15 0.00179 -0.00046 -0.00165
F16 0.00009 -0.00025 0.00023
F17 -0.00053 -0.00141 -0.00178
F18 0.00002 0.00079 0.00112
F19 -0.00236 0.00187 0.00387
F20 -0.00022 0.00186 -0.00078
F21 -0.00014 0.00032 -0.00027
F22 -0.00826 -0.00222 0.00614
F23 -0.00620 0.00268 -0.00014
F24 0.00106 0.00127 -0.00550
F25 0.00009 -0.00082 -0.00003
F26 -0.00163 -0.00180 -0.00266
F27 -0.00103 0.00124 0.00435
F28 0.00098 0.00014 -0.00148
F29 -0.01346 -0.00303 -0.00478
F30 0.00094 -0.00335 0.00446
F31 -0.00041 -0.00078 -0.00041
F32 0.00051 0.00012 -0.00159
F33 0.00172 -0.01009 0.00659
F34 -0.00002 0.00161 0.00104
F35 0.00084 0.00226 -0.00460
F36 -0.00006 0.00019 -0.00107
F37 -0.00082 -0.00002 -0.00133
F38 0.00615 -0.00047 -0.00090
F39 0.00051 0.00055 -0.00097
F40 -0.00092 -0.00066 0.00056
F41 0.00000 -0.00342 0.00343
F42 0.00047 -0.00019 -0.00037
F43 -0.00015 -0.00012 -0.00063
F44 0.04251 0.00496 0.04911
Ti1 0.00072 0.00124 0.00026
Ti2 -0.00037 -0.00001 -0.00048
Mn1 0.00208 -0.00256 -0.02965
Mn2 0.00015 0.00109 0.00153
Mn3 -0.00041 -0.00042 -0.00046
Fe1 -0.00069 -0.00063 0.00332
Fe2 0.00107 -0.00044 0.00677
Zr1 0.00026 -0.00104 0.00193
Zr2 0.00170 0.00508 -0.00068
Sn1 -0.03131 0.00593 -0.02001
Sn2 0.00059 0.00000 0.00107
Sn3 -0.00182 -0.00372 -0.00179

Ti1 moved by 0.01500 0.00001 0.00001
F1 -0.00149 0.00087 0.00705
F2 -0.00106 -0.00184 -0.00305
F3 0.01827 0.00226 -0.00295
F4 0.13566 0.00000 0.03717
F5 0.00034 0.00017 -0.00143
F6 0.01604 -0.00125 -0.00315
F7 0.00163 0.00035 -0.00185
F8 -0.00197 -0.00481 0.00465
F9 0.00016 -0.00012 0.00007
F10 -0.01246 -0.00020 0.00144
F11 0.00348 -0.00012 0.00175
F12 -0.00215 0.00293 -0.00674
F13 0.02174 -0.00027 -0.02125
F14 0.00120 0.00242 0.00075
F15 0.00079 0.00162 -0.00146
F16 0.00110 -0.00060 0.00005
F17 -0.00968 0.00009 -0.00163
F18 -0.00057 0.00038 -0.00044
F19 -0.00158 0.00010 0.00312
F20 -0.00071 0.00149 -0.00016
F21 -0.00099 0.00070 -0.00007
F22 0.00327 -0.00233 0.00204
F23 0.00074 -0.00102 -0.00249
F24 0.00139 0.00098 -0.00485
F25 0.00057 -0.00240 0.00061
F26 0.18099 -0.00719 -0.00635
F27 -0.00215 0.00197 0.00408
F28 -0.01287 0.00022 -0.00038
F29 -0.00005 0.00016 0.00262
F30 0.00122 0.00114 0.00177
F31 -0.00125 0.00034 -0.00047
F32 -0.00144 0.00017 0.00113
F33 -0.00239 -0.00282 0.00556
F34 -0.00090 -0.00035 0.00711
F35 -0.01496 0.00265 -0.00206
F36 -0.00267 -0.00386 -0.00447
F37 0.00019 -0.00174 -0.00111
F38 0.00002 -0.00043 -0.00009
F39 0.02073 0.00241 -0.00054
F40 -0.00045 0.00053 -0.00063
F41 0.00220 0.00088 0.00062
F42 0.00071 0.00010 0.00108
F43 0.00027 -0.00119 0.00009
F44 -0.00253 0.00029 0.00056
Ti1 -0.49360 0.00782 -0.00249
Ti2 -0.00152 -0.00348 -0.00284
Mn1 -0.00080 -0.00406 -0.00679
Mn2 0.15274 0.00211 -0.00958
Mn3 -0.00052 -0.00004 -0.00313
Fe1 -0.00681 -0.00064 -0.00560
Fe2 0.00655 -0.00049 0.00076
Zr1 0.00190 0.00353 0.00361
Zr2 0.00188 -0.00193 0.01127
Sn1 0.00141 0.00496 0.00612
Sn2 0.00019 -0.00189 0.00019
Sn3 0.00020 0.00138 -0.00741

Ti1 moved by -0.01500 -0.00001 -0.00001
F1 -0.00173 -0.00053 -0.00355
F2 -0.00108 -0.00114 -0.00350
F3 -0.01922 -0.00141 0.00376
F4 -0.15343 0.00016 -0.04429
F5 0.00047 0.00058 -0.00100
F6 -0.01743 0.00009 -0.00247
F7 -0.00195 -0.00020 0.00171
F8 -0.00246 0.00275 0.00527
F9 -0.00041 -0.00038 -0.00001
F10 0.01197 0.00108 -0.00348
F11 -0.00288 0.00037 0.00066
F12 -0.00007 -0.00238 0.01030
F13 -0.02061 -0.00085 0.00990
F14 -0.00118 -0.00073 -0.00076
F15 0.00255 -0.00256 -0.00156
F16 -0.00100 -0.00004 0.00054
F17 0.00863 -0.00273 -0.00154
F18 0.00015 0.00061 0.00120
F19 -0.00119 -0.00086 0.00148
F20 0.00089 0.00038 0.00001
F21 0.00068 -0.00014 -0.00010
F22 -0.00353 -0.00251 0.00234
F23 0.00129 0.00453 0.01124
F24 0.00142 0.00106 -0.00567
F25 -0.00055 0.00163 -0.00021
F26 -0.16123 0.00346 0.00071
F27 0.00110 0.00194 0.00353
F28 0.01438 0.00008 -0.00170
F29 0.00014 -0.00065 -0.00247
F30 0.00143 -0.00411 0.00137
F31 0.00052 -0.00066 0.00050
F32 0.00153 0.00030 -0.00095
F33 0.00371 -0.00329 0.00495
F34 0.00063 0.00331 -0.00559
F35 0.01551 0.00281 -0.00315
F36 0.00287 0.00434 0.00346
F37 -0.00122 0.00129 -0.00089
F38 -0.00056 -0.00007 -0.00069
F39 -0.01955 0.00063 -0.00090
F40 -0.00096 -0.00053 0.00097
F41 0.00125 -0.00124 0.00321
F42 0.00016 -0.00066 0.00115
F43 -0.00055 0.00120 -0.00078
F44 0.00350 0.00016 0.00132
Ti1 0.49013 -0.00632 0.00713
Ti2 -0.00078 0.00416 -0.00141
Mn1 -0.00104 0.00269 0.00855
Mn2 -0.15192 -0.00081 0.00631
Mn3 0.00074 0.00072 -0.00259
Fe1 0.00791 -0.00079 0.00743
Fe2 -0.00664 -0.00053 0.00160
Zr1 -0.00179 -0.00427 -0.00273
Zr2 0.00039 0.00394 -0.00650
Sn1 0.00225 -0.00104 -0.00997
Sn2 0.00103 0.00126 -0.00049
Sn3 -0.00224 -0.00416 0.00818

Ti1 moved by 0.00641 0.01356 -0.00001
F1 -0.00077 0.00054 -0.00096
F2 -0.00142 -0.00880 0.00297
F3 0.00941 0.01722 -0.01142
F4 0.06037 0.01296 0.01636
F5 0.00046 0.00026 0.00000
F6 0.00390 0.05613 0.00307
F7 0.00175 0.00105 -0.00051
F8 -0.00246 -0.00673 0.00497
F9 -0.00082 -0.01002 0.01383
F10 -0.00520 0.00081 -0.00040
F11 0.00216 0.00012 0.00310
F12 0.00155 0.00040 0.00473
F13 0.00935 0.01529 -0.01816
F14 0.00042 0.00605 -0.00221
F15 0.03155 -0.01135 -0.00012
F16 -0.00078 -0.00085 0.00017
F17 -0.00332 -0.01911 0.00107
F18 -0.00016 0.00068 0.00043
F19 -0.00144 0.00277 0.00294
F20 -0.00014 0.00153 -0.00042
F21 0.00282 -0.00019 0.00010
F22 0.00173 -0.00213 0.00100
F23 -0.00253 0.00022 -0.00431
F24 0.00060 -0.00789 -0.01226
F25 -0.00007 -0.00213 0.00196
F26 0.07110 0.00748 -0.00355
F27 -0.00122 0.00068 0.00416
F28 -0.00491 0.00065 -0.00044
F29 -0.00009 -0.00038 -0.00107
F30 0.00193 -0.00328 0.00154
F31 -0.00039 -0.00213 -0.00041
F32 -0.00163 0.00068 0.00097
F33 -0.00124 -0.00193 0.00615
F34 -0.00366 0.00006 0.00971
F35 -0.00625 0.00376 -0.00272
F36 -0.00563 -0.00517 -0.00500
F37 -0.03058 -0.01304 0.00031
F38 -0.00025 0.00000 0.00019
F39 0.01123 0.12700 0.01561
F40 -0.00077 -0.00055 0.00080
F41 0.00212 0.00413 0.00099
F42 0.00139 -0.00664 -0.01012
F43 -0.00300 -0.00207 0.00013
F44 -0.00086 0.00031 0.00023
Ti1 -0.20336 -0.33843 -0.00139
Ti2 -0.00233 0.10740 -0.00843
Mn1 -0.00241 -0.00162 0.00445
Mn2 0.06359 -0.00281 -0.00408
Mn3 -0.00256 0.07149 -0.00579
Fe1 -0.00242 -0.00906 -0.00945
Fe2 0.00272 -0.00112 0.00210
Zr1 0.00557 0.00979 -0.00535
Zr2 -0.00099 0.00090 -0.00139
Sn1 0.00451 0.00341 0.00808
Sn2 0.00106 0.00332 0.00870
Sn3 0.00239 0.00030 -0.01096

Ti1 moved by -0.00641 -0.01356 0.00001
F1 -0.00241 -0.00017 0.00450
F2 -0.00075 0.00593 -0.00943
F3 -0.01032 -0.01652 0.01151
F4 -0.06057 -0.01183 -0.01884
F5 0.00036 0.00049 -0.00242
F6 -0.00619 -0.04510 -0.00791
F7 -0.00206 -0.00090 0.00034
F8 -0.00197 0.00468 0.00494
F9 0.00059 0.00936 -0.01360
F10 0.00477 0.00008 -0.00181
F11 -0.00160 0.00012 -0.00071
F12 -0.00379 0.00008 -0.00106
F13 -0.00841 -0.01642 0.00670
F14 -0.00041 -0.00442 0.00223
F15 -0.02817 0.01034 -0.00290
F16 0.00087 0.00020 0.00044
F17 0.00234 0.01630 -0.00422
F18 -0.00026 0.00032 0.00034
F19 -0.00132 -0.00354 0.00166
F20 0.00033 0.00028 0.00026
F21 -0.00312 0.00075 -0.00024
F22 -0.00196 -0.00270 0.00336
F23 0.00447 0.00336 0.01300
F24 0.00223 0.00981 0.00176
F25 0.00009 0.00142 -0.00154
F26 -0.07195 -0.01184 -0.00110
F27 0.00020 0.00321 0.00344
F28 0.00638 -0.00020 -0.00163
F29 0.00018 -0.00011 0.00120
F30 0.00072 0.00031 0.00160
F31 -0.00035 0.00188 0.00043
F32 0.00170 -0.00020 -0.00081
F33 0.00258 -0.00420 0.00437
F34 0.00346 0.00286 -0.00829
F35 0.00679 0.00172 -0.00247
F36 0.00587 0.00561 0.00402
F37 0.02958 0.01253 -0.00232
F38 -0.00029 -0.00051 -0.00100
F39 -0.00919 -0.14257 -0.01919
F40 -0.00065 0.00055 -0.00045
F41 0.00133 -0.00447 0.00284
F42 -0.00054 0.00617 0.01241
F43 0.00271 0.00208 -0.00079
F44 0.00182 0.00015 0.00165
Ti1 0.20315 0.34586 0.00237
Ti2 -0.00020 -0.10539 0.00415
Mn1 0.00052 0.00024 -0.00269
Mn2 -0.06288 0.00414 0.00105
Mn3 0.00293 -0.07163 -0.00009
Fe1 0.00350 0.00762 0.01136
Fe2 -0.00281 0.00008 0.00047
Zr1 -0.00545 -0.01044 0.00606
Zr2 0.00327 0.00114 0.00607
Sn1 -0.00080 0.00045 -0.01183
Sn2 0.00018 -0.00400 -0.00911
Sn3 -0.00447 -0.00301 0.01180

Ti1 moved by 0.00223 0.00245 0.01463
F1 0.00229 -0.00436 -0.00752
F2 -0.00199 -0.00274 0.00541
F3 -0.00296 -0.00736 0.01517
F4 0.06501 0.00276 0.03879
F5 -0.00042 0.00092 -0.01337
F6 0.00123 0.00182 0.01738
F7 -0.01337 -0.00055 -0.00772
F8 -0.00252 -0.00083 0.00202
F9 -0.00044 0.00036 0.01218
F10 -0.00111 0.00049 0.00595
F11 -0.00009 0.00315 -0.00446
F12 -0.00559 0.00475 -0.00578
F13 -0.01545 -0.01288 0.37838
F14 0.00026 -0.01543 -0.00782
F15 0.01036 -0.00307 0.00174
F16 -0.00074 -0.00105 -0.00419
F17 -0.00192 -0.00894 0.00255
F18 -0.00038 -0.00109 -0.01104
F19 0.00131 -0.00158 -0.00273
F20 -0.00001 -0.00026 -0.00304
F21 -0.00009 0.00002 -0.00181
F22 0.00047 -0.00493 -0.00180
F23 -0.00530 -0.00426 -0.00106
F24 0.00226 -0.00147 0.00251
F25 -0.00001 0.01316 -0.00667
F26 -0.00107 0.00074 0.01810
F27 -0.00109 0.00259 0.00095
F28 -0.00230 0.00362 0.00253
F29 -0.00010 -0.00160 -0.01615
F30 0.00184 -0.00333 0.00006
F31 -0.00123 0.00240 -0.00235
F32 0.01166 0.00071 -0.00673
F33 0.00113 -0.00295 0.00351
F34 0.00592 0.00804 -0.00138
F35 -0.00189 0.00302 0.00624
F36 -0.00348 -0.00402 -0.00271
F37 -0.00991 -0.00338 0.00252
F38 -0.00048 -0.00160 -0.02092
F39 0.00432 0.04127 0.02795
F40 -0.00001 0.00064 -0.00930
F41 -0.00253 -0.00031 -0.00552
F42 0.00052 -0.00350 0.00652
F43 0.00134 0.00157 -0.00191
F44 0.00169 -0.00007 -0.00159
Ti1 -0.07400 -0.06024 -0.55247
Ti2 -0.00222 0.02916 -0.03119
Mn1 -0.00796 0.01040 0.02595
Mn2 0.03313 0.00076 -0.02671
Mn3 0.00029 0.01813 -0.02312
Fe1 0.00154 0.00209 0.08227
Fe2 0.00163 -0.00108 0.01445
Zr1 0.00229 -0.00439 0.00930
Zr2 0.01000 -0.00698 0.03126
Sn1 0.01131 0.01417 0.02711
Sn2 0.00056 0.00900 0.01686
Sn3 -0.01174 -0.01160 0.02329

Ti1 moved by -0.00223 -0.00245 -0.01463
F1 -0.00537 0.00458 0.01097
F2 -0.00017 -0.00024 -0.01184
F3 0.00329 0.01017 -0.02324
F4 -0.06513 -0.00246 -0.03975
F5 0.00123 -0.00018 0.01089
F6 -0.00278 -0.00220 -0.02289
F7 0.01314 0.00070 0.00762
F8 -0.00190 -0.00122 0.00792
F9 0.00021 -0.00090 -0.01223
F10 0.00071 0.00041 -0.00831
F11 0.00069 -0.00285 0.00681
F12 0.00326 -0.00415 0.00946
F13 0.01344 0.00959 -0.35478
F14 -0.00025 0.01720 0.00790
F15 -0.00698 0.00210 -0.00475
F16 0.00086 0.00042 0.00475
F17 0.00091 0.00606 -0.00571
F18 -0.00005 0.00211 0.01177
F19 -0.00401 0.00079 0.00728
F20 0.00019 0.00212 0.00284
F21 -0.00024 0.00054 0.00162
F22 -0.00071 0.00004 0.00615
F23 0.00716 0.00769 0.00989
F24 0.00056 0.00348 -0.01287
F25 0.00001 -0.01394 0.00708
F26 -0.00257 -0.00384 -0.02235
F27 0.00004 0.00131 0.00666
F28 0.00384 -0.00309 -0.00462
F29 0.00019 0.00111 0.01627
F30 0.00081 0.00033 0.00308
F31 0.00050 -0.00270 0.00234
F32 -0.01162 -0.00024 0.00690
F33 0.00018 -0.00316 0.00703
F34 -0.00605 -0.00498 0.00301
F35 0.00247 0.00247 -0.01129
F36 0.00370 0.00446 0.00163
F37 0.00884 0.00292 -0.00452
F38 -0.00006 0.00108 0.02010
F39 -0.00322 -0.04026 -0.02861
F40 -0.00140 -0.00063 0.00961
F41 0.00588 -0.00007 0.00927
F42 0.00034 0.00298 -0.00437
F43 -0.00162 -0.00156 0.00119
F44 -0.00072 0.00052 0.00349
Ti1 0.07855 0.06224 0.52254
Ti2 -0.00012 -0.02818 0.02679
Mn1 0.00594 -0.01158 -0.02405
Mn2 -0.03276 0.00055 0.02379
Mn3 -0.00005 -0.01768 0.01738
Fe1 -0.00035 -0.00341 -0.08114
Fe2 -0.00179 0.00005 -0.01178
Zr1 -0.00218 0.00373 -0.00823
Zr2 -0.00753 0.00884 -0.02646
Sn1 -0.00743 -0.01004 -0.03089
Sn2 0.00066 -0.00976 -0.01702
Sn3 0.00947 0.00868 -0.02246

Ti2 moved by 0.01500 0.00001 0.00001
F1 -0.00135 -0.00063 0.00739
F2 -0.01741 -0.00137 -0.00307
F3 0.00016 0.00084 -0.00002
F4 0.00199 -0.00159 -0.00078
F5 0.00055 0.00000 -0.00170
F6 0.01627 0.00342 -0.00294
F7 0.00013 -0.00041 0.00000
F8 -0.00263 -0.00116 0.00341
F9 0.01934 0.00236 0.00267
F10 0.00002 0.00064 -0.00148
F11 -0.00340 0.00021 0.00071
F12 -0.00096 0.00303 0.01234
F13 0.00020 -0.00061 -0.00379
F14 -0.00073 0.00152 -0.00026
F15 0.15803 0.00450 -0.00468
F16 -0.00042 -0.00059 0.00142
F17 0.02023 -0.00901 0.00118
F18 -0.00024 0.00113 0.00074
F19 -0.00126 -0.00332 0.00223
F20 0.00108 0.00024 0.00067
F21 0.00037 0.00017 -0.00169
F22 0.00359 -0.00212 0.00159
F23 -0.00009 0.00407 -0.00183
F24 0.01950 0.00030 0.01597
F25 0.00079 -0.00012 -0.00048
F26 -0.00297 0.00053 -0.00217
F27 0.00214 0.00169 0.00311
F28 -0.01382 -0.00050 -0.00187
F29 0.00024 -0.00011 0.00218
F30 0.00146 -0.00217 0.00254
F31 -0.00132 -0.00045 -0.00038
F32 -0.00033 0.00051 0.00016
F33 0.00341 -0.00339 0.00489
F34 -0.00012 -0.00126 -0.00655
F35 0.00031 0.00295 -0.00196
F36 0.00711 0.00177 0.00954
F37 0.16405 -0.00616 -0.03877
F38 -0.00025 -0.00006 -0.00118
F39 -0.00877 -0.00059 -0.00107
F40 -0.00152 -0.00017 0.00161
F41 0.00179 0.00324 0.00121
F42 -0.01049 -0.00012 -0.00172
F43 -0.00139 -0.00088 0.00330
F44 -0.00248 0.00022 0.00058
Ti1 -0.00047 -0.00003 -0.00274
Ti2 -0.49792 0.01125 -0.00185
Mn1 -0.00300 0.00153 -0.00714
Mn2 0.00016 -0.00172 -0.00177
Mn3 0.15707 0.00070 0.00433
Fe1 0.00033 -0.00099 0.00120
Fe2 0.00019 0.00073 0.00087
Zr1 -0.01683 -0.00723 -0.00236
Zr2 0.00062 -0.00189 -0.00853
Sn1 0.00241 -0.00151 0.00705
Sn2 0.00828 -0.00005 0.00036
Sn3 -0.00163 0.00261 0.00941

Ti2 moved by -0.01500 -0.00001 -0.00001
F1 -0.00186 0.00098 -0.00391
F2 0.01527 -0.00155 -0.00351
F3 -0.00082 0.00030 -0.00075
F4 -0.00040 0.00166 -0.00121
F5 0.00027 0.00075 -0.00073
F6 -0.01772 -0.00214 -0.00259
F7 -0.00043 0.00057 -0.00017
F8 -0.00177 -0.00089 0.00653
F9 -0.01933 -0.00250 -0.00081
F10 -0.00045 0.00028 -0.00076
F11 0.00399 0.00006 0.00167
F12 -0.00135 -0.00253 -0.00880
F13 0.00054 -0.00061 -0.00443
F14 0.00075 0.00011 0.00028
F15 -0.17704 -0.00599 0.00143
F16 0.00052 -0.00006 -0.00082
F17 -0.02115 0.00441 -0.00420
F18 -0.00019 -0.00013 0.00003
F19 -0.00149 0.00255 0.00235
F20 -0.00089 0.00158 -0.00083
F21 -0.00071 0.00038 0.00155
F22 -0.00387 -0.00275 0.00280
F23 0.00213 -0.00051 0.01061
F24 -0.01734 0.00176 -0.02964
F25 -0.00077 -0.00060 0.00088
F26 0.00041 -0.00366 -0.00233
F27 -0.00320 0.00223 0.00452
F28 0.01537 0.00069 -0.00022
F29 -0.00016 -0.00038 -0.00206
F30 0.00116 -0.00081 0.00060
F31 0.00058 0.00021 0.00040
F32 0.00040 -0.00003 0.00000
F33 -0.00209 -0.00272 0.00564
F34 -0.00003 0.00422 0.00805
F35 0.00023 0.00258 -0.00320
F36 -0.00682 -0.00140 -0.01048
F37 -0.14430 0.00501 0.03228
F38 -0.00028 -0.00045 0.00039
F39 0.00982 0.00158 -0.00046
F40 0.00010 0.00017 -0.00126
F41 0.00163 -0.00362 0.00260
F42 0.01140 -0.00042 0.00413
F43 0.00115 0.00089 -0.00394
F44 0.00345 0.00023 0.00130
Ti1 0.00027 0.00183 -0.00102
Ti2 0.49747 -0.00845 0.00399
Mn1 0.00117 -0.00281 0.00896
Mn2 0.00055 0.00263 -0.00129
Mn3 -0.15694 -0.00038 -0.01018
Fe1 0.00078 -0.00040 0.00069
Fe2 -0.00029 -0.00179 0.00171
Zr1 0.01690 0.00658 0.00323
Zr2 0.00181 0.00383 0.01328
Sn1 0.00125 0.00553 -0.01092
Sn2 -0.00705 -0.00060 -0.00086
Sn3 -0.00062 -0.00550 -0.00864

Ti2 moved by 0.00641 0.01356 -0.00001
F1 -0.00266 0.00004 0.00950
F2 -0.00789 -0.00027 -0.00265
F3 0.00087 -0.00538 -0.01237
F4 -0.02702 -0.01210 -0.00274
F5 0.00013 0.00032 -0.00224
F6 0.00779 0.01816 -0.00772
F7 -0.00279 -0.00090 -0.00009
F8 -0.00280 0.00309 0.00445
F9 0.01143 0.02126 0.01956
F10 -0.00041 -0.00504 0.00793
F11 -0.00195 -0.00011 0.00022
F12 0.00216 0.00117 -0.00289
F13 -0.00003 -0.00939 0.00357
F14 -0.00013 -0.00112 -0.00046
F15 0.08000 0.01324 -0.00390
F16 -0.00062 0.00024 0.00144
F17 0.00112 0.15417 -0.01855
F18 -0.00014 0.00010 -0.00101
F19 -0.00197 -0.00447 0.00241
F20 0.00061 0.00059 0.00181
F21 -0.00023 0.00101 -0.00151
F22 0.00085 -0.00190 0.00292
F23 0.00369 0.00260 0.00747
F24 0.00764 0.01460 -0.01068
F25 0.00050 0.00164 -0.00151
F26 0.02753 -0.01149 -0.00371
F27 0.00063 0.00291 0.00245
F28 -0.00549 -0.00030 -0.00137
F29 0.00019 0.00007 0.00402
F30 0.00142 0.00114 0.00230
F31 -0.00120 -0.00125 -0.00029
F32 0.00243 -0.00009 0.00020
F33 0.00230 -0.00378 0.00320
F34 -0.00297 -0.00018 -0.00956
F35 0.00001 -0.00483 -0.00695
F36 0.00363 0.00895 0.01531
F37 0.05872 0.00702 -0.01454
F38 -0.00017 -0.00028 -0.00108
F39 -0.00329 -0.01820 -0.00280
F40 -0.00062 0.00064 -0.00052
F41 0.00241 -0.00279 0.00242
F42 -0.00408 0.00028 -0.00086
F43 -0.00007 0.00137 0.00023
F44 -0.00038 -0.00008 0.00139
Ti1 -0.00366 0.10775 0.00676
Ti2 -0.20315 -0.32506 0.00864
Mn1 -0.00033 -0.00079 -0.01050
Mn2 -0.00010 0.06658 -0.00586
Mn3 0.06581 -0.00334 -0.00012
Fe1 0.00040 0.00251 0.00922
Fe2 0.00148 0.00392 -0.00651
Zr1 -0.01294 -0.02167 -0.00164
Zr2 -0.00259 -0.00019 0.00796
Sn1 -0.00063 0.00020 -0.00534
Sn2 0.00399 -0.00109 0.00172
Sn3 0.00260 0.00045 0.01276

Ti2 moved by -0.00641 -0.01356 0.00001
F1 -0.00051 0.00026 -0.00611
F2 0.00577 -0.00266 -0.00391
F3 -0.00156 0.00664 0.01180
F4 0.02860 0.01225 0.00075
F5 0.00069 0.00043 -0.00020
F6 -0.00893 -0.02673 0.00243
F7 0.00251 0.00106 -0.00005
F8 -0.00161 -0.00512 0.00550
F9 -0.01138 -0.02107 -0.01876
F10 -0.00002 0.00590 -0.01012
F11 0.00250 0.00039 0.00214
F12 -0.00444 -0.00058 0.00655
F13 0.00075 0.00830 -0.01179
F14 0.00014 0.00284 0.00047
F15 -0.07910 -0.01286 0.00081
F16 0.00072 -0.00087 -0.00084
F17 -0.00407 -0.14013 0.01306
F18 -0.00028 0.00091 0.00177
F19 -0.00077 0.00368 0.00216
F20 -0.00042 0.00126 -0.00197
F21 -0.00009 -0.00046 0.00134
F22 -0.00115 -0.00299 0.00147
F23 -0.00170 0.00089 0.00139
F24 -0.00504 -0.01211 -0.00294
F25 -0.00050 -0.00241 0.00194
F26 -0.03015 0.00841 -0.00079
F27 -0.00167 0.00103 0.00520
F28 0.00710 0.00036 -0.00071
F29 -0.00011 -0.00057 -0.00391
F30 0.00121 -0.00416 0.00085
F31 0.00047 0.00095 0.00031
F32 -0.00237 0.00057 -0.00003
F33 -0.00095 -0.00232 0.00732
F34 0.00276 0.00319 0.01091
F35 0.00056 0.01026 0.00184
F36 -0.00345 -0.00844 -0.01610
F37 -0.05800 -0.00852 0.01216
F38 -0.00037 -0.00023 0.00031
F39 0.00428 0.01939 0.00130
F40 -0.00080 -0.00064 0.00087
F41 0.00101 0.00242 0.00139
F42 0.00494 -0.00081 0.00309
F43 -0.00021 -0.00135 -0.00094
F44 0.00138 0.00052 0.00050
Ti1 0.00370 -0.10753 -0.01063
Ti2 0.20331 0.31736 -0.00771
Mn1 -0.00152 -0.00040 0.01239
Mn2 0.00066 -0.06494 0.00266
Mn3 -0.06577 0.00362 -0.00555
Fe1 0.00073 -0.00393 -0.00749
Fe2 -0.00160 -0.00494 0.00902
Zr1 0.01300 0.02088 0.00252
Zr2 0.00502 0.00208 -0.00330
Sn1 0.00433 0.00388 0.00139
Sn2 -0.00276 0.00040 -0.00203
Sn3 -0.00485 -0.00342 -0.01189

Ti2 moved by 0.00223 0.00245 0.01463
F1 0.00104 0.00281 -0.00251
F2 -0.00408 -0.00138 0.00603
F3 -0.00034 -0.00362 0.00502
F4 -0.00037 -0.00154 0.00220
F5 -0.00271 -0.00132 -0.02245
F6 0.00164 0.01626 0.01652
F7 -0.00124 0.00024 -0.00249
F8 -0.00517 -0.00027 -0.00027
F9 0.02315 0.03321 0.04408
F10 -0.00020 0.00147 0.00495
F11 -0.00045 -0.00030 -0.00240
F12 0.00539 -0.00542 -0.00802
F13 -0.00026 -0.00187 0.00678
F14 0.00004 0.00217 -0.00192
F15 0.04520 0.00119 0.01724
F16 0.00808 0.00141 -0.00656
F17 0.00353 0.00225 0.02109
F18 -0.00039 -0.00055 -0.01189
F19 -0.00158 0.00129 -0.00001
F20 -0.00187 0.01178 -0.00494
F21 -0.01552 0.00098 -0.01034
F22 0.00284 0.00205 -0.00424
F23 -0.00490 0.00829 0.00206
F24 0.02691 -0.00244 0.36617
F25 0.00043 -0.01272 -0.00864
F26 0.00113 -0.00239 0.00055
F27 0.00030 -0.00203 -0.00507
F28 -0.00070 -0.00153 0.00221
F29 0.00042 -0.00044 -0.01285
F30 0.00402 0.00009 -0.00210
F31 -0.00119 -0.00363 -0.00271
F32 0.00150 -0.00014 -0.00215
F33 0.00189 -0.00559 0.00235
F34 -0.00749 -0.00767 -0.00618
F35 0.00048 0.00202 0.00396
F36 0.00865 0.01030 -0.00467
F37 -0.01874 0.00242 0.02180
F38 -0.00049 -0.00051 -0.01272
F39 -0.00019 0.00031 0.00260
F40 0.00116 -0.00043 -0.01169
F41 0.00192 0.00068 -0.00090
F42 -0.00176 -0.00041 0.00964
F43 0.01160 -0.00089 -0.00581
F44 0.00167 0.00072 -0.00102
Ti1 -0.00145 0.01360 -0.02819
Ti2 -0.07642 -0.04431 -0.55905
Mn1 -0.01098 -0.00950 0.02075
Mn2 0.00047 0.00527 -0.02010
Mn3 0.01357 -0.00072 -0.02745
Fe1 -0.00084 0.00834 0.01239
Fe2 0.00028 -0.00447 0.01128
Zr1 -0.02198 -0.02506 0.09804
Zr2 -0.00918 0.01084 0.03735
Sn1 0.01298 -0.01089 0.02223
Sn2 0.00062 -0.00054 0.01818
Sn3 0.00960 0.01251 0.03370

Ti2 moved by -0.00223 -0.00245 -0.01463
F1 -0.00418 -0.00245 0.00609
F2 0.00189 -0.00154 -0.01245
F3 -0.00033 0.00484 -0.00590
F4 0.00201 0.00165 -0.00420
F5 0.00352 0.00206 0.02005
F6 -0.00310 -0.01529 -0.02166
F7 0.00095 -0.00008 0.00231
F8 0.00072 -0.00173 0.01019
F9 -0.02465 -0.03646 -0.05493
F10 -0.00022 -0.00055 -0.00731
F11 0.00103 0.00057 0.00478
F12 -0.00753 0.00585 0.01167
F13 0.00098 0.00065 -0.01487
F14 -0.00002 -0.00051 0.00189
F15 -0.04053 -0.00207 -0.01932
F16 -0.00800 -0.00206 0.00714
F17 -0.00456 -0.00619 -0.02392
F18 -0.00001 0.00155 0.01263
F19 -0.00117 -0.00208 0.00460
F20 0.00205 -0.01001 0.00477
F21 0.01533 -0.00044 0.01026
F22 -0.00310 -0.00686 0.00857
F23 0.00682 -0.00465 0.00684
F24 -0.02238 0.00265 -0.34416
F25 -0.00043 0.01205 0.00907
F26 -0.00376 -0.00071 -0.00505
F27 -0.00133 0.00588 0.01263
F28 0.00225 0.00161 -0.00432
F29 -0.00034 -0.00005 0.01298
F30 -0.00134 -0.00304 0.00523
F31 0.00047 0.00338 0.00270
F32 -0.00144 0.00062 0.00229
F33 -0.00056 -0.00057 0.00818
F34 0.00713 0.01046 0.00767
F35 0.00008 0.00352 -0.00903
F36 -0.00860 -0.01006 0.00363
F37 0.01623 -0.00287 -0.02285
F38 -0.00005 0.00001 0.01191
F39 0.00124 0.00084 -0.00411
F40 -0.00257 0.00043 0.01201
F41 0.00150 -0.00107 0.00473
F42 0.00265 -0.00013 -0.00756
F43 -0.01199 0.00089 0.00514
F44 -0.00068 -0.00026 0.00292
Ti1 0.00129 -0.01213 0.02441
Ti2 0.07376 0.05053 0.53110
Mn1 0.00896 0.00810 -0.01896
Mn2 0.00023 -0.00434 0.01706
Mn3 -0.01343 0.00100 0.02192
Fe1 0.00198 -0.00985 -0.01041
Fe2 -0.00041 0.00344 -0.00857
Zr1 0.02241 0.02470 -0.09817
Zr2 0.01141 -0.00877 -0.03255
Sn1 -0.00911 0.01475 -0.02610
Sn2 0.00055 -0.00010 -0.01835
Sn3 -0.01164 -0.01519 -0.03279

Mn1 moved by 0.01500 0.00001 0.00001
F1 0.03500 0.00083 0.02389
F2 -0.00185 -0.00021 -0.00770
F3 -0.00064 0.00061 0.00092
F4 0.00256 -0.00012 -0.00088
F5 0.00034 0.00183 -0.00373
F6 -0.00021 0.00065 -0.00238
F7 -0.00054 -0.00010 -0.00053
F8 -0.01388 0.00367 0.00383
F9 -0.00004 -0.00021 0.00183
F10 0.00009 0.00038 -0.00316
F11 -0.00348 0.00153 0.00098
F12 -0.00091 0.00264 -0.00010
F13 0.00054 0.00033 0.00173
F14 -0.00051 0.00131 0.00028
F15 0.00484 -0.00037 -0.00151
F16 -0.00135 0.00079 -0.00034
F17 -0.00026 -0.00363 -0.00118
F18 -0.00099 -0.00041 0.00192
F19 0.03594 -0.01916 0.01020
F20 0.00139 0.00156 -0.00015
F21 0.00095 0.00005 0.00017
F22 0.14357 0.02793 -0.01097
F23 -0.01322 0.00320 0.00450
F24 0.00192 -0.00187 0.00425
F25 -0.00059 -0.00005 0.00011
F26 -0.00314 -0.00149 -0.00207
F27 0.00204 -0.00692 0.00512
F28 0.00066 -0.00011 -0.00140
F29 0.02892 0.00197 0.01115
F30 0.04290 -0.02995 0.01096
F31 0.00001 -0.00166 -0.00015
F32 0.00127 0.00035 0.00200
F33 0.00651 -0.01149 0.00566
F34 0.00023 0.00195 0.00114
F35 0.00121 0.00312 -0.00579
F36 0.00001 0.00014 -0.00048
F37 -0.00300 -0.00017 -0.00060
F38 -0.01542 0.00140 -0.00108
F39 0.00038 0.00254 -0.00051
F40 0.00020 0.00107 0.00308
F41 -0.01040 0.00678 0.00109
F42 0.00054 -0.00012 -0.00044
F43 -0.00070 0.00039 -0.00023
F44 0.09317 0.02097 -0.02050
Ti1 0.00001 -0.00104 -0.00880
Ti2 -0.00327 0.00229 -0.01239
Mn1 -0.49141 0.02333 -0.02164
Mn2 0.00076 0.00203 0.00224
Mn3 0.00039 -0.00097 0.00212
Fe1 0.00503 -0.00141 -0.00025
Fe2 -0.00560 -0.00084 0.00543
Zr1 0.00015 -0.00036 0.00112
Zr2 -0.00166 -0.00986 -0.00143
Sn1 0.16510 -0.01387 0.00971
Sn2 0.00134 -0.00031 -0.00269
Sn3 -0.00494 -0.00901 -0.00250

Mn1 moved by -0.01500 -0.00001 -0.00001
F1 -0.03759 -0.00018 -0.01763
F2 -0.00030 -0.00275 0.00117
F3 -0.00003 0.00055 -0.00158
F4 -0.00099 0.00019 -0.00109
F5 0.00046 -0.00112 0.00133
F6 -0.00127 -0.00050 -0.00299
F7 0.00030 0.00026 0.00037
F8 0.00954 -0.00563 0.00611
F9 -0.00021 -0.00034 -0.00163
F10 -0.00053 0.00051 0.00106
F11 0.00414 -0.00129 0.00139
F12 -0.00131 -0.00206 0.00369
F13 0.00021 -0.00146 -0.00991
F14 0.00053 0.00036 -0.00028
F15 -0.00148 -0.00059 -0.00150
F16 0.00145 -0.00142 0.00092
F17 -0.00077 0.00088 -0.00195
F18 0.00058 0.00144 -0.00117
F19 -0.03927 0.01855 -0.00569
F20 -0.00122 0.00023 0.00001
F21 -0.00126 0.00051 -0.00033
F22 -0.12356 -0.02961 0.01414
F23 0.01524 0.00034 0.00425
F24 0.00088 0.00380 -0.01469
F25 0.00060 -0.00071 0.00028
F26 0.00060 -0.00163 -0.00242
F27 -0.00307 0.01071 0.00246
F28 0.00086 0.00037 -0.00066
F29 -0.02912 -0.00265 -0.01210
F30 -0.03958 0.02679 -0.00766
F31 -0.00074 0.00143 0.00018
F32 -0.00124 0.00012 -0.00187
F33 -0.00520 0.00548 0.00486
F34 -0.00045 0.00099 0.00043
F35 -0.00066 0.00240 0.00068
F36 0.00018 0.00029 -0.00056
F37 0.00195 -0.00031 -0.00137
F38 0.01481 -0.00191 0.00044
F39 0.00066 -0.00150 -0.00098
F40 -0.00162 -0.00104 -0.00272
F41 0.01370 -0.00718 0.00271
F42 0.00031 -0.00040 0.00278
F43 0.00042 -0.00038 -0.00046
F44 -0.10924 -0.02297 0.02513
Ti1 -0.00022 0.00231 0.00488
Ti2 0.00090 -0.00098 0.00795
Mn1 0.48586 -0.02553 0.02002
Mn2 -0.00005 -0.00065 -0.00541
Mn3 -0.00014 0.00122 -0.00791
Fe1 -0.00395 0.00001 0.00214
Fe2 0.00555 -0.00018 -0.00304
Zr1 -0.00002 -0.00028 -0.00029
Zr2 0.00377 0.01154 0.00617
Sn1 -0.16136 0.01786 -0.01355
Sn2 -0.00012 -0.00041 0.00235
Sn3 0.00301 0.00647 0.00337

Mn1 moved by 0.00641 0.01356 -0.00001
F1 0.01477 0.03836 0.04831
F2 0.00026 -0.00101 -0.00002
F3 -0.00020 0.00085 -0.00210
F4 0.00057 0.00002 -0.00176
F5 -0.00030 -0.00619 0.00566
F6 -0.00015 0.00360 -0.00298
F7 -0.00221 0.00070 -0.00107
F8 -0.00652 0.00077 0.00469
F9 -0.00041 -0.00023 0.00266
F10 0.00002 0.00094 -0.00511
F11 0.01855 -0.01081 0.00094
F12 -0.00207 -0.00695 0.00512
F13 0.00258 -0.00041 -0.01000
F14 -0.00004 0.00083 0.00012
F15 0.00318 0.00022 -0.00082
F16 0.00284 -0.00229 0.00161
F17 -0.00082 -0.00494 -0.00106
F18 -0.00285 -0.00397 -0.00048
F19 -0.01746 0.11306 -0.01520
F20 0.00101 0.00499 0.00246
F21 -0.00188 -0.00038 0.00014
F22 0.07794 0.03629 -0.00504
F23 -0.00664 0.00353 0.00469
F24 -0.00039 -0.00039 0.00510
F25 -0.00036 -0.00146 0.00041
F26 -0.00031 -0.00173 -0.00259
F27 -0.01423 -0.01196 0.00510
F28 0.00041 0.00340 -0.00140
F29 0.01449 0.03027 0.02115
F30 -0.02419 0.15995 -0.02537
F31 -0.00055 0.00006 -0.00155
F32 0.00232 0.00116 0.00007
F33 -0.01605 -0.01766 0.00563
F34 -0.00083 -0.00441 -0.00278
F35 0.00029 0.00314 -0.00715
F36 0.00055 0.00032 0.00016
F37 -0.00248 -0.00029 -0.00042
F38 -0.00846 0.00132 -0.00022
F39 0.00096 -0.00221 -0.00104
F40 0.00017 -0.00717 -0.00940
F41 -0.00120 -0.00042 0.00169
F42 0.00038 -0.00058 0.00199
F43 0.00135 -0.00079 -0.00067
F44 0.05322 0.03661 -0.01311
Ti1 -0.00310 0.00046 0.00569
Ti2 -0.00008 0.00019 -0.01488
Mn1 -0.18713 -0.48792 -0.02335
Mn2 0.00185 0.00137 0.00499
Mn3 -0.00004 -0.00063 -0.00578
Fe1 0.00219 -0.00151 0.00111
Fe2 -0.00369 -0.00809 0.01149
Zr1 -0.00106 0.00307 -0.00767
Zr2 0.00904 0.07417 0.00978
Sn1 0.08353 -0.01375 0.00500
Sn2 0.00054 0.00674 0.00423
Sn3 0.01267 0.07168 0.00291

Mn1 moved by -0.00641 -0.01356 0.00001
F1 -0.01749 -0.03702 -0.04281
F2 -0.00239 -0.00190 -0.00654
F3 -0.00047 0.00031 0.00145
F4 0.00098 0.00006 -0.00021
F5 0.00107 0.00692 -0.00809
F6 -0.00133 -0.00343 -0.00241
F7 0.00196 -0.00055 0.00094
F8 0.00210 -0.00261 0.00524
F9 0.00016 -0.00031 -0.00247
F10 -0.00046 -0.00005 0.00304
F11 -0.01787 0.01105 0.00142
F12 -0.00013 0.00747 -0.00151
F13 -0.00186 -0.00078 0.00178
F14 0.00006 0.00081 -0.00011
F15 0.00019 -0.00118 -0.00217
F16 -0.00274 0.00164 -0.00104
F17 -0.00021 0.00218 -0.00207
F18 0.00246 0.00496 0.00120
F19 0.01794 -0.12571 0.02182
F20 -0.00084 -0.00321 -0.00266
F21 0.00156 0.00094 -0.00031
F22 -0.07224 -0.04121 0.00909
F23 0.00865 0.00001 0.00406
F24 0.00315 0.00238 -0.01550
F25 0.00037 0.00075 -0.00002
F26 -0.00221 -0.00140 -0.00191
F27 0.01307 0.01567 0.00248
F28 0.00111 -0.00315 -0.00067
F29 -0.01461 -0.03113 -0.02125
F30 0.02264 -0.14908 0.02655
F31 -0.00018 -0.00026 0.00157
F32 -0.00228 -0.00069 0.00011
F33 0.01749 0.01172 0.00489
F34 0.00059 0.00739 0.00436
F35 0.00030 0.00236 0.00207
F36 -0.00036 0.00010 -0.00120
F37 0.00141 -0.00018 -0.00154
F38 0.00789 -0.00182 -0.00041
F39 0.00009 0.00324 -0.00044
F40 -0.00155 0.00712 0.00965
F41 0.00459 -0.00011 0.00212
F42 0.00048 0.00005 0.00033
F43 -0.00163 0.00080 -0.00002
F44 -0.05717 -0.03613 0.01577
Ti1 0.00291 0.00086 -0.00956
Ti2 -0.00225 0.00105 0.01038
Mn1 0.18481 0.48403 0.02281
Mn2 -0.00115 0.00004 -0.00821
Mn3 0.00028 0.00087 0.00002
Fe1 -0.00109 0.00011 0.00067
Fe2 0.00362 0.00709 -0.00915
Zr1 0.00121 -0.00375 0.00857
Zr2 -0.00711 -0.07184 -0.00500
Sn1 -0.07975 0.01772 -0.00880
Sn2 0.00068 -0.00740 -0.00446
Sn3 -0.01444 -0.07485 -0.00201

Mn1 moved by 0.00223 0.00245 0.01463
F1 0.02374 0.04276 0.33509
F2 -0.00375 0.00202 -0.00762
F3 0.00039 0.00098 -0.01383
F4 0.00061 -0.00141 -0.00479
F5 0.00029 0.00005 0.00369
F6 0.00203 0.00031 -0.00708
F7 -0.01121 0.00067 -0.00683
F8 -0.00294 -0.00052 0.00763
F9 0.00105 0.00060 -0.01093
F10 0.00069 0.00130 -0.02227
F11 0.00065 0.00021 0.00359
F12 -0.00150 -0.00057 0.00839
F13 0.00467 -0.00439 -0.01330
F14 -0.00010 0.00346 -0.00145
F15 0.00337 0.00193 -0.00499
F16 -0.00015 0.00066 -0.00058
F17 -0.00040 0.00030 -0.00355
F18 -0.00079 -0.00021 0.00483
F19 0.00773 -0.00297 0.03812
F20 0.00009 0.01549 -0.00757
F21 -0.00019 0.00018 -0.00148
F22 0.02310 0.00542 0.02580
F23 -0.00118 0.00216 0.00960
F24 0.00423 0.00390 -0.00926
F25 -0.00026 -0.00279 -0.00104
F26 0.00032 -0.00188 -0.00450
F27 -0.00226 -0.00201 0.00850
F28 -0.00093 -0.00004 -0.00484
F29 0.02350 0.03446 0.16137
F30 0.00644 0.01534 0.03162
F31 -0.00027 -0.01035 -0.00547
F32 0.01180 0.00051 -0.00578
F33 -0.00030 -0.00637 0.00828
F34 -0.00011 0.00032 0.00482
F35 -0.00385 -0.00113 -0.01170
F36 -0.00109 0.00040 -0.00488
F37 0.00061 0.00014 -0.00308
F38 -0.00296 0.00012 0.00743
F39 0.00065 -0.00132 -0.00282
F40 -0.00061 -0.00738 0.00533
F41 0.00105 0.00081 0.00444
F42 0.00056 -0.00021 -0.01002
F43 0.00049 -0.00072 -0.00258
F44 0.00049 0.00345 0.03081
Ti1 -0.00802 0.00781 0.02372
Ti2 -0.00888 -0.00785 0.01724
Mn1 -0.08973 -0.10174 -0.65367
Mn2 0.00485 0.00469 0.02223
Mn3 0.00329 -0.00381 0.01298
Fe1 0.00188 -0.00099 0.00996
Fe2 -0.00710 -0.00441 0.07556
Zr1 0.00125 -0.00928 0.01223
Zr2 0.00070 0.00646 -0.02041
Sn1 0.01817 0.00048 -0.01962
Sn2 0.00055 0.00795 0.00822
Sn3 -0.00068 0.00695 -0.01568

Mn1 moved by -0.00223 -0.00245 -0.01463
F1 -0.02899 -0.04679 -0.36768
F2 0.00168 -0.00504 0.00106
F3 -0.00107 0.00018 0.01332
F4 0.00092 0.00153 0.00287
F5 0.00053 0.00066 -0.00600
F6 -0.00359 -0.00018 0.00177
F7 0.01101 -0.00053 0.00670
F8 -0.00148 -0.00137 0.00227
F9 -0.00131 -0.00116 0.01122
F10 -0.00113 -0.00042 0.02040
F11 -0.00001 0.00002 -0.00125
F12 -0.00074 0.00113 -0.00496
F13 -0.00404 0.00331 0.00513
F14 0.00012 -0.00181 0.00149
F15 -0.00008 -0.00296 0.00204
F16 0.00025 -0.00131 0.00119
F17 -0.00064 -0.00305 0.00043
F18 0.00036 0.00119 -0.00402
F19 -0.01082 0.00282 -0.03418
F20 0.00010 -0.01372 0.00737
F21 -0.00011 0.00038 0.00135
F22 -0.02388 -0.01053 -0.02183
F23 0.00321 0.00137 -0.00096
F24 -0.00150 -0.00197 -0.00132
F25 0.00027 0.00206 0.00147
F26 -0.00287 -0.00124 0.00002
F27 0.00124 0.00592 -0.00088
F28 0.00251 0.00028 0.00284
F29 -0.02147 -0.03144 -0.14083
F30 -0.00342 -0.01957 -0.02852
F31 -0.00046 0.01020 0.00553
F32 -0.01179 -0.00003 0.00594
F33 0.00158 0.00024 0.00217
F34 -0.00011 0.00267 -0.00337
F35 0.00457 0.00678 0.00672
F36 0.00129 0.00004 0.00389
F37 -0.00166 -0.00062 0.00112
F38 0.00236 -0.00062 -0.00799
F39 0.00039 0.00239 0.00135
F40 -0.00079 0.00730 -0.00499
F41 0.00236 -0.00130 -0.00066
F42 0.00030 -0.00032 0.01246
F43 -0.00077 0.00073 0.00192
F44 0.00095 -0.00287 -0.02942
Ti1 0.00804 -0.00669 -0.02786
Ti2 0.00675 0.00932 -0.02173
Mn1 0.08777 0.10185 0.67237
Mn2 -0.00428 -0.00345 -0.02573
Mn3 -0.00314 0.00418 -0.01890
Fe1 -0.00079 -0.00043 -0.00833
Fe2 0.00706 0.00347 -0.07299
Zr1 -0.00113 0.00861 -0.01160
Zr2 0.00152 -0.00467 0.02519
Sn1 -0.01444 0.00351 0.01611
Sn2 0.00069 -0.00862 -0.00869
Sn3 -0.00132 -0.00955 0.01685

Mn2 moved by 0.01500 0.00001 0.00001
F1 -0.00115 0.00045 -0.00110
F2 -0.00096 -0.00132 -0.00317
F3 -0.00992 0.00070 -0.00165
F4 0.04134 -0.00161 -0.02038
F5 0.00039 0.00039 -0.00135
F6 -0.00789 -0.00048 -0.00310
F7 0.00063 0.00002 0.00079
F8 -0.00233 0.00085 0.00507
F9 -0.00020 -0.00028 -0.00002
F10 0.02163 0.00260 0.00927
F11 -0.00128 0.00019 0.00092
F12 -0.00073 -0.00075 0.00605
F13 -0.00693 -0.00051 -0.00354
F14 -0.00064 0.00049 -0.00024
F15 0.00237 -0.00138 -0.00148
F16 -0.00043 -0.00014 0.00042
F17 0.00488 -0.00083 -0.00046
F18 -0.00001 0.00061 0.00056
F19 -0.00144 -0.00063 0.00197
F20 0.00058 -0.00057 -0.00050
F21 0.00028 0.00002 -0.00016
F22 -0.00181 -0.00244 0.00229
F23 0.00141 0.00265 0.00804
F24 0.00149 0.00114 -0.00527
F25 -0.00031 0.00032 0.00015
F26 0.03626 0.00420 -0.00610
F27 0.00032 0.00211 0.00358
F28 0.00588 -0.00235 0.00056
F29 0.00011 -0.00052 -0.00253
F30 0.00137 -0.00274 0.00146
F31 0.00039 0.00076 0.00011
F32 -0.00027 0.00019 -0.00040
F33 0.00149 -0.00272 0.00445
F34 -0.00020 0.00241 -0.00280
F35 0.02709 0.00259 0.01854
F36 0.00192 0.00287 0.00232
F37 -0.00086 0.00071 -0.00090
F38 -0.00038 -0.00017 -0.00054
F39 -0.00910 0.00044 -0.00128
F40 -0.00081 -0.00017 0.00029
F41 0.00169 -0.00074 0.00243
F42 0.00027 -0.00039 0.00123
F43 -0.00054 0.00087 -0.00069
F44 0.00181 0.00009 0.00097
Ti1 0.15221 -0.00132 0.00901
Ti2 -0.00138 0.00083 -0.00202
Mn1 -0.00057 0.00083 0.00532
Mn2 -0.25581 -0.00316 -0.02672
Mn3 -0.00002 -0.00018 -0.00318
Fe1 0.00435 -0.00098 0.00168
Fe2 -0.00437 -0.00129 0.00533
Zr1 -0.00146 -0.00182 -0.00148
Zr2 0.00021 0.00178 -0.00119
Sn1 0.00136 0.00119 -0.00526
Sn2 0.00089 -0.00028 -0.00001
Sn3 -0.00078 -0.00262 0.00454

Mn2 moved by -0.01500 -0.00001 -0.00001
F1 -0.00202 -0.00016 0.00459
F2 -0.00119 -0.00159 -0.00330
F3 0.00927 0.00043 0.00124
F4 -0.03138 0.00157 0.01750
F5 0.00042 0.00035 -0.00112
F6 0.00640 0.00015 -0.00232
F7 -0.00084 0.00014 -0.00092
F8 -0.00210 -0.00290 0.00485
F9 -0.00004 -0.00032 0.00009
F10 -0.02181 -0.00167 -0.01089
F11 0.00187 0.00009 0.00144
F12 -0.00156 0.00132 -0.00246
F13 0.00768 -0.00068 -0.00478
F14 0.00066 0.00125 0.00026
F15 0.00107 0.00040 -0.00151
F16 0.00054 -0.00050 0.00015
F17 -0.00590 -0.00274 -0.00268
F18 -0.00042 0.00040 0.00018
F19 -0.00129 -0.00015 0.00260
F20 -0.00039 0.00236 0.00029
F21 -0.00060 0.00054 -0.00002
F22 0.00156 -0.00243 0.00208
F23 0.00055 0.00085 0.00079
F24 0.00132 0.00081 -0.00516
F25 0.00032 -0.00112 0.00025
F26 -0.04775 -0.00774 0.00239
F27 -0.00137 0.00179 0.00402
F28 -0.00432 0.00289 -0.00264
F29 -0.00002 0.00003 0.00260
F30 0.00128 -0.00025 0.00167
F31 -0.00111 -0.00101 -0.00013
F32 0.00023 0.00029 0.00056
F33 -0.00017 -0.00343 0.00612
F34 0.00003 0.00060 0.00435
F35 -0.02715 0.00273 -0.02655
F36 -0.00168 -0.00242 -0.00336
F37 -0.00027 -0.00118 -0.00109
F38 -0.00016 -0.00034 -0.00024
F39 0.01015 0.00083 -0.00022
F40 -0.00060 0.00018 0.00002
F41 0.00171 0.00037 0.00137
F42 0.00059 -0.00007 0.00097
F43 0.00025 -0.00086 -0.00002
F44 -0.00083 0.00036 0.00093
Ti1 -0.15244 0.00275 -0.01267
Ti2 -0.00098 0.00139 -0.00241
Mn1 -0.00138 -0.00212 -0.00346
Mn2 0.25748 0.00565 0.02593
Mn3 0.00027 -0.00022 -0.00271
Fe1 -0.00322 -0.00042 -0.00008
Fe2 0.00418 0.00025 -0.00257
Zr1 0.00158 0.00119 0.00244
Zr2 0.00220 0.00017 0.00601
Sn1 0.00245 0.00282 0.00142
Sn2 0.00035 -0.00047 -0.00024
Sn3 -0.00144 -0.00022 -0.00369

Mn2 moved by 0.00641 0.01356 -0.00001
F1 -0.00128 0.00080 -0.00191
F2 -0.00060 -0.00473 -0.00820
F3 -0.00419 0.00135 -0.00220
F4 0.01990 0.00226 -0.00971
F5 0.00036 0.00032 -0.00193
F6 -0.00392 -0.00800 -0.00327
F7 0.00037 0.00070 0.00011
F8 -0.00166 -0.00260 0.00457
F9 -0.00003 -0.00365 -0.00431
F10 0.01099 0.02105 0.00950
F11 0.00006 -0.00002 0.00148
F12 -0.00235 -0.00039 0.00853
F13 -0.00278 -0.00003 -0.00292
F14 -0.00039 -0.00040 0.00003
F15 -0.02125 -0.00826 -0.00214
F16 0.00105 -0.00077 -0.00002
F17 0.00383 0.01062 0.00077
F18 -0.00011 0.00077 0.00103
F19 -0.00141 0.00110 0.00219
F20 0.00002 0.00148 -0.00085
F21 -0.00251 -0.00041 -0.00018
F22 -0.00057 -0.00273 0.00221
F23 0.00278 0.00221 0.00213
F24 0.00208 -0.00206 0.00048
F25 -0.00011 -0.00112 0.00000
F26 0.01354 0.00375 -0.00417
F27 -0.00029 0.00182 0.00439
F28 0.00176 0.08943 -0.01035
F29 -0.00001 -0.00038 -0.00299
F30 0.00085 -0.00340 0.00130
F31 0.00025 0.00172 0.00230
F32 -0.00055 0.00067 -0.00049
F33 0.00079 -0.00199 0.00419
F34 0.00106 0.00204 0.00292
F35 0.01155 0.02876 0.01662
F36 0.00126 -0.00261 -0.00496
F37 0.02163 -0.00645 -0.00207
F38 -0.00028 -0.00022 -0.00099
F39 -0.00362 -0.00016 -0.00121
F40 -0.00083 -0.00064 0.00134
F41 0.00177 0.00171 0.00176
F42 -0.00002 -0.00474 0.00806
F43 0.00235 -0.00130 0.00059
F44 0.00091 0.00045 0.00055
Ti1 0.06629 -0.00434 0.00329
Ti2 -0.00316 0.06681 -0.00841
Mn1 0.00042 0.00004 0.00639
Mn2 -0.11230 -0.22998 -0.01887
Mn3 -0.00022 0.04985 0.00342
Fe1 0.00209 -0.00120 0.00177
Fe2 -0.00266 -0.00632 0.00368
Zr1 -0.00088 0.00516 0.00750
Zr2 0.00209 0.00143 -0.00443
Sn1 -0.00019 0.00130 0.00132
Sn2 0.00042 0.00344 -0.00647
Sn3 -0.00227 -0.00216 -0.00153

Mn2 moved by -0.00641 -0.01356 0.00001
F1 -0.00192 -0.00047 0.00535
F2 -0.00153 0.00173 0.00168
F3 0.00353 -0.00017 0.00138
F4 -0.01642 -0.00284 0.00755
F5 0.00046 0.00042 -0.00051
F6 0.00241 0.00842 -0.00212
F7 -0.00063 -0.00053 -0.00029
F8 -0.00276 0.00056 0.00535
F9 -0.00024 0.00314 0.00455
F10 -0.01128 -0.01990 -0.01127
F11 0.00054 0.00028 0.00089
F12 0.00012 0.00090 -0.00501
F13 0.00351 -0.00114 -0.00518
F14 0.00041 0.00202 -0.00002
F15 0.02455 0.00729 -0.00089
F16 -0.00096 0.00012 0.00062
F17 -0.00450 -0.01841 -0.00374
F18 -0.00032 0.00022 -0.00028
F19 -0.00134 -0.00185 0.00239
F20 0.00017 0.00027 0.00067
F21 0.00219 0.00096 0.00004
F22 0.00029 -0.00212 0.00215
F23 -0.00078 0.00139 0.00673
F24 0.00070 0.00410 -0.01109
F25 0.00012 0.00042 0.00040
F26 -0.01828 -0.00629 -0.00027
F27 -0.00076 0.00207 0.00321
F28 -0.00128 -0.07945 0.00750
F29 0.00010 -0.00011 0.00302
F30 0.00179 0.00043 0.00182
F31 -0.00098 -0.00193 -0.00226
F32 0.00057 -0.00018 0.00060
F33 0.00052 -0.00419 0.00640
F34 -0.00128 0.00088 -0.00133
F35 -0.01140 -0.02351 -0.02425
F36 -0.00109 0.00301 0.00397
F37 -0.02270 0.00599 0.00008
F38 -0.00026 -0.00029 0.00017
F39 0.00471 0.00091 -0.00029
F40 -0.00058 0.00065 -0.00102
F41 0.00165 -0.00210 0.00206
F42 0.00090 0.00415 -0.00572
F43 -0.00262 0.00132 -0.00126
F44 0.00009 0.00002 0.00134
Ti1 -0.06653 0.00559 -0.00718
Ti2 0.00102 -0.06634 0.00419
Mn1 -0.00234 -0.00141 -0.00447
Mn2 0.11436 0.22716 0.01840
Mn3 0.00034 -0.04896 -0.00919
Fe1 -0.00096 -0.00019 0.00017
Fe2 0.00249 0.00518 -0.00087
Zr1 0.00103 -0.00581 -0.00678
Zr2 0.00028 0.00062 0.00929
Sn1 0.00397 0.00260 -0.00518
Sn2 0.00079 -0.00407 0.00605
Sn3 0.00010 -0.00059 0.00231

Mn2 moved by 0.00223 0.00245 0.01463
F1 -0.00314 -0.00191 -0.00749
F2 -0.00153 -0.00281 0.00141
F3 -0.00308 -0.00022 0.00905
F4 -0.00291 0.00081 0.01258
F5 -0.00069 -0.00023 -0.01095
F6 -0.00141 -0.00247 -0.00005
F7 0.00978 0.00030 -0.00453
F8 -0.00246 -0.00131 0.00268
F9 -0.00067 -0.00132 0.00668
F10 0.02151 0.01607 0.11709
F11 -0.00015 0.00036 -0.00106
F12 0.00166 0.00387 -0.00498
F13 -0.00129 -0.00058 0.00295
F14 -0.00057 -0.00228 -0.00122
F15 0.00153 -0.00142 0.00052
F16 0.00172 -0.00073 -0.00271
F17 0.00176 0.00322 0.01275
F18 0.00013 0.00000 -0.00750
F19 -0.00237 -0.00042 -0.00012
F20 0.00109 -0.00816 -0.00654
F21 -0.00154 0.00010 -0.00124
F22 -0.00044 -0.00287 0.00060
F23 0.00549 -0.00258 0.00020
F24 0.00223 0.00083 0.00143
F25 -0.00022 0.00091 -0.00101
F26 0.00972 -0.00009 0.00873
F27 -0.00024 0.00380 0.00125
F28 0.00270 0.00982 0.01930
F29 -0.00013 -0.00157 -0.02101
F30 0.00135 -0.00270 0.00021
F31 0.00056 0.01213 -0.00477
F32 -0.00979 0.00127 -0.00660
F33 0.00115 0.00027 -0.00095
F34 -0.00358 0.00615 -0.00335
F35 0.02536 0.01787 0.37600
F36 0.00089 -0.00753 -0.00373
F37 -0.00065 -0.00082 0.00115
F38 -0.00017 -0.00075 -0.01015
F39 -0.00052 0.00114 0.00174
F40 -0.00017 0.00114 -0.00804
F41 0.00286 0.00022 -0.00133
F42 0.00009 -0.00093 0.00870
F43 0.00035 0.00107 -0.00132
F44 0.00092 -0.00080 -0.00208
Ti1 0.01511 0.00049 -0.02453
Ti2 -0.00179 0.00825 -0.02118
Mn1 0.00312 0.00504 0.02487
Mn2 -0.06401 -0.04877 -0.59297
Mn3 0.00064 0.00614 -0.01645
Fe1 0.00282 -0.00094 0.00630
Fe2 -0.01047 -0.00956 0.07098
Zr1 0.00130 0.01278 0.00981
Zr2 -0.00389 -0.00473 0.02515
Sn1 -0.00413 0.00817 0.01750
Sn2 0.00105 -0.00558 0.00848
Sn3 0.00512 -0.00820 0.01961

Mn2 moved by -0.00223 -0.00245 -0.01463
F1 -0.00025 0.00202 0.01066
F2 -0.00063 -0.00016 -0.00784
F3 0.00245 0.00138 -0.00986
F4 0.00394 -0.00071 -0.01429
F5 0.00148 0.00098 0.00844
F6 -0.00007 0.00261 -0.00532
F7 -0.01008 -0.00015 0.00439
F8 -0.00197 -0.00072 0.00725
F9 0.00044 0.00079 -0.00664
F10 -0.02355 -0.01606 -0.13609
F11 0.00075 -0.00009 0.00343
F12 -0.00385 -0.00326 0.00859
F13 0.00200 -0.00060 -0.01100
F14 0.00060 0.00395 0.00120
F15 0.00191 0.00046 -0.00351
F16 -0.00162 0.00009 0.00327
F17 -0.00278 -0.00601 -0.01576
F18 -0.00054 0.00101 0.00818
F19 -0.00040 -0.00043 0.00468
F20 -0.00092 0.00997 0.00637
F21 0.00122 0.00047 0.00105
F22 0.00024 -0.00199 0.00377
F23 -0.00339 0.00602 0.00864
F24 0.00059 0.00117 -0.01182
F25 0.00023 -0.00165 0.00138
F26 -0.01159 -0.00297 -0.01305
F27 -0.00080 0.00014 0.00633
F28 -0.00121 -0.00977 -0.02127
F29 0.00021 0.00108 0.02116
F30 0.00129 -0.00024 0.00292
F31 -0.00130 -0.01243 0.00479
F32 0.00984 -0.00080 0.00677
F33 0.00016 -0.00630 0.01135
F34 0.00329 -0.00308 0.00492
F35 -0.02312 -0.01216 -0.34736
F36 -0.00073 0.00803 0.00268
F37 -0.00049 0.00036 -0.00313
F38 -0.00036 0.00023 0.00931
F39 0.00157 -0.00022 -0.00322
F40 -0.00124 -0.00113 0.00832
F41 0.00059 -0.00060 0.00511
F42 0.00077 0.00043 -0.00650
F43 -0.00063 -0.00105 0.00060
F44 -0.00003 0.00122 0.00394
Ti1 -0.01529 0.00083 0.02045
Ti2 -0.00056 -0.00672 0.01667
Mn1 -0.00487 -0.00619 -0.02274
Mn2 0.06462 0.05107 0.57273
Mn3 -0.00039 -0.00612 0.01046
Fe1 -0.00173 -0.00044 -0.00433
Fe2 0.01039 0.00857 -0.06879
Zr1 -0.00117 -0.01355 -0.00882
Zr2 0.00611 0.00657 -0.02021
Sn1 0.00777 -0.00407 -0.02120
Sn2 0.00017 0.00492 -0.00862
Sn3 -0.00711 0.00524 -0.01861

Mn3 moved by 0.01500 0.00001 0.00001
F1 -0.00160 0.00044 -0.00099
F2 0.02469 -0.00167 -0.02319
F3 -0.00048 0.00051 -0.00116
F4 0.00035 0.00106 -0.00118
F5 0.00030 0.00052 -0.00098
F6 -0.00779 0.00131 -0.00233
F7 -0.00028 0.00035 -0.00012
F8 -0.00201 -0.00082 0.00537
F9 -0.00995 -0.00037 0.00218
F10 -0.00032 0.00045 -0.00136
F11 0.00202 0.00019 0.00163
F12 -0.00133 -0.00095 -0.00303
F13 0.00050 -0.00038 -0.00417
F14 0.00025 -0.00158 0.00076
F15 0.04758 -0.00208 0.00706
F16 0.00102 -0.00017 0.00001
F17 -0.00965 -0.00237 -0.00146
F18 -0.00022 0.00027 0.00071
F19 -0.00141 0.00085 0.00237
F20 -0.00044 0.00146 -0.00044
F21 -0.00136 0.00028 0.00031
F22 -0.00184 -0.00241 0.00237
F23 0.00091 0.00085 0.00831
F24 -0.00694 0.00106 -0.00614
F25 -0.00032 -0.00083 0.00037
F26 -0.00010 -0.00246 -0.00237
F27 -0.00169 0.00193 0.00406
F28 0.00621 -0.00369 -0.00269
F29 0.00000 -0.00028 -0.00056
F30 0.00201 -0.00144 0.00187
F31 0.00014 0.00124 0.00071
F32 0.00016 0.00006 0.00007
F33 -0.00075 -0.00293 0.00555
F34 -0.00073 0.00262 0.00465
F35 0.00039 0.00277 -0.00291
F36 -0.00316 -0.00050 -0.00495
F37 0.03383 0.00257 0.01440
F38 -0.00029 -0.00037 0.00031
F39 0.00551 0.00009 -0.00152
F40 -0.00029 0.00011 0.00003
F41 0.00166 -0.00201 0.00244
F42 0.01897 0.00127 -0.00865
F43 0.00294 0.00149 -0.00215
F44 0.00194 0.00016 0.00127
Ti1 -0.00072 -0.00257 -0.00126
Ti2 0.15587 -0.00084 -0.01202
Mn1 -0.00071 -0.00097 0.00425
Mn2 0.00020 0.00082 -0.00103
Mn3 -0.26029 0.00484 0.02050
Fe1 0.00050 0.00055 0.00086
Fe2 -0.00039 -0.00196 0.00134
Zr1 0.00679 0.00214 0.00360
Zr2 0.00080 0.00203 0.00624
Sn1 0.00249 0.00321 -0.00710
Sn2 -0.00289 -0.00106 -0.00592
Sn3 -0.00011 -0.00286 -0.00408

Mn3 moved by -0.01500 -0.00001 -0.00001
F1 -0.00156 -0.00009 0.00450
F2 -0.02632 -0.00115 0.01387
F3 -0.00019 0.00072 0.00039
F4 0.00131 -0.00096 -0.00081
F5 0.00051 0.00023 -0.00146
F6 0.00630 -0.00062 -0.00306
F7 -0.00002 -0.00020 -0.00006
F8 -0.00244 -0.00122 0.00456
F9 0.00966 -0.00017 -0.00175
F10 -0.00011 0.00038 -0.00092
F11 -0.00144 0.00008 0.00075
F12 -0.00089 0.00142 0.00658
F13 0.00023 -0.00075 -0.00396
F14 -0.00024 0.00334 -0.00080
F15 -0.03532 0.00096 -0.00904
F16 -0.00097 -0.00048 0.00058
F17 0.00860 -0.00064 -0.00167
F18 -0.00021 0.00072 0.00001
F19 -0.00134 -0.00162 0.00221
F20 0.00063 0.00032 0.00028
F21 0.00121 0.00027 -0.00047
F22 0.00158 -0.00244 0.00198
F23 0.00104 0.00275 0.00053
F24 0.00974 0.00094 -0.00450
F25 0.00033 0.00014 0.00003
F26 -0.00253 -0.00066 -0.00212
F27 0.00065 0.00197 0.00352
F28 -0.00473 0.00352 0.00052
F29 0.00009 -0.00022 0.00063
F30 0.00066 -0.00154 0.00125
F31 -0.00088 -0.00157 -0.00074
F32 -0.00009 0.00042 0.00008
F33 0.00208 -0.00321 0.00497
F34 0.00049 0.00029 -0.00311
F35 0.00016 0.00268 -0.00217
F36 0.00337 0.00088 0.00403
F37 -0.04348 -0.00324 -0.01709
F38 -0.00025 -0.00014 -0.00114
F39 -0.00446 0.00180 -0.00005
F40 -0.00112 -0.00010 0.00027
F41 0.00176 0.00164 0.00137
F42 -0.01845 -0.00187 0.01128
F43 -0.00331 -0.00148 0.00151
F44 -0.00095 0.00030 0.00062
Ti1 0.00054 0.00282 -0.00270
Ti2 -0.15817 0.00202 0.00782
Mn1 -0.00124 -0.00036 -0.00239
Mn2 0.00049 0.00124 -0.00219
Mn3 0.25996 -0.00458 -0.02406
Fe1 0.00062 -0.00203 0.00108
Fe2 0.00029 0.00099 0.00132
Zr1 -0.00666 -0.00279 -0.00308
Zr2 0.00150 -0.00001 -0.00137
Sn1 0.00133 0.00073 0.00327
Sn2 0.00420 0.00042 0.00585
Sn3 -0.00199 0.00007 0.00493

Mn3 moved by 0.00641 0.01356 -0.00001
F1 -0.00086 0.00024 0.00316
F2 0.00973 0.02714 -0.01780
F3 -0.00096 -0.00319 0.00499
F4 0.02252 -0.00711 0.00011
F5 0.00043 0.00036 -0.00092
F6 -0.00340 -0.01066 -0.00253
F7 0.00181 -0.00026 0.00003
F8 -0.00224 0.00122 0.00536
F9 -0.00405 0.00042 0.00077
F10 -0.00049 -0.00338 -0.00763
F11 0.00071 0.00046 0.00072
F12 -0.00277 -0.00028 -0.00446
F13 0.00072 -0.00462 -0.01016
F14 0.00012 0.00002 0.00158
F15 0.01647 0.00126 0.00139
F16 0.00072 0.00018 0.00036
F17 -0.00456 -0.00111 -0.00161
F18 -0.00032 0.00038 0.00071
F19 -0.00115 -0.00166 0.00215
F20 0.00004 -0.00053 -0.00020
F21 -0.00191 0.00068 0.00063
F22 -0.00099 -0.00245 0.00248
F23 -0.00042 0.00160 0.01028
F24 -0.00225 0.00158 -0.00590
F25 -0.00008 -0.00074 0.00048
F26 -0.02302 -0.00957 -0.00155
F27 -0.00095 0.00227 0.00361
F28 0.00179 0.07868 0.00963
F29 0.00012 -0.00015 0.00082
F30 0.00157 0.00010 0.00175
F31 -0.00026 0.00338 -0.00125
F32 -0.00185 -0.00020 -0.00008
F33 0.00041 -0.00420 0.00563
F34 0.00114 0.00197 -0.00115
F35 0.00068 -0.00098 0.00168
F36 0.00108 0.00119 -0.00034
F37 0.01755 0.00443 0.00629
F38 -0.00032 -0.00038 0.00083
F39 -0.00021 0.02671 -0.00485
F40 -0.00049 0.00072 -0.00068
F41 0.00128 -0.00327 0.00252
F42 0.01013 0.01573 -0.01038
F43 0.00179 0.00275 -0.00200
F44 0.00100 0.00024 0.00160
Ti1 -0.00084 0.07165 0.00310
Ti2 0.06639 -0.00367 -0.00665
Mn1 -0.00184 -0.00103 -0.00120
Mn2 0.00033 0.04966 -0.00389
Mn3 -0.10656 -0.23339 0.01446
Fe1 0.00062 0.00242 -0.00374
Fe2 -0.00106 0.00135 0.00663
Zr1 0.00274 -0.00152 0.00060
Zr2 0.00188 0.00093 0.00806
Sn1 0.00368 0.00232 -0.00912
Sn2 -0.00172 -0.00581 -0.00656
Sn3 -0.00190 -0.00187 0.00207

Mn3 moved by -0.00641 -0.01356 0.00001
F1 -0.00232 0.00007 0.00038
F2 -0.01160 -0.02987 0.00901
F3 0.00030 0.00431 -0.00558
F4 -0.02093 0.00718 -0.00209
F5 0.00038 0.00039 -0.00155
F6 0.00196 0.01052 -0.00287
F7 -0.00211 0.00042 -0.00018
F8 -0.00221 -0.00329 0.00459
F9 0.00382 -0.00098 -0.00075
F10 0.00003 0.00433 0.00552
F11 -0.00010 -0.00018 0.00165
F12 0.00048 0.00084 0.00800
F13 0.00003 0.00338 0.00187
F14 -0.00009 0.00179 -0.00158
F15 -0.01131 -0.00292 -0.00434
F16 -0.00063 -0.00081 0.00021
F17 0.00349 -0.00136 -0.00155
F18 -0.00011 0.00063 0.00000
F19 -0.00159 0.00088 0.00243
F20 0.00014 0.00241 0.00004
F21 0.00168 -0.00012 -0.00084
F22 0.00074 -0.00242 0.00188
F23 0.00245 0.00193 -0.00154
F24 0.00507 0.00040 -0.00451
F25 0.00009 -0.00005 -0.00009
F26 0.02051 0.00643 -0.00297
F27 -0.00010 0.00164 0.00399
F28 0.00084 -0.08766 -0.01296
F29 -0.00004 -0.00034 -0.00070
F30 0.00110 -0.00310 0.00141
F31 -0.00048 -0.00374 0.00129
F32 0.00192 0.00068 0.00026
F33 0.00090 -0.00190 0.00488
F34 -0.00134 0.00105 0.00275
F35 -0.00015 0.00654 -0.00684
F36 -0.00089 -0.00074 -0.00072
F37 -0.02077 -0.00427 -0.00845
F38 -0.00022 -0.00013 -0.00162
F39 0.00051 -0.02018 0.00310
F40 -0.00091 -0.00071 0.00100
F41 0.00214 0.00292 0.00127
F42 -0.00949 -0.01657 0.01290
F43 -0.00209 -0.00279 0.00133
F44 -0.00004 0.00020 0.00029
Ti1 0.00049 -0.06952 -0.00686
Ti2 -0.06875 0.00498 0.00229
Mn1 -0.00009 -0.00021 0.00300
Mn2 0.00047 -0.04894 0.00075
Mn3 0.10665 0.23729 -0.01666
Fe1 0.00048 -0.00382 0.00550
Fe2 0.00098 -0.00239 -0.00419
Zr1 -0.00262 0.00083 0.00037
Zr2 0.00047 0.00098 -0.00319
Sn1 0.00010 0.00176 0.00535
Sn2 0.00299 0.00521 0.00647
Sn3 -0.00023 -0.00103 -0.00126

Mn3 moved by 0.00223 0.00245 0.01463
F1 -0.00364 0.00187 -0.00355
F2 -0.01440 -0.00018 0.33895
F3 -0.00092 0.00016 0.00633
F4 0.00885 -0.00164 0.00126
F5 -0.00022 -0.00037 -0.01124
F6 -0.00200 0.00242 0.00027
F7 -0.00008 -0.00001 -0.00148
F8 0.00008 -0.00107 -0.00015
F9 -0.00118 -0.00010 0.01209
F10 -0.00017 -0.00070 0.00182
F11 -0.00051 -0.00140 -0.00301
F12 -0.00496 -0.00304 -0.00791
F13 0.00023 -0.00168 0.00217
F14 0.00015 0.01464 -0.00621
F15 -0.00323 -0.00060 0.01197
F16 -0.00213 0.00107 -0.00454
F17 -0.00210 -0.00438 0.00137
F18 -0.00031 -0.00039 -0.00957
F19 -0.00160 0.00118 0.00068
F20 0.00008 0.00317 -0.00259
F21 0.01054 0.00033 -0.00596
F22 0.00007 -0.00221 0.00090
F23 0.00544 0.00747 0.00185
F24 0.00115 0.00102 0.00103
F25 -0.00073 -0.00226 -0.00139
F26 -0.00879 -0.00338 0.00018
F27 -0.00014 0.00163 0.00118
F28 0.00025 0.01741 0.02118
F29 -0.00027 -0.00100 -0.01060
F30 -0.00093 -0.00010 -0.00201
F31 -0.00014 -0.01101 -0.00631
F32 0.00014 0.00007 -0.00173
F33 0.00157 -0.00406 0.00352
F34 0.00403 -0.00283 -0.00322
F35 0.00050 0.00266 0.00453
F36 -0.00460 0.00064 -0.00148
F37 0.02070 0.00136 0.01652
F38 -0.00008 0.00024 -0.00932
F39 0.00002 0.00751 0.01319
F40 -0.00010 -0.00012 -0.01068
F41 0.00179 0.00068 -0.00050
F42 -0.01474 -0.00894 0.10444
F43 -0.01103 -0.00110 -0.00731
F44 0.00033 0.00148 -0.00149
Ti1 -0.00052 0.01011 -0.02080
Ti2 0.02946 -0.00069 -0.02950
Mn1 0.00385 -0.00625 0.01693
Mn2 0.00010 0.01653 -0.01657
Mn3 -0.01537 -0.03588 -0.54463
Fe1 0.00152 -0.00668 0.00644
Fe2 0.00049 0.00570 0.01095
Zr1 0.00697 -0.00109 0.00934
Zr2 0.00620 0.00623 0.03060
Sn1 -0.00518 -0.00801 0.01720
Sn2 0.00299 0.00024 0.06862
Sn3 -0.00745 0.00531 0.01807

Mn3 moved by -0.00223 -0.00245 -0.01463
F1 0.00041 -0.00150 0.00705
F2 0.00973 -0.00384 -0.31526
F3 0.00026 0.00101 -0.00711
F4 -0.00728 0.00173 -0.00324
F5 0.00103 0.00111 0.00871
F6 0.00052 -0.00231 -0.00565
F7 -0.00023 0.00017 0.00129
F8 -0.00446 -0.00095 0.01003
F9 0.00092 -0.00044 -0.01206
F10 -0.00027 0.00159 -0.00408
F11 0.00110 0.00163 0.00534
F12 0.00260 0.00350 0.01146
F13 0.00051 0.00049 -0.01025
F14 -0.00013 -0.01288 0.00621
F15 0.00636 -0.00042 -0.01485
F16 0.00221 -0.00171 0.00508
F17 0.00106 0.00176 -0.00451
F18 -0.00012 0.00138 0.01025
F19 -0.00114 -0.00195 0.00389
F20 0.00010 -0.00133 0.00239
F21 -0.01077 0.00022 0.00577
F22 -0.00034 -0.00265 0.00347
F23 -0.00336 -0.00382 0.00702
F24 0.00167 0.00098 -0.01134
F25 0.00075 0.00152 0.00175
F26 0.00625 0.00026 -0.00467
F27 -0.00091 0.00227 0.00641
F28 0.00139 -0.01754 -0.02312
F29 0.00035 0.00052 0.01065
F30 0.00351 -0.00282 0.00507
F31 -0.00060 0.01070 0.00634
F32 -0.00006 0.00041 0.00187
F33 -0.00025 -0.00207 0.00700
F34 -0.00415 0.00572 0.00481
F35 0.00005 0.00285 -0.00961
F36 0.00482 -0.00024 0.00040
F37 -0.02202 -0.00173 -0.01798
F38 -0.00045 -0.00075 0.00845
F39 0.00100 -0.00666 -0.01473
F40 -0.00131 0.00012 0.01094
F41 0.00163 -0.00107 0.00431
F42 0.01776 0.01023 -0.11606
F43 0.01075 0.00107 0.00669
F44 0.00063 -0.00101 0.00336
Ti1 0.00031 -0.00904 0.01674
Ti2 -0.03167 0.00194 0.02493
Mn1 -0.00565 0.00480 -0.01499
Mn2 0.00060 -0.01502 0.01333
Mn3 0.01619 0.03591 0.52213
Fe1 -0.00041 0.00527 -0.00444
Fe2 -0.00059 -0.00677 -0.00828
Zr1 -0.00690 0.00043 -0.00831
Zr2 -0.00373 -0.00415 -0.02559
Sn1 0.00882 0.01183 -0.02094
Sn2 -0.00169 -0.00080 -0.06910
Sn3 0.00517 -0.00803 -0.01713

Fe1 moved by 0.01500 0.00001 0.00001
F1 -0.00174 0.00009 0.00131
F2 -0.00104 -0.00148 -0.00351
F3 0.01092 0.00139 0.00245
F4 0.00277 0.00009 0.00081
F5 0.00025 0.00101 -0.00255
F6 -0.00027 -0.00056 -0.00286
F7 0.07112 0.01700 -0.00229
F8 -0.00155 -0.00033 0.00484
F9 0.00004 -0.00013 0.00163
F10 -0.01017 0.00095 -0.00362
F11 0.00076 -0.00014 0.00119
F12 -0.00114 0.00028 0.00212
F13 0.00084 -0.00073 -0.00498
F14 0.01199 -0.00483 0.00245
F15 0.00122 -0.00029 -0.00145
F16 0.00329 -0.00471 0.00204
F17 -0.00091 -0.00091 -0.00152
F18 0.00039 0.00179 0.00190
F19 -0.00184 -0.00038 0.00210
F20 -0.01055 0.00471 -0.00102
F21 -0.00203 0.00209 -0.00003
F22 -0.00071 -0.00247 0.00177
F23 0.00117 0.00175 0.00431
F24 0.00141 0.00100 -0.00524
F25 0.01443 -0.01024 0.00240
F26 0.00036 -0.00175 -0.00278
F27 -0.00110 0.00280 0.00319
F28 -0.00002 -0.00004 -0.00121
F29 -0.00831 0.00016 -0.00158
F30 0.00085 -0.00098 0.00168
F31 -0.01020 0.00513 -0.00061
F32 0.07141 0.01412 -0.01935
F33 0.00021 -0.00258 0.00539
F34 -0.00010 0.00152 0.00077
F35 0.00011 0.00270 -0.00310
F36 -0.00248 -0.00498 -0.00108
F37 0.00003 -0.00052 -0.00094
F38 0.00906 0.00010 0.00170
F39 0.00124 0.00058 -0.00086
F40 -0.00225 -0.00142 0.00044
F41 0.00203 -0.00137 0.00159
F42 0.00011 0.00077 -0.00045
F43 0.00101 -0.00560 0.00086
F44 0.00097 0.00024 0.00217
Ti1 -0.00741 0.00086 -0.00001
Ti2 -0.00139 0.00054 -0.00356
Mn1 0.00355 -0.00097 0.00158
Mn2 0.00412 0.00058 0.00030
Mn3 0.00006 0.00025 -0.00189
Fe1 -0.27906 0.00049 0.00519
Fe2 0.12993 -0.01076 0.00819
Zr1 0.00006 -0.00001 0.00162
Zr2 0.00157 0.00101 0.00004
Sn1 -0.00282 0.00180 0.00034
Sn2 0.00102 -0.00582 -0.00135
Sn3 -0.00120 -0.00189 0.00134

Fe1 moved by -0.01500 -0.00001 -0.00001
F1 -0.00145 0.00024 0.00225
F2 -0.00111 -0.00146 -0.00307
F3 -0.01176 -0.00038 -0.00414
F4 -0.00131 -0.00001 -0.00280
F5 0.00056 -0.00023 0.00007
F6 -0.00122 0.00077 -0.00250
F7 -0.08467 -0.01874 0.00212
F8 -0.00287 -0.00167 0.00507
F9 -0.00028 -0.00037 -0.00147
F10 0.00968 -0.00004 0.00137
F11 -0.00016 0.00041 0.00119
F12 -0.00111 0.00024 0.00153
F13 -0.00011 -0.00044 -0.00319
F14 -0.01226 0.00714 -0.00259
F15 0.00212 -0.00068 -0.00155
F16 -0.00326 0.00412 -0.00147
F17 -0.00012 -0.00183 -0.00163
F18 -0.00080 -0.00082 -0.00121
F19 -0.00090 -0.00038 0.00249
F20 0.01066 -0.00280 0.00083
F21 0.00173 -0.00153 -0.00014
F22 0.00039 -0.00238 0.00260
F23 0.00082 0.00181 0.00457
F24 0.00139 0.00100 -0.00530
F25 -0.01407 0.00865 -0.00190
F26 -0.00281 -0.00138 -0.00170
F27 0.00005 0.00109 0.00441
F28 0.00155 0.00030 -0.00087
F29 0.00843 -0.00064 0.00178
F30 0.00179 -0.00201 0.00147
F31 0.00955 -0.00548 0.00063
F32 -0.05948 -0.01215 0.01732
F33 0.00111 -0.00354 0.00514
F34 -0.00012 0.00145 0.00084
F35 0.00043 0.00278 -0.00212
F36 0.00273 0.00551 0.00005
F37 -0.00107 0.00006 -0.00104
F38 -0.00948 -0.00055 -0.00203
F39 -0.00020 0.00040 -0.00061
F40 0.00081 0.00138 -0.00007
F41 0.00138 0.00094 0.00221
F42 0.00074 -0.00134 0.00278
F43 -0.00123 0.00553 -0.00156
F44 0.00008 0.00021 -0.00026
Ti1 0.00732 0.00047 -0.00423
Ti2 -0.00094 0.00068 -0.00078
Mn1 -0.00544 -0.00035 0.00009
Mn2 -0.00344 0.00078 -0.00324
Mn3 0.00018 0.00005 -0.00386
Fe1 0.28163 -0.00122 -0.00033
Fe2 -0.13005 0.00972 -0.00570
Zr1 -0.00009 -0.00111 -0.00080
Zr2 0.00078 0.00103 0.00469
Sn1 0.00654 0.00217 -0.00406
Sn2 0.00029 0.00554 0.00111
Sn3 -0.00094 -0.00098 -0.00052

Fe1 moved by 0.00641 0.01356 -0.00001
F1 -0.00156 0.00012 0.00136
F2 -0.00123 -0.00152 -0.00216
F3 0.00535 0.01336 0.00750
F4 0.00221 0.00089 -0.00040
F5 0.00070 -0.00479 0.00532
F6 -0.00061 0.00113 -0.00355
F7 0.03902 0.01974 -0.00116
F8 -0.00176 0.00207 0.00596
F9 0.00068 -0.00620 -0.00768
F10 -0.00467 0.00170 -0.00230
F11 -0.00161 -0.00036 0.00137
F12 -0.00084 0.00037 0.00066
F13 0.00049 -0.00019 -0.00598
F14 -0.00746 0.05876 -0.01439
F15 0.00389 -0.00095 -0.00174
F16 -0.01256 -0.01084 0.00048
F17 -0.00046 -0.00264 -0.00158
F18 0.00153 -0.00650 -0.01020
F19 -0.00167 -0.00140 0.00224
F20 -0.00251 -0.00103 0.00068
F21 0.01677 -0.00826 -0.00050
F22 -0.00121 -0.00205 0.00171
F23 0.00095 0.00206 0.00409
F24 0.00138 0.00104 -0.00685
F25 -0.01269 0.09059 -0.01668
F26 -0.00139 -0.00087 -0.00287
F27 0.00148 0.00103 0.00447
F28 0.00033 -0.00068 -0.00124
F29 -0.00407 0.00055 -0.00042
F30 0.00123 -0.00172 0.00165
F31 -0.00369 0.00214 -0.00004
F32 0.03456 0.01802 -0.01021
F33 0.00247 -0.00366 0.00463
F34 -0.00015 0.00132 0.00087
F35 0.00025 0.00268 -0.00300
F36 -0.00887 -0.00923 -0.00595
F37 -0.00230 -0.00090 -0.00140
F38 0.00422 0.00874 0.00194
F39 0.00060 0.00299 0.00087
F40 -0.00303 -0.00406 0.00030
F41 0.00176 -0.00041 0.00057
F42 -0.00064 -0.00689 0.00958
F43 -0.01289 -0.01146 0.00073
F44 0.00177 0.00070 0.00116
Ti1 -0.00314 -0.00758 0.00266
Ti2 -0.00154 0.00394 0.00520
Mn1 0.00032 -0.00130 0.00115
Mn2 0.00171 0.00026 -0.00092
Mn3 0.00127 0.00273 -0.00856
Fe1 -0.11761 -0.26845 0.01568
Fe2 0.06517 -0.01289 0.00516
Zr1 0.01377 0.07025 0.00957
Zr2 0.00127 0.00727 0.00847
Sn1 -0.00059 -0.00368 0.00318
Sn2 0.00721 0.06418 0.00586
Sn3 -0.00163 0.00184 -0.00542

Fe1 moved by -0.00641 -0.01356 0.00001
F1 -0.00162 0.00020 0.00217
F2 -0.00091 -0.00141 -0.00442
F3 -0.00619 -0.01254 -0.00908
F4 -0.00072 -0.00082 -0.00155
F5 0.00014 0.00551 -0.00771
F6 -0.00087 -0.00089 -0.00182
F7 -0.04260 -0.01926 0.00099
F8 -0.00265 -0.00403 0.00397
F9 -0.00090 0.00562 0.00772
F10 0.00424 -0.00081 0.00019
F11 0.00221 0.00063 0.00102
F12 -0.00142 0.00016 0.00301
F13 0.00025 -0.00098 -0.00219
F14 0.00904 -0.06524 0.01569
F15 -0.00054 -0.00001 -0.00128
F16 0.01271 0.01031 0.00011
F17 -0.00057 -0.00014 -0.00157
F18 -0.00197 0.00756 0.01102
F19 -0.00107 0.00060 0.00235
F20 0.00271 0.00272 -0.00086
F21 -0.01704 0.00881 0.00033
F22 0.00090 -0.00280 0.00265
F23 0.00104 0.00150 0.00479
F24 0.00141 0.00097 -0.00372
F25 0.01083 -0.08122 0.01572
F26 -0.00108 -0.00226 -0.00159
F27 -0.00253 0.00288 0.00314
F28 0.00119 0.00099 -0.00083
F29 0.00416 -0.00104 0.00048
F30 0.00142 -0.00124 0.00149
F31 0.00294 -0.00227 0.00005
F32 -0.03171 -0.01785 0.00988
F33 -0.00115 -0.00246 0.00590
F34 -0.00007 0.00164 0.00074
F35 0.00029 0.00279 -0.00220
F36 0.00917 0.00969 0.00490
F37 0.00125 0.00043 -0.00060
F38 -0.00467 -0.00910 -0.00242
F39 0.00044 -0.00204 -0.00236
F40 0.00159 0.00408 0.00009
F41 0.00165 -0.00005 0.00324
F42 0.00148 0.00638 -0.00729
F43 0.01250 0.01133 -0.00143
F44 -0.00074 -0.00025 0.00072
Ti1 0.00301 0.00897 -0.00690
Ti2 -0.00080 -0.00269 -0.00941
Mn1 -0.00223 -0.00001 0.00068
Mn2 -0.00102 0.00111 -0.00218
Mn3 -0.00102 -0.00249 0.00290
Fe1 0.11961 0.26533 -0.01259
Fe2 -0.06532 0.01186 -0.00262
Zr1 -0.01389 -0.07055 -0.00872
Zr2 0.00108 -0.00528 -0.00386
Sn1 0.00433 0.00763 -0.00685
Sn2 -0.00578 -0.06538 -0.00619
Sn3 -0.00053 -0.00466 0.00613

Fe1 moved by 0.00223 0.00245 0.01463
F1 -0.00117 -0.00046 -0.00353
F2 -0.00068 -0.00049 -0.00796
F3 0.01131 0.02206 0.12428
F4 0.01340 0.00115 -0.00653
F5 0.00079 0.00096 0.00364
F6 0.00011 -0.01252 -0.00959
F7 0.01635 0.00502 0.01249
F8 -0.00219 0.01219 -0.00147
F9 -0.00066 -0.00473 0.00396
F10 -0.00342 0.00008 0.00587
F11 -0.00033 0.00052 -0.00019
F12 -0.00126 0.00024 -0.00525
F13 0.00103 -0.00107 -0.02410
F14 0.00187 0.00387 0.01203
F15 0.00124 -0.00077 -0.00249
F16 -0.00141 -0.00415 0.00524
F17 -0.00079 0.00051 -0.00227
F18 -0.00045 -0.00396 0.00336
F19 -0.00144 -0.00234 0.00101
F20 -0.00024 -0.00096 0.00294
F21 0.00136 0.00015 0.00278
F22 -0.00978 -0.00214 -0.00246
F23 0.00046 0.00131 -0.00251
F24 0.00075 0.00051 -0.01297
F25 0.00141 0.00587 0.01389
F26 -0.01294 -0.00046 -0.00962
F27 -0.00139 0.00370 0.00225
F28 0.00066 -0.00418 -0.00209
F29 -0.00187 -0.00035 0.00144
F30 0.00130 -0.00016 0.00074
F31 -0.00099 0.00195 0.00312
F32 -0.00078 0.00166 0.01403
F33 0.00198 -0.00359 0.00341
F34 0.00040 0.00249 -0.00451
F35 0.00005 0.00211 -0.00685
F36 0.00133 0.00143 0.00408
F37 0.00018 -0.00081 -0.00176
F38 0.00695 0.00656 0.02017
F39 0.00091 0.01205 -0.00495
F40 -0.00095 -0.00006 0.00244
F41 0.00136 -0.01289 -0.00428
F42 0.00030 -0.00007 0.00505
F43 -0.00192 -0.00299 0.00401
F44 0.01217 0.00006 -0.00300
Ti1 -0.00761 -0.00903 0.08334
Ti2 -0.00102 0.01019 0.00888
Mn1 -0.00158 0.00001 0.01025
Mn2 0.00174 0.00105 0.00375
Mn3 0.00022 -0.00433 0.00238
Fe1 -0.03803 -0.03518 -0.27197
Fe2 0.01355 -0.00217 -0.01645
Zr1 0.00032 0.00651 -0.02043
Zr2 0.00069 0.00718 0.01223
Sn1 -0.00212 0.00242 0.06331
Sn2 0.00127 0.00460 -0.01816
Sn3 -0.00041 -0.00862 0.00890

Fe1 moved by -0.00223 -0.00245 -0.01463
F1 -0.00201 0.00078 0.00703
F2 -0.00147 -0.00244 0.00142
F3 -0.01158 -0.01974 -0.10922
F4 -0.01180 -0.00105 0.00449
F5 0.00001 -0.00021 -0.00622
F6 -0.00158 0.01264 0.00417
F7 -0.01609 -0.00471 -0.01232
F8 -0.00222 -0.01431 0.01146
F9 0.00040 0.00414 -0.00367
F10 0.00295 0.00081 -0.00786
F11 0.00093 -0.00025 0.00254
F12 -0.00099 0.00029 0.00887
F13 -0.00028 -0.00009 0.01596
F14 -0.00199 -0.00136 -0.01213
F15 0.00211 -0.00020 -0.00050
F16 0.00149 0.00352 -0.00473
F17 -0.00024 -0.00326 -0.00085
F18 0.00003 0.00502 -0.00274
F19 -0.00129 0.00157 0.00356
F20 0.00043 0.00273 -0.00313
F21 -0.00167 0.00040 -0.00295
F22 0.00961 -0.00272 0.00687
F23 0.00153 0.00224 0.01140
F24 0.00206 0.00147 0.00245
F25 -0.00126 -0.00764 -0.01340
F26 0.01042 -0.00265 0.00506
F27 0.00036 0.00018 0.00533
F28 0.00086 0.00444 0.00004
F29 0.00198 -0.00015 -0.00150
F30 0.00134 -0.00282 0.00239
F31 0.00025 -0.00214 -0.00310
F32 0.00005 -0.00130 -0.01365
F33 -0.00067 -0.00251 0.00710
F34 -0.00061 0.00047 0.00611
F35 0.00049 0.00337 0.00168
F36 -0.00113 -0.00102 -0.00506
F37 -0.00123 0.00033 -0.00021
F38 -0.00795 -0.00773 -0.02779
F39 0.00014 -0.01100 0.00342
F40 -0.00045 0.00008 -0.00220
F41 0.00204 0.01257 0.00812
F42 0.00056 -0.00049 -0.00260
F43 0.00168 0.00301 -0.00466
F44 -0.01130 0.00039 0.00493
Ti1 0.00735 0.01024 -0.08678
Ti2 -0.00132 -0.00882 -0.01331
Mn1 -0.00034 -0.00130 -0.00833
Mn2 -0.00102 0.00030 -0.00694
Mn3 0.00003 0.00457 -0.00825
Fe1 0.03948 0.03346 0.26476
Fe2 -0.01369 0.00114 0.01901
Zr1 -0.00024 -0.00737 0.02118
Zr2 0.00166 -0.00529 -0.00734
Sn1 0.00594 0.00153 -0.06808
Sn2 -0.00001 -0.00509 0.01801
Sn3 -0.00175 0.00586 -0.00798

Fe2 moved by 0.01500 0.00001 0.00001
F1 -0.00139 0.00037 0.00335
F2 -0.00102 -0.00142 -0.00329
F3 -0.00951 -0.00008 -0.00046
F4 0.00037 0.00021 -0.00270
F5 0.00048 -0.00047 -0.00179
F6 -0.00119 -0.00010 -0.00272
F7 0.08163 -0.01895 0.00613
F8 -0.00282 -0.00109 0.00477
F9 -0.00036 -0.00024 -0.00002
F10 0.01379 0.00517 -0.01629
F11 0.00035 0.00038 0.00122
F12 -0.00121 0.00008 0.00196
F13 0.00001 -0.00052 -0.00386
F14 -0.00973 -0.00098 0.00029
F15 0.00171 -0.00071 -0.00154
F16 -0.00036 0.00390 -0.00083
F17 -0.00005 -0.00312 -0.00110
F18 -0.00100 -0.00037 0.00058
F19 -0.00070 0.00057 0.00250
F20 0.01558 0.01004 0.00499
F21 -0.00315 -0.00250 -0.00045
F22 -0.00021 -0.00240 0.00260
F23 0.00070 0.00185 0.00462
F24 0.00136 0.00087 -0.00490
F25 -0.01114 -0.00226 0.00064
F26 -0.00397 -0.00148 -0.00149
F27 -0.00068 0.00092 0.00456
F28 0.00178 0.00195 -0.00066
F29 0.00956 0.00202 -0.00221
F30 0.00185 -0.00232 0.00186
F31 0.01593 0.01488 0.00520
F32 0.06067 -0.01442 0.01583
F33 0.00081 -0.00373 0.00539
F34 -0.00002 0.00146 0.00092
F35 0.00050 0.00291 -0.00038
F36 0.00483 0.00681 0.00136
F37 -0.00077 0.00000 -0.00107
F38 -0.00945 -0.00090 0.00079
F39 -0.00002 0.00037 -0.00091
F40 0.00225 0.00147 0.00206
F41 0.00127 0.00008 0.00212
F42 0.00098 -0.00126 -0.00063
F43 0.00272 0.00526 -0.00152
F44 0.00161 0.00035 -0.00040
Ti1 0.00651 0.00058 -0.00108
Ti2 -0.00093 0.00226 -0.00210
Mn1 -0.00651 -0.00206 -0.00510
Mn2 -0.00392 -0.00016 -0.01156
Mn3 -0.00022 -0.00086 -0.00210
Fe1 0.13056 0.01002 -0.00674
Fe2 -0.28499 -0.02377 0.00979
Zr1 -0.00573 0.00099 -0.00482
Zr2 0.00087 0.00211 0.00262
Sn1 0.00699 0.00229 -0.00214
Sn2 -0.00358 0.00735 -0.00202
Sn3 -0.00103 -0.00146 0.00061

Fe2 moved by -0.01500 -0.00001 -0.00001
F1 -0.00179 -0.00004 0.00016
F2 -0.00112 -0.00151 -0.00328
F3 0.00885 0.00125 -0.00029
F4 0.00124 -0.00013 0.00070
F5 0.00034 0.00119 -0.00068
F6 -0.00028 0.00023 -0.00268
F7 -0.06892 0.01734 -0.00556
F8 -0.00159 -0.00098 0.00517
F9 0.00012 -0.00032 0.00016
F10 -0.01380 -0.00415 0.01360
F11 0.00024 -0.00012 0.00115
F12 -0.00104 0.00045 0.00169
F13 0.00074 -0.00066 -0.00441
F14 0.00979 0.00271 -0.00029
F15 0.00164 -0.00025 -0.00147
F16 0.00049 -0.00448 0.00142
F17 -0.00097 0.00032 -0.00202
F18 0.00058 0.00141 0.00017
F19 -0.00204 -0.00138 0.00207
F20 -0.01504 -0.00760 -0.00496
F21 0.00286 0.00307 0.00029
F22 0.00000 -0.00246 0.00177
F23 0.00129 0.00170 0.00427
F24 0.00145 0.00112 -0.00565
F25 0.01111 0.00145 -0.00027
F26 0.00137 -0.00164 -0.00301
F27 -0.00035 0.00297 0.00304
F28 -0.00026 -0.00164 -0.00138
F29 -0.00964 -0.00258 0.00285
F30 0.00079 -0.00064 0.00127
F31 -0.01708 -0.01546 -0.00529
F32 -0.07274 0.01635 -0.01719
F33 0.00050 -0.00239 0.00515
F34 -0.00019 0.00150 0.00069
F35 0.00004 0.00256 -0.00476
F36 -0.00453 -0.00633 -0.00239
F37 -0.00028 -0.00047 -0.00092
F38 0.00889 0.00039 -0.00150
F39 0.00106 0.00068 -0.00059
F40 -0.00371 -0.00145 -0.00177
F41 0.00215 -0.00043 0.00170
F42 -0.00014 0.00077 0.00295
F43 -0.00304 -0.00533 0.00083
F44 -0.00069 0.00010 0.00231
Ti1 -0.00667 0.00070 -0.00261
Ti2 -0.00141 -0.00092 -0.00221
Mn1 0.00463 0.00078 0.00716
Mn2 0.00460 0.00152 0.00818
Mn3 0.00047 0.00106 -0.00365
Fe1 -0.12941 -0.01143 0.00864
Fe2 0.28382 0.02259 -0.00651
Zr1 0.00565 -0.00131 0.00563
Zr2 0.00148 -0.00018 0.00213
Sn1 -0.00324 0.00167 -0.00190
Sn2 0.00495 -0.00836 0.00175
Sn3 -0.00113 -0.00130 0.00020

Fe2 moved by 0.00641 0.01356 -0.00001
F1 -0.00150 0.00064 0.00350
F2 -0.00085 -0.00154 -0.00415
F3 -0.00370 0.00127 -0.00051
F4 0.00114 0.00101 -0.00130
F5 0.00029 -0.00517 -0.00904
F6 -0.00102 -0.00045 -0.00255
F7 0.02415 0.00375 0.00208
F8 -0.00231 -0.00151 0.00481
F9 -0.00231 -0.00345 0.00494
F10 0.01025 0.01452 -0.02169
F11 0.00335 -0.00067 0.00163
F12 -0.00104 0.00029 0.00393
F13 0.00024 -0.00056 -0.00381
F14 -0.00448 -0.00113 0.00007
F15 -0.00038 -0.00101 -0.00156
F16 0.01109 -0.00548 -0.00013
F17 -0.00048 -0.00391 0.00005
F18 -0.00238 -0.00416 0.00103
F19 -0.00108 0.00237 0.00043
F20 0.02895 0.07542 0.02995
F21 -0.02211 -0.01370 -0.00091
F22 -0.00051 -0.00207 0.00253
F23 0.00089 0.00194 0.00452
F24 0.00131 0.00075 -0.00404
F25 -0.00625 -0.00545 -0.00040
F26 -0.00297 -0.00110 -0.00147
F27 -0.00309 0.00027 0.00519
F28 0.00161 0.00316 -0.00302
F29 0.00557 0.00916 -0.00175
F30 0.00113 0.00033 0.00248
F31 0.03271 0.08658 0.02380
F32 0.02407 0.00607 0.00513
F33 -0.00108 -0.00439 0.00511
F34 0.00004 0.00122 0.00106
F35 0.00048 0.00305 -0.00024
F36 0.00787 -0.00666 0.00464
F37 0.00095 -0.00093 -0.00065
F38 -0.00349 0.00019 -0.00035
F39 0.00051 -0.00056 -0.00082
F40 0.00304 -0.00815 0.01472
F41 0.00177 -0.00092 0.00196
F42 0.00172 -0.00588 -0.00710
F43 0.02015 -0.00813 -0.00132
F44 0.00136 0.00100 0.00011
Ti1 0.00275 0.00002 -0.00204
Ti2 0.00008 0.00522 -0.00659
Mn1 -0.00362 -0.00868 -0.00397
Mn2 -0.00217 -0.00510 -0.01335
Mn3 -0.00137 0.00221 0.00306
Fe1 0.04685 -0.00412 -0.00114
Fe2 -0.14277 -0.27417 -0.00825
Zr1 -0.01739 0.07617 -0.01350
Zr2 0.00326 0.00842 -0.00817
Sn1 0.00435 0.00097 -0.00168
Sn2 -0.01293 0.07036 -0.00748
Sn3 -0.00066 0.00263 0.00609

Fe2 moved by -0.00641 -0.01356 0.00001
F1 -0.00168 -0.00032 -0.00002
F2 -0.00129 -0.00139 -0.00245
F3 0.00302 -0.00011 -0.00011
F4 0.00046 -0.00093 -0.00065
F5 0.00052 0.00594 0.00664
F6 -0.00047 0.00063 -0.00284
F7 -0.02402 -0.00400 -0.00222
F8 -0.00212 -0.00049 0.00512
F9 0.00205 0.00292 -0.00486
F10 -0.01042 -0.01315 0.01934
F11 -0.00275 0.00093 0.00077
F12 -0.00121 0.00024 -0.00025
F13 0.00051 -0.00062 -0.00444
F14 0.00456 0.00264 -0.00007
F15 0.00373 0.00005 -0.00146
F16 -0.01105 0.00485 0.00071
F17 -0.00055 0.00109 -0.00319
F18 0.00199 0.00516 -0.00024
F19 -0.00167 -0.00321 0.00416
F20 -0.03007 -0.08504 -0.03280
F21 0.02186 0.01429 0.00075
F22 0.00028 -0.00279 0.00182
F23 0.00110 0.00162 0.00436
F24 0.00149 0.00125 -0.00653
F25 0.00619 0.00488 0.00079
F26 0.00040 -0.00203 -0.00301
F27 0.00204 0.00363 0.00244
F28 -0.00007 -0.00280 0.00094
F29 -0.00561 -0.00986 0.00231
F30 0.00152 -0.00325 0.00065
F31 -0.03127 -0.07509 -0.02159
F32 -0.02454 -0.00519 -0.00501
F33 0.00240 -0.00174 0.00544
F34 -0.00026 0.00174 0.00056
F35 0.00006 0.00243 -0.00489
F36 -0.00777 0.00713 -0.00578
F37 -0.00200 0.00047 -0.00135
F38 0.00295 -0.00071 -0.00052
F39 0.00054 0.00155 -0.00068
F40 -0.00440 0.00805 -0.01424
F41 0.00165 0.00050 0.00186
F42 -0.00085 0.00532 0.00937
F43 -0.02033 0.00808 0.00062
F44 -0.00041 -0.00056 0.00177
Ti1 -0.00293 0.00129 -0.00183
Ti2 -0.00240 -0.00393 0.00235
Mn1 0.00173 0.00744 0.00609
Mn2 0.00285 0.00646 0.00996
Mn3 0.00160 -0.00197 -0.00871
Fe1 -0.04572 0.00271 0.00298
Fe2 0.14169 0.27242 0.01103
Zr1 0.01770 -0.07747 0.01444
Zr2 -0.00093 -0.00643 0.01273
Sn1 -0.00060 0.00300 -0.00216
Sn2 0.01396 -0.07027 0.00715
Sn3 -0.00148 -0.00545 -0.00538

Fe2 moved by 0.00223 0.00245 0.01463
F1 -0.00160 -0.00103 -0.01208
F2 -0.00112 -0.00118 -0.00884
F3 -0.00102 0.00064 0.00487
F4 -0.00811 0.00020 -0.00614
F5 0.00092 -0.00164 0.00200
F6 -0.00057 -0.00139 -0.00430
F7 0.01119 -0.00079 0.01297
F8 -0.00260 0.00040 0.00348
F9 -0.00095 -0.00068 0.00348
F10 -0.02146 -0.01750 0.09948
F11 0.00035 -0.00017 0.00015
F12 -0.00083 0.00142 -0.00397
F13 0.00121 -0.00099 -0.01206
F14 -0.00157 0.00027 0.00313
F15 -0.00033 -0.00026 -0.00289
F16 0.00236 -0.00237 0.00459
F17 -0.00123 0.00854 -0.00517
F18 -0.00058 -0.00020 0.00340
F19 -0.00157 -0.00881 -0.00192
F20 0.01190 0.02949 0.02618
F21 -0.00693 -0.00461 0.00220
F22 0.00889 -0.00245 -0.00221
F23 0.00136 0.00127 -0.00059
F24 0.00125 0.00172 -0.01248
F25 -0.00261 -0.00094 0.00289
F26 0.00638 -0.00175 -0.00622
F27 0.00064 0.00394 0.00251
F28 0.00089 -0.01066 -0.00724
F29 -0.00894 -0.01015 0.04287
F30 0.00070 0.00647 -0.00153
F31 0.01140 0.02483 0.01991
F32 0.01719 -0.00181 0.01806
F33 -0.00044 -0.00326 0.00259
F34 -0.00035 0.00141 -0.00371
F35 -0.00118 0.00150 -0.01671
F36 0.00378 0.00927 0.00926
F37 0.00183 -0.00036 -0.00183
F38 -0.00121 -0.00013 0.00508
F39 0.00049 0.00265 -0.00182
F40 0.00148 0.00485 0.00899
F41 0.00213 -0.00124 0.00076
F42 0.00087 -0.00249 0.00075
F43 0.00609 -0.00284 0.00322
F44 -0.00786 -0.00025 -0.00335
Ti1 0.00050 0.00161 0.01106
Ti2 -0.00133 -0.00661 0.00833
Mn1 0.00229 0.00705 0.07136
Mn2 0.00335 0.00019 0.06498
Mn3 -0.00017 0.00631 0.00684
Fe1 0.02499 0.00044 -0.01894
Fe2 -0.03701 -0.06479 -0.28608
Zr1 -0.01043 0.01663 -0.02914
Zr2 0.00026 -0.00704 0.00833
Sn1 0.00203 0.00274 0.00818
Sn2 -0.00508 0.02004 -0.02221
Sn3 0.00034 0.00442 0.00939

Fe2 moved by -0.00223 -0.00245 -0.01463
F1 -0.00163 0.00129 0.01536
F2 -0.00103 -0.00176 0.00229
F3 0.00035 0.00052 -0.00538
F4 0.00958 -0.00011 0.00411
F5 -0.00012 0.00239 -0.00456
F6 -0.00092 0.00152 -0.00108
F7 -0.01194 0.00101 -0.01343
F8 -0.00182 -0.00244 0.00644
F9 0.00069 0.00014 -0.00322
F10 0.01851 0.01606 -0.09012
F11 0.00024 0.00044 0.00220
F12 -0.00142 -0.00090 0.00758
F13 -0.00047 -0.00019 0.00383
F14 0.00159 0.00132 -0.00312
F15 0.00366 -0.00071 -0.00010
F16 -0.00225 0.00172 -0.00405
F17 0.00019 -0.01126 0.00202
F18 0.00016 0.00120 -0.00274
F19 -0.00117 0.00806 0.00657
F20 -0.01176 -0.02871 -0.02595
F21 0.00665 0.00518 -0.00236
F22 -0.00915 -0.00240 0.00662
F23 0.00064 0.00228 0.00946
F24 0.00155 0.00027 0.00196
F25 0.00263 0.00027 -0.00251
F26 -0.00888 -0.00138 0.00171
F27 -0.00170 -0.00005 0.00508
F28 0.00064 0.01087 0.00510
F29 0.01020 0.01052 -0.05159
F30 0.00195 -0.00944 0.00471
F31 -0.01209 -0.02428 -0.02031
F32 -0.01698 0.00228 -0.01750
F33 0.00177 -0.00284 0.00792
F34 0.00013 0.00156 0.00530
F35 0.00176 0.00402 0.01171
F36 -0.00359 -0.00876 -0.01021
F37 -0.00286 -0.00011 -0.00014
F38 0.00067 -0.00039 -0.00603
F39 0.00055 -0.00160 0.00034
F40 -0.00290 -0.00493 -0.00881
F41 0.00128 0.00087 0.00304
F42 -0.00002 0.00196 0.00169
F43 -0.00638 0.00287 -0.00388
F44 0.00887 0.00071 0.00532
Ti1 -0.00063 -0.00032 -0.01500
Ti2 -0.00100 0.00787 -0.01276
Mn1 -0.00412 -0.00831 -0.07015
Mn2 -0.00276 0.00103 -0.06777
Mn3 0.00041 -0.00599 -0.01267
Fe1 -0.02396 -0.00184 0.02076
Fe2 0.03868 0.06551 0.28618
Zr1 0.01050 -0.01722 0.02993
Zr2 0.00207 0.00907 -0.00345
Sn1 0.00170 0.00123 -0.01196
Sn2 0.00635 -0.02085 0.02198
Sn3 -0.00248 -0.00729 -0.00850

Zr1 moved by 0.01500 0.00001 0.00001
F1 -0.00166 0.00012 0.00140
F2 -0.00123 -0.00141 -0.00400
F3 0.00014 -0.00072 0.00131
F4 -0.00019 -0.00118 -0.00188
F5 0.01137 0.00309 0.00217
F6 0.00007 -0.00392 -0.00100
F7 0.00079 -0.00475 0.00092
F8 -0.00138 -0.00265 0.00442
F9 0.02790 0.01431 -0.01020
F10 0.00158 0.00004 0.00207
F11 0.00462 0.00059 0.00304
F12 -0.00140 0.00085 0.00262
F13 0.00041 -0.00098 -0.00428
F14 -0.01359 -0.00305 -0.00121
F15 -0.00029 -0.00024 0.00022
F16 0.02726 0.01273 -0.01457
F17 0.00224 0.00209 -0.00316
F18 -0.01449 0.00189 -0.00610
F19 -0.00033 0.00123 0.00184
F20 0.02818 -0.00662 0.01114
F21 0.03221 -0.00059 -0.00408
F22 0.00025 -0.00282 0.00227
F23 0.00112 0.00156 0.00425
F24 0.00233 0.00035 -0.00155
F25 0.01668 -0.00385 0.00441
F26 -0.00142 -0.00139 -0.00222
F27 -0.00328 0.00206 0.00225
F28 -0.00055 0.00061 -0.00196
F29 0.00040 0.00148 -0.00252
F30 0.00074 -0.00004 0.00236
F31 -0.01357 -0.00105 0.00109
F32 -0.00083 0.00469 0.00094
F33 -0.00120 -0.00284 0.00418
F34 0.00041 0.00158 0.00024
F35 0.00026 0.00281 -0.00295
F36 0.06907 0.06623 0.06966
F37 0.00726 0.00109 -0.00478
F38 -0.00086 -0.00189 -0.00095
F39 -0.00059 -0.00086 -0.00166
F40 -0.01206 0.00316 0.01202
F41 0.00054 -0.00066 0.00224
F42 -0.01521 -0.00150 -0.00133
F43 0.05725 -0.03908 0.01768
F44 0.00011 0.00050 0.00076
Ti1 0.00174 0.00594 -0.00078
Ti2 -0.01802 -0.00576 -0.02151
Mn1 -0.00086 -0.00198 0.00234
Mn2 -0.00116 0.00031 0.00001
Mn3 0.00683 -0.00009 0.00339
Fe1 0.00058 0.01488 -0.00138
Fe2 -0.00576 -0.01752 -0.00584
Zr1 -0.37889 -0.04180 -0.06464
Zr2 0.01342 0.00205 -0.00488
Sn1 0.00255 0.00427 -0.00219
Sn2 0.17815 0.00048 -0.00147
Sn3 -0.00762 -0.00183 0.01169

Zr1 moved by -0.01500 -0.00001 -0.00001
F1 -0.00152 0.00020 0.00214
F2 -0.00091 -0.00152 -0.00262
F3 -0.00080 0.00183 -0.00199
F4 0.00177 0.00127 -0.00009
F5 -0.01051 -0.00235 -0.00459
F6 -0.00154 0.00395 -0.00434
F7 -0.00104 0.00489 -0.00109
F8 -0.00303 0.00056 0.00549
F9 -0.02810 -0.01508 0.01134
F10 -0.00204 0.00091 -0.00420
F11 -0.00391 -0.00033 -0.00065
F12 -0.00086 -0.00032 0.00108
F13 0.00034 -0.00021 -0.00396
F14 0.01365 0.00445 0.00123
F15 0.00348 -0.00071 -0.00322
F16 -0.02310 -0.01173 0.01270
F17 -0.00330 -0.00479 0.00007
F18 0.01421 -0.00089 0.00702
F19 -0.00241 -0.00195 0.00272
F20 -0.02804 0.00953 -0.01155
F21 -0.04118 0.00079 0.00370
F22 -0.00052 -0.00204 0.00210
F23 0.00087 0.00198 0.00464
F24 0.00048 0.00162 -0.00888
F25 -0.01669 0.00301 -0.00406
F26 -0.00112 -0.00174 -0.00228
F27 0.00213 0.00183 0.00537
F28 0.00207 -0.00031 -0.00013
F29 -0.00031 -0.00192 0.00258
F30 0.00190 -0.00289 0.00079
F31 0.01295 0.00104 -0.00107
F32 0.00088 -0.00417 -0.00077
F33 0.00244 -0.00326 0.00636
F34 -0.00062 0.00139 0.00137
F35 0.00027 0.00267 -0.00225
F36 -0.06889 -0.06339 -0.06824
F37 -0.00816 -0.00157 0.00278
F38 0.00033 0.00133 0.00013
F39 0.00164 0.00185 0.00014
F40 0.01057 -0.00313 -0.01152
F41 0.00289 0.00025 0.00160
F42 0.01611 0.00099 0.00342
F43 -0.05151 0.03501 -0.01687
F44 0.00087 -0.00005 0.00113
Ti1 -0.00195 -0.00452 -0.00305
Ti2 0.01569 0.00704 0.01663
Mn1 -0.00103 0.00061 -0.00051
Mn2 0.00189 0.00096 -0.00312
Mn3 -0.00662 0.00033 -0.00885
Fe1 0.00044 -0.01575 0.00320
Fe2 0.00560 0.01584 0.00833
Zr1 0.37729 0.04099 0.06389
Zr2 -0.01106 -0.00010 0.00926
Sn1 0.00120 -0.00023 -0.00169
Sn2 -0.17673 -0.00123 0.00086
Sn3 0.00550 -0.00102 -0.01064

Zr1 moved by 0.00641 0.01356 -0.00001
F1 -0.00167 0.00006 0.00355
F2 -0.00123 -0.00144 -0.00343
F3 -0.00083 -0.00679 0.00945
F4 -0.00336 -0.00236 -0.00255
F5 0.00605 0.01150 -0.00470
F6 -0.00052 -0.00432 0.00021
F7 -0.02008 -0.01415 0.00107
F8 -0.00186 -0.00257 0.00308
F9 0.02481 0.03654 -0.01755
F10 0.00223 -0.00761 -0.00925
F11 0.00395 0.00123 0.00171
F12 -0.00127 0.00052 0.00176
F13 0.00021 -0.00109 -0.00300
F14 -0.00798 -0.00898 -0.00016
F15 -0.00190 0.00082 0.00131
F16 0.00978 0.03429 -0.01863
F17 0.00227 0.00774 -0.00669
F18 -0.00765 0.00356 -0.00090
F19 -0.00071 0.00237 0.00390
F20 -0.01037 0.04730 -0.01832
F21 0.01582 0.01319 -0.00083
F22 -0.00250 -0.00315 0.00251
F23 0.00129 0.00120 0.00436
F24 0.00208 0.00057 0.00042
F25 0.01385 0.01027 0.00803
F26 0.00088 -0.00251 -0.00216
F27 -0.00355 0.00284 0.00195
F28 0.00049 -0.00290 -0.00120
F29 -0.00037 -0.00429 0.00783
F30 0.00116 -0.00293 0.00200
F31 -0.00484 -0.01420 -0.00062
F32 0.01922 -0.00870 -0.00001
F33 -0.00086 -0.00135 0.00453
F34 0.00005 0.00216 -0.00004
F35 0.00030 0.00261 -0.00469
F36 0.08831 0.13780 0.11683
F37 0.00633 0.00412 -0.00342
F38 -0.00070 -0.00565 -0.00630
F39 -0.00090 -0.00096 -0.00188
F40 -0.00385 0.00497 0.00276
F41 0.00089 -0.00125 0.00222
F42 -0.00480 0.00254 0.00529
F43 0.00912 0.03422 -0.00828
F44 0.00269 -0.00027 0.00127
Ti1 0.00423 0.01133 -0.00704
Ti2 -0.01459 -0.02043 -0.02955
Mn1 -0.00096 0.00221 -0.00739
Mn2 -0.00168 0.00669 0.01056
Mn3 0.00521 -0.00219 -0.00095
Fe1 0.00117 0.07553 -0.00540
Fe2 -0.00165 0.06891 0.00098
Zr1 -0.19979 -0.37178 -0.05716
Zr2 0.00739 -0.00188 -0.00083
Sn1 0.00165 0.00788 0.00159
Sn2 0.07272 -0.03157 0.01135
Sn3 -0.00369 -0.00973 0.01225

Zr1 moved by -0.00641 -0.01356 0.00001
F1 -0.00151 0.00026 0.00000
F2 -0.00092 -0.00150 -0.00315
F3 0.00013 0.00804 -0.01029
F4 0.00493 0.00244 0.00054
F5 -0.00535 -0.01079 0.00154
F6 -0.00096 0.00437 -0.00560
F7 0.01984 0.01423 -0.00121
F8 -0.00255 0.00041 0.00685
F9 -0.02547 -0.03732 0.01950
F10 -0.00263 0.00843 0.00700
F11 -0.00326 -0.00096 0.00064
F12 -0.00099 0.00001 0.00186
F13 0.00053 -0.00009 -0.00529
F14 0.00792 0.01083 0.00018
F15 0.00518 -0.00178 -0.00429
F16 -0.00751 -0.03401 0.01771
F17 -0.00329 -0.01040 0.00352
F18 0.00724 -0.00252 0.00160
F19 -0.00203 -0.00305 0.00069
F20 0.00873 -0.04077 0.01657
F21 -0.01803 -0.01255 0.00060
F22 0.00224 -0.00171 0.00187
F23 0.00070 0.00234 0.00452
F24 0.00072 0.00140 -0.01091
F25 -0.01492 -0.01696 -0.00873
F26 -0.00344 -0.00062 -0.00236
F27 0.00242 0.00100 0.00565
F28 0.00104 0.00311 -0.00087
F29 0.00048 0.00379 -0.00766
F30 0.00149 -0.00007 0.00114
F31 0.00429 0.01370 0.00062
F32 -0.01930 0.00923 0.00017
F33 0.00212 -0.00474 0.00596
F34 -0.00026 0.00081 0.00163
F35 0.00023 0.00287 -0.00054
F36 -0.08277 -0.13062 -0.10858
F37 -0.00733 -0.00457 0.00144
F38 0.00014 0.00519 0.00563
F39 0.00194 0.00204 0.00037
F40 0.00246 -0.00498 -0.00250
F41 0.00252 0.00092 0.00160
F42 0.00571 -0.00303 -0.00285
F43 -0.00898 -0.03413 0.00753
F44 -0.00172 0.00073 0.00063
Ti1 -0.00439 -0.01004 0.00341
Ti2 0.01225 0.02172 0.02497
Mn1 -0.00096 -0.00354 0.00912
Mn2 0.00236 -0.00530 -0.01352
Mn3 -0.00498 0.00244 -0.00483
Fe1 0.00019 -0.07787 0.00727
Fe2 0.00122 -0.06952 0.00145
Zr1 0.19754 0.36574 0.05174
Zr2 -0.00503 0.00384 0.00563
Sn1 0.00213 -0.00390 -0.00559
Sn2 -0.07171 0.03047 -0.01149
Sn3 0.00153 0.00690 -0.01103

Zr1 moved by 0.00223 0.00245 0.01463
F1 -0.00126 0.00046 -0.00426
F2 -0.00085 -0.00149 -0.00965
F3 -0.00094 0.00085 0.01300
F4 -0.00263 -0.00122 -0.00290
F5 0.00949 0.00731 0.03694
F6 -0.00110 0.01426 -0.00813
F7 -0.00460 -0.00469 0.00621
F8 -0.00153 -0.01214 -0.00169
F9 -0.02244 -0.02793 0.06575
F10 0.00147 -0.00560 0.00741
F11 0.01175 -0.00026 -0.00622
F12 -0.00064 -0.00043 -0.00999
F13 0.00085 0.00054 -0.01276
F14 -0.00105 0.00163 0.00740
F15 0.01472 -0.00059 -0.00773
F16 0.00509 -0.00725 0.03689
F17 0.00135 -0.00991 -0.01028
F18 -0.00231 0.00034 -0.00013
F19 -0.00116 0.01310 -0.00275
F20 0.01268 -0.00453 0.02890
F21 0.00472 0.00353 0.01651
F22 0.00021 -0.00206 -0.00007
F23 0.00027 0.00202 -0.00236
F24 0.00001 0.00209 -0.02822
F25 0.00610 -0.00788 0.02164
F26 0.00027 -0.00189 -0.00292
F27 -0.01070 -0.00118 -0.00350
F28 0.00038 0.00507 -0.00175
F29 -0.00017 0.00016 0.00005
F30 0.00065 -0.00165 -0.00027
F31 -0.00346 0.00005 0.00486
F32 0.00346 0.00004 0.00390
F33 -0.00567 -0.00061 -0.00097
F34 -0.00070 0.00043 -0.00874
F35 -0.00013 0.00164 -0.00862
F36 0.09053 0.12657 0.15778
F37 -0.01022 0.00130 -0.01060
F38 -0.00034 -0.00199 0.00026
F39 -0.00063 -0.00361 -0.00256
F40 0.00126 -0.00125 0.00313
F41 0.00171 0.00351 -0.00086
F42 -0.00414 0.00031 0.00984
F43 0.00928 -0.01095 0.02818
F44 0.00095 0.00049 -0.00057
Ti1 0.00393 -0.00466 0.00670
Ti2 -0.00771 -0.00465 0.09044
Mn1 -0.00028 -0.00925 0.01294
Mn2 -0.00206 0.01041 0.00885
Mn3 0.00483 -0.00172 0.00640
Fe1 0.00183 0.02363 -0.02294
Fe2 -0.00583 -0.00204 -0.02596
Zr1 -0.12688 -0.10217 -0.44421
Zr2 0.00350 0.00164 0.02345
Sn1 0.00338 0.00606 0.01394
Sn2 0.02160 0.00703 -0.04793
Sn3 0.00314 -0.00093 0.07804

Zr1 moved by -0.00223 -0.00245 -0.01463
F1 -0.00193 -0.00014 0.00774
F2 -0.00131 -0.00144 0.00312
F3 0.00026 0.00031 -0.01348
F4 0.00418 0.00129 0.00094
F5 -0.01006 -0.00726 -0.04704
F6 -0.00036 -0.01407 0.00276
F7 0.00430 0.00483 -0.00635
F8 -0.00290 0.01023 0.01167
F9 0.01975 0.02464 -0.05912
F10 -0.00190 0.00644 -0.00939
F11 -0.01129 0.00052 0.00865
F12 -0.00161 0.00096 0.01358
F13 -0.00012 -0.00172 0.00456
F14 0.00106 0.00011 -0.00736
F15 -0.01133 -0.00035 0.00473
F16 -0.00437 0.00686 -0.03666
F17 -0.00235 0.00716 0.00704
F18 0.00198 0.00066 0.00063
F19 -0.00159 -0.01404 0.00740
F20 -0.01248 0.00647 -0.02877
F21 -0.00524 -0.00292 -0.01665
F22 -0.00047 -0.00280 0.00442
F23 0.00172 0.00154 0.01122
F24 0.00279 -0.00009 0.01770
F25 -0.00627 0.00609 -0.02144
F26 -0.00279 -0.00124 -0.00156
F27 0.00977 0.00508 0.01116
F28 0.00113 -0.00478 -0.00029
F29 0.00026 -0.00064 -0.00013
F30 0.00200 -0.00131 0.00338
F31 0.00275 -0.00042 -0.00486
F32 -0.00338 0.00045 -0.00375
F33 0.00705 -0.00550 0.01150
F34 0.00048 0.00253 0.01034
F35 0.00068 0.00383 0.00347
F36 -0.08329 -0.11608 -0.15066
F37 0.00916 -0.00173 0.00850
F38 -0.00020 0.00148 -0.00125
F39 0.00166 0.00462 0.00109
F40 -0.00266 0.00121 -0.00303
F41 0.00170 -0.00391 0.00463
F42 0.00498 -0.00083 -0.00722
F43 -0.00967 0.01108 -0.02908
F44 0.00004 -0.00004 0.00244
Ti1 -0.00408 0.00595 -0.01071
Ti2 0.00511 0.00564 -0.09434
Mn1 -0.00166 0.00806 -0.01096
Mn2 0.00273 -0.00893 -0.01205
Mn3 -0.00449 0.00196 -0.01231
Fe1 -0.00072 -0.02483 0.02476
Fe2 0.00565 0.00076 0.02842
Zr1 0.12412 0.09564 0.43927
Zr2 -0.00123 0.00038 -0.01841
Sn1 0.00037 -0.00222 -0.01765
Sn2 -0.02057 -0.00765 0.04770
Sn3 -0.00539 -0.00188 -0.07846

Zr2 moved by 0.01500 0.00001 0.00001
F1 -0.00167 -0.00066 0.00058
F2 -0.00136 -0.00228 -0.00755
F3 -0.00030 0.00085 -0.00174
F4 -0.00203 -0.00002 -0.00128
F5 -0.01684 -0.00106 -0.00617
F6 -0.00084 0.00363 -0.00276
F7 -0.00018 0.00039 0.00002
F8 -0.01525 -0.00295 0.00521
F9 -0.00046 0.00021 0.00141
F10 -0.00011 0.00031 0.00176
F11 0.03811 -0.00061 0.00261
F12 0.01227 0.00695 0.00626
F13 -0.00032 0.00077 -0.01147
F14 0.00129 -0.00100 -0.00152
F15 0.00468 -0.00033 -0.00125
F16 -0.00060 -0.00002 0.00676
F17 -0.00040 -0.00139 -0.00089
F18 0.02466 0.02206 0.01360
F19 -0.01129 -0.00339 0.00166
F20 -0.00108 0.00019 -0.00058
F21 -0.00200 0.00037 -0.00283
F22 -0.00094 0.00256 0.00312
F23 0.00135 0.00351 0.00121
F24 0.00171 0.00291 0.00342
F25 -0.00129 0.00053 -0.00047
F26 0.00152 -0.00155 -0.00277
F27 0.06184 -0.04082 0.01626
F28 0.00092 -0.00184 -0.00112
F29 0.00134 -0.00026 0.00127
F30 0.01550 0.00396 0.00596
F31 0.00165 -0.00246 0.00215
F32 -0.00008 -0.00057 0.00051
F33 0.03470 0.02191 -0.00164
F34 -0.01580 0.00184 0.00290
F35 0.00066 0.00176 0.00201
F36 -0.00099 0.00021 0.00017
F37 -0.00324 0.00002 -0.00052
F38 -0.00037 0.00167 0.00464
F39 0.00026 0.00027 -0.00139
F40 0.02730 0.02336 -0.01347
F41 0.02408 -0.01149 0.00330
F42 0.00105 -0.00001 -0.00047
F43 -0.00246 -0.00039 0.00172
F44 0.00150 -0.00369 0.00089
Ti1 0.00070 -0.00205 0.00739
Ti2 -0.00182 -0.00327 -0.01195
Mn1 -0.00377 0.00992 -0.00087
Mn2 -0.00067 0.00214 -0.00676
Mn3 -0.00021 0.00108 0.00211
Fe1 0.00096 -0.00081 0.00039
Fe2 -0.00035 0.00199 -0.00003
Zr1 0.01231 0.00076 0.00098
Zr2 -0.33969 -0.01268 -0.01041
Sn1 -0.00139 -0.01287 -0.00373
Sn2 -0.02046 -0.01108 -0.00258
Sn3 0.17789 0.00336 -0.00422

Zr2 moved by -0.01500 -0.00001 -0.00001
F1 -0.00150 0.00095 0.00292
F2 -0.00082 -0.00063 0.00104
F3 -0.00037 0.00031 0.00106
F4 0.00359 0.00010 -0.00068
F5 0.01762 0.00177 0.00352
F6 -0.00064 -0.00349 -0.00262
F7 -0.00011 -0.00024 -0.00018
F8 0.01096 0.00116 0.00473
F9 0.00023 -0.00075 -0.00128
F10 -0.00032 0.00058 -0.00393
F11 -0.04680 0.00128 -0.00076
F12 -0.01449 -0.00647 -0.00036
F13 0.00102 -0.00198 0.00330
F14 -0.00129 0.00272 0.00156
F15 -0.00132 -0.00066 -0.00177
F16 0.00058 -0.00060 -0.00631
F17 -0.00060 -0.00137 -0.00226
F18 -0.02554 -0.02100 -0.01279
F19 0.00866 0.00222 0.00295
F20 0.00127 0.00160 0.00039
F21 0.00180 0.00019 0.00267
F22 0.00068 -0.00734 0.00126
F23 0.00065 0.00011 0.00762
F24 0.00114 -0.00090 -0.01389
F25 0.00131 -0.00123 0.00083
F26 -0.00409 -0.00156 -0.00174
F27 -0.05593 0.04045 -0.00761
F28 0.00060 0.00212 -0.00095
F29 -0.00125 -0.00025 -0.00112
F30 -0.01261 -0.00728 -0.00279
F31 -0.00236 0.00212 -0.00210
F32 0.00014 0.00105 -0.00036
F33 -0.02855 -0.02491 0.01127
F34 0.01559 0.00112 -0.00124
F35 -0.00008 0.00370 -0.00713
F36 0.00117 0.00019 -0.00125
F37 0.00221 -0.00048 -0.00146
F38 -0.00017 -0.00210 -0.00537
F39 0.00076 0.00076 -0.00009
F40 -0.02839 -0.02359 0.01425
F41 -0.02052 0.01197 0.00048
F42 -0.00020 -0.00053 0.00281
F43 0.00213 0.00042 -0.00240
F44 -0.00054 0.00410 0.00100
Ti1 -0.00079 0.00336 -0.01128
Ti2 -0.00063 0.00459 0.00761
Mn1 0.00169 -0.01062 0.00259
Mn2 0.00132 -0.00078 0.00366
Mn3 0.00050 -0.00082 -0.00790
Fe1 0.00016 -0.00066 0.00147
Fe2 0.00026 -0.00293 0.00257
Zr1 -0.01217 -0.00141 0.00021
Zr2 0.33909 0.01501 0.01313
Sn1 0.00502 0.01621 -0.00016
Sn2 0.02178 0.01035 0.00192
Sn3 -0.17987 -0.00598 0.00483

Zr2 moved by 0.00641 0.01356 -0.00001
F1 -0.00103 -0.00469 -0.00257
F2 -0.00276 -0.00180 -0.00891
F3 -0.00024 0.00003 -0.00046
F4 0.00077 -0.00021 -0.00074
F5 -0.00574 0.00320 -0.00137
F6 -0.00004 -0.00177 -0.00291
F7 0.00304 -0.00078 0.00018
F8 -0.00550 -0.00808 0.00412
F9 -0.00034 -0.00010 -0.00141
F10 -0.00032 0.00002 0.00346
F11 0.02030 0.00966 0.00115
F12 0.01030 0.01889 0.00364
F13 0.00205 -0.00037 -0.00143
F14 0.00103 -0.00309 -0.00371
F15 0.00249 -0.00014 -0.00237
F16 0.00245 0.00476 0.00006
F17 -0.00042 0.00183 -0.00173
F18 0.03168 0.05810 0.02969
F19 -0.00592 -0.02450 0.00292
F20 -0.00101 -0.00152 -0.00014
F21 -0.00487 0.00224 -0.00408
F22 0.01727 -0.00777 0.00247
F23 0.00069 -0.00513 0.00963
F24 0.00296 0.00137 -0.00883
F25 -0.00049 -0.00154 0.00021
F26 -0.00050 -0.00143 -0.00168
F27 0.00454 0.03550 -0.00290
F28 0.00038 -0.00392 -0.00100
F29 0.00082 -0.00496 0.00737
F30 0.02029 0.01329 0.01471
F31 0.00146 -0.00311 0.00467
F32 -0.00338 -0.00156 0.00086
F33 0.02208 0.05308 -0.00587
F34 -0.00781 0.00521 0.00327
F35 -0.00099 0.00199 0.00322
F36 -0.00005 0.00051 -0.00064
F37 -0.00024 -0.00031 -0.00117
F38 -0.00033 -0.00760 -0.00792
F39 0.00042 0.00332 -0.00082
F40 0.03095 0.05244 -0.02439
F41 -0.01358 0.04345 -0.00323
F42 0.00096 0.00073 -0.00160
F43 -0.00359 0.00142 0.00183
F44 -0.01781 -0.00918 0.00130
Ti1 -0.00239 0.00057 -0.00503
Ti2 -0.00404 -0.00088 0.00313
Mn1 -0.01167 0.08069 -0.00615
Mn2 0.00063 0.00133 -0.00917
Mn3 0.00091 0.00011 0.00395
Fe1 0.00070 0.00555 0.00549
Fe2 0.00087 0.00748 -0.00798
Zr1 0.00628 -0.00321 0.00159
Zr2 -0.15649 -0.31509 0.00527
Sn1 0.00749 0.07260 -0.00415
Sn2 -0.01799 -0.03507 0.00342
Sn3 0.07572 -0.03163 0.00661

Zr2 moved by -0.00641 -0.01356 0.00001
F1 -0.00219 0.00507 0.00609
F2 0.00063 -0.00118 0.00245
F3 -0.00043 0.00113 -0.00026
F4 0.00076 0.00030 -0.00124
F5 0.00655 -0.00239 -0.00096
F6 -0.00144 0.00190 -0.00248
F7 -0.00335 0.00093 -0.00037
F8 0.00125 0.00580 0.00580
F9 0.00010 -0.00045 0.00155
F10 -0.00011 0.00088 -0.00564
F11 -0.02126 -0.00898 0.00119
F12 -0.01262 -0.01838 0.00107
F13 -0.00133 -0.00076 -0.00682
F14 -0.00102 0.00483 0.00373
F15 0.00083 -0.00087 -0.00065
F16 -0.00237 -0.00539 0.00052
F17 -0.00058 -0.00458 -0.00143
F18 -0.03147 -0.05602 -0.02619
F19 0.00316 0.02385 0.00171
F20 0.00118 0.00342 -0.00006
F21 0.00460 -0.00168 0.00393
F22 -0.01765 0.00294 0.00189
F23 0.00133 0.00865 -0.00075
F24 -0.00015 0.00056 -0.00175
F25 0.00052 0.00075 0.00018
F26 -0.00204 -0.00166 -0.00284
F27 -0.00516 -0.03119 0.01046
F28 0.00115 0.00418 -0.00106
F29 -0.00078 0.00456 -0.00737
F30 -0.01871 -0.02203 -0.01282
F31 -0.00219 0.00275 -0.00465
F32 0.00346 0.00203 -0.00074
F33 -0.01617 -0.05594 0.01539
F34 0.00756 -0.00221 -0.00172
F35 0.00155 0.00352 -0.00828
F36 0.00024 -0.00008 -0.00042
F37 -0.00076 -0.00016 -0.00081
F38 -0.00018 0.00703 0.00709
F39 0.00060 -0.00228 -0.00068
F40 -0.03314 -0.05335 0.02721
F41 0.01525 -0.03863 0.00654
F42 -0.00010 -0.00126 0.00393
F43 0.00329 -0.00142 -0.00250
F44 0.01875 0.00961 0.00061
Ti1 0.00228 0.00062 0.00126
Ti2 0.00164 0.00230 -0.00739
Mn1 0.01008 -0.08322 0.00795
Mn2 0.00002 -0.00005 0.00603
Mn3 -0.00063 0.00023 -0.00978
Fe1 0.00039 -0.00693 -0.00350
Fe2 -0.00094 -0.00850 0.01069
Zr1 -0.00614 0.00250 -0.00069
Zr2 0.15809 0.31454 -0.00427
Sn1 -0.00403 -0.06792 0.00020
Sn2 0.01921 0.03440 -0.00376
Sn3 -0.07756 0.02813 -0.00574

Zr2 moved by 0.00223 0.00245 0.01463
F1 -0.00168 -0.00067 0.00575
F2 -0.00457 -0.00521 -0.01187
F3 0.00015 0.00094 -0.01647
F4 -0.00119 0.00047 -0.00425
F5 -0.00258 0.00040 0.00996
F6 -0.00057 -0.00021 -0.00571
F7 0.00025 -0.00007 -0.00105
F8 -0.00506 -0.00123 0.00915
F9 0.00099 0.00059 -0.01900
F10 0.00025 0.00126 -0.01510
F11 0.01061 0.00000 0.01941
F12 0.00506 0.00226 0.29987
F13 -0.00222 0.00254 -0.01292
F14 0.00128 -0.01317 -0.00944
F15 0.00287 -0.00343 -0.00710
F16 0.01902 -0.00377 -0.00862
F17 0.00213 -0.00199 -0.00687
F18 0.02658 0.04224 0.05421
F19 -0.00087 -0.01056 0.00584
F20 -0.00090 -0.00302 -0.00122
F21 -0.01591 0.00077 -0.01138
F22 0.00544 -0.00200 0.00509
F23 0.00088 0.00210 0.00834
F24 0.00558 -0.00260 -0.01529
F25 0.00004 0.00179 -0.00136
F26 -0.00282 0.00112 -0.00686
F27 0.00538 -0.00487 0.02836
F28 0.00063 -0.00025 -0.00422
F29 0.00025 0.00395 0.01610
F30 0.01015 0.00567 0.01783
F31 -0.00192 0.01358 -0.00854
F32 -0.00007 0.00097 -0.00164
F33 0.00494 0.00003 0.02789
F34 -0.00122 0.00158 0.00616
F35 0.00354 0.00628 -0.00837
F36 0.00015 -0.00300 -0.00854
F37 0.00231 -0.00080 -0.00475
F38 0.00037 -0.00278 0.00918
F39 -0.00150 0.00122 -0.00539
F40 -0.00845 -0.01656 0.03978
F41 0.00470 -0.00044 0.01836
F42 0.00084 0.00054 -0.02059
F43 0.00632 0.00089 -0.00849
F44 -0.00588 -0.00176 0.00457
Ti1 0.00811 -0.00757 0.02706
Ti2 -0.01227 0.01111 0.03273
Mn1 -0.00688 0.02455 -0.02429
Mn2 -0.00315 -0.00477 0.02086
Mn3 0.00388 0.00446 0.02547
Fe1 -0.00168 0.00821 0.01045
Fe2 0.00034 -0.01028 0.00713
Zr1 -0.00483 -0.00101 0.02259
Zr2 -0.06314 -0.04728 -0.52997
Sn1 0.00160 0.00580 -0.02778
Sn2 -0.01081 -0.00095 0.11147
Sn3 0.02554 0.00486 -0.03668

Zr2 moved by -0.00223 -0.00245 -0.01463
F1 -0.00150 0.00100 -0.00244
F2 0.00253 0.00238 0.00534
F3 -0.00081 0.00021 0.01585
F4 0.00278 -0.00040 0.00228
F5 0.00339 0.00037 -0.01206
F6 -0.00091 0.00037 0.00031
F7 -0.00053 0.00021 0.00093
F8 0.00068 -0.00092 0.00075
F9 -0.00127 -0.00113 0.01920
F10 -0.00069 -0.00037 0.01298
F11 -0.00980 0.00028 -0.01696
F12 -0.00702 -0.00121 -0.32195
F13 0.00304 -0.00379 0.00463
F14 -0.00126 0.01476 0.00943
F15 0.00044 0.00252 0.00415
F16 -0.01873 0.00314 0.00912
F17 -0.00321 -0.00075 0.00377
F18 -0.02467 -0.03690 -0.04691
F19 -0.00179 0.00949 -0.00120
F20 0.00107 0.00482 0.00109
F21 0.01548 -0.00021 0.01115
F22 -0.00551 -0.00281 -0.00074
F23 0.00112 0.00148 0.00037
F24 -0.00291 0.00470 0.00475
F25 -0.00003 -0.00252 0.00180
F26 0.00032 -0.00430 0.00240
F27 -0.00670 0.00898 -0.02101
F28 0.00090 0.00055 0.00215
F29 -0.00018 -0.00438 -0.01575
F30 -0.00752 -0.00902 -0.01497
F31 0.00122 -0.01380 0.00859
F32 0.00012 -0.00051 0.00184
F33 -0.00374 -0.00638 -0.01736
F34 0.00102 0.00135 -0.00480
F35 -0.00309 -0.00090 0.00316
F36 0.00007 0.00343 0.00752
F37 -0.00338 0.00034 0.00277
F38 -0.00090 0.00226 -0.00974
F39 0.00259 -0.00024 0.00392
F40 0.00564 0.01448 -0.03539
F41 -0.00105 -0.00035 -0.01451
F42 0.00004 -0.00106 0.02291
F43 -0.00659 -0.00086 0.00783
F44 0.00670 0.00223 -0.00265
Ti1 -0.00847 0.00903 -0.03093
Ti2 0.01016 -0.01001 -0.03720
Mn1 0.00485 -0.02590 0.02622
Mn2 0.00393 0.00622 -0.02401
Mn3 -0.00374 -0.00432 -0.03133
Fe1 0.00277 -0.00950 -0.00877
Fe2 -0.00043 0.00924 -0.00481
Zr1 0.00498 0.00028 -0.02192
Zr2 0.06475 0.04794 0.54902
Sn1 0.00207 -0.00208 0.02400
Sn2 0.01168 -0.00001 -0.11059
Sn3 -0.02793 -0.00754 0.03762

Sn1 moved by 0.01500 0.00001 0.00001
F1 -0.01101 -0.00071 0.00128
F2 -0.00161 -0.00348 0.00390
F3 -0.00001 0.00057 -0.00120
F4 -0.00192 -0.00001 -0.00123
F5 0.00046 -0.00014 -0.00291
F6 -0.00042 -0.00027 -0.00357
F7 -0.00096 0.00018 0.00071
F8 0.00992 0.02239 0.00918
F9 -0.00011 -0.00019 -0.00193
F10 -0.00031 0.00059 0.00092
F11 -0.00244 -0.00216 0.00099
F12 -0.00067 -0.00053 0.00095
F13 -0.00022 -0.00221 -0.01126
F14 0.00052 -0.00010 0.00030
F15 -0.00193 -0.00046 -0.00183
F16 0.00014 -0.00149 0.00122
F17 -0.00057 0.00153 -0.00203
F18 0.00186 0.00123 0.00130
F19 -0.00944 -0.00252 0.00269
F20 -0.00088 0.00122 -0.00055
F21 -0.00056 0.00043 -0.00016
F22 0.05588 -0.02315 0.00407
F23 0.00630 0.00229 0.00188
F24 0.00055 0.00356 -0.01500
F25 0.00071 0.00064 0.00035
F26 0.00170 -0.00148 -0.00248
F27 0.00204 0.00939 0.00250
F28 0.00076 0.00048 -0.00035
F29 -0.00933 -0.00119 0.00133
F30 -0.00751 -0.00377 0.00210
F31 -0.00078 0.00010 0.00016
F32 0.00143 0.00039 -0.00157
F33 0.00032 0.00493 0.00476
F34 -0.00011 0.00098 0.00234
F35 -0.00005 0.00421 0.00243
F36 -0.00002 0.00020 -0.00059
F37 0.00295 -0.00026 -0.00135
F38 0.01175 0.00124 -0.01657
F39 0.00055 -0.00243 -0.00101
F40 -0.00180 -0.00087 0.00033
F41 0.02200 0.04396 -0.00135
F42 0.00027 -0.00062 0.00399
F43 0.00019 -0.00037 -0.00022
F44 0.07117 -0.01955 0.02967
Ti1 -0.00048 0.00380 0.00720
Ti2 -0.00056 -0.00238 0.00950
Mn1 0.16219 0.01250 -0.00939
Mn2 -0.00021 -0.00135 -0.00722
Mn3 0.00069 0.00181 -0.01043
Fe1 -0.00414 -0.00122 -0.00250
Fe2 0.00507 -0.00019 0.00067
Zr1 0.00075 -0.00094 0.00198
Zr2 -0.00218 0.00914 0.00129
Sn1 -0.29768 -0.05724 -0.00383
Sn2 -0.00022 0.00066 -0.00076
Sn3 -0.00203 0.00278 0.00116

Sn1 moved by -0.01500 -0.00001 -0.00001
F1 0.00780 0.00102 0.00212
F2 -0.00050 0.00053 -0.01041
F3 -0.00067 0.00059 0.00057
F4 0.00348 0.00009 -0.00074
F5 0.00033 0.00093 0.00047
F6 -0.00108 0.00043 -0.00181
F7 0.00060 -0.00003 -0.00087
F8 -0.01503 -0.02542 0.00064
F9 -0.00014 -0.00035 0.00213
F10 -0.00012 0.00031 -0.00307
F11 0.00306 0.00244 0.00138
F12 -0.00156 0.00101 0.00267
F13 0.00095 0.00106 0.00310
F14 -0.00049 0.00173 -0.00028
F15 0.00528 -0.00051 -0.00117
F16 -0.00005 0.00084 -0.00063
F17 -0.00046 -0.00430 -0.00111
F18 -0.00225 -0.00025 -0.00054
F19 0.00679 0.00174 0.00189
F20 0.00105 0.00064 0.00036
F21 0.00024 0.00012 0.00000
F22 -0.06949 0.02024 0.00028
F23 -0.00451 0.00139 0.01003
F24 0.00224 -0.00163 0.00461
F25 -0.00069 -0.00134 0.00007
F26 -0.00425 -0.00166 -0.00203
F27 -0.00311 -0.00561 0.00509
F28 0.00078 -0.00021 -0.00171
F29 0.00947 0.00070 -0.00124
F30 0.01004 0.00080 0.00103
F31 0.00004 -0.00038 -0.00016
F32 -0.00128 0.00009 0.00170
F33 0.00102 -0.01090 0.00577
F34 -0.00012 0.00203 -0.00077
F35 0.00060 0.00128 -0.00757
F36 0.00021 0.00022 -0.00045
F37 -0.00402 -0.00019 -0.00063
F38 -0.01187 -0.00172 0.01456
F39 0.00049 0.00347 -0.00047
F40 0.00038 0.00085 -0.00001
F41 -0.01768 -0.04401 0.00518
F42 0.00058 0.00008 -0.00166
F43 -0.00046 0.00038 -0.00047
F44 -0.05734 0.01828 -0.02500
Ti1 0.00036 -0.00250 -0.01113
Ti2 -0.00172 0.00366 -0.01398
Mn1 -0.16421 -0.01381 0.01145
Mn2 0.00088 0.00274 0.00411
Mn3 -0.00047 -0.00158 0.00465
Fe1 0.00521 -0.00020 0.00409
Fe2 -0.00515 -0.00084 0.00199
Zr1 -0.00060 0.00021 -0.00112
Zr2 0.00427 -0.00675 0.00347
Sn1 0.30158 0.06152 -0.00464
Sn2 0.00144 -0.00128 0.00044
Sn3 0.00013 -0.00602 -0.00033

Sn1 moved by 0.00641 0.01356 -0.00001
F1 -0.00521 0.00096 0.00161
F2 -0.00349 -0.00268 0.00838
F3 -0.00023 0.00121 -0.00240
F4 -0.00183 -0.00008 -0.00158
F5 0.00101 -0.00596 -0.00800
F6 -0.00076 0.00410 -0.00309
F7 -0.00050 0.00065 0.00026
F8 0.04033 0.18555 0.02941
F9 0.00011 -0.00008 0.00125
F10 -0.00032 0.00052 -0.00205
F11 -0.02059 -0.01283 0.00017
F12 0.00014 -0.00714 -0.00295
F13 -0.00214 -0.00192 -0.01557
F14 0.00003 0.00187 0.00128
F15 0.00130 -0.00060 -0.00111
F16 -0.00271 -0.00259 0.00283
F17 0.00004 -0.00411 -0.00125
F18 0.00269 -0.00649 0.01051
F19 -0.00581 -0.00100 0.00225
F20 -0.00004 0.00026 -0.00004
F21 0.00227 -0.00032 0.00105
F22 0.02071 -0.00318 0.00272
F23 0.00315 0.01040 0.01649
F24 0.00437 0.00167 -0.00008
F25 0.00029 0.00146 -0.00166
F26 0.00065 -0.00130 -0.00325
F27 0.02012 -0.00622 0.00299
F28 0.00070 0.00519 -0.00057
F29 -0.00325 0.00035 0.00050
F30 -0.00435 -0.00496 0.00104
F31 -0.00039 -0.00023 0.00023
F32 0.00045 0.00122 -0.00112
F33 0.01523 -0.00972 0.00524
F34 0.00130 -0.00662 0.00490
F35 0.00176 0.00272 -0.00538
F36 -0.00040 -0.00042 -0.00026
F37 0.00044 0.00010 -0.00028
F38 0.00580 0.01395 -0.00936
F39 0.00019 -0.00528 -0.00105
F40 -0.00372 -0.00442 0.00156
F41 0.06108 0.18203 -0.00713
F42 0.00018 -0.00088 0.00654
F43 -0.00072 -0.00083 0.00025
F44 0.02276 0.00088 0.00834
Ti1 0.00244 0.00224 0.01264
Ti2 -0.00408 -0.00101 -0.00849
Mn1 0.05443 -0.00399 -0.00122
Mn2 -0.00062 -0.00048 0.00187
Mn3 0.00149 0.00057 -0.01552
Fe1 -0.00162 -0.00652 0.00069
Fe2 0.00242 -0.00153 0.00180
Zr1 0.00237 0.00435 0.00382
Zr2 -0.01334 0.08063 -0.00514
Sn1 -0.17854 -0.47881 -0.02316
Sn2 0.00180 0.00581 -0.00993
Sn3 -0.01740 0.07344 0.00085

Sn1 moved by -0.00641 -0.01356 0.00001
F1 0.00203 -0.00064 0.00187
F2 0.00130 -0.00025 -0.01470
F3 -0.00044 -0.00005 0.00180
F4 0.00343 0.00016 -0.00038
F5 -0.00019 0.00670 0.00556
F6 -0.00073 -0.00400 -0.00230
F7 0.00017 -0.00049 -0.00040
F8 -0.04282 -0.16895 -0.01721
F9 -0.00035 -0.00046 -0.00110
F10 -0.00011 0.00037 -0.00009
F11 0.02124 0.01310 0.00219
F12 -0.00242 0.00773 0.00656
F13 0.00293 0.00075 0.00753
F14 -0.00001 -0.00028 -0.00127
F15 0.00201 -0.00036 -0.00189
F16 0.00282 0.00196 -0.00229
F17 -0.00107 0.00136 -0.00189
F18 -0.00314 0.00756 -0.00987
F19 0.00315 0.00008 0.00233
F20 0.00022 0.00154 -0.00012
F21 -0.00260 0.00088 -0.00122
F22 -0.02139 -0.00132 0.00166
F23 -0.00116 -0.00666 -0.00466
F24 -0.00156 0.00036 -0.01048
F25 -0.00027 -0.00214 0.00206
F26 -0.00322 -0.00185 -0.00124
F27 -0.02108 0.01007 0.00460
F28 0.00083 -0.00488 -0.00150
F29 0.00333 -0.00082 -0.00033
F30 0.00690 0.00212 0.00209
F31 -0.00035 -0.00001 -0.00022
F32 -0.00034 -0.00072 0.00130
F33 -0.01404 0.00366 0.00527
F34 -0.00149 0.00955 -0.00334
F35 -0.00122 0.00272 0.00016
F36 0.00059 0.00083 -0.00079
F37 -0.00146 -0.00056 -0.00170
F38 -0.00613 -0.01428 0.00727
F39 0.00085 0.00630 -0.00042
F40 0.00228 0.00443 -0.00126
F41 -0.06162 -0.20304 0.01233
F42 0.00068 0.00035 -0.00418
F43 0.00046 0.00086 -0.00095
F44 -0.02133 -0.00083 -0.00636
Ti1 -0.00260 -0.00085 -0.01670
Ti2 0.00178 0.00225 0.00419
Mn1 -0.05636 0.00268 0.00308
Mn2 0.00131 0.00187 -0.00494
Mn3 -0.00126 -0.00038 0.00961
Fe1 0.00270 0.00508 0.00086
Fe2 -0.00251 0.00049 0.00069
Zr1 -0.00226 -0.00502 -0.00288
Zr2 0.01577 -0.07908 0.01001
Sn1 0.18420 0.48437 0.01379
Sn2 -0.00057 -0.00649 0.00970
Sn3 0.01513 -0.07584 0.00004

Sn1 moved by 0.00223 0.00245 0.01463
F1 -0.00251 0.00050 0.00941
F2 0.00340 0.00402 -0.00907
F3 0.00002 0.00113 -0.02053
F4 -0.00042 -0.00035 -0.00385
F5 0.00072 -0.00170 0.00078
F6 -0.00342 -0.00058 -0.00741
F7 0.00887 0.00009 -0.00612
F8 0.01110 0.05713 0.02455
F9 0.00046 0.00004 -0.01261
F10 -0.00009 0.00065 -0.01431
F11 -0.00340 -0.00277 0.00344
F12 -0.00092 -0.00175 0.00977
F13 -0.00325 -0.00430 -0.01362
F14 -0.00034 0.00930 -0.00533
F15 0.00061 -0.00016 -0.00324
F16 0.00160 0.00178 -0.00119
F17 -0.00058 0.00061 -0.00355
F18 0.00120 0.00550 0.00571
F19 -0.00264 -0.00083 0.00488
F20 -0.00056 0.00278 -0.00161
F21 -0.00036 0.00023 -0.00202
F22 -0.00053 -0.00441 0.00995
F23 -0.00345 0.01777 0.37185
F24 -0.00328 0.00579 -0.01352
F25 -0.00040 -0.01095 -0.00677
F26 -0.00300 -0.00363 -0.00663
F27 0.00449 -0.00087 0.00762
F28 0.00271 -0.00029 -0.00493
F29 -0.00025 0.00054 0.00838
F30 -0.00051 -0.00261 0.00390
F31 -0.00003 -0.00245 -0.00171
F32 -0.01007 -0.00033 -0.00687
F33 0.00298 -0.00408 0.00876
F34 0.00007 0.00066 0.00701
F35 0.00475 -0.00100 -0.00933
F36 -0.00060 -0.00058 -0.00525
F37 -0.00125 0.00177 -0.00446
F38 -0.01893 -0.00207 0.19245
F39 0.00027 -0.00086 -0.00305
F40 -0.00178 -0.00108 0.00367
F41 0.00942 0.02015 0.01356
F42 0.00065 0.00092 -0.01111
F43 -0.00113 -0.00058 -0.00292
F44 0.02623 -0.00580 0.02065
Ti1 0.00809 0.00815 0.02794
Ti2 0.00706 -0.00756 0.02162
Mn1 0.03216 0.00175 -0.02013
Mn2 -0.00311 0.00536 0.01762
Mn3 -0.00463 -0.00504 0.01505
Fe1 0.00190 0.00263 0.06544
Fe2 0.00067 -0.00036 0.01129
Zr1 0.00028 0.00450 0.01625
Zr2 -0.00346 0.01452 -0.02444
Sn1 -0.05169 -0.10972 -0.64843
Sn2 0.00075 -0.00653 0.00972
Sn3 -0.00386 0.01490 -0.01733

Sn1 moved by -0.00223 -0.00245 -0.01463
F1 -0.00067 -0.00020 -0.00607
F2 -0.00563 -0.00705 0.00250
F3 -0.00068 0.00003 0.01992
F4 0.00201 0.00044 0.00188
F5 0.00010 0.00244 -0.00307
F6 0.00198 0.00071 0.00206
F7 -0.00914 0.00007 0.00594
F8 -0.01564 -0.05870 -0.01543
F9 -0.00070 -0.00060 0.01281
F10 -0.00035 0.00024 0.01219
F11 0.00400 0.00304 -0.00107
F12 -0.00133 0.00229 -0.00628
F13 0.00409 0.00321 0.00544
F14 0.00037 -0.00760 0.00533
F15 0.00275 -0.00081 0.00023
F16 -0.00150 -0.00241 0.00181
F17 -0.00045 -0.00337 0.00041
F18 -0.00162 -0.00443 -0.00486
F19 -0.00009 -0.00011 -0.00030
F20 0.00074 -0.00094 0.00147
F21 0.00005 0.00033 0.00187
F22 0.00103 -0.00058 -0.00551
F23 0.00679 -0.01466 -0.39463
F24 0.00617 -0.00389 0.00299
F25 0.00042 0.01016 0.00712
F26 0.00048 0.00053 0.00216
F27 -0.00556 0.00478 0.00002
F28 -0.00121 0.00054 0.00288
F29 0.00034 -0.00100 -0.00805
F30 0.00313 -0.00021 -0.00076
F31 -0.00070 0.00217 0.00175
F32 0.01007 0.00081 0.00696
F33 -0.00162 -0.00206 0.00174
F34 -0.00028 0.00232 -0.00554
F35 -0.00432 0.00655 0.00419
F36 0.00080 0.00101 0.00423
F37 0.00022 -0.00226 0.00250
F38 0.01610 0.00084 -0.17465
F39 0.00078 0.00193 0.00157
F40 0.00035 0.00109 -0.00325
F41 -0.00562 -0.01947 -0.00937
F42 0.00021 -0.00145 0.01344
F43 0.00085 0.00057 0.00224
F44 -0.02482 0.00611 -0.01911
Ti1 -0.00841 -0.00697 -0.03193
Ti2 -0.00949 0.00897 -0.02604
Mn1 -0.03401 -0.00307 0.02203
Mn2 0.00386 -0.00404 -0.02080
Mn3 0.00492 0.00534 -0.02083
Fe1 -0.00087 -0.00409 -0.06332
Fe2 -0.00071 -0.00068 -0.00889
Zr1 -0.00014 -0.00511 -0.01551
Zr2 0.00571 -0.01235 0.02919
Sn1 0.05499 0.11355 0.65845
Sn2 0.00047 0.00581 -0.01017
Sn3 0.00178 -0.01786 0.01817

Sn2 moved by 0.01500 0.00001 0.00001
F1 -0.00163 0.00018 0.00190
F2 -0.00116 -0.00142 -0.00469
F3 -0.00086 -0.00054 -0.00093
F4 0.00069 0.00045 -0.00087
F5 -0.01015 -0.00032 -0.00340
F6 -0.00116 -0.00006 -0.00264
F7 -0.00196 0.00359 0.00052
F8 -0.00297 -0.00147 0.00461
F9 -0.01048 -0.00018 0.00095
F10 -0.00009 0.00167 -0.00320
F11 0.00009 -0.00030 -0.00181
F12 -0.00134 -0.00095 0.00293
F13 0.00043 -0.00059 -0.00428
F14 0.01677 0.00749 0.00368
F15 -0.00010 -0.00041 -0.00196
F16 0.05427 -0.03404 0.03259
F17 -0.00154 -0.00117 -0.00111
F18 0.03437 0.02237 -0.01859
F19 -0.00243 0.00040 0.00163
F20 -0.01046 0.00386 0.00023
F21 0.07618 0.00019 0.01117
F22 -0.00012 -0.00217 0.00214
F23 0.00107 0.00166 0.00451
F24 0.00102 0.00110 -0.00491
F25 -0.01121 -0.00318 -0.00077
F26 -0.00099 -0.00190 -0.00228
F27 -0.00128 0.00227 0.00628
F28 0.00194 0.00026 -0.00094
F29 0.00039 -0.00006 0.00210
F30 0.00177 -0.00181 0.00013
F31 0.02240 -0.00900 0.00601
F32 0.00144 -0.00340 -0.00004
F33 -0.00116 -0.00287 0.00723
F34 -0.00071 0.00152 0.00088
F35 0.00020 0.00270 -0.00259
F36 -0.01348 0.00355 0.00347
F37 -0.00221 -0.00009 0.00102
F38 0.00046 -0.00060 -0.00023
F39 0.00116 -0.00002 -0.00088
F40 0.02521 0.01317 0.00388
F41 0.00395 -0.00164 0.00365
F42 0.01356 0.00095 0.00966
F43 0.04030 0.03786 -0.02363
F44 0.00023 -0.00028 0.00109
Ti1 -0.00051 0.00131 -0.00201
Ti2 0.00650 0.00075 -0.00323
Mn1 -0.00024 -0.00103 0.00080
Mn2 0.00062 0.00037 -0.00107
Mn3 -0.00340 -0.00079 0.00014
Fe1 0.00093 0.00617 0.00037
Fe2 -0.00427 -0.01317 -0.00178
Zr1 0.17711 -0.00434 -0.00436
Zr2 -0.01997 -0.00963 -0.00390
Sn1 0.00106 0.00366 -0.00195
Sn2 -0.38716 -0.01923 -0.01718
Sn3 0.00891 -0.00089 0.00151

Sn2 moved by -0.01500 -0.00001 -0.00001
F1 -0.00155 0.00014 0.00164
F2 -0.00099 -0.00151 -0.00182
F3 0.00019 0.00174 0.00027
F4 0.00087 -0.00037 -0.00110
F5 0.01094 0.00105 0.00108
F6 -0.00032 0.00024 -0.00276
F7 0.00166 -0.00346 -0.00069
F8 -0.00146 -0.00054 0.00533
F9 0.01018 -0.00036 -0.00090
F10 -0.00035 -0.00081 0.00104
F11 0.00043 0.00058 0.00420
F12 -0.00091 0.00147 0.00065
F13 0.00031 -0.00058 -0.00397
F14 -0.01696 -0.00625 -0.00387
F15 0.00351 -0.00056 -0.00105
F16 -0.06074 0.03697 -0.03518
F17 0.00051 -0.00159 -0.00205
F18 -0.03480 -0.02094 0.01843
F19 -0.00031 -0.00121 0.00296
F20 0.01057 -0.00216 -0.00039
F21 -0.06305 0.00086 -0.00954
F22 -0.00015 -0.00269 0.00223
F23 0.00092 0.00190 0.00437
F24 0.00178 0.00089 -0.00567
F25 0.01117 0.00260 0.00113
F26 -0.00155 -0.00122 -0.00222
F27 0.00030 0.00162 0.00135
F28 -0.00042 -0.00003 -0.00111
F29 -0.00030 -0.00045 -0.00201
F30 0.00089 -0.00123 0.00298
F31 -0.02336 0.00850 -0.00598
F32 -0.00137 0.00391 0.00019
F33 0.00254 -0.00325 0.00328
F34 0.00050 0.00144 0.00073
F35 0.00034 0.00277 -0.00262
F36 0.01386 -0.00317 -0.00457
F37 0.00112 -0.00038 -0.00303
F38 -0.00101 0.00011 -0.00059
F39 -0.00012 0.00110 -0.00059
F40 -0.02643 -0.01301 -0.00353
F41 -0.00055 0.00130 0.00015
F42 -0.01293 -0.00155 -0.00816
F43 -0.04660 -0.04137 0.02563
F44 0.00076 0.00073 0.00080
Ti1 0.00034 -0.00008 -0.00183
Ti2 -0.00884 0.00053 -0.00094
Mn1 -0.00170 -0.00021 0.00101
Mn2 0.00008 0.00104 -0.00200
Mn3 0.00369 0.00107 -0.00612
Fe1 0.00022 -0.00795 0.00155
Fe2 0.00423 0.01247 0.00435
Zr1 -0.17777 0.00364 0.00532
Zr2 0.02226 0.01160 0.00903
Sn1 0.00271 0.00026 -0.00192
Sn2 0.38871 0.01823 0.01721
Sn3 -0.01107 -0.00193 -0.00087

Sn2 moved by 0.00641 0.01356 -0.00001
F1 -0.00158 -0.00033 0.00002
F2 -0.00117 -0.00142 -0.00467
F3 0.00004 -0.00583 -0.00942
F4 0.00362 -0.00059 -0.00105
F5 -0.00243 0.00183 0.00026
F6 -0.00071 -0.00186 -0.00315
F7 0.01933 -0.00852 0.00016
F8 -0.00280 -0.00288 0.00496
F9 -0.00539 0.00204 -0.00046
F10 -0.00188 -0.00455 0.00504
F11 -0.00231 0.00209 -0.00147
F12 -0.00242 -0.00153 0.00129
F13 0.00061 -0.00089 -0.00555
F14 0.01797 0.05474 0.02238
F15 0.00089 0.00013 -0.00175
F16 0.00792 0.02196 -0.00514
F17 -0.00095 -0.00119 -0.00171
F18 0.03325 0.05006 -0.02661
F19 -0.00159 -0.00247 0.00239
F20 -0.00465 -0.00557 -0.00128
F21 0.03303 0.01207 0.00582
F22 0.00260 -0.00288 0.00221
F23 0.00090 0.00135 0.00497
F24 0.00131 0.00100 -0.00540
F25 -0.00560 -0.01028 0.00000
F26 -0.00363 -0.00228 -0.00267
F27 0.00141 0.00468 0.00342
F28 0.00117 0.00068 0.00137
F29 0.00008 -0.00487 -0.00669
F30 0.00203 -0.00370 -0.00173
F31 -0.01242 0.03323 -0.01315
F32 -0.01772 -0.01125 0.00107
F33 -0.00142 -0.00166 0.00898
F34 -0.00040 0.00166 0.00067
F35 0.00018 0.00250 -0.00140
F36 0.00095 0.00676 0.00086
F37 -0.00157 0.00063 0.00027
F38 0.00021 -0.00468 0.00674
F39 0.00087 0.00035 -0.00240
F40 0.02359 0.05034 0.01232
F41 0.00281 -0.00062 0.00568
F42 0.00703 0.01052 0.00464
F43 0.02826 0.05551 -0.02631
F44 -0.00271 -0.00083 0.00131
Ti1 -0.00171 0.00527 0.00626
Ti2 0.00236 -0.00017 -0.00278
Mn1 -0.00060 0.00622 0.00731
Mn2 0.00056 0.00426 -0.00681
Mn3 -0.00204 -0.00543 -0.00024
Fe1 -0.00455 0.06973 -0.00524
Fe2 0.00530 0.06081 0.00667
Zr1 0.07666 -0.03338 0.01033
Zr2 -0.01752 -0.03369 0.00575
Sn1 0.00240 0.00844 -0.00880
Sn2 -0.18195 -0.31171 0.01357
Sn3 0.00438 -0.00385 -0.00097

Sn2 moved by -0.00641 -0.01356 0.00001
F1 -0.00160 0.00066 0.00353
F2 -0.00099 -0.00152 -0.00184
F3 -0.00069 0.00697 0.00872
F4 -0.00205 0.00067 -0.00093
F5 0.00322 -0.00109 -0.00274
F6 -0.00077 0.00198 -0.00224
F7 -0.01958 0.00865 -0.00032
F8 -0.00162 0.00081 0.00498
F9 0.00515 -0.00260 0.00066
F10 0.00142 0.00546 -0.00724
F11 0.00287 -0.00183 0.00384
F12 0.00016 0.00206 0.00232
F13 0.00014 -0.00028 -0.00272
F14 -0.01716 -0.04367 -0.02027
F15 0.00248 -0.00110 -0.00125
F16 -0.00723 -0.02305 0.00609
F17 -0.00009 -0.00154 -0.00143
F18 -0.03276 -0.04827 0.02463
F19 -0.00115 0.00171 0.00219
F20 0.00472 0.00749 0.00110
F21 -0.03119 -0.01196 -0.00570
F22 -0.00286 -0.00198 0.00216
F23 0.00109 0.00220 0.00391
F24 0.00149 0.00099 -0.00515
F25 0.00564 0.00949 0.00037
F26 0.00110 -0.00084 -0.00184
F27 -0.00243 -0.00080 0.00417
F28 0.00034 -0.00048 -0.00346
F29 -0.00001 0.00442 0.00687
F30 0.00062 0.00067 0.00485
F31 0.01341 -0.03897 0.01421
F32 0.01782 0.01178 -0.00093
F33 0.00278 -0.00444 0.00152
F34 0.00019 0.00131 0.00093
F35 0.00036 0.00298 -0.00382
F36 -0.00076 -0.00631 -0.00187
F37 0.00051 -0.00110 -0.00224
F38 -0.00073 0.00412 -0.00747
F39 0.00018 0.00074 0.00090
F40 -0.02549 -0.05181 -0.01485
F41 0.00060 0.00030 -0.00187
F42 -0.00632 -0.01117 -0.00313
F43 -0.03381 -0.05794 0.02800
F44 0.00368 0.00129 0.00059
Ti1 0.00151 -0.00399 -0.01001
Ti2 -0.00469 0.00146 -0.00158
Mn1 -0.00131 -0.00752 -0.00557
Mn2 0.00016 -0.00290 0.00380
Mn3 0.00232 0.00574 -0.00573
Fe1 0.00550 -0.07070 0.00715
Fe2 -0.00517 -0.06217 -0.00409
Zr1 -0.07653 0.03281 -0.00948
Zr2 0.01985 0.03569 -0.00074
Sn1 0.00135 -0.00448 0.00484
Sn2 0.18285 0.31094 -0.01380
Sn3 -0.00654 0.00103 0.00179

Sn2 moved by 0.00223 0.00245 0.01463
F1 -0.00146 -0.00027 -0.00302
F2 -0.00023 -0.00150 -0.02095
F3 -0.00011 -0.00138 -0.00053
F4 0.00013 -0.00014 -0.00214
F5 -0.00045 0.00051 0.00844
F6 -0.00079 0.00036 -0.00449
F7 0.00407 -0.00015 0.00351
F8 -0.00175 -0.00501 0.00232
F9 -0.00261 -0.00094 0.00288
F10 -0.00095 0.00012 0.00166
F11 -0.01242 0.00145 -0.00602
F12 -0.00207 -0.00082 -0.02079
F13 0.00057 -0.00066 -0.01358
F14 0.00784 0.02075 0.02716
F15 -0.00725 -0.00018 -0.00651
F16 0.01761 -0.01861 0.04199
F17 -0.00080 -0.00397 -0.00323
F18 -0.02255 -0.02681 0.05734
F19 -0.00106 0.00116 0.00136
F20 -0.00231 -0.00017 0.00593
F21 0.02311 0.00370 0.02049
F22 0.00071 -0.00235 0.00090
F23 0.00146 0.00320 -0.00149
F24 0.00096 0.00049 -0.01561
F25 0.00017 -0.00141 0.00497
F26 -0.00095 -0.00182 -0.00389
F27 0.01005 -0.00016 -0.00219
F28 0.00098 0.01225 -0.00523
F29 0.00057 -0.00401 0.00367
F30 0.00153 -0.01289 -0.00450
F31 0.00507 -0.00240 0.02023
F32 -0.00467 -0.00256 0.00507
F33 0.00941 -0.00110 -0.00091
F34 0.00068 0.00046 -0.00669
F35 0.00011 0.00306 -0.00855
F36 0.00776 0.00257 0.00864
F37 0.00797 -0.00014 -0.00471
F38 -0.00039 0.00181 0.00874
F39 0.00133 -0.01210 -0.00671
F40 0.01980 0.04285 0.04662
F41 0.00019 0.01204 -0.00406
F42 0.01626 0.00789 0.10163
F43 -0.00384 -0.00743 0.02667
F44 0.00046 0.00074 -0.00042
Ti1 -0.00010 0.01106 0.01480
Ti2 0.00063 0.00225 0.01547
Mn1 -0.00330 0.00638 0.00995
Mn2 0.00052 -0.00551 0.00715
Mn3 -0.00629 -0.00521 0.06845
Fe1 -0.00152 0.01948 -0.01932
Fe2 -0.00120 0.00270 -0.01857
Zr1 0.02563 0.00618 -0.04800
Zr2 -0.00588 -0.00101 0.11252
Sn1 0.00134 -0.00702 0.00864
Sn2 -0.07721 -0.03564 -0.41841
Sn3 -0.00477 -0.00019 0.01320

Sn2 moved by -0.00223 -0.00245 -0.01463
F1 -0.00173 0.00059 0.00652
F2 -0.00192 -0.00144 0.01461
F3 -0.00057 0.00253 -0.00001
F4 0.00144 0.00022 0.00018
F5 0.00125 0.00022 -0.01104
F6 -0.00069 -0.00021 -0.00088
F7 -0.00436 0.00029 -0.00368
F8 -0.00267 0.00299 0.00760
F9 0.00232 0.00039 -0.00255
F10 0.00051 0.00075 -0.00371
F11 0.01310 -0.00119 0.00844
F12 -0.00018 0.00135 0.02447
F13 0.00017 -0.00052 0.00536
F14 -0.00774 -0.01791 -0.02728
F15 0.01055 -0.00078 0.00347
F16 -0.01881 0.01868 -0.04159
F17 -0.00024 0.00120 0.00010
F18 0.02437 0.03033 -0.06106
F19 -0.00169 -0.00195 0.00320
F20 0.00248 0.00206 -0.00612
F21 -0.02317 -0.00317 -0.02096
F22 -0.00097 -0.00251 0.00346
F23 0.00053 0.00035 0.01036
F24 0.00184 0.00151 0.00509
F25 -0.00016 0.00064 -0.00460
F26 -0.00158 -0.00131 -0.00059
F27 -0.01118 0.00405 0.00983
F28 0.00055 -0.01194 0.00312
F29 -0.00050 0.00355 -0.00366
F30 0.00112 0.00996 0.00763
F31 -0.00605 0.00259 -0.02049
F32 0.00474 0.00304 -0.00495
F33 -0.00810 -0.00503 0.01140
F34 -0.00088 0.00250 0.00828
F35 0.00043 0.00241 0.00338
F36 -0.00746 -0.00208 -0.00954
F37 -0.00897 -0.00032 0.00271
F38 -0.00015 -0.00233 -0.00964
F39 -0.00027 0.01306 0.00516
F40 -0.02308 -0.04778 -0.05340
F41 0.00321 -0.01249 0.00787
F42 -0.01438 -0.00831 -0.08552
F43 0.00387 0.00765 -0.02762
F44 0.00052 -0.00028 0.00230
Ti1 -0.00009 -0.00964 -0.01874
Ti2 -0.00292 -0.00098 -0.01991
Mn1 0.00140 -0.00775 -0.00806
Mn2 0.00018 0.00685 -0.01034
Mn3 0.00655 0.00546 -0.07390
Fe1 0.00263 -0.02097 0.02117
Fe2 0.00116 -0.00355 0.02121
Zr1 -0.02529 -0.00696 0.04871
Zr2 0.00841 0.00304 -0.10881
Sn1 0.00243 0.01102 -0.01242
Sn2 0.07743 0.03464 0.41757
Sn3 0.00260 -0.00260 -0.01230

Sn3 moved by 0.01500 0.00001 0.00001
F1 -0.00111 -0.00020 0.00274
F2 -0.00190 -0.00035 0.00216
F3 -0.00051 0.00024 0.00127
F4 0.00412 -0.00004 -0.00049
F5 0.01037 -0.00091 0.00924
F6 -0.00064 -0.00401 -0.00259
F7 0.00035 -0.00025 -0.00023
F8 0.01598 -0.01111 0.00809
F9 0.00018 -0.00075 -0.00148
F10 -0.00035 0.00039 -0.00420
F11 0.09894 0.00094 0.00712
F12 -0.01554 -0.00078 -0.00146
F13 -0.00059 -0.00243 0.00540
F14 -0.00086 0.00205 0.00087
F15 -0.00124 -0.00072 -0.00183
F16 -0.00225 0.00049 -0.00385
F17 -0.00024 -0.00171 -0.00223
F18 -0.00958 0.00033 0.01022
F19 0.01508 0.00269 0.00671
F20 0.00111 0.00062 -0.00017
F21 0.00190 0.00039 0.00126
F22 0.00113 -0.00566 0.00150
F23 0.00097 0.00369 0.00707
F24 0.00141 -0.00118 -0.01426
F25 0.00096 -0.00055 0.00000
F26 -0.00506 -0.00137 -0.00187
F27 0.02325 0.03508 -0.00815
F28 0.00061 0.00261 -0.00089
F29 -0.00050 -0.00183 -0.00161
F30 -0.00506 -0.00921 0.00048
F31 -0.00105 -0.00029 0.00006
F32 -0.00051 0.00065 -0.00023
F33 0.09083 -0.07334 0.01468
F34 0.00857 0.00045 -0.01749
F35 0.00035 0.00377 -0.00802
F36 0.00067 -0.00007 -0.00119
F37 0.00252 -0.00032 -0.00131
F38 0.00023 0.00137 -0.00485
F39 0.00044 0.00088 0.00004
F40 -0.01111 -0.00057 -0.00114
F41 -0.00882 -0.00023 0.00245
F42 -0.00001 -0.00036 0.00359
F43 0.00004 0.00052 -0.00104
F44 -0.00020 0.00509 0.00100
Ti1 0.00110 0.00386 -0.01356
Ti2 -0.00164 0.00503 0.00806
Mn1 -0.00489 0.01610 -0.00097
Mn2 0.00069 -0.00079 0.00491
Mn3 0.00104 -0.00125 -0.00926
Fe1 0.00042 -0.00122 0.00172
Fe2 0.00000 -0.00011 0.00264
Zr1 -0.00655 -0.00015 0.00569
Zr2 0.17970 0.00115 0.00256
Sn1 0.00084 -0.01529 -0.00174
Sn2 0.01060 0.00097 -0.00559
Sn3 -0.39421 0.04759 0.00003

Sn3 moved by -0.01500 -0.00001 -0.00001
F1 -0.00207 0.00054 0.00077
F2 -0.00022 -0.00256 -0.00868
F3 -0.00016 0.00091 -0.00192
F4 -0.00252 0.00013 -0.00148
F5 -0.00974 0.00165 -0.01324
F6 -0.00084 0.00413 -0.00279
F7 -0.00064 0.00041 0.00007
F8 -0.02057 0.00875 0.00187
F9 -0.00044 0.00019 0.00168
F10 -0.00009 0.00051 0.00204
F11 -0.08324 -0.00090 -0.00362
F12 0.01332 0.00132 0.00505
F13 0.00135 0.00121 -0.01352
F14 0.00088 -0.00041 -0.00088
F15 0.00456 -0.00024 -0.00117
F16 0.00242 -0.00112 0.00436
F17 -0.00081 -0.00105 -0.00091
F18 0.00924 0.00066 -0.00959
F19 -0.01802 -0.00331 -0.00214
F20 -0.00093 0.00127 0.00002
F21 -0.00229 0.00016 -0.00143
F22 -0.00137 0.00084 0.00287
F23 0.00101 -0.00017 0.00178
F24 0.00136 0.00320 0.00379
F25 -0.00095 -0.00025 0.00042
F26 0.00251 -0.00176 -0.00262
F27 -0.02914 -0.03452 0.01730
F28 0.00092 -0.00233 -0.00117
F29 0.00058 0.00137 0.00174
F30 0.00764 0.00647 0.00264
F31 0.00031 0.00004 -0.00007
F32 0.00058 -0.00017 0.00038
F33 -0.09880 0.07372 -0.00479
F34 -0.00920 0.00267 0.02189
F35 0.00017 0.00168 0.00292
F36 -0.00045 0.00051 0.00016
F37 -0.00357 -0.00015 -0.00067
F38 -0.00077 -0.00192 0.00409
F39 0.00062 0.00016 -0.00152
F40 0.00965 0.00059 0.00140
F41 0.01214 -0.00026 0.00137
F42 0.00087 -0.00017 -0.00128
F43 -0.00028 -0.00051 0.00034
F44 0.00118 -0.00469 0.00089
Ti1 -0.00134 -0.00255 0.00961
Ti2 -0.00063 -0.00372 -0.01246
Mn1 0.00309 -0.01775 0.00283
Mn2 0.00004 0.00214 -0.00804
Mn3 -0.00083 0.00149 0.00347
Fe1 0.00068 -0.00012 0.00012
Fe2 -0.00010 -0.00098 -0.00011
Zr1 0.00657 -0.00058 -0.00508
Zr2 -0.17804 0.00073 0.00248
Sn1 0.00297 0.01958 -0.00211
Sn2 -0.00937 -0.00165 0.00546
Sn3 0.39274 -0.05324 -0.00269

Sn3 moved by 0.00641 0.01356 -0.00001
F1 -0.00143 -0.00450 0.00468
F2 0.00068 -0.00120 -0.00635
F3 -0.00062 -0.00010 0.00289
F4 0.00241 0.00018 -0.00011
F5 0.00370 0.00697 0.00385
F6 -0.00132 -0.00570 -0.00270
F7 -0.00261 -0.00066 -0.00006
F8 -0.01315 0.02374 -0.00033
F9 -0.00011 -0.00053 -0.00258
F10 -0.00012 0.00041 -0.00083
F11 0.03990 0.00845 0.00363
F12 -0.00633 0.00200 0.00071
F13 -0.00204 -0.00153 0.00805
F14 -0.00031 0.00019 0.00032
F15 -0.00142 -0.00080 -0.00206
F16 -0.00145 0.00162 -0.00289
F17 -0.00071 0.00291 -0.00252
F18 -0.00224 0.00365 0.00146
F19 0.02311 0.01423 0.01494
F20 0.00011 0.00234 -0.00292
F21 0.00043 0.00111 0.00029
F22 -0.01879 -0.01135 0.00225
F23 0.00065 -0.00431 0.00005
F24 -0.00153 -0.00097 -0.01952
F25 0.00077 0.00033 0.00217
F26 -0.00367 -0.00176 -0.00176
F27 0.01241 0.05949 -0.01168
F28 0.00127 -0.00333 -0.00111
F29 -0.00052 -0.00575 -0.00739
F30 -0.00078 -0.02507 0.00011
F31 -0.00093 -0.00185 0.00003
F32 0.00259 -0.00035 0.00033
F33 -0.00426 0.02565 0.00298
F34 0.00255 0.00886 0.00932
F35 0.00185 0.00347 0.00031
F36 0.00020 0.00076 -0.00131
F37 0.00175 -0.00022 -0.00201
F38 -0.00090 -0.00646 0.00705
F39 0.00049 0.00446 -0.00019
F40 -0.00551 0.00139 0.00014
F41 -0.00161 -0.00363 0.00214
F42 0.00034 -0.00009 -0.00023
F43 0.00021 0.00096 -0.00084
F44 0.01692 -0.00522 0.00182
Ti1 0.00293 0.00244 -0.01684
Ti2 0.00229 0.00277 0.01430
Mn1 -0.00977 0.08354 -0.00392
Mn2 -0.00059 -0.00023 -0.00479
Mn3 -0.00082 -0.00024 0.00075
Fe1 0.00010 0.00251 -0.00593
Fe2 -0.00012 0.00374 0.00666
Zr1 -0.00314 -0.00844 0.00437
Zr2 0.08177 -0.03067 0.01288
Sn1 0.00547 0.06706 0.00057
Sn2 0.00536 -0.00243 -0.00106
Sn3 -0.12349 -0.20788 -0.00733

Sn3 moved by -0.00641 -0.01356 0.00001
F1 -0.00173 0.00473 -0.00118
F2 -0.00282 -0.00177 -0.00021
F3 -0.00005 0.00126 -0.00355
F4 -0.00080 -0.00009 -0.00186
F5 -0.00298 -0.00626 -0.00782
F6 -0.00016 0.00585 -0.00266
F7 0.00231 0.00082 -0.00012
F8 0.01042 -0.03046 0.01059
F9 -0.00015 -0.00002 0.00282
F10 -0.00031 0.00049 -0.00136
F11 -0.03744 -0.00887 -0.00108
F12 0.00408 -0.00151 0.00284
F13 0.00274 0.00036 -0.01609
F14 0.00032 0.00152 -0.00032
F15 0.00480 -0.00017 -0.00094
F16 0.00157 -0.00221 0.00346
F17 -0.00034 -0.00572 -0.00062
F18 0.00178 -0.00265 -0.00066
F19 -0.02414 -0.00805 -0.00920
F20 0.00007 -0.00041 0.00272
F21 -0.00078 -0.00056 -0.00042
F22 0.01861 0.00653 0.00212
F23 0.00131 0.00788 0.00881
F24 0.00437 0.00298 0.00926
F25 -0.00077 -0.00117 -0.00178
F26 0.00110 -0.00136 -0.00273
F27 -0.01901 -0.05913 0.02110
F28 0.00025 0.00360 -0.00095
F29 0.00062 0.00522 0.00745
F30 0.00341 0.02208 0.00297
F31 0.00020 0.00154 -0.00002
F32 -0.00252 0.00083 -0.00019
F33 0.00622 -0.03261 0.00768
F34 -0.00282 -0.00565 -0.00487
F35 -0.00132 0.00205 -0.00553
F36 0.00002 -0.00030 0.00028
F37 -0.00284 -0.00027 0.00004
F38 0.00033 0.00597 -0.00786
F39 0.00057 -0.00338 -0.00130
F40 0.00411 -0.00142 0.00022
F41 0.00492 0.00339 0.00166
F42 0.00052 -0.00044 0.00254
F43 -0.00046 -0.00095 0.00016
F44 -0.01589 0.00564 0.00008
Ti1 -0.00314 -0.00124 0.01282
Ti2 -0.00459 -0.00138 -0.01891
Mn1 0.00772 -0.08404 0.00584
Mn2 0.00131 0.00157 0.00174
Mn3 0.00103 0.00052 -0.00649
Fe1 0.00102 -0.00390 0.00784
Fe2 0.00000 -0.00477 -0.00402
Zr1 0.00320 0.00767 -0.00385
Zr2 -0.07956 0.03288 -0.00805
Sn1 -0.00147 -0.06358 -0.00444
Sn2 -0.00412 0.00177 0.00070
Sn3 0.12125 0.20710 0.00319

Sn3 moved by 0.00223 0.00245 0.01463
F1 -0.00151 0.00051 0.00879
F2 0.00299 -0.00534 -0.00846
F3 0.00031 0.00183 -0.01260
F4 0.00109 0.00172 -0.00444
F5 0.00787 -0.00116 0.21603
F6 -0.00091 -0.00045 -0.00510
F7 -0.00050 -0.00025 -0.00139
F8 0.00009 -0.00387 0.01891
F9 0.00177 0.00122 -0.01896
F10 0.00001 0.00013 -0.01339
F11 0.02820 0.00174 0.02043
F12 -0.00496 0.00011 0.01264
F13 0.00428 0.00340 -0.01105
F14 -0.00067 -0.00127 -0.00221
F15 -0.00058 -0.00110 -0.00373
F16 -0.00983 -0.00086 -0.00605
F17 -0.00253 -0.00168 -0.00608
F18 0.00187 0.00100 0.00700
F19 0.00847 0.00685 0.01932
F20 0.00030 -0.01015 -0.00645
F21 0.00791 0.00017 -0.00579
F22 -0.00432 -0.00407 0.00441
F23 0.00112 0.00045 0.00822
F24 -0.00431 -0.00435 -0.01890
F25 0.00025 0.01047 -0.00652
F26 -0.00041 -0.00110 -0.00414
F27 -0.00352 0.00117 0.02616
F28 0.00082 0.00026 -0.00301
F29 0.00013 -0.00104 0.00461
F30 0.00223 -0.00755 0.00321
F31 -0.00011 0.00110 -0.00163
F32 0.00003 0.00034 -0.00117
F33 0.00481 -0.00776 0.02342
F34 -0.01685 0.01926 0.34972
F35 -0.00325 0.00701 -0.00861
F36 -0.00418 -0.00617 -0.01006
F37 0.00006 -0.00210 -0.00527
F38 -0.00083 -0.00060 0.00524
F39 0.00239 0.00132 -0.00429
F40 -0.00384 0.00016 0.00475
F41 -0.00053 -0.00195 0.00521
F42 0.00070 0.00015 -0.01192
F43 -0.00376 0.00193 -0.00422
F44 0.00408 0.00002 0.00314
Ti1 -0.00704 -0.00743 0.02006
Ti2 0.00815 0.01043 0.03182
Mn1 -0.00565 0.01959 -0.01656
Mn2 0.00419 -0.00351 0.01745
Mn3 -0.00437 0.00384 0.01493
Fe1 0.00137 -0.00684 0.00910
Fe2 0.00014 0.00644 0.01018
Zr1 0.00988 0.00567 0.07711
Zr2 0.02432 0.00399 -0.03366
Sn1 0.00320 0.01268 -0.01928
Sn2 0.00336 -0.00268 0.01213
Sn3 -0.05196 -0.04173 -0.67928

Sn3 moved by -0.00223 -0.00245 -0.01463
F1 -0.00166 -0.00021 -0.00536
F2 -0.00520 0.00248 0.00189
F3 -0.00098 -0.00067 0.01194
F4 0.00045 -0.00165 0.00248
F5 -0.00633 0.00141 -0.19715
F6 -0.00057 0.00063 -0.00029
F7 0.00021 0.00040 0.00125
F8 -0.00467 0.00213 -0.00905
F9 -0.00202 -0.00177 0.01916
F10 -0.00045 0.00075 0.01125
F11 -0.02770 -0.00156 -0.01843
F12 0.00274 0.00040 -0.00921
F13 -0.00361 -0.00464 0.00278
F14 0.00068 0.00293 0.00223
F15 0.00397 0.00013 0.00073
F16 0.00980 0.00023 0.00655
F17 0.00152 -0.00108 0.00297
F18 -0.00228 0.00002 -0.00610
F19 -0.01115 -0.00701 -0.01483
F20 -0.00012 0.01190 0.00620
F21 -0.00817 0.00038 0.00561
F22 0.00407 -0.00079 -0.00007
F23 0.00085 0.00309 0.00053
F24 0.00724 0.00650 0.00853
F25 -0.00024 -0.01114 0.00687
F26 -0.00213 -0.00203 -0.00036
F27 0.00278 0.00302 -0.01862
F28 0.00071 0.00002 0.00094
F29 -0.00005 0.00055 -0.00437
F30 0.00038 0.00464 -0.00011
F31 -0.00062 -0.00137 0.00166
F32 0.00005 0.00013 0.00135
F33 -0.00281 0.00119 -0.01269
F34 0.01936 -0.01706 -0.37828
F35 0.00386 -0.00162 0.00347
F36 0.00438 0.00662 0.00903
F37 -0.00113 0.00165 0.00331
F38 0.00028 0.00006 -0.00586
F39 -0.00135 -0.00031 0.00281
F40 0.00239 -0.00015 -0.00427
F41 0.00392 0.00167 -0.00140
F42 0.00016 -0.00068 0.01424
F43 0.00347 -0.00191 0.00353
F44 -0.00309 0.00042 -0.00124
Ti1 0.00692 0.00877 -0.02390
Ti2 -0.01058 -0.00926 -0.03639
Mn1 0.00379 -0.02106 0.01847
Mn2 -0.00353 0.00494 -0.02062
Mn3 0.00464 -0.00362 -0.02071
Fe1 -0.00026 0.00539 -0.00736
Fe2 -0.00022 -0.00737 -0.00774
Zr1 -0.00972 -0.00640 -0.07584
Zr2 -0.02172 -0.00203 0.03843
Sn1 0.00062 -0.00853 0.01554
Sn2 -0.00210 0.00196 -0.01258
Sn3 0.04521 0.03943 0.68899
```

### The stretched cell

Its vectors, as rows in Å, are:

```
 7.6826   0.0064   0.0035
 3.6975   7.8257   0.0030
 1.7931   1.9762  11.8847
```

It returned this stress in GPa, positive in tension:

```
0.5944  0.0004  0.0005
0.0004  0.5938  0.0015
0.0005  0.0015  0.5816
```

So its pressure is -0.5914 GPa from the relaxed cell's 0.0015, at a volume +1.20% from it. The largest force left on an atom is 5.6 meV/Å. Its displaced cells returned these forces in eV/Å, with the shifts in Å:

```
at rest
F1 -0.00109 0.00049 0.00176
F2 -0.00091 -0.00117 -0.00208
F3 -0.00023 0.00077 -0.00053
F4 0.00064 0.00004 -0.00094
F5 0.00036 0.00031 -0.00124
F6 -0.00080 0.00003 -0.00210
F7 -0.00018 0.00003 -0.00008
F8 -0.00173 -0.00101 0.00431
F9 -0.00032 -0.00056 -0.00004
F10 -0.00041 0.00029 -0.00125
F11 0.00028 0.00014 0.00107
F12 -0.00107 0.00011 0.00110
F13 0.00041 -0.00056 -0.00307
F14 0.00004 0.00084 0.00008
F15 0.00153 -0.00050 -0.00114
F16 0.00007 -0.00031 0.00025
F17 -0.00055 -0.00122 -0.00127
F18 -0.00009 0.00063 0.00034
F19 -0.00104 -0.00043 0.00196
F20 0.00001 0.00090 -0.00017
F21 -0.00017 0.00027 -0.00005
F22 -0.00021 -0.00217 0.00202
F23 0.00056 0.00138 0.00322
F24 0.00126 0.00078 -0.00430
F25 -0.00003 -0.00035 0.00014
F26 -0.00122 -0.00143 -0.00206
F27 -0.00039 0.00173 0.00335
F28 0.00067 0.00025 -0.00095
F29 0.00016 -0.00006 -0.00029
F30 0.00101 -0.00159 0.00140
F31 -0.00026 -0.00011 0.00009
F32 0.00005 0.00029 0.00002
F33 0.00065 -0.00270 0.00483
F34 0.00001 0.00138 0.00033
F35 0.00019 0.00224 -0.00200
F36 0.00007 0.00012 -0.00055
F37 -0.00052 -0.00028 -0.00091
F38 -0.00034 -0.00026 -0.00034
F39 0.00032 0.00035 -0.00058
F40 -0.00084 -0.00012 0.00025
F41 0.00136 -0.00019 0.00173
F42 0.00057 -0.00015 0.00106
F43 -0.00015 -0.00003 -0.00028
F44 0.00069 0.00011 0.00088
Ti1 -0.00001 0.00056 -0.00150
Ti2 -0.00100 0.00082 -0.00169
Mn1 -0.00092 -0.00048 0.00006
Mn2 0.00043 0.00066 -0.00097
Mn3 -0.00001 0.00000 -0.00230
Fe1 0.00054 -0.00074 0.00108
Fe2 0.00000 -0.00050 0.00132
Zr1 0.00053 0.00003 0.00074
Zr2 0.00130 0.00104 0.00237
Sn1 0.00178 0.00186 -0.00246
Sn2 0.00036 -0.00038 -0.00056
Sn3 -0.00138 -0.00113 -0.00004

F1 moved by 0.01500 0.00001 0.00001
F1 -0.05188 -0.00188 -0.02665
F2 0.00029 -0.00301 -0.00027
F3 -0.00016 0.00076 -0.00119
F4 -0.00015 0.00006 -0.00103
F5 0.00032 0.00025 -0.00136
F6 -0.00038 0.00011 -0.00298
F7 -0.00023 0.00004 -0.00015
F8 -0.00112 -0.00124 0.00428
F9 -0.00031 -0.00050 -0.00053
F10 -0.00044 0.00028 -0.00065
F11 0.00044 -0.00003 0.00110
F12 -0.00107 0.00007 0.00139
F13 0.00424 -0.00487 -0.00716
F14 0.00007 0.00070 0.00003
F15 0.00071 -0.00051 -0.00117
F16 0.00017 -0.00035 0.00022
F17 -0.00060 -0.00067 -0.00137
F18 -0.00001 0.00068 0.00019
F19 -0.00319 -0.00192 0.00604
F20 -0.00003 0.00082 -0.00019
F21 -0.00030 0.00028 -0.00010
F22 0.01089 0.00175 0.01797
F23 0.00174 0.00142 0.00332
F24 0.00251 0.00244 -0.00621
F25 -0.00001 -0.00032 0.00007
F26 -0.00036 -0.00141 -0.00218
F27 -0.00058 0.00219 0.00333
F28 0.00067 0.00042 -0.00084
F29 -0.00471 0.00000 -0.00082
F30 -0.00215 -0.00559 -0.00131
F31 -0.00027 0.00007 0.00010
F32 -0.00004 0.00027 -0.00010
F33 0.00061 -0.00207 0.00473
F34 -0.00001 0.00137 0.00052
F35 0.00519 0.00867 0.00360
F36 0.00008 0.00011 -0.00062
F37 0.00022 -0.00028 -0.00099
F38 0.00063 -0.00038 -0.00020
F39 0.00031 -0.00064 -0.00075
F40 -0.00085 -0.00022 -0.00001
F41 0.00196 -0.00052 0.00177
F42 0.00053 -0.00022 0.00156
F43 -0.00005 -0.00003 -0.00031
F44 0.00745 -0.00076 -0.01370
Ti1 0.00002 0.00132 0.00178
Ti2 -0.00086 -0.00022 0.00092
Mn1 0.03592 0.00089 0.02229
Mn2 0.00081 0.00076 -0.00198
Mn3 0.00000 0.00063 -0.00422
Fe1 0.00040 -0.00065 0.00151
Fe2 0.00018 -0.00051 0.00139
Zr1 0.00047 -0.00001 0.00112
Zr2 0.00115 0.00167 0.00216
Sn1 -0.00776 0.00233 -0.00198
Sn2 0.00032 -0.00036 -0.00037
Sn3 -0.00081 -0.00117 0.00000

F1 moved by -0.01500 -0.00001 -0.00001
F1 0.04993 0.00325 0.03179
F2 -0.00215 0.00072 -0.00392
F3 -0.00029 0.00079 0.00013
F4 0.00142 0.00001 -0.00085
F5 0.00040 0.00038 -0.00111
F6 -0.00121 -0.00006 -0.00124
F7 -0.00015 0.00002 -0.00001
F8 -0.00235 -0.00075 0.00434
F9 -0.00033 -0.00062 0.00045
F10 -0.00038 0.00031 -0.00185
F11 0.00012 0.00031 0.00103
F12 -0.00107 0.00015 0.00079
F13 -0.00332 0.00360 0.00093
F14 0.00002 0.00099 0.00013
F15 0.00236 -0.00049 -0.00111
F16 -0.00003 -0.00026 0.00027
F17 -0.00051 -0.00173 -0.00118
F18 -0.00016 0.00058 0.00049
F19 0.00106 0.00096 -0.00218
F20 0.00006 0.00100 -0.00015
F21 -0.00004 0.00026 0.00000
F22 -0.01069 -0.00588 -0.01336
F23 -0.00063 0.00132 0.00310
F24 0.00005 -0.00082 -0.00244
F25 -0.00005 -0.00038 0.00020
F26 -0.00206 -0.00145 -0.00194
F27 -0.00021 0.00128 0.00337
F28 0.00067 0.00004 -0.00105
F29 0.00504 -0.00010 0.00042
F30 0.00420 0.00241 0.00399
F31 -0.00026 -0.00031 0.00009
F32 0.00016 0.00030 0.00015
F33 0.00070 -0.00333 0.00493
F34 0.00003 0.00139 0.00014
F35 -0.00490 -0.00436 -0.00769
F36 0.00006 0.00013 -0.00049
F37 -0.00125 -0.00028 -0.00083
F38 -0.00131 -0.00014 -0.00043
F39 0.00032 0.00133 -0.00042
F40 -0.00084 -0.00003 0.00052
F41 0.00075 0.00012 0.00168
F42 0.00061 -0.00009 0.00056
F43 -0.00024 -0.00003 -0.00024
F44 -0.00642 0.00097 0.01592
Ti1 -0.00005 -0.00021 -0.00476
Ti2 -0.00116 0.00185 -0.00427
Mn1 -0.03829 -0.00216 -0.02454
Mn2 0.00006 0.00056 -0.00006
Mn3 -0.00003 -0.00062 -0.00036
Fe1 0.00069 -0.00083 0.00062
Fe2 -0.00018 -0.00050 0.00126
Zr1 0.00059 0.00005 0.00036
Zr2 0.00145 0.00041 0.00257
Sn1 0.01132 0.00141 -0.00293
Sn2 0.00040 -0.00038 -0.00077
Sn3 -0.00195 -0.00110 -0.00007

F1 moved by 0.00641 0.01356 0.00001
F1 -0.02487 -0.05753 -0.06066
F2 -0.00167 -0.00076 -0.00266
F3 -0.00027 0.00070 0.00004
F4 0.00070 0.00008 -0.00080
F5 0.00036 0.00065 -0.00173
F6 -0.00070 -0.00101 -0.00240
F7 0.00019 0.00000 0.00007
F8 -0.00150 -0.00092 0.00427
F9 -0.00028 -0.00061 -0.00047
F10 -0.00049 0.00021 0.00018
F11 -0.00048 0.00049 0.00098
F12 -0.00109 0.00057 0.00104
F13 -0.00223 0.00073 -0.00082
F14 0.00005 0.00084 0.00010
F15 0.00107 -0.00036 -0.00161
F16 -0.00005 -0.00020 0.00016
F17 -0.00055 -0.00021 -0.00138
F18 0.00009 0.00088 0.00022
F19 -0.00522 0.00337 -0.01168
F20 -0.00002 0.00037 -0.00020
F21 -0.00011 0.00030 -0.00008
F22 0.00696 -0.00202 0.01148
F23 0.00109 0.00116 0.00317
F24 0.00325 0.00267 -0.00688
F25 -0.00002 -0.00031 0.00013
F26 -0.00146 -0.00143 -0.00188
F27 0.00029 0.00250 0.00328
F28 0.00077 -0.00064 -0.00087
F29 -0.00180 -0.00448 0.00076
F30 -0.00166 0.01177 0.01869
F31 -0.00024 0.00009 0.00024
F32 -0.00030 0.00025 0.00010
F33 0.00169 -0.00164 0.00455
F34 0.00008 0.00207 0.00038
F35 0.00835 0.00973 0.00564
F36 0.00009 0.00016 -0.00053
F37 0.00013 -0.00031 -0.00106
F38 0.00023 -0.00037 -0.00023
F39 0.00027 0.00101 -0.00047
F40 -0.00086 0.00042 0.00101
F41 0.00149 -0.00012 0.00163
F42 0.00056 -0.00013 0.00109
F43 -0.00022 0.00001 -0.00025
F44 0.00496 -0.00209 -0.00660
Ti1 0.00065 0.00086 -0.00390
Ti2 -0.00147 0.00064 0.00161
Mn1 0.01588 0.03873 0.04816
Mn2 0.00081 0.00112 -0.00292
Mn3 0.00012 0.00029 -0.00187
Fe1 0.00041 -0.00070 0.00076
Fe2 0.00026 -0.00012 0.00018
Zr1 0.00048 -0.00004 0.00123
Zr2 0.00046 -0.00316 0.00236
Sn1 -0.00311 0.00320 -0.00200
Sn2 0.00036 -0.00089 -0.00077
Sn3 -0.00142 -0.00582 0.00122

F1 moved by -0.00641 -0.01356 -0.00001
F1 0.02311 0.05900 0.06472
F2 -0.00016 -0.00159 -0.00150
F3 -0.00019 0.00085 -0.00108
F4 0.00056 -0.00001 -0.00108
F5 0.00036 -0.00002 -0.00073
F6 -0.00090 0.00107 -0.00180
F7 -0.00056 0.00005 -0.00022
F8 -0.00196 -0.00108 0.00434
F9 -0.00037 -0.00052 0.00039
F10 -0.00033 0.00038 -0.00264
F11 0.00104 -0.00022 0.00115
F12 -0.00104 -0.00034 0.00111
F13 0.00307 -0.00185 -0.00534
F14 0.00004 0.00085 0.00007
F15 0.00199 -0.00064 -0.00067
F16 0.00020 -0.00041 0.00034
F17 -0.00055 -0.00217 -0.00116
F18 -0.00026 0.00039 0.00046
F19 0.00330 -0.00444 0.01581
F20 0.00004 0.00143 -0.00013
F21 -0.00022 0.00024 -0.00002
F22 -0.00700 -0.00235 -0.00726
F23 0.00004 0.00158 0.00323
F24 -0.00065 -0.00102 -0.00180
F25 -0.00005 -0.00038 0.00015
F26 -0.00094 -0.00143 -0.00223
F27 -0.00106 0.00096 0.00342
F28 0.00056 0.00109 -0.00102
F29 0.00213 0.00437 -0.00097
F30 0.00345 -0.01429 -0.01536
F31 -0.00029 -0.00033 -0.00005
F32 0.00041 0.00032 -0.00004
F33 -0.00040 -0.00377 0.00510
F34 -0.00006 0.00069 0.00027
F35 -0.00825 -0.00548 -0.00982
F36 0.00006 0.00009 -0.00056
F37 -0.00116 -0.00025 -0.00076
F38 -0.00091 -0.00015 -0.00041
F39 0.00037 -0.00032 -0.00069
F40 -0.00082 -0.00066 -0.00047
F41 0.00123 -0.00026 0.00181
F42 0.00058 -0.00018 0.00105
F43 -0.00008 -0.00007 -0.00030
F44 -0.00382 0.00237 0.00837
Ti1 -0.00069 0.00026 0.00092
Ti2 -0.00051 0.00099 -0.00495
Mn1 -0.01799 -0.04052 -0.04951
Mn2 0.00003 0.00019 0.00077
Mn3 -0.00016 -0.00028 -0.00273
Fe1 0.00067 -0.00077 0.00136
Fe2 -0.00025 -0.00088 0.00240
Zr1 0.00058 0.00009 0.00022
Zr2 0.00213 0.00516 0.00240
Sn1 0.00666 0.00053 -0.00288
Sn2 0.00035 0.00014 -0.00040
Sn3 -0.00133 0.00361 -0.00128

F1 moved by 0.00221 0.00243 0.01464
F1 -0.03873 -0.06712 -0.39726
F2 0.00106 -0.00343 -0.00116
F3 -0.00052 0.00072 0.00449
F4 0.00060 0.00097 0.00059
F5 0.00039 -0.00015 -0.00072
F6 -0.00316 -0.00021 0.00053
F7 0.00280 -0.00010 0.00168
F8 -0.00174 -0.00033 0.00334
F9 -0.00083 -0.00102 0.00406
F10 -0.00069 0.00002 0.00631
F11 -0.00003 0.00004 0.00023
F12 -0.00095 0.00067 -0.00209
F13 -0.00371 0.00291 -0.00017
F14 0.00009 0.00024 0.00086
F15 0.00040 -0.00221 0.00063
F16 -0.00002 -0.00058 0.00094
F17 -0.00065 -0.00196 -0.00069
F18 -0.00003 0.00067 0.00022
F19 -0.00064 -0.00755 0.00734
F20 0.00009 -0.00267 0.00143
F21 0.00003 0.00033 0.00072
F22 0.01000 -0.00075 0.00730
F23 0.00102 0.00127 0.00051
F24 -0.00012 -0.00071 -0.00431
F25 0.00003 0.00027 0.00090
F26 -0.00218 -0.00125 -0.00133
F27 0.00035 0.00251 0.00252
F28 0.00173 0.00027 0.00068
F29 -0.00032 0.00037 0.01109
F30 0.00053 0.00989 0.00925
F31 -0.00025 0.00298 0.00173
F32 -0.00269 0.00024 0.00142
F33 0.00082 -0.00257 0.00375
F34 0.00008 0.00167 -0.00205
F35 0.00823 0.01011 0.00369
F36 0.00048 0.00030 0.00105
F37 -0.00097 -0.00051 -0.00028
F38 -0.00017 -0.00025 0.00037
F39 0.00024 0.00139 0.00013
F40 -0.00082 0.00137 0.00059
F41 0.00143 -0.00036 0.00084
F42 0.00057 -0.00022 0.00507
F43 -0.00040 0.00010 0.00064
F44 -0.00497 0.00032 0.00308
Ti1 0.00464 -0.00388 -0.01087
Ti2 0.00362 0.00579 -0.00737
Mn1 0.02750 0.05275 0.36532
Mn2 -0.00173 -0.00143 -0.00911
Mn3 -0.00220 0.00244 -0.00786
Fe1 0.00006 -0.00091 -0.00392
Fe2 0.00151 0.00071 -0.01286
Zr1 0.00016 0.00203 -0.00519
Zr2 0.00001 -0.00354 0.00709
Sn1 -0.00010 0.00224 0.00521
Sn2 0.00050 -0.00239 -0.00489
Sn3 -0.00037 0.00052 0.00654

F1 moved by -0.00221 -0.00243 -0.01464
F1 0.03371 0.06253 0.36282
F2 -0.00283 0.00103 -0.00296
F3 0.00005 0.00082 -0.00530
F4 0.00060 -0.00089 -0.00243
F5 0.00033 0.00074 -0.00170
F6 0.00156 0.00026 -0.00471
F7 -0.00303 0.00015 -0.00171
F8 -0.00173 -0.00163 0.00523
F9 0.00016 -0.00012 -0.00394
F10 -0.00015 0.00056 -0.00840
F11 0.00060 0.00022 0.00186
F12 -0.00116 -0.00040 0.00406
F13 0.00447 -0.00396 -0.00582
F14 0.00000 0.00141 -0.00066
F15 0.00264 0.00119 -0.00288
F16 0.00016 -0.00005 -0.00040
F17 -0.00045 -0.00039 -0.00182
F18 -0.00013 0.00060 0.00046
F19 -0.00139 0.00556 -0.00364
F20 -0.00008 0.00432 -0.00165
F21 -0.00036 0.00022 -0.00078
F22 -0.00915 -0.00349 -0.00348
F23 0.00014 0.00146 0.00573
F24 0.00258 0.00221 -0.00426
F25 -0.00009 -0.00093 -0.00058
F26 -0.00020 -0.00161 -0.00275
F27 -0.00108 0.00100 0.00412
F28 -0.00036 0.00010 -0.00251
F29 0.00080 -0.00012 -0.00816
F30 0.00131 -0.01189 -0.00671
F31 -0.00027 -0.00310 -0.00143
F32 0.00266 0.00033 -0.00127
F33 0.00048 -0.00280 0.00582
F34 -0.00007 0.00112 0.00256
F35 -0.00776 -0.00555 -0.00735
F36 -0.00031 -0.00003 -0.00207
F37 -0.00006 -0.00005 -0.00151
F38 -0.00052 -0.00027 -0.00098
F39 0.00039 -0.00064 -0.00127
F40 -0.00086 -0.00151 -0.00006
F41 0.00129 -0.00005 0.00255
F42 0.00057 -0.00010 -0.00275
F43 0.00009 -0.00015 -0.00115
F44 0.00517 -0.00022 -0.00161
Ti1 -0.00453 0.00489 0.00750
Ti2 -0.00552 -0.00409 0.00373
Mn1 -0.02678 -0.04863 -0.32928
Mn2 0.00249 0.00267 0.00644
Mn3 0.00212 -0.00233 0.00306
Fe1 0.00100 -0.00057 0.00578
Fe2 -0.00137 -0.00160 0.01431
Zr1 0.00088 -0.00190 0.00634
Zr2 0.00245 0.00525 -0.00206
Sn1 0.00358 0.00153 -0.00964
Sn2 0.00021 0.00156 0.00348
Sn3 -0.00225 -0.00266 -0.00619

F2 moved by 0.01500 0.00001 0.00001
F1 0.00014 -0.00095 0.00380
F2 -0.04595 -0.00480 0.01606
F3 -0.00022 0.00078 -0.00046
F4 0.00085 -0.00010 -0.00087
F5 0.00035 0.00019 -0.00158
F6 -0.00009 -0.00013 -0.00203
F7 -0.00006 0.00001 -0.00010
F8 -0.00120 -0.00118 0.00238
F9 0.00090 -0.00059 -0.00043
F10 -0.00041 0.00026 -0.00121
F11 -0.00083 0.00010 0.00085
F12 0.00089 0.00239 0.00423
F13 0.00040 -0.00055 -0.00270
F14 0.00006 0.00118 -0.00002
F15 0.01835 -0.00050 -0.01328
F16 -0.00006 -0.00027 0.00018
F17 0.00033 -0.00096 -0.00123
F18 0.00000 0.00080 0.00038
F19 -0.00102 -0.00147 0.00195
F20 0.00003 0.00080 -0.00017
F21 -0.00010 0.00027 -0.00003
F22 0.00118 -0.00216 0.00191
F23 0.00572 0.00933 -0.00098
F24 0.00251 0.00074 -0.00341
F25 -0.00004 -0.00036 0.00004
F26 -0.00143 -0.00126 -0.00199
F27 0.00052 0.00174 0.00320
F28 -0.00076 -0.00055 -0.00131
F29 0.00021 -0.00007 0.00028
F30 0.00238 -0.00212 0.00394
F31 -0.00025 -0.00024 0.00006
F32 -0.00006 0.00029 -0.00001
F33 0.00160 -0.00280 0.00466
F34 0.00333 -0.00297 -0.00275
F35 0.00013 0.00218 -0.00173
F36 0.00021 0.00014 -0.00028
F37 0.01014 -0.00021 0.00849
F38 -0.00033 -0.00017 -0.00083
F39 -0.00117 0.00073 -0.00042
F40 -0.00096 -0.00014 0.00051
F41 0.00140 0.00114 0.00132
F42 -0.00392 0.00003 -0.00190
F43 -0.00055 -0.00014 -0.00026
F44 -0.00041 0.00012 0.00072
Ti1 0.00006 0.00039 -0.00217
Ti2 -0.01771 0.00097 -0.00203
Mn1 -0.00156 0.00093 -0.00263
Mn2 0.00055 0.00099 -0.00136
Mn3 0.02526 -0.00045 -0.01490
Fe1 0.00057 -0.00089 0.00141
Fe2 0.00005 -0.00032 0.00120
Zr1 0.00034 -0.00009 0.00094
Zr2 0.00108 -0.00045 -0.00071
Sn1 0.00136 0.00013 0.00181
Sn2 0.00023 -0.00043 0.00006
Sn3 -0.00204 0.00070 0.00332

F2 moved by -0.01500 -0.00001 -0.00001
F1 -0.00230 0.00188 -0.00026
F2 0.04445 0.00259 -0.02242
F3 -0.00024 0.00076 -0.00058
F4 0.00041 0.00017 -0.00101
F5 0.00038 0.00044 -0.00089
F6 -0.00151 0.00012 -0.00218
F7 -0.00029 0.00005 -0.00006
F8 -0.00228 -0.00083 0.00628
F9 -0.00154 -0.00054 0.00029
F10 -0.00042 0.00034 -0.00128
F11 0.00139 0.00017 0.00128
F12 -0.00299 -0.00211 -0.00199
F13 0.00042 -0.00057 -0.00345
F14 0.00003 0.00050 0.00019
F15 -0.01469 -0.00051 0.01055
F16 0.00021 -0.00034 0.00032
F17 -0.00144 -0.00142 -0.00133
F18 -0.00017 0.00046 0.00031
F19 -0.00106 0.00060 0.00197
F20 -0.00001 0.00100 -0.00017
F21 -0.00026 0.00027 -0.00007
F22 -0.00159 -0.00217 0.00214
F23 -0.00470 -0.00683 0.00750
F24 0.00001 0.00082 -0.00517
F25 -0.00002 -0.00034 0.00023
F26 -0.00099 -0.00159 -0.00213
F27 -0.00130 0.00172 0.00350
F28 0.00208 0.00124 -0.00053
F29 0.00012 -0.00005 -0.00083
F30 -0.00034 -0.00107 -0.00107
F31 -0.00028 0.00002 0.00013
F32 0.00016 0.00028 0.00006
F33 -0.00029 -0.00260 0.00500
F34 -0.00338 0.00586 0.00347
F35 0.00024 0.00230 -0.00230
F36 -0.00006 0.00011 -0.00083
F37 -0.01153 -0.00035 -0.01064
F38 -0.00035 -0.00035 0.00017
F39 0.00181 -0.00022 -0.00071
F40 -0.00072 -0.00010 0.00001
F41 0.00131 -0.00152 0.00214
F42 0.00506 -0.00032 0.00403
F43 0.00027 0.00009 -0.00029
F44 0.00178 0.00010 0.00104
Ti1 -0.00008 0.00085 -0.00080
Ti2 0.01568 0.00069 -0.00134
Mn1 -0.00026 -0.00190 0.00274
Mn2 0.00033 0.00024 -0.00055
Mn3 -0.02570 0.00039 0.01293
Fe1 0.00051 -0.00058 0.00072
Fe2 -0.00003 -0.00069 0.00140
Zr1 0.00070 0.00014 0.00056
Zr2 0.00153 0.00253 0.00541
Sn1 0.00220 0.00360 -0.00676
Sn2 0.00048 -0.00032 -0.00127
Sn3 -0.00072 -0.00297 -0.00342

F2 moved by 0.00641 0.01356 0.00001
F1 -0.00225 0.00109 0.00057
F2 -0.02323 -0.03772 0.00816
F3 -0.00015 0.00120 -0.00137
F4 -0.00044 0.00057 -0.00105
F5 0.00035 0.00027 -0.00120
F6 -0.00047 0.00117 -0.00198
F7 -0.00030 0.00004 -0.00019
F8 -0.00137 -0.00289 0.00332
F9 0.00018 -0.00058 -0.00014
F10 -0.00038 0.00060 -0.00095
F11 0.00003 0.00030 0.00171
F12 0.00209 0.00246 0.00530
F13 0.00047 0.00016 -0.00255
F14 0.00005 0.00085 0.00003
F15 0.00771 -0.00289 -0.00616
F16 -0.00001 -0.00027 0.00025
F17 -0.00020 -0.00133 -0.00135
F18 -0.00003 0.00088 0.00061
F19 -0.00104 0.00025 0.00198
F20 0.00001 0.00107 -0.00021
F21 -0.00002 0.00028 -0.00004
F22 0.00071 -0.00222 0.00173
F23 0.01002 0.01142 -0.00294
F24 0.00181 0.00040 -0.00388
F25 -0.00004 -0.00038 0.00004
F26 -0.00008 -0.00073 -0.00207
F27 -0.00004 0.00142 0.00350
F28 -0.00031 0.00162 0.00753
F29 0.00014 -0.00018 -0.00091
F30 0.00138 -0.00304 0.00212
F31 -0.00024 -0.00054 0.00013
F32 0.00017 0.00029 -0.00007
F33 0.00077 -0.00222 0.00510
F34 -0.00247 0.00247 0.00191
F35 0.00003 0.00292 -0.00164
F36 0.00003 0.00006 -0.00053
F37 0.00495 -0.00208 0.00323
F38 -0.00033 -0.00025 -0.00096
F39 -0.00021 0.00816 -0.00837
F40 -0.00094 -0.00038 0.00072
F41 0.00146 0.00207 0.00117
F42 -0.00123 -0.00404 -0.00197
F43 -0.00041 -0.00018 -0.00022
F44 0.00004 0.00024 0.00040
Ti1 -0.00017 -0.00689 -0.00156
Ti2 -0.00804 0.00190 -0.00190
Mn1 -0.00036 0.00014 0.00170
Mn2 0.00058 -0.00259 -0.00173
Mn3 0.01036 0.02798 -0.00898
Fe1 0.00055 -0.00085 0.00210
Fe2 0.00006 -0.00053 0.00145
Zr1 0.00048 -0.00002 0.00075
Zr2 0.00064 0.00043 -0.00211
Sn1 0.00030 0.00102 0.00377
Sn2 0.00034 -0.00037 -0.00050
Sn3 -0.00091 -0.00054 -0.00176

F2 moved by -0.00641 -0.01356 -0.00001
F1 0.00008 -0.00012 0.00290
F2 0.02197 0.03596 -0.01487
F3 -0.00030 0.00035 0.00031
F4 0.00172 -0.00049 -0.00083
F5 0.00037 0.00035 -0.00126
F6 -0.00114 -0.00109 -0.00222
F7 -0.00005 0.00002 0.00003
F8 -0.00210 0.00088 0.00531
F9 -0.00083 -0.00055 0.00007
F10 -0.00044 -0.00001 -0.00155
F11 0.00052 -0.00003 0.00043
F12 -0.00411 -0.00216 -0.00302
F13 0.00034 -0.00128 -0.00359
F14 0.00004 0.00080 0.00014
F15 -0.00466 0.00181 0.00384
F16 0.00016 -0.00034 0.00025
F17 -0.00090 -0.00111 -0.00121
F18 -0.00014 0.00038 0.00008
F19 -0.00104 -0.00113 0.00194
F20 0.00002 0.00070 -0.00012
F21 -0.00033 0.00026 -0.00006
F22 -0.00112 -0.00211 0.00231
F23 -0.00933 -0.00911 0.00959
F24 0.00071 0.00117 -0.00475
F25 -0.00002 -0.00029 0.00023
F26 -0.00235 -0.00213 -0.00206
F27 -0.00073 0.00204 0.00320
F28 0.00171 -0.00126 -0.00960
F29 0.00019 0.00006 0.00036
F30 0.00063 -0.00013 0.00068
F31 -0.00028 0.00033 0.00006
F32 -0.00007 0.00028 0.00012
F33 0.00055 -0.00318 0.00456
F34 0.00247 0.00028 -0.00125
F35 0.00033 0.00154 -0.00238
F36 0.00012 0.00019 -0.00057
F37 -0.00595 0.00159 -0.00506
F38 -0.00036 -0.00027 0.00029
F39 0.00080 -0.00727 0.00697
F40 -0.00075 0.00014 -0.00019
F41 0.00126 -0.00246 0.00230
F42 0.00237 0.00371 0.00409
F43 0.00012 0.00012 -0.00033
F44 0.00132 -0.00002 0.00136
Ti1 0.00016 0.00794 -0.00142
Ti2 0.00602 -0.00026 -0.00146
Mn1 -0.00147 -0.00110 -0.00155
Mn2 0.00029 0.00393 -0.00020
Mn3 -0.01060 -0.02815 0.00717
Fe1 0.00053 -0.00062 0.00004
Fe2 -0.00005 -0.00047 0.00116
Zr1 0.00056 0.00007 0.00070
Zr2 0.00196 0.00166 0.00679
Sn1 0.00325 0.00267 -0.00870
Sn2 0.00038 -0.00038 -0.00072
Sn3 -0.00185 -0.00171 0.00170

F2 moved by 0.00221 0.00243 0.01464
F1 0.00055 -0.00096 0.00252
F2 0.00961 -0.00493 -0.34248
F3 -0.00022 0.00051 0.00037
F4 -0.00199 0.00024 -0.00129
F5 0.00051 0.00068 0.00253
F6 -0.00075 -0.00052 -0.00289
F7 -0.00011 0.00004 0.00073
F8 -0.00484 -0.00115 0.00882
F9 -0.00038 -0.00072 0.00042
F10 -0.00049 0.00079 0.00018
F11 0.00045 0.00147 0.00299
F12 0.00202 0.00275 0.00302
F13 0.00059 -0.00050 -0.00751
F14 0.00011 -0.00171 0.00181
F15 -0.00400 -0.00086 -0.00063
F16 0.00021 -0.00053 0.00180
F17 -0.00052 -0.00202 -0.00188
F18 0.00000 0.00099 0.00336
F19 -0.00092 -0.00144 0.00236
F20 0.00004 0.00037 0.00087
F21 -0.00211 0.00029 0.00168
F22 0.00000 -0.00231 0.00218
F23 -0.00258 -0.00220 0.00116
F24 0.00088 0.00080 -0.00935
F25 0.00008 0.00003 0.00107
F26 0.00130 -0.00125 -0.00271
F27 -0.00047 0.00202 0.00397
F28 -0.00007 0.01546 0.00258
F29 0.00033 -0.00002 0.00337
F30 0.00535 -0.00337 0.00639
F31 -0.00021 0.00170 0.00177
F32 -0.00005 0.00025 0.00096
F33 0.00052 -0.00226 0.00507
F34 -0.00344 0.00463 0.00005
F35 0.00001 0.00212 -0.00569
F36 0.00092 0.00036 0.00051
F37 0.00846 -0.00057 0.00264
F38 -0.00048 -0.00056 0.00320
F39 0.00029 -0.01143 -0.00059
F40 -0.00089 0.00008 0.00382
F41 0.00130 -0.00011 0.00219
F42 -0.00029 -0.00169 0.02259
F43 0.00152 0.00016 0.00129
F44 0.00086 -0.00072 0.00188
Ti1 0.00008 0.00532 0.00558
Ti2 -0.00334 0.00158 0.00694
Mn1 -0.00459 0.00445 -0.00478
Mn2 0.00056 -0.00510 0.00403
Mn3 -0.01094 0.00130 0.31240
Fe1 0.00034 0.00044 -0.00327
Fe2 0.00003 -0.00134 -0.00384
Zr1 -0.00018 0.00019 -0.00514
Zr2 -0.00241 -0.00277 -0.00618
Sn1 0.00710 0.00880 -0.00887
Sn2 -0.00082 -0.00119 -0.01687
Sn3 0.00303 -0.00559 -0.00515

F2 moved by -0.00221 -0.00243 -0.01464
F1 -0.00277 0.00195 0.00090
F2 -0.01386 0.00150 0.36993
F3 -0.00024 0.00104 -0.00138
F4 0.00328 -0.00017 -0.00057
F5 0.00020 -0.00006 -0.00512
F6 -0.00085 0.00055 -0.00128
F7 -0.00025 0.00002 -0.00091
F8 0.00132 -0.00087 -0.00014
F9 -0.00027 -0.00040 -0.00046
F10 -0.00033 -0.00021 -0.00266
F11 0.00010 -0.00120 -0.00087
F12 -0.00417 -0.00254 -0.00092
F13 0.00022 -0.00062 0.00148
F14 -0.00002 0.00354 -0.00171
F15 0.00752 -0.00016 -0.00134
F16 -0.00008 -0.00007 -0.00136
F17 -0.00059 -0.00034 -0.00065
F18 -0.00017 0.00027 -0.00280
F19 -0.00117 0.00058 0.00154
F20 -0.00002 0.00146 -0.00124
F21 0.00189 0.00025 -0.00185
F22 -0.00039 -0.00202 0.00186
F23 0.00383 0.00510 0.00512
F24 0.00166 0.00077 0.00092
F25 -0.00015 -0.00075 -0.00082
F26 -0.00374 -0.00161 -0.00138
F27 -0.00030 0.00144 0.00270
F28 0.00144 -0.01567 -0.00438
F29 0.00000 -0.00012 -0.00406
F30 -0.00324 0.00017 -0.00348
F31 -0.00031 -0.00205 -0.00164
F32 0.00015 0.00033 -0.00093
F33 0.00080 -0.00315 0.00456
F34 0.00352 -0.00194 0.00052
F35 0.00037 0.00237 0.00179
F36 -0.00081 -0.00011 -0.00164
F37 -0.01021 0.00001 -0.00440
F38 -0.00020 0.00004 -0.00397
F39 0.00033 0.01247 -0.00036
F40 -0.00079 -0.00033 -0.00343
F41 0.00142 -0.00023 0.00123
F42 0.00161 0.00158 -0.02233
F43 -0.00193 -0.00024 -0.00190
F44 0.00050 0.00095 -0.00014
Ti1 -0.00010 -0.00425 -0.00882
Ti2 0.00137 0.00006 -0.01067
Mn1 0.00281 -0.00546 0.00511
Mn2 0.00031 0.00652 -0.00618
Mn3 0.01310 -0.00027 -0.34784
Fe1 0.00075 -0.00197 0.00551
Fe2 -0.00002 0.00039 0.00657
Zr1 0.00127 -0.00016 0.00677
Zr2 0.00507 0.00488 0.01120
Sn1 -0.00360 -0.00515 0.00422
Sn2 0.00158 0.00047 0.01644
Sn3 -0.00585 0.00339 0.00529

F3 moved by 0.01500 0.00001 0.00001
F1 -0.00102 0.00041 0.00147
F2 -0.00090 -0.00109 -0.00208
F3 -0.04771 -0.00039 -0.00384
F4 0.01533 0.00293 -0.01604
F5 0.00036 0.00027 -0.00129
F6 -0.00361 -0.00211 -0.00367
F7 0.00789 0.00123 0.00794
F8 -0.00177 -0.00084 0.00425
F9 -0.00065 -0.00081 0.00028
F10 0.00180 0.00029 -0.00101
F11 0.00012 0.00018 0.00095
F12 -0.00109 0.00003 0.00116
F13 0.00216 -0.00073 -0.00578
F14 -0.00282 -0.00120 -0.00094
F15 0.00153 -0.00066 -0.00112
F16 -0.00039 -0.00005 0.00004
F17 -0.00006 -0.00121 -0.00118
F18 -0.00004 0.00054 0.00005
F19 -0.00098 -0.00047 0.00185
F20 0.00068 0.00063 -0.00020
F21 0.00001 0.00008 -0.00004
F22 -0.00030 -0.00219 0.00198
F23 0.00049 0.00144 0.00332
F24 0.00127 0.00066 -0.00441
F25 -0.00240 -0.00107 0.00107
F26 0.00730 -0.00467 0.01652
F27 -0.00030 0.00171 0.00329
F28 0.00163 -0.00006 -0.00077
F29 0.00071 -0.00014 -0.00052
F30 0.00103 -0.00172 0.00135
F31 0.00045 -0.00036 0.00017
F32 0.00588 0.00023 -0.00678
F33 0.00081 -0.00273 0.00476
F34 0.00011 0.00150 0.00003
F35 0.00130 0.00224 -0.00193
F36 0.00056 0.00086 0.00003
F37 -0.00066 -0.00010 -0.00076
F38 -0.00051 -0.00026 -0.00074
F39 -0.00178 0.00180 -0.00101
F40 -0.00074 -0.00008 0.00006
F41 0.00129 -0.00021 0.00168
F42 0.00061 -0.00022 0.00160
F43 -0.00012 0.00078 -0.00067
F44 0.00086 0.00011 0.00078
Ti1 0.01859 0.00221 -0.00698
Ti2 -0.00055 0.00182 -0.00192
Mn1 -0.00120 -0.00024 0.00070
Mn2 -0.00897 0.00090 -0.00226
Mn3 -0.00015 -0.00058 -0.00275
Fe1 0.01243 0.00012 0.01053
Fe2 -0.00920 0.00009 0.00186
Zr1 0.00094 -0.00068 0.00019
Zr2 0.00133 0.00111 0.00279
Sn1 0.00209 0.00182 -0.00220
Sn2 -0.00012 0.00022 -0.00038
Sn3 -0.00153 -0.00131 0.00059

F3 moved by -0.01500 -0.00001 -0.00001
F1 -0.00115 0.00056 0.00204
F2 -0.00093 -0.00125 -0.00207
F3 0.04712 0.00190 0.00141
F4 -0.01448 -0.00296 0.01467
F5 0.00036 0.00035 -0.00119
F6 0.00204 0.00207 -0.00061
F7 -0.00836 -0.00121 -0.00833
F8 -0.00170 -0.00118 0.00438
F9 0.00001 -0.00032 -0.00035
F10 -0.00259 0.00030 -0.00149
F11 0.00044 0.00009 0.00118
F12 -0.00106 0.00019 0.00104
F13 -0.00136 -0.00039 -0.00050
F14 0.00289 0.00301 0.00116
F15 0.00154 -0.00034 -0.00115
F16 0.00054 -0.00056 0.00045
F17 -0.00105 -0.00125 -0.00137
F18 -0.00013 0.00073 0.00063
F19 -0.00110 -0.00040 0.00206
F20 -0.00066 0.00115 -0.00014
F21 -0.00035 0.00046 -0.00006
F22 -0.00011 -0.00215 0.00207
F23 0.00062 0.00130 0.00311
F24 0.00126 0.00090 -0.00420
F25 0.00234 0.00030 -0.00075
F26 -0.00960 0.00173 -0.02017
F27 -0.00048 0.00175 0.00340
F28 -0.00029 0.00058 -0.00112
F29 -0.00039 0.00002 -0.00008
F30 0.00098 -0.00146 0.00146
F31 -0.00097 0.00015 0.00001
F32 -0.00575 0.00034 0.00668
F33 0.00050 -0.00267 0.00490
F34 -0.00008 0.00126 0.00064
F35 -0.00093 0.00224 -0.00206
F36 -0.00041 -0.00062 -0.00114
F37 -0.00037 -0.00046 -0.00105
F38 -0.00017 -0.00026 0.00009
F39 0.00243 -0.00104 -0.00019
F40 -0.00095 -0.00016 0.00044
F41 0.00142 -0.00015 0.00177
F42 0.00054 -0.00008 0.00052
F43 -0.00018 -0.00083 0.00011
F44 0.00051 0.00012 0.00098
Ti1 -0.01839 -0.00096 0.00354
Ti2 -0.00146 -0.00011 -0.00149
Mn1 -0.00065 -0.00072 -0.00055
Mn2 0.00986 0.00042 0.00028
Mn3 0.00013 0.00053 -0.00187
Fe1 -0.01113 -0.00147 -0.00707
Fe2 0.00920 -0.00109 0.00082
Zr1 0.00012 0.00076 0.00131
Zr2 0.00128 0.00095 0.00195
Sn1 0.00149 0.00191 -0.00272
Sn2 0.00083 -0.00102 -0.00075
Sn3 -0.00124 -0.00094 -0.00066

F3 moved by 0.00641 0.01356 0.00001
F1 -0.00107 0.00038 0.00160
F2 -0.00090 -0.00072 -0.00239
F3 -0.02154 -0.04074 -0.00461
F4 0.01063 -0.00171 -0.00902
F5 0.00029 0.00072 -0.00217
F6 -0.00339 0.00454 0.00841
F7 0.00441 -0.00122 0.00428
F8 -0.00173 -0.00085 0.00412
F9 -0.00057 0.00217 0.00051
F10 0.00047 -0.00005 -0.00059
F11 0.00033 0.00024 0.00081
F12 -0.00128 0.00019 0.00081
F13 0.00132 0.00104 -0.00860
F14 -0.00155 0.01197 0.00969
F15 -0.00021 0.00002 -0.00103
F16 0.00113 0.00050 0.00012
F17 -0.00044 0.00048 -0.00126
F18 -0.00027 0.00115 0.00118
F19 -0.00096 -0.00051 0.00179
F20 0.00014 0.00107 -0.00023
F21 -0.00177 0.00092 -0.00017
F22 -0.00028 -0.00225 0.00198
F23 0.00061 0.00127 0.00331
F24 0.00132 0.00126 -0.00346
F25 -0.00160 0.00512 -0.00794
F26 -0.00153 -0.00636 0.00286
F27 -0.00052 0.00187 0.00321
F28 0.00119 -0.00057 -0.00062
F29 0.00044 -0.00015 -0.00065
F30 0.00099 -0.00154 0.00135
F31 -0.00005 -0.00010 -0.00002
F32 0.00333 -0.00143 -0.00338
F33 0.00061 -0.00268 0.00476
F34 0.00029 0.00162 -0.00009
F35 0.00063 0.00223 -0.00196
F36 0.00141 0.00163 0.00041
F37 0.00102 0.00046 -0.00064
F38 -0.00041 -0.00050 -0.00098
F39 0.00013 0.00740 -0.00771
F40 -0.00065 0.00017 -0.00015
F41 0.00126 -0.00042 0.00164
F42 0.00065 0.00068 0.00145
F43 0.00116 0.00144 -0.00093
F44 0.00079 0.00008 0.00079
Ti1 0.00916 0.01717 -0.01322
Ti2 -0.00054 -0.00472 -0.00452
Mn1 -0.00100 -0.00017 0.00064
Mn2 -0.00350 0.00144 -0.00233
Mn3 -0.00017 -0.00396 -0.00227
Fe1 0.00626 0.01246 0.02049
Fe2 -0.00449 0.00070 0.00152
Zr1 -0.00046 -0.00703 0.00200
Zr2 0.00151 0.00046 0.00290
Sn1 0.00190 0.00242 -0.00196
Sn2 -0.00081 -0.00590 -0.00119
Sn3 -0.00168 -0.00168 0.00144

F3 moved by -0.00641 -0.01356 -0.00001
F1 -0.00110 0.00059 0.00191
F2 -0.00093 -0.00163 -0.00175
F3 0.02097 0.04180 0.00278
F4 -0.00943 0.00186 0.00725
F5 0.00043 -0.00009 -0.00032
F6 0.00173 -0.00446 -0.01246
F7 -0.00474 0.00132 -0.00448
F8 -0.00173 -0.00117 0.00450
F9 -0.00009 -0.00324 -0.00059
F10 -0.00129 0.00064 -0.00192
F11 0.00023 0.00003 0.00132
F12 -0.00087 0.00003 0.00138
F13 -0.00051 -0.00219 0.00237
F14 0.00171 -0.01047 -0.00979
F15 0.00327 -0.00102 -0.00124
F16 -0.00098 -0.00110 0.00036
F17 -0.00066 -0.00290 -0.00129
F18 0.00010 0.00012 -0.00052
F19 -0.00112 -0.00036 0.00213
F20 -0.00012 0.00074 -0.00011
F21 0.00143 -0.00038 0.00006
F22 -0.00013 -0.00208 0.00207
F23 0.00051 0.00148 0.00312
F24 0.00120 0.00031 -0.00514
F25 0.00149 -0.00583 0.00807
F26 -0.00103 0.00347 -0.00707
F27 -0.00026 0.00159 0.00348
F28 0.00015 0.00105 -0.00126
F29 -0.00011 0.00002 0.00008
F30 0.00103 -0.00164 0.00146
F31 -0.00047 -0.00015 0.00021
F32 -0.00328 0.00197 0.00342
F33 0.00070 -0.00273 0.00490
F34 -0.00026 0.00114 0.00076
F35 -0.00026 0.00225 -0.00205
F36 -0.00126 -0.00138 -0.00152
F37 -0.00205 -0.00101 -0.00117
F38 -0.00027 -0.00001 0.00036
F39 0.00052 -0.00688 0.00676
F40 -0.00104 -0.00042 0.00064
F41 0.00145 0.00006 0.00182
F42 0.00049 -0.00098 0.00067
F43 -0.00145 -0.00148 0.00036
F44 0.00058 0.00015 0.00096
Ti1 -0.00900 -0.01573 0.00997
Ti2 -0.00146 0.00635 0.00109
Mn1 -0.00084 -0.00079 -0.00052
Mn2 0.00439 -0.00011 0.00037
Mn3 0.00014 0.00398 -0.00234
Fe1 -0.00499 -0.01354 -0.01722
Fe2 0.00449 -0.00170 0.00112
Zr1 0.00153 0.00706 -0.00046
Zr2 0.00110 0.00160 0.00184
Sn1 0.00168 0.00131 -0.00299
Sn2 0.00152 0.00515 0.00008
Sn3 -0.00109 -0.00058 -0.00151

F3 moved by 0.00221 0.00243 0.01464
F1 -0.00173 0.00137 0.00656
F2 -0.00085 -0.00203 -0.00112
F3 -0.00938 -0.00822 -0.25312
F4 -0.02552 -0.00264 0.00274
F5 0.00079 -0.00060 0.00365
F6 -0.00408 0.02914 0.01380
F7 0.02580 0.00204 0.00759
F8 -0.00165 -0.00281 0.00688
F9 0.00043 0.00064 -0.01166
F10 0.00012 0.00072 -0.01404
F11 0.00069 -0.00039 0.00333
F12 -0.00042 -0.00061 0.00733
F13 -0.00026 0.00248 0.03275
F14 -0.00128 0.03452 0.00799
F15 0.00197 -0.00009 -0.00208
F16 0.00222 0.00107 0.00110
F17 -0.00038 -0.00305 -0.00247
F18 -0.00032 0.00250 0.00635
F19 -0.00142 -0.00013 0.00376
F20 -0.00016 0.00361 -0.00036
F21 -0.00107 0.00042 -0.00107
F22 0.00077 -0.00190 0.00408
F23 0.00147 0.00227 0.00714
F24 0.00137 0.00240 -0.00206
F25 0.00046 -0.02746 0.00875
F26 0.03149 -0.00698 0.01692
F27 -0.00030 0.00126 0.00531
F28 0.00080 0.00558 -0.00226
F29 0.00037 0.00054 0.00826
F30 0.00098 -0.00156 0.00253
F31 0.00018 -0.00345 -0.00081
F32 -0.02123 -0.00053 0.00673
F33 0.00005 -0.00279 0.00676
F34 -0.00092 0.00044 0.00400
F35 0.00071 0.00250 -0.00133
F36 -0.00049 -0.00058 -0.00515
F37 -0.00090 0.00028 -0.00229
F38 -0.00016 0.00070 0.01931
F39 -0.00041 -0.01975 0.00049
F40 -0.00129 -0.00049 0.00407
F41 0.00210 0.00139 0.00486
F42 0.00065 0.00073 -0.01015
F43 -0.00141 -0.00103 -0.00202
F44 -0.00110 0.00018 0.00270
Ti1 0.00056 -0.00644 0.01705
Ti2 -0.00056 -0.01313 0.00554
Mn1 0.00014 -0.00265 -0.01272
Mn2 -0.00210 -0.00037 0.00881
Mn3 -0.00072 0.00540 0.00385
Fe1 0.00488 0.00744 0.11119
Fe2 -0.00154 -0.00038 0.00673
Zr1 0.00194 0.00846 0.01237
Zr2 0.00007 0.00136 -0.01340
Sn1 0.00114 0.00024 -0.02168
Sn2 -0.00046 -0.01090 0.00087
Sn3 -0.00003 0.00128 -0.01239

F3 moved by -0.00221 -0.00243 -0.01464
F1 -0.00045 -0.00039 -0.00304
F2 -0.00098 -0.00032 -0.00305
F3 0.00981 0.01219 0.25986
F4 0.02645 0.00268 -0.00486
F5 -0.00006 0.00122 -0.00607
F6 0.00236 -0.02834 -0.01760
F7 -0.02654 -0.00201 -0.00779
F8 -0.00181 0.00083 0.00174
F9 -0.00108 -0.00185 0.01151
F10 -0.00098 -0.00013 0.01151
F11 -0.00013 0.00065 -0.00118
F12 -0.00171 0.00081 -0.00512
F13 0.00112 -0.00344 -0.03797
F14 0.00143 -0.03329 -0.00781
F15 0.00110 -0.00091 -0.00022
F16 -0.00209 -0.00169 -0.00057
F17 -0.00073 0.00060 -0.00010
F18 0.00015 -0.00123 -0.00563
F19 -0.00067 -0.00074 0.00017
F20 0.00018 -0.00183 0.00004
F21 0.00076 0.00012 0.00099
F22 -0.00120 -0.00242 -0.00003
F23 -0.00034 0.00050 -0.00071
F24 0.00115 -0.00081 -0.00658
F25 -0.00054 0.02715 -0.00847
F26 -0.03290 0.00390 -0.02058
F27 -0.00048 0.00219 0.00140
F28 0.00054 -0.00504 0.00033
F29 -0.00004 -0.00067 -0.00877
F30 0.00104 -0.00161 0.00028
F31 -0.00070 0.00323 0.00102
F32 0.02157 0.00113 -0.00664
F33 0.00126 -0.00261 0.00291
F34 0.00094 0.00230 -0.00332
F35 -0.00031 0.00198 -0.00269
F36 0.00066 0.00085 0.00408
F37 -0.00013 -0.00084 0.00044
F38 -0.00053 -0.00122 -0.02006
F39 0.00104 0.02016 -0.00184
F40 -0.00040 0.00025 -0.00352
F41 0.00062 -0.00179 -0.00139
F42 0.00050 -0.00104 0.01224
F43 0.00109 0.00094 0.00151
F44 0.00248 0.00005 -0.00094
Ti1 -0.00154 0.00595 -0.01342
Ti2 -0.00146 0.01467 -0.00866
Mn1 -0.00196 0.00165 0.01278
Mn2 0.00290 0.00165 -0.01054
Mn3 0.00069 -0.00537 -0.00836
Fe1 -0.00417 -0.00990 -0.12480
Fe2 0.00160 -0.00063 -0.00426
Zr1 -0.00093 -0.00836 -0.01108
Zr2 0.00251 0.00074 0.01803
Sn1 0.00240 0.00345 0.01673
Sn2 0.00120 0.01015 -0.00212
Sn3 -0.00270 -0.00351 0.01223

F4 moved by 0.01500 0.00001 0.00001
F1 -0.00188 0.00093 0.00177
F2 -0.00069 -0.00248 -0.00453
F3 0.01474 0.00486 -0.03029
F4 -0.29749 0.00433 -0.03577
F5 0.00026 0.00053 -0.00075
F6 0.00559 0.03504 0.00047
F7 -0.00411 -0.00011 0.00031
F8 -0.00173 -0.00062 0.00425
F9 -0.00044 0.00144 -0.00021
F10 0.00921 0.00053 0.01027
F11 0.00001 -0.00032 0.00163
F12 0.00041 -0.00049 0.00218
F13 0.00201 -0.00066 0.02097
F14 -0.00008 -0.00172 -0.00082
F15 -0.00135 -0.00052 -0.00146
F16 -0.00056 -0.00041 0.00060
F17 0.00529 0.03322 -0.00335
F18 0.00015 0.00042 0.00041
F19 -0.00166 0.00000 0.00238
F20 0.00009 0.00173 0.00062
F21 0.00009 0.00012 0.00010
F22 -0.00108 -0.00181 0.00231
F23 0.00220 0.00204 0.00378
F24 0.00109 0.00264 -0.00583
F25 -0.00015 0.00215 -0.00061
F26 0.04562 -0.00194 -0.01023
F27 -0.00017 0.00190 0.00332
F28 0.01162 -0.03977 -0.00019
F29 0.00014 -0.00004 0.00036
F30 0.00095 -0.00193 0.00139
F31 -0.00020 -0.00138 0.00112
F32 0.00384 0.00025 -0.00021
F33 0.00098 -0.00191 0.00373
F34 -0.00175 0.00105 -0.00023
F35 0.00947 0.00289 -0.00930
F36 0.00038 0.00237 0.00168
F37 0.00280 0.00027 -0.00098
F38 -0.00034 -0.00020 -0.00115
F39 0.01110 -0.03437 -0.00095
F40 -0.00076 -0.00036 0.00095
F41 0.00220 -0.00033 0.00241
F42 0.00058 -0.00255 0.00204
F43 0.00012 0.00019 -0.00003
F44 0.00137 0.00004 0.00079
Ti1 0.15133 -0.00114 0.04388
Ti2 0.00020 -0.03029 0.00201
Mn1 0.00057 -0.00139 -0.00022
Mn2 0.02874 0.00346 -0.00976
Mn3 -0.00043 0.02412 0.00174
Fe1 0.00261 -0.00018 0.01341
Fe2 -0.00051 0.00005 -0.00770
Zr1 -0.00044 -0.00402 -0.00179
Zr2 -0.00126 0.00231 0.00054
Sn1 -0.00055 0.00035 -0.00309
Sn2 0.00028 0.00272 -0.00171
Sn3 0.00159 -0.00104 -0.00022

F4 moved by -0.01500 -0.00001 -0.00001
F1 -0.00031 0.00004 0.00169
F2 -0.00113 0.00012 0.00050
F3 -0.01509 -0.00324 0.02883
F4 0.28749 -0.00432 0.02845
F5 0.00047 0.00010 -0.00169
F6 -0.00731 -0.03481 -0.00468
F7 0.00379 0.00016 -0.00040
F8 -0.00174 -0.00138 0.00439
F9 -0.00020 -0.00259 0.00004
F10 -0.01009 0.00005 -0.01318
F11 0.00053 0.00059 0.00051
F12 -0.00255 0.00070 0.00007
F13 -0.00142 -0.00047 -0.02659
F14 0.00016 0.00345 0.00100
F15 0.00455 -0.00052 -0.00082
F16 0.00070 -0.00019 -0.00009
F17 -0.00640 -0.03653 0.00081
F18 -0.00033 0.00085 0.00029
F19 -0.00042 -0.00087 0.00154
F20 -0.00005 0.00005 -0.00095
F21 -0.00041 0.00041 -0.00020
F22 0.00065 -0.00252 0.00175
F23 -0.00110 0.00072 0.00268
F24 0.00144 -0.00109 -0.00274
F25 0.00007 -0.00286 0.00090
F26 -0.04653 -0.00090 0.00590
F27 -0.00059 0.00155 0.00338
F28 -0.01033 0.04147 -0.00176
F29 0.00019 -0.00009 -0.00091
F30 0.00107 -0.00126 0.00142
F31 -0.00031 0.00114 -0.00093
F32 -0.00378 0.00033 0.00026
F33 0.00034 -0.00352 0.00596
F34 0.00179 0.00172 0.00083
F35 -0.00892 0.00155 0.00574
F36 -0.00016 -0.00204 -0.00272
F37 -0.00396 -0.00081 -0.00086
F38 -0.00035 -0.00032 0.00053
F39 -0.01052 0.03452 -0.00026
F40 -0.00093 0.00011 -0.00042
F41 0.00051 -0.00004 0.00106
F42 0.00057 0.00227 -0.00002
F43 -0.00044 -0.00024 -0.00053
F44 0.00001 0.00019 0.00097
Ti1 -0.13296 0.00235 -0.04184
Ti2 -0.00221 0.03225 -0.00532
Mn1 -0.00240 0.00043 0.00035
Mn2 -0.03630 -0.00229 0.00851
Mn3 0.00039 -0.02431 -0.00645
Fe1 -0.00140 -0.00130 -0.01144
Fe2 0.00039 -0.00105 0.01035
Zr1 0.00145 0.00403 0.00322
Zr2 0.00387 -0.00022 0.00408
Sn1 0.00413 0.00335 -0.00194
Sn2 0.00045 -0.00350 0.00059
Sn3 -0.00437 -0.00120 0.00014

F4 moved by 0.00641 0.01356 0.00001
F1 -0.00140 0.00071 0.00262
F2 -0.00094 -0.00114 -0.00304
F3 0.00883 -0.00059 -0.01555
F4 -0.12109 -0.02946 -0.01479
F5 0.00033 0.00040 -0.00101
F6 0.01381 0.02622 0.00186
F7 -0.00192 -0.00029 0.00003
F8 -0.00178 -0.00032 0.00422
F9 -0.00005 0.00122 -0.00078
F10 0.00394 -0.00094 0.00405
F11 -0.00014 -0.00006 0.00114
F12 -0.00048 -0.00011 0.00122
F13 0.00088 -0.00294 0.00674
F14 -0.00009 -0.00057 -0.00018
F15 0.00034 0.00078 -0.00129
F16 -0.00031 -0.00028 0.00051
F17 0.00511 0.02057 -0.00295
F18 0.00001 0.00054 0.00031
F19 -0.00131 -0.00077 0.00211
F20 0.00014 0.00093 0.00032
F21 0.00005 0.00033 -0.00003
F22 -0.00041 -0.00201 0.00219
F23 0.00132 0.00164 0.00377
F24 0.00128 0.00229 -0.00481
F25 0.00002 0.00107 -0.00033
F26 0.01820 -0.00001 -0.00551
F27 -0.00012 0.00193 0.00323
F28 0.00042 -0.01139 -0.00035
F29 0.00018 -0.00003 0.00041
F30 0.00098 -0.00142 0.00144
F31 -0.00039 -0.00050 0.00031
F32 0.00177 0.00022 -0.00013
F33 0.00102 -0.00251 0.00424
F34 -0.00058 0.00145 -0.00136
F35 0.00389 0.00077 -0.00505
F36 0.00121 0.00270 0.00203
F37 0.00152 0.00136 -0.00108
F38 -0.00034 -0.00025 -0.00078
F39 -0.01021 -0.00406 -0.00252
F40 -0.00083 -0.00011 0.00042
F41 0.00171 -0.00052 0.00204
F42 0.00043 -0.00054 0.00166
F43 -0.00016 0.00036 -0.00019
F44 0.00082 0.00006 0.00089
Ti1 0.06162 0.01234 0.01734
Ti2 -0.00195 -0.02400 0.00055
Mn1 -0.00040 -0.00085 -0.00119
Mn2 0.01248 0.00577 -0.00453
Mn3 0.00072 0.00285 -0.00097
Fe1 0.00145 0.00031 0.00718
Fe2 -0.00006 0.00058 -0.00256
Zr1 -0.00093 -0.00349 -0.00092
Zr2 0.00017 0.00138 0.00202
Sn1 0.00075 0.00114 -0.00301
Sn2 0.00067 0.00020 -0.00114
Sn3 -0.00018 -0.00095 0.00121

F4 moved by -0.00641 -0.01356 -0.00001
F1 -0.00078 0.00026 0.00088
F2 -0.00088 -0.00120 -0.00111
F3 -0.00924 0.00204 0.01442
F4 0.12068 0.02999 0.01231
F5 0.00039 0.00023 -0.00147
F6 -0.01485 -0.02560 -0.00590
F7 0.00157 0.00035 -0.00018
F8 -0.00168 -0.00169 0.00441
F9 -0.00059 -0.00235 0.00066
F10 -0.00477 0.00157 -0.00662
F11 0.00070 0.00033 0.00099
F12 -0.00166 0.00033 0.00098
F13 -0.00013 0.00179 -0.01287
F14 0.00017 0.00226 0.00035
F15 0.00264 -0.00180 -0.00099
F16 0.00047 -0.00033 -0.00002
F17 -0.00642 -0.02331 0.00043
F18 -0.00018 0.00073 0.00037
F19 -0.00077 -0.00010 0.00181
F20 -0.00012 0.00087 -0.00066
F21 -0.00040 0.00021 -0.00007
F22 0.00000 -0.00233 0.00186
F23 -0.00021 0.00111 0.00267
F24 0.00124 -0.00072 -0.00377
F25 -0.00008 -0.00178 0.00061
F26 -0.02073 -0.00272 0.00140
F27 -0.00066 0.00153 0.00347
F28 0.00091 0.01184 -0.00154
F29 0.00014 -0.00010 -0.00098
F30 0.00104 -0.00177 0.00136
F31 -0.00014 0.00027 -0.00013
F32 -0.00168 0.00036 0.00019
F33 0.00028 -0.00289 0.00543
F34 0.00062 0.00131 0.00204
F35 -0.00345 0.00376 0.00113
F36 -0.00107 -0.00248 -0.00318
F37 -0.00248 -0.00191 -0.00074
F38 -0.00035 -0.00027 0.00011
F39 0.01083 0.00488 0.00133
F40 -0.00086 -0.00014 0.00009
F41 0.00100 0.00015 0.00142
F42 0.00071 0.00023 0.00047
F43 -0.00013 -0.00042 -0.00036
F44 0.00055 0.00016 0.00087
Ti1 -0.05966 -0.01238 -0.01983
Ti2 -0.00002 0.02567 -0.00392
Mn1 -0.00143 -0.00011 0.00132
Mn2 -0.01216 -0.00413 0.00257
Mn3 -0.00077 -0.00288 -0.00363
Fe1 -0.00035 -0.00178 -0.00508
Fe2 0.00005 -0.00159 0.00520
Zr1 0.00199 0.00356 0.00244
Zr2 0.00244 0.00069 0.00270
Sn1 0.00282 0.00259 -0.00192
Sn2 0.00005 -0.00095 0.00001
Sn3 -0.00259 -0.00131 -0.00129

F4 moved by 0.00221 0.00243 0.01464
F1 -0.00129 0.00075 0.00341
F2 -0.00084 -0.00140 -0.00278
F3 -0.01247 -0.00086 0.00106
F4 -0.07387 -0.00476 -0.05476
F5 0.00048 0.00034 0.00036
F6 0.00445 0.01272 -0.00375
F7 -0.00047 -0.00005 0.00152
F8 -0.00170 -0.00114 0.00471
F9 -0.00021 -0.00007 -0.00211
F10 0.00814 0.00019 0.00218
F11 0.00046 -0.00006 0.00167
F12 -0.00068 -0.00026 0.00220
F13 0.01173 -0.00115 0.00516
F14 -0.00015 0.00166 0.00036
F15 0.00120 -0.00032 -0.00156
F16 -0.00021 -0.00016 0.00083
F17 0.00106 0.00410 -0.00286
F18 -0.00007 0.00075 0.00151
F19 -0.00121 -0.00039 0.00247
F20 0.00015 0.00134 0.00050
F21 0.00012 0.00022 0.00006
F22 -0.00018 -0.00201 0.00239
F23 0.00098 0.00182 0.00385
F24 0.00119 0.00133 -0.00505
F25 -0.00016 -0.00076 0.00044
F26 0.01882 -0.00137 -0.00409
F27 -0.00043 0.00166 0.00375
F28 0.00226 -0.00325 -0.00263
F29 0.00027 0.00011 0.00234
F30 0.00098 -0.00138 0.00164
F31 -0.00003 -0.00122 0.00069
F32 0.00029 0.00020 0.00080
F33 0.00049 -0.00259 0.00498
F34 -0.00052 0.00079 0.00154
F35 -0.00775 0.00220 -0.00106
F36 0.00126 0.00276 0.00133
F37 0.00010 0.00024 -0.00144
F38 -0.00041 -0.00017 0.00144
F39 -0.00018 -0.00664 -0.00517
F40 -0.00090 -0.00024 0.00151
F41 0.00165 -0.00018 0.00240
F42 0.00055 -0.00039 -0.00036
F43 -0.00041 0.00001 -0.00019
F44 0.00052 0.00012 0.00118
Ti1 0.05777 0.00268 0.03677
Ti2 -0.00090 -0.00788 0.00234
Mn1 -0.00063 -0.00144 -0.00360
Mn2 -0.01133 0.00121 0.01376
Mn3 -0.00007 0.00347 0.00027
Fe1 0.00243 -0.00073 -0.00264
Fe2 -0.00153 0.00013 -0.00473
Zr1 -0.00060 -0.00202 -0.00117
Zr2 0.00064 0.00158 -0.00104
Sn1 0.00121 0.00113 -0.00526
Sn2 0.00051 -0.00018 -0.00188
Sn3 -0.00051 -0.00044 -0.00323

F4 moved by -0.00221 -0.00243 -0.01464
F1 -0.00089 0.00022 0.00011
F2 -0.00099 -0.00094 -0.00138
F3 0.01214 0.00245 -0.00208
F4 0.07322 0.00498 0.05371
F5 0.00024 0.00028 -0.00285
F6 -0.00603 -0.01260 -0.00052
F7 0.00013 0.00011 -0.00170
F8 -0.00177 -0.00087 0.00391
F9 -0.00044 -0.00106 0.00206
F10 -0.00922 0.00040 -0.00480
F11 0.00010 0.00033 0.00046
F12 -0.00145 0.00047 -0.00001
F13 -0.01047 0.00000 -0.01102
F14 0.00024 0.00001 -0.00019
F15 0.00184 -0.00069 -0.00071
F16 0.00036 -0.00046 -0.00034
F17 -0.00215 -0.00643 0.00033
F18 -0.00010 0.00052 -0.00084
F19 -0.00087 -0.00047 0.00144
F20 -0.00013 0.00044 -0.00084
F21 -0.00046 0.00032 -0.00016
F22 -0.00023 -0.00233 0.00165
F23 0.00014 0.00094 0.00258
F24 0.00133 0.00024 -0.00357
F25 0.00010 0.00007 -0.00017
F26 -0.02129 -0.00147 0.00004
F27 -0.00035 0.00179 0.00294
F28 -0.00088 0.00359 0.00076
F29 0.00006 -0.00024 -0.00294
F30 0.00104 -0.00180 0.00116
F31 -0.00050 0.00101 -0.00051
F32 -0.00020 0.00037 -0.00075
F33 0.00082 -0.00281 0.00467
F34 0.00054 0.00197 -0.00088
F35 0.00802 0.00227 -0.00282
F36 -0.00113 -0.00257 -0.00246
F37 -0.00111 -0.00079 -0.00037
F38 -0.00028 -0.00035 -0.00213
F39 0.00069 0.00742 0.00398
F40 -0.00078 -0.00001 -0.00101
F41 0.00107 -0.00019 0.00106
F42 0.00060 0.00008 0.00252
F43 0.00012 -0.00007 -0.00036
F44 0.00085 0.00010 0.00058
Ti1 -0.05662 -0.00177 -0.04055
Ti2 -0.00110 0.00949 -0.00573
Mn1 -0.00120 0.00047 0.00375
Mn2 0.01286 0.00011 -0.01605
Mn3 0.00004 -0.00346 -0.00488
Fe1 -0.00139 -0.00076 0.00479
Fe2 0.00157 -0.00114 0.00744
Zr1 0.00166 0.00211 0.00265
Zr2 0.00196 0.00050 0.00579
Sn1 0.00234 0.00258 0.00035
Sn2 0.00021 -0.00057 0.00074
Sn3 -0.00225 -0.00181 0.00318

F5 moved by 0.01500 0.00001 0.00001
F1 -0.00113 0.00051 0.00179
F2 -0.00093 -0.00118 -0.00191
F3 -0.00023 0.00070 -0.00008
F4 0.00054 0.00005 -0.00080
F5 -0.05337 -0.01231 -0.02103
F6 -0.00079 -0.00008 -0.00184
F7 -0.00056 0.00029 -0.00018
F8 -0.00328 -0.00188 0.00291
F9 -0.00133 -0.00154 0.00336
F10 -0.00042 0.00037 -0.00089
F11 0.01297 -0.00002 -0.01032
F12 0.00013 0.00010 0.00176
F13 0.00038 -0.00055 -0.00283
F14 0.00136 0.00156 0.00026
F15 0.00140 -0.00046 -0.00091
F16 0.01935 0.00619 0.01111
F17 -0.00062 -0.00103 -0.00101
F18 0.00385 0.00057 -0.00147
F19 -0.00294 0.00085 0.00078
F20 -0.00238 0.00035 -0.00174
F21 0.00403 -0.00035 -0.00832
F22 -0.00036 -0.00178 0.00210
F23 0.00058 0.00127 0.00331
F24 0.00127 0.00085 -0.00303
F25 -0.00299 -0.00214 0.00048
F26 -0.00105 -0.00145 -0.00195
F27 0.01540 0.00873 0.01581
F28 0.00070 0.00003 -0.00083
F29 0.00024 0.00001 -0.00088
F30 0.00203 -0.00082 0.00150
F31 0.00024 -0.00003 -0.00005
F32 0.00038 0.00010 -0.00007
F33 0.00576 -0.00440 0.00904
F34 -0.00108 0.00142 0.00060
F35 0.00020 0.00221 -0.00137
F36 0.00117 0.00129 0.00053
F37 -0.00054 -0.00028 -0.00060
F38 -0.00035 -0.00029 -0.00106
F39 0.00034 0.00040 -0.00045
F40 0.00132 -0.00009 -0.00109
F41 0.00229 -0.00054 0.00167
F42 0.00119 -0.00021 0.00144
F43 0.00055 -0.00092 0.00081
F44 0.00085 -0.00024 0.00084
Ti1 -0.00007 0.00066 -0.00239
Ti2 -0.00085 0.00049 -0.00474
Mn1 -0.00098 -0.00114 0.00012
Mn2 0.00043 0.00062 -0.00203
Mn3 -0.00012 0.00007 -0.00297
Fe1 0.00040 -0.00032 0.00146
Fe2 0.00006 -0.00073 0.00189
Zr1 0.01150 0.00096 0.00777
Zr2 -0.01571 0.00240 0.00178
Sn1 0.00185 0.00243 -0.00223
Sn2 -0.01014 0.00143 0.00000
Sn3 0.00942 -0.00212 0.00597

F5 moved by -0.01500 -0.00001 -0.00001
F1 -0.00105 0.00046 0.00172
F2 -0.00090 -0.00117 -0.00224
F3 -0.00023 0.00085 -0.00098
F4 0.00075 0.00002 -0.00108
F5 0.05391 0.01292 0.01746
F6 -0.00081 0.00014 -0.00236
F7 0.00020 -0.00023 0.00002
F8 -0.00020 -0.00008 0.00574
F9 0.00069 0.00041 -0.00345
F10 -0.00040 0.00022 -0.00162
F11 -0.01221 0.00029 0.01211
F12 -0.00227 0.00012 0.00042
F13 0.00044 -0.00057 -0.00331
F14 -0.00126 0.00016 -0.00009
F15 0.00167 -0.00055 -0.00136
F16 -0.01864 -0.00650 -0.01024
F17 -0.00049 -0.00141 -0.00154
F18 -0.00410 0.00071 0.00214
F19 0.00084 -0.00183 0.00319
F20 0.00242 0.00136 0.00134
F21 -0.00443 0.00091 0.00841
F22 -0.00006 -0.00256 0.00195
F23 0.00054 0.00149 0.00313
F24 0.00125 0.00072 -0.00559
F25 0.00292 0.00153 -0.00029
F26 -0.00140 -0.00140 -0.00217
F27 -0.01646 -0.00554 -0.00948
F28 0.00063 0.00046 -0.00106
F29 0.00009 -0.00014 0.00030
F30 -0.00002 -0.00240 0.00131
F31 -0.00077 -0.00021 0.00024
F32 -0.00028 0.00047 0.00011
F33 -0.00448 -0.00097 0.00052
F34 0.00112 0.00134 0.00006
F35 0.00018 0.00227 -0.00264
F36 -0.00104 -0.00108 -0.00165
F37 -0.00049 -0.00028 -0.00121
F38 -0.00034 -0.00022 0.00038
F39 0.00029 0.00030 -0.00072
F40 -0.00301 -0.00016 0.00158
F41 0.00042 0.00018 0.00178
F42 -0.00005 -0.00010 0.00070
F43 -0.00086 0.00086 -0.00135
F44 0.00053 0.00047 0.00092
Ti1 0.00006 0.00045 -0.00061
Ti2 -0.00116 0.00116 0.00137
Mn1 -0.00087 0.00024 0.00000
Mn2 0.00044 0.00071 0.00009
Mn3 0.00009 -0.00008 -0.00164
Fe1 0.00068 -0.00119 0.00069
Fe2 -0.00004 -0.00024 0.00074
Zr1 -0.01066 -0.00093 -0.00657
Zr2 0.01835 -0.00033 0.00301
Sn1 0.00170 0.00125 -0.00269
Sn2 0.01084 -0.00214 -0.00119
Sn3 -0.01207 -0.00016 -0.00435

F5 moved by 0.00641 0.01356 0.00001
F1 -0.00117 0.00086 0.00130
F2 -0.00103 -0.00116 -0.00165
F3 -0.00026 0.00116 -0.00124
F4 0.00079 0.00004 -0.00088
F5 -0.03391 -0.05066 -0.01774
F6 -0.00073 -0.00010 -0.00195
F7 0.00136 0.00078 -0.00010
F8 -0.00346 0.00734 0.01006
F9 -0.00140 -0.00155 0.00319
F10 -0.00043 0.00063 -0.00020
F11 0.00465 -0.00233 -0.00322
F12 -0.00059 0.00001 0.00163
F13 0.00046 -0.00061 -0.00315
F14 0.00075 0.00249 0.00029
F15 0.00147 -0.00046 -0.00093
F16 0.01577 0.00153 0.00861
F17 -0.00056 -0.00131 -0.00102
F18 0.00093 -0.00003 -0.00093
F19 -0.00075 0.01307 -0.00680
F20 -0.00147 0.01377 0.00945
F21 0.00077 -0.00159 -0.00336
F22 0.00150 -0.00127 0.00206
F23 0.00062 0.00191 0.00387
F24 0.00138 0.00083 -0.00310
F25 -0.00134 0.00943 -0.01148
F26 -0.00131 -0.00140 -0.00200
F27 0.01717 0.00539 0.01582
F28 0.00064 0.00034 -0.00084
F29 0.00032 0.00068 -0.00068
F30 0.00152 0.00124 0.00164
F31 0.00012 0.00058 -0.00005
F32 -0.00156 0.00092 -0.00009
F33 0.00022 -0.00479 0.00468
F34 -0.00037 0.00062 0.00074
F35 0.00014 0.00218 -0.00174
F36 0.00010 0.00023 0.00001
F37 -0.00047 -0.00030 -0.00066
F38 -0.00033 0.00067 -0.00098
F39 0.00032 0.00037 -0.00050
F40 -0.00017 -0.00070 -0.00095
F41 0.00166 -0.00020 0.00164
F42 0.00078 -0.00021 0.00162
F43 -0.00004 -0.00137 0.00012
F44 -0.00089 0.00054 0.00073
Ti1 -0.00019 0.00057 -0.00136
Ti2 -0.00124 0.00079 -0.00436
Mn1 0.00042 -0.00800 0.00078
Mn2 0.00045 0.00059 -0.00195
Mn3 0.00006 -0.00004 -0.00318
Fe1 0.00101 -0.00583 0.00257
Fe2 -0.00069 -0.00567 0.00067
Zr1 0.00752 0.01060 0.00778
Zr2 -0.00725 0.00490 0.00176
Sn1 0.00134 -0.00399 -0.00316
Sn2 -0.00473 0.00213 -0.00040
Sn3 0.00209 0.00639 -0.00037

F5 moved by -0.00641 -0.01356 -0.00001
F1 -0.00101 0.00011 0.00220
F2 -0.00079 -0.00118 -0.00250
F3 -0.00020 0.00038 0.00019
F4 0.00049 0.00003 -0.00100
F5 0.03464 0.05136 0.01379
F6 -0.00087 0.00016 -0.00225
F7 -0.00171 -0.00072 -0.00006
F8 0.00004 -0.00946 -0.00157
F9 0.00076 0.00044 -0.00329
F10 -0.00039 -0.00004 -0.00230
F11 -0.00417 0.00256 0.00535
F12 -0.00155 0.00021 0.00057
F13 0.00036 -0.00051 -0.00299
F14 -0.00066 -0.00081 -0.00012
F15 0.00160 -0.00055 -0.00135
F16 -0.01525 -0.00212 -0.00789
F17 -0.00055 -0.00113 -0.00153
F18 -0.00109 0.00129 0.00160
F19 -0.00130 -0.01363 0.01044
F20 0.00142 -0.01170 -0.00951
F21 -0.00106 0.00215 0.00324
F22 -0.00191 -0.00307 0.00199
F23 0.00049 0.00084 0.00256
F24 0.00114 0.00074 -0.00552
F25 0.00133 -0.01029 0.01205
F26 -0.00113 -0.00145 -0.00212
F27 -0.01836 -0.00203 -0.00948
F28 0.00069 0.00016 -0.00105
F29 0.00001 -0.00080 0.00011
F30 0.00049 -0.00439 0.00117
F31 -0.00065 -0.00079 0.00023
F32 0.00165 -0.00035 0.00014
F33 0.00113 -0.00061 0.00500
F34 0.00040 0.00215 -0.00007
F35 0.00024 0.00230 -0.00227
F36 0.00002 -0.00004 -0.00114
F37 -0.00056 -0.00025 -0.00116
F38 -0.00036 -0.00119 0.00031
F39 0.00032 0.00032 -0.00067
F40 -0.00153 0.00046 0.00145
F41 0.00105 -0.00019 0.00181
F42 0.00037 -0.00010 0.00051
F43 -0.00028 0.00131 -0.00068
F44 0.00225 -0.00031 0.00103
Ti1 0.00017 0.00055 -0.00164
Ti2 -0.00077 0.00085 0.00101
Mn1 -0.00223 0.00699 -0.00067
Mn2 0.00042 0.00074 0.00000
Mn3 -0.00009 0.00004 -0.00142
Fe1 0.00007 0.00435 -0.00043
Fe2 0.00069 0.00465 0.00195
Zr1 -0.00657 -0.01070 -0.00655
Zr2 0.00991 -0.00289 0.00297
Sn1 0.00223 0.00775 -0.00176
Sn2 0.00544 -0.00287 -0.00073
Sn3 -0.00481 -0.00872 0.00204

F5 moved by 0.00221 0.00243 0.01464
F1 -0.00123 0.00007 0.00227
F2 -0.00128 -0.00098 0.00188
F3 -0.00028 -0.00014 0.00441
F4 0.00113 0.00007 0.00062
F5 -0.02836 -0.01833 -0.31349
F6 -0.00065 -0.00150 -0.00008
F7 -0.00015 0.00062 -0.00125
F8 -0.00424 0.02016 0.00992
F9 -0.00502 -0.00501 0.01918
F10 -0.00066 0.00138 0.00371
F11 -0.02737 0.00034 0.00715
F12 -0.00087 0.00041 0.00446
F13 0.00005 -0.00102 0.00226
F14 0.00095 0.00239 -0.00047
F15 0.00040 -0.00030 0.00082
F16 0.02249 0.00494 0.00197
F17 -0.00070 -0.00040 0.00093
F18 0.00136 -0.00031 -0.01005
F19 -0.00221 -0.02160 0.00527
F20 -0.00253 0.02542 0.00535
F21 -0.01939 0.00010 0.00645
F22 -0.00007 -0.00181 0.00194
F23 0.00080 0.00206 0.00603
F24 0.00178 0.00086 0.00315
F25 -0.00132 -0.02288 0.00724
F26 -0.00121 -0.00147 -0.00079
F27 0.02799 0.01170 0.01264
F28 0.00066 -0.00043 0.00035
F29 0.00036 0.00003 -0.00873
F30 0.00254 -0.00062 0.00133
F31 -0.00039 -0.00111 -0.00122
F32 0.00027 0.00047 -0.00121
F33 0.01481 -0.00773 0.00949
F34 0.00014 0.00129 0.00313
F35 0.00047 0.00217 0.00195
F36 0.00973 0.01498 0.00885
F37 0.00014 -0.00035 0.00140
F38 -0.00012 -0.00002 -0.00951
F39 0.00037 0.00098 0.00096
F40 0.00068 -0.00060 -0.00952
F41 0.00185 -0.00391 0.00076
F42 0.00053 -0.00049 0.00771
F43 0.00782 -0.00297 0.00008
F44 0.00050 0.00008 0.00005
Ti1 -0.00024 0.00187 -0.01356
Ti2 -0.00139 0.00003 -0.02292
Mn1 -0.00315 0.00674 0.00418
Mn2 0.00039 -0.00001 -0.01050
Mn3 0.00017 0.00025 -0.01220
Fe1 -0.00057 0.00588 0.00535
Fe2 -0.00066 -0.00957 0.00614
Zr1 0.00522 -0.00330 0.04127
Zr2 -0.00615 0.00394 0.01388
Sn1 0.00009 -0.00573 0.00108
Sn2 -0.00343 0.00277 0.00954
Sn3 0.00993 0.00061 0.19039

F5 moved by -0.00221 -0.00243 -0.01464
F1 -0.00095 0.00089 0.00126
F2 -0.00055 -0.00137 -0.00598
F3 -0.00018 0.00168 -0.00546
F4 0.00018 0.00000 -0.00248
F5 0.02881 0.01790 0.32494
F6 -0.00095 0.00152 -0.00409
F7 -0.00020 -0.00055 0.00106
F8 0.00085 -0.02240 -0.00131
F9 0.00422 0.00373 -0.01881
F10 -0.00017 -0.00077 -0.00619
F11 0.02815 -0.00005 -0.00491
F12 -0.00128 -0.00020 -0.00221
F13 0.00076 -0.00011 -0.00833
F14 -0.00085 -0.00069 0.00061
F15 0.00263 -0.00070 -0.00307
F16 -0.02200 -0.00543 -0.00165
F17 -0.00041 -0.00201 -0.00345
F18 -0.00144 0.00158 0.01064
F19 0.00017 0.02069 -0.00123
F20 0.00244 -0.02308 -0.00570
F21 0.01858 0.00041 -0.00650
F22 -0.00035 -0.00252 0.00211
F23 0.00032 0.00069 0.00043
F24 0.00075 0.00071 -0.01165
F25 0.00120 0.02178 -0.00702
F26 -0.00124 -0.00139 -0.00332
F27 -0.02925 -0.00854 -0.00597
F28 0.00067 0.00091 -0.00223
F29 -0.00003 -0.00016 0.00809
F30 -0.00052 -0.00258 0.00148
F31 -0.00013 0.00087 0.00137
F32 -0.00019 0.00011 0.00123
F33 -0.01371 0.00245 0.00017
F34 -0.00013 0.00150 -0.00221
F35 -0.00008 0.00231 -0.00591
F36 -0.00927 -0.01423 -0.00968
F37 -0.00114 -0.00021 -0.00319
F38 -0.00056 -0.00049 0.00878
F39 0.00027 -0.00027 -0.00211
F40 -0.00238 0.00034 0.00995
F41 0.00085 0.00352 0.00270
F42 0.00062 0.00019 -0.00554
F43 -0.00790 0.00284 -0.00068
F44 0.00089 0.00014 0.00172
Ti1 0.00021 -0.00074 0.01045
Ti2 -0.00061 0.00162 0.01920
Mn1 0.00129 -0.00755 -0.00407
Mn2 0.00049 0.00131 0.00847
Mn3 -0.00020 -0.00024 0.00750
Fe1 0.00163 -0.00735 -0.00308
Fe2 0.00066 0.00848 -0.00339
Zr1 -0.00298 0.00371 -0.03299
Zr2 0.00878 -0.00186 -0.00923
Sn1 0.00347 0.00941 -0.00606
Sn2 0.00406 -0.00352 -0.01038
Sn3 -0.01330 -0.00224 -0.21193

F6 moved by 0.01500 0.00001 0.00001
F1 -0.00067 0.00040 -0.00069
F2 -0.00021 -0.00113 -0.00214
F3 -0.00307 -0.00069 -0.00307
F4 0.00704 0.01267 0.00130
F5 0.00037 0.00039 -0.00110
F6 -0.04388 0.00109 -0.00414
F7 -0.00046 0.00006 -0.00004
F8 -0.00176 -0.00033 0.00455
F9 -0.00406 -0.00228 0.00284
F10 0.00012 0.00029 -0.00132
F11 0.00027 0.00015 0.00107
F12 -0.00107 -0.00009 0.00105
F13 -0.00352 0.00018 -0.00302
F14 0.00004 0.00060 0.00001
F15 0.00827 -0.01177 -0.00050
F16 -0.00005 -0.00026 0.00022
F17 0.00094 -0.00157 -0.00123
F18 -0.00005 0.00058 0.00039
F19 -0.00105 -0.00011 0.00190
F20 0.00003 0.00089 -0.00019
F21 -0.00010 0.00023 0.00002
F22 -0.00122 -0.00216 0.00209
F23 0.00248 0.00152 0.00739
F24 -0.00227 0.00124 -0.00429
F25 -0.00015 -0.00008 0.00016
F26 0.00509 -0.01226 -0.00297
F27 -0.00047 0.00171 0.00336
F28 0.00245 0.00030 -0.00093
F29 0.00011 -0.00016 -0.00105
F30 0.00104 -0.00193 0.00131
F31 -0.00012 -0.00016 0.00016
F32 0.00028 0.00026 -0.00007
F33 0.00075 -0.00271 0.00483
F34 -0.00008 0.00143 0.00031
F35 0.00091 0.00225 -0.00209
F36 -0.00021 0.00010 -0.00068
F37 0.00573 0.01182 -0.00223
F38 -0.00038 -0.00025 -0.00027
F39 0.00208 -0.00074 -0.00068
F40 -0.00081 -0.00018 0.00023
F41 0.00127 -0.00088 0.00201
F42 0.00101 -0.00024 0.00111
F43 -0.00014 0.00019 -0.00052
F44 0.00170 0.00009 0.00103
Ti1 0.01773 -0.00041 -0.00155
Ti2 0.01675 0.00116 -0.00215
Mn1 -0.00059 -0.00016 0.00226
Mn2 -0.00689 0.00063 -0.00061
Mn3 -0.00700 0.00028 -0.00254
Fe1 0.00101 -0.00081 0.00179
Fe2 -0.00044 -0.00057 0.00150
Zr1 0.00133 -0.00008 0.00022
Zr2 0.00120 0.00172 0.00240
Sn1 0.00206 0.00171 -0.00478
Sn2 -0.00006 -0.00019 -0.00060
Sn3 -0.00129 -0.00170 -0.00008

F6 moved by -0.01500 -0.00001 -0.00001
F1 -0.00151 0.00057 0.00425
F2 -0.00162 -0.00120 -0.00202
F3 0.00258 0.00229 0.00211
F4 -0.00590 -0.01295 -0.00325
F5 0.00035 0.00024 -0.00137
F6 0.04228 -0.00128 -0.00012
F7 0.00012 -0.00001 -0.00012
F8 -0.00171 -0.00168 0.00408
F9 0.00345 0.00106 -0.00279
F10 -0.00095 0.00029 -0.00119
F11 0.00029 0.00013 0.00106
F12 -0.00107 0.00030 0.00114
F13 0.00434 -0.00119 -0.00320
F14 0.00005 0.00110 0.00015
F15 -0.00538 0.01111 -0.00180
F16 0.00020 -0.00035 0.00028
F17 -0.00203 -0.00104 -0.00129
F18 -0.00012 0.00069 0.00029
F19 -0.00103 -0.00076 0.00201
F20 -0.00001 0.00090 -0.00014
F21 -0.00023 0.00032 -0.00011
F22 0.00081 -0.00218 0.00196
F23 -0.00130 0.00123 -0.00085
F24 0.00478 0.00024 -0.00439
F25 0.00009 -0.00061 0.00012
F26 -0.00739 0.00909 -0.00117
F27 -0.00031 0.00174 0.00334
F28 -0.00112 0.00019 -0.00096
F29 0.00022 0.00004 0.00049
F30 0.00098 -0.00125 0.00150
F31 -0.00040 -0.00006 0.00003
F32 -0.00019 0.00031 0.00012
F33 0.00056 -0.00270 0.00483
F34 0.00011 0.00132 0.00035
F35 -0.00053 0.00222 -0.00191
F36 0.00035 0.00014 -0.00042
F37 -0.00658 -0.01203 0.00036
F38 -0.00031 -0.00027 -0.00040
F39 -0.00144 0.00165 -0.00046
F40 -0.00087 -0.00007 0.00027
F41 0.00144 0.00050 0.00144
F42 0.00013 -0.00006 0.00101
F43 -0.00016 -0.00024 -0.00004
F44 -0.00033 0.00013 0.00073
Ti1 -0.01781 0.00270 -0.00143
Ti2 -0.01877 -0.00047 -0.00126
Mn1 -0.00126 -0.00081 -0.00216
Mn2 0.00776 0.00077 -0.00133
Mn3 0.00698 -0.00037 -0.00205
Fe1 0.00007 -0.00066 0.00033
Fe2 0.00045 -0.00042 0.00113
Zr1 -0.00027 0.00014 0.00123
Zr2 0.00140 0.00035 0.00233
Sn1 0.00151 0.00201 -0.00016
Sn2 0.00078 -0.00057 -0.00053
Sn3 -0.00147 -0.00055 0.00001

F6 moved by 0.00641 0.01356 0.00001
F1 -0.00082 -0.00063 0.00060
F2 -0.00072 0.00001 -0.00275
F3 -0.00331 0.00561 0.02431
F4 0.03459 0.01630 0.00506
F5 0.00027 0.00026 -0.00254
F6 -0.01809 -0.22215 -0.00192
F7 0.00163 0.00017 0.00085
F8 -0.00140 -0.00109 0.00477
F9 -0.00188 0.01064 -0.03016
F10 -0.00035 0.00112 -0.00080
F11 0.00034 0.00067 0.00047
F12 -0.00294 0.00190 0.00139
F13 -0.00050 0.01630 -0.02603
F14 0.00005 0.00412 0.00114
F15 -0.02641 0.00523 -0.00299
F16 0.00162 0.00025 -0.00039
F17 -0.00176 0.04532 -0.00796
F18 -0.00027 0.00105 0.00020
F19 -0.00062 -0.00061 0.00146
F20 -0.00034 0.00318 -0.00057
F21 -0.00266 0.00039 -0.00141
F22 -0.00081 -0.00320 0.00260
F23 0.00153 -0.00075 0.00508
F24 0.00105 0.01646 0.01805
F25 -0.00005 -0.00475 -0.00002
F26 -0.02907 0.00300 0.00022
F27 -0.00067 0.00242 0.00406
F28 0.00168 -0.01305 -0.00142
F29 0.00011 -0.00014 -0.00029
F30 0.00073 -0.00233 0.00172
F31 -0.00017 -0.00144 0.00013
F32 -0.00152 0.00009 0.00084
F33 0.00062 -0.00222 0.00473
F34 0.00238 0.00403 0.00032
F35 0.00056 0.00332 -0.00164
F36 0.00178 0.00218 -0.00203
F37 0.03377 0.01653 -0.00531
F38 -0.00031 -0.00041 0.00115
F39 0.00069 0.04932 0.00421
F40 -0.00085 -0.00019 0.00005
F41 0.00064 -0.00040 0.00128
F42 0.00042 0.00120 0.00101
F43 0.00141 -0.00043 -0.00121
F44 0.00091 -0.00002 0.00103
Ti1 0.00746 0.04248 -0.00959
Ti2 0.00842 0.02198 0.00941
Mn1 -0.00025 0.00252 0.00064
Mn2 -0.00294 -0.00756 -0.00191
Mn3 -0.00248 -0.01056 0.00130
Fe1 0.00019 0.00055 -0.01029
Fe2 -0.00031 -0.00104 0.00015
Zr1 -0.00256 -0.00255 0.01455
Zr2 0.00411 -0.00168 0.00232
Sn1 0.00160 0.00553 -0.00465
Sn2 0.00000 -0.00208 0.00006
Sn3 -0.00450 -0.00485 0.00070

F6 moved by -0.00641 -0.01356 -0.00001
F1 -0.00134 0.00160 0.00281
F2 -0.00110 -0.00238 -0.00133
F3 0.00292 -0.00390 -0.02550
F4 -0.03406 -0.01662 -0.00716
F5 0.00046 0.00037 0.00008
F6 0.01614 0.22435 -0.00198
F7 -0.00197 -0.00011 -0.00101
F8 -0.00206 -0.00098 0.00385
F9 0.00112 -0.01189 0.02973
F10 -0.00048 -0.00051 -0.00177
F11 0.00023 -0.00040 0.00169
F12 0.00079 -0.00168 0.00086
F13 0.00140 -0.01764 0.02064
F14 0.00004 -0.00240 -0.00098
F15 0.02921 -0.00648 0.00069
F16 -0.00147 -0.00087 0.00088
F17 0.00068 -0.04690 0.00528
F18 0.00010 0.00022 0.00048
F19 -0.00146 -0.00021 0.00246
F20 0.00036 -0.00138 0.00023
F21 0.00233 0.00014 0.00131
F22 0.00039 -0.00114 0.00144
F23 -0.00048 0.00348 0.00122
F24 0.00140 -0.01467 -0.02589
F25 -0.00002 0.00404 0.00031
F26 0.02682 -0.00558 -0.00435
F27 -0.00011 0.00104 0.00265
F28 -0.00034 0.01352 -0.00048
F29 0.00022 0.00001 -0.00032
F30 0.00128 -0.00089 0.00108
F31 -0.00035 0.00121 0.00006
F32 0.00160 0.00048 -0.00079
F33 0.00068 -0.00317 0.00494
F34 -0.00235 -0.00127 0.00040
F35 -0.00018 0.00120 -0.00231
F36 -0.00165 -0.00197 0.00087
F37 -0.03395 -0.01665 0.00331
F38 -0.00038 -0.00011 -0.00182
F39 -0.00012 -0.04940 -0.00545
F40 -0.00084 -0.00006 0.00047
F41 0.00207 0.00009 0.00217
F42 0.00073 -0.00153 0.00104
F43 -0.00172 0.00035 0.00066
F44 0.00045 0.00025 0.00072
Ti1 -0.00669 -0.05182 0.00606
Ti2 -0.01075 -0.01219 -0.01275
Mn1 -0.00157 -0.00346 -0.00041
Mn2 0.00393 0.00858 -0.00005
Mn3 0.00230 0.01085 -0.00592
Fe1 0.00090 -0.00208 0.01236
Fe2 0.00031 0.00001 0.00252
Zr1 0.00363 0.00270 -0.01308
Zr2 -0.00149 0.00375 0.00231
Sn1 0.00197 -0.00179 -0.00017
Sn2 0.00072 0.00134 -0.00116
Sn3 0.00173 0.00258 -0.00089

F6 moved by 0.00221 0.00243 0.01464
F1 -0.00188 0.00035 0.00413
F2 -0.00076 -0.00086 -0.00304
F3 -0.00245 0.01325 0.01741
F4 0.00974 0.00686 -0.00215
F5 0.00060 0.00035 0.00049
F6 -0.00888 -0.03901 -0.06673
F7 0.00117 0.00013 0.00068
F8 -0.00162 -0.00045 0.00494
F9 0.00011 -0.01574 0.01106
F10 -0.00041 0.00044 -0.00203
F11 0.00032 0.00015 0.00137
F12 -0.00146 0.00052 0.00179
F13 0.00002 -0.01373 -0.00493
F14 0.00002 0.00274 0.00089
F15 -0.00369 -0.00032 -0.00397
F16 -0.00016 -0.00034 0.00078
F17 -0.00070 0.00960 -0.00249
F18 -0.00011 0.00082 0.00164
F19 -0.00104 -0.00094 0.00221
F20 0.00005 0.00067 0.00019
F21 0.00041 0.00027 0.00039
F22 -0.00043 -0.00237 0.00264
F23 0.00356 0.00106 0.00740
F24 0.00139 0.01951 0.00327
F25 -0.00006 -0.00133 0.00101
F26 -0.00658 -0.00050 -0.00403
F27 -0.00043 0.00202 0.00397
F28 0.00098 -0.00247 -0.00158
F29 0.00021 0.00008 0.00195
F30 0.00086 -0.00131 0.00175
F31 -0.00014 -0.00028 0.00040
F32 -0.00118 0.00026 0.00075
F33 0.00059 -0.00263 0.00504
F34 0.00049 0.00197 0.00060
F35 0.00030 0.00239 -0.00275
F36 -0.00030 -0.00021 -0.00091
F37 0.00532 0.00159 -0.00436
F38 -0.00032 -0.00018 0.00208
F39 0.00049 0.00878 0.00076
F40 -0.00098 -0.00009 0.00141
F41 0.00130 -0.00086 0.00226
F42 0.00059 0.00019 -0.00017
F43 -0.00072 -0.00023 -0.00007
F44 0.00076 0.00005 0.00138
Ti1 0.00219 0.01457 0.01736
Ti2 0.00177 -0.00137 0.02106
Mn1 -0.00038 -0.00029 -0.00366
Mn2 -0.00105 -0.00126 0.00157
Mn3 -0.00062 -0.00183 0.00113
Fe1 0.00037 -0.00135 -0.00734
Fe2 -0.00011 -0.00044 -0.00037
Zr1 0.00160 0.00188 -0.00278
Zr2 0.00174 0.00045 -0.00062
Sn1 0.00100 0.00248 -0.00738
Sn2 0.00035 -0.00115 -0.00211
Sn3 -0.00183 -0.00190 -0.00230

F6 moved by -0.00221 -0.00243 -0.01464
F1 -0.00033 0.00062 -0.00059
F2 -0.00107 -0.00148 -0.00112
F3 0.00209 -0.01219 -0.01903
F4 -0.00851 -0.00685 0.00033
F5 0.00012 0.00028 -0.00297
F6 0.00721 0.03887 0.06251
F7 -0.00154 -0.00007 -0.00084
F8 -0.00185 -0.00156 0.00369
F9 -0.00078 0.01501 -0.01142
F10 -0.00042 0.00014 -0.00045
F11 0.00024 0.00012 0.00076
F12 -0.00068 -0.00030 0.00040
F13 0.00077 0.01244 -0.00121
F14 0.00007 -0.00109 -0.00073
F15 0.00680 -0.00075 0.00169
F16 0.00031 -0.00027 -0.00028
F17 -0.00039 -0.01212 -0.00002
F18 -0.00006 0.00045 -0.00097
F19 -0.00104 0.00006 0.00171
F20 -0.00003 0.00112 -0.00052
F21 -0.00074 0.00027 -0.00049
F22 0.00002 -0.00196 0.00141
F23 -0.00233 0.00169 -0.00086
F24 0.00113 -0.01731 -0.01162
F25 0.00000 0.00066 -0.00074
F26 0.00409 -0.00230 -0.00006
F27 -0.00035 0.00144 0.00272
F28 0.00036 0.00298 -0.00031
F29 0.00012 -0.00021 -0.00252
F30 0.00116 -0.00187 0.00106
F31 -0.00039 0.00006 -0.00022
F32 0.00129 0.00031 -0.00071
F33 0.00072 -0.00277 0.00461
F34 -0.00045 0.00079 0.00006
F35 0.00008 0.00209 -0.00126
F36 0.00045 0.00046 -0.00019
F37 -0.00640 -0.00220 0.00253
F38 -0.00036 -0.00034 -0.00276
F39 0.00015 -0.00797 -0.00194
F40 -0.00071 -0.00015 -0.00091
F41 0.00141 0.00048 0.00119
F42 0.00055 -0.00050 0.00232
F43 0.00043 0.00017 -0.00048
F44 0.00062 0.00017 0.00038
Ti1 -0.00219 -0.01292 -0.02003
Ti2 -0.00379 0.00241 -0.02441
Mn1 -0.00146 -0.00067 0.00378
Mn2 0.00194 0.00261 -0.00352
Mn3 0.00059 0.00178 -0.00574
Fe1 0.00072 -0.00013 0.00957
Fe2 0.00012 -0.00056 0.00299
Zr1 -0.00056 -0.00183 0.00424
Zr2 0.00088 0.00161 0.00537
Sn1 0.00257 0.00124 0.00245
Sn2 0.00038 0.00041 0.00096
Sn3 -0.00094 -0.00036 0.00223

F7 moved by 0.01500 0.00001 0.00001
F1 -0.00113 0.00092 0.00465
F2 -0.00080 -0.00136 -0.00198
F3 0.00789 0.00201 0.02512
F4 -0.00332 -0.00003 -0.00067
F5 -0.00001 0.00218 -0.00146
F6 -0.00110 0.00217 -0.00102
F7 -0.25604 0.00154 -0.00680
F8 -0.00170 0.00128 0.00337
F9 -0.00009 0.00090 0.00041
F10 0.00893 0.00132 -0.02207
F11 0.00042 0.00015 0.00119
F12 -0.00086 -0.00009 0.00116
F13 0.00023 -0.00034 -0.00044
F14 0.01204 -0.02533 0.00138
F15 0.00132 -0.00052 -0.00105
F16 -0.00301 -0.00120 -0.00015
F17 -0.00061 0.00033 -0.00175
F18 0.00025 -0.00113 -0.00133
F19 -0.00113 0.00115 0.00241
F20 0.00952 0.02372 0.00157
F21 0.00012 -0.00025 -0.00036
F22 -0.00395 -0.00213 0.00195
F23 0.00071 0.00137 0.00299
F24 0.00117 0.00095 -0.00402
F25 0.00795 0.02771 -0.00091
F26 0.00267 -0.00173 -0.00131
F27 -0.00097 0.00171 0.00335
F28 0.00083 -0.00110 -0.00160
F29 0.00681 -0.00056 0.02323
F30 0.00109 -0.00302 0.00185
F31 0.00737 -0.03126 -0.00085
F32 0.03969 0.00071 -0.00150
F33 0.00105 -0.00248 0.00457
F34 -0.00017 0.00162 0.00033
F35 0.00014 0.00233 -0.00383
F36 -0.00060 0.00448 -0.00082
F37 -0.00039 -0.00016 -0.00094
F38 0.00699 -0.00045 -0.02463
F39 0.00025 -0.00113 0.00015
F40 -0.00023 -0.00166 0.00242
F41 0.00131 -0.00250 0.00092
F42 0.00079 -0.00251 0.00157
F43 0.00312 0.00007 -0.00023
F44 0.00515 0.00014 0.00070
Ti1 0.00169 0.00171 -0.01553
Ti2 -0.00076 -0.00225 -0.00233
Mn1 -0.00143 -0.00257 -0.01079
Mn2 0.00113 0.00085 0.00905
Mn3 -0.00012 0.00223 -0.00259
Fe1 0.08150 0.00782 0.00500
Fe2 0.06489 -0.00748 0.00241
Zr1 0.00132 -0.02254 -0.00019
Zr2 0.00128 0.00454 0.00217
Sn1 0.00109 0.00191 0.00683
Sn2 -0.00136 0.02202 0.00036
Sn3 -0.00092 -0.00408 0.00001

F7 moved by -0.01500 -0.00001 -0.00001
F1 -0.00105 0.00005 -0.00119
F2 -0.00103 -0.00098 -0.00216
F3 -0.00834 -0.00042 -0.02568
F4 0.00457 0.00010 -0.00126
F5 0.00074 -0.00156 -0.00101
F6 -0.00051 -0.00209 -0.00318
F7 0.25531 -0.00482 0.00719
F8 -0.00177 -0.00328 0.00525
F9 -0.00055 -0.00201 -0.00051
F10 -0.00983 -0.00075 0.02002
F11 0.00014 0.00013 0.00095
F12 -0.00128 0.00030 0.00104
F13 0.00058 -0.00078 -0.00567
F14 -0.01180 0.02644 -0.00117
F15 0.00176 -0.00049 -0.00123
F16 0.00312 0.00072 0.00063
F17 -0.00049 -0.00278 -0.00080
F18 -0.00043 0.00240 0.00198
F19 -0.00094 -0.00204 0.00151
F20 -0.00964 -0.02247 -0.00199
F21 -0.00042 0.00077 0.00026
F22 0.00356 -0.00221 0.00211
F23 0.00040 0.00138 0.00345
F24 0.00135 0.00062 -0.00459
F25 -0.00810 -0.02798 0.00115
F26 -0.00513 -0.00113 -0.00279
F27 0.00019 0.00173 0.00336
F28 0.00052 0.00161 -0.00029
F29 -0.00643 0.00045 -0.02409
F30 0.00092 -0.00014 0.00096
F31 -0.00776 0.03146 0.00108
F32 -0.03959 -0.00012 0.00152
F33 0.00026 -0.00293 0.00509
F34 0.00019 0.00113 0.00034
F35 0.00025 0.00215 -0.00014
F36 0.00088 -0.00404 -0.00025
F37 -0.00065 -0.00039 -0.00089
F38 -0.00771 -0.00007 0.02362
F39 0.00038 0.00181 -0.00132
F40 -0.00146 0.00142 -0.00191
F41 0.00140 0.00211 0.00254
F42 0.00035 0.00219 0.00059
F43 -0.00342 -0.00009 -0.00034
F44 -0.00378 0.00008 0.00106
Ti1 -0.00158 -0.00058 0.01247
Ti2 -0.00126 0.00389 -0.00101
Mn1 -0.00045 0.00163 0.01091
Mn2 -0.00036 0.00047 -0.01106
Mn3 0.00010 -0.00224 -0.00202
Fe1 -0.06724 -0.00761 -0.00275
Fe2 -0.07773 0.00808 -0.00047
Zr1 -0.00050 0.02248 0.00154
Zr2 0.00132 -0.00247 0.00253
Sn1 0.00253 0.00181 -0.01181
Sn2 0.00220 -0.02276 -0.00144
Sn3 -0.00184 0.00183 -0.00011

F7 moved by 0.00641 0.01356 0.00001
F1 -0.00110 0.00065 0.00289
F2 -0.00088 -0.00124 -0.00203
F3 0.00435 -0.00052 0.01238
F4 -0.00117 -0.00025 -0.00083
F5 0.00043 0.00175 -0.00095
F6 -0.00090 0.00106 -0.00157
F7 -0.10758 -0.04669 -0.00110
F8 -0.00170 -0.00009 0.00386
F9 0.00030 0.00109 -0.00009
F10 0.00389 -0.00078 -0.01028
F11 0.00026 0.00026 0.00118
F12 -0.00101 0.00002 0.00111
F13 0.00034 -0.00049 -0.00178
F14 -0.00238 -0.00558 -0.00001
F15 0.00158 -0.00042 -0.00108
F16 -0.00182 0.00383 0.00034
F17 -0.00049 -0.00043 -0.00166
F18 -0.00017 0.00050 0.00020
F19 -0.00099 0.00005 0.00232
F20 0.00985 0.01429 0.00113
F21 0.00072 0.00156 -0.00008
F22 -0.00174 -0.00225 0.00199
F23 0.00062 0.00135 0.00314
F24 0.00124 0.00089 -0.00424
F25 0.01197 0.02250 -0.00083
F26 0.00056 -0.00163 -0.00164
F27 -0.00062 0.00198 0.00316
F28 0.00065 -0.00030 -0.00105
F29 0.00207 -0.00195 0.00773
F30 0.00105 -0.00227 0.00156
F31 -0.00833 0.00210 0.00029
F32 0.01742 0.00050 -0.00077
F33 0.00083 -0.00250 0.00478
F34 -0.00005 0.00151 0.00032
F35 0.00016 0.00225 -0.00279
F36 0.00295 0.00885 -0.00176
F37 -0.00046 -0.00007 -0.00106
F38 0.00264 -0.00228 -0.01085
F39 0.00022 -0.00050 -0.00038
F40 -0.00103 0.00007 0.00024
F41 0.00124 -0.00125 0.00149
F42 0.00049 -0.00031 0.00155
F43 0.00024 0.00186 -0.00027
F44 0.00249 0.00007 0.00078
Ti1 0.00092 0.00186 -0.00820
Ti2 -0.00132 -0.00123 -0.00167
Mn1 -0.00129 -0.00070 -0.00417
Mn2 0.00070 0.00135 0.00345
Mn3 0.00018 0.00051 -0.00246
Fe1 0.04868 0.01436 0.00295
Fe2 0.01496 0.00808 0.00176
Zr1 -0.00331 -0.02162 -0.00129
Zr2 0.00157 0.00157 0.00229
Sn1 0.00157 0.00242 0.00143
Sn2 0.00267 -0.00079 0.00074
Sn3 -0.00148 -0.00299 -0.00015

F7 moved by -0.00641 -0.01356 -0.00001
F1 -0.00108 0.00033 0.00062
F2 -0.00094 -0.00111 -0.00212
F3 -0.00479 0.00202 -0.01334
F4 0.00245 0.00033 -0.00106
F5 0.00029 -0.00112 -0.00156
F6 -0.00071 -0.00101 -0.00263
F7 0.10476 0.04685 0.00085
F8 -0.00176 -0.00194 0.00476
F9 -0.00095 -0.00222 0.00004
F10 -0.00469 0.00141 0.00779
F11 0.00030 0.00001 0.00095
F12 -0.00113 0.00020 0.00108
F13 0.00048 -0.00063 -0.00435
F14 0.00241 0.00732 0.00017
F15 0.00148 -0.00058 -0.00119
F16 0.00201 -0.00454 0.00012
F17 -0.00062 -0.00199 -0.00089
F18 -0.00001 0.00076 0.00047
F19 -0.00109 -0.00091 0.00160
F20 -0.01017 -0.01273 -0.00154
F21 -0.00111 -0.00103 -0.00002
F22 0.00133 -0.00209 0.00206
F23 0.00049 0.00140 0.00329
F24 0.00128 0.00068 -0.00436
F25 -0.01163 -0.02264 0.00105
F26 -0.00300 -0.00122 -0.00248
F27 -0.00017 0.00148 0.00354
F28 0.00069 0.00079 -0.00084
F29 -0.00167 0.00185 -0.00821
F30 0.00096 -0.00091 0.00125
F31 0.00773 -0.00240 -0.00009
F32 -0.01726 0.00007 0.00082
F33 0.00047 -0.00291 0.00488
F34 0.00008 0.00125 0.00035
F35 0.00022 0.00223 -0.00121
F36 -0.00284 -0.00879 0.00079
F37 -0.00057 -0.00049 -0.00076
F38 -0.00336 0.00171 0.01017
F39 0.00042 0.00119 -0.00079
F40 -0.00065 -0.00032 0.00027
F41 0.00147 0.00088 0.00196
F42 0.00066 0.00000 0.00057
F43 -0.00048 -0.00192 -0.00028
F44 -0.00112 0.00016 0.00098
Ti1 -0.00092 -0.00074 0.00519
Ti2 -0.00069 0.00288 -0.00173
Mn1 -0.00055 -0.00028 0.00425
Mn2 0.00015 -0.00003 -0.00537
Mn3 -0.00021 -0.00051 -0.00214
Fe1 -0.04462 -0.01624 -0.00078
Fe2 -0.01546 -0.00873 0.00082
Zr1 0.00433 0.02165 0.00274
Zr2 0.00103 0.00051 0.00244
Sn1 0.00200 0.00131 -0.00638
Sn2 -0.00198 0.00006 -0.00188
Sn3 -0.00128 0.00073 0.00010

F7 moved by 0.00221 0.00243 0.01464
F1 -0.00116 0.00073 0.00383
F2 -0.00092 -0.00131 -0.00122
F3 0.00924 0.00163 0.00998
F4 0.00039 -0.00007 0.00069
F5 0.00025 0.00073 -0.00234
F6 -0.00080 0.00136 -0.00134
F7 -0.04405 -0.00585 -0.03732
F8 -0.00172 -0.00196 0.00476
F9 -0.00024 -0.00010 -0.00028
F10 -0.00521 0.00003 -0.00076
F11 0.00037 0.00019 0.00128
F12 -0.00105 0.00000 0.00212
F13 0.00037 -0.00046 -0.00047
F14 0.00164 -0.00398 -0.00229
F15 0.00166 -0.00047 -0.00090
F16 -0.00052 0.00227 -0.00095
F17 -0.00057 -0.00176 -0.00102
F18 -0.00013 0.00067 -0.00055
F19 -0.00090 0.00068 0.00241
F20 0.00431 0.00732 -0.00193
F21 0.00006 0.00054 -0.00057
F22 -0.00079 -0.00222 0.00269
F23 0.00060 0.00143 0.00417
F24 0.00130 0.00077 -0.00292
F25 0.00192 0.00463 -0.00296
F26 0.00011 -0.00157 -0.00109
F27 -0.00050 0.00133 0.00360
F28 0.00052 0.00104 -0.00059
F29 0.00939 -0.00139 0.01354
F30 0.00110 -0.00266 0.00176
F31 -0.00221 -0.00020 -0.00347
F32 0.00716 0.00042 -0.00065
F33 0.00070 -0.00260 0.00509
F34 -0.00004 0.00136 0.00119
F35 0.00029 0.00240 -0.00100
F36 -0.00174 -0.00329 -0.00179
F37 -0.00069 -0.00026 -0.00072
F38 -0.00798 -0.00081 0.00613
F39 0.00044 -0.00085 -0.00008
F40 -0.00088 -0.00046 -0.00045
F41 0.00126 0.00061 0.00217
F42 0.00058 -0.00044 0.00090
F43 0.00024 0.00044 -0.00100
F44 0.00097 0.00020 0.00147
Ti1 -0.00135 0.00122 -0.01103
Ti2 -0.00098 0.00016 -0.00402
Mn1 -0.00146 -0.00150 -0.00777
Mn2 0.00133 0.00065 -0.00402
Mn3 -0.00001 0.00035 -0.00365
Fe1 0.01257 0.00250 0.01469
Fe2 0.01270 0.00023 0.01439
Zr1 0.00085 -0.00478 0.00623
Zr2 0.00144 0.00160 0.00133
Sn1 0.00247 0.00194 -0.00716
Sn2 0.00120 0.00115 0.00325
Sn3 -0.00151 -0.00157 -0.00130

F7 moved by -0.00221 -0.00243 -0.01464
F1 -0.00101 0.00024 -0.00034
F2 -0.00091 -0.00104 -0.00294
F3 -0.00941 -0.00005 -0.01088
F4 0.00090 0.00014 -0.00253
F5 0.00047 -0.00010 -0.00012
F6 -0.00080 -0.00129 -0.00286
F7 0.04365 0.00613 0.03740
F8 -0.00175 -0.00005 0.00387
F9 -0.00040 -0.00103 0.00018
F10 0.00432 0.00056 -0.00179
F11 0.00019 0.00008 0.00086
F12 -0.00109 0.00021 0.00008
F13 0.00045 -0.00066 -0.00565
F14 -0.00160 0.00574 0.00242
F15 0.00141 -0.00053 -0.00138
F16 0.00067 -0.00291 0.00146
F17 -0.00053 -0.00068 -0.00153
F18 -0.00004 0.00060 0.00125
F19 -0.00118 -0.00156 0.00151
F20 -0.00432 -0.00552 0.00163
F21 -0.00040 -0.00001 0.00047
F22 0.00039 -0.00211 0.00137
F23 0.00052 0.00133 0.00227
F24 0.00122 0.00080 -0.00570
F25 -0.00202 -0.00542 0.00321
F26 -0.00254 -0.00129 -0.00302
F27 -0.00028 0.00213 0.00310
F28 0.00081 -0.00054 -0.00130
F29 -0.00938 0.00134 -0.01441
F30 0.00092 -0.00051 0.00105
F31 0.00174 -0.00018 0.00363
F32 -0.00706 0.00015 0.00072
F33 0.00060 -0.00281 0.00458
F34 0.00007 0.00140 -0.00051
F35 0.00009 0.00208 -0.00302
F36 0.00189 0.00352 0.00067
F37 -0.00034 -0.00029 -0.00110
F38 0.00750 0.00031 -0.00690
F39 0.00020 0.00153 -0.00109
F40 -0.00080 0.00022 0.00098
F41 0.00146 -0.00099 0.00128
F42 0.00056 0.00014 0.00120
F43 -0.00053 -0.00051 0.00044
F44 0.00039 0.00002 0.00028
Ti1 0.00130 -0.00009 0.00798
Ti2 -0.00103 0.00148 0.00067
Mn1 -0.00038 0.00054 0.00795
Mn2 -0.00044 0.00067 0.00210
Mn3 -0.00002 -0.00035 -0.00093
Fe1 -0.01212 -0.00410 -0.01277
Fe2 -0.01207 -0.00127 -0.01147
Zr1 0.00020 0.00485 -0.00474
Zr2 0.00116 0.00047 0.00337
Sn1 0.00110 0.00178 0.00223
Sn2 -0.00050 -0.00188 -0.00441
Sn3 -0.00125 -0.00068 0.00120

F8 moved by 0.01500 0.00001 0.00001
F1 -0.00047 0.00045 0.00166
F2 -0.00037 -0.00103 -0.00535
F3 -0.00027 0.00079 -0.00044
F4 0.00065 -0.00002 -0.00089
F5 -0.00117 -0.00090 -0.00341
F6 -0.00083 0.00041 -0.00204
F7 -0.00013 0.00005 -0.00008
F8 -0.07157 -0.01889 0.00396
F9 -0.00030 -0.00048 0.00027
F10 -0.00038 0.00024 -0.00109
F11 0.01133 0.01782 0.00130
F12 -0.00032 0.00011 0.00164
F13 0.00029 -0.00060 -0.00303
F14 0.00005 0.00085 -0.00003
F15 0.00242 -0.00048 -0.00106
F16 -0.00006 -0.00026 0.00037
F17 -0.00048 -0.00145 -0.00112
F18 0.00042 0.00039 -0.00031
F19 -0.00096 -0.00153 0.00174
F20 0.00006 0.00058 -0.00018
F21 -0.00002 0.00024 -0.00022
F22 0.00938 0.00209 0.00214
F23 -0.00217 0.00153 0.00259
F24 0.00192 0.00089 -0.00195
F25 -0.00029 -0.00016 0.00016
F26 -0.00126 -0.00145 -0.00203
F27 0.03181 -0.01377 -0.00067
F28 0.00068 -0.00031 -0.00100
F29 0.00087 0.00002 -0.00010
F30 0.00420 -0.00132 0.00145
F31 -0.00013 -0.00012 0.00009
F32 -0.00002 0.00013 0.00033
F33 0.00105 -0.00462 0.00505
F34 -0.00163 -0.00088 0.00215
F35 0.00022 0.00207 -0.00189
F36 -0.00002 0.00005 -0.00053
F37 -0.00133 -0.00021 -0.00078
F38 -0.00323 0.00131 -0.00137
F39 0.00025 0.00082 -0.00055
F40 0.00047 0.00038 0.00014
F41 0.00192 -0.00022 0.00167
F42 0.00064 -0.00006 0.00010
F43 -0.00032 0.00005 -0.00022
F44 0.01023 -0.00803 0.00126
Ti1 0.00020 0.00024 -0.00174
Ti2 -0.00133 0.00045 -0.00405
Mn1 -0.01263 0.00038 0.00101
Mn2 0.00033 0.00122 -0.00128
Mn3 0.00013 -0.00011 -0.00047
Fe1 0.00118 -0.00054 0.00103
Fe2 -0.00059 -0.00033 0.00094
Zr1 0.00133 0.00002 0.00128
Zr2 -0.01169 0.00335 0.00113
Sn1 0.01548 0.04195 0.00180
Sn2 -0.00040 -0.00069 -0.00009
Sn3 0.01686 -0.02039 0.00273

F8 moved by -0.01500 -0.00001 -0.00001
F1 -0.00170 0.00052 0.00184
F2 -0.00146 -0.00132 0.00117
F3 -0.00019 0.00075 -0.00062
F4 0.00064 0.00009 -0.00099
F5 0.00190 0.00149 0.00090
F6 -0.00077 -0.00035 -0.00216
F7 -0.00021 0.00001 -0.00009
F8 0.06777 0.01479 0.00438
F9 -0.00034 -0.00065 -0.00036
F10 -0.00044 0.00034 -0.00140
F11 -0.01068 -0.01714 0.00084
F12 -0.00183 0.00011 0.00053
F13 0.00052 -0.00052 -0.00311
F14 0.00004 0.00084 0.00019
F15 0.00065 -0.00053 -0.00121
F16 0.00020 -0.00035 0.00012
F17 -0.00062 -0.00098 -0.00143
F18 -0.00059 0.00089 0.00100
F19 -0.00112 0.00062 0.00218
F20 -0.00003 0.00121 -0.00016
F21 -0.00031 0.00031 0.00012
F22 -0.00995 -0.00655 0.00190
F23 0.00328 0.00127 0.00386
F24 0.00059 0.00067 -0.00668
F25 0.00022 -0.00053 0.00011
F26 -0.00118 -0.00141 -0.00208
F27 -0.03378 0.01781 0.00759
F28 0.00066 0.00080 -0.00089
F29 -0.00054 -0.00015 -0.00046
F30 -0.00210 -0.00188 0.00135
F31 -0.00040 -0.00011 0.00010
F32 0.00010 0.00044 -0.00028
F33 0.00028 -0.00077 0.00460
F34 0.00168 0.00360 -0.00146
F35 0.00015 0.00241 -0.00212
F36 0.00017 0.00019 -0.00057
F37 0.00030 -0.00034 -0.00104
F38 0.00256 -0.00177 0.00064
F39 0.00039 -0.00012 -0.00061
F40 -0.00215 -0.00061 0.00038
F41 0.00080 -0.00010 0.00177
F42 0.00051 -0.00024 0.00202
F43 0.00002 -0.00011 -0.00034
F44 -0.00873 0.00804 0.00052
Ti1 -0.00022 0.00087 -0.00126
Ti2 -0.00070 0.00120 0.00068
Mn1 0.01075 -0.00130 -0.00089
Mn2 0.00054 0.00011 -0.00066
Mn3 -0.00015 0.00010 -0.00413
Fe1 -0.00009 -0.00093 0.00116
Fe2 0.00060 -0.00066 0.00168
Zr1 -0.00027 0.00004 0.00022
Zr2 0.01436 -0.00136 0.00363
Sn1 -0.01099 -0.03716 -0.00659
Sn2 0.00113 -0.00007 -0.00106
Sn3 -0.01928 0.01849 -0.00280

F8 moved by 0.00641 0.01356 0.00001
F1 -0.00105 0.00066 0.00232
F2 -0.00085 -0.00292 -0.00323
F3 -0.00009 0.00087 -0.00221
F4 0.00099 0.00053 -0.00118
F5 -0.00115 0.00862 0.01637
F6 -0.00021 -0.00015 -0.00160
F7 0.00190 -0.00001 -0.00127
F8 -0.04533 -0.28200 -0.00579
F9 -0.00055 -0.00106 0.00125
F10 -0.00046 0.00045 -0.00159
F11 0.03706 0.03172 0.00251
F12 -0.00059 0.00031 -0.00086
F13 0.00144 0.00087 -0.00383
F14 0.00001 0.00375 -0.00056
F15 0.00158 -0.00079 -0.00107
F16 0.00132 0.00051 0.00137
F17 -0.00090 -0.00158 -0.00156
F18 -0.00042 0.00248 0.00154
F19 -0.00098 0.00854 0.00220
F20 -0.00017 0.00358 0.00032
F21 -0.00122 0.00035 0.00075
F22 0.01904 0.00174 0.00188
F23 0.00138 0.01101 0.01816
F24 0.00156 -0.00085 -0.00360
F25 -0.00023 -0.00449 0.00027
F26 -0.00071 -0.00066 -0.00172
F27 -0.01102 -0.00248 0.00470
F28 0.00023 -0.00026 -0.00048
F29 0.00018 -0.00034 -0.00168
F30 0.00125 -0.00620 0.00086
F31 -0.00014 -0.00165 0.00042
F32 -0.00178 -0.00006 -0.00084
F33 -0.00322 0.00050 0.00510
F34 -0.00327 0.01015 -0.01286
F35 -0.00097 0.00379 -0.00185
F36 0.00058 0.00114 0.00010
F37 -0.00047 -0.00107 -0.00077
F38 0.00173 0.01090 -0.02794
F39 0.00068 0.00132 -0.00093
F40 -0.00001 -0.00051 0.00255
F41 0.00272 0.01235 0.00053
F42 0.00059 -0.00005 0.00103
F43 0.00005 -0.00046 0.00021
F44 -0.01506 0.00503 0.00009
Ti1 -0.00297 -0.00324 -0.00025
Ti2 -0.00128 0.00443 -0.00288
Mn1 -0.00169 -0.00060 0.00043
Mn2 0.00189 -0.00123 -0.00118
Mn3 0.00020 0.00191 -0.00196
Fe1 0.00142 0.00193 0.01257
Fe2 -0.00032 -0.00090 0.00257
Zr1 -0.00060 -0.00075 -0.00891
Zr2 -0.00604 -0.00402 0.00281
Sn1 0.02754 0.17319 0.01862
Sn2 -0.00037 -0.00213 -0.00373
Sn3 -0.00126 0.01783 -0.00520

F8 moved by -0.00641 -0.01356 -0.00001
F1 -0.00113 0.00032 0.00118
F2 -0.00099 0.00057 -0.00084
F3 -0.00037 0.00068 0.00116
F4 0.00030 -0.00046 -0.00070
F5 0.00182 -0.00792 -0.01853
F6 -0.00140 0.00022 -0.00261
F7 -0.00226 0.00007 0.00111
F8 0.04417 0.29276 0.01630
F9 -0.00010 -0.00006 -0.00132
F10 -0.00036 0.00014 -0.00091
F11 -0.03511 -0.03009 -0.00034
F12 -0.00154 -0.00011 0.00305
F13 -0.00063 -0.00199 -0.00232
F14 0.00009 -0.00208 0.00073
F15 0.00149 -0.00022 -0.00120
F16 -0.00117 -0.00113 -0.00086
F17 -0.00021 -0.00087 -0.00098
F18 0.00025 -0.00123 -0.00087
F19 -0.00112 -0.00940 0.00171
F20 0.00019 -0.00178 -0.00065
F21 0.00087 0.00018 -0.00085
F22 -0.01990 -0.00616 0.00216
F23 -0.00023 -0.00832 -0.01216
F24 0.00097 0.00242 -0.00496
F25 0.00017 0.00381 -0.00002
F26 -0.00173 -0.00220 -0.00240
F27 0.01063 0.00566 0.00197
F28 0.00110 0.00078 -0.00141
F29 0.00015 0.00022 0.00112
F30 0.00073 0.00307 0.00195
F31 -0.00039 0.00143 -0.00024
F32 0.00189 0.00064 0.00088
F33 0.00453 -0.00593 0.00457
F34 0.00323 -0.00738 0.01326
F35 0.00135 0.00069 -0.00217
F36 -0.00043 -0.00089 -0.00120
F37 -0.00057 0.00052 -0.00104
F38 -0.00244 -0.01158 0.02793
F39 -0.00004 -0.00065 -0.00024
F40 -0.00168 0.00025 -0.00205
F41 0.00002 -0.01264 0.00291
F42 0.00056 -0.00026 0.00113
F43 -0.00034 0.00039 -0.00077
F44 0.01661 -0.00477 0.00169
Ti1 0.00296 0.00437 -0.00272
Ti2 -0.00073 -0.00278 -0.00055
Mn1 -0.00001 -0.00048 -0.00031
Mn2 -0.00103 0.00256 -0.00075
Mn3 -0.00023 -0.00192 -0.00270
Fe1 -0.00035 -0.00345 -0.01048
Fe2 0.00034 -0.00011 0.00006
Zr1 0.00164 0.00082 0.01035
Zr2 0.00839 0.00627 0.00189
Sn1 -0.02598 -0.18776 -0.02543
Sn2 0.00109 0.00141 0.00259
Sn3 -0.00307 -0.01559 0.00488

F8 moved by 0.00221 0.00243 0.01464
F1 -0.00106 0.00049 0.00091
F2 -0.00274 -0.00165 0.00223
F3 -0.00027 0.00062 0.00178
F4 0.00064 0.00005 -0.00055
F5 -0.00144 0.00877 0.00649
F6 -0.00047 0.00041 -0.00148
F7 -0.00072 -0.00003 0.00030
F8 -0.01508 -0.06516 -0.03369
F9 -0.00054 -0.00068 0.00282
F10 -0.00045 0.00031 0.00055
F11 0.00804 0.00794 -0.00293
F12 -0.00092 0.00009 -0.00082
F13 0.00059 -0.00028 -0.00265
F14 0.00012 0.00046 0.00063
F15 0.00162 -0.00055 -0.00073
F16 0.00056 -0.00017 0.00084
F17 -0.00047 -0.00181 -0.00087
F18 -0.00015 0.00082 -0.00009
F19 -0.00106 0.00119 0.00141
F20 0.00000 0.00186 0.00032
F21 -0.00083 0.00036 0.00062
F22 0.00547 -0.00083 0.00055
F23 0.00133 0.01125 0.00987
F24 0.00259 0.00035 -0.00154
F25 -0.00010 -0.00073 0.00163
F26 -0.00089 -0.00110 -0.00152
F27 -0.00560 0.00234 -0.00079
F28 0.00039 0.00095 -0.00036
F29 0.00018 -0.00032 -0.00176
F30 0.00113 -0.00278 0.00078
F31 -0.00027 -0.00027 0.00051
F32 0.00068 0.00006 0.00057
F33 0.00056 -0.00204 0.00396
F34 0.00091 -0.00518 0.00101
F35 -0.00012 0.00255 -0.00151
F36 0.00049 0.00077 0.00060
F37 -0.00027 -0.00046 -0.00027
F38 -0.00239 -0.00977 0.00253
F39 0.00030 -0.00010 -0.00026
F40 -0.00006 0.00026 0.00029
F41 0.00192 0.00317 0.00020
F42 0.00055 -0.00032 0.00394
F43 0.00028 0.00001 0.00038
F44 -0.00041 -0.00049 -0.00135
Ti1 -0.00078 -0.00005 -0.00434
Ti2 -0.00244 0.00158 -0.00688
Mn1 -0.00296 -0.00025 0.00295
Mn2 0.00078 -0.00002 -0.00330
Mn3 0.00049 0.00054 -0.00666
Fe1 0.00062 0.00087 -0.00330
Fe2 -0.00027 -0.00062 0.00018
Zr1 -0.00014 -0.00188 -0.00699
Zr2 -0.00065 -0.00071 0.00663
Sn1 0.01086 0.05641 0.01807
Sn2 -0.00015 -0.00055 -0.00342
Sn3 0.00258 -0.00564 0.01449

F8 moved by -0.00221 -0.00243 -0.01464
F1 -0.00111 0.00048 0.00260
F2 0.00097 -0.00069 -0.00647
F3 -0.00019 0.00093 -0.00284
F4 0.00065 0.00002 -0.00132
F5 0.00209 -0.00790 -0.00880
F6 -0.00114 -0.00036 -0.00272
F7 0.00037 0.00008 -0.00046
F8 0.01118 0.06377 0.04159
F9 -0.00010 -0.00044 -0.00289
F10 -0.00038 0.00028 -0.00305
F11 -0.00748 -0.00770 0.00497
F12 -0.00122 0.00012 0.00302
F13 0.00022 -0.00085 -0.00347
F14 -0.00003 0.00122 -0.00047
F15 0.00145 -0.00045 -0.00154
F16 -0.00040 -0.00044 -0.00035
F17 -0.00063 -0.00062 -0.00168
F18 -0.00002 0.00045 0.00075
F19 -0.00103 -0.00207 0.00250
F20 0.00002 -0.00005 -0.00066
F21 0.00048 0.00018 -0.00072
F22 -0.00588 -0.00350 0.00351
F23 -0.00023 -0.00875 -0.00360
F24 -0.00010 0.00122 -0.00710
F25 0.00004 0.00003 -0.00135
F26 -0.00156 -0.00176 -0.00259
F27 0.00501 0.00101 0.00743
F28 0.00095 -0.00046 -0.00153
F29 0.00015 0.00020 0.00117
F30 0.00089 -0.00040 0.00203
F31 -0.00026 0.00004 -0.00032
F32 -0.00058 0.00051 -0.00052
F33 0.00075 -0.00337 0.00570
F34 -0.00089 0.00803 -0.00038
F35 0.00050 0.00193 -0.00249
F36 -0.00034 -0.00052 -0.00171
F37 -0.00077 -0.00009 -0.00155
F38 0.00166 0.00909 -0.00319
F39 0.00034 0.00079 -0.00091
F40 -0.00161 -0.00049 0.00020
F41 0.00080 -0.00354 0.00325
F42 0.00059 0.00002 -0.00182
F43 -0.00057 -0.00007 -0.00094
F44 0.00176 0.00074 0.00311
Ti1 0.00077 0.00118 0.00133
Ti2 0.00043 0.00006 0.00351
Mn1 0.00113 -0.00071 -0.00282
Mn2 0.00008 0.00135 0.00135
Mn3 -0.00052 -0.00054 0.00206
Fe1 0.00046 -0.00232 0.00546
Fe2 0.00027 -0.00038 0.00246
Zr1 0.00119 0.00192 0.00843
Zr2 0.00322 0.00280 -0.00189
Sn1 -0.00714 -0.05262 -0.02214
Sn2 0.00087 -0.00021 0.00230
Sn3 -0.00511 0.00286 -0.01442

F9 moved by 0.01500 0.00001 0.00001
F1 -0.00108 0.00053 0.00124
F2 0.00031 -0.00119 -0.00230
F3 -0.00056 0.00066 0.00031
F4 0.00053 0.00039 -0.00086
F5 -0.00064 -0.00041 -0.00570
F6 -0.00457 0.00020 -0.00115
F7 0.00005 0.00061 -0.00014
F8 -0.00172 -0.00127 0.00413
F9 -0.07708 -0.03059 0.01626
F10 -0.00061 0.00053 -0.00035
F11 0.00068 0.00011 0.00081
F12 -0.00106 -0.00008 0.00029
F13 0.00046 -0.00052 -0.00327
F14 0.00079 0.00023 0.00021
F15 0.01232 -0.00380 -0.02000
F16 0.00098 -0.00005 -0.00049
F17 -0.00270 -0.00279 -0.00188
F18 0.00062 0.00035 0.00122
F19 -0.00106 -0.00003 0.00177
F20 -0.00165 0.00419 -0.00038
F21 0.00807 -0.00324 0.01471
F22 -0.00031 -0.00214 0.00191
F23 0.00056 0.00131 0.00312
F24 0.00368 0.00091 -0.00490
F25 -0.00249 -0.00258 -0.00031
F26 -0.00109 -0.00157 -0.00198
F27 -0.00080 0.00165 0.00318
F28 0.00167 0.00067 -0.00094
F29 0.00018 0.00002 -0.00084
F30 0.00101 -0.00153 0.00123
F31 0.00090 0.00041 0.00041
F32 -0.00005 0.00015 0.00004
F33 0.00037 -0.00264 0.00469
F34 -0.00003 0.00141 0.00020
F35 0.00019 0.00217 -0.00212
F36 0.00945 0.02011 -0.00867
F37 0.01125 0.00326 0.01335
F38 -0.00032 -0.00034 -0.00060
F39 0.00088 0.00027 -0.00051
F40 -0.00018 -0.00011 -0.00050
F41 0.00141 -0.00027 0.00167
F42 0.00264 -0.00024 0.00216
F43 0.00958 -0.00008 -0.00588
F44 0.00079 0.00011 0.00079
Ti1 0.00028 -0.00028 -0.00176
Ti2 0.01823 0.00373 0.01712
Mn1 -0.00085 -0.00081 0.00123
Mn2 0.00036 0.00082 -0.00157
Mn3 -0.00965 0.00026 -0.00207
Fe1 0.00071 0.00002 0.00039
Fe2 -0.00021 -0.00273 0.00090
Zr1 0.02790 0.01381 -0.02638
Zr2 0.00096 0.00094 0.00353
Sn1 0.00181 0.00209 -0.00190
Sn2 -0.00985 -0.00137 -0.00128
Sn3 -0.00108 -0.00124 0.00186

F9 moved by -0.01500 -0.00001 -0.00001
F1 -0.00110 0.00044 0.00227
F2 -0.00214 -0.00115 -0.00183
F3 0.00010 0.00088 -0.00137
F4 0.00076 -0.00032 -0.00101
F5 0.00137 0.00103 0.00322
F6 0.00294 -0.00002 -0.00314
F7 -0.00040 -0.00056 -0.00003
F8 -0.00175 -0.00075 0.00449
F9 0.07696 0.02882 -0.01559
F10 -0.00022 0.00005 -0.00214
F11 -0.00012 0.00016 0.00132
F12 -0.00108 0.00030 0.00190
F13 0.00035 -0.00059 -0.00286
F14 -0.00071 0.00147 -0.00006
F15 -0.00946 0.00289 0.01826
F16 -0.00091 -0.00056 0.00099
F17 0.00160 0.00028 -0.00070
F18 -0.00079 0.00092 -0.00057
F19 -0.00102 -0.00084 0.00214
F20 0.00168 -0.00240 0.00005
F21 -0.00853 0.00389 -0.01517
F22 -0.00011 -0.00218 0.00213
F23 0.00055 0.00144 0.00331
F24 -0.00117 0.00069 -0.00391
F25 0.00241 0.00195 0.00065
F26 -0.00136 -0.00129 -0.00213
F27 0.00002 0.00180 0.00351
F28 -0.00034 -0.00020 -0.00095
F29 0.00015 -0.00014 0.00026
F30 0.00101 -0.00166 0.00158
F31 -0.00143 -0.00066 -0.00023
F32 0.00014 0.00042 0.00001
F33 0.00094 -0.00276 0.00497
F34 0.00005 0.00134 0.00047
F35 0.00019 0.00230 -0.00188
F36 -0.00922 -0.01939 0.00742
F37 -0.01187 -0.00370 -0.01469
F38 -0.00037 -0.00018 -0.00008
F39 -0.00025 0.00046 -0.00066
F40 -0.00151 -0.00013 0.00098
F41 0.00131 -0.00010 0.00178
F42 -0.00152 -0.00006 -0.00003
F43 -0.00965 0.00003 0.00511
F44 0.00058 0.00011 0.00096
Ti1 -0.00030 0.00134 -0.00127
Ti2 -0.02065 -0.00234 -0.02111
Mn1 -0.00100 -0.00016 -0.00110
Mn2 0.00052 0.00055 -0.00039
Mn3 0.00965 -0.00027 -0.00255
Fe1 0.00038 -0.00151 0.00178
Fe2 0.00022 0.00176 0.00174
Zr1 -0.02726 -0.01374 0.02767
Zr2 0.00164 0.00114 0.00123
Sn1 0.00177 0.00163 -0.00302
Sn2 0.01060 0.00057 0.00021
Sn3 -0.00167 -0.00100 -0.00193

F9 moved by 0.00641 0.01356 0.00001
F1 -0.00103 0.00044 0.00112
F2 -0.00041 -0.00119 -0.00232
F3 -0.00059 0.00350 0.00055
F4 0.00241 0.00110 -0.00087
F5 -0.00095 -0.00057 -0.00698
F6 -0.00386 0.01199 -0.01752
F7 0.00123 0.00132 -0.00005
F8 -0.00165 -0.00166 0.00420
F9 -0.06060 -0.08458 0.02361
F10 -0.00064 0.00129 -0.00064
F11 0.00066 0.00012 0.00074
F12 -0.00124 0.00013 0.00058
F13 0.00050 0.00039 -0.00453
F14 0.00061 0.00231 0.00028
F15 0.00404 -0.00550 -0.00731
F16 0.00368 -0.00005 -0.00085
F17 -0.00050 0.00233 0.00464
F18 0.00014 0.00059 0.00016
F19 -0.00101 0.00015 0.00169
F20 -0.00101 0.00444 -0.00133
F21 -0.00238 -0.00367 0.00211
F22 -0.00013 -0.00223 0.00194
F23 0.00042 0.00125 0.00273
F24 0.00263 0.00276 -0.00041
F25 -0.00231 0.00178 0.00974
F26 -0.00299 -0.00078 -0.00206
F27 -0.00079 0.00159 0.00326
F28 0.00120 0.00011 -0.00114
F29 0.00017 0.00011 -0.00081
F30 0.00095 -0.00174 0.00129
F31 0.00042 -0.00009 0.00060
F32 -0.00119 0.00069 0.00024
F33 0.00040 -0.00258 0.00462
F34 0.00021 0.00153 0.00019
F35 0.00019 0.00258 -0.00198
F36 0.02342 0.02675 -0.01488
F37 0.00594 -0.00184 0.00580
F38 -0.00032 0.00006 0.00027
F39 0.00059 0.00234 -0.00040
F40 -0.00055 -0.00043 -0.00005
F41 0.00133 0.00021 0.00154
F42 0.00159 -0.00061 0.00218
F43 0.00283 -0.00294 -0.00057
F44 0.00060 0.00015 0.00079
Ti1 0.00021 -0.00929 0.00044
Ti2 0.00897 0.02165 0.03306
Mn1 -0.00082 -0.00065 0.00130
Mn2 0.00042 -0.00259 -0.00167
Mn3 -0.00419 0.00086 -0.00222
Fe1 0.00069 -0.00638 -0.00228
Fe2 -0.00001 -0.00466 0.00127
Zr1 0.02493 0.03621 -0.04211
Zr2 0.00153 0.00098 0.00362
Sn1 0.00185 0.00207 -0.00200
Sn2 -0.00398 0.00145 -0.00183
Sn3 -0.00161 -0.00118 0.00225

F9 moved by -0.00641 -0.01356 -0.00001
F1 -0.00115 0.00054 0.00239
F2 -0.00141 -0.00116 -0.00183
F3 0.00015 -0.00203 -0.00161
F4 -0.00113 -0.00104 -0.00100
F5 0.00166 0.00120 0.00447
F6 0.00238 -0.01205 0.01364
F7 -0.00159 -0.00126 -0.00012
F8 -0.00182 -0.00036 0.00442
F9 0.05879 0.08318 -0.02194
F10 -0.00019 -0.00070 -0.00186
F11 -0.00010 0.00016 0.00139
F12 -0.00090 0.00008 0.00161
F13 0.00031 -0.00151 -0.00158
F14 -0.00052 -0.00065 -0.00012
F15 -0.00085 0.00456 0.00496
F16 -0.00356 -0.00056 0.00136
F17 -0.00061 -0.00464 -0.00702
F18 -0.00030 0.00067 0.00052
F19 -0.00107 -0.00101 0.00222
F20 0.00104 -0.00268 0.00098
F21 0.00217 0.00421 -0.00210
F22 -0.00028 -0.00210 0.00211
F23 0.00070 0.00151 0.00371
F24 -0.00010 -0.00113 -0.00837
F25 0.00229 -0.00247 -0.00958
F26 0.00056 -0.00208 -0.00205
F27 0.00001 0.00187 0.00343
F28 0.00013 0.00042 -0.00075
F29 0.00016 -0.00023 0.00023
F30 0.00106 -0.00144 0.00152
F31 -0.00096 -0.00012 -0.00042
F32 0.00129 -0.00012 -0.00020
F33 0.00090 -0.00283 0.00504
F34 -0.00018 0.00122 0.00047
F35 0.00018 0.00191 -0.00202
F36 -0.02229 -0.02542 0.01324
F37 -0.00694 0.00120 -0.00756
F38 -0.00037 -0.00058 -0.00096
F39 0.00005 -0.00169 -0.00076
F40 -0.00114 0.00019 0.00056
F41 0.00138 -0.00059 0.00192
F42 -0.00046 0.00031 -0.00005
F43 -0.00318 0.00287 0.00005
F44 0.00078 0.00008 0.00097
Ti1 -0.00026 0.01048 -0.00350
Ti2 -0.01134 -0.02071 -0.03634
Mn1 -0.00102 -0.00033 -0.00117
Mn2 0.00047 0.00391 -0.00029
Mn3 0.00418 -0.00087 -0.00241
Fe1 0.00037 0.00493 0.00449
Fe2 0.00004 0.00366 0.00138
Zr1 -0.02369 -0.03626 0.04194
Zr2 0.00107 0.00110 0.00112
Sn1 0.00172 0.00165 -0.00290
Sn2 0.00470 -0.00220 0.00071
Sn3 -0.00114 -0.00107 -0.00232

F9 moved by 0.00221 0.00243 0.01464
F1 -0.00156 0.00024 0.00573
F2 -0.00108 -0.00113 -0.00166
F3 -0.00001 0.00175 -0.01201
F4 0.00084 -0.00045 -0.00289
F5 0.00336 0.00202 0.01562
F6 0.00115 -0.03177 0.01167
F7 0.00054 0.00001 -0.00031
F8 -0.00141 0.00009 0.00689
F9 -0.00204 -0.00254 -0.22037
F10 0.00004 0.00022 -0.00996
F11 -0.00010 0.00023 0.00351
F12 -0.00182 0.00113 0.00782
F13 0.00029 -0.00211 -0.00171
F14 -0.00021 -0.00103 -0.00113
F15 -0.02933 0.00281 0.01215
F16 -0.01350 -0.00259 0.00419
F17 0.00010 0.02131 -0.00032
F18 0.00039 0.00065 0.00735
F19 -0.00103 -0.00229 0.00358
F20 0.00266 -0.01280 0.00110
F21 0.02802 -0.00470 0.01717
F22 -0.00073 -0.00307 0.00422
F23 0.00167 0.00036 0.00650
F24 0.00307 -0.00548 0.03494
F25 -0.00172 0.02159 0.01579
F26 -0.00205 -0.00164 -0.00332
F27 0.00021 0.00273 0.00662
F28 0.00074 -0.00547 -0.00289
F29 0.00018 0.00001 0.00603
F30 0.00074 -0.00138 0.00300
F31 -0.00002 0.00285 -0.00034
F32 -0.00097 0.00063 -0.00023
F33 0.00056 -0.00268 0.00701
F34 0.00089 0.00280 0.00413
F35 0.00032 0.00321 -0.00146
F36 -0.00981 -0.01259 -0.01647
F37 0.03053 0.00295 0.00610
F38 -0.00038 0.00035 0.00493
F39 0.00015 0.00242 -0.00227
F40 -0.00189 0.00057 0.00596
F41 0.00143 -0.00129 0.00380
F42 0.00046 0.00017 -0.01209
F43 -0.01461 0.00294 -0.00027
F44 0.00014 -0.00007 0.00216
Ti1 0.00009 0.01350 0.00857
Ti2 0.00409 0.02415 0.04979
Mn1 0.00064 0.00130 -0.01099
Mn2 0.00033 -0.00472 0.00639
Mn3 0.00052 0.00018 0.00981
Fe1 0.00203 -0.01064 0.00575
Fe2 -0.00011 0.00398 0.00399
Zr1 -0.00174 -0.00555 0.05490
Zr2 0.00246 -0.00096 -0.01598
Sn1 0.00005 0.00383 -0.01487
Sn2 0.00011 -0.00107 0.00195
Sn3 -0.00269 -0.00297 -0.01757

F9 moved by -0.00221 -0.00243 -0.01464
F1 -0.00062 0.00073 -0.00220
F2 -0.00074 -0.00122 -0.00251
F3 -0.00046 -0.00012 0.01090
F4 0.00046 0.00054 0.00097
F5 -0.00264 -0.00141 -0.01804
F6 -0.00274 0.03117 -0.01571
F7 -0.00089 0.00004 0.00018
F8 -0.00205 -0.00211 0.00175
F9 -0.00102 -0.00278 0.21609
F10 -0.00086 0.00036 0.00740
F11 0.00067 0.00004 -0.00137
F12 -0.00033 -0.00090 -0.00559
F13 0.00052 0.00098 -0.00446
F14 0.00030 0.00273 0.00133
F15 0.03156 -0.00377 -0.01430
F16 0.01388 0.00200 -0.00371
F17 -0.00124 -0.02321 -0.00228
F18 -0.00056 0.00062 -0.00664
F19 -0.00105 0.00142 0.00035
F20 -0.00268 0.01469 -0.00139
F21 -0.02891 0.00546 -0.01760
F22 0.00031 -0.00128 -0.00015
F23 -0.00054 0.00237 -0.00006
F24 -0.00051 0.00686 -0.04243
F25 0.00172 -0.02276 -0.01596
F26 -0.00042 -0.00121 -0.00082
F27 -0.00099 0.00074 0.00011
F28 0.00061 0.00589 0.00096
F29 0.00014 -0.00013 -0.00653
F30 0.00127 -0.00181 -0.00018
F31 -0.00049 -0.00306 0.00056
F32 0.00106 -0.00005 0.00030
F33 0.00074 -0.00271 0.00266
F34 -0.00084 -0.00001 -0.00344
F35 0.00006 0.00129 -0.00256
F36 0.00967 0.01250 0.01585
F37 -0.03074 -0.00349 -0.00786
F38 -0.00030 -0.00087 -0.00555
F39 0.00049 -0.00168 0.00106
F40 0.00020 -0.00083 -0.00539
F41 0.00128 0.00091 -0.00034
F42 0.00072 -0.00048 0.01413
F43 0.01430 -0.00307 -0.00013
F44 0.00123 0.00029 -0.00039
Ti1 -0.00009 -0.01241 -0.01132
Ti2 -0.00513 -0.02006 -0.04357
Mn1 -0.00244 -0.00224 0.01102
Mn2 0.00053 0.00594 -0.00820
Mn3 -0.00060 -0.00015 -0.01415
Fe1 -0.00093 0.00913 -0.00379
Fe2 0.00009 -0.00501 -0.00145
Zr1 0.00488 0.00811 -0.06012
Zr2 0.00017 0.00301 0.02058
Sn1 0.00348 -0.00006 0.00985
Sn2 0.00058 0.00039 -0.00330
Sn3 -0.00010 0.00067 0.01739

F10 moved by 0.01500 0.00001 0.00001
F1 -0.00112 0.00041 0.00150
F2 -0.00091 -0.00114 -0.00216
F3 0.00195 0.00072 -0.00030
F4 0.01041 0.00030 0.00657
F5 0.00035 0.00030 -0.00148
F6 -0.00027 -0.00013 -0.00215
F7 0.00927 0.00034 -0.00653
F8 -0.00170 -0.00108 0.00428
F9 -0.00052 -0.00072 0.00048
F10 -0.04271 -0.00112 0.00314
F11 0.00030 0.00013 0.00100
F12 -0.00113 0.00012 0.00078
F13 0.00106 -0.00058 -0.00346
F14 0.00093 0.00121 0.00041
F15 0.00148 -0.00035 -0.00116
F16 0.00038 -0.00053 0.00021
F17 -0.00184 -0.00102 -0.00149
F18 -0.00005 0.00075 0.00036
F19 -0.00105 -0.00051 0.00192
F20 -0.00216 0.00072 0.00035
F21 -0.00011 0.00067 0.00017
F22 -0.00003 -0.00217 0.00194
F23 0.00049 0.00137 0.00301
F24 0.00126 0.00079 -0.00447
F25 0.00061 -0.00068 0.00020
F26 0.00759 -0.00189 -0.01033
F27 -0.00040 0.00175 0.00328
F28 -0.00158 0.00046 -0.00088
F29 -0.00001 -0.00017 -0.00160
F30 0.00098 -0.00148 0.00135
F31 -0.00165 0.00440 -0.00198
F32 0.00613 -0.00161 0.00998
F33 0.00067 -0.00276 0.00491
F34 0.00003 0.00136 0.00030
F35 -0.00559 0.00230 -0.00177
F36 0.00070 -0.00606 -0.00263
F37 -0.00054 -0.00040 -0.00085
F38 0.00028 -0.00021 -0.00034
F39 0.00108 0.00050 -0.00064
F40 -0.00103 -0.00003 -0.00020
F41 0.00135 -0.00015 0.00168
F42 0.00061 0.00005 0.00138
F43 -0.00012 -0.00081 -0.00003
F44 0.00053 0.00013 0.00093
Ti1 -0.01204 0.00076 -0.00078
Ti2 -0.00078 0.00046 -0.00171
Mn1 -0.00062 -0.00038 0.00082
Mn2 0.02159 0.00236 0.01505
Mn3 -0.00011 -0.00016 -0.00223
Fe1 -0.00938 -0.00100 -0.00041
Fe2 0.01311 0.00344 -0.01805
Zr1 0.00227 0.00174 0.00189
Zr2 0.00137 0.00088 0.00282
Sn1 0.00165 0.00181 -0.00230
Sn2 0.00048 -0.00209 -0.00098
Sn3 -0.00147 -0.00100 0.00018

F10 moved by -0.01500 -0.00001 -0.00001
F1 -0.00106 0.00056 0.00202
F2 -0.00092 -0.00121 -0.00199
F3 -0.00244 0.00083 -0.00077
F4 -0.00889 -0.00022 -0.00822
F5 0.00037 0.00033 -0.00100
F6 -0.00134 0.00023 -0.00205
F7 -0.00949 -0.00028 0.00617
F8 -0.00176 -0.00093 0.00434
F9 -0.00013 -0.00040 -0.00055
F10 0.04263 0.00197 -0.00541
F11 0.00026 0.00014 0.00113
F12 -0.00100 0.00010 0.00141
F13 -0.00025 -0.00054 -0.00264
F14 -0.00085 0.00045 -0.00026
F15 0.00159 -0.00065 -0.00111
F16 -0.00023 -0.00008 0.00028
F17 0.00073 -0.00136 -0.00108
F18 -0.00012 0.00051 0.00030
F19 -0.00104 -0.00035 0.00200
F20 0.00219 0.00113 -0.00065
F21 -0.00023 -0.00014 -0.00027
F22 -0.00039 -0.00216 0.00211
F23 0.00063 0.00138 0.00342
F24 0.00126 0.00078 -0.00413
F25 -0.00067 0.00000 0.00007
F26 -0.01020 -0.00096 0.00645
F27 -0.00038 0.00171 0.00341
F28 0.00291 -0.00006 -0.00104
F29 0.00034 0.00005 0.00106
F30 0.00104 -0.00171 0.00146
F31 0.00109 -0.00468 0.00219
F32 -0.00608 0.00224 -0.01016
F33 0.00064 -0.00263 0.00474
F34 0.00000 0.00140 0.00037
F35 0.00594 0.00217 -0.00223
F36 -0.00055 0.00622 0.00150
F37 -0.00048 -0.00016 -0.00097
F38 -0.00096 -0.00031 -0.00036
F39 -0.00044 0.00016 -0.00052
F40 -0.00065 -0.00021 0.00070
F41 0.00136 -0.00023 0.00177
F42 0.00053 -0.00036 0.00075
F43 -0.00017 0.00076 -0.00052
F44 0.00085 0.00010 0.00082
Ti1 0.01205 0.00035 -0.00229
Ti2 -0.00123 0.00114 -0.00169
Mn1 -0.00122 -0.00059 -0.00071
Mn2 -0.02108 -0.00112 -0.01806
Mn3 0.00008 0.00020 -0.00239
Fe1 0.01046 -0.00049 0.00262
Fe2 -0.01359 -0.00457 0.02144
Zr1 -0.00121 -0.00172 -0.00039
Zr2 0.00122 0.00119 0.00192
Sn1 0.00190 0.00192 -0.00260
Sn2 0.00024 0.00137 -0.00014
Sn3 -0.00128 -0.00126 -0.00025

F10 moved by 0.00641 0.01356 0.00001
F1 -0.00112 0.00037 0.00141
F2 -0.00094 -0.00084 -0.00169
F3 0.00070 0.00041 0.00002
F4 0.00499 -0.00123 0.00232
F5 0.00042 0.00061 -0.00041
F6 -0.00058 0.00076 -0.00212
F7 0.00474 -0.00139 -0.00293
F8 -0.00177 -0.00086 0.00429
F9 -0.00019 0.00026 -0.00007
F10 -0.01985 -0.04299 0.00709
F11 0.00006 0.00020 0.00101
F12 -0.00107 0.00007 0.00059
F13 0.00072 -0.00056 -0.00341
F14 0.00058 0.00082 0.00047
F15 0.00341 0.00013 -0.00119
F16 -0.00075 0.00002 0.00063
F17 -0.00192 0.00571 -0.00730
F18 0.00000 0.00091 0.00037
F19 -0.00104 -0.00076 0.00203
F20 -0.00158 0.00315 0.00637
F21 0.00187 0.00145 0.00038
F22 -0.00003 -0.00216 0.00191
F23 0.00045 0.00137 0.00316
F24 0.00122 0.00107 -0.00515
F25 0.00033 0.00051 0.00023
F26 0.00286 -0.00317 -0.00593
F27 -0.00021 0.00180 0.00323
F28 0.00026 0.00863 0.00842
F29 0.00007 -0.00038 -0.00211
F30 0.00103 -0.00151 0.00129
F31 0.00134 0.01198 -0.00819
F32 -0.00042 -0.00243 0.00211
F33 0.00078 -0.00279 0.00502
F34 -0.00001 0.00130 0.00012
F35 -0.00226 -0.00284 -0.00208
F36 -0.00301 0.00602 0.00204
F37 -0.00233 0.00023 -0.00094
F38 -0.00014 -0.00028 -0.00049
F39 0.00070 0.00034 -0.00072
F40 -0.00127 0.00044 -0.00106
F41 0.00133 -0.00024 0.00169
F42 0.00056 0.00068 0.00124
F43 -0.00194 0.00105 -0.00011
F44 0.00055 0.00008 0.00088
Ti1 -0.00566 0.00126 -0.00118
Ti2 -0.00077 -0.00477 0.00003
Mn1 -0.00085 0.00007 0.00107
Mn2 0.01102 0.02069 0.01563
Mn3 -0.00002 -0.00397 -0.00269
Fe1 -0.00328 0.00014 -0.00009
Fe2 0.00902 0.01282 -0.02303
Zr1 0.00086 -0.00692 -0.00286
Zr2 0.00120 0.00060 0.00339
Sn1 0.00183 0.00186 -0.00223
Sn2 0.00154 -0.00659 -0.00025
Sn3 -0.00146 -0.00111 -0.00023

F10 moved by -0.00641 -0.01356 -0.00001
F1 -0.00106 0.00060 0.00210
F2 -0.00088 -0.00150 -0.00245
F3 -0.00116 0.00114 -0.00108
F4 -0.00370 0.00127 -0.00418
F5 0.00030 0.00001 -0.00208
F6 -0.00103 -0.00072 -0.00208
F7 -0.00513 0.00142 0.00276
F8 -0.00170 -0.00116 0.00433
F9 -0.00045 -0.00139 -0.00001
F10 0.01933 0.04420 -0.00923
F11 0.00050 0.00008 0.00112
F12 -0.00107 0.00015 0.00160
F13 0.00009 -0.00056 -0.00271
F14 -0.00050 0.00087 -0.00031
F15 -0.00034 -0.00114 -0.00108
F16 0.00090 -0.00063 -0.00014
F17 0.00086 -0.00826 0.00491
F18 -0.00017 0.00036 0.00028
F19 -0.00105 -0.00011 0.00189
F20 0.00164 -0.00135 -0.00683
F21 -0.00220 -0.00091 -0.00048
F22 -0.00039 -0.00217 0.00214
F23 0.00067 0.00138 0.00327
F24 0.00131 0.00049 -0.00344
F25 -0.00039 -0.00121 0.00004
F26 -0.00531 0.00035 0.00183
F27 -0.00056 0.00166 0.00346
F28 0.00104 -0.00793 -0.01005
F29 0.00026 0.00026 0.00156
F30 0.00098 -0.00168 0.00151
F31 -0.00182 -0.01197 0.00812
F32 0.00060 0.00301 -0.00202
F33 0.00053 -0.00260 0.00463
F34 0.00003 0.00146 0.00055
F35 0.00263 0.00730 -0.00193
F36 0.00325 -0.00584 -0.00317
F37 0.00131 -0.00078 -0.00088
F38 -0.00054 -0.00024 -0.00019
F39 -0.00006 0.00037 -0.00044
F40 -0.00042 -0.00068 0.00154
F41 0.00138 -0.00013 0.00175
F42 0.00058 -0.00099 0.00090
F43 0.00164 -0.00112 -0.00045
F44 0.00082 0.00014 0.00088
Ti1 0.00566 -0.00016 -0.00185
Ti2 -0.00125 0.00647 -0.00344
Mn1 -0.00099 -0.00104 -0.00095
Mn2 -0.01039 -0.01971 -0.01858
Mn3 0.00000 0.00396 -0.00193
Fe1 0.00437 -0.00163 0.00227
Fe2 -0.00932 -0.01434 0.02616
Zr1 0.00017 0.00701 0.00439
Zr2 0.00139 0.00147 0.00138
Sn1 0.00172 0.00188 -0.00269
Sn2 -0.00080 0.00581 -0.00086
Sn3 -0.00129 -0.00116 0.00017

F10 moved by 0.00221 0.00243 0.01464
F1 -0.00053 0.00168 0.00868
F2 -0.00088 -0.00081 -0.00066
F3 0.00035 0.00132 -0.01335
F4 0.01364 0.00018 0.00183
F5 0.00073 0.00133 0.00367
F6 -0.00079 0.00071 -0.00299
F7 -0.01911 -0.00025 0.00264
F8 -0.00159 -0.00142 0.00617
F9 0.00056 -0.00017 -0.00889
F10 -0.00411 -0.00213 -0.29445
F11 0.00060 0.00004 0.00278
F12 -0.00183 -0.00092 0.00656
F13 0.00021 -0.00058 -0.00156
F14 0.00034 0.00441 -0.00087
F15 0.00370 -0.00055 -0.00180
F16 -0.00082 0.00051 0.00060
F17 0.00009 -0.01674 0.00137
F18 -0.00017 0.00099 0.00448
F19 -0.00070 0.00086 0.00372
F20 -0.00202 0.02482 0.01127
F21 -0.00014 0.00021 -0.00091
F22 -0.00143 -0.00213 0.00362
F23 -0.00049 0.00249 0.00644
F24 0.00124 0.00041 -0.00272
F25 0.00028 -0.00323 -0.00044
F26 -0.01427 -0.00123 0.00162
F27 -0.00075 0.00063 0.00524
F28 0.00067 0.02158 0.00340
F29 0.00020 0.00119 0.02184
F30 0.00111 -0.00253 0.00267
F31 -0.00300 -0.02165 0.00233
F32 0.02520 -0.00341 0.01276
F33 0.00041 -0.00480 0.00935
F34 0.00099 0.00025 0.00349
F35 0.00197 0.00292 0.01952
F36 -0.00222 0.00211 -0.00513
F37 -0.00245 -0.00017 -0.00217
F38 -0.00011 0.00005 0.00582
F39 0.00037 -0.00243 -0.00171
F40 -0.00097 -0.00158 0.00528
F41 0.00101 0.00001 0.00372
F42 0.00079 0.00025 -0.00836
F43 0.00005 -0.00085 -0.00168
F44 0.00139 0.00049 0.00280
Ti1 0.00007 0.00048 0.00576
Ti2 -0.00134 0.00952 0.00342
Mn1 -0.00267 -0.00361 -0.01972
Mn2 0.01256 0.01063 0.12833
Mn3 -0.00018 -0.00778 0.00217
Fe1 -0.00297 -0.00076 0.00816
Fe2 -0.00828 -0.00999 0.08476
Zr1 0.00365 -0.01128 0.00976
Zr2 0.00379 0.00425 -0.01248
Sn1 0.00346 0.00016 -0.01526
Sn2 -0.00151 0.00615 0.00124
Sn3 -0.00413 0.00040 -0.01211

F10 moved by -0.00221 -0.00243 -0.01464
F1 -0.00168 -0.00075 -0.00531
F2 -0.00094 -0.00153 -0.00351
F3 -0.00077 0.00023 0.01224
F4 -0.01215 -0.00012 -0.00379
F5 0.00000 -0.00071 -0.00606
F6 -0.00081 -0.00065 -0.00124
F7 0.01886 0.00030 -0.00268
F8 -0.00188 -0.00059 0.00247
F9 -0.00120 -0.00094 0.00875
F10 0.00031 -0.00011 0.28864
F11 -0.00004 0.00023 -0.00064
F12 -0.00032 0.00112 -0.00435
F13 0.00061 -0.00054 -0.00463
F14 -0.00024 -0.00272 0.00106
F15 -0.00061 -0.00045 -0.00050
F16 0.00096 -0.00113 -0.00006
F17 -0.00121 0.01417 -0.00400
F18 -0.00001 0.00028 -0.00374
F19 -0.00137 -0.00179 0.00022
F20 0.00206 -0.02350 -0.01185
F21 -0.00018 0.00033 0.00083
F22 0.00109 -0.00219 0.00044
F23 0.00159 0.00028 -0.00001
F24 0.00128 0.00116 -0.00595
F25 -0.00035 0.00256 0.00074
F26 0.01165 -0.00164 -0.00581
F27 -0.00003 0.00282 0.00147
F28 0.00065 -0.02075 -0.00534
F29 0.00012 -0.00132 -0.02232
F30 0.00090 -0.00058 0.00014
F31 0.00249 0.02145 -0.00195
F32 -0.02557 0.00411 -0.01292
F33 0.00088 -0.00063 0.00035
F34 -0.00095 0.00249 -0.00281
F35 -0.00149 0.00156 -0.02212
F36 0.00234 -0.00164 0.00416
F37 0.00140 -0.00038 0.00033
F38 -0.00058 -0.00057 -0.00642
F39 0.00028 0.00310 0.00051
F40 -0.00072 0.00134 -0.00470
F41 0.00170 -0.00039 -0.00025
F42 0.00036 -0.00056 0.01043
F43 -0.00035 0.00078 0.00116
F44 -0.00010 -0.00026 -0.00102
Ti1 -0.00014 0.00065 -0.00851
Ti2 -0.00067 -0.00788 -0.00661
Mn1 0.00084 0.00264 0.01985
Mn2 -0.01056 -0.00862 -0.11623
Mn3 0.00015 0.00774 -0.00666
Fe1 0.00408 -0.00069 -0.00618
Fe2 0.01049 0.01113 -0.09380
Zr1 -0.00270 0.01122 -0.00856
Zr2 -0.00117 -0.00218 0.01707
Sn1 0.00015 0.00353 0.01026
Sn2 0.00224 -0.00685 -0.00250
Sn3 0.00134 -0.00259 0.01194

F11 moved by 0.01500 0.00001 0.00001
F1 -0.00093 -0.00043 0.00156
F2 -0.00203 -0.00091 -0.00174
F3 -0.00039 0.00091 -0.00009
F4 0.00040 -0.00031 -0.00066
F5 0.01293 -0.00075 -0.03109
F6 -0.00081 0.00007 -0.00207
F7 -0.00004 -0.00006 0.00000
F8 0.00931 0.03353 0.00484
F9 0.00008 -0.00033 -0.00054
F10 -0.00039 0.00004 -0.00089
F11 -0.23849 -0.01104 -0.00675
F12 0.00957 -0.00108 -0.01755
F13 -0.00090 -0.00096 -0.00249
F14 -0.00018 0.00221 0.00096
F15 0.00221 -0.00078 -0.00141
F16 -0.00447 0.00015 0.00160
F17 0.00040 -0.00123 -0.00109
F18 0.00227 0.00381 0.00890
F19 0.00776 -0.03206 0.00211
F20 0.00016 -0.00099 -0.00088
F21 0.00367 0.00023 0.00009
F22 -0.00006 -0.00203 0.00193
F23 0.00073 0.00391 0.00290
F24 0.00269 0.00111 -0.00432
F25 -0.00006 0.00162 -0.00079
F26 -0.00181 -0.00118 -0.00225
F27 0.02510 -0.00638 0.00419
F28 0.00065 0.00031 -0.00084
F29 0.00033 -0.00162 -0.00087
F30 0.00450 -0.02293 0.00038
F31 0.00031 -0.00222 0.00183
F32 -0.00022 0.00013 0.00020
F33 0.02071 0.00216 0.00212
F34 0.01374 0.00276 0.01869
F35 0.00136 0.00198 -0.00214
F36 -0.00078 -0.00074 -0.00084
F37 -0.00029 0.00016 -0.00060
F38 -0.00014 0.00223 -0.00056
F39 -0.00041 0.00033 -0.00040
F40 0.00504 -0.00660 0.01990
F41 0.01138 0.03129 -0.00029
F42 0.00054 -0.00013 0.00208
F43 -0.00221 0.00027 0.00059
F44 0.00112 0.00085 0.00087
Ti1 0.00285 0.00100 -0.00240
Ti2 -0.00427 0.00014 -0.00185
Mn1 -0.00466 0.02124 -0.00270
Mn2 -0.00096 0.00111 -0.00137
Mn3 0.00148 -0.00031 -0.00329
Fe1 0.00098 -0.00305 0.00074
Fe2 0.00007 0.00282 0.00083
Zr1 0.00480 0.00194 0.01142
Zr2 0.04239 0.00431 0.00568
Sn1 -0.00096 -0.01993 -0.00209
Sn2 0.00024 -0.00316 -0.01319
Sn3 0.07567 -0.00139 0.01359

F11 moved by -0.01500 -0.00001 -0.00001
F1 -0.00124 0.00140 0.00195
F2 0.00020 -0.00142 -0.00235
F3 -0.00007 0.00064 -0.00095
F4 0.00092 0.00038 -0.00122
F5 -0.01227 0.00139 0.02926
F6 -0.00079 -0.00005 -0.00213
F7 -0.00031 0.00011 -0.00017
F8 -0.01267 -0.03594 0.00379
F9 -0.00072 -0.00080 0.00045
F10 -0.00043 0.00055 -0.00162
F11 0.24495 0.01139 0.00943
F12 -0.01160 0.00128 0.01908
F13 0.00171 -0.00019 -0.00352
F14 0.00026 -0.00052 -0.00078
F15 0.00084 -0.00023 -0.00087
F16 0.00458 -0.00075 -0.00123
F17 -0.00150 -0.00121 -0.00147
F18 -0.00247 -0.00248 -0.00799
F19 -0.00976 0.03141 0.00185
F20 -0.00013 0.00278 0.00054
F21 -0.00398 0.00031 -0.00017
F22 -0.00034 -0.00232 0.00212
F23 0.00039 -0.00114 0.00352
F24 -0.00016 0.00044 -0.00432
F25 0.00000 -0.00232 0.00106
F26 -0.00068 -0.00167 -0.00186
F27 -0.02535 0.00954 0.00255
F28 0.00068 0.00020 -0.00105
F29 -0.00001 0.00149 0.00030
F30 -0.00253 0.01949 0.00239
F31 -0.00084 0.00198 -0.00163
F32 0.00031 0.00044 -0.00015
F33 -0.01905 -0.00739 0.00747
F34 -0.01369 -0.00004 -0.01850
F35 -0.00098 0.00251 -0.00189
F36 0.00094 0.00100 -0.00028
F37 -0.00072 -0.00071 -0.00122
F38 -0.00055 -0.00274 -0.00010
F39 0.00105 0.00037 -0.00076
F40 -0.00685 0.00620 -0.01906
F41 -0.00869 -0.03106 0.00371
F42 0.00060 -0.00018 0.00007
F43 0.00192 -0.00031 -0.00115
F44 0.00025 -0.00061 0.00089
Ti1 -0.00285 0.00014 -0.00072
Ti2 0.00224 0.00156 -0.00147
Mn1 0.00282 -0.02207 0.00281
Mn2 0.00182 0.00019 -0.00054
Mn3 -0.00150 0.00030 -0.00137
Fe1 0.00011 0.00156 0.00140
Fe2 -0.00006 -0.00379 0.00181
Zr1 -0.00386 -0.00192 -0.00991
Zr2 -0.03123 -0.00248 -0.00039
Sn1 0.00452 0.02353 -0.00284
Sn2 0.00062 0.00240 0.01196
Sn3 -0.09383 -0.00060 -0.01472

F11 moved by 0.00641 0.01356 0.00001
F1 -0.00117 0.00052 0.00154
F2 -0.00142 -0.00088 -0.00074
F3 -0.00025 0.00091 -0.00084
F4 0.00013 -0.00011 -0.00094
F5 0.00562 -0.00249 -0.01351
F6 -0.00080 0.00059 -0.00217
F7 -0.00011 0.00011 -0.00001
F8 0.01827 0.03652 0.00548
F9 -0.00017 -0.00047 -0.00016
F10 -0.00041 0.00025 -0.00119
F11 -0.11244 -0.06850 0.00040
F12 0.00290 -0.00203 -0.00600
F13 -0.00006 -0.00005 -0.00556
F14 0.00005 0.00146 0.00048
F15 0.00164 -0.00059 -0.00121
F16 -0.00146 -0.00074 0.00267
F17 -0.00016 -0.00141 -0.00116
F18 0.00106 0.00098 0.00420
F19 -0.00766 0.00512 0.00224
F20 0.00000 0.00014 -0.00030
F21 0.00118 0.00015 0.00000
F22 0.00092 -0.00115 0.00194
F23 0.00079 0.00383 0.00307
F24 0.00189 0.00094 -0.00406
F25 0.00001 0.00047 -0.00038
F26 -0.00101 -0.00132 -0.00224
F27 0.01193 -0.00272 0.00398
F28 0.00064 0.00077 -0.00087
F29 0.00008 -0.00012 -0.00011
F30 -0.00202 -0.00078 0.00129
F31 -0.00016 -0.00038 0.00039
F32 -0.00007 0.00037 -0.00001
F33 0.00700 -0.00227 0.00404
F34 0.00598 -0.00044 0.00825
F35 0.00065 0.00207 -0.00217
F36 -0.00033 -0.00028 -0.00054
F37 -0.00028 -0.00009 -0.00075
F38 -0.00006 0.00208 -0.00064
F39 0.00004 -0.00047 -0.00059
F40 -0.00341 -0.00318 0.00200
F41 0.02079 0.03171 -0.00044
F42 0.00055 -0.00025 0.00192
F43 -0.00077 -0.00023 0.00005
F44 0.00071 0.00135 0.00084
Ti1 0.00102 0.00085 0.00054
Ti2 -0.00233 0.00027 -0.00208
Mn1 -0.00121 -0.00266 0.00068
Mn2 -0.00012 0.00072 -0.00093
Mn3 0.00065 0.00008 -0.00388
Fe1 0.00048 -0.00211 0.00132
Fe2 0.00025 0.00002 0.00093
Zr1 0.00277 0.00176 0.00479
Zr2 0.01685 0.01254 0.00211
Sn1 -0.00148 -0.01938 -0.00261
Sn2 -0.00009 0.00059 -0.00493
Sn3 0.03458 0.00796 0.00590

F11 moved by -0.00641 -0.01356 -0.00001
F1 -0.00100 0.00045 0.00197
F2 -0.00040 -0.00146 -0.00342
F3 -0.00021 0.00063 -0.00021
F4 0.00116 0.00018 -0.00094
F5 -0.00487 0.00318 0.01107
F6 -0.00081 -0.00054 -0.00204
F7 -0.00025 -0.00006 -0.00015
F8 -0.02269 -0.04003 0.00310
F9 -0.00047 -0.00065 0.00007
F10 -0.00042 0.00034 -0.00131
F11 0.11405 0.06856 0.00201
F12 -0.00508 0.00220 0.00815
F13 0.00087 -0.00107 -0.00058
F14 0.00004 0.00021 -0.00032
F15 0.00142 -0.00041 -0.00107
F16 0.00160 0.00012 -0.00218
F17 -0.00094 -0.00102 -0.00138
F18 -0.00123 0.00028 -0.00350
F19 0.00548 -0.00600 0.00170
F20 0.00003 0.00165 -0.00004
F21 -0.00151 0.00039 -0.00010
F22 -0.00142 -0.00319 0.00211
F23 0.00033 -0.00108 0.00328
F24 0.00063 0.00063 -0.00456
F25 -0.00008 -0.00114 0.00066
F26 -0.00144 -0.00154 -0.00188
F27 -0.01261 0.00615 0.00272
F28 0.00070 -0.00028 -0.00102
F29 0.00025 -0.00001 -0.00046
F30 0.00404 -0.00238 0.00151
F31 -0.00037 0.00017 -0.00021
F32 0.00017 0.00020 0.00007
F33 -0.00571 -0.00316 0.00563
F34 -0.00592 0.00327 -0.00764
F35 -0.00027 0.00241 -0.00184
F36 0.00048 0.00052 -0.00057
F37 -0.00075 -0.00046 -0.00107
F38 -0.00063 -0.00261 0.00009
F39 0.00060 0.00116 -0.00057
F40 0.00162 0.00296 -0.00161
F41 -0.01718 -0.03092 0.00381
F42 0.00060 -0.00006 0.00021
F43 0.00048 0.00018 -0.00061
F44 0.00075 -0.00112 0.00093
Ti1 -0.00102 0.00029 -0.00356
Ti2 0.00033 0.00136 -0.00128
Mn1 -0.00064 0.00172 -0.00057
Mn2 0.00098 0.00061 -0.00101
Mn3 -0.00068 -0.00009 -0.00072
Fe1 0.00060 0.00063 0.00077
Fe2 -0.00024 -0.00102 0.00170
Zr1 -0.00173 -0.00171 -0.00326
Zr2 -0.01343 -0.01068 0.00267
Sn1 0.00505 0.02314 -0.00232
Sn2 0.00084 -0.00131 0.00383
Sn3 -0.03909 -0.00959 -0.00607

F11 moved by 0.00221 0.00243 0.01464
F1 -0.00106 0.00032 0.00090
F2 -0.00129 -0.00032 0.00001
F3 -0.00035 0.00059 0.00175
F4 0.00108 -0.00019 -0.00037
F5 -0.00885 0.00027 0.00204
F6 -0.00079 -0.00053 -0.00170
F7 -0.00004 0.00011 0.00012
F8 0.00297 0.00979 0.00039
F9 -0.00052 -0.00076 0.00242
F10 -0.00047 0.00023 0.00051
F11 -0.04487 -0.01001 -0.04482
F12 -0.00881 -0.00007 -0.00222
F13 0.00000 -0.00210 0.00049
F14 0.00031 0.00189 0.00070
F15 0.00138 -0.00041 -0.00080
F16 -0.00033 0.00025 0.00580
F17 -0.00029 -0.00111 -0.00066
F18 0.00117 0.00136 0.00021
F19 -0.00213 -0.00069 -0.00065
F20 -0.00015 0.00167 0.00012
F21 -0.00001 0.00035 0.00073
F22 0.00008 -0.00196 0.00169
F23 0.00061 0.00209 0.00258
F24 0.00172 0.00125 -0.00348
F25 -0.00015 -0.00109 0.00051
F26 -0.00181 -0.00152 -0.00168
F27 0.00451 0.00034 0.00261
F28 0.00066 0.00049 -0.00056
F29 0.00017 -0.00060 -0.00166
F30 0.00011 -0.00188 0.00027
F31 0.00007 -0.00152 0.00131
F32 -0.00010 0.00013 0.00025
F33 0.00482 -0.00218 0.00319
F34 0.01237 0.00174 0.00866
F35 0.00053 0.00177 -0.00154
F36 0.00008 0.00074 0.00087
F37 -0.00025 -0.00003 -0.00034
F38 -0.00021 0.00044 -0.00154
F39 0.00012 0.00033 0.00010
F40 0.01022 -0.00578 0.01140
F41 0.00502 0.00752 -0.00243
F42 0.00057 -0.00023 0.00402
F43 -0.00066 -0.00047 0.00094
F44 0.00072 0.00041 0.00055
Ti1 0.00085 0.00222 -0.00685
Ti2 -0.00187 -0.00005 -0.00519
Mn1 -0.00143 0.00043 0.00239
Mn2 0.00002 0.00110 -0.00328
Mn3 0.00056 -0.00065 -0.00648
Fe1 0.00056 -0.00097 -0.00019
Fe2 0.00009 0.00025 0.00018
Zr1 0.00305 0.00023 -0.00526
Zr2 0.00770 0.00261 0.02118
Sn1 0.00084 -0.00443 -0.00007
Sn2 -0.00268 -0.00182 -0.00855
Sn3 0.01615 0.00048 0.02143

F11 moved by -0.00221 -0.00243 -0.01464
F1 -0.00112 0.00066 0.00262
F2 -0.00053 -0.00204 -0.00418
F3 -0.00010 0.00096 -0.00281
F4 0.00021 0.00026 -0.00151
F5 0.00938 0.00035 -0.00447
F6 -0.00081 0.00059 -0.00250
F7 -0.00031 -0.00005 -0.00028
F8 -0.00637 -0.01172 0.00833
F9 -0.00013 -0.00036 -0.00250
F10 -0.00035 0.00036 -0.00301
F11 0.04552 0.01043 0.04658
F12 0.00673 0.00029 0.00441
F13 0.00082 0.00102 -0.00667
F14 -0.00022 -0.00020 -0.00054
F15 0.00170 -0.00059 -0.00147
F16 0.00048 -0.00082 -0.00514
F17 -0.00082 -0.00132 -0.00189
F18 -0.00132 -0.00009 0.00044
F19 0.00011 -0.00027 0.00455
F20 0.00017 0.00013 -0.00046
F21 -0.00032 0.00020 -0.00083
F22 -0.00049 -0.00237 0.00236
F23 0.00051 0.00066 0.00386
F24 0.00080 0.00032 -0.00512
F25 0.00009 0.00040 -0.00024
F26 -0.00063 -0.00134 -0.00243
F27 -0.00532 0.00313 0.00410
F28 0.00068 0.00000 -0.00133
F29 0.00015 0.00047 0.00107
F30 0.00188 -0.00125 0.00254
F31 -0.00059 0.00128 -0.00112
F32 0.00019 0.00044 -0.00021
F33 -0.00354 -0.00323 0.00648
F34 -0.01270 0.00102 -0.00822
F35 -0.00016 0.00272 -0.00246
F36 0.00007 -0.00050 -0.00197
F37 -0.00079 -0.00053 -0.00148
F38 -0.00047 -0.00096 0.00085
F39 0.00052 0.00036 -0.00127
F40 -0.01162 0.00531 -0.01065
F41 -0.00238 -0.00800 0.00582
F42 0.00057 -0.00008 -0.00189
F43 0.00036 0.00041 -0.00149
F44 0.00065 -0.00018 0.00121
Ti1 -0.00087 -0.00112 0.00387
Ti2 -0.00013 0.00170 0.00181
Mn1 -0.00041 -0.00138 -0.00227
Mn2 0.00085 0.00022 0.00133
Mn3 -0.00059 0.00065 0.00188
Fe1 0.00052 -0.00052 0.00236
Fe2 -0.00008 -0.00124 0.00246
Zr1 -0.00196 -0.00016 0.00675
Zr2 -0.00541 -0.00054 -0.01656
Sn1 0.00273 0.00814 -0.00485
Sn2 0.00336 0.00106 0.00740
Sn3 -0.01849 -0.00265 -0.02122

F12 moved by 0.01500 0.00001 0.00001
F1 -0.00109 0.00046 0.00188
F2 0.00100 0.00130 0.00036
F3 -0.00024 0.00055 0.00015
F4 0.00212 -0.00001 -0.00076
F5 0.00156 0.00027 -0.00119
F6 -0.00080 -0.00203 -0.00216
F7 0.00003 -0.00001 -0.00009
F8 -0.00098 -0.00085 0.00433
F9 -0.00031 -0.00076 -0.00079
F10 -0.00048 0.00033 -0.00203
F11 0.01076 -0.00045 -0.00824
F12 -0.03370 -0.00668 -0.00139
F13 0.00233 -0.00281 0.00011
F14 0.00007 0.00072 -0.00002
F15 -0.00038 -0.00053 -0.00128
F16 0.00011 -0.00014 0.00003
F17 0.00003 -0.00142 -0.00257
F18 0.00065 -0.00144 -0.00276
F19 -0.00005 0.00056 0.00198
F20 0.00003 0.00091 -0.00019
F21 -0.00037 0.00034 -0.00005
F22 -0.00014 -0.00253 0.00204
F23 0.00058 0.00125 0.00339
F24 0.00430 -0.00343 -0.00877
F25 0.00000 -0.00057 0.00015
F26 -0.00267 -0.00167 -0.00168
F27 0.00122 0.00069 0.00844
F28 0.00061 0.00097 -0.00092
F29 0.00014 -0.00014 -0.00057
F30 -0.00122 0.00190 0.00008
F31 -0.00018 -0.00018 0.00032
F32 -0.00017 0.00025 0.00002
F33 0.01127 0.00374 0.01589
F34 0.00219 0.00137 0.00032
F35 0.00206 0.00508 -0.00441
F36 0.00021 0.00012 -0.00069
F37 0.00107 -0.00034 -0.00111
F38 -0.00034 -0.00051 -0.00079
F39 0.00076 0.00010 0.00014
F40 -0.00096 -0.00256 0.00392
F41 -0.00022 -0.00370 -0.00040
F42 0.00050 -0.00012 0.00200
F43 -0.00012 0.00005 -0.00022
F44 0.00061 0.00049 0.00086
Ti1 -0.00082 0.00354 -0.00619
Ti2 -0.00090 0.00380 0.00375
Mn1 -0.00074 -0.00170 -0.00016
Mn2 0.00079 -0.00067 0.00176
Mn3 -0.00012 -0.00138 -0.00545
Fe1 0.00052 -0.00041 0.00090
Fe2 -0.00006 -0.00036 0.00158
Zr1 0.00026 -0.00002 0.00119
Zr2 0.01473 0.00738 0.00497
Sn1 0.00223 0.00307 -0.00251
Sn2 0.00014 -0.00170 -0.00123
Sn3 -0.01586 -0.00011 -0.00196

F12 moved by -0.01500 -0.00001 -0.00001
F1 -0.00109 0.00052 0.00165
F2 -0.00288 -0.00373 -0.00456
F3 -0.00022 0.00099 -0.00125
F4 -0.00084 0.00008 -0.00112
F5 -0.00085 0.00035 -0.00126
F6 -0.00080 0.00209 -0.00205
F7 -0.00038 0.00006 -0.00008
F8 -0.00249 -0.00118 0.00430
F9 -0.00033 -0.00037 0.00067
F10 -0.00035 0.00026 -0.00050
F11 -0.01040 0.00073 0.01069
F12 0.03156 0.00669 0.00592
F13 -0.00157 0.00176 -0.00630
F14 0.00002 0.00094 0.00016
F15 0.00344 -0.00047 -0.00100
F16 0.00007 -0.00047 0.00045
F17 -0.00112 -0.00102 -0.00001
F18 -0.00091 0.00259 0.00323
F19 -0.00202 -0.00141 0.00194
F20 -0.00001 0.00088 -0.00015
F21 0.00001 0.00020 -0.00007
F22 -0.00026 -0.00181 0.00201
F23 0.00054 0.00149 0.00306
F24 -0.00169 0.00487 0.00009
F25 -0.00007 -0.00013 0.00012
F26 0.00023 -0.00119 -0.00243
F27 -0.00204 0.00275 -0.00162
F28 0.00072 -0.00047 -0.00098
F29 0.00019 0.00003 0.00000
F30 0.00327 -0.00488 0.00267
F31 -0.00036 -0.00002 -0.00016
F32 0.00026 0.00033 0.00002
F33 -0.00983 -0.00893 -0.00589
F34 -0.00216 0.00139 0.00037
F35 -0.00164 -0.00051 0.00036
F36 -0.00006 0.00012 -0.00043
F37 -0.00210 -0.00021 -0.00071
F38 -0.00035 -0.00002 0.00011
F39 -0.00013 0.00060 -0.00133
F40 -0.00063 0.00241 -0.00361
F41 0.00298 0.00320 0.00384
F42 0.00065 -0.00019 0.00008
F43 -0.00016 -0.00010 -0.00035
F44 0.00075 -0.00026 0.00090
Ti1 0.00080 -0.00246 0.00326
Ti2 -0.00110 -0.00213 -0.00705
Mn1 -0.00107 0.00065 0.00025
Mn2 0.00008 0.00198 -0.00366
Mn3 0.00009 0.00139 0.00091
Fe1 0.00055 -0.00105 0.00128
Fe2 0.00008 -0.00066 0.00108
Zr1 0.00078 0.00007 0.00033
Zr2 -0.01221 -0.00531 -0.00280
Sn1 0.00134 0.00073 -0.00246
Sn2 0.00057 0.00096 0.00028
Sn3 0.01312 -0.00215 0.00179

F12 moved by 0.00641 0.01356 0.00001
F1 -0.00113 0.00095 0.00222
F2 0.00190 0.00120 0.00086
F3 -0.00031 0.00079 -0.00091
F4 0.00074 0.00005 -0.00113
F5 0.00086 0.00019 -0.00092
F6 -0.00098 0.00103 -0.00203
F7 -0.00026 0.00001 -0.00015
F8 -0.00142 -0.00071 0.00427
F9 -0.00049 -0.00054 0.00058
F10 -0.00043 0.00026 -0.00253
F11 0.00380 -0.00171 -0.00270
F12 -0.02111 -0.04042 -0.00256
F13 -0.00067 -0.00014 -0.00417
F14 0.00016 0.00039 -0.00009
F15 0.00079 0.00024 0.00015
F16 0.00002 -0.00016 0.00032
F17 -0.00037 -0.00327 -0.00154
F18 -0.00161 -0.00227 -0.00591
F19 -0.00065 0.00369 0.00196
F20 0.00001 0.00090 -0.00026
F21 -0.00040 0.00039 -0.00011
F22 -0.00240 -0.00182 0.00193
F23 0.00055 0.00246 0.00302
F24 -0.00103 0.00198 -0.00230
F25 -0.00006 -0.00023 0.00019
F26 -0.00208 -0.00095 -0.00293
F27 -0.00129 0.00003 0.00320
F28 0.00074 0.00239 -0.00090
F29 0.00006 0.00007 -0.00162
F30 0.00159 0.01673 -0.00837
F31 -0.00008 -0.00027 0.00036
F32 0.00010 0.00023 -0.00004
F33 0.01337 0.00065 0.01546
F34 0.00098 0.00084 0.00005
F35 0.00381 0.00564 -0.00560
F36 0.00008 0.00005 -0.00053
F37 -0.00071 -0.00028 -0.00067
F38 -0.00026 0.00025 0.00041
F39 0.00044 -0.00137 -0.00045
F40 -0.00337 -0.00287 0.00735
F41 -0.00121 0.00837 0.00932
F42 0.00057 -0.00021 0.00224
F43 -0.00029 0.00009 -0.00001
F44 0.00271 0.00099 0.00087
Ti1 0.00164 0.00101 0.00029
Ti2 0.00108 0.00181 -0.00448
Mn1 0.00125 -0.00912 0.00029
Mn2 -0.00015 -0.00004 0.00327
Mn3 -0.00087 -0.00062 -0.00627
Fe1 0.00055 -0.00050 0.00094
Fe2 -0.00017 -0.00031 0.00248
Zr1 0.00093 -0.00001 0.00027
Zr2 0.01312 0.01946 0.00278
Sn1 0.00132 -0.00459 -0.00315
Sn2 -0.00084 -0.00225 -0.00150
Sn3 -0.00854 0.00152 -0.00126

F12 moved by -0.00641 -0.01356 -0.00001
F1 -0.00105 0.00003 0.00128
F2 -0.00384 -0.00364 -0.00508
F3 -0.00015 0.00075 -0.00018
F4 0.00055 0.00002 -0.00076
F5 -0.00014 0.00042 -0.00156
F6 -0.00062 -0.00097 -0.00217
F7 -0.00009 0.00005 -0.00001
F8 -0.00206 -0.00127 0.00436
F9 -0.00015 -0.00059 -0.00070
F10 -0.00039 0.00033 0.00000
F11 -0.00311 0.00201 0.00486
F12 0.01879 0.04085 0.00669
F13 0.00147 -0.00098 -0.00197
F14 -0.00007 0.00128 0.00024
F15 0.00230 -0.00126 -0.00246
F16 0.00016 -0.00046 0.00016
F17 -0.00073 0.00083 -0.00101
F18 0.00137 0.00341 0.00642
F19 -0.00141 -0.00467 0.00196
F20 0.00001 0.00088 -0.00008
F21 0.00004 0.00015 -0.00001
F22 0.00203 -0.00250 0.00212
F23 0.00056 0.00029 0.00343
F24 0.00358 -0.00041 -0.00630
F25 -0.00001 -0.00046 0.00007
F26 -0.00038 -0.00189 -0.00120
F27 0.00038 0.00346 0.00348
F28 0.00059 -0.00189 -0.00100
F29 0.00027 -0.00019 0.00109
F30 0.00042 -0.02034 0.01153
F31 -0.00046 0.00007 -0.00019
F32 -0.00001 0.00034 0.00009
F33 -0.01184 -0.00602 -0.00548
F34 -0.00095 0.00191 0.00064
F35 -0.00329 -0.00103 0.00149
F36 0.00006 0.00019 -0.00059
F37 -0.00032 -0.00027 -0.00115
F38 -0.00042 -0.00077 -0.00107
F39 0.00019 0.00207 -0.00072
F40 0.00176 0.00274 -0.00699
F41 0.00384 -0.00871 -0.00567
F42 0.00057 -0.00009 -0.00016
F43 0.00001 -0.00015 -0.00056
F44 -0.00138 -0.00076 0.00090
Ti1 -0.00164 0.00010 -0.00326
Ti2 -0.00312 -0.00016 0.00112
Mn1 -0.00313 0.00820 -0.00015
Mn2 0.00102 0.00138 -0.00515
Mn3 0.00085 0.00061 0.00173
Fe1 0.00053 -0.00096 0.00124
Fe2 0.00018 -0.00070 0.00016
Zr1 0.00011 0.00008 0.00126
Zr2 -0.01053 -0.01736 -0.00052
Sn1 0.00226 0.00830 -0.00182
Sn2 0.00155 0.00150 0.00054
Sn3 0.00579 -0.00369 0.00114

F12 moved by 0.00221 0.00243 0.01464
F1 -0.00080 0.00039 -0.00127
F2 0.00275 0.00248 -0.00033
F3 -0.00019 0.00042 0.00575
F4 0.00179 -0.00032 0.00006
F5 0.00119 0.00055 0.00199
F6 -0.00087 0.00036 -0.00143
F7 -0.00012 0.00001 0.00092
F8 -0.00107 -0.00331 0.00269
F9 -0.00114 -0.00076 0.00690
F10 -0.00073 -0.00011 0.00407
F11 -0.01628 0.00057 -0.00113
F12 -0.01029 -0.01073 -0.36298
F13 0.00297 -0.00293 -0.00254
F14 -0.00024 0.00329 0.00278
F15 0.00005 0.00287 0.00245
F16 -0.00302 0.00038 0.00278
F17 -0.00346 -0.00017 0.00197
F18 0.00479 0.01071 0.01997
F19 -0.00038 0.00237 0.00136
F20 0.00027 0.00145 0.00105
F21 0.00252 0.00016 0.00285
F22 -0.00112 -0.00206 0.00095
F23 0.00061 0.00169 -0.00076
F24 -0.00264 0.00422 -0.00354
F25 -0.00003 -0.00074 0.00147
F26 0.00031 -0.00408 0.00061
F27 0.01308 -0.00292 0.00256
F28 0.00074 0.00087 -0.00010
F29 0.00016 -0.00102 -0.00138
F30 -0.00040 -0.01728 0.00091
F31 0.00033 -0.00270 0.00285
F32 -0.00005 0.00005 0.00125
F33 0.01887 0.00442 0.00672
F34 0.00017 0.00079 -0.00542
F35 -0.00269 -0.00087 -0.00145
F36 0.00042 0.00136 0.00250
F37 -0.00213 0.00012 0.00021
F38 -0.00036 0.00066 0.00126
F39 0.00233 -0.00112 0.00160
F40 -0.00842 -0.01031 0.02239
F41 -0.00176 0.01828 0.00201
F42 0.00063 -0.00024 0.00797
F43 -0.00158 -0.00006 0.00228
F44 0.00177 0.00056 0.00008
Ti1 -0.00720 0.00734 -0.00991
Ti2 0.00827 -0.00738 -0.01218
Mn1 -0.00225 0.00194 0.00600
Mn2 0.00397 0.00505 -0.00841
Mn3 -0.00411 -0.00414 -0.01182
Fe1 0.00082 -0.00210 -0.00575
Fe2 0.00009 0.00171 -0.00453
Zr1 0.00133 -0.00035 -0.01095
Zr2 0.00771 0.00661 0.33148
Sn1 0.00090 -0.00373 0.00600
Sn2 0.00136 -0.00186 -0.02353
Sn3 -0.00685 -0.00039 0.01070

F12 moved by -0.00221 -0.00243 -0.01464
F1 -0.00138 0.00058 0.00473
F2 -0.00461 -0.00485 -0.00376
F3 -0.00027 0.00112 -0.00676
F4 -0.00051 0.00039 -0.00192
F5 -0.00047 0.00008 -0.00451
F6 -0.00073 -0.00031 -0.00275
F7 -0.00024 0.00005 -0.00108
F8 -0.00238 0.00130 0.00592
F9 0.00050 -0.00037 -0.00693
F10 -0.00009 0.00070 -0.00651
F11 0.01673 -0.00030 0.00307
F12 0.00826 0.01125 0.33923
F13 -0.00213 0.00180 -0.00349
F14 0.00033 -0.00156 -0.00259
F15 0.00306 -0.00397 -0.00480
F16 0.00311 -0.00097 -0.00227
F17 0.00243 -0.00227 -0.00456
F18 -0.00482 -0.00918 -0.01895
F19 -0.00169 -0.00329 0.00255
F20 -0.00024 0.00035 -0.00139
F21 -0.00281 0.00038 -0.00292
F22 0.00075 -0.00227 0.00309
F23 0.00051 0.00104 0.00717
F24 0.00515 -0.00263 -0.00491
F25 -0.00003 0.00004 -0.00120
F26 -0.00276 0.00127 -0.00475
F27 -0.01364 0.00630 0.00403
F28 0.00060 -0.00039 -0.00178
F29 0.00017 0.00088 0.00077
F30 0.00241 0.01427 0.00165
F31 -0.00085 0.00242 -0.00262
F32 0.00015 0.00052 -0.00119
F33 -0.01731 -0.00968 0.00286
F34 -0.00016 0.00197 0.00606
F35 0.00303 0.00531 -0.00244
F36 -0.00027 -0.00110 -0.00359
F37 0.00110 -0.00067 -0.00201
F38 -0.00032 -0.00118 -0.00197
F39 -0.00173 0.00185 -0.00279
F40 0.00652 0.00976 -0.02135
F41 0.00441 -0.01846 0.00134
F42 0.00051 -0.00007 -0.00578
F43 0.00125 0.00000 -0.00281
F44 -0.00044 -0.00034 0.00167
Ti1 0.00721 -0.00628 0.00674
Ti2 -0.01037 0.00907 0.00860
Mn1 0.00043 -0.00301 -0.00577
Mn2 -0.00313 -0.00375 0.00631
Mn3 0.00414 0.00418 0.00714
Fe1 0.00027 0.00060 0.00789
Fe2 -0.00008 -0.00266 0.00712
Zr1 -0.00026 0.00040 0.01238
Zr2 -0.00542 -0.00501 -0.30089
Sn1 0.00266 0.00751 -0.01080
Sn2 -0.00063 0.00106 0.02210
Sn3 0.00411 -0.00187 -0.01058

F13 moved by 0.01500 0.00001 0.00001
F1 0.00263 -0.00414 -0.00217
F2 -0.00092 -0.00109 -0.00191
F3 0.00152 0.00092 -0.00127
F4 0.00234 -0.00021 0.01006
F5 0.00033 0.00038 -0.00159
F6 -0.00473 0.00073 -0.00200
F7 -0.00034 0.00003 -0.00009
F8 -0.00185 0.00019 0.00432
F9 -0.00027 -0.00049 -0.00018
F10 0.00024 0.00033 -0.00157
F11 -0.00102 0.00024 0.00083
F12 0.00091 -0.00204 0.00378
F13 -0.03741 -0.00262 0.01928
F14 -0.00001 0.00078 0.00001
F15 0.00174 -0.00065 -0.00109
F16 -0.00004 -0.00029 0.00019
F17 -0.00010 -0.00147 -0.00120
F18 0.00009 0.00060 0.00061
F19 -0.00041 -0.00092 0.00055
F20 0.00004 0.00096 -0.00030
F21 -0.00008 0.00025 -0.00009
F22 -0.00145 -0.00215 0.00211
F23 0.00309 0.00448 0.00521
F24 0.00134 0.00095 -0.00393
F25 -0.00007 -0.00023 0.00007
F26 0.00836 -0.00102 -0.01661
F27 0.00028 0.00174 0.00319
F28 0.00126 0.00057 -0.00094
F29 0.00010 -0.00024 -0.00147
F30 0.00103 -0.00275 0.00125
F31 -0.00023 -0.00023 0.00003
F32 0.00027 0.00029 -0.00015
F33 0.00188 -0.00279 0.00468
F34 0.00517 0.00793 -0.00315
F35 0.00129 0.00219 -0.00158
F36 0.00010 0.00020 -0.00054
F37 -0.00071 -0.00016 -0.00088
F38 -0.00035 -0.00011 -0.00027
F39 -0.00313 -0.00098 -0.00112
F40 -0.00094 -0.00032 0.00033
F41 0.00288 -0.00033 0.00469
F42 0.00058 -0.00020 0.00095
F43 -0.00017 0.00003 -0.00034
F44 0.00181 0.00010 0.00094
Ti1 0.02221 0.00051 -0.01894
Ti2 -0.00114 0.00056 -0.00214
Mn1 -0.00074 0.00148 0.00365
Mn2 -0.00702 0.00064 -0.00150
Mn3 0.00012 0.00030 -0.00247
Fe1 0.00102 -0.00081 0.00168
Fe2 -0.00035 -0.00048 0.00212
Zr1 0.00055 -0.00016 0.00119
Zr2 0.00070 0.00285 -0.00047
Sn1 0.00139 -0.00025 -0.00535
Sn2 0.00041 -0.00017 -0.00042
Sn3 -0.00223 -0.00292 0.00404

F13 moved by -0.01500 -0.00001 -0.00001
F1 -0.00493 0.00529 0.00578
F2 -0.00090 -0.00125 -0.00226
F3 -0.00200 0.00056 0.00070
F4 -0.00110 0.00029 -0.01226
F5 0.00039 0.00024 -0.00085
F6 0.00313 -0.00089 -0.00213
F7 0.00002 0.00002 -0.00006
F8 -0.00162 -0.00221 0.00431
F9 -0.00038 -0.00065 0.00010
F10 -0.00107 0.00025 -0.00095
F11 0.00158 0.00003 0.00131
F12 -0.00299 0.00218 -0.00155
F13 0.03874 0.00161 -0.02857
F14 0.00010 0.00094 0.00017
F15 0.00132 -0.00036 -0.00119
F16 0.00019 -0.00032 0.00032
F17 -0.00101 -0.00099 -0.00135
F18 -0.00026 0.00066 0.00009
F19 -0.00169 0.00006 0.00341
F20 -0.00002 0.00083 -0.00003
F21 -0.00026 0.00029 -0.00001
F22 0.00105 -0.00218 0.00194
F23 -0.00189 -0.00162 0.00125
F24 0.00118 0.00061 -0.00472
F25 0.00001 -0.00049 0.00023
F26 -0.01058 -0.00182 0.01204
F27 -0.00106 0.00172 0.00351
F28 0.00008 -0.00007 -0.00096
F29 0.00023 0.00011 0.00094
F30 0.00099 -0.00042 0.00156
F31 -0.00030 0.00000 0.00016
F32 -0.00021 0.00028 0.00022
F33 -0.00057 -0.00261 0.00499
F34 -0.00529 -0.00541 0.00388
F35 -0.00092 0.00229 -0.00245
F36 0.00005 0.00005 -0.00057
F37 -0.00031 -0.00039 -0.00094
F38 -0.00034 -0.00040 -0.00035
F39 0.00376 0.00186 0.00002
F40 -0.00075 0.00007 0.00020
F41 -0.00012 -0.00004 -0.00114
F42 0.00056 -0.00010 0.00118
F43 -0.00013 -0.00009 -0.00020
F44 -0.00044 0.00012 0.00082
Ti1 -0.02275 0.00059 0.01909
Ti2 -0.00087 0.00119 -0.00118
Mn1 -0.00110 -0.00247 -0.00360
Mn2 0.00789 0.00069 -0.00039
Mn3 -0.00015 -0.00038 -0.00209
Fe1 0.00005 -0.00068 0.00029
Fe2 0.00036 -0.00052 0.00049
Zr1 0.00050 0.00023 0.00024
Zr2 0.00189 -0.00076 0.00514
Sn1 0.00216 0.00394 0.00037
Sn2 0.00031 -0.00060 -0.00076
Sn3 -0.00051 0.00070 -0.00419

F13 moved by 0.00641 0.01356 0.00001
F1 -0.00332 0.00157 0.00331
F2 -0.00091 -0.00043 -0.00208
F3 0.00035 0.00250 0.00179
F4 0.00137 -0.00237 0.00369
F5 0.00036 0.00029 -0.00179
F6 -0.00191 0.01723 -0.01731
F7 -0.00004 0.00001 -0.00001
F8 -0.00182 0.00095 0.00435
F9 -0.00027 0.00041 -0.00171
F10 -0.00015 0.00032 -0.00140
F11 -0.00062 0.00084 -0.00052
F12 -0.00229 0.00060 0.00013
F13 -0.01748 -0.04158 0.01808
F14 0.00003 0.00080 0.00019
F15 -0.00011 0.00016 -0.00119
F16 0.00018 -0.00029 0.00013
F17 -0.00039 0.00016 -0.00139
F18 -0.00005 0.00048 0.00018
F19 -0.00088 -0.00188 0.00136
F20 0.00001 0.00084 -0.00021
F21 -0.00040 0.00029 -0.00017
F22 -0.00085 -0.00170 0.00282
F23 0.00451 0.00478 0.00578
F24 0.00141 0.00182 -0.00350
F25 -0.00003 -0.00042 -0.00001
F26 0.00267 -0.00409 -0.00810
F27 0.00000 0.00211 0.00304
F28 0.00090 0.00035 -0.00104
F29 0.00017 -0.00005 0.00013
F30 0.00096 -0.00106 0.00148
F31 -0.00027 0.00004 0.00005
F32 -0.00005 0.00026 0.00003
F33 0.00141 -0.00315 0.00450
F34 0.00794 0.00889 -0.00422
F35 0.00071 0.00192 -0.00176
F36 0.00032 0.00031 -0.00053
F37 0.00117 0.00055 -0.00097
F38 -0.00030 -0.00020 0.00001
F39 -0.00181 0.00561 0.01294
F40 -0.00089 0.00001 -0.00009
F41 0.00225 -0.00180 0.00342
F42 0.00052 0.00022 0.00157
F43 0.00005 0.00006 -0.00039
F44 0.00099 0.00006 0.00115
Ti1 0.00979 0.01709 -0.02084
Ti2 -0.00099 -0.00805 -0.00143
Mn1 -0.00021 0.00012 -0.00158
Mn2 -0.00268 0.00113 -0.00128
Mn3 0.00018 -0.00387 -0.00279
Fe1 0.00063 -0.00029 0.00083
Fe2 -0.00010 -0.00050 0.00132
Zr1 0.00020 -0.00040 0.00207
Zr2 0.00206 0.00148 0.00386
Sn1 0.00040 0.00042 -0.00658
Sn2 0.00036 -0.00059 -0.00054
Sn3 -0.00306 -0.00195 0.00521

F13 moved by -0.00641 -0.01356 -0.00001
F1 0.00112 -0.00060 0.00022
F2 -0.00092 -0.00192 -0.00210
F3 -0.00085 -0.00102 -0.00236
F4 0.00006 0.00250 -0.00558
F5 0.00037 0.00034 -0.00065
F6 0.00023 -0.01682 0.01262
F7 -0.00028 0.00005 -0.00014
F8 -0.00165 -0.00297 0.00428
F9 -0.00038 -0.00153 0.00159
F10 -0.00068 0.00027 -0.00110
F11 0.00119 -0.00059 0.00270
F12 0.00017 -0.00039 0.00207
F13 0.01882 0.04089 -0.02708
F14 0.00006 0.00092 -0.00002
F15 0.00317 -0.00116 -0.00109
F16 -0.00003 -0.00032 0.00038
F17 -0.00072 -0.00255 -0.00117
F18 -0.00012 0.00079 0.00052
F19 -0.00120 0.00103 0.00256
F20 0.00001 0.00096 -0.00012
F21 0.00007 0.00025 0.00007
F22 0.00043 -0.00261 0.00125
F23 -0.00322 -0.00189 0.00070
F24 0.00110 -0.00025 -0.00514
F25 -0.00003 -0.00031 0.00030
F26 -0.00525 0.00116 0.00394
F27 -0.00078 0.00135 0.00367
F28 0.00044 0.00009 -0.00086
F29 0.00016 -0.00008 -0.00067
F30 0.00105 -0.00212 0.00133
F31 -0.00025 -0.00028 0.00014
F32 0.00011 0.00031 0.00004
F33 -0.00011 -0.00224 0.00517
F34 -0.00830 -0.00648 0.00502
F35 -0.00034 0.00256 -0.00228
F36 -0.00016 -0.00006 -0.00057
F37 -0.00218 -0.00110 -0.00085
F38 -0.00038 -0.00032 -0.00063
F39 0.00255 -0.00499 -0.01446
F40 -0.00080 -0.00025 0.00062
F41 0.00047 0.00142 0.00006
F42 0.00063 -0.00053 0.00054
F43 -0.00035 -0.00012 -0.00016
F44 0.00038 0.00016 0.00061
Ti1 -0.01008 -0.01631 0.02104
Ti2 -0.00101 0.00965 -0.00189
Mn1 -0.00160 -0.00111 0.00166
Mn2 0.00356 0.00020 -0.00062
Mn3 -0.00022 0.00388 -0.00177
Fe1 0.00044 -0.00121 0.00114
Fe2 0.00011 -0.00050 0.00127
Zr1 0.00085 0.00046 -0.00061
Zr2 0.00051 0.00060 0.00082
Sn1 0.00314 0.00329 0.00158
Sn2 0.00036 -0.00018 -0.00062
Sn3 0.00033 -0.00030 -0.00539

F13 moved by 0.00221 0.00243 0.01464
F1 -0.00517 0.00464 0.00439
F2 -0.00055 -0.00063 -0.00665
F3 -0.00256 -0.00355 0.03581
F4 0.02381 -0.00078 0.00530
F5 0.00059 0.00011 0.00391
F6 -0.00117 -0.02202 -0.00232
F7 0.00236 0.00020 0.00209
F8 -0.00172 -0.00139 0.00485
F9 -0.00051 -0.00188 0.00133
F10 -0.00072 0.00011 0.00034
F11 0.00052 -0.00268 0.00477
F12 0.00196 -0.00261 0.00150
F13 0.01651 0.00438 -0.39791
F14 0.00007 0.00407 0.00232
F15 -0.00014 -0.00048 -0.00203
F16 -0.00019 -0.00042 0.00237
F17 -0.00066 0.00118 -0.00212
F18 0.00016 0.00072 0.00469
F19 -0.00397 0.00116 0.00604
F20 0.00008 0.00094 0.00139
F21 0.00026 0.00029 0.00127
F22 -0.00061 -0.00001 0.00396
F23 0.00488 0.00565 0.00253
F24 0.00076 0.00036 -0.01065
F25 0.00003 -0.00295 0.00238
F26 -0.02519 -0.00201 -0.00143
F27 0.00002 0.00141 0.00409
F28 0.00089 -0.00415 -0.00172
F29 0.00009 0.00051 0.00560
F30 0.00077 -0.00043 0.00174
F31 -0.00008 -0.00064 0.00148
F32 -0.00231 0.00021 0.00220
F33 0.00055 -0.00290 0.00497
F34 -0.00386 -0.00273 -0.00123
F35 -0.00034 0.00206 -0.00671
F36 0.00092 0.00132 0.00124
F37 0.00131 -0.00030 -0.00159
F38 -0.00016 0.00045 0.00657
F39 -0.00102 0.02727 0.00737
F40 -0.00094 -0.00040 0.00407
F41 0.00718 0.00033 0.00868
F42 0.00055 0.00085 0.00227
F43 -0.00064 -0.00050 0.00098
F44 0.00009 0.00037 0.00151
Ti1 -0.01200 -0.00203 0.35008
Ti2 -0.00079 0.00702 0.00745
Mn1 0.00401 -0.00802 -0.00867
Mn2 -0.00023 0.00153 0.00541
Mn3 -0.00006 -0.00690 0.00436
Fe1 -0.00020 -0.00211 -0.01813
Fe2 0.00022 -0.00025 -0.00650
Zr1 0.00030 0.00118 -0.00765
Zr2 -0.00517 0.00704 -0.00690
Sn1 -0.00467 -0.00679 -0.01086
Sn2 0.00026 -0.00185 -0.00963
Sn3 0.00649 0.00608 -0.00863

F13 moved by -0.00221 -0.00243 -0.01464
F1 0.00300 -0.00370 -0.00101
F2 -0.00128 -0.00170 0.00256
F3 0.00216 0.00522 -0.03787
F4 -0.02307 0.00088 -0.00723
F5 0.00013 0.00051 -0.00642
F6 -0.00044 0.02221 -0.00160
F7 -0.00277 -0.00015 -0.00228
F8 -0.00175 -0.00060 0.00375
F9 -0.00014 0.00076 -0.00137
F10 -0.00011 0.00048 -0.00282
F11 0.00002 0.00290 -0.00260
F12 -0.00413 0.00285 0.00058
F13 -0.01875 -0.00745 0.42332
F14 0.00002 -0.00246 -0.00218
F15 0.00324 -0.00053 -0.00023
F16 0.00034 -0.00020 -0.00188
F17 -0.00044 -0.00364 -0.00041
F18 -0.00033 0.00054 -0.00405
F19 0.00181 -0.00201 -0.00203
F20 -0.00006 0.00085 -0.00174
F21 -0.00059 0.00025 -0.00137
F22 0.00017 -0.00427 0.00012
F23 -0.00375 -0.00289 0.00383
F24 0.00177 0.00121 0.00208
F25 -0.00010 0.00232 -0.00213
F26 0.02315 -0.00085 -0.00245
F27 -0.00078 0.00206 0.00259
F28 0.00045 0.00470 -0.00016
F29 0.00023 -0.00064 -0.00624
F30 0.00124 -0.00275 0.00106
F31 -0.00045 0.00042 -0.00130
F32 0.00246 0.00036 -0.00218
F33 0.00078 -0.00252 0.00467
F34 0.00399 0.00559 0.00174
F35 0.00074 0.00241 0.00277
F36 -0.00077 -0.00109 -0.00234
F37 -0.00238 -0.00026 -0.00021
F38 -0.00052 -0.00096 -0.00731
F39 0.00170 -0.02724 -0.00861
F40 -0.00074 0.00016 -0.00360
F41 -0.00428 -0.00072 -0.00502
F42 0.00060 -0.00117 -0.00012
F43 0.00035 0.00045 -0.00154
F44 0.00129 -0.00014 0.00024
Ti1 0.01484 0.00526 -0.38438
Ti2 -0.00123 -0.00532 -0.01095
Mn1 -0.00578 0.00703 0.00894
Mn2 0.00110 -0.00021 -0.00750
Mn3 0.00003 0.00694 -0.00909
Fe1 0.00130 0.00066 0.02056
Fe2 -0.00020 -0.00075 0.00917
Zr1 0.00075 -0.00115 0.00914
Zr2 0.00775 -0.00492 0.01181
Sn1 0.00817 0.01044 0.00603
Sn2 0.00046 0.00114 0.00854
Sn3 -0.00922 -0.00830 0.00875

F14 moved by 0.01500 0.00001 0.00001
F1 -0.00107 0.00048 0.00180
F2 -0.00090 -0.00117 -0.00202
F3 -0.00308 0.00030 -0.00143
F4 0.00052 -0.00005 -0.00111
F5 0.00167 0.00047 -0.00055
F6 -0.00080 0.00003 -0.00212
F7 0.01163 -0.00813 0.00114
F8 -0.00173 -0.00106 0.00440
F9 0.00043 -0.00030 -0.00045
F10 0.00048 0.00048 -0.00110
F11 0.00006 0.00024 0.00136
F12 -0.00104 0.00022 0.00079
F13 0.00036 -0.00055 -0.00303
F14 -0.05239 0.00673 -0.00716
F15 0.00167 -0.00059 -0.00110
F16 0.01761 0.01256 0.00956
F17 -0.00033 -0.00137 -0.00127
F18 -0.00287 -0.00372 -0.00730
F19 -0.00088 -0.00058 0.00205
F20 0.00271 0.00035 -0.00023
F21 0.01025 -0.01014 -0.00121
F22 -0.00009 -0.00219 0.00208
F23 0.00054 0.00140 0.00325
F24 0.00130 0.00077 -0.00430
F25 0.00049 -0.00094 0.00012
F26 -0.00154 -0.00128 -0.00192
F27 -0.00014 0.00162 0.00332
F28 0.00069 0.00036 -0.00094
F29 0.00070 -0.00005 -0.00024
F30 0.00102 -0.00175 0.00144
F31 -0.00017 -0.00085 0.00002
F32 0.00614 0.00844 -0.00162
F33 0.00095 -0.00277 0.00468
F34 0.00007 0.00136 0.00036
F35 0.00023 0.00225 -0.00193
F36 0.00376 0.00167 -0.00051
F37 -0.00038 -0.00022 -0.00105
F38 -0.00153 -0.00078 0.00109
F39 0.00003 0.00035 -0.00060
F40 -0.00176 0.00003 0.00089
F41 0.00111 0.00012 0.00169
F42 -0.00292 0.00038 0.00040
F43 0.00021 0.00120 -0.00099
F44 0.00064 0.00018 0.00077
Ti1 0.00111 0.00043 -0.00138
Ti2 -0.00173 0.00102 -0.00157
Mn1 -0.00143 -0.00030 0.00002
Mn2 -0.00018 0.00054 -0.00141
Mn3 0.00023 0.00001 -0.00218
Fe1 0.01295 -0.01493 0.00331
Fe2 -0.00971 -0.00087 0.00126
Zr1 -0.01288 -0.00230 0.00216
Zr2 0.00259 0.00155 0.00342
Sn1 0.00229 0.00165 -0.00288
Sn2 0.01736 0.01076 0.00283
Sn3 -0.00226 -0.00106 -0.00059

F14 moved by -0.01500 -0.00001 -0.00001
F1 -0.00111 0.00049 0.00171
F2 -0.00093 -0.00117 -0.00213
F3 0.00263 0.00118 0.00028
F4 0.00077 0.00012 -0.00077
F5 -0.00095 0.00015 -0.00195
F6 -0.00080 0.00002 -0.00208
F7 -0.01219 0.00843 -0.00134
F8 -0.00174 -0.00097 0.00422
F9 -0.00107 -0.00084 0.00039
F10 -0.00130 0.00012 -0.00138
F11 0.00050 0.00003 0.00077
F12 -0.00110 -0.00001 0.00141
F13 0.00046 -0.00057 -0.00310
F14 0.05236 -0.00462 0.00751
F15 0.00140 -0.00041 -0.00117
F16 -0.01789 -0.01354 -0.00944
F17 -0.00078 -0.00107 -0.00127
F18 0.00262 0.00507 0.00808
F19 -0.00121 -0.00028 0.00187
F20 -0.00265 0.00144 -0.00012
F21 -0.01042 0.01039 0.00108
F22 -0.00032 -0.00214 0.00197
F23 0.00058 0.00135 0.00318
F24 0.00122 0.00080 -0.00431
F25 -0.00055 0.00018 0.00015
F26 -0.00091 -0.00157 -0.00219
F27 -0.00065 0.00183 0.00338
F28 0.00065 0.00015 -0.00095
F29 -0.00037 -0.00007 -0.00035
F30 0.00099 -0.00143 0.00136
F31 -0.00037 0.00065 0.00017
F32 -0.00603 -0.00770 0.00163
F33 0.00035 -0.00264 0.00499
F34 -0.00005 0.00139 0.00032
F35 0.00015 0.00223 -0.00207
F36 -0.00368 -0.00145 -0.00058
F37 -0.00065 -0.00034 -0.00077
F38 0.00085 0.00023 -0.00170
F39 0.00061 0.00035 -0.00057
F40 0.00008 -0.00027 -0.00039
F41 0.00160 -0.00049 0.00176
F42 0.00407 -0.00059 0.00163
F43 -0.00049 -0.00127 0.00044
F44 0.00072 0.00004 0.00099
Ti1 -0.00113 0.00068 -0.00160
Ti2 -0.00028 0.00064 -0.00183
Mn1 -0.00040 -0.00068 0.00011
Mn2 0.00104 0.00078 -0.00056
Mn3 -0.00026 -0.00002 -0.00239
Fe1 -0.01148 0.01276 -0.00102
Fe2 0.00971 -0.00017 0.00139
Zr1 0.01393 0.00245 -0.00068
Zr2 -0.00001 0.00050 0.00127
Sn1 0.00127 0.00208 -0.00207
Sn2 -0.01635 -0.01103 -0.00378
Sn3 -0.00049 -0.00119 0.00052

F14 moved by 0.00641 0.01356 0.00001
F1 -0.00121 0.00054 0.00124
F2 -0.00060 -0.00128 -0.00449
F3 -0.00343 0.01278 0.02904
F4 -0.00175 -0.00032 0.00016
F5 0.00154 0.00174 0.00016
F6 -0.00103 0.00340 -0.00086
F7 -0.01847 0.00101 -0.00128
F8 -0.00173 0.00189 0.00351
F9 -0.00057 0.00131 -0.00217
F10 0.00031 0.00017 0.00210
F11 0.00142 0.00022 0.00197
F12 -0.00116 -0.00024 0.00330
F13 0.00031 -0.00058 0.00000
F14 -0.01595 -0.19503 -0.01531
F15 0.00009 -0.00031 -0.00183
F16 0.03030 0.01011 0.01230
F17 -0.00046 -0.00266 -0.00127
F18 -0.00497 0.00559 0.02323
F19 -0.00107 -0.00177 0.00211
F20 0.00161 -0.00619 -0.00037
F21 -0.01917 0.00641 0.00038
F22 -0.00134 -0.00213 0.00146
F23 0.00072 0.00150 0.00311
F24 0.00119 0.00118 -0.00455
F25 0.00030 0.02305 -0.00038
F26 0.00097 -0.00175 -0.00062
F27 -0.00149 0.00274 0.00389
F28 0.00072 0.00437 -0.00140
F29 0.00043 -0.00007 -0.00358
F30 0.00091 0.00041 0.00160
F31 -0.00038 0.01002 0.00025
F32 0.02553 0.01378 -0.00449
F33 -0.00086 -0.00300 0.00639
F34 -0.00006 0.00129 0.00071
F35 0.00019 0.00217 -0.00138
F36 0.00359 -0.00104 -0.00155
F37 0.00072 -0.00006 -0.00152
F38 -0.00172 0.00115 -0.01707
F39 0.00029 -0.00479 -0.00062
F40 -0.00073 0.00288 0.00297
F41 0.00172 -0.00417 0.00230
F42 0.00045 0.01808 -0.03085
F43 0.00558 0.00461 -0.00129
F44 0.00192 -0.00007 0.00023
Ti1 0.00177 0.00481 -0.01739
Ti2 -0.00071 -0.00130 -0.00013
Mn1 -0.00075 -0.00052 0.00246
Mn2 -0.00011 -0.00041 -0.00379
Mn3 -0.00187 0.00022 0.01056
Fe1 0.00007 0.05910 -0.00446
Fe2 -0.00589 -0.00166 0.00131
Zr1 -0.00866 -0.00942 0.00415
Zr2 0.00011 -0.00188 -0.00948
Sn1 0.00122 0.00340 0.00511
Sn2 0.01271 0.04307 0.00838
Sn3 -0.00060 -0.00235 -0.00224

F14 moved by -0.00641 -0.01356 -0.00001
F1 -0.00097 0.00043 0.00227
F2 -0.00123 -0.00106 0.00038
F3 0.00286 -0.01108 -0.02959
F4 0.00303 0.00038 -0.00204
F5 -0.00083 -0.00111 -0.00265
F6 -0.00057 -0.00334 -0.00333
F7 0.01815 -0.00114 0.00114
F8 -0.00174 -0.00390 0.00511
F9 -0.00009 -0.00242 0.00210
F10 -0.00114 0.00040 -0.00458
F11 -0.00086 0.00005 0.00016
F12 -0.00098 0.00045 -0.00109
F13 0.00050 -0.00054 -0.00611
F14 0.01816 0.19746 0.01821
F15 0.00298 -0.00069 -0.00044
F16 -0.03081 -0.01076 -0.01223
F17 -0.00065 0.00023 -0.00129
F18 0.00490 -0.00405 -0.02255
F19 -0.00102 0.00090 0.00181
F20 -0.00162 0.00797 0.00004
F21 0.01899 -0.00576 -0.00046
F22 0.00092 -0.00220 0.00259
F23 0.00039 0.00125 0.00333
F24 0.00133 0.00039 -0.00406
F25 -0.00037 -0.02352 0.00065
F26 -0.00341 -0.00112 -0.00349
F27 0.00070 0.00073 0.00281
F28 0.00062 -0.00389 -0.00049
F29 -0.00010 -0.00007 0.00299
F30 0.00110 -0.00359 0.00121
F31 -0.00013 -0.01024 -0.00007
F32 -0.02486 -0.01285 0.00439
F33 0.00215 -0.00240 0.00328
F34 0.00008 0.00146 -0.00004
F35 0.00018 0.00231 -0.00262
F36 -0.00342 0.00134 0.00049
F37 -0.00176 -0.00048 -0.00029
F38 0.00101 -0.00173 0.01631
F39 0.00035 0.00547 -0.00058
F40 -0.00093 -0.00310 -0.00249
F41 0.00100 0.00378 0.00117
F42 0.00078 -0.01874 0.03375
F43 -0.00595 -0.00468 0.00074
F44 -0.00055 0.00029 0.00153
Ti1 -0.00179 -0.00360 0.01435
Ti2 -0.00129 0.00292 -0.00324
Mn1 -0.00108 -0.00044 -0.00233
Mn2 0.00098 0.00175 0.00185
Mn3 0.00186 -0.00027 -0.01524
Fe1 -0.00043 -0.05250 0.00548
Fe2 0.00575 0.00077 0.00130
Zr1 0.00983 0.00930 -0.00275
Zr2 0.00247 0.00390 0.01415
Sn1 0.00235 0.00035 -0.01007
Sn2 -0.01275 -0.05308 -0.01158
Sn3 -0.00214 0.00008 0.00217

F14 moved by 0.00221 0.00243 0.01464
F1 -0.00116 0.00054 0.00243
F2 -0.00095 -0.00120 -0.00073
F3 -0.00206 0.01407 0.01098
F4 -0.00068 0.00010 -0.00037
F5 0.00084 0.00072 -0.00152
F6 -0.00091 0.00182 -0.00125
F7 -0.00132 -0.00107 -0.00263
F8 -0.00184 -0.00114 0.00485
F9 -0.00018 -0.00005 -0.00174
F10 0.00011 0.00056 -0.00172
F11 0.00131 0.00019 0.00173
F12 -0.00117 -0.00008 0.00418
F13 0.00031 -0.00041 -0.00028
F14 -0.01380 -0.04740 -0.06974
F15 0.00224 -0.00060 -0.00084
F16 0.01879 0.00983 0.00364
F17 -0.00041 -0.00158 -0.00103
F18 -0.00535 0.01724 0.02690
F19 -0.00108 -0.00088 0.00222
F20 0.00047 -0.00047 -0.00120
F21 -0.00344 0.00061 -0.00280
F22 0.00023 -0.00221 0.00234
F23 0.00059 0.00129 0.00425
F24 0.00132 0.00093 -0.00298
F25 0.00001 0.00370 -0.00047
F26 -0.00008 -0.00129 -0.00124
F27 -0.00123 0.00230 0.00400
F28 0.00065 0.00026 -0.00063
F29 0.00026 -0.00002 -0.00114
F30 0.00103 -0.00063 0.00171
F31 -0.00049 0.00147 -0.00093
F32 0.00275 0.00139 -0.00305
F33 -0.00075 -0.00276 0.00629
F34 -0.00017 0.00141 0.00152
F35 0.00022 0.00224 -0.00103
F36 -0.00135 -0.00158 -0.00271
F37 -0.00114 -0.00031 -0.00076
F38 0.00004 -0.00431 0.00331
F39 0.00012 0.00012 0.00086
F40 -0.00033 0.00172 0.00039
F41 0.00163 -0.00130 0.00293
F42 -0.00035 -0.01246 0.00675
F43 0.00034 0.00115 -0.00216
F44 0.00008 -0.00005 0.00115
Ti1 0.00108 -0.00131 -0.01178
Ti2 -0.00127 0.00008 -0.00313
Mn1 -0.00063 -0.00045 -0.00089
Mn2 0.00008 0.00061 -0.00265
Mn3 0.00034 0.00133 -0.00626
Fe1 0.00366 -0.00741 0.01479
Fe2 -0.00147 -0.00080 0.00440
Zr1 -0.00327 -0.00153 0.00896
Zr2 -0.00030 -0.00268 -0.00820
Sn1 0.00197 0.00334 -0.00655
Sn2 0.00717 0.02837 0.02448
Sn3 -0.00046 -0.00139 -0.00269

F14 moved by -0.00221 -0.00243 -0.01464
F1 -0.00102 0.00044 0.00109
F2 -0.00087 -0.00114 -0.00342
F3 0.00155 -0.01214 -0.01188
F4 0.00196 -0.00003 -0.00151
F5 -0.00012 -0.00009 -0.00094
F6 -0.00069 -0.00174 -0.00294
F7 0.00109 0.00107 0.00248
F8 -0.00163 -0.00088 0.00377
F9 -0.00047 -0.00107 0.00164
F10 -0.00093 0.00004 -0.00081
F11 -0.00076 0.00008 0.00040
F12 -0.00097 0.00030 -0.00201
F13 0.00051 -0.00070 -0.00585
F14 0.01394 0.05151 0.07012
F15 0.00083 -0.00041 -0.00144
F16 -0.01905 -0.01064 -0.00320
F17 -0.00069 -0.00086 -0.00152
F18 0.00549 -0.01658 -0.02717
F19 -0.00100 0.00002 0.00170
F20 -0.00045 0.00227 0.00086
F21 0.00305 -0.00001 0.00271
F22 -0.00064 -0.00212 0.00171
F23 0.00053 0.00146 0.00218
F24 0.00120 0.00064 -0.00563
F25 -0.00008 -0.00444 0.00076
F26 -0.00236 -0.00157 -0.00288
F27 0.00046 0.00115 0.00269
F28 0.00069 0.00024 -0.00127
F29 0.00007 -0.00011 0.00059
F30 0.00098 -0.00257 0.00109
F31 -0.00004 -0.00171 0.00111
F32 -0.00274 -0.00087 0.00309
F33 0.00207 -0.00264 0.00336
F34 0.00020 0.00134 -0.00085
F35 0.00015 0.00224 -0.00298
F36 0.00151 0.00183 0.00159
F37 0.00011 -0.00024 -0.00106
F38 -0.00074 0.00388 -0.00402
F39 0.00051 0.00057 -0.00201
F40 -0.00136 -0.00198 0.00013
F41 0.00108 0.00095 0.00052
F42 0.00147 0.01196 -0.00462
F43 -0.00064 -0.00122 0.00161
F44 0.00129 0.00028 0.00061
Ti1 -0.00108 0.00240 0.00873
Ti2 -0.00075 0.00157 -0.00023
Mn1 -0.00120 -0.00051 0.00099
Mn2 0.00079 0.00071 0.00072
Mn3 -0.00037 -0.00132 0.00168
Fe1 -0.00244 0.00512 -0.01235
Fe2 0.00146 -0.00020 -0.00176
Zr1 0.00436 0.00161 -0.00749
Zr2 0.00293 0.00478 0.01299
Sn1 0.00159 0.00037 0.00161
Sn2 -0.00648 -0.03015 -0.02531
Sn3 -0.00231 -0.00086 0.00260

F15 moved by 0.01500 0.00001 0.00001
F1 -0.00192 0.00038 0.00070
F2 0.01554 -0.00210 -0.00999
F3 -0.00023 -0.00113 0.00020
F4 -0.00224 0.00017 -0.00086
F5 0.00023 0.00030 -0.00235
F6 0.00599 -0.03397 -0.00287
F7 -0.00040 0.00019 0.00005
F8 -0.00085 -0.00137 0.00434
F9 0.01049 -0.00303 -0.03258
F10 -0.00047 0.00239 0.00056
F11 0.00098 -0.00006 0.00084
F12 -0.00297 0.00015 -0.00025
F13 0.00062 -0.00246 -0.00449
F14 0.00018 -0.00082 0.00106
F15 -0.33341 -0.01122 -0.00849
F16 0.00190 -0.00020 -0.00013
F17 0.00869 0.03569 -0.00547
F18 -0.00021 0.00070 0.00055
F19 -0.00109 0.00022 0.00189
F20 -0.00053 0.00281 -0.00048
F21 -0.00441 0.00036 -0.00027
F22 -0.00109 -0.00291 0.00285
F23 0.00263 0.00077 0.00354
F24 0.01233 -0.00023 0.02307
F25 0.00001 -0.00252 -0.00075
F26 0.00238 -0.00182 -0.00228
F27 -0.00106 0.00240 0.00422
F28 0.01086 0.04414 0.00448
F29 0.00003 -0.00001 -0.00051
F30 0.00007 -0.00155 0.00116
F31 -0.00018 0.00078 0.00114
F32 0.00033 0.00021 0.00022
F33 0.00013 -0.00222 0.00476
F34 0.00190 0.00260 0.00139
F35 0.00005 0.00379 -0.00460
F36 0.00136 0.00128 -0.00303
F37 0.04899 -0.00244 -0.01288
F38 -0.00022 -0.00042 -0.00008
F39 0.00755 -0.03627 0.00065
F40 -0.00073 -0.00021 0.00037
F41 0.00137 -0.00048 0.00170
F42 0.00844 -0.00136 0.01699
F43 0.00399 0.00003 -0.00056
F44 0.00093 0.00021 0.00076
Ti1 -0.00097 0.03325 0.00191
Ti2 0.17335 0.00846 0.01904
Mn1 0.00188 -0.00034 0.00110
Mn2 0.00115 -0.02463 0.00286
Mn3 0.03241 -0.00398 -0.01299
Fe1 0.00011 0.00188 0.00020
Fe2 0.00003 -0.00277 -0.00034
Zr1 -0.00125 -0.00292 0.01467
Zr2 0.00389 0.00059 0.00309
Sn1 -0.00131 0.00313 -0.00336
Sn2 -0.00145 -0.00042 -0.00938
Sn3 -0.00379 -0.00296 -0.00141

F15 moved by -0.01500 -0.00001 -0.00001
F1 -0.00026 0.00061 0.00270
F2 -0.01750 -0.00017 0.00652
F3 -0.00023 0.00271 -0.00132
F4 0.00365 -0.00007 -0.00105
F5 0.00049 0.00033 -0.00010
F6 -0.00770 0.03399 -0.00135
F7 0.00004 -0.00013 -0.00021
F8 -0.00262 -0.00064 0.00431
F9 -0.01130 0.00184 0.03227
F10 -0.00035 -0.00182 -0.00318
F11 -0.00039 0.00034 0.00131
F12 0.00084 0.00000 0.00228
F13 0.00019 0.00136 -0.00159
F14 -0.00008 0.00251 -0.00090
F15 0.32266 0.00969 0.00588
F16 -0.00176 -0.00041 0.00062
F17 -0.00994 -0.03757 0.00283
F18 0.00004 0.00055 0.00012
F19 -0.00099 -0.00107 0.00203
F20 0.00055 -0.00104 0.00015
F21 0.00412 0.00018 0.00020
F22 0.00065 -0.00142 0.00120
F23 -0.00153 0.00196 0.00293
F24 -0.00981 0.00177 -0.03100
F25 -0.00008 0.00185 0.00104
F26 -0.00495 -0.00106 -0.00184
F27 0.00025 0.00106 0.00248
F28 -0.00950 -0.04503 -0.00656
F29 0.00029 -0.00012 -0.00008
F30 0.00195 -0.00162 0.00164
F31 -0.00034 -0.00100 -0.00096
F32 -0.00024 0.00036 -0.00018
F33 0.00115 -0.00319 0.00492
F34 -0.00189 0.00017 -0.00068
F35 0.00033 0.00070 0.00074
F36 -0.00126 -0.00107 0.00191
F37 -0.04816 0.00186 0.01081
F38 -0.00046 -0.00010 -0.00059
F39 -0.00694 0.03801 -0.00191
F40 -0.00094 -0.00002 0.00012
F41 0.00135 0.00008 0.00176
F42 -0.00718 0.00110 -0.01528
F43 -0.00431 -0.00009 0.00000
F44 0.00047 0.00002 0.00101
Ti1 0.00097 -0.03257 -0.00493
Ti2 -0.15408 -0.00652 -0.02142
Mn1 -0.00371 -0.00063 -0.00087
Mn2 -0.00029 0.02619 -0.00495
Mn3 -0.04135 0.00418 0.00792
Fe1 0.00098 -0.00338 0.00197
Fe2 -0.00003 0.00178 0.00303
Zr1 0.00244 0.00302 -0.01337
Zr2 -0.00130 0.00150 0.00176
Sn1 0.00490 0.00065 -0.00167
Sn2 0.00212 -0.00032 0.00830
Sn3 0.00105 0.00066 0.00123

F15 moved by 0.00641 0.01356 0.00001
F1 -0.00145 0.00058 -0.00026
F2 0.00616 -0.00390 -0.00548
F3 -0.00037 0.00054 0.00010
F4 -0.00057 0.00138 -0.00094
F5 0.00035 0.00033 -0.00154
F6 -0.00822 -0.00369 -0.00245
F7 -0.00028 0.00018 -0.00001
F8 -0.00133 -0.00146 0.00432
F9 0.00121 -0.00522 -0.00969
F10 -0.00030 0.00176 -0.00064
F11 0.00033 0.00008 0.00108
F12 -0.00192 0.00090 0.00360
F13 0.00037 -0.00065 -0.00377
F14 0.00002 0.00036 0.00039
F15 -0.14907 -0.03309 -0.00627
F16 0.00074 -0.00030 0.00008
F17 0.02007 0.02565 -0.00400
F18 -0.00010 0.00077 0.00068
F19 -0.00104 0.00021 0.00188
F20 -0.00017 0.00178 -0.00041
F21 -0.00180 0.00014 -0.00015
F22 -0.00083 -0.00250 0.00232
F23 0.00140 0.00107 0.00308
F24 0.00559 -0.00268 0.00747
F25 -0.00006 -0.00130 -0.00014
F26 -0.00034 -0.00017 -0.00209
F27 -0.00049 0.00188 0.00382
F28 0.01088 0.02480 0.00231
F29 0.00008 -0.00013 -0.00095
F30 0.00062 -0.00227 0.00125
F31 -0.00013 0.00012 0.00068
F32 0.00018 0.00032 0.00009
F33 0.00066 -0.00234 0.00490
F34 0.00086 0.00189 0.00108
F35 0.00027 0.00357 -0.00321
F36 0.00043 0.00001 -0.00223
F37 0.02166 0.00067 -0.00606
F38 -0.00030 -0.00029 -0.00023
F39 0.00025 -0.00824 -0.00003
F40 -0.00089 -0.00036 0.00064
F41 0.00131 0.00019 0.00173
F42 0.00312 -0.00208 0.00694
F43 0.00140 -0.00017 -0.00035
F44 0.00101 0.00018 0.00076
Ti1 0.00150 0.00289 -0.00077
Ti2 0.07395 0.01494 0.00597
Mn1 0.00035 0.00007 0.00219
Mn2 -0.00008 -0.01758 0.00116
Mn3 0.01462 0.00178 -0.00704
Fe1 0.00054 -0.00018 0.00050
Fe2 -0.00019 -0.00191 0.00086
Zr1 -0.00005 0.00001 0.00629
Zr2 0.00252 0.00105 0.00031
Sn1 0.00048 0.00228 -0.00254
Sn2 -0.00032 0.00018 -0.00415
Sn3 -0.00259 -0.00207 -0.00107

F15 moved by -0.00641 -0.01356 -0.00001
F1 -0.00072 0.00039 0.00379
F2 -0.00797 0.00164 0.00143
F3 -0.00008 0.00101 -0.00116
F4 0.00195 -0.00130 -0.00094
F5 0.00038 0.00029 -0.00093
F6 0.00662 0.00385 -0.00175
F7 -0.00007 -0.00013 -0.00015
F8 -0.00214 -0.00055 0.00431
F9 -0.00204 0.00406 0.00980
F10 -0.00052 -0.00118 -0.00191
F11 0.00024 0.00019 0.00105
F12 -0.00022 -0.00069 -0.00141
F13 0.00045 -0.00046 -0.00237
F14 0.00007 0.00132 -0.00023
F15 0.14973 0.03253 0.00389
F16 -0.00059 -0.00031 0.00042
F17 -0.02034 -0.02730 0.00135
F18 -0.00007 0.00050 0.00000
F19 -0.00104 -0.00108 0.00204
F20 0.00019 -0.00001 0.00007
F21 0.00148 0.00040 0.00006
F22 0.00042 -0.00183 0.00173
F23 -0.00028 0.00168 0.00335
F24 -0.00315 0.00417 -0.01604
F25 0.00000 0.00061 0.00042
F26 -0.00218 -0.00270 -0.00203
F27 -0.00029 0.00158 0.00288
F28 -0.00993 -0.02474 -0.00429
F29 0.00025 0.00000 0.00039
F30 0.00140 -0.00090 0.00155
F31 -0.00039 -0.00034 -0.00050
F32 -0.00009 0.00026 -0.00004
F33 0.00064 -0.00307 0.00477
F34 -0.00084 0.00086 -0.00040
F35 0.00010 0.00091 -0.00076
F36 -0.00029 0.00021 0.00111
F37 -0.02265 -0.00108 0.00424
F38 -0.00039 -0.00023 -0.00044
F39 0.00038 0.00891 -0.00114
F40 -0.00079 0.00011 -0.00013
F41 0.00140 -0.00057 0.00173
F42 -0.00192 0.00180 -0.00482
F43 -0.00170 0.00012 -0.00020
F44 0.00036 0.00005 0.00100
Ti1 -0.00154 -0.00182 -0.00223
Ti2 -0.07332 -0.01466 -0.00930
Mn1 -0.00219 -0.00105 -0.00207
Mn2 0.00097 0.01893 -0.00313
Mn3 -0.01521 -0.00145 0.00240
Fe1 0.00054 -0.00130 0.00165
Fe2 0.00020 0.00091 0.00180
Zr1 0.00113 0.00008 -0.00489
Zr2 0.00009 0.00102 0.00444
Sn1 0.00310 0.00144 -0.00240
Sn2 0.00104 -0.00094 0.00301
Sn3 -0.00017 -0.00018 0.00098

F15 moved by 0.00221 0.00243 0.01464
F1 -0.00124 0.00000 0.00317
F2 -0.01017 -0.00165 -0.00113
F3 -0.00024 0.00070 -0.00130
F4 -0.00011 0.00027 -0.00131
F5 0.00057 0.00044 0.00052
F6 -0.00105 -0.00528 -0.00476
F7 -0.00012 0.00008 0.00017
F8 -0.00153 -0.00108 0.00470
F9 -0.01772 0.00060 0.01149
F10 -0.00042 0.00066 -0.00164
F11 0.00007 0.00016 0.00142
F12 -0.00150 0.00176 0.00488
F13 0.00047 -0.00079 -0.00419
F14 0.00009 -0.00012 0.00063
F15 -0.05515 -0.00924 -0.04806
F16 -0.00006 -0.00047 0.00084
F17 0.00190 0.00657 -0.00627
F18 -0.00001 0.00083 0.00187
F19 -0.00100 -0.00077 0.00221
F20 0.00002 0.00023 0.00018
F21 -0.00016 0.00027 0.00084
F22 -0.00017 -0.00242 0.00246
F23 0.00102 0.00088 0.00341
F24 0.01801 0.00034 0.00295
F25 -0.00003 0.00027 0.00065
F26 -0.00053 -0.00129 -0.00243
F27 -0.00021 0.00195 0.00403
F28 0.00485 0.00977 -0.00147
F29 0.00017 0.00003 0.00135
F30 0.00080 -0.00183 0.00172
F31 -0.00012 0.00079 0.00078
F32 -0.00003 0.00030 0.00028
F33 0.00075 -0.00247 0.00511
F34 0.00049 0.00202 0.00081
F35 0.00019 0.00261 -0.00314
F36 -0.00030 -0.00073 -0.00118
F37 0.01324 -0.00038 -0.00277
F38 -0.00032 -0.00025 0.00089
F39 0.00143 -0.00494 -0.00144
F40 -0.00105 -0.00019 0.00184
F41 0.00132 0.00000 0.00204
F42 0.00924 -0.00118 0.00842
F43 0.00019 0.00021 0.00040
F44 0.00042 0.00007 0.00108
Ti1 0.00022 0.00493 0.00181
Ti2 0.02335 0.00291 0.02109
Mn1 -0.00045 0.00030 -0.00277
Mn2 0.00041 -0.00523 0.00178
Mn3 0.01141 -0.00047 0.00854
Fe1 0.00056 -0.00072 0.00005
Fe2 -0.00007 -0.00095 -0.00013
Zr1 0.00200 0.00200 -0.00399
Zr2 0.00194 0.00008 -0.00301
Sn1 0.00102 0.00256 -0.00440
Sn2 -0.00036 -0.00033 -0.00656
Sn3 -0.00206 -0.00185 -0.00248

F15 moved by -0.00221 -0.00243 -0.01464
F1 -0.00093 0.00096 0.00035
F2 0.00821 -0.00072 -0.00292
F3 -0.00022 0.00084 0.00027
F4 0.00139 -0.00020 -0.00057
F5 0.00015 0.00019 -0.00300
F6 -0.00063 0.00544 0.00055
F7 -0.00023 -0.00003 -0.00033
F8 -0.00194 -0.00094 0.00392
F9 0.01750 -0.00178 -0.01179
F10 -0.00040 -0.00008 -0.00084
F11 0.00048 0.00011 0.00071
F12 -0.00064 -0.00149 -0.00263
F13 0.00035 -0.00032 -0.00196
F14 0.00001 0.00182 -0.00047
F15 0.05861 0.00836 0.04619
F16 0.00020 -0.00014 -0.00035
F17 -0.00309 -0.00911 0.00369
F18 -0.00016 0.00044 -0.00120
F19 -0.00108 -0.00010 0.00170
F20 0.00000 0.00157 -0.00052
F21 -0.00016 0.00027 -0.00094
F22 -0.00024 -0.00191 0.00159
F23 0.00010 0.00187 0.00301
F24 -0.01493 0.00120 -0.01136
F25 -0.00003 -0.00097 -0.00038
F26 -0.00191 -0.00157 -0.00169
F27 -0.00056 0.00151 0.00267
F28 -0.00355 -0.00921 -0.00037
F29 0.00015 -0.00016 -0.00193
F30 0.00121 -0.00136 0.00108
F31 -0.00041 -0.00104 -0.00060
F32 0.00013 0.00028 -0.00023
F33 0.00056 -0.00293 0.00455
F34 -0.00046 0.00074 -0.00015
F35 0.00019 0.00187 -0.00088
F36 0.00045 0.00098 0.00009
F37 -0.01448 -0.00016 0.00104
F38 -0.00036 -0.00027 -0.00157
F39 -0.00078 0.00556 0.00028
F40 -0.00064 -0.00006 -0.00134
F41 0.00139 -0.00037 0.00141
F42 -0.00843 0.00093 -0.00660
F43 -0.00050 -0.00028 -0.00096
F44 0.00095 0.00015 0.00068
Ti1 -0.00024 -0.00385 -0.00481
Ti2 -0.02643 -0.00140 -0.02499
Mn1 -0.00139 -0.00126 0.00289
Mn2 0.00045 0.00657 -0.00373
Mn3 -0.01090 0.00049 -0.01302
Fe1 0.00052 -0.00076 0.00208
Fe2 0.00008 -0.00004 0.00275
Zr1 -0.00095 -0.00196 0.00546
Zr2 0.00067 0.00198 0.00774
Sn1 0.00254 0.00117 -0.00052
Sn2 0.00108 -0.00042 0.00550
Sn3 -0.00070 -0.00041 0.00241

F16 moved by 0.01500 0.00001 0.00001
F1 -0.00099 0.00030 0.00169
F2 -0.00105 -0.00120 -0.00190
F3 -0.00070 0.00216 0.00153
F4 0.00002 -0.00010 -0.00111
F5 0.01906 0.00832 0.01708
F6 -0.00093 0.00178 -0.00261
F7 -0.00324 -0.00067 -0.00013
F8 -0.00186 0.00042 0.00458
F9 0.00063 0.00296 -0.01463
F10 -0.00010 -0.00076 -0.00203
F11 -0.00423 0.00060 0.00130
F12 -0.00105 0.00003 -0.00202
F13 0.00030 -0.00039 -0.00334
F14 0.01796 0.02653 0.01276
F15 0.00336 -0.00063 -0.00152
F16 -0.15082 0.02276 -0.00484
F17 -0.00017 -0.00185 -0.00220
F18 0.02043 -0.00204 -0.01531
F19 -0.00057 -0.00244 0.00306
F20 0.01325 -0.01400 -0.00288
F21 0.01645 0.00003 0.00283
F22 -0.00061 -0.00214 0.00193
F23 0.00050 0.00166 0.00278
F24 0.00128 0.00103 -0.00626
F25 -0.00013 0.00818 0.00024
F26 -0.00098 -0.00140 -0.00204
F27 0.00340 0.00164 0.00330
F28 0.00067 0.00003 -0.00085
F29 0.00038 -0.00154 0.00077
F30 0.00135 -0.00429 0.00031
F31 0.00002 -0.00368 0.00117
F32 0.00279 0.00045 -0.00007
F33 0.00414 -0.00291 0.00358
F34 0.00008 0.00129 -0.00002
F35 0.00026 0.00216 -0.00255
F36 -0.00210 -0.00570 -0.01692
F37 -0.00197 -0.00003 -0.00158
F38 -0.00049 0.00112 -0.00107
F39 0.00006 0.00054 -0.00038
F40 0.00572 -0.01518 -0.01329
F41 0.00098 0.00156 0.00037
F42 0.00065 -0.00132 0.00607
F43 -0.02512 -0.00109 0.00199
F44 0.00134 0.00019 0.00072
Ti1 0.00097 -0.00084 -0.00225
Ti2 -0.00154 0.00030 0.00657
Mn1 -0.00232 0.00327 -0.00059
Mn2 -0.00003 0.00197 0.00054
Mn3 0.00094 0.00026 -0.00474
Fe1 0.00382 -0.01626 0.00154
Fe2 -0.00048 0.01186 0.00161
Zr1 0.02215 -0.00413 0.00472
Zr2 0.00087 0.00379 0.02122
Sn1 0.00188 -0.00121 -0.00044
Sn2 0.05955 -0.01971 0.01291
Sn3 -0.00384 -0.00169 -0.00960

F16 moved by -0.01500 -0.00001 -0.00001
F1 -0.00119 0.00067 0.00183
F2 -0.00078 -0.00114 -0.00225
F3 0.00024 -0.00061 -0.00258
F4 0.00127 0.00017 -0.00077
F5 -0.01891 -0.00804 -0.02009
F6 -0.00067 -0.00175 -0.00158
F7 0.00290 0.00066 -0.00006
F8 -0.00160 -0.00245 0.00404
F9 -0.00128 -0.00415 0.01491
F10 -0.00072 0.00136 -0.00046
F11 0.00483 -0.00030 0.00091
F12 -0.00109 0.00020 0.00423
F13 0.00052 -0.00073 -0.00278
F14 -0.01752 -0.02432 -0.01223
F15 -0.00031 -0.00037 -0.00075
F16 0.14756 -0.01914 0.00097
F17 -0.00094 -0.00057 -0.00034
F18 -0.01995 0.00329 0.01550
F19 -0.00150 0.00158 0.00086
F20 -0.01368 0.01625 0.00265
F21 -0.01693 0.00050 -0.00295
F22 0.00020 -0.00220 0.00212
F23 0.00061 0.00109 0.00366
F24 0.00125 0.00053 -0.00232
F25 0.00009 -0.00898 0.00001
F26 -0.00147 -0.00146 -0.00207
F27 -0.00422 0.00180 0.00339
F28 0.00066 0.00047 -0.00104
F29 -0.00004 0.00143 -0.00136
F30 0.00066 0.00111 0.00250
F31 -0.00057 0.00347 -0.00099
F32 -0.00271 0.00015 0.00011
F33 -0.00284 -0.00249 0.00606
F34 -0.00004 0.00147 0.00070
F35 0.00012 0.00232 -0.00145
F36 0.00257 0.00609 0.01591
F37 0.00096 -0.00053 -0.00024
F38 -0.00022 -0.00166 0.00039
F39 0.00057 0.00016 -0.00079
F40 -0.00755 0.01476 0.01367
F41 0.00170 -0.00194 0.00310
F42 0.00048 0.00100 -0.00392
F43 0.02499 0.00160 -0.00307
F44 0.00003 0.00004 0.00103
Ti1 -0.00099 0.00197 -0.00077
Ti2 -0.00050 0.00134 -0.01007
Mn1 0.00047 -0.00423 0.00069
Mn2 0.00090 -0.00066 -0.00249
Mn3 -0.00096 -0.00025 0.00013
Fe1 -0.00266 0.01481 0.00067
Fe2 0.00040 -0.01299 0.00102
Zr1 -0.02468 0.00285 -0.00147
Zr2 0.00193 -0.00172 -0.01651
Sn1 0.00171 0.00497 -0.00452
Sn2 -0.05206 0.01519 -0.01072
Sn3 0.00096 -0.00059 0.00959

F16 moved by 0.00641 0.01356 0.00001
F1 -0.00109 0.00053 0.00147
F2 -0.00094 -0.00116 -0.00222
F3 -0.00020 0.00205 0.00149
F4 0.00028 0.00005 -0.00087
F5 0.01401 0.00291 0.01065
F6 -0.00082 0.00132 -0.00244
F7 -0.00238 0.00440 0.00170
F8 -0.00175 0.00041 0.00441
F9 0.00032 0.00108 -0.00848
F10 -0.00048 0.00026 -0.00086
F11 -0.00123 -0.00029 0.00170
F12 -0.00091 0.00015 0.00036
F13 0.00037 -0.00048 -0.00329
F14 0.01967 0.01665 0.01251
F15 0.00241 -0.00060 -0.00146
F16 -0.04395 -0.09779 0.03733
F17 -0.00044 -0.00198 -0.00151
F18 0.01048 -0.00395 -0.00660
F19 -0.00141 -0.00115 0.00178
F20 -0.00064 -0.00505 0.00116
F21 0.00931 -0.00046 0.00172
F22 -0.00066 -0.00190 0.00173
F23 0.00057 0.00165 0.00275
F24 0.00125 0.00097 -0.00550
F25 0.00130 0.00629 0.00039
F26 -0.00089 -0.00134 -0.00200
F27 0.00084 0.00166 0.00369
F28 0.00052 0.00068 -0.00115
F29 -0.00023 0.00022 -0.00034
F30 0.00101 -0.00132 0.00162
F31 -0.00136 0.00168 0.00036
F32 0.00174 0.00188 0.00004
F33 0.00196 -0.00318 0.00436
F34 0.00001 0.00124 0.00015
F35 0.00020 0.00218 -0.00227
F36 -0.00541 -0.00715 -0.00178
F37 -0.00100 -0.00043 -0.00149
F38 0.00038 0.00148 -0.00172
F39 0.00025 0.00005 -0.00041
F40 -0.01060 0.00452 0.00619
F41 0.00188 -0.00010 0.00040
F42 -0.00012 -0.00167 0.00206
F43 -0.00726 0.03043 -0.03423
F44 0.00123 0.00029 0.00069
Ti1 0.00016 -0.00045 -0.00241
Ti2 -0.00147 0.00125 0.00337
Mn1 -0.00053 -0.00130 0.00092
Mn2 0.00040 0.00072 -0.00063
Mn3 0.00053 0.00053 -0.00216
Fe1 -0.00192 -0.01603 -0.00026
Fe2 0.00350 -0.00210 0.00011
Zr1 0.01948 0.02694 -0.00969
Zr2 0.00135 0.00713 0.00635
Sn1 0.00076 -0.00124 0.00078
Sn2 -0.00677 0.02932 -0.01350
Sn3 -0.00170 0.00020 -0.00494

F16 moved by -0.00641 -0.01356 -0.00001
F1 -0.00109 0.00044 0.00205
F2 -0.00089 -0.00118 -0.00193
F3 -0.00026 -0.00051 -0.00253
F4 0.00101 0.00002 -0.00101
F5 -0.01368 -0.00232 -0.01341
F6 -0.00078 -0.00127 -0.00175
F7 0.00199 -0.00422 -0.00181
F8 -0.00172 -0.00242 0.00421
F9 -0.00096 -0.00225 0.00851
F10 -0.00034 0.00033 -0.00163
F11 0.00182 0.00057 0.00046
F12 -0.00123 0.00007 0.00185
F13 0.00044 -0.00064 -0.00284
F14 -0.01906 -0.01480 -0.01196
F15 0.00065 -0.00040 -0.00082
F16 0.04549 0.09787 -0.03910
F17 -0.00066 -0.00045 -0.00104
F18 -0.01059 0.00514 0.00726
F19 -0.00067 0.00029 0.00213
F20 0.00068 0.00689 -0.00151
F21 -0.00976 0.00099 -0.00185
F22 0.00023 -0.00243 0.00232
F23 0.00055 0.00110 0.00368
F24 0.00127 0.00060 -0.00310
F25 -0.00136 -0.00701 -0.00012
F26 -0.00155 -0.00152 -0.00211
F27 -0.00165 0.00179 0.00300
F28 0.00082 -0.00018 -0.00074
F29 0.00055 -0.00033 -0.00025
F30 0.00100 -0.00184 0.00120
F31 0.00083 -0.00187 -0.00019
F32 -0.00163 -0.00131 0.00001
F33 -0.00067 -0.00222 0.00531
F34 0.00002 0.00152 0.00052
F35 0.00018 0.00230 -0.00174
F36 0.00573 0.00742 0.00052
F37 -0.00002 -0.00012 -0.00033
F38 -0.00105 -0.00198 0.00102
F39 0.00039 0.00063 -0.00076
F40 0.00901 -0.00475 -0.00568
F41 0.00084 -0.00029 0.00305
F42 0.00127 0.00137 0.00004
F43 0.00738 -0.03122 0.03480
F44 0.00015 -0.00006 0.00107
Ti1 -0.00018 0.00158 -0.00061
Ti2 -0.00055 0.00038 -0.00679
Mn1 -0.00129 0.00031 -0.00080
Mn2 0.00047 0.00061 -0.00132
Mn3 -0.00057 -0.00054 -0.00242
Fe1 0.00297 0.01452 0.00239
Fe2 -0.00347 0.00106 0.00253
Zr1 -0.02054 -0.02739 0.01241
Zr2 0.00132 -0.00504 -0.00175
Sn1 0.00279 0.00496 -0.00567
Sn2 0.00745 -0.02974 0.01233
Sn3 -0.00109 -0.00246 0.00490

F16 moved by 0.00221 0.00243 0.01464
F1 -0.00111 0.00040 0.00239
F2 -0.00099 -0.00115 -0.00050
F3 -0.00046 0.00106 0.00084
F4 0.00087 0.00016 -0.00043
F5 0.01443 0.00528 0.00180
F6 -0.00085 -0.00028 -0.00156
F7 -0.00117 0.00105 -0.00096
F8 -0.00162 0.00049 0.00473
F9 -0.00086 -0.00086 0.00154
F10 -0.00043 0.00065 -0.00098
F11 0.00105 0.00201 0.00602
F12 -0.00125 0.00029 0.00327
F13 0.00033 -0.00064 -0.00098
F14 0.01421 0.01445 0.00374
F15 0.00146 -0.00054 -0.00058
F16 -0.02143 0.02693 -0.10909
F17 -0.00085 -0.00113 -0.00025
F18 -0.00689 0.00076 -0.00196
F19 -0.00031 -0.00231 0.00287
F20 0.00049 0.00178 -0.00372
F21 -0.00330 0.00018 -0.00187
F22 -0.00023 -0.00238 0.00224
F23 0.00054 0.00121 0.00432
F24 0.00134 0.00075 -0.00220
F25 -0.00075 -0.00113 -0.00141
F26 -0.00127 -0.00142 -0.00162
F27 -0.00030 0.00222 0.00395
F28 0.00077 -0.00031 -0.00043
F29 0.00034 -0.00003 -0.00202
F30 0.00105 -0.00108 0.00178
F31 0.00015 -0.00088 -0.00135
F32 0.00121 0.00040 -0.00104
F33 0.00077 -0.00297 0.00537
F34 0.00027 0.00154 0.00185
F35 0.00025 0.00229 -0.00085
F36 -0.01476 0.00249 0.01988
F37 -0.00080 -0.00043 0.00005
F38 -0.00074 -0.00079 -0.00299
F39 0.00038 0.00096 0.00010
F40 -0.01038 0.01046 0.00112
F41 0.00041 -0.00195 0.00281
F42 0.00132 -0.00072 0.00470
F43 -0.00552 -0.03011 0.01227
F44 0.00074 0.00004 0.00091
Ti1 -0.00013 0.00025 -0.00599
Ti2 -0.00004 0.00158 -0.00718
Mn1 -0.00154 0.00131 -0.00078
Mn2 0.00053 0.00038 -0.00365
Mn3 -0.00015 0.00032 -0.00711
Fe1 0.00201 -0.00519 0.00561
Fe2 -0.00050 0.00010 0.00559
Zr1 -0.00638 -0.00812 0.03914
Zr2 0.00754 -0.00081 -0.00484
Sn1 0.00249 0.00340 -0.00360
Sn2 0.03562 -0.01758 0.03792
Sn3 -0.00557 -0.00240 -0.00683

F16 moved by -0.00221 -0.00243 -0.01464
F1 -0.00107 0.00058 0.00112
F2 -0.00083 -0.00120 -0.00365
F3 0.00000 0.00048 -0.00191
F4 0.00042 -0.00009 -0.00145
F5 -0.01403 -0.00478 -0.00429
F6 -0.00076 0.00035 -0.00265
F7 0.00081 -0.00099 0.00080
F8 -0.00185 -0.00252 0.00389
F9 0.00022 -0.00024 -0.00173
F10 -0.00039 -0.00006 -0.00154
F11 -0.00052 -0.00182 -0.00410
F12 -0.00089 -0.00008 -0.00107
F13 0.00048 -0.00048 -0.00517
F14 -0.01375 -0.01249 -0.00352
F15 0.00162 -0.00046 -0.00170
F16 0.02125 -0.02610 0.10901
F17 -0.00026 -0.00132 -0.00229
F18 0.00674 0.00052 0.00273
F19 -0.00179 0.00147 0.00103
F20 -0.00039 -0.00005 0.00339
F21 0.00299 0.00035 0.00178
F22 -0.00018 -0.00195 0.00181
F23 0.00058 0.00155 0.00210
F24 0.00118 0.00082 -0.00643
F25 0.00069 0.00047 0.00170
F26 -0.00118 -0.00143 -0.00250
F27 -0.00048 0.00123 0.00275
F28 0.00057 0.00080 -0.00146
F29 -0.00001 -0.00009 0.00147
F30 0.00096 -0.00210 0.00104
F31 -0.00068 0.00067 0.00154
F32 -0.00110 0.00017 0.00109
F33 0.00053 -0.00244 0.00430
F34 -0.00025 0.00121 -0.00120
F35 0.00013 0.00220 -0.00317
F36 0.01439 -0.00213 -0.02025
F37 -0.00023 -0.00013 -0.00187
F38 0.00006 0.00027 0.00234
F39 0.00025 -0.00027 -0.00128
F40 0.00878 -0.01084 -0.00049
F41 0.00232 0.00160 0.00062
F42 -0.00017 0.00040 -0.00256
F43 0.00508 0.02951 -0.01288
F44 0.00064 0.00019 0.00085
Ti1 0.00011 0.00086 0.00302
Ti2 -0.00196 0.00009 0.00386
Mn1 -0.00029 -0.00232 0.00089
Mn2 0.00034 0.00094 0.00173
Mn3 0.00012 -0.00032 0.00252
Fe1 -0.00091 0.00369 -0.00346
Fe2 0.00049 -0.00107 -0.00297
Zr1 0.00689 0.00792 -0.03764
Zr2 -0.00506 0.00294 0.00955
Sn1 0.00106 0.00031 -0.00132
Sn2 -0.03355 0.01605 -0.03916
Sn3 0.00289 0.00016 0.00678

F17 moved by 0.01500 0.00001 0.00001
F1 -0.00113 0.00051 0.00165
F2 -0.00003 -0.00121 -0.00216
F3 0.00026 0.00067 -0.00041
F4 0.00653 0.00372 -0.00078
F5 0.00030 0.00034 -0.00138
F6 0.00068 -0.00183 -0.00213
F7 -0.00023 0.00013 -0.00011
F8 -0.00167 -0.00143 0.00445
F9 -0.00247 0.00053 0.00085
F10 -0.00169 -0.00064 -0.00024
F11 0.00123 0.00012 0.00120
F12 -0.00050 0.00003 -0.00197
F13 0.00086 -0.00058 -0.00324
F14 0.00027 0.00084 0.00019
F15 0.01078 0.01721 -0.00294
F16 0.00046 -0.00037 -0.00010
F17 -0.04405 0.00125 0.00322
F18 -0.00011 0.00052 0.00014
F19 -0.00105 0.00002 0.00202
F20 -0.00031 0.00132 -0.00026
F21 -0.00053 0.00038 0.00014
F22 -0.00031 -0.00221 0.00207
F23 0.00059 0.00122 0.00329
F24 -0.00122 -0.00010 -0.00330
F25 -0.00007 -0.00075 0.00019
F26 0.00627 -0.00596 -0.00258
F27 -0.00092 0.00175 0.00344
F28 0.00085 0.00004 -0.00089
F29 0.00014 -0.00004 -0.00025
F30 0.00098 -0.00130 0.00136
F31 -0.00023 -0.00020 0.00016
F32 0.00013 0.00023 0.00012
F33 -0.00004 -0.00260 0.00487
F34 0.00074 0.00170 0.00330
F35 -0.00151 0.00271 -0.00200
F36 0.00062 -0.00207 -0.00796
F37 0.00866 -0.01434 -0.00138
F38 -0.00033 -0.00031 -0.00026
F39 0.00182 0.00035 -0.00062
F40 -0.00069 -0.00006 0.00001
F41 0.00138 -0.00047 0.00167
F42 0.00127 -0.00010 0.00129
F43 0.00018 -0.00022 -0.00043
F44 0.00077 0.00011 0.00088
Ti1 -0.00907 0.00150 -0.00176
Ti2 0.02079 -0.00374 -0.00007
Mn1 -0.00071 -0.00089 0.00020
Mn2 0.00639 0.00206 0.00007
Mn3 -0.00925 -0.00012 -0.00249
Fe1 0.00016 -0.00051 0.00083
Fe2 0.00044 -0.00067 0.00062
Zr1 0.00321 0.00176 0.00185
Zr2 0.00139 0.00108 0.00467
Sn1 0.00175 0.00240 -0.00260
Sn2 -0.00062 -0.00037 -0.00071
Sn3 -0.00113 -0.00142 -0.00175

F17 moved by -0.01500 -0.00001 -0.00001
F1 -0.00104 0.00047 0.00186
F2 -0.00180 -0.00114 -0.00198
F3 -0.00073 0.00089 -0.00065
F4 -0.00521 -0.00351 -0.00110
F5 0.00043 0.00029 -0.00109
F6 -0.00229 0.00219 -0.00205
F7 -0.00012 -0.00007 -0.00005
F8 -0.00180 -0.00060 0.00417
F9 0.00183 -0.00163 -0.00084
F10 0.00088 0.00121 -0.00225
F11 -0.00067 0.00016 0.00094
F12 -0.00165 0.00018 0.00421
F13 -0.00005 -0.00053 -0.00290
F14 -0.00018 0.00084 -0.00003
F15 -0.00788 -0.01870 0.00072
F16 -0.00031 -0.00024 0.00059
F17 0.04311 -0.00428 -0.00551
F18 -0.00006 0.00075 0.00053
F19 -0.00103 -0.00088 0.00190
F20 0.00033 0.00047 -0.00008
F21 0.00019 0.00016 -0.00024
F22 -0.00010 -0.00212 0.00198
F23 0.00052 0.00154 0.00314
F24 0.00372 0.00172 -0.00542
F25 0.00000 0.00005 0.00008
F26 -0.00878 0.00326 -0.00153
F27 0.00015 0.00170 0.00326
F28 0.00049 0.00053 -0.00100
F29 0.00019 -0.00009 -0.00033
F30 0.00103 -0.00189 0.00144
F31 -0.00030 -0.00003 0.00002
F32 -0.00003 0.00034 -0.00007
F33 0.00135 -0.00280 0.00479
F34 -0.00070 0.00106 -0.00258
F35 0.00188 0.00174 -0.00202
F36 -0.00047 0.00228 0.00674
F37 -0.00953 0.01338 -0.00045
F38 -0.00036 -0.00021 -0.00041
F39 -0.00119 0.00037 -0.00055
F40 -0.00099 -0.00019 0.00049
F41 0.00133 0.00010 0.00178
F42 -0.00013 -0.00021 0.00083
F43 -0.00048 0.00016 -0.00013
F44 0.00061 0.00012 0.00087
Ti1 0.00908 -0.00055 -0.00127
Ti2 -0.02294 0.00701 -0.00355
Mn1 -0.00113 -0.00009 -0.00006
Mn2 -0.00554 -0.00145 -0.00200
Mn3 0.00923 0.00012 -0.00213
Fe1 0.00093 -0.00098 0.00133
Fe2 -0.00043 -0.00033 0.00203
Zr1 -0.00214 -0.00167 -0.00040
Zr2 0.00121 0.00099 0.00005
Sn1 0.00183 0.00131 -0.00231
Sn2 0.00135 -0.00038 -0.00041
Sn3 -0.00162 -0.00082 0.00167

F17 moved by 0.00641 0.01356 0.00001
F1 -0.00063 0.00125 0.00080
F2 -0.00033 -0.00139 -0.00288
F3 0.00001 0.00240 -0.00250
F4 0.03503 0.00870 -0.00196
F5 0.00051 0.00015 -0.00053
F6 -0.00048 0.04517 0.00028
F7 0.00120 0.00018 -0.00083
F8 -0.00191 -0.00143 0.00390
F9 -0.00264 0.00404 0.02035
F10 -0.00083 0.00681 -0.01649
F11 0.00067 -0.00006 0.00125
F12 -0.00098 -0.00189 0.00104
F13 0.00039 0.00088 -0.00108
F14 0.00000 -0.00055 0.00004
F15 0.03814 0.01773 -0.00143
F16 -0.00035 -0.00082 0.00037
F17 -0.01689 -0.23587 0.02100
F18 -0.00011 0.00042 0.00076
F19 -0.00087 0.00017 0.00208
F20 0.00030 -0.00170 -0.00078
F21 0.00090 0.00003 0.00118
F22 0.00053 -0.00139 0.00109
F23 -0.00095 0.00336 0.00258
F24 -0.00144 0.00487 -0.02735
F25 -0.00012 0.00163 0.00098
F26 -0.03129 0.00383 -0.00169
F27 -0.00042 0.00059 0.00276
F28 0.00074 0.00625 0.00020
F29 0.00025 -0.00002 -0.00176
F30 0.00122 -0.00104 0.00085
F31 -0.00005 0.00275 -0.00021
F32 -0.00142 0.00057 -0.00088
F33 0.00042 -0.00394 0.00635
F34 0.00042 -0.00095 0.00258
F35 0.00024 0.01318 0.00951
F36 -0.00051 -0.00555 -0.00431
F37 -0.02606 0.00155 0.00196
F38 -0.00044 -0.00013 -0.00105
F39 0.00103 -0.00740 -0.00020
F40 -0.00089 -0.00007 0.00016
F41 0.00124 0.00022 0.00182
F42 0.00100 -0.00049 0.00391
F43 -0.00086 -0.00005 0.00056
F44 0.00055 0.00043 0.00081
Ti1 -0.00300 -0.01700 -0.00548
Ti2 0.00428 0.13654 -0.01889
Mn1 -0.00258 -0.00293 0.00231
Mn2 0.00339 0.01212 0.00182
Mn3 -0.00457 0.00026 -0.00527
Fe1 0.00075 -0.00204 0.00286
Fe2 -0.00120 -0.00221 0.01061
Zr1 0.00467 0.00806 -0.00846
Zr2 0.00136 0.00384 0.00244
Sn1 0.00406 -0.00133 -0.00043
Sn2 0.00015 -0.00037 -0.00304
Sn3 -0.00161 0.00264 -0.00172

F17 moved by -0.00641 -0.01356 -0.00001
F1 -0.00155 -0.00028 0.00273
F2 -0.00150 -0.00093 -0.00126
F3 -0.00045 -0.00086 0.00134
F4 -0.03301 -0.00847 0.00000
F5 0.00022 0.00047 -0.00191
F6 -0.00118 -0.04554 -0.00452
F7 -0.00155 -0.00014 0.00066
F8 -0.00155 -0.00056 0.00473
F9 0.00201 -0.00516 -0.02065
F10 -0.00004 -0.00623 0.01364
F11 -0.00012 0.00033 0.00088
F12 -0.00112 0.00210 0.00103
F13 0.00043 -0.00201 -0.00498
F14 0.00009 0.00220 0.00012
F15 -0.03604 -0.01926 -0.00081
F16 0.00048 0.00021 0.00015
F17 0.01486 0.24538 -0.02586
F18 -0.00006 0.00084 -0.00009
F19 -0.00122 -0.00107 0.00185
F20 -0.00027 0.00343 0.00046
F21 -0.00121 0.00052 -0.00127
F22 -0.00094 -0.00294 0.00297
F23 0.00207 -0.00059 0.00387
F24 0.00402 -0.00315 0.01916
F25 0.00006 -0.00228 -0.00071
F26 0.02848 -0.00676 -0.00246
F27 -0.00037 0.00288 0.00394
F28 0.00056 -0.00603 -0.00209
F29 0.00008 -0.00010 0.00122
F30 0.00080 -0.00211 0.00196
F31 -0.00048 -0.00294 0.00039
F32 0.00151 0.00000 0.00092
F33 0.00089 -0.00150 0.00333
F34 -0.00041 0.00368 -0.00198
F35 0.00012 -0.00859 -0.01297
F36 0.00060 0.00587 0.00347
F37 0.02515 -0.00180 -0.00382
F38 -0.00025 -0.00039 0.00038
F39 -0.00038 0.00794 -0.00099
F40 -0.00079 -0.00016 0.00034
F41 0.00148 -0.00063 0.00164
F42 0.00014 0.00019 -0.00181
F43 0.00055 0.00001 -0.00111
F44 0.00081 -0.00021 0.00095
Ti1 0.00276 0.01837 0.00250
Ti2 -0.00450 -0.15073 0.01768
Mn1 0.00075 0.00195 -0.00225
Mn2 -0.00261 -0.00630 -0.00399
Mn3 0.00465 -0.00033 0.00072
Fe1 0.00033 0.00058 -0.00066
Fe2 0.00121 0.00125 -0.00792
Zr1 -0.00368 -0.00819 0.00971
Zr2 0.00125 -0.00176 0.00236
Sn1 -0.00049 0.00504 -0.00455
Sn2 0.00059 -0.00041 0.00189
Sn3 -0.00116 -0.00487 0.00166

F17 moved by 0.00221 0.00243 0.01464
F1 -0.00111 0.00055 0.00216
F2 -0.00069 -0.00131 -0.00284
F3 -0.00006 0.00103 -0.00204
F4 0.00509 0.00096 -0.00225
F5 0.00064 0.00043 0.00100
F6 -0.00060 0.00098 -0.00172
F7 -0.00040 -0.00013 0.00014
F8 -0.00161 -0.00150 0.00469
F9 -0.00146 0.00678 0.00363
F10 -0.00077 -0.00503 -0.00014
F11 0.00060 0.00013 0.00169
F12 -0.00228 0.00005 0.00430
F13 0.00051 -0.00045 -0.00358
F14 0.00005 0.00061 0.00033
F15 0.00486 0.00315 -0.00551
F16 -0.00088 -0.00023 0.00137
F17 -0.00232 -0.02164 -0.04464
F18 -0.00008 0.00081 0.00181
F19 -0.00096 -0.00016 0.00230
F20 0.00025 -0.00013 0.00064
F21 0.00114 0.00041 0.00065
F22 -0.00022 -0.00221 0.00226
F23 0.00054 0.00148 0.00338
F24 0.00128 -0.01052 -0.00453
F25 -0.00002 0.00091 0.00069
F26 -0.00471 -0.00137 -0.00322
F27 -0.00041 0.00156 0.00395
F28 0.00067 0.00042 -0.00159
F29 0.00017 -0.00004 0.00122
F30 0.00094 -0.00181 0.00156
F31 -0.00027 -0.00010 0.00039
F32 0.00020 0.00024 0.00027
F33 0.00045 -0.00260 0.00547
F34 0.00151 0.00145 0.00390
F35 0.00025 0.01303 0.00101
F36 -0.00430 0.00301 0.00975
F37 -0.00233 -0.00036 -0.00381
F38 -0.00036 -0.00022 0.00079
F39 0.00059 -0.00093 -0.00111
F40 -0.00106 -0.00017 0.00159
F41 0.00129 0.00012 0.00206
F42 0.00073 0.00000 0.00012
F43 -0.00112 0.00043 0.00010
F44 0.00060 0.00016 0.00109
Ti1 -0.00120 0.00023 0.00131
Ti2 0.00353 0.01082 0.02127
Mn1 -0.00086 -0.00063 -0.00160
Mn2 0.00235 0.00405 0.01364
Mn3 -0.00142 -0.00004 -0.00001
Fe1 0.00060 -0.00100 0.00071
Fe2 0.00021 0.00067 -0.00086
Zr1 -0.00001 -0.00298 -0.00821
Zr2 0.00194 0.00112 -0.00242
Sn1 0.00180 0.00183 -0.00410
Sn2 0.00069 -0.00070 -0.00260
Sn3 -0.00199 -0.00111 -0.00448

F17 moved by -0.00221 -0.00243 -0.01464
F1 -0.00107 0.00042 0.00134
F2 -0.00113 -0.00103 -0.00132
F3 -0.00040 0.00052 0.00102
F4 -0.00388 -0.00090 0.00037
F5 0.00008 0.00019 -0.00348
F6 -0.00101 -0.00068 -0.00248
F7 0.00005 0.00019 -0.00030
F8 -0.00186 -0.00052 0.00393
F9 0.00084 -0.00815 -0.00379
F10 -0.00005 0.00574 -0.00246
F11 -0.00004 0.00014 0.00045
F12 0.00011 0.00017 -0.00207
F13 0.00030 -0.00066 -0.00258
F14 0.00003 0.00108 -0.00016
F15 -0.00166 -0.00407 0.00328
F16 0.00103 -0.00038 -0.00088
F17 0.00102 0.01770 0.04232
F18 -0.00009 0.00046 -0.00114
F19 -0.00112 -0.00070 0.00162
F20 -0.00022 0.00193 -0.00098
F21 -0.00148 0.00013 -0.00075
F22 -0.00019 -0.00212 0.00179
F23 0.00057 0.00127 0.00304
F24 0.00124 0.01185 -0.00403
F25 -0.00005 -0.00162 -0.00042
F26 0.00234 -0.00151 -0.00090
F27 -0.00037 0.00189 0.00275
F28 0.00066 0.00016 -0.00030
F29 0.00016 -0.00009 -0.00180
F30 0.00107 -0.00138 0.00124
F31 -0.00026 -0.00012 -0.00021
F32 -0.00011 0.00033 -0.00023
F33 0.00086 -0.00280 0.00419
F34 -0.00142 0.00131 -0.00315
F35 0.00013 -0.00821 -0.00488
F36 0.00466 -0.00284 -0.01116
F37 0.00117 -0.00011 0.00202
F38 -0.00033 -0.00030 -0.00147
F39 0.00004 0.00164 -0.00005
F40 -0.00063 -0.00007 -0.00109
F41 0.00142 -0.00048 0.00139
F42 0.00041 -0.00031 0.00203
F43 0.00083 -0.00049 -0.00065
F44 0.00077 0.00007 0.00066
Ti1 0.00119 0.00078 -0.00432
Ti2 -0.00561 -0.00746 -0.02483
Mn1 -0.00098 -0.00034 0.00174
Mn2 -0.00149 -0.00323 -0.01557
Mn3 0.00140 0.00003 -0.00461
Fe1 0.00048 -0.00048 0.00142
Fe2 -0.00021 -0.00168 0.00352
Zr1 0.00107 0.00307 0.00974
Zr2 0.00067 0.00095 0.00715
Sn1 0.00177 0.00189 -0.00080
Sn2 0.00003 -0.00004 0.00146
Sn3 -0.00077 -0.00114 0.00440

F18 moved by 0.01500 0.00001 0.00001
F1 -0.00101 0.00064 0.00177
F2 -0.00083 -0.00115 -0.00200
F3 -0.00018 0.00054 -0.00074
F4 0.00089 0.00003 -0.00096
F5 0.00439 -0.00047 -0.00028
F6 -0.00077 -0.00019 -0.00209
F7 0.00016 -0.00022 -0.00013
F8 -0.00123 -0.00162 0.00427
F9 0.00038 -0.00066 0.00037
F10 -0.00038 0.00038 -0.00135
F11 0.00268 0.00028 0.00196
F12 -0.00033 -0.00193 0.00631
F13 0.00058 -0.00060 -0.00283
F14 -0.00266 -0.00334 -0.00438
F15 0.00141 -0.00046 -0.00105
F16 0.01992 0.00179 -0.00997
F17 -0.00058 -0.00123 -0.00126
F18 -0.09408 -0.05492 0.00941
F19 -0.00029 0.00078 0.00188
F20 0.00203 0.00142 0.00065
F21 0.01005 -0.00586 0.01843
F22 0.00025 -0.00251 0.00199
F23 0.00039 0.00099 0.00348
F24 0.00118 0.00073 -0.00447
F25 0.00055 -0.00110 0.00034
F26 -0.00138 -0.00147 -0.00200
F27 -0.00050 -0.00202 -0.00105
F28 0.00062 0.00037 -0.00097
F29 0.00010 0.00070 -0.00014
F30 0.00077 0.00017 0.00189
F31 -0.00122 0.00014 -0.00055
F32 -0.00010 0.00074 0.00016
F33 0.00663 -0.00317 -0.01257
F34 0.00080 0.00111 -0.00033
F35 0.00005 0.00226 -0.00239
F36 0.00102 0.00016 -0.00100
F37 -0.00034 -0.00029 -0.00095
F38 -0.00075 -0.00097 -0.00041
F39 0.00037 0.00038 -0.00058
F40 0.00796 0.03304 0.00270
F41 0.00250 -0.00764 0.01194
F42 -0.00013 -0.00022 0.00110
F43 0.00095 0.00059 -0.00149
F44 0.00077 0.00077 0.00051
Ti1 -0.00034 0.00078 -0.00164
Ti2 -0.00105 0.00090 -0.00193
Mn1 -0.00173 -0.00312 0.00004
Mn2 0.00061 0.00067 -0.00072
Mn3 -0.00001 -0.00012 -0.00239
Fe1 0.00112 0.00099 0.00048
Fe2 -0.00078 -0.00254 0.00136
Zr1 -0.01348 -0.00133 0.00083
Zr2 0.02719 0.02389 0.02030
Sn1 0.00384 0.00419 -0.00172
Sn2 0.03489 0.01864 -0.03125
Sn3 -0.01088 0.00108 0.00342

F18 moved by -0.01500 -0.00001 -0.00001
F1 -0.00116 0.00033 0.00174
F2 -0.00099 -0.00119 -0.00215
F3 -0.00028 0.00100 -0.00033
F4 0.00041 0.00004 -0.00092
F5 -0.00357 0.00105 -0.00220
F6 -0.00083 0.00025 -0.00211
F7 -0.00051 0.00028 -0.00003
F8 -0.00224 -0.00041 0.00435
F9 -0.00103 -0.00048 -0.00043
F10 -0.00045 0.00021 -0.00115
F11 -0.00208 -0.00002 0.00017
F12 -0.00188 0.00212 -0.00401
F13 0.00023 -0.00052 -0.00330
F14 0.00283 0.00495 0.00446
F15 0.00166 -0.00054 -0.00122
F16 -0.02045 -0.00244 0.01081
F17 -0.00052 -0.00120 -0.00128
F18 0.09348 0.05751 -0.00969
F19 -0.00178 -0.00163 0.00203
F20 -0.00199 0.00040 -0.00096
F21 -0.01040 0.00628 -0.01822
F22 -0.00066 -0.00182 0.00205
F23 0.00073 0.00176 0.00296
F24 0.00134 0.00084 -0.00413
F25 -0.00062 0.00038 -0.00006
F26 -0.00107 -0.00139 -0.00212
F27 -0.00031 0.00542 0.00770
F28 0.00071 0.00012 -0.00092
F29 0.00023 -0.00082 -0.00045
F30 0.00124 -0.00330 0.00091
F31 0.00070 -0.00034 0.00074
F32 0.00018 -0.00017 -0.00011
F33 -0.00529 -0.00222 0.02187
F34 -0.00077 0.00165 0.00100
F35 0.00033 0.00222 -0.00162
F36 -0.00086 0.00010 -0.00008
F37 -0.00069 -0.00026 -0.00086
F38 0.00007 0.00045 -0.00027
F39 0.00027 0.00031 -0.00059
F40 -0.00953 -0.03395 -0.00221
F41 0.00026 0.00730 -0.00860
F42 0.00128 -0.00009 0.00102
F43 -0.00122 -0.00066 0.00094
F44 0.00060 -0.00054 0.00124
Ti1 0.00031 0.00034 -0.00136
Ti2 -0.00095 0.00075 -0.00147
Mn1 -0.00011 0.00211 0.00009
Mn2 0.00026 0.00066 -0.00123
Mn3 -0.00003 0.00011 -0.00222
Fe1 -0.00004 -0.00241 0.00167
Fe2 0.00078 0.00149 0.00126
Zr1 0.01457 0.00144 0.00055
Zr2 -0.02399 -0.02187 -0.01585
Sn1 -0.00026 -0.00043 -0.00320
Sn2 -0.03399 -0.01988 0.03121
Sn3 0.00807 -0.00330 -0.00340

F18 moved by 0.00641 0.01356 0.00001
F1 -0.00101 0.00077 0.00175
F2 -0.00072 -0.00098 -0.00177
F3 -0.00030 0.00123 0.00103
F4 0.00055 0.00003 -0.00081
F5 0.00200 -0.00065 -0.00158
F6 -0.00084 0.00038 -0.00199
F7 -0.00163 0.00055 0.00007
F8 -0.00175 0.00071 0.00417
F9 -0.00028 -0.00052 0.00015
F10 -0.00029 0.00055 -0.00101
F11 0.00415 -0.00079 0.00186
F12 -0.00257 -0.00274 0.01307
F13 0.00046 -0.00072 -0.00286
F14 -0.00516 0.00571 0.01338
F15 0.00155 -0.00038 -0.00095
F16 0.00632 -0.00277 -0.00317
F17 -0.00067 -0.00139 -0.00106
F18 -0.08920 -0.14511 0.00486
F19 -0.00069 0.00039 0.00170
F20 0.00180 0.00093 0.00090
F21 -0.00284 -0.00451 0.00020
F22 -0.00107 -0.00171 0.00185
F23 0.00051 0.00170 0.00267
F24 0.00106 0.00102 -0.00385
F25 0.00015 0.00105 0.00025
F26 -0.00101 -0.00157 -0.00183
F27 -0.00564 0.00260 0.00605
F28 0.00068 0.00054 -0.00096
F29 0.00005 0.00145 -0.00030
F30 0.00086 0.00220 0.00252
F31 -0.00090 0.00260 -0.00152
F32 0.00163 0.00165 0.00024
F33 0.00516 -0.00753 -0.00705
F34 0.00048 0.00100 0.00012
F35 0.00004 0.00204 -0.00211
F36 0.00026 -0.00034 -0.00066
F37 -0.00067 -0.00026 -0.00087
F38 -0.00188 0.00383 -0.00136
F39 0.00041 0.00005 -0.00033
F40 0.03420 0.05385 0.00436
F41 -0.00379 -0.00176 -0.00614
F42 0.00026 -0.00092 0.00154
F43 0.00130 -0.00035 -0.00137
F44 0.00270 0.00130 -0.00001
Ti1 -0.00024 0.00085 -0.00306
Ti2 -0.00052 0.00027 -0.00263
Mn1 -0.00218 -0.00564 0.00022
Mn2 0.00059 0.00086 -0.00136
Mn3 -0.00018 -0.00006 -0.00306
Fe1 0.00197 -0.00743 -0.00220
Fe2 -0.00115 -0.00556 0.00149
Zr1 -0.00422 0.00183 0.00011
Zr2 0.03111 0.05685 0.03289
Sn1 0.00341 -0.00455 0.00347
Sn2 0.03331 0.04642 -0.04646
Sn3 -0.00558 0.00308 0.00139

F18 moved by -0.00641 -0.01356 -0.00001
F1 -0.00116 0.00020 0.00175
F2 -0.00110 -0.00136 -0.00239
F3 -0.00016 0.00031 -0.00209
F4 0.00074 0.00004 -0.00107
F5 -0.00128 0.00127 -0.00087
F6 -0.00076 -0.00032 -0.00221
F7 0.00128 -0.00049 -0.00023
F8 -0.00172 -0.00270 0.00445
F9 -0.00037 -0.00060 -0.00026
F10 -0.00054 0.00004 -0.00148
F11 -0.00357 0.00107 0.00028
F12 0.00042 0.00295 -0.01098
F13 0.00036 -0.00040 -0.00328
F14 0.00516 -0.00415 -0.01313
F15 0.00152 -0.00063 -0.00133
F16 -0.00609 0.00222 0.00362
F17 -0.00043 -0.00105 -0.00149
F18 0.09237 0.15060 -0.00437
F19 -0.00139 -0.00127 0.00222
F20 -0.00174 0.00084 -0.00121
F21 0.00232 0.00510 -0.00050
F22 0.00067 -0.00262 0.00219
F23 0.00060 0.00105 0.00376
F24 0.00146 0.00055 -0.00477
F25 -0.00022 -0.00172 0.00003
F26 -0.00143 -0.00129 -0.00229
F27 0.00485 0.00087 0.00065
F28 0.00066 -0.00004 -0.00093
F29 0.00029 -0.00158 -0.00028
F30 0.00116 -0.00533 0.00027
F31 0.00039 -0.00280 0.00171
F32 -0.00154 -0.00107 -0.00017
F33 -0.00386 0.00201 0.01667
F34 -0.00045 0.00175 0.00054
F35 0.00033 0.00244 -0.00190
F36 -0.00011 0.00058 -0.00045
F37 -0.00037 -0.00029 -0.00095
F38 0.00114 -0.00424 0.00068
F39 0.00023 0.00063 -0.00084
F40 -0.03764 -0.05679 -0.00401
F41 0.00647 0.00122 0.00967
F42 0.00089 0.00062 0.00055
F43 -0.00159 0.00032 0.00081
F44 -0.00131 -0.00105 0.00174
Ti1 0.00022 0.00027 0.00007
Ti2 -0.00149 0.00138 -0.00071
Mn1 0.00029 0.00467 -0.00006
Mn2 0.00028 0.00047 -0.00058
Mn3 0.00015 0.00005 -0.00152
Fe1 -0.00085 0.00596 0.00426
Fe2 0.00112 0.00456 0.00109
Zr1 0.00529 -0.00176 0.00137
Zr2 -0.02906 -0.05564 -0.03065
Sn1 0.00022 0.00826 -0.00828
Sn2 -0.03350 -0.04777 0.04838
Sn3 0.00284 -0.00531 -0.00148

F18 moved by 0.00221 0.00243 0.01464
F1 -0.00121 0.00049 0.00167
F2 -0.00084 -0.00087 0.00101
F3 -0.00052 0.00190 0.00558
F4 0.00070 -0.00003 0.00025
F5 -0.00084 -0.00043 -0.01118
F6 -0.00076 -0.00010 -0.00076
F7 -0.00204 0.00072 -0.00082
F8 -0.00233 0.00084 0.00370
F9 0.00061 -0.00117 0.00696
F10 -0.00036 0.00038 0.00285
F11 0.00929 0.00024 -0.00010
F12 -0.00417 -0.00574 0.02412
F13 0.00068 -0.00089 0.00135
F14 -0.00878 0.03007 0.02604
F15 0.00174 -0.00022 0.00036
F16 -0.01233 -0.00095 -0.00120
F17 -0.00076 -0.00070 0.00017
F18 -0.01187 -0.02660 -0.19046
F19 -0.00189 -0.00129 0.00087
F20 0.00091 0.00363 -0.00100
F21 0.03217 -0.01051 0.02537
F22 0.00034 -0.00244 0.00166
F23 0.00038 0.00024 0.00509
F24 0.00120 0.00115 0.00015
F25 0.00040 -0.00081 -0.00094
F26 -0.00073 -0.00167 -0.00069
F27 -0.00960 0.00764 0.00431
F28 0.00062 -0.00063 0.00020
F29 0.00015 -0.00005 -0.00606
F30 0.00152 0.00746 0.00047
F31 -0.00144 -0.00465 -0.00087
F32 0.00184 0.00132 -0.00090
F33 -0.02051 -0.00413 0.02511
F34 -0.00097 0.00206 0.00284
F35 -0.00010 0.00177 0.00123
F36 -0.00016 0.00088 0.00145
F37 -0.00101 -0.00021 0.00045
F38 -0.00058 -0.00022 -0.00853
F39 0.00042 0.00107 0.00103
F40 0.00422 0.00794 -0.02685
F41 0.01158 -0.02048 0.01840
F42 -0.00032 -0.00137 0.00952
F43 -0.00031 -0.00135 -0.00005
F44 0.00031 -0.00046 0.00018
Ti1 -0.00077 0.00097 -0.01291
Ti2 -0.00065 -0.00073 -0.01361
Mn1 0.00028 -0.00300 0.00461
Mn2 0.00065 0.00129 -0.00871
Mn3 0.00028 0.00023 -0.01221
Fe1 0.00232 -0.01398 0.00526
Fe2 -0.00008 -0.00094 0.00440
Zr1 -0.00773 0.00185 0.00119
Zr2 0.01999 0.03362 0.04867
Sn1 0.00302 0.01136 0.00217
Sn2 -0.00887 -0.00898 0.05299
Sn3 0.00694 -0.00352 0.00620

F18 moved by -0.00221 -0.00243 -0.01464
F1 -0.00096 0.00048 0.00185
F2 -0.00099 -0.00148 -0.00518
F3 0.00007 -0.00034 -0.00667
F4 0.00058 0.00010 -0.00214
F5 0.00153 0.00108 0.00880
F6 -0.00085 0.00016 -0.00345
F7 0.00167 -0.00067 0.00065
F8 -0.00112 -0.00289 0.00494
F9 -0.00125 0.00005 -0.00710
F10 -0.00046 0.00021 -0.00542
F11 -0.00891 0.00004 0.00228
F12 0.00211 0.00612 -0.02248
F13 0.00013 -0.00022 -0.00752
F14 0.00854 -0.02763 -0.02503
F15 0.00133 -0.00079 -0.00265
F16 0.01265 0.00040 0.00150
F17 -0.00033 -0.00174 -0.00273
F18 0.01514 0.03318 0.19208
F19 -0.00018 0.00042 0.00308
F20 -0.00090 -0.00185 0.00064
F21 -0.03177 0.01063 -0.02485
F22 -0.00076 -0.00189 0.00240
F23 0.00074 0.00252 0.00134
F24 0.00133 0.00041 -0.00879
F25 -0.00046 0.00014 0.00120
F26 -0.00171 -0.00118 -0.00344
F27 0.00902 -0.00429 0.00246
F28 0.00072 0.00113 -0.00210
F29 0.00017 -0.00006 0.00556
F30 0.00048 -0.01090 0.00237
F31 0.00091 0.00443 0.00104
F32 -0.00173 -0.00075 0.00093
F33 0.02255 -0.00116 -0.01610
F34 0.00101 0.00069 -0.00218
F35 0.00049 0.00272 -0.00525
F36 0.00031 -0.00064 -0.00260
F37 -0.00001 -0.00035 -0.00228
F38 -0.00008 -0.00036 0.00792
F39 0.00021 -0.00038 -0.00221
F40 -0.00555 -0.00765 0.02784
F41 -0.00925 0.02070 -0.01541
F42 0.00146 0.00106 -0.00746
F43 0.00005 0.00131 -0.00054
F44 0.00103 0.00068 0.00161
Ti1 0.00077 0.00013 0.01000
Ti2 -0.00138 0.00240 0.01033
Mn1 -0.00210 0.00211 -0.00461
Mn2 0.00021 0.00002 0.00684
Mn3 -0.00031 -0.00022 0.00768
Fe1 -0.00125 0.01247 -0.00298
Fe2 0.00011 -0.00005 -0.00173
Zr1 0.00868 -0.00186 0.00045
Zr2 -0.01954 -0.03538 -0.04982
Sn1 0.00048 -0.00766 -0.00730
Sn2 0.00709 0.00536 -0.04929
Sn3 -0.00970 0.00127 -0.00650

F19 moved by 0.01500 0.00001 0.00001
F1 -0.00318 -0.00327 0.00306
F2 -0.00089 -0.00118 -0.00195
F3 -0.00017 0.00083 -0.00093
F4 0.00002 0.00003 -0.00102
F5 -0.00153 0.00154 -0.00241
F6 -0.00081 0.00050 -0.00218
F7 -0.00028 0.00013 0.00006
F8 -0.00166 -0.00094 0.00428
F9 -0.00034 -0.00052 -0.00004
F10 -0.00042 0.00030 -0.00090
F11 0.00908 -0.01138 0.00048
F12 -0.00009 0.00006 0.00162
F13 0.00105 -0.00069 -0.00612
F14 0.00021 0.00073 0.00003
F15 0.00149 -0.00047 -0.00110
F16 0.00054 -0.00094 0.00104
F17 -0.00056 -0.00102 -0.00123
F18 0.00066 0.00066 -0.00066
F19 -0.08418 0.01118 -0.01359
F20 -0.00035 0.00091 -0.00046
F21 -0.00032 0.00029 -0.00018
F22 0.00482 0.01277 -0.00076
F23 0.00119 0.00146 0.00316
F24 0.00122 0.00100 -0.00439
F25 -0.00002 -0.00017 0.00008
F26 -0.00055 -0.00145 -0.00212
F27 -0.00045 0.00337 0.00292
F28 0.00068 0.00016 -0.00090
F29 -0.00209 -0.00034 -0.00018
F30 -0.00315 -0.00289 0.00057
F31 -0.00027 -0.00006 0.00006
F32 0.00017 0.00025 -0.00006
F33 0.02858 0.01334 0.00899
F34 -0.00117 0.00175 0.00076
F35 0.00017 0.00219 -0.00139
F36 -0.00006 0.00011 -0.00051
F37 -0.00051 -0.00024 -0.00088
F38 0.00036 -0.00009 -0.00026
F39 0.00033 -0.00014 -0.00066
F40 -0.00040 -0.00008 -0.00023
F41 0.00575 -0.00143 0.00131
F42 0.00060 -0.00019 0.00115
F43 -0.00018 -0.00022 -0.00016
F44 0.00808 -0.00804 0.00205
Ti1 -0.00018 0.00062 0.00079
Ti2 -0.00090 0.00019 -0.00178
Mn1 0.03711 -0.03624 0.00986
Mn2 0.00038 0.00068 -0.00184
Mn3 -0.00005 0.00022 -0.00255
Fe1 0.00007 -0.00085 0.00101
Fe2 0.00067 -0.00049 0.00099
Zr1 0.00157 0.00028 0.00077
Zr2 -0.00868 0.00082 0.00458
Sn1 -0.00628 0.00064 -0.00231
Sn2 -0.00071 -0.00013 -0.00015
Sn3 0.01560 0.01645 0.00431

F19 moved by -0.01500 -0.00001 -0.00001
F1 0.00107 0.00416 0.00042
F2 -0.00093 -0.00116 -0.00220
F3 -0.00029 0.00072 -0.00013
F4 0.00126 0.00004 -0.00086
F5 0.00225 -0.00087 -0.00011
F6 -0.00080 -0.00044 -0.00203
F7 -0.00008 -0.00007 -0.00022
F8 -0.00182 -0.00104 0.00434
F9 -0.00030 -0.00060 -0.00004
F10 -0.00040 0.00029 -0.00160
F11 -0.00842 0.01141 0.00163
F12 -0.00206 0.00014 0.00056
F13 -0.00023 -0.00044 -0.00005
F14 -0.00012 0.00095 0.00013
F15 0.00158 -0.00053 -0.00118
F16 -0.00039 0.00032 -0.00054
F17 -0.00054 -0.00142 -0.00132
F18 -0.00083 0.00060 0.00134
F19 0.08166 -0.01137 0.01773
F20 0.00037 0.00088 0.00012
F21 -0.00001 0.00025 0.00008
F22 -0.00511 -0.01676 0.00473
F23 -0.00007 0.00129 0.00326
F24 0.00130 0.00058 -0.00422
F25 -0.00004 -0.00051 0.00019
F26 -0.00190 -0.00140 -0.00199
F27 -0.00031 0.00008 0.00378
F28 0.00065 0.00034 -0.00099
F29 0.00243 0.00014 -0.00040
F30 0.00513 -0.00021 0.00220
F31 -0.00026 -0.00017 0.00013
F32 -0.00007 0.00033 0.00011
F33 -0.02824 -0.01932 0.00043
F34 0.00120 0.00104 -0.00008
F35 0.00020 0.00229 -0.00261
F36 0.00021 0.00014 -0.00060
F37 -0.00053 -0.00031 -0.00094
F38 -0.00105 -0.00043 -0.00040
F39 0.00031 0.00083 -0.00051
F40 -0.00129 -0.00017 0.00073
F41 -0.00290 0.00102 0.00212
F42 0.00054 -0.00012 0.00098
F43 -0.00011 0.00016 -0.00040
F44 -0.00711 0.00856 -0.00030
Ti1 0.00017 0.00051 -0.00378
Ti2 -0.00111 0.00144 -0.00160
Mn1 -0.03802 0.03496 -0.00954
Mn2 0.00048 0.00065 -0.00010
Mn3 0.00002 -0.00023 -0.00206
Fe1 0.00101 -0.00063 0.00113
Fe2 -0.00066 -0.00051 0.00164
Zr1 -0.00051 -0.00022 0.00074
Zr2 0.01132 0.00134 0.00017
Sn1 0.00985 0.00304 -0.00259
Sn2 0.00143 -0.00062 -0.00098
Sn3 -0.01796 -0.01893 -0.00436

F19 moved by 0.00641 0.01356 0.00001
F1 -0.00332 0.00329 -0.00440
F2 -0.00183 -0.00004 -0.00301
F3 -0.00024 0.00074 -0.00040
F4 0.00078 -0.00049 -0.00091
F5 0.00076 0.01344 -0.02329
F6 -0.00051 -0.00012 -0.00259
F7 0.00122 -0.00013 0.00083
F8 -0.00267 0.00842 0.00439
F9 0.00004 -0.00014 -0.00188
F10 -0.00049 0.00001 0.00019
F11 -0.02446 0.01433 0.00176
F12 0.00023 0.00383 0.00313
F13 0.00023 -0.00185 -0.00257
F14 -0.00002 -0.00047 -0.00013
F15 0.00209 -0.00012 -0.00158
F16 -0.00155 -0.00042 -0.00093
F17 -0.00015 -0.00070 -0.00114
F18 0.00132 0.00097 -0.00109
F19 -0.02382 -0.22849 0.01764
F20 0.00001 -0.00344 -0.00060
F21 0.00126 0.00033 -0.00098
F22 0.01912 0.01724 -0.00181
F23 0.00101 0.00133 0.00269
F24 0.00224 0.00219 -0.00553
F25 0.00003 0.00268 -0.00087
F26 -0.00147 -0.00163 -0.00207
F27 0.00555 0.00728 0.00269
F28 0.00046 0.00009 -0.00127
F29 -0.00217 0.01012 0.01408
F30 -0.00408 0.03278 0.00329
F31 -0.00023 0.00199 0.00061
F32 -0.00141 0.00020 0.00080
F33 0.04119 0.01017 0.00934
F34 0.00097 0.00797 0.00906
F35 -0.00018 0.00073 -0.00181
F36 -0.00057 -0.00108 -0.00147
F37 -0.00035 0.00018 -0.00095
F38 0.00003 -0.00004 0.00145
F39 0.00001 0.00015 -0.00042
F40 -0.00139 0.00269 0.00080
F41 0.00333 -0.00529 0.00187
F42 0.00056 0.00004 0.00013
F43 -0.00101 0.00057 -0.00061
F44 -0.00909 -0.00317 0.00133
Ti1 0.00032 0.00311 -0.00190
Ti2 -0.00327 -0.00188 0.00061
Mn1 -0.00230 0.11107 -0.01762
Mn2 0.00021 0.00205 -0.00141
Mn3 0.00093 -0.00147 -0.00092
Fe1 0.00034 -0.00175 -0.00053
Fe2 0.00109 0.00187 -0.00707
Zr1 0.00246 0.00211 0.01267
Zr2 -0.00542 -0.02184 -0.00175
Sn1 -0.00357 0.00172 -0.00267
Sn2 0.00061 -0.00270 0.00134
Sn3 0.00714 0.01155 0.00548

F19 moved by -0.00641 -0.01356 -0.00001
F1 0.00109 -0.00256 0.00774
F2 0.00001 -0.00230 -0.00115
F3 -0.00022 0.00080 -0.00064
F4 0.00052 0.00056 -0.00097
F5 -0.00005 -0.01314 0.02149
F6 -0.00109 0.00015 -0.00162
F7 -0.00158 0.00018 -0.00099
F8 -0.00077 -0.01048 0.00424
F9 -0.00068 -0.00099 0.00180
F10 -0.00034 0.00058 -0.00268
F11 0.02546 -0.01416 0.00035
F12 -0.00239 -0.00364 -0.00104
F13 0.00057 0.00074 -0.00347
F14 0.00011 0.00216 0.00029
F15 0.00097 -0.00088 -0.00070
F16 0.00169 -0.00016 0.00140
F17 -0.00096 -0.00172 -0.00142
F18 -0.00150 0.00032 0.00178
F19 0.02621 0.22332 -0.01091
F20 0.00001 0.00524 0.00021
F21 -0.00160 0.00021 0.00089
F22 -0.01881 -0.02071 0.00564
F23 0.00012 0.00140 0.00372
F24 0.00028 -0.00062 -0.00311
F25 -0.00009 -0.00339 0.00115
F26 -0.00098 -0.00123 -0.00204
F27 -0.00636 -0.00382 0.00401
F28 0.00087 0.00038 -0.00062
F29 0.00241 -0.01010 -0.01430
F30 0.00583 -0.03525 -0.00060
F31 -0.00030 -0.00222 -0.00042
F32 0.00150 0.00036 -0.00075
F33 -0.04093 -0.01563 0.00011
F34 -0.00094 -0.00528 -0.00864
F35 0.00056 0.00375 -0.00217
F36 0.00073 0.00135 0.00036
F37 -0.00067 -0.00074 -0.00087
F38 -0.00072 -0.00050 -0.00210
F39 0.00063 0.00056 -0.00075
F40 -0.00029 -0.00292 -0.00026
F41 -0.00069 0.00493 0.00158
F42 0.00058 -0.00035 0.00199
F43 0.00072 -0.00062 0.00005
F44 0.01047 0.00315 0.00049
Ti1 -0.00035 -0.00199 -0.00118
Ti2 0.00126 0.00353 -0.00395
Mn1 -0.00204 -0.10148 0.01603
Mn2 0.00067 -0.00072 -0.00056
Mn3 -0.00096 0.00147 -0.00367
Fe1 0.00075 0.00030 0.00268
Fe2 -0.00108 -0.00279 0.00968
Zr1 -0.00146 -0.00217 -0.01126
Zr2 0.00811 0.02377 0.00657
Sn1 0.00706 0.00217 -0.00226
Sn2 0.00014 0.00192 -0.00249
Sn3 -0.01149 -0.02075 -0.00666

F19 moved by 0.00221 0.00243 0.01464
F1 0.00234 -0.01578 0.00822
F2 -0.00109 -0.00095 -0.00182
F3 -0.00033 0.00063 0.00129
F4 0.00103 -0.00009 -0.00048
F5 -0.00089 -0.00601 -0.00043
F6 -0.00080 -0.00048 -0.00185
F7 0.00051 0.00019 0.00044
F8 -0.00211 0.00105 0.00375
F9 -0.00044 -0.00068 0.00130
F10 -0.00046 0.00034 0.00078
F11 -0.00344 0.00213 -0.00150
F12 -0.00075 0.00076 0.00091
F13 -0.00095 -0.00079 0.00100
F14 0.00013 0.00072 0.00026
F15 0.00156 -0.00048 -0.00094
F16 0.00090 -0.00108 0.00097
F17 -0.00042 -0.00102 -0.00093
F18 0.00015 0.00044 -0.00105
F19 -0.02673 -0.01704 -0.05169
F20 -0.00014 0.00043 0.00227
F21 -0.00055 0.00015 0.00005
F22 0.00159 -0.00037 -0.00097
F23 0.00058 0.00133 0.00276
F24 0.00150 0.00108 -0.00392
F25 -0.00005 -0.00044 0.00034
F26 -0.00174 -0.00148 -0.00173
F27 0.00046 0.00302 0.00236
F28 0.00068 0.00002 -0.00073
F29 -0.00190 0.01364 0.00452
F30 -0.00051 0.00193 -0.00300
F31 -0.00027 0.00065 0.00043
F32 -0.00067 0.00040 0.00045
F33 0.01599 0.00389 0.00227
F34 0.00075 0.00591 0.00281
F35 0.00028 0.00188 -0.00122
F36 0.00034 0.00017 0.00020
F37 -0.00048 -0.00014 -0.00059
F38 -0.00011 -0.00011 -0.00083
F39 0.00019 0.00079 -0.00018
F40 -0.00080 0.00049 -0.00089
F41 0.00221 -0.00146 0.00109
F42 0.00057 -0.00016 0.00223
F43 -0.00006 -0.00024 0.00006
F44 -0.00102 -0.00029 -0.00055
Ti1 0.00073 0.00126 -0.00601
Ti2 -0.00145 0.00043 -0.00366
Mn1 0.00935 -0.00701 0.03701
Mn2 0.00012 0.00094 -0.00340
Mn3 0.00022 -0.00039 -0.00369
Fe1 0.00030 -0.00090 -0.00034
Fe2 0.00044 -0.00219 -0.00405
Zr1 0.00051 0.00238 -0.00226
Zr2 -0.00125 -0.00220 0.00531
Sn1 0.00071 0.00154 0.00008
Sn2 -0.00031 -0.00036 -0.00096
Sn3 0.00556 0.01353 0.01649

F19 moved by -0.00221 -0.00243 -0.01464
F1 -0.00461 0.01717 -0.00511
F2 -0.00074 -0.00140 -0.00232
F3 -0.00013 0.00091 -0.00236
F4 0.00026 0.00016 -0.00140
F5 0.00158 0.00655 -0.00200
F6 -0.00080 0.00054 -0.00235
F7 -0.00086 -0.00013 -0.00061
F8 -0.00136 -0.00307 0.00487
F9 -0.00020 -0.00044 -0.00138
F10 -0.00036 0.00025 -0.00327
F11 0.00403 -0.00183 0.00365
F12 -0.00139 -0.00056 0.00129
F13 0.00182 -0.00033 -0.00722
F14 -0.00004 0.00096 -0.00010
F15 0.00151 -0.00052 -0.00133
F16 -0.00073 0.00045 -0.00047
F17 -0.00068 -0.00142 -0.00162
F18 -0.00032 0.00082 0.00171
F19 0.02450 0.01707 0.05476
F20 0.00015 0.00136 -0.00254
F21 0.00021 0.00039 -0.00016
F22 -0.00204 -0.00406 0.00500
F23 0.00053 0.00142 0.00368
F24 0.00102 0.00049 -0.00469
F25 -0.00002 -0.00026 -0.00007
F26 -0.00070 -0.00138 -0.00238
F27 -0.00125 0.00043 0.00434
F28 0.00066 0.00048 -0.00116
F29 0.00217 -0.01333 -0.00488
F30 0.00248 -0.00512 0.00575
F31 -0.00026 -0.00087 -0.00024
F32 0.00076 0.00018 -0.00040
F33 -0.01479 -0.00929 0.00750
F34 -0.00074 -0.00326 -0.00221
F35 0.00010 0.00261 -0.00278
F36 -0.00019 0.00008 -0.00131
F37 -0.00056 -0.00041 -0.00123
F38 -0.00058 -0.00041 0.00015
F39 0.00045 -0.00010 -0.00098
F40 -0.00088 -0.00073 0.00137
F41 0.00050 0.00108 0.00235
F42 0.00058 -0.00015 -0.00010
F43 -0.00023 0.00018 -0.00062
F44 0.00241 0.00047 0.00232
Ti1 -0.00076 -0.00015 0.00303
Ti2 -0.00056 0.00122 0.00027
Mn1 -0.01078 0.00487 -0.03619
Mn2 0.00076 0.00038 0.00145
Mn3 -0.00025 0.00039 -0.00092
Fe1 0.00078 -0.00058 0.00250
Fe2 -0.00042 0.00117 0.00664
Zr1 0.00054 -0.00230 0.00374
Zr2 0.00385 0.00434 -0.00053
Sn1 0.00285 0.00219 -0.00499
Sn2 0.00102 -0.00039 -0.00016
Sn3 -0.00828 -0.01609 -0.01627

F20 moved by 0.01500 0.00001 0.00001
F1 -0.00113 0.00048 0.00185
F2 -0.00089 -0.00119 -0.00204
F3 0.00044 0.00060 -0.00077
F4 0.00071 0.00015 -0.00082
F5 -0.00204 -0.00009 -0.00329
F6 -0.00078 -0.00037 -0.00200
F7 0.00950 0.00668 0.00184
F8 -0.00169 -0.00122 0.00433
F9 -0.00198 -0.00091 0.00299
F10 -0.00258 -0.00048 -0.00292
F11 0.00042 0.00005 0.00090
F12 -0.00105 0.00010 0.00135
F13 0.00044 -0.00058 -0.00300
F14 0.00270 0.00136 0.00006
F15 0.00100 -0.00045 -0.00105
F16 0.01372 -0.00754 -0.00017
F17 -0.00087 -0.00075 -0.00106
F18 0.00191 0.00163 0.00078
F19 -0.00140 -0.00027 0.00183
F20 -0.06922 0.00963 -0.02623
F21 0.00637 0.01354 -0.00278
F22 -0.00033 -0.00216 0.00204
F23 0.00063 0.00133 0.00334
F24 0.00123 0.00074 -0.00382
F25 -0.00010 -0.00470 -0.00090
F26 -0.00095 -0.00148 -0.00217
F27 -0.00057 0.00183 0.00338
F28 0.00068 -0.00011 -0.00102
F29 -0.00222 0.00210 -0.00250
F30 0.00096 -0.00160 0.00132
F31 0.00032 0.00027 0.00006
F32 0.00936 -0.01136 -0.00148
F33 0.00052 -0.00243 0.00502
F34 -0.00004 0.00143 0.00046
F35 0.00018 0.00228 -0.00214
F36 0.00851 -0.00862 0.01632
F37 -0.00037 -0.00054 -0.00037
F38 0.00041 -0.00040 -0.00037
F39 0.00051 0.00050 -0.00056
F40 -0.00003 -0.00054 -0.00045
F41 0.00157 -0.00021 0.00179
F42 0.00135 -0.00013 0.00057
F43 0.00056 -0.00124 -0.00005
F44 0.00062 -0.00007 0.00123
Ti1 -0.00078 0.00068 -0.00148
Ti2 0.00000 0.00093 -0.00380
Mn1 0.00032 -0.00010 -0.00024
Mn2 0.00089 0.00037 -0.00002
Mn3 -0.00055 0.00019 -0.00226
Fe1 -0.00998 0.00133 0.00193
Fe2 0.01511 0.02356 0.00639
Zr1 0.02807 -0.02272 0.01260
Zr2 0.00016 0.00043 0.00170
Sn1 0.00085 0.00214 -0.00299
Sn2 -0.01004 -0.00053 -0.00141
Sn3 -0.00039 -0.00156 0.00004

F20 moved by -0.01500 -0.00001 -0.00001
F1 -0.00104 0.00050 0.00167
F2 -0.00093 -0.00116 -0.00211
F3 -0.00090 0.00095 -0.00027
F4 0.00057 -0.00007 -0.00106
F5 0.00276 0.00080 0.00089
F6 -0.00082 0.00043 -0.00221
F7 -0.00969 -0.00642 -0.00194
F8 -0.00178 -0.00079 0.00429
F9 0.00135 -0.00021 -0.00308
F10 0.00176 0.00103 0.00030
F11 0.00013 0.00022 0.00124
F12 -0.00109 0.00012 0.00083
F13 0.00038 -0.00054 -0.00313
F14 -0.00265 0.00033 0.00011
F15 0.00207 -0.00056 -0.00122
F16 -0.01320 0.00665 0.00063
F17 -0.00023 -0.00168 -0.00149
F18 -0.00211 -0.00039 -0.00013
F19 -0.00068 -0.00060 0.00208
F20 0.06977 -0.00658 0.02548
F21 -0.00678 -0.01330 0.00275
F22 -0.00009 -0.00217 0.00200
F23 0.00049 0.00142 0.00309
F24 0.00129 0.00083 -0.00479
F25 0.00005 0.00404 0.00117
F26 -0.00149 -0.00138 -0.00195
F27 -0.00020 0.00163 0.00332
F28 0.00065 0.00060 -0.00088
F29 0.00251 -0.00228 0.00202
F30 0.00106 -0.00159 0.00148
F31 -0.00086 -0.00057 0.00013
F32 -0.00934 0.01223 0.00156
F33 0.00080 -0.00297 0.00463
F34 0.00007 0.00133 0.00020
F35 0.00020 0.00220 -0.00188
F36 -0.00829 0.00870 -0.01703
F37 -0.00066 -0.00001 -0.00145
F38 -0.00110 -0.00012 -0.00032
F39 0.00013 0.00019 -0.00061
F40 -0.00165 0.00028 0.00094
F41 0.00114 -0.00017 0.00166
F42 -0.00021 -0.00019 0.00156
F43 -0.00094 0.00119 -0.00049
F44 0.00076 0.00030 0.00052
Ti1 0.00077 0.00043 -0.00153
Ti2 -0.00200 0.00071 0.00044
Mn1 -0.00218 -0.00088 0.00034
Mn2 -0.00002 0.00096 -0.00189
Mn3 0.00052 -0.00019 -0.00234
Fe1 0.01109 -0.00286 0.00021
Fe2 -0.01565 -0.02521 -0.00395
Zr1 -0.02732 0.02242 -0.01106
Zr2 0.00245 0.00166 0.00307
Sn1 0.00272 0.00158 -0.00192
Sn2 0.01077 -0.00013 0.00023
Sn3 -0.00238 -0.00069 -0.00014

F20 moved by 0.00641 0.01356 0.00001
F1 -0.00119 -0.00002 -0.00139
F2 -0.00099 -0.00095 -0.00259
F3 -0.00017 0.00097 0.00189
F4 0.00143 -0.00025 -0.00053
F5 -0.00110 0.01295 0.01807
F6 -0.00080 0.00214 -0.00264
F7 0.02507 0.00653 0.00296
F8 -0.00200 0.00171 0.00478
F9 0.00194 0.00145 -0.01224
F10 -0.00157 0.00227 0.02019
F11 -0.00136 0.00016 0.00196
F12 -0.00105 0.00011 0.00172
F13 0.00048 -0.00065 -0.00298
F14 0.00071 -0.00580 0.00001
F15 0.00305 -0.00040 -0.00200
F16 -0.00794 -0.00275 0.00288
F17 -0.00030 -0.00376 -0.00175
F18 0.00124 0.00091 0.00303
F19 -0.00118 -0.00473 0.00223
F20 -0.02319 -0.20455 -0.00845
F21 0.02763 0.02141 -0.00373
F22 0.00171 -0.00210 0.00131
F23 0.00046 0.00159 0.00309
F24 0.00129 0.00120 -0.00621
F25 0.00187 0.01597 0.00191
F26 -0.00206 -0.00155 -0.00156
F27 0.00130 0.00270 0.00406
F28 0.00053 0.00314 -0.00056
F29 0.00246 0.01226 -0.02771
F30 0.00093 0.00078 0.00092
F31 0.00103 0.02269 0.00061
F32 -0.02178 0.00788 0.00104
F33 0.00122 -0.00334 0.00583
F34 0.00002 0.00110 0.00063
F35 0.00022 0.00190 -0.00028
F36 -0.00874 -0.01095 -0.00865
F37 -0.00164 -0.00006 -0.00188
F38 -0.00024 -0.00024 -0.00221
F39 0.00024 -0.00116 -0.00079
F40 -0.00149 0.00239 0.00069
F41 0.00151 -0.00174 0.00203
F42 0.00057 0.00047 -0.00140
F43 -0.01583 0.00460 -0.00022
F44 -0.00106 -0.00008 0.00045
Ti1 0.00015 0.00091 -0.00278
Ti2 -0.00121 0.00085 0.00754
Mn1 0.00027 0.00361 0.01256
Mn2 -0.00056 0.00178 -0.00896
Mn3 0.00027 -0.00161 0.00000
Fe1 -0.00069 -0.00325 -0.00018
Fe2 0.01432 0.08870 0.01694
Zr1 0.00679 0.03317 -0.00421
Zr2 0.00020 -0.00136 -0.00112
Sn1 0.00162 0.00130 -0.00091
Sn2 -0.00117 -0.00842 -0.00111
Sn3 -0.00121 0.00016 -0.01029

F20 moved by -0.00641 -0.01356 -0.00001
F1 -0.00099 0.00097 0.00483
F2 -0.00083 -0.00140 -0.00156
F3 -0.00028 0.00056 -0.00292
F4 -0.00014 0.00031 -0.00135
F5 0.00191 -0.01257 -0.02091
F6 -0.00080 -0.00208 -0.00156
F7 -0.02488 -0.00635 -0.00305
F8 -0.00147 -0.00373 0.00384
F9 -0.00261 -0.00256 0.01224
F10 0.00068 -0.00176 -0.02248
F11 0.00192 0.00012 0.00018
F12 -0.00109 0.00011 0.00049
F13 0.00034 -0.00047 -0.00314
F14 -0.00060 0.00745 0.00014
F15 0.00003 -0.00060 -0.00027
F16 0.00791 0.00233 -0.00244
F17 -0.00080 0.00134 -0.00081
F18 -0.00140 0.00039 -0.00236
F19 -0.00091 0.00382 0.00176
F20 0.02120 0.19984 0.00487
F21 -0.02871 -0.02157 0.00386
F22 -0.00211 -0.00223 0.00274
F23 0.00065 0.00116 0.00334
F24 0.00124 0.00037 -0.00240
F25 -0.00194 -0.01664 -0.00164
F26 -0.00039 -0.00131 -0.00256
F27 -0.00208 0.00077 0.00264
F28 0.00080 -0.00264 -0.00133
F29 -0.00210 -0.01212 0.02655
F30 0.00108 -0.00395 0.00189
F31 -0.00154 -0.02276 -0.00042
F32 0.02162 -0.00738 -0.00100
F33 0.00009 -0.00205 0.00385
F34 0.00001 0.00166 0.00005
F35 0.00015 0.00259 -0.00370
F36 0.00871 0.01158 0.00732
F37 0.00061 -0.00048 0.00006
F38 -0.00044 -0.00030 0.00151
F39 0.00040 0.00185 -0.00038
F40 -0.00021 -0.00260 -0.00021
F41 0.00121 0.00136 0.00143
F42 0.00057 -0.00075 0.00357
F43 0.01579 -0.00469 -0.00035
F44 0.00241 0.00030 0.00132
Ti1 -0.00017 0.00023 -0.00024
Ti2 -0.00082 0.00075 -0.01094
Mn1 -0.00206 -0.00441 -0.01241
Mn2 0.00142 -0.00044 0.00699
Mn3 -0.00029 0.00159 -0.00462
Fe1 0.00164 0.00188 0.00235
Fe2 -0.01315 -0.07866 -0.01184
Zr1 -0.00438 -0.03756 0.00702
Zr2 0.00239 0.00338 0.00582
Sn1 0.00193 0.00246 -0.00403
Sn2 0.00199 0.00741 0.00009
Sn3 -0.00154 -0.00250 0.01017

F20 moved by 0.00221 0.00243 0.01464
F1 -0.00113 0.00037 0.00275
F2 -0.00092 -0.00118 -0.00111
F3 -0.00020 0.00075 -0.00031
F4 0.00156 0.00016 -0.00033
F5 -0.00156 0.01333 0.00598
F6 -0.00083 -0.00004 -0.00176
F7 0.00672 0.00227 -0.00157
F8 -0.00179 -0.00001 0.00480
F9 -0.00024 -0.00137 -0.00060
F10 -0.00029 0.00763 0.01298
F11 -0.00070 0.00033 0.00158
F12 -0.00108 0.00002 0.00246
F13 0.00029 -0.00057 -0.00147
F14 0.00030 -0.00050 -0.00092
F15 0.00146 -0.00059 -0.00087
F16 -0.00315 0.00148 -0.00288
F17 -0.00061 -0.00228 -0.00042
F18 0.00107 0.00151 -0.00020
F19 -0.00137 -0.00148 0.00445
F20 -0.03439 -0.03040 -0.07255
F21 0.00025 0.00133 -0.00408
F22 -0.00100 -0.00229 0.00235
F23 0.00058 0.00142 0.00413
F24 0.00131 0.00071 -0.00270
F25 -0.00041 -0.00133 -0.00077
F26 -0.00198 -0.00136 -0.00155
F27 0.00032 0.00202 0.00381
F28 0.00069 0.00129 -0.00034
F29 -0.00202 -0.00964 0.00297
F30 0.00116 -0.00244 0.00171
F31 0.00003 0.00427 -0.00031
F32 -0.00349 0.00086 -0.00326
F33 0.00142 -0.00247 0.00570
F34 0.00003 0.00151 0.00152
F35 0.00041 0.00232 0.00015
F36 0.01735 -0.01496 0.01485
F37 -0.00074 -0.00058 -0.00021
F38 -0.00023 -0.00052 -0.00220
F39 0.00040 0.00033 -0.00023
F40 -0.00082 0.00026 -0.00097
F41 0.00133 -0.00062 0.00201
F42 0.00090 -0.00010 0.00101
F43 0.00078 0.00014 -0.00095
F44 0.00137 -0.00018 0.00137
Ti1 -0.00012 0.00032 -0.00446
Ti2 -0.00026 0.00250 -0.00522
Mn1 -0.00072 0.00296 -0.00536
Mn2 -0.00002 0.00025 -0.00846
Mn3 -0.00035 -0.00025 -0.00419
Fe1 -0.00119 0.00017 0.00387
Fe2 0.00795 0.04670 0.02392
Zr1 0.01382 -0.01772 0.03088
Zr2 0.00058 0.00075 0.00063
Sn1 0.00127 0.00201 -0.00360
Sn2 -0.00036 -0.00323 0.00551
Sn3 -0.00138 -0.00383 -0.00752

F20 moved by -0.00221 -0.00243 -0.01464
F1 -0.00105 0.00061 0.00076
F2 -0.00090 -0.00116 -0.00305
F3 -0.00026 0.00079 -0.00077
F4 -0.00026 -0.00009 -0.00155
F5 0.00235 -0.01308 -0.00858
F6 -0.00078 0.00010 -0.00245
F7 -0.00707 -0.00221 0.00138
F8 -0.00168 -0.00201 0.00382
F9 -0.00040 0.00025 0.00044
F10 -0.00054 -0.00677 -0.01512
F11 0.00127 -0.00006 0.00055
F12 -0.00106 0.00019 -0.00027
F13 0.00053 -0.00055 -0.00467
F14 -0.00021 0.00219 0.00108
F15 0.00161 -0.00041 -0.00141
F16 0.00319 -0.00205 0.00342
F17 -0.00049 -0.00017 -0.00214
F18 -0.00127 -0.00026 0.00090
F19 -0.00069 0.00063 -0.00061
F20 0.03378 0.03140 0.07272
F21 -0.00045 -0.00068 0.00398
F22 0.00060 -0.00204 0.00170
F23 0.00054 0.00133 0.00230
F24 0.00121 0.00086 -0.00592
F25 0.00037 0.00070 0.00107
F26 -0.00048 -0.00150 -0.00257
F27 -0.00110 0.00143 0.00289
F28 0.00064 -0.00077 -0.00155
F29 0.00239 0.00966 -0.00351
F30 0.00085 -0.00072 0.00109
F31 -0.00055 -0.00449 0.00051
F32 0.00364 -0.00035 0.00329
F33 -0.00012 -0.00294 0.00396
F34 0.00000 0.00124 -0.00086
F35 -0.00003 0.00216 -0.00414
F36 -0.01660 0.01480 -0.01549
F37 -0.00030 0.00002 -0.00161
F38 -0.00046 0.00000 0.00156
F39 0.00024 0.00035 -0.00095
F40 -0.00087 -0.00050 0.00150
F41 0.00138 0.00025 0.00145
F42 0.00024 -0.00021 0.00109
F43 -0.00116 -0.00018 0.00040
F44 -0.00001 0.00041 0.00038
Ti1 0.00010 0.00079 0.00149
Ti2 -0.00174 -0.00085 0.00191
Mn1 -0.00112 -0.00400 0.00550
Mn2 0.00089 0.00109 0.00647
Mn3 0.00031 0.00024 -0.00038
Fe1 0.00229 -0.00167 -0.00173
Fe2 -0.00796 -0.04671 -0.02193
Zr1 -0.01288 0.01780 -0.02990
Zr2 0.00204 0.00133 0.00408
Sn1 0.00231 0.00171 -0.00133
Sn2 0.00110 0.00249 -0.00667
Sn3 -0.00139 0.00162 0.00749

F21 moved by 0.01500 0.00001 0.00001
F1 -0.00122 0.00061 0.00196
F2 -0.00083 -0.00104 -0.00415
F3 -0.00005 -0.00108 -0.00118
F4 0.00089 0.00017 -0.00070
F5 0.00458 -0.00069 -0.02134
F6 -0.00074 -0.00277 -0.00105
F7 0.00009 0.00093 -0.00004
F8 -0.00159 -0.00223 0.00382
F9 0.00793 -0.00709 0.02924
F10 -0.00036 0.00252 -0.00161
F11 0.00412 -0.00019 0.00070
F12 -0.00126 -0.00005 0.00390
F13 0.00050 -0.00086 -0.00259
F14 0.01039 -0.02496 -0.00047
F15 -0.00275 -0.00030 -0.00053
F16 0.01694 0.00240 -0.00603
F17 -0.00092 0.00013 -0.00009
F18 0.01027 -0.00699 0.03271
F19 -0.00120 0.00122 0.00131
F20 0.00652 0.02919 -0.00553
F21 -0.20774 -0.00128 -0.01452
F22 -0.00014 -0.00226 0.00211
F23 0.00075 0.00116 0.00353
F24 0.00136 0.00038 -0.00114
F25 0.00620 -0.02343 -0.00177
F26 -0.00116 -0.00152 -0.00198
F27 -0.00348 0.00203 0.00362
F28 0.00079 0.00161 -0.00143
F29 0.00025 0.00147 -0.00052
F30 0.00069 0.00036 0.00184
F31 0.01203 0.03468 -0.00094
F32 0.00045 0.00007 0.00005
F33 -0.00252 -0.00237 0.00594
F34 0.00002 0.00149 0.00065
F35 0.00012 0.00242 -0.00164
F36 0.00679 0.01060 0.00987
F37 0.00336 -0.00028 0.00009
F38 -0.00010 -0.00163 -0.00067
F39 0.00065 -0.00153 -0.00119
F40 0.00268 0.00125 0.00471
F41 0.00230 -0.00223 0.00331
F42 0.01647 0.00110 -0.02990
F43 0.02045 -0.00811 0.00108
F44 0.00039 0.00000 0.00093
Ti1 -0.00079 0.00419 -0.00193
Ti2 -0.00037 0.00053 -0.01726
Mn1 0.00015 -0.00286 0.00026
Mn2 0.00086 -0.00208 -0.00194
Mn3 -0.00109 -0.00128 0.00888
Fe1 -0.00125 0.01875 -0.00011
Fe2 -0.00285 -0.02331 -0.00112
Zr1 0.03331 0.00134 -0.00026
Zr2 -0.00069 -0.00315 -0.01258
Sn1 0.00143 0.00476 -0.00307
Sn2 0.05859 0.00174 0.01090
Sn3 0.00078 -0.00151 0.00789

F21 moved by -0.01500 -0.00001 -0.00001
F1 -0.00096 0.00037 0.00156
F2 -0.00099 -0.00131 0.00002
F3 -0.00041 0.00262 0.00013
F4 0.00040 -0.00009 -0.00118
F5 -0.00390 0.00129 0.01852
F6 -0.00087 0.00281 -0.00314
F7 -0.00044 -0.00085 -0.00013
F8 -0.00188 0.00021 0.00480
F9 -0.00866 0.00580 -0.02876
F10 -0.00047 -0.00192 -0.00090
F11 -0.00354 0.00046 0.00143
F12 -0.00088 0.00026 -0.00168
F13 0.00032 -0.00026 -0.00354
F14 -0.01029 0.02701 0.00067
F15 0.00579 -0.00070 -0.00175
F16 -0.01645 -0.00292 0.00634
F17 -0.00020 -0.00255 -0.00244
F18 -0.01017 0.00841 -0.03230
F19 -0.00089 -0.00208 0.00260
F20 -0.00661 -0.02694 0.00507
F21 0.21246 0.00190 0.01566
F22 -0.00027 -0.00207 0.00194
F23 0.00036 0.00159 0.00291
F24 0.00115 0.00119 -0.00744
F25 -0.00630 0.02237 0.00199
F26 -0.00128 -0.00134 -0.00214
F27 0.00268 0.00142 0.00311
F28 0.00055 -0.00112 -0.00047
F29 0.00008 -0.00159 -0.00006
F30 0.00132 -0.00354 0.00096
F31 -0.01245 -0.03530 0.00116
F32 -0.00035 0.00049 0.00000
F33 0.00382 -0.00304 0.00373
F34 0.00001 0.00127 0.00003
F35 0.00025 0.00206 -0.00236
F36 -0.00654 -0.01004 -0.01064
F37 -0.00439 -0.00028 -0.00189
F38 -0.00059 0.00111 -0.00001
F39 -0.00001 0.00222 0.00002
F40 -0.00433 -0.00153 -0.00431
F41 0.00042 0.00184 0.00016
F42 -0.01547 -0.00141 0.03266
F43 -0.02034 0.00782 -0.00158
F44 0.00098 0.00023 0.00083
Ti1 0.00075 -0.00306 -0.00107
Ti2 -0.00154 0.00111 0.01379
Mn1 -0.00198 0.00189 -0.00014
Mn2 0.00003 0.00339 -0.00001
Mn3 0.00100 0.00129 -0.01350
Fe1 0.00232 -0.02018 0.00227
Fe2 0.00287 0.02220 0.00375
Zr1 -0.02439 -0.00098 0.00186
Zr2 0.00319 0.00520 0.01723
Sn1 0.00213 -0.00102 -0.00187
Sn2 -0.07161 -0.00294 -0.01389
Sn3 -0.00347 -0.00074 -0.00799

F21 moved by 0.00641 0.01356 0.00001
F1 -0.00113 0.00057 0.00188
F2 -0.00088 -0.00111 -0.00295
F3 -0.00033 0.00072 -0.00077
F4 0.00062 0.00021 -0.00088
F5 0.00157 -0.00173 -0.00953
F6 -0.00082 -0.00102 -0.00168
F7 -0.00048 0.00192 0.00001
F8 -0.00170 -0.00143 0.00417
F9 -0.00008 -0.00575 0.00847
F10 -0.00003 0.00225 -0.00165
F11 0.00188 -0.00011 0.00100
F12 -0.00109 0.00013 0.00217
F13 0.00042 -0.00066 -0.00285
F14 -0.00482 0.00017 -0.00021
F15 -0.00021 -0.00059 -0.00087
F16 0.00702 0.00021 -0.00235
F17 -0.00061 -0.00095 -0.00060
F18 -0.00109 -0.00488 0.00576
F19 -0.00109 0.00031 0.00156
F20 0.01525 0.02907 -0.00609
F21 -0.09079 -0.05613 0.00680
F22 -0.00017 -0.00213 0.00207
F23 0.00064 0.00133 0.00333
F24 0.00127 0.00063 -0.00311
F25 -0.00598 -0.00053 -0.00003
F26 -0.00122 -0.00135 -0.00197
F27 -0.00163 0.00149 0.00384
F28 0.00081 0.00089 -0.00132
F29 0.00037 0.00137 -0.00029
F30 0.00087 -0.00067 0.00170
F31 0.01926 0.03546 -0.00096
F32 0.00040 0.00161 0.00004
F33 -0.00054 -0.00277 0.00516
F34 0.00001 0.00138 0.00050
F35 0.00017 0.00234 -0.00186
F36 0.00360 0.00378 0.00349
F37 0.00098 -0.00037 -0.00054
F38 -0.00035 -0.00034 -0.00050
F39 0.00039 -0.00041 -0.00073
F40 0.00112 -0.00047 0.00366
F41 0.00169 -0.00085 0.00218
F42 0.00757 -0.00212 -0.01258
F43 0.01134 -0.00532 0.00064
F44 0.00061 0.00016 0.00084
Ti1 0.00003 0.00146 -0.00186
Ti2 -0.00086 0.00147 -0.00780
Mn1 -0.00067 -0.00205 0.00018
Mn2 0.00038 -0.00106 -0.00143
Mn3 -0.00046 -0.00015 0.00247
Fe1 0.00141 -0.00165 0.00165
Fe2 -0.00367 -0.02287 -0.00161
Zr1 0.01261 0.01401 0.00119
Zr2 0.00055 0.00110 -0.00387
Sn1 0.00178 0.00244 -0.00268
Sn2 0.02642 0.01349 0.00570
Sn3 -0.00038 -0.00052 0.00311

F21 moved by -0.00641 -0.01356 -0.00001
F1 -0.00104 0.00041 0.00162
F2 -0.00095 -0.00124 -0.00120
F3 -0.00013 0.00082 -0.00029
F4 0.00067 -0.00014 -0.00100
F5 -0.00091 0.00232 0.00707
F6 -0.00079 0.00108 -0.00253
F7 0.00022 -0.00187 -0.00017
F8 -0.00176 -0.00058 0.00445
F9 -0.00073 0.00459 -0.00868
F10 -0.00080 -0.00167 -0.00079
F11 -0.00132 0.00038 0.00113
F12 -0.00105 0.00008 0.00004
F13 0.00039 -0.00046 -0.00329
F14 0.00492 0.00142 0.00038
F15 0.00328 -0.00042 -0.00141
F16 -0.00682 -0.00081 0.00282
F17 -0.00050 -0.00150 -0.00194
F18 0.00113 0.00612 -0.00483
F19 -0.00100 -0.00120 0.00235
F20 -0.01460 -0.02644 0.00548
F21 0.09131 0.05673 -0.00663
F22 -0.00023 -0.00221 0.00197
F23 0.00048 0.00142 0.00311
F24 0.00125 0.00094 -0.00550
F25 0.00590 -0.00010 0.00030
F26 -0.00123 -0.00151 -0.00214
F27 0.00085 0.00197 0.00286
F28 0.00052 -0.00038 -0.00057
F29 -0.00005 -0.00149 -0.00036
F30 0.00114 -0.00250 0.00111
F31 -0.02056 -0.03687 0.00122
F32 -0.00040 -0.00105 0.00001
F33 0.00183 -0.00264 0.00452
F34 0.00001 0.00138 0.00017
F35 0.00020 0.00214 -0.00213
F36 -0.00341 -0.00353 -0.00458
F37 -0.00202 -0.00019 -0.00128
F38 -0.00033 -0.00018 -0.00017
F39 0.00025 0.00110 -0.00044
F40 -0.00281 0.00024 -0.00323
F41 0.00103 0.00046 0.00129
F42 -0.00637 0.00190 0.01474
F43 -0.01153 0.00521 -0.00117
F44 0.00075 0.00007 0.00092
Ti1 -0.00006 -0.00035 -0.00114
Ti2 -0.00114 0.00019 0.00446
Mn1 -0.00116 0.00109 -0.00001
Mn2 0.00049 0.00239 -0.00057
Mn3 0.00042 0.00014 -0.00705
Fe1 -0.00033 0.00020 0.00050
Fe2 0.00369 0.02190 0.00425
Zr1 -0.01025 -0.01397 0.00034
Zr2 0.00201 0.00090 0.00854
Sn1 0.00179 0.00130 -0.00225
Sn2 -0.02791 -0.01386 -0.00710
Sn3 -0.00237 -0.00173 -0.00321

F21 moved by 0.00221 0.00243 0.01464
F1 -0.00115 0.00050 0.00256
F2 -0.00088 -0.00115 -0.00062
F3 -0.00023 0.00050 -0.00165
F4 0.00080 0.00003 -0.00082
F5 -0.00719 0.00017 0.00349
F6 -0.00074 -0.00186 -0.00127
F7 -0.00052 0.00054 -0.00055
F8 -0.00188 -0.00023 0.00480
F9 0.01516 -0.00669 0.01975
F10 -0.00012 0.00117 -0.00233
F11 0.00096 0.00006 0.00179
F12 -0.00108 0.00005 0.00437
F13 0.00038 -0.00071 -0.00165
F14 -0.00118 -0.00016 -0.00277
F15 0.00068 -0.00051 -0.00012
F16 0.00531 0.00057 -0.00300
F17 -0.00040 0.00017 -0.00060
F18 0.01801 -0.00875 0.02694
F19 -0.00119 -0.00113 0.00213
F20 0.00041 0.00497 -0.00474
F21 -0.04567 0.00415 -0.06501
F22 -0.00019 -0.00220 0.00230
F23 0.00061 0.00116 0.00426
F24 0.00152 0.00056 -0.00096
F25 -0.00194 -0.00123 -0.00250
F26 -0.00137 -0.00137 -0.00186
F27 -0.00119 0.00209 0.00461
F28 0.00062 -0.00096 -0.00077
F29 0.00025 0.00051 -0.00056
F30 0.00106 -0.00036 0.00187
F31 0.00427 0.00955 -0.00427
F32 0.00028 0.00058 -0.00051
F33 -0.00052 -0.00286 0.00618
F34 -0.00008 0.00157 0.00164
F35 0.00022 0.00231 -0.00108
F36 0.00194 0.00111 -0.00054
F37 0.00087 -0.00012 0.00004
F38 -0.00027 -0.00065 -0.00123
F39 0.00024 0.00131 -0.00020
F40 0.00118 0.00091 0.00119
F41 0.00204 -0.00222 0.00327
F42 -0.01065 -0.00095 0.00770
F43 0.00405 -0.00190 -0.00097
F44 0.00048 -0.00005 0.00110
Ti1 -0.00003 0.00115 -0.00329
Ti2 -0.00248 0.00020 -0.01351
Mn1 -0.00055 -0.00080 -0.00127
Mn2 0.00039 0.00009 -0.00219
Mn3 0.00023 0.00045 -0.00650
Fe1 0.00062 0.00013 0.00404
Fe2 -0.00123 -0.00695 0.00311
Zr1 0.00025 0.00363 0.01811
Zr2 -0.00162 -0.00216 -0.00997
Sn1 0.00167 0.00336 -0.00455
Sn2 0.01962 0.00366 0.02127
Sn3 0.00026 -0.00122 -0.00464

F21 moved by -0.00221 -0.00243 -0.01464
F1 -0.00102 0.00047 0.00096
F2 -0.00094 -0.00119 -0.00354
F3 -0.00023 0.00104 0.00056
F4 0.00049 0.00004 -0.00107
F5 0.00809 0.00046 -0.00605
F6 -0.00087 0.00190 -0.00293
F7 0.00016 -0.00048 0.00039
F8 -0.00159 -0.00179 0.00383
F9 -0.01528 0.00532 -0.01933
F10 -0.00070 -0.00058 -0.00020
F11 -0.00042 0.00021 0.00034
F12 -0.00106 0.00017 -0.00219
F13 0.00044 -0.00041 -0.00449
F14 0.00134 0.00177 0.00293
F15 0.00237 -0.00049 -0.00216
F16 -0.00517 -0.00118 0.00351
F17 -0.00070 -0.00259 -0.00195
F18 -0.01879 0.01048 -0.02706
F19 -0.00089 0.00026 0.00179
F20 -0.00048 -0.00331 0.00440
F21 0.04597 -0.00381 0.06485
F22 -0.00023 -0.00213 0.00176
F23 0.00051 0.00160 0.00217
F24 0.00100 0.00100 -0.00763
F25 0.00183 0.00062 0.00279
F26 -0.00108 -0.00149 -0.00226
F27 0.00042 0.00137 0.00209
F28 0.00071 0.00145 -0.00113
F29 0.00008 -0.00064 0.00001
F30 0.00096 -0.00284 0.00094
F31 -0.00473 -0.00970 0.00454
F32 -0.00018 -0.00001 0.00057
F33 0.00184 -0.00254 0.00348
F34 0.00011 0.00119 -0.00098
F35 0.00016 0.00217 -0.00293
F36 -0.00178 -0.00090 -0.00061
F37 -0.00187 -0.00043 -0.00186
F38 -0.00041 0.00014 0.00058
F39 0.00040 -0.00061 -0.00098
F40 -0.00290 -0.00117 -0.00069
F41 0.00067 0.00187 0.00017
F42 0.01155 0.00062 -0.00551
F43 -0.00437 0.00185 0.00043
F44 0.00090 0.00027 0.00066
Ti1 0.00001 -0.00002 0.00033
Ti2 0.00046 0.00144 0.01006
Mn1 -0.00129 -0.00016 0.00137
Mn2 0.00048 0.00123 0.00027
Mn3 -0.00026 -0.00046 0.00193
Fe1 0.00046 -0.00160 -0.00190
Fe2 0.00123 0.00596 -0.00048
Zr1 0.00061 -0.00357 -0.01661
Zr2 0.00425 0.00427 0.01479
Sn1 0.00189 0.00035 -0.00039
Sn2 -0.01915 -0.00436 -0.02211
Sn3 -0.00304 -0.00104 0.00454

F22 moved by 0.01500 0.00001 0.00001
F1 0.00962 0.00305 0.00926
F2 0.00047 -0.00082 -0.00215
F3 -0.00033 0.00073 0.00052
F4 -0.00021 0.00022 -0.00081
F5 0.00020 0.00227 -0.00139
F6 -0.00181 -0.00014 -0.00214
F7 -0.00392 0.00010 -0.00013
F8 0.00801 0.01621 0.00586
F9 -0.00042 -0.00043 -0.00055
F10 -0.00023 0.00041 -0.00258
F11 0.00043 0.00138 0.00114
F12 -0.00100 -0.00237 0.00051
F13 -0.00084 -0.00067 -0.00323
F14 0.00016 -0.00047 0.00073
F15 0.00069 -0.00078 -0.00092
F16 -0.00033 -0.00060 0.00033
F17 -0.00066 -0.00037 -0.00141
F18 0.00037 -0.00055 0.00102
F19 0.00403 0.01802 -0.00001
F20 -0.00011 0.00305 -0.00133
F21 -0.00010 0.00027 -0.00004
F22 -0.30589 -0.01035 0.01305
F23 0.01600 -0.00182 -0.01243
F24 -0.00114 0.00181 -0.00697
F25 0.00008 0.00135 0.00096
F26 -0.00118 -0.00190 -0.00244
F27 -0.00518 0.00399 0.00351
F28 0.00150 -0.00033 -0.00119
F29 0.00769 -0.00036 -0.01909
F30 0.00952 -0.01680 -0.00076
F31 -0.00039 -0.00159 -0.00057
F32 0.00427 0.00044 -0.00017
F33 0.00337 -0.00084 0.00495
F34 -0.00013 0.00324 0.00013
F35 0.00192 0.00260 -0.00108
F36 -0.00011 0.00029 -0.00071
F37 -0.00063 0.00006 -0.00124
F38 0.01210 -0.00231 0.02380
F39 0.00028 0.00027 -0.00059
F40 -0.00096 -0.00180 -0.00066
F41 0.01129 -0.02554 0.00385
F42 0.00062 -0.00036 0.00085
F43 0.00022 -0.00006 -0.00040
F44 0.04979 0.00137 0.00116
Ti1 0.00291 0.00104 -0.00151
Ti2 0.00220 0.00009 0.00050
Mn1 0.11388 0.01655 0.00109
Mn2 -0.00100 0.00099 -0.00124
Mn3 -0.00147 -0.00009 -0.00180
Fe1 0.00001 -0.00153 -0.00840
Fe2 -0.00003 -0.00086 0.01023
Zr1 0.00088 -0.00269 0.00138
Zr2 0.00037 0.02048 0.00503
Sn1 0.06485 -0.00417 -0.01066
Sn2 0.00038 0.00257 -0.00024
Sn3 -0.00003 -0.02222 -0.00102

F22 moved by -0.01500 -0.00001 -0.00001
F1 -0.01197 -0.00221 -0.00628
F2 -0.00230 -0.00151 -0.00203
F3 -0.00013 0.00081 -0.00155
F4 0.00152 -0.00015 -0.00107
F5 0.00050 -0.00166 -0.00107
F6 0.00021 0.00023 -0.00205
F7 0.00359 -0.00005 -0.00003
F8 -0.01130 -0.01774 0.00279
F9 -0.00022 -0.00069 0.00052
F10 -0.00059 0.00018 0.00010
F11 0.00016 -0.00108 0.00100
F12 -0.00113 0.00259 0.00162
F13 0.00166 -0.00043 -0.00284
F14 -0.00007 0.00214 -0.00056
F15 0.00243 -0.00022 -0.00135
F16 0.00047 0.00000 0.00016
F17 -0.00044 -0.00210 -0.00112
F18 -0.00054 0.00181 -0.00035
F19 -0.00589 -0.01925 0.00395
F20 0.00014 -0.00129 0.00100
F21 -0.00023 0.00027 -0.00006
F22 0.31043 0.01103 -0.01056
F23 -0.01475 0.00449 0.01831
F24 0.00366 -0.00035 -0.00138
F25 -0.00015 -0.00203 -0.00068
F26 -0.00128 -0.00096 -0.00168
F27 0.00441 -0.00085 0.00316
F28 -0.00017 0.00083 -0.00071
F29 -0.00726 0.00026 0.01897
F30 -0.00775 0.01421 0.00354
F31 -0.00014 0.00138 0.00077
F32 -0.00419 0.00014 0.00023
F33 -0.00207 -0.00463 0.00471
F34 0.00015 -0.00049 0.00051
F35 -0.00157 0.00186 -0.00294
F36 0.00026 -0.00005 -0.00038
F37 -0.00044 -0.00061 -0.00056
F38 -0.01279 0.00175 -0.02395
F39 0.00036 0.00044 -0.00057
F40 -0.00071 0.00157 0.00118
F41 -0.00866 0.02483 -0.00039
F42 0.00052 0.00006 0.00128
F43 -0.00052 0.00001 -0.00015
F44 -0.04955 -0.00124 0.00073
Ti1 -0.00295 0.00005 -0.00157
Ti2 -0.00424 0.00157 -0.00408
Mn1 -0.13327 -0.02027 0.00023
Mn2 0.00188 0.00037 -0.00069
Mn3 0.00145 0.00006 -0.00277
Fe1 0.00111 0.00004 0.01051
Fe2 0.00001 -0.00013 -0.00771
Zr1 0.00017 0.00276 0.00006
Zr2 0.00204 -0.01850 -0.00026
Sn1 -0.04764 0.00604 0.00602
Sn2 0.00034 -0.00334 -0.00091
Sn3 -0.00256 0.02005 0.00096

F22 moved by 0.00641 0.01356 0.00001
F1 0.00691 0.00017 0.00596
F2 -0.00032 -0.00108 -0.00223
F3 -0.00029 0.00068 0.00017
F4 0.00060 0.00012 -0.00079
F5 0.00066 0.00188 -0.00113
F6 -0.00122 -0.00108 -0.00214
F7 -0.00174 -0.00004 -0.00014
F8 0.00643 0.00846 0.00528
F9 -0.00035 -0.00058 -0.00109
F10 -0.00034 0.00035 -0.00179
F11 0.00049 0.00162 0.00111
F12 -0.00137 -0.00045 0.00091
F13 -0.00011 -0.00016 -0.00125
F14 0.00007 0.00033 0.00031
F15 0.00049 -0.00064 -0.00118
F16 -0.00007 -0.00018 0.00004
F17 -0.00064 -0.00005 -0.00150
F18 -0.00021 0.00073 0.00033
F19 0.01408 0.01972 -0.00120
F20 -0.00004 0.00189 -0.00079
F21 -0.00023 0.00035 -0.00008
F22 -0.13883 -0.06865 0.01152
F23 0.00645 -0.00188 -0.00292
F24 0.00029 0.00441 -0.01319
F25 0.00009 0.00017 0.00055
F26 -0.00154 -0.00162 -0.00213
F27 -0.00332 0.01994 0.00624
F28 0.00103 -0.00041 -0.00103
F29 0.00260 -0.00254 -0.00761
F30 -0.00385 -0.00767 0.00046
F31 -0.00036 -0.00088 -0.00014
F32 0.00177 0.00030 -0.00009
F33 0.00202 0.00008 0.00460
F34 0.00022 0.00286 0.00022
F35 0.00097 0.00252 -0.00137
F36 0.00004 0.00027 -0.00072
F37 0.00009 -0.00018 -0.00121
F38 0.00443 -0.00304 0.00909
F39 0.00030 0.00084 -0.00050
F40 -0.00102 -0.00054 0.00007
F41 -0.00295 -0.00093 0.00194
F42 0.00058 -0.00021 0.00084
F43 0.00004 0.00003 -0.00039
F44 0.02277 -0.00213 0.00113
Ti1 0.00131 0.00097 -0.00351
Ti2 0.00056 0.00085 0.00270
Mn1 0.07401 0.03438 -0.00091
Mn2 -0.00018 0.00055 -0.00141
Mn3 -0.00063 -0.00005 -0.00189
Fe1 0.00028 -0.00069 -0.00274
Fe2 0.00002 -0.00030 0.00507
Zr1 0.00034 -0.00167 0.00141
Zr2 0.00548 0.00184 0.00442
Sn1 0.00738 0.00878 -0.00666
Sn2 0.00060 0.00032 -0.00032
Sn3 -0.00381 -0.01774 -0.00031

F22 moved by -0.00641 -0.01356 -0.00001
F1 -0.00920 0.00085 -0.00267
F2 -0.00151 -0.00126 -0.00192
F3 -0.00017 0.00087 -0.00123
F4 0.00070 -0.00005 -0.00109
F5 0.00007 -0.00126 -0.00130
F6 -0.00038 0.00114 -0.00206
F7 0.00140 0.00009 -0.00002
F8 -0.00962 -0.01025 0.00337
F9 -0.00030 -0.00055 0.00101
F10 -0.00049 0.00024 -0.00071
F11 0.00011 -0.00134 0.00102
F12 -0.00078 0.00067 0.00127
F13 0.00094 -0.00096 -0.00488
F14 0.00002 0.00136 -0.00015
F15 0.00258 -0.00036 -0.00110
F16 0.00022 -0.00043 0.00045
F17 -0.00047 -0.00238 -0.00104
F18 0.00003 0.00054 0.00034
F19 -0.01684 -0.02155 0.00532
F20 0.00006 -0.00009 0.00046
F21 -0.00011 0.00019 -0.00002
F22 0.14334 0.06414 -0.00787
F23 -0.00540 0.00456 0.00931
F24 0.00221 -0.00279 0.00445
F25 -0.00015 -0.00088 -0.00028
F26 -0.00091 -0.00124 -0.00199
F27 0.00244 -0.01581 0.00063
F28 0.00030 0.00090 -0.00086
F29 -0.00214 0.00248 0.00707
F30 0.00601 0.00462 0.00232
F31 -0.00017 0.00065 0.00033
F32 -0.00168 0.00027 0.00014
F33 -0.00078 -0.00548 0.00505
F34 -0.00020 -0.00011 0.00043
F35 -0.00060 0.00196 -0.00264
F36 0.00011 -0.00002 -0.00039
F37 -0.00112 -0.00038 -0.00061
F38 -0.00520 0.00247 -0.00977
F39 0.00034 -0.00015 -0.00067
F40 -0.00066 0.00030 0.00043
F41 0.00564 0.00067 0.00150
F42 0.00056 -0.00010 0.00128
F43 -0.00034 -0.00008 -0.00017
F44 -0.02182 0.00241 0.00067
Ti1 -0.00134 0.00013 0.00049
Ti2 -0.00258 0.00081 -0.00609
Mn1 -0.08054 -0.03525 0.00136
Mn2 0.00106 0.00078 -0.00053
Mn3 0.00060 0.00004 -0.00270
Fe1 0.00081 -0.00078 0.00493
Fe2 -0.00001 -0.00070 -0.00245
Zr1 0.00070 0.00173 0.00004
Zr2 -0.00282 0.00013 0.00034
Sn1 -0.00312 -0.00523 0.00175
Sn2 0.00012 -0.00108 -0.00081
Sn3 0.00105 0.01556 0.00026

F22 moved by 0.00221 0.00243 0.01464
F1 0.01611 0.00344 0.00552
F2 -0.00082 -0.00139 -0.00189
F3 -0.00029 0.00073 0.00174
F4 0.00084 0.00011 -0.00058
F5 0.00048 0.00074 -0.00133
F6 -0.00089 0.00041 -0.00160
F7 -0.00080 0.00002 0.00058
F8 0.00052 0.00169 0.00312
F9 -0.00044 -0.00060 0.00194
F10 -0.00047 0.00023 0.00018
F11 0.00023 0.00044 0.00077
F12 -0.00110 -0.00028 -0.00003
F13 0.00031 0.00030 -0.00099
F14 0.00011 0.00002 0.00058
F15 0.00209 -0.00061 -0.00081
F16 -0.00007 -0.00058 0.00049
F17 -0.00053 -0.00198 -0.00092
F18 -0.00010 0.00040 0.00004
F19 -0.00054 0.00186 -0.00089
F20 0.00001 0.00044 0.00009
F21 -0.00009 0.00030 0.00020
F22 -0.03565 -0.01008 -0.04458
F23 -0.00469 0.00150 0.00368
F24 0.00083 -0.00444 0.00374
F25 0.00009 0.00066 0.00076
F26 -0.00144 -0.00138 -0.00177
F27 -0.00123 0.00945 0.00250
F28 0.00071 0.00033 -0.00065
F29 -0.01404 -0.00112 0.00776
F30 0.00179 -0.00441 -0.00023
F31 -0.00034 0.00021 0.00034
F32 0.00064 0.00035 0.00074
F33 0.00090 -0.00178 0.00441
F34 0.00004 0.00162 -0.00040
F35 0.00039 0.00254 -0.00150
F36 0.00012 0.00018 -0.00001
F37 -0.00116 -0.00032 -0.00057
F38 0.00989 -0.00190 0.00951
F39 0.00031 0.00067 -0.00029
F40 -0.00092 -0.00002 -0.00020
F41 0.00169 -0.00221 -0.00030
F42 0.00057 -0.00024 0.00224
F43 -0.00012 0.00001 0.00001
F44 0.00702 -0.00015 -0.00278
Ti1 0.00032 -0.00045 -0.00541
Ti2 -0.00094 0.00177 -0.00674
Mn1 0.00840 0.00485 0.02675
Mn2 0.00031 0.00066 -0.00262
Mn3 -0.00007 0.00017 -0.00356
Fe1 0.00005 -0.00106 -0.00471
Fe2 0.00040 -0.00031 -0.00170
Zr1 0.00060 -0.00019 -0.00126
Zr2 0.00282 0.00254 0.00563
Sn1 0.01014 0.00205 0.00469
Sn2 0.00036 0.00001 -0.00169
Sn3 -0.00235 -0.00519 0.00200

F22 moved by -0.00221 -0.00243 -0.01464
F1 -0.01887 -0.00259 -0.00234
F2 -0.00100 -0.00096 -0.00226
F3 -0.00017 0.00082 -0.00279
F4 0.00044 -0.00004 -0.00130
F5 0.00025 -0.00011 -0.00115
F6 -0.00072 -0.00035 -0.00260
F7 0.00044 0.00003 -0.00074
F8 -0.00396 -0.00365 0.00549
F9 -0.00020 -0.00053 -0.00202
F10 -0.00036 0.00036 -0.00267
F11 0.00033 -0.00017 0.00136
F12 -0.00104 0.00050 0.00222
F13 0.00051 -0.00144 -0.00517
F14 -0.00002 0.00166 -0.00042
F15 0.00098 -0.00039 -0.00147
F16 0.00022 -0.00003 0.00000
F17 -0.00057 -0.00045 -0.00162
F18 -0.00007 0.00087 0.00062
F19 -0.00144 -0.00267 0.00481
F20 0.00001 0.00135 -0.00042
F21 -0.00025 0.00024 -0.00030
F22 0.03534 0.00517 0.04889
F23 0.00587 0.00124 0.00270
F24 0.00172 0.00619 -0.01251
F25 -0.00015 -0.00134 -0.00049
F26 -0.00100 -0.00147 -0.00235
F27 0.00044 -0.00593 0.00414
F28 0.00062 0.00016 -0.00124
F29 0.01401 0.00099 -0.00800
F30 0.00027 0.00125 0.00304
F31 -0.00019 -0.00044 -0.00016
F32 -0.00054 0.00022 -0.00068
F33 0.00041 -0.00362 0.00525
F34 -0.00001 0.00114 0.00108
F35 -0.00001 0.00194 -0.00251
F36 0.00003 0.00007 -0.00110
F37 0.00013 -0.00023 -0.00124
F38 -0.01028 0.00131 -0.00992
F39 0.00033 0.00001 -0.00087
F40 -0.00077 -0.00022 0.00070
F41 0.00097 0.00188 0.00373
F42 0.00057 -0.00007 -0.00011
F43 -0.00018 -0.00007 -0.00057
F44 -0.00574 0.00036 0.00458
Ti1 -0.00034 0.00157 0.00241
Ti2 -0.00107 -0.00012 0.00336
Mn1 -0.00903 -0.00555 -0.02665
Mn2 0.00056 0.00066 0.00067
Mn3 0.00004 -0.00018 -0.00105
Fe1 0.00103 -0.00042 0.00682
Fe2 -0.00039 -0.00068 0.00430
Zr1 0.00045 0.00024 0.00274
Zr2 -0.00022 -0.00049 -0.00089
Sn1 -0.00736 0.00182 -0.00980
Sn2 0.00036 -0.00076 0.00056
Sn3 -0.00040 0.00292 -0.00208

F23 moved by 0.01500 0.00001 0.00001
F1 0.00010 0.00051 0.00203
F2 0.00434 0.00718 -0.00756
F3 -0.00029 0.00086 0.00039
F4 0.00230 0.00010 -0.00077
F5 0.00038 0.00037 -0.00101
F6 0.00106 0.00025 0.00056
F7 -0.00002 0.00003 -0.00006
F8 -0.00446 0.00113 0.00514
F9 -0.00031 -0.00072 0.00111
F10 -0.00048 0.00020 -0.00229
F11 0.00045 0.00031 0.00106
F12 -0.00105 0.00010 0.00115
F13 0.00287 0.00250 0.00045
F14 0.00002 0.00103 0.00008
F15 0.00361 -0.00056 -0.00097
F16 0.00002 -0.00027 0.00023
F17 -0.00051 -0.00290 -0.00102
F18 -0.00026 0.00067 0.00017
F19 -0.00041 -0.00025 0.00186
F20 0.00008 0.00076 -0.00014
F21 0.00003 0.00026 -0.00003
F22 0.01509 -0.00286 -0.00548
F23 -0.03238 -0.00134 0.02284
F24 0.00546 -0.00416 0.00033
F25 -0.00006 -0.00036 0.00023
F26 -0.00299 -0.00123 -0.00173
F27 -0.00070 0.00118 0.00331
F28 0.00109 0.00016 -0.00197
F29 0.00108 0.00009 -0.00043
F30 0.00177 -0.00147 0.00141
F31 -0.00023 -0.00011 0.00003
F32 -0.00015 0.00029 0.00010
F33 0.00069 -0.00340 0.00501
F34 0.00003 0.00132 0.00016
F35 0.00430 -0.00285 -0.00626
F36 0.00004 0.00007 -0.00046
F37 -0.00234 -0.00045 -0.00058
F38 -0.00112 -0.00036 -0.00042
F39 0.00026 0.00200 -0.00042
F40 -0.00079 -0.00005 0.00021
F41 -0.00189 0.00340 -0.00075
F42 0.00062 0.00001 -0.00023
F43 -0.00034 -0.00002 -0.00028
F44 0.01145 -0.00005 0.00705
Ti1 -0.00019 -0.00259 -0.00673
Ti2 -0.00192 0.00377 -0.00775
Mn1 -0.01548 -0.00228 0.00019
Mn2 0.00077 0.00213 0.00263
Mn3 0.00001 -0.00121 0.00185
Fe1 0.00071 -0.00085 0.00058
Fe2 -0.00027 -0.00048 0.00164
Zr1 0.00063 0.00027 0.00001
Zr2 0.00180 0.00031 0.00227
Sn1 0.00866 0.00143 -0.01679
Sn2 0.00043 -0.00051 -0.00009
Sn3 -0.00151 -0.00135 0.00015

F23 moved by -0.01500 -0.00001 -0.00001
F1 -0.00226 0.00047 0.00149
F2 -0.00607 -0.00930 0.00333
F3 -0.00017 0.00069 -0.00146
F4 -0.00101 -0.00003 -0.00111
F5 0.00034 0.00025 -0.00148
F6 -0.00272 -0.00019 -0.00484
F7 -0.00033 0.00003 -0.00010
F8 0.00099 -0.00327 0.00343
F9 -0.00033 -0.00040 -0.00121
F10 -0.00035 0.00039 -0.00022
F11 0.00011 -0.00004 0.00107
F12 -0.00109 0.00013 0.00106
F13 -0.00212 -0.00371 -0.00663
F14 0.00006 0.00065 0.00008
F15 -0.00055 -0.00045 -0.00130
F16 0.00013 -0.00034 0.00026
F17 -0.00059 0.00047 -0.00153
F18 0.00008 0.00060 0.00049
F19 -0.00167 -0.00064 0.00206
F20 -0.00006 0.00103 -0.00020
F21 -0.00036 0.00028 -0.00008
F22 -0.01566 -0.00144 0.00974
F23 0.03329 0.00403 -0.01335
F24 -0.00303 0.00587 -0.00899
F25 0.00000 -0.00034 0.00003
F26 0.00055 -0.00162 -0.00238
F27 -0.00007 0.00228 0.00339
F28 0.00025 0.00034 0.00006
F29 -0.00075 -0.00021 -0.00012
F30 0.00024 -0.00168 0.00140
F31 -0.00029 -0.00012 0.00016
F32 0.00024 0.00028 -0.00006
F33 0.00061 -0.00201 0.00465
F34 0.00000 0.00143 0.00052
F35 -0.00383 0.00718 0.00218
F36 0.00011 0.00017 -0.00065
F37 0.00132 -0.00010 -0.00124
F38 0.00044 -0.00016 -0.00025
F39 0.00038 -0.00132 -0.00075
F40 -0.00090 -0.00019 0.00029
F41 0.00463 -0.00363 0.00414
F42 0.00052 -0.00032 0.00234
F43 0.00004 -0.00004 -0.00028
F44 -0.01009 0.00026 -0.00515
Ti1 0.00016 0.00371 0.00375
Ti2 -0.00011 -0.00212 0.00439
Mn1 0.01365 0.00132 -0.00009
Mn2 0.00011 -0.00082 -0.00457
Mn3 -0.00002 0.00122 -0.00645
Fe1 0.00037 -0.00062 0.00159
Fe2 0.00028 -0.00051 0.00100
Zr1 0.00042 -0.00021 0.00150
Zr2 0.00084 0.00167 0.00246
Sn1 -0.00476 0.00217 0.00889
Sn2 0.00029 -0.00024 -0.00101
Sn3 -0.00128 -0.00082 -0.00024

F23 moved by 0.00641 0.01356 0.00001
F1 -0.00054 0.00027 0.00182
F2 0.00882 0.00937 -0.01013
F3 -0.00019 0.00067 0.00069
F4 0.00194 0.00005 -0.00055
F5 0.00027 0.00093 -0.00059
F6 0.00014 -0.00205 -0.00090
F7 -0.00012 0.00001 -0.00002
F8 -0.00279 0.00956 0.01241
F9 -0.00037 -0.00074 -0.00046
F10 -0.00044 0.00025 -0.00067
F11 0.00263 0.00158 0.00115
F12 -0.00117 0.00124 0.00125
F13 0.00415 0.00273 0.00160
F14 0.00006 0.00104 -0.00002
F15 0.00189 -0.00058 -0.00144
F16 0.00031 -0.00014 0.00002
F17 -0.00068 0.00010 -0.00139
F18 -0.00051 0.00114 -0.00081
F19 -0.00069 -0.00042 0.00187
F20 0.00000 0.00107 -0.00015
F21 -0.00028 0.00032 -0.00022
F22 0.00356 -0.00433 -0.00038
F23 -0.01600 -0.03448 0.00286
F24 -0.00176 0.00217 -0.00659
F25 -0.00005 -0.00064 0.00028
F26 -0.00179 -0.00035 -0.00021
F27 -0.00225 0.00239 0.00344
F28 0.00084 -0.00230 -0.00138
F29 0.00046 -0.00005 -0.00030
F30 0.00152 -0.00122 0.00156
F31 -0.00027 -0.00030 0.00003
F32 0.00000 0.00023 0.00015
F33 -0.00077 -0.00214 0.00475
F34 -0.00012 0.00259 0.00019
F35 -0.00260 0.00351 0.00000
F36 0.00008 0.00026 -0.00062
F37 -0.00123 0.00002 -0.00164
F38 -0.00078 -0.00152 -0.00049
F39 0.00037 0.00325 -0.00041
F40 -0.00060 0.00023 -0.00002
F41 0.00202 0.01240 -0.01044
F42 0.00064 0.00002 -0.00095
F43 -0.00020 -0.00002 -0.00040
F44 0.00406 -0.00166 0.00307
Ti1 -0.00213 -0.00119 -0.00845
Ti2 0.00026 0.00200 0.00092
Mn1 -0.00583 -0.00016 0.00010
Mn2 0.00121 0.00133 -0.00306
Mn3 -0.00057 -0.00014 0.00401
Fe1 0.00059 -0.00049 0.00041
Fe2 -0.00006 -0.00039 0.00100
Zr1 0.00037 -0.00034 0.00066
Zr2 0.00305 -0.00695 0.00378
Sn1 0.00486 0.01101 0.00403
Sn2 0.00027 -0.00080 0.00098
Sn3 0.00043 -0.00837 -0.00035

F23 moved by -0.00641 -0.01356 -0.00001
F1 -0.00164 0.00070 0.00170
F2 -0.01023 -0.01129 0.00576
F3 -0.00027 0.00087 -0.00177
F4 -0.00067 0.00002 -0.00133
F5 0.00045 -0.00030 -0.00189
F6 -0.00175 0.00212 -0.00331
F7 -0.00024 0.00005 -0.00014
F8 -0.00069 -0.01154 -0.00362
F9 -0.00027 -0.00039 0.00037
F10 -0.00038 0.00034 -0.00184
F11 -0.00208 -0.00131 0.00098
F12 -0.00097 -0.00103 0.00096
F13 -0.00349 -0.00398 -0.00782
F14 0.00003 0.00064 0.00018
F15 0.00119 -0.00043 -0.00084
F16 -0.00016 -0.00047 0.00047
F17 -0.00042 -0.00254 -0.00116
F18 0.00034 0.00013 0.00149
F19 -0.00139 -0.00044 0.00205
F20 0.00002 0.00072 -0.00019
F21 -0.00005 0.00022 0.00012
F22 -0.00386 0.00002 0.00441
F23 0.01684 0.03721 0.00649
F24 0.00427 -0.00062 -0.00200
F25 -0.00001 -0.00005 -0.00001
F26 -0.00064 -0.00254 -0.00395
F27 0.00147 0.00106 0.00326
F28 0.00050 0.00279 -0.00051
F29 -0.00013 -0.00007 -0.00028
F30 0.00049 -0.00197 0.00124
F31 -0.00026 0.00007 0.00016
F32 0.00010 0.00034 -0.00010
F33 0.00208 -0.00326 0.00491
F34 0.00015 0.00017 0.00048
F35 0.00300 0.00099 -0.00399
F36 0.00007 -0.00001 -0.00049
F37 0.00019 -0.00057 -0.00019
F38 0.00009 0.00100 -0.00018
F39 0.00027 -0.00256 -0.00076
F40 -0.00108 -0.00048 0.00052
F41 0.00067 -0.01288 0.01419
F42 0.00051 -0.00033 0.00306
F43 -0.00009 -0.00003 -0.00016
F44 -0.00278 0.00186 -0.00132
Ti1 0.00211 0.00228 0.00551
Ti2 -0.00228 -0.00036 -0.00432
Mn1 0.00399 -0.00081 0.00001
Mn2 -0.00034 0.00000 0.00110
Mn3 0.00057 0.00018 -0.00860
Fe1 0.00049 -0.00099 0.00176
Fe2 0.00007 -0.00061 0.00165
Zr1 0.00068 0.00039 0.00084
Zr2 -0.00045 0.00903 0.00094
Sn1 -0.00127 -0.00752 -0.01198
Sn2 0.00045 0.00005 -0.00209
Sn3 -0.00319 0.00611 0.00025

F23 moved by 0.00221 0.00243 0.01464
F1 -0.00080 0.00036 -0.00085
F2 -0.00301 -0.00359 -0.00438
F3 -0.00013 0.00081 0.00366
F4 0.00152 0.00038 -0.00036
F5 0.00043 0.00110 0.00158
F6 0.00344 -0.00014 0.00174
F7 -0.00038 0.00005 0.00091
F8 -0.00274 0.01798 0.00992
F9 -0.00043 -0.00109 0.00335
F10 -0.00062 0.00032 0.00204
F11 0.00042 0.00045 0.00048
F12 -0.00092 0.00002 -0.00283
F13 0.00319 0.00208 -0.00319
F14 0.00008 0.00076 0.00111
F15 0.00204 -0.00080 -0.00097
F16 -0.00031 -0.00057 0.00143
F17 -0.00050 -0.00183 -0.00100
F18 0.00008 0.00002 0.00207
F19 -0.00098 -0.00096 0.00157
F20 0.00013 0.00073 0.00077
F21 0.00013 0.00025 0.00092
F22 -0.01355 -0.00212 0.00370
F23 0.01426 -0.01565 -0.41266
F24 0.00338 -0.00174 -0.00562
F25 0.00001 0.00002 0.00131
F26 0.00001 0.00169 0.00122
F27 -0.00136 0.00238 0.00310
F28 -0.00137 -0.00012 0.00133
F29 0.00035 0.00001 0.00118
F30 0.00108 -0.00119 0.00099
F31 -0.00025 -0.00007 0.00100
F32 0.00030 0.00029 0.00117
F33 0.00133 -0.00302 0.00399
F34 -0.00007 0.00183 -0.00276
F35 -0.00345 0.00509 -0.00198
F36 0.00042 0.00057 0.00095
F37 0.00058 -0.00232 0.00086
F38 -0.00042 -0.00028 0.00221
F39 0.00051 0.00164 -0.00022
F40 -0.00079 -0.00003 0.00157
F41 -0.00035 -0.01827 0.00665
F42 0.00048 -0.00038 0.00374
F43 -0.00022 -0.00018 0.00073
F44 0.01506 -0.00043 0.00458
Ti1 -0.00620 -0.00546 -0.00716
Ti2 -0.00620 0.00671 -0.00509
Mn1 -0.00315 -0.00031 0.00510
Mn2 0.00360 -0.00268 -0.00538
Mn3 0.00308 0.00372 -0.00538
Fe1 0.00045 -0.00098 -0.00583
Fe2 0.00012 -0.00046 -0.00371
Zr1 0.00034 -0.00004 -0.00605
Zr2 -0.00145 0.00649 0.00596
Sn1 -0.00909 0.01745 0.39473
Sn2 0.00041 0.00005 -0.00629
Sn3 0.00154 -0.00851 0.00414

F23 moved by -0.00221 -0.00243 -0.01464
F1 -0.00138 0.00061 0.00432
F2 0.00110 0.00115 0.00035
F3 -0.00033 0.00073 -0.00472
F4 -0.00025 -0.00032 -0.00152
F5 0.00029 -0.00046 -0.00404
F6 -0.00520 0.00021 -0.00606
F7 0.00003 0.00001 -0.00107
F8 -0.00071 -0.01943 -0.00119
F9 -0.00022 -0.00004 -0.00341
F10 -0.00020 0.00027 -0.00452
F11 0.00016 -0.00017 0.00165
F12 -0.00122 0.00020 0.00500
F13 -0.00239 -0.00321 -0.00288
F14 0.00001 0.00092 -0.00095
F15 0.00103 -0.00020 -0.00129
F16 0.00046 -0.00004 -0.00094
F17 -0.00061 -0.00061 -0.00155
F18 -0.00025 0.00125 -0.00140
F19 -0.00109 0.00007 0.00235
F20 -0.00011 0.00107 -0.00111
F21 -0.00047 0.00029 -0.00102
F22 0.01294 -0.00221 0.00029
F23 -0.01099 0.01806 0.38766
F24 -0.00081 0.00327 -0.00288
F25 -0.00007 -0.00071 -0.00103
F26 -0.00248 -0.00467 -0.00545
F27 0.00057 0.00108 0.00359
F28 0.00276 0.00063 -0.00328
F29 -0.00002 -0.00014 -0.00175
F30 0.00093 -0.00197 0.00181
F31 -0.00028 -0.00016 -0.00081
F32 -0.00020 0.00029 -0.00112
F33 -0.00003 -0.00237 0.00566
F34 0.00010 0.00093 0.00341
F35 0.00382 -0.00059 -0.00194
F36 -0.00027 -0.00032 -0.00205
F37 -0.00164 0.00183 -0.00271
F38 -0.00026 -0.00025 -0.00304
F39 0.00013 -0.00097 -0.00094
F40 -0.00089 -0.00022 -0.00107
F41 0.00298 0.01750 -0.00323
F42 0.00067 0.00008 -0.00158
F43 -0.00007 0.00012 -0.00129
F44 -0.01330 0.00063 -0.00274
Ti1 0.00626 0.00665 0.00411
Ti2 0.00423 -0.00512 0.00160
Mn1 0.00124 -0.00066 -0.00488
Mn2 -0.00277 0.00404 0.00339
Mn3 -0.00315 -0.00377 0.00069
Fe1 0.00064 -0.00049 0.00797
Fe2 -0.00011 -0.00054 0.00632
Zr1 0.00071 0.00009 0.00751
Zr2 0.00403 -0.00444 -0.00117
Sn1 0.01062 -0.01328 -0.36815
Sn2 0.00031 -0.00080 0.00515
Sn3 -0.00426 0.00619 -0.00417

F24 moved by 0.01500 0.00001 0.00001
F1 0.00012 0.00203 -0.00006
F2 0.00034 -0.00115 -0.00268
F3 -0.00023 0.00085 -0.00042
F4 0.00046 0.00014 -0.00100
F5 0.00037 0.00044 -0.00071
F6 -0.00432 0.00163 -0.00163
F7 -0.00027 0.00005 -0.00002
F8 -0.00106 -0.00099 0.00561
F9 0.00209 -0.00015 0.00164
F10 -0.00042 0.00024 -0.00126
F11 0.00171 0.00016 0.00133
F12 0.00188 -0.00379 -0.00266
F13 0.00049 -0.00042 -0.00364
F14 0.00008 0.00074 0.00016
F15 0.01248 -0.00090 0.01389
F16 0.00008 -0.00033 0.00034
F17 -0.00302 -0.00317 -0.00055
F18 -0.00017 0.00045 0.00033
F19 -0.00108 0.00067 0.00204
F20 -0.00002 0.00093 -0.00012
F21 -0.00004 0.00023 0.00022
F22 -0.00261 -0.00208 0.00190
F23 0.00487 -0.00407 0.00563
F24 -0.03756 0.00086 -0.02714
F25 -0.00009 -0.00025 0.00031
F26 -0.00105 -0.00160 -0.00216
F27 -0.00186 0.00184 0.00360
F28 0.00136 0.00068 -0.00099
F29 0.00010 -0.00005 -0.00065
F30 0.00183 -0.00111 0.00022
F31 -0.00022 -0.00007 0.00014
F32 0.00014 0.00028 0.00008
F33 -0.00029 -0.00258 0.00501
F34 0.00523 0.00978 0.00409
F35 0.00019 0.00216 -0.00239
F36 -0.00022 0.00012 -0.00071
F37 0.00290 -0.00013 -0.01391
F38 -0.00038 -0.00038 0.00023
F39 0.00079 0.00017 -0.00065
F40 -0.00071 -0.00009 0.00004
F41 0.00129 -0.00140 0.00198
F42 0.00121 -0.00017 0.00121
F43 -0.00009 0.00001 -0.00036
F44 0.00180 0.00011 0.00104
Ti1 0.00000 -0.00007 -0.00069
Ti2 0.01881 -0.00053 0.01773
Mn1 -0.00054 -0.00235 0.00300
Mn2 0.00051 0.00120 -0.00042
Mn3 -0.00826 -0.00009 -0.00153
Fe1 0.00055 -0.00074 0.00052
Fe2 -0.00004 -0.00058 0.00124
Zr1 0.00136 0.00027 -0.00047
Zr2 0.00149 0.00249 0.00596
Sn1 0.00124 0.00476 -0.00720
Sn2 -0.00001 -0.00030 -0.00089
Sn3 -0.00123 -0.00372 -0.00456

F24 moved by -0.01500 -0.00001 -0.00001
F1 -0.00234 -0.00112 0.00361
F2 -0.00216 -0.00119 -0.00149
F3 -0.00023 0.00071 -0.00063
F4 0.00082 -0.00007 -0.00088
F5 0.00036 0.00019 -0.00172
F6 0.00272 -0.00137 -0.00250
F7 -0.00008 0.00001 -0.00013
F8 -0.00239 -0.00102 0.00305
F9 -0.00275 -0.00090 -0.00121
F10 -0.00041 0.00034 -0.00124
F11 -0.00115 0.00012 0.00081
F12 -0.00411 0.00414 0.00490
F13 0.00033 -0.00069 -0.00254
F14 0.00001 0.00094 0.00001
F15 -0.00967 -0.00010 -0.01667
F16 0.00005 -0.00029 0.00017
F17 0.00193 0.00055 -0.00194
F18 0.00000 0.00082 0.00038
F19 -0.00100 -0.00154 0.00189
F20 0.00004 0.00084 -0.00021
F21 -0.00026 0.00031 -0.00030
F22 0.00219 -0.00223 0.00212
F23 -0.00362 0.00662 0.00085
F24 0.03959 0.00062 0.01570
F25 0.00002 -0.00041 -0.00001
F26 -0.00139 -0.00126 -0.00197
F27 0.00108 0.00162 0.00309
F28 -0.00002 -0.00019 -0.00091
F29 0.00023 -0.00007 0.00011
F30 0.00014 -0.00208 0.00264
F31 -0.00030 -0.00016 0.00005
F32 -0.00005 0.00029 -0.00003
F33 0.00159 -0.00282 0.00466
F34 -0.00507 -0.00676 -0.00336
F35 0.00018 0.00232 -0.00165
F36 0.00035 0.00011 -0.00039
F37 -0.00385 -0.00043 0.01172
F38 -0.00031 -0.00014 -0.00087
F39 -0.00015 0.00055 -0.00052
F40 -0.00098 -0.00015 0.00049
F41 0.00142 0.00102 0.00148
F42 -0.00007 -0.00014 0.00089
F43 -0.00023 -0.00007 -0.00019
F44 -0.00042 0.00011 0.00073
Ti1 -0.00001 0.00108 -0.00226
Ti2 -0.02031 0.00194 -0.01800
Mn1 -0.00129 0.00142 -0.00294
Mn2 0.00036 0.00019 -0.00149
Mn3 0.00823 0.00008 -0.00302
Fe1 0.00054 -0.00076 0.00159
Fe2 0.00005 -0.00040 0.00136
Zr1 -0.00025 -0.00015 0.00175
Zr2 0.00112 -0.00044 -0.00130
Sn1 0.00231 -0.00098 0.00219
Sn2 0.00073 -0.00046 -0.00027
Sn3 -0.00154 0.00142 0.00441

F24 moved by 0.00641 0.01356 0.00001
F1 0.00086 0.00226 -0.00076
F2 -0.00041 -0.00153 -0.00227
F3 -0.00034 0.00133 0.00092
F4 0.00224 0.00079 -0.00084
F5 0.00043 0.00039 -0.00094
F6 -0.00184 0.01587 0.01229
F7 -0.00007 0.00007 -0.00010
F8 -0.00134 -0.00269 0.00472
F9 0.00081 0.00154 -0.00523
F10 -0.00041 0.00056 -0.00165
F11 0.00120 0.00015 0.00157
F12 -0.00357 0.00138 0.00273
F13 0.00060 0.00046 -0.00389
F14 0.00005 0.00119 0.00019
F15 0.00543 -0.00363 0.00560
F16 0.00030 -0.00024 0.00022
F17 -0.00247 0.00241 -0.01208
F18 -0.00018 0.00082 0.00065
F19 -0.00087 0.00136 0.00202
F20 -0.00004 0.00133 -0.00028
F21 -0.00047 0.00027 -0.00008
F22 -0.00025 0.00097 -0.00353
F23 -0.00214 0.00263 0.00201
F24 -0.01533 -0.04024 -0.00638
F25 -0.00005 -0.00087 0.00018
F26 -0.00279 -0.00084 -0.00197
F27 -0.00129 0.00193 0.00548
F28 0.00093 0.00013 -0.00085
F29 0.00021 -0.00016 -0.00142
F30 0.00143 -0.00252 0.00067
F31 -0.00023 -0.00032 0.00012
F32 -0.00004 0.00028 0.00001
F33 -0.00001 -0.00217 0.00524
F34 0.00936 0.01198 0.00563
F35 0.00010 0.00286 -0.00205
F36 0.00019 0.00014 -0.00095
F37 0.00177 -0.00279 -0.00638
F38 -0.00045 -0.00033 -0.00049
F39 0.00055 0.00194 -0.00046
F40 -0.00092 -0.00035 0.00046
F41 0.00118 0.00095 0.00157
F42 0.00082 -0.00014 0.00133
F43 0.00007 -0.00014 -0.00031
F44 0.00127 0.00017 0.00066
Ti1 0.00003 -0.00846 -0.00215
Ti2 0.00696 0.01532 0.00192
Mn1 -0.00280 -0.00142 0.00429
Mn2 0.00057 -0.00234 -0.00041
Mn3 -0.00349 0.00044 -0.00209
Fe1 0.00054 -0.00070 0.00037
Fe2 -0.00011 -0.00075 0.00199
Zr1 0.00032 0.00001 0.00152
Zr2 0.00276 0.00132 0.00071
Sn1 0.00346 0.00277 -0.00066
Sn2 0.00027 -0.00038 -0.00106
Sn3 -0.00282 -0.00302 -0.00582

F24 moved by -0.00641 -0.01356 -0.00001
F1 -0.00314 -0.00138 0.00434
F2 -0.00141 -0.00081 -0.00191
F3 -0.00012 0.00022 -0.00200
F4 -0.00097 -0.00072 -0.00105
F5 0.00030 0.00024 -0.00149
F6 0.00030 -0.01612 -0.01695
F7 -0.00028 -0.00002 -0.00006
F8 -0.00211 0.00067 0.00391
F9 -0.00145 -0.00258 0.00563
F10 -0.00041 0.00003 -0.00086
F11 -0.00063 0.00012 0.00058
F12 0.00138 -0.00116 -0.00053
F13 0.00022 -0.00157 -0.00227
F14 0.00004 0.00048 -0.00002
F15 -0.00224 0.00270 -0.00792
F16 -0.00017 -0.00038 0.00030
F17 0.00129 -0.00480 0.00926
F18 0.00000 0.00045 0.00005
F19 -0.00121 -0.00223 0.00190
F20 0.00007 0.00044 -0.00005
F21 0.00017 0.00026 0.00000
F22 -0.00015 -0.00537 0.00774
F23 0.00330 0.00012 0.00442
F24 0.01736 0.04183 -0.00534
F25 -0.00002 0.00021 0.00011
F26 0.00036 -0.00202 -0.00215
F27 0.00050 0.00152 0.00125
F28 0.00040 0.00041 -0.00104
F29 0.00011 0.00004 0.00088
F30 0.00057 -0.00066 0.00215
F31 -0.00030 0.00010 0.00007
F32 0.00013 0.00029 0.00004
F33 0.00130 -0.00323 0.00443
F34 -0.00888 -0.00876 -0.00482
F35 0.00027 0.00162 -0.00198
F36 -0.00006 0.00009 -0.00015
F37 -0.00293 0.00218 0.00455
F38 -0.00023 -0.00019 -0.00016
F39 0.00009 -0.00130 -0.00072
F40 -0.00077 0.00011 0.00007
F41 0.00154 -0.00133 0.00189
F42 0.00032 -0.00017 0.00079
F43 -0.00039 0.00009 -0.00023
F44 0.00009 0.00005 0.00110
Ti1 -0.00006 0.00964 -0.00079
Ti2 -0.00886 -0.01393 -0.00209
Mn1 0.00100 0.00046 -0.00424
Mn2 0.00030 0.00366 -0.00149
Mn3 0.00346 -0.00044 -0.00248
Fe1 0.00055 -0.00079 0.00176
Fe2 0.00012 -0.00024 0.00060
Zr1 0.00078 0.00011 -0.00024
Zr2 -0.00013 0.00072 0.00397
Sn1 0.00007 0.00097 -0.00429
Sn2 0.00045 -0.00037 -0.00012
Sn3 0.00004 0.00075 0.00565

F24 moved by 0.00221 0.00243 0.01464
F1 -0.00246 -0.00093 0.00168
F2 0.00012 -0.00118 -0.00739
F3 -0.00036 0.00183 0.00188
F4 -0.00057 0.00033 -0.00145
F5 0.00162 0.00105 0.00591
F6 -0.00120 0.02649 0.00406
F7 0.00011 -0.00003 0.00128
F8 0.00072 -0.00167 0.00698
F9 -0.00047 0.00424 0.03660
F10 -0.00058 -0.00051 0.00046
F11 0.00054 0.00041 0.00194
F12 -0.00562 0.00424 0.00169
F13 0.00083 0.00034 -0.00976
F14 0.00005 0.00064 0.00147
F15 0.02908 -0.00087 0.00432
F16 -0.00179 -0.00068 0.00270
F17 -0.00001 -0.02605 0.00079
F18 -0.00028 0.00123 0.00477
F19 -0.00110 -0.00129 0.00258
F20 0.00047 -0.00128 0.00173
F21 0.00282 0.00011 0.00284
F22 -0.00315 -0.00994 0.01100
F23 0.00489 -0.00338 0.00182
F24 -0.02449 0.00194 -0.39698
F25 -0.00008 0.00222 0.00298
F26 -0.00011 -0.00145 -0.00284
F27 -0.00187 0.00674 0.01220
F28 0.00077 0.00505 -0.00136
F29 -0.00024 -0.00010 0.00469
F30 -0.00131 -0.00263 0.00342
F31 -0.00013 0.00053 0.00164
F32 -0.00029 0.00031 0.00137
F33 0.00008 -0.00102 0.00520
F34 0.00797 0.01084 0.00030
F35 -0.00003 0.00152 -0.00638
F36 -0.00077 -0.00068 0.00244
F37 -0.02459 -0.00033 0.00284
F38 -0.00005 -0.00040 0.00503
F39 0.00049 -0.00190 -0.00124
F40 -0.00157 0.00011 0.00475
F41 0.00140 -0.00054 0.00235
F42 0.00095 -0.00018 0.00246
F43 -0.00221 0.00009 0.00180
F44 -0.00015 -0.00020 0.00141
Ti1 0.00035 -0.00842 0.00715
Ti2 0.01767 -0.01178 0.34397
Mn1 0.00699 0.00532 -0.00617
Mn2 0.00042 0.00625 0.00449
Mn3 -0.00186 -0.00036 0.00374
Fe1 0.00057 -0.00240 -0.00632
Fe2 0.00031 0.00060 -0.00593
Zr1 0.00400 0.00431 -0.02281
Zr2 0.00885 -0.00573 -0.00820
Sn1 -0.00649 0.01113 -0.01145
Sn2 0.00069 -0.00067 -0.01083
Sn3 -0.00897 -0.01126 -0.01158

F24 moved by -0.00221 -0.00243 -0.01464
F1 0.00032 0.00194 0.00173
F2 -0.00196 -0.00117 0.00331
F3 -0.00011 -0.00029 -0.00290
F4 0.00190 -0.00025 -0.00041
F5 -0.00089 -0.00043 -0.00844
F6 -0.00039 -0.02684 -0.00825
F7 -0.00047 0.00009 -0.00144
F8 -0.00413 -0.00036 0.00168
F9 -0.00022 -0.00559 -0.03766
F10 -0.00025 0.00110 -0.00295
F11 0.00002 -0.00014 0.00017
F12 0.00350 -0.00406 0.00035
F13 -0.00002 -0.00145 0.00369
F14 0.00004 0.00105 -0.00131
F15 -0.02661 -0.00012 -0.00654
F16 0.00197 0.00008 -0.00223
F17 -0.00110 0.02411 -0.00317
F18 0.00010 0.00004 -0.00414
F19 -0.00098 0.00044 0.00133
F20 -0.00046 0.00312 -0.00208
F21 -0.00322 0.00044 -0.00297
F22 0.00266 0.00538 -0.00677
F23 -0.00384 0.00618 0.00449
F24 0.02828 -0.00222 0.42024
F25 0.00002 -0.00296 -0.00274
F26 -0.00237 -0.00140 -0.00126
F27 0.00104 -0.00315 -0.00520
F28 0.00056 -0.00460 -0.00051
F29 0.00057 -0.00003 -0.00533
F30 0.00329 -0.00057 -0.00061
F31 -0.00040 -0.00078 -0.00146
F32 0.00039 0.00026 -0.00133
F33 0.00123 -0.00437 0.00445
F34 -0.00790 -0.00805 0.00021
F35 0.00040 0.00296 0.00243
F36 0.00095 0.00096 -0.00355
F37 0.02403 -0.00022 -0.00453
F38 -0.00064 -0.00013 -0.00574
F39 0.00015 0.00263 0.00008
F40 -0.00011 -0.00035 -0.00429
F41 0.00132 0.00018 0.00108
F42 0.00019 -0.00013 -0.00030
F43 0.00196 -0.00015 -0.00237
F44 0.00152 0.00043 0.00033
Ti1 -0.00037 0.00947 -0.01030
Ti2 -0.02065 0.01567 -0.37914
Mn1 -0.00880 -0.00630 0.00650
Mn2 0.00045 -0.00500 -0.00652
Mn3 0.00185 0.00036 -0.00847
Fe1 0.00050 0.00096 0.00849
Fe2 -0.00030 -0.00161 0.00860
Zr1 -0.00305 -0.00437 0.02460
Zr2 -0.00617 0.00778 0.01314
Sn1 0.01003 -0.00731 0.00667
Sn2 0.00003 -0.00008 0.00976
Sn3 0.00611 0.00889 0.01159

F25 moved by 0.01500 0.00001 0.00001
F1 -0.00107 0.00049 0.00181
F2 -0.00092 -0.00118 -0.00195
F3 -0.00261 0.00022 0.00035
F4 0.00054 0.00015 -0.00107
F5 -0.00259 0.00020 -0.00204
F6 -0.00092 0.00007 -0.00213
F7 0.00784 0.00919 -0.00080
F8 -0.00199 -0.00111 0.00430
F9 -0.00276 -0.00197 -0.00123
F10 0.00023 0.00039 -0.00103
F11 0.00025 0.00020 0.00094
F12 -0.00104 0.00006 0.00110
F13 0.00037 -0.00054 -0.00301
F14 0.00056 0.00103 0.00003
F15 0.00159 -0.00056 -0.00113
F16 -0.00004 0.00123 -0.00073
F17 -0.00059 -0.00130 -0.00124
F18 0.00050 0.00057 0.00069
F19 -0.00103 -0.00037 0.00193
F20 -0.00006 0.00303 -0.00091
F21 0.00602 -0.00913 -0.00132
F22 -0.00009 -0.00209 0.00212
F23 0.00053 0.00137 0.00326
F24 0.00121 0.00079 -0.00435
F25 -0.05994 0.00535 -0.00932
F26 -0.00140 -0.00145 -0.00205
F27 -0.00025 0.00129 0.00382
F28 0.00088 0.00011 -0.00089
F29 0.00091 0.00012 -0.00024
F30 0.00113 -0.00166 0.00135
F31 0.00317 -0.00084 -0.00008
F32 0.01286 -0.00926 0.00004
F33 0.00064 -0.00284 0.00485
F34 -0.00004 0.00137 0.00038
F35 0.00020 0.00224 -0.00193
F36 0.00112 0.00106 0.00005
F37 -0.00094 -0.00024 -0.00070
F38 -0.00225 0.00009 0.00015
F39 0.00031 0.00053 -0.00052
F40 0.00028 -0.00002 -0.00051
F41 0.00139 -0.00004 0.00178
F42 0.00216 0.00016 0.00233
F43 0.02459 0.01468 0.00633
F44 0.00064 0.00007 0.00080
Ti1 0.00054 0.00022 -0.00146
Ti2 -0.00026 0.00101 -0.00141
Mn1 -0.00150 -0.00058 -0.00008
Mn2 0.00012 0.00069 -0.00114
Mn3 -0.00033 0.00005 -0.00303
Fe1 0.01472 -0.01865 0.00325
Fe2 -0.01102 -0.00203 0.00067
Zr1 0.01702 0.00717 0.00291
Zr2 0.00006 0.00105 0.00263
Sn1 0.00247 0.00183 -0.00300
Sn2 -0.01076 -0.00143 0.00147
Sn3 -0.00047 -0.00076 -0.00003

F25 moved by -0.01500 -0.00001 -0.00001
F1 -0.00111 0.00048 0.00170
F2 -0.00091 -0.00116 -0.00220
F3 0.00214 0.00138 -0.00153
F4 0.00076 -0.00008 -0.00081
F5 0.00332 0.00035 -0.00034
F6 -0.00068 -0.00001 -0.00208
F7 -0.00824 -0.00935 0.00066
F8 -0.00148 -0.00091 0.00433
F9 0.00214 0.00079 0.00104
F10 -0.00105 0.00019 -0.00145
F11 0.00030 0.00007 0.00119
F12 -0.00110 0.00015 0.00109
F13 0.00045 -0.00058 -0.00314
F14 -0.00048 0.00074 0.00014
F15 0.00150 -0.00044 -0.00114
F16 0.00016 -0.00183 0.00122
F17 -0.00052 -0.00114 -0.00131
F18 -0.00067 0.00071 -0.00003
F19 -0.00105 -0.00050 0.00199
F20 0.00010 -0.00129 0.00058
F21 -0.00646 0.00991 0.00126
F22 -0.00032 -0.00224 0.00193
F23 0.00059 0.00139 0.00317
F24 0.00131 0.00078 -0.00427
F25 0.05969 -0.00703 0.00939
F26 -0.00106 -0.00141 -0.00207
F27 -0.00052 0.00218 0.00287
F28 0.00046 0.00038 -0.00099
F29 -0.00058 -0.00025 -0.00035
F30 0.00088 -0.00152 0.00145
F31 -0.00376 0.00060 0.00027
F32 -0.01253 0.00953 0.00000
F33 0.00067 -0.00256 0.00481
F34 0.00007 0.00139 0.00028
F35 0.00017 0.00224 -0.00207
F36 -0.00100 -0.00085 -0.00121
F37 -0.00010 -0.00031 -0.00112
F38 0.00157 -0.00057 -0.00074
F39 0.00032 0.00018 -0.00065
F40 -0.00197 -0.00022 0.00099
F41 0.00132 -0.00032 0.00167
F42 -0.00100 -0.00045 -0.00016
F43 -0.02407 -0.01421 -0.00655
F44 0.00072 0.00015 0.00095
Ti1 -0.00057 0.00089 -0.00148
Ti2 -0.00175 0.00065 -0.00193
Mn1 -0.00034 -0.00038 0.00022
Mn2 0.00075 0.00065 -0.00081
Mn3 0.00031 -0.00007 -0.00159
Fe1 -0.01409 0.01808 -0.00125
Fe2 0.01105 0.00110 0.00195
Zr1 -0.01616 -0.00724 -0.00144
Zr2 0.00255 0.00100 0.00213
Sn1 0.00109 0.00189 -0.00194
Sn2 0.01148 0.00058 -0.00257
Sn3 -0.00230 -0.00150 -0.00006

F25 moved by 0.00641 0.01356 0.00001
F1 -0.00105 0.00051 0.00233
F2 -0.00093 -0.00122 -0.00165
F3 -0.00183 0.00635 -0.02622
F4 0.00287 0.00045 -0.00179
F5 -0.00262 0.01099 -0.02406
F6 -0.00061 -0.00447 -0.00232
F7 0.02815 0.01449 -0.00129
F8 -0.00167 -0.00528 0.00465
F9 -0.00348 0.00185 0.01991
F10 -0.00045 0.00136 -0.00396
F11 0.00205 0.00012 0.00006
F12 -0.00125 0.00030 0.00074
F13 0.00051 -0.00066 -0.00548
F14 -0.00025 0.02440 0.00000
F15 -0.00043 -0.00055 -0.00026
F16 0.00785 0.00333 -0.00261
F17 -0.00093 0.00087 -0.00038
F18 -0.00050 0.00230 -0.00015
F19 -0.00088 0.00257 0.00135
F20 -0.00405 0.02016 -0.00391
F21 -0.01832 0.00572 0.00006
F22 0.00137 -0.00233 0.00280
F23 0.00054 0.00108 0.00363
F24 0.00131 0.00021 -0.00183
F25 -0.02117 -0.18588 0.00286
F26 -0.00337 -0.00121 -0.00322
F27 -0.00160 0.00081 0.00290
F28 0.00082 -0.00189 -0.00091
F29 0.00066 0.00052 0.00228
F30 0.00094 -0.00242 0.00133
F31 0.00181 -0.00758 -0.00024
F32 -0.02001 0.00186 0.00113
F33 -0.00059 -0.00209 0.00421
F34 0.00013 0.00148 0.00016
F35 0.00015 0.00246 -0.00221
F36 0.01140 0.01075 0.01497
F37 0.00083 -0.00059 0.00042
F38 -0.00148 0.00731 0.02087
F39 0.00055 0.00337 -0.00101
F40 0.00036 -0.00087 -0.00148
F41 0.00132 0.00334 0.00243
F42 0.00196 0.00123 0.00315
F43 0.03177 0.00835 0.00632
F44 -0.00127 0.00017 0.00154
Ti1 -0.00148 -0.00033 0.01150
Ti2 -0.00039 0.00278 -0.01336
Mn1 -0.00084 -0.00179 -0.00204
Mn2 0.00089 -0.00039 0.00023
Mn3 -0.00058 -0.00013 -0.00431
Fe1 -0.00025 0.07304 -0.00442
Fe2 -0.00625 -0.00558 0.00141
Zr1 0.00420 0.01774 -0.00700
Zr2 0.00151 -0.00045 0.00462
Sn1 0.00295 0.00311 -0.01274
Sn2 -0.00723 -0.00952 0.00134
Sn3 -0.00112 -0.00018 0.00968

F25 moved by -0.00641 -0.01356 -0.00001
F1 -0.00112 0.00046 0.00118
F2 -0.00090 -0.00112 -0.00249
F3 0.00142 -0.00469 0.02529
F4 -0.00157 -0.00036 -0.00009
F5 0.00322 -0.01023 0.02107
F6 -0.00099 0.00451 -0.00189
F7 -0.02904 -0.01478 0.00117
F8 -0.00179 0.00327 0.00401
F9 0.00273 -0.00315 -0.01980
F10 -0.00039 -0.00074 0.00147
F11 -0.00148 0.00014 0.00207
F12 -0.00088 -0.00008 0.00146
F13 0.00031 -0.00046 -0.00065
F14 0.00035 -0.02277 0.00017
F15 0.00349 -0.00046 -0.00201
F16 -0.00757 -0.00394 0.00304
F17 -0.00018 -0.00331 -0.00215
F18 0.00034 -0.00104 0.00079
F19 -0.00120 -0.00342 0.00257
F20 0.00394 -0.01802 0.00346
F21 0.01776 -0.00529 -0.00018
F22 -0.00178 -0.00200 0.00126
F23 0.00058 0.00167 0.00281
F24 0.00121 0.00135 -0.00676
F25 0.01839 0.18958 -0.00479
F26 0.00092 -0.00164 -0.00089
F27 0.00083 0.00262 0.00382
F28 0.00052 0.00238 -0.00099
F29 -0.00034 -0.00062 -0.00287
F30 0.00108 -0.00076 0.00148
F31 -0.00227 0.00736 0.00042
F32 0.01996 -0.00106 -0.00111
F33 0.00189 -0.00332 0.00545
F34 -0.00010 0.00127 0.00052
F35 0.00023 0.00202 -0.00179
F36 -0.01094 -0.01029 -0.01565
F37 -0.00187 0.00003 -0.00222
F38 0.00084 -0.00785 -0.02176
F39 0.00010 -0.00266 -0.00015
F40 -0.00204 0.00059 0.00196
F41 0.00139 -0.00371 0.00102
F42 -0.00079 -0.00154 -0.00097
F43 -0.03132 -0.00839 -0.00660
F44 0.00263 0.00006 0.00022
Ti1 0.00144 0.00140 -0.01446
Ti2 -0.00159 -0.00108 0.00993
Mn1 -0.00099 0.00079 0.00216
Mn2 -0.00001 0.00168 -0.00220
Mn3 0.00054 0.00015 -0.00033
Fe1 0.00312 -0.08494 0.00792
Fe2 0.00641 0.00431 0.00125
Zr1 -0.00230 -0.01191 0.00918
Zr2 0.00107 0.00256 0.00011
Sn1 0.00062 0.00052 0.00773
Sn2 0.00778 0.00891 -0.00240
Sn3 -0.00163 -0.00198 -0.00977

F25 moved by 0.00221 0.00243 0.01464
F1 -0.00114 0.00051 0.00261
F2 -0.00101 -0.00124 -0.00103
F3 0.00021 -0.00743 0.00491
F4 0.00030 -0.00005 -0.00066
F5 0.00002 -0.01055 0.00384
F6 -0.00076 -0.00097 -0.00124
F7 0.00457 0.00279 -0.00318
F8 -0.00172 -0.00164 0.00582
F9 -0.00157 0.01065 0.01790
F10 -0.00031 0.00057 -0.00235
F11 -0.00031 0.00000 0.00141
F12 -0.00109 0.00020 0.00236
F13 0.00034 -0.00071 -0.00121
F14 0.00001 0.00458 -0.00046
F15 0.00030 -0.00041 -0.00035
F16 0.00157 0.00068 -0.00193
F17 -0.00057 0.00005 -0.00071
F18 0.00008 0.00095 -0.00081
F19 -0.00107 -0.00095 0.00224
F20 -0.00173 0.00690 -0.00205
F21 -0.00478 0.00125 -0.00261
F22 0.00088 -0.00212 0.00266
F23 0.00065 0.00143 0.00443
F24 0.00142 0.00064 -0.00101
F25 -0.01695 -0.02597 -0.05100
F26 -0.00081 -0.00147 -0.00170
F27 0.00050 0.00108 0.00419
F28 0.00069 -0.00025 -0.00071
F29 0.00048 0.00025 -0.00055
F30 0.00105 -0.00179 0.00156
F31 0.00043 -0.00193 -0.00091
F32 -0.00374 0.00090 -0.00295
F33 0.00095 -0.00293 0.00524
F34 0.00002 0.00132 0.00147
F35 0.00024 0.00237 -0.00124
F36 0.00155 0.00203 0.00159
F37 0.00055 -0.00017 -0.00018
F38 -0.00106 0.00895 0.00978
F39 0.00031 0.00021 -0.00022
F40 -0.00079 -0.00070 -0.00122
F41 0.00139 0.00127 0.00246
F42 0.00104 0.00013 0.00178
F43 0.01586 0.00663 -0.00161
F44 -0.00064 0.00022 0.00134
Ti1 0.00013 0.00204 -0.00623
Ti2 -0.00143 -0.00034 -0.01205
Mn1 -0.00100 -0.00044 -0.00152
Mn2 0.00046 0.00031 -0.00185
Mn3 0.00003 0.00019 -0.00419
Fe1 0.00305 -0.00480 0.01676
Fe2 -0.00149 -0.00232 0.00408
Zr1 0.00617 0.00961 0.01911
Zr2 0.00067 0.00105 0.00132
Sn1 0.00218 0.00004 -0.01083
Sn2 -0.00267 -0.00184 0.00478
Sn3 -0.00148 0.00126 -0.00509

F25 moved by -0.00221 -0.00243 -0.01464
F1 -0.00103 0.00047 0.00091
F2 -0.00082 -0.00110 -0.00313
F3 -0.00066 0.00879 -0.00594
F4 0.00099 0.00012 -0.00123
F5 0.00072 0.01141 -0.00638
F6 -0.00085 0.00101 -0.00297
F7 -0.00482 -0.00268 0.00305
F8 -0.00175 -0.00037 0.00278
F9 0.00085 -0.01135 -0.01742
F10 -0.00051 0.00002 -0.00018
F11 0.00087 0.00027 0.00072
F12 -0.00105 0.00002 -0.00016
F13 0.00047 -0.00041 -0.00493
F14 0.00008 -0.00281 0.00062
F15 0.00275 -0.00060 -0.00192
F16 -0.00141 -0.00128 0.00243
F17 -0.00053 -0.00246 -0.00184
F18 -0.00025 0.00032 0.00151
F19 -0.00101 0.00009 0.00168
F20 0.00174 -0.00505 0.00171
F21 0.00448 -0.00076 0.00249
F22 -0.00131 -0.00221 0.00139
F23 0.00047 0.00132 0.00200
F24 0.00110 0.00092 -0.00758
F25 0.01681 0.02354 0.05132
F26 -0.00163 -0.00138 -0.00243
F27 -0.00129 0.00239 0.00250
F28 0.00065 0.00074 -0.00118
F29 -0.00015 -0.00037 0.00000
F30 0.00096 -0.00139 0.00124
F31 -0.00096 0.00169 0.00110
F32 0.00368 -0.00026 0.00302
F33 0.00035 -0.00247 0.00443
F34 0.00001 0.00144 -0.00081
F35 0.00014 0.00211 -0.00277
F36 -0.00143 -0.00180 -0.00275
F37 -0.00156 -0.00038 -0.00164
F38 0.00041 -0.00976 -0.01061
F39 0.00033 0.00049 -0.00095
F40 -0.00089 0.00045 0.00173
F41 0.00132 -0.00166 0.00099
F42 0.00010 -0.00043 0.00032
F43 -0.01596 -0.00661 0.00097
F44 0.00203 0.00000 0.00042
Ti1 -0.00015 -0.00092 0.00327
Ti2 -0.00059 0.00198 0.00860
Mn1 -0.00083 -0.00052 0.00163
Mn2 0.00041 0.00101 -0.00006
Mn3 -0.00005 -0.00020 -0.00038
Fe1 -0.00211 0.00432 -0.01483
Fe2 0.00151 0.00132 -0.00146
Zr1 -0.00502 -0.00922 -0.01772
Zr2 0.00194 0.00102 0.00339
Sn1 0.00138 0.00371 0.00596
Sn2 0.00338 0.00105 -0.00595
Sn3 -0.00129 -0.00355 0.00501

F26 moved by 0.01500 0.00001 0.00001
F1 -0.00024 -0.00020 0.00074
F2 -0.00113 0.00019 0.00039
F3 0.00829 -0.00348 0.03179
F4 0.04589 -0.00020 0.01257
F5 0.00054 0.00013 -0.00122
F6 0.00551 -0.03375 -0.00289
F7 0.00375 0.00015 0.00067
F8 -0.00178 -0.00045 0.00456
F9 -0.00018 -0.00261 -0.00059
F10 0.00844 0.00060 -0.01611
F11 -0.00027 0.00064 0.00047
F12 -0.00253 -0.00013 0.00287
F13 0.00989 -0.00066 -0.02891
F14 -0.00026 0.00344 0.00088
F15 0.00526 -0.00121 -0.00087
F16 0.00033 -0.00005 0.00013
F17 0.00700 -0.03831 0.00006
F18 -0.00025 0.00094 0.00081
F19 -0.00036 -0.00103 0.00143
F20 0.00028 -0.00016 -0.00081
F21 -0.00011 0.00025 -0.00021
F22 -0.00013 -0.00254 0.00186
F23 -0.00122 0.00154 0.00467
F24 0.00143 -0.00104 -0.00284
F25 -0.00020 -0.00266 0.00097
F26 -0.31702 -0.00790 0.00764
F27 -0.00017 0.00151 0.00342
F28 0.00961 0.04269 -0.00347
F29 0.00028 -0.00016 -0.00109
F30 0.00109 -0.00189 0.00143
F31 0.00008 0.00086 -0.00065
F32 -0.00343 0.00029 -0.00006
F33 0.00119 -0.00362 0.00605
F34 0.00203 0.00216 -0.00054
F35 0.01414 0.00209 0.00529
F36 0.00105 0.00005 -0.00087
F37 -0.00323 -0.00018 -0.00102
F38 -0.00044 -0.00025 0.00099
F39 0.01067 0.03585 0.00236
F40 -0.00102 -0.00005 0.00009
F41 0.00036 -0.00027 0.00149
F42 0.00043 0.00224 -0.00035
F43 -0.00067 0.00019 -0.00067
F44 0.00067 0.00019 0.00114
Ti1 0.15487 0.00102 -0.02555
Ti2 -0.00261 0.03328 -0.00433
Mn1 -0.00247 0.00118 0.00150
Mn2 0.04144 -0.00210 0.00431
Mn3 0.00109 -0.02475 -0.00605
Fe1 0.00207 -0.00152 -0.01094
Fe2 -0.00246 -0.00104 0.00959
Zr1 0.00043 0.00248 0.00187
Zr2 0.00384 0.00051 0.00086
Sn1 0.00440 0.00259 -0.00441
Sn2 0.00061 -0.00312 0.00023
Sn3 -0.00475 -0.00174 0.00135

F26 moved by -0.01500 -0.00001 -0.00001
F1 -0.00194 0.00118 0.00279
F2 -0.00069 -0.00254 -0.00439
F3 -0.00859 0.00507 -0.03306
F4 -0.04626 0.00028 -0.01472
F5 0.00019 0.00049 -0.00125
F6 -0.00700 0.03396 -0.00133
F7 -0.00405 -0.00010 -0.00082
F8 -0.00169 -0.00161 0.00406
F9 -0.00046 0.00145 0.00044
F10 -0.00935 -0.00003 0.01326
F11 0.00086 -0.00037 0.00167
F12 0.00037 0.00039 -0.00080
F13 -0.00906 -0.00048 0.02346
F14 0.00037 -0.00170 -0.00070
F15 -0.00207 0.00023 -0.00141
F16 -0.00017 -0.00056 0.00037
F17 -0.00810 0.03494 -0.00261
F18 0.00007 0.00033 -0.00014
F19 -0.00172 0.00016 0.00250
F20 -0.00026 0.00195 0.00047
F21 -0.00023 0.00030 0.00010
F22 -0.00023 -0.00179 0.00219
F23 0.00232 0.00114 0.00164
F24 0.00110 0.00260 -0.00571
F25 0.00013 0.00192 -0.00068
F26 0.32829 0.00462 -0.01263
F27 -0.00063 0.00195 0.00328
F28 -0.00831 -0.04092 0.00149
F29 0.00004 0.00004 0.00056
F30 0.00092 -0.00126 0.00138
F31 -0.00061 -0.00109 0.00083
F32 0.00348 0.00028 0.00013
F33 0.00008 -0.00181 0.00365
F34 -0.00199 0.00058 0.00125
F35 -0.01366 0.00236 -0.00871
F36 -0.00090 0.00019 -0.00027
F37 0.00209 -0.00040 -0.00082
F38 -0.00024 -0.00027 -0.00164
F39 -0.00992 -0.03572 -0.00361
F40 -0.00066 -0.00019 0.00041
F41 0.00236 -0.00009 0.00196
F42 0.00072 -0.00251 0.00237
F43 0.00037 -0.00026 0.00012
F44 0.00066 0.00004 0.00062
Ti1 -0.17609 0.00058 0.02409
Ti2 0.00059 -0.03133 0.00096
Mn1 0.00064 -0.00218 -0.00145
Mn2 -0.03177 0.00342 -0.00683
Mn3 -0.00113 0.02454 0.00130
Fe1 -0.00106 0.00006 0.01288
Fe2 0.00251 0.00004 -0.00693
Zr1 0.00062 -0.00239 -0.00036
Zr2 -0.00121 0.00153 0.00396
Sn1 -0.00082 0.00116 -0.00045
Sn2 0.00011 0.00232 -0.00134
Sn3 0.00198 -0.00047 -0.00152

F26 moved by 0.00641 0.01356 0.00001
F1 -0.00071 0.00018 0.00149
F2 -0.00086 0.00004 -0.00099
F3 0.00058 -0.00459 0.00942
F4 0.01985 0.00145 0.00476
F5 0.00041 0.00027 -0.00127
F6 -0.00779 -0.00563 -0.00162
F7 0.00123 0.00000 0.00017
F8 -0.00177 0.00002 0.00460
F9 -0.00039 -0.00073 -0.00056
F10 0.00295 -0.00115 -0.00702
F11 0.00026 0.00035 0.00069
F12 -0.00190 0.00057 -0.00067
F13 0.00485 -0.00336 -0.01436
F14 0.00004 0.00158 0.00059
F15 0.00279 0.00062 -0.00108
F16 0.00021 -0.00012 0.00018
F17 -0.00149 -0.00959 -0.00122
F18 -0.00019 0.00064 0.00034
F19 -0.00077 -0.00088 0.00172
F20 0.00008 0.00035 -0.00036
F21 -0.00022 0.00037 -0.00007
F22 -0.00061 -0.00232 0.00206
F23 -0.00003 0.00248 0.00664
F24 0.00118 0.00067 -0.00380
F25 -0.00012 -0.00111 0.00042
F26 -0.14375 -0.03268 0.00320
F27 -0.00050 0.00177 0.00331
F28 0.00960 0.02464 -0.00243
F29 0.00022 -0.00009 -0.00051
F30 0.00105 -0.00129 0.00141
F31 -0.00011 0.00038 -0.00032
F32 -0.00126 0.00017 -0.00006
F33 0.00074 -0.00323 0.00525
F34 0.00089 0.00172 -0.00034
F35 0.00638 0.00026 0.00110
F36 0.00062 0.00043 -0.00028
F37 -0.00195 0.00100 -0.00089
F38 -0.00039 -0.00030 0.00024
F39 0.02010 0.02509 0.00117
F40 -0.00084 0.00005 -0.00010
F41 0.00092 -0.00112 0.00176
F42 0.00062 0.00150 0.00064
F43 -0.00030 0.00035 -0.00062
F44 0.00104 0.00011 0.00113
Ti1 0.06703 0.01401 -0.01136
Ti2 0.00024 0.00372 -0.00212
Mn1 -0.00154 0.00007 0.00043
Mn2 0.02040 0.00253 0.00152
Mn3 -0.00038 -0.01816 -0.00422
Fe1 0.00107 -0.00034 -0.00324
Fe2 -0.00101 -0.00029 0.00462
Zr1 0.00064 0.00006 0.00112
Zr2 0.00239 0.00091 0.00386
Sn1 0.00299 0.00235 -0.00497
Sn2 0.00016 -0.00211 -0.00031
Sn3 -0.00268 -0.00164 0.00098

F26 moved by -0.00641 -0.01356 -0.00001
F1 -0.00147 0.00079 0.00203
F2 -0.00097 -0.00238 -0.00311
F3 -0.00087 0.00616 -0.01026
F4 -0.01855 -0.00150 -0.00661
F5 0.00031 0.00035 -0.00120
F6 0.00618 0.00560 -0.00259
F7 -0.00156 0.00005 -0.00032
F8 -0.00170 -0.00203 0.00402
F9 -0.00026 -0.00041 0.00047
F10 -0.00381 0.00170 0.00449
F11 0.00030 -0.00008 0.00144
F12 -0.00024 -0.00035 0.00285
F13 -0.00397 0.00231 0.00826
F14 0.00005 0.00013 -0.00043
F15 0.00035 -0.00162 -0.00120
F16 -0.00006 -0.00048 0.00031
F17 0.00040 0.00716 -0.00133
F18 0.00002 0.00063 0.00034
F19 -0.00131 0.00001 0.00220
F20 -0.00006 0.00144 0.00002
F21 -0.00012 0.00017 -0.00003
F22 0.00019 -0.00201 0.00199
F23 0.00114 0.00029 -0.00015
F24 0.00134 0.00090 -0.00480
F25 0.00006 0.00040 -0.00014
F26 0.14288 0.02937 -0.00753
F27 -0.00029 0.00169 0.00339
F28 -0.00795 -0.02372 0.00049
F29 0.00011 -0.00003 -0.00006
F30 0.00097 -0.00189 0.00140
F31 -0.00042 -0.00062 0.00050
F32 0.00134 0.00040 0.00011
F33 0.00056 -0.00218 0.00442
F34 -0.00086 0.00105 0.00102
F35 -0.00600 0.00415 -0.00500
F36 -0.00048 -0.00018 -0.00083
F37 0.00083 -0.00157 -0.00093
F38 -0.00029 -0.00022 -0.00090
F39 -0.02028 -0.02510 -0.00241
F40 -0.00085 -0.00030 0.00060
F41 0.00179 0.00074 0.00169
F42 0.00053 -0.00180 0.00144
F43 0.00000 -0.00041 0.00006
F44 0.00033 0.00012 0.00063
Ti1 -0.06915 -0.01158 0.00843
Ti2 -0.00223 -0.00203 -0.00126
Mn1 -0.00030 -0.00104 -0.00032
Mn2 -0.01869 -0.00158 -0.00352
Mn3 0.00033 0.01813 -0.00042
Fe1 0.00001 -0.00114 0.00530
Fe2 0.00101 -0.00070 -0.00199
Zr1 0.00042 0.00000 0.00037
Zr2 0.00022 0.00115 0.00089
Sn1 0.00059 0.00139 0.00004
Sn2 0.00055 0.00134 -0.00079
Sn3 -0.00008 -0.00062 -0.00107

F26 moved by 0.00221 0.00243 0.01464
F1 -0.00108 0.00063 0.00232
F2 -0.00085 -0.00089 -0.00240
F3 0.01806 -0.00350 0.01981
F4 -0.00034 0.00027 0.00019
F5 0.00049 0.00031 0.00000
F6 -0.00247 -0.00053 -0.00441
F7 0.00107 0.00014 0.00085
F8 -0.00172 -0.00042 0.00485
F9 -0.00025 -0.00078 -0.00141
F10 -0.00727 -0.00025 0.00161
F11 0.00004 0.00010 0.00138
F12 -0.00095 -0.00095 0.00373
F13 -0.01223 -0.00098 -0.00433
F14 0.00015 0.00263 0.00078
F15 0.00179 -0.00029 -0.00146
F16 0.00013 -0.00021 0.00066
F17 -0.00071 -0.00459 -0.00236
F18 -0.00006 0.00088 0.00170
F19 -0.00101 -0.00054 0.00221
F20 -0.00007 0.00131 0.00018
F21 -0.00010 0.00035 0.00012
F22 -0.00065 -0.00212 0.00235
F23 0.00064 0.00350 0.00696
F24 0.00116 0.00078 -0.00493
F25 -0.00005 -0.00189 0.00082
F26 -0.04014 -0.00639 -0.04649
F27 -0.00024 0.00161 0.00368
F28 0.00168 0.00644 -0.00288
F29 0.00018 0.00004 0.00159
F30 0.00100 -0.00173 0.00158
F31 -0.00024 -0.00077 0.00031
F32 -0.00096 0.00019 0.00086
F33 0.00088 -0.00284 0.00522
F34 0.00011 0.00113 0.00045
F35 0.01249 0.00230 0.00033
F36 0.00018 0.00046 -0.00065
F37 -0.00070 -0.00003 -0.00130
F38 -0.00032 -0.00015 0.00193
F39 0.00592 0.00645 -0.00419
F40 -0.00098 -0.00026 0.00136
F41 0.00130 -0.00042 0.00241
F42 0.00064 0.00040 -0.00022
F43 -0.00035 -0.00027 -0.00017
F44 0.00096 0.00012 0.00130
Ti1 0.02099 0.00318 0.01659
Ti2 -0.00084 0.00195 0.00100
Mn1 -0.00100 -0.00067 -0.00193
Mn2 0.00265 0.00070 0.01203
Mn3 -0.00010 -0.00414 -0.00068
Fe1 0.00020 -0.00109 -0.00747
Fe2 0.00038 -0.00006 -0.00154
Zr1 0.00055 0.00029 0.00023
Zr2 0.00123 0.00177 -0.00193
Sn1 0.00202 0.00109 -0.00694
Sn2 0.00032 -0.00129 -0.00198
Sn3 -0.00154 -0.00094 -0.00174

F26 moved by -0.00221 -0.00243 -0.01464
F1 -0.00110 0.00035 0.00118
F2 -0.00097 -0.00145 -0.00177
F3 -0.01918 0.00524 -0.02144
F4 0.00199 -0.00020 -0.00202
F5 0.00023 0.00032 -0.00248
F6 0.00091 0.00050 0.00019
F7 -0.00143 -0.00009 -0.00102
F8 -0.00175 -0.00158 0.00377
F9 -0.00040 -0.00035 0.00135
F10 0.00663 0.00085 -0.00426
F11 0.00051 0.00017 0.00075
F12 -0.00118 0.00113 -0.00151
F13 0.01280 -0.00016 -0.00178
F14 -0.00006 -0.00096 -0.00062
F15 0.00126 -0.00072 -0.00082
F16 0.00001 -0.00041 -0.00016
F17 -0.00041 0.00227 -0.00019
F18 -0.00011 0.00039 -0.00102
F19 -0.00107 -0.00033 0.00171
F20 0.00009 0.00047 -0.00052
F21 -0.00024 0.00019 -0.00022
F22 0.00023 -0.00221 0.00170
F23 0.00048 -0.00066 -0.00042
F24 0.00135 0.00079 -0.00370
F25 -0.00001 0.00122 -0.00055
F26 0.03700 0.00335 0.04237
F27 -0.00054 0.00185 0.00301
F28 -0.00036 -0.00610 0.00099
F29 0.00015 -0.00016 -0.00218
F30 0.00101 -0.00146 0.00122
F31 -0.00029 0.00056 -0.00012
F32 0.00107 0.00038 -0.00081
F33 0.00043 -0.00257 0.00444
F34 -0.00008 0.00163 0.00021
F35 -0.01171 0.00218 -0.00416
F36 -0.00003 -0.00022 -0.00044
F37 -0.00031 -0.00053 -0.00052
F38 -0.00037 -0.00037 -0.00261
F39 -0.00526 -0.00569 0.00310
F40 -0.00070 0.00001 -0.00086
F41 0.00141 0.00004 0.00104
F42 0.00051 -0.00071 0.00238
F43 0.00006 0.00022 -0.00038
F44 0.00042 0.00010 0.00045
Ti1 -0.01942 -0.00205 -0.01944
Ti2 -0.00117 -0.00028 -0.00438
Mn1 -0.00084 -0.00029 0.00207
Mn2 -0.00275 0.00062 -0.01389
Mn3 0.00007 0.00414 -0.00392
Fe1 0.00088 -0.00038 0.00968
Fe2 -0.00037 -0.00094 0.00420
Zr1 0.00050 -0.00024 0.00122
Zr2 0.00138 0.00031 0.00666
Sn1 0.00155 0.00263 0.00201
Sn2 0.00040 0.00054 0.00083
Sn3 -0.00123 -0.00132 0.00168

F27 moved by 0.01500 0.00001 0.00001
F1 -0.00127 0.00132 0.00238
F2 -0.00001 -0.00122 -0.00230
F3 -0.00014 0.00059 -0.00042
F4 0.00085 0.00024 -0.00104
F5 0.01637 0.01257 0.02395
F6 -0.00088 -0.00023 -0.00208
F7 -0.00076 0.00006 -0.00012
F8 0.03167 -0.02891 -0.00163
F9 -0.00074 -0.00081 0.00069
F10 -0.00042 0.00049 -0.00165
F11 0.02536 0.00178 0.00202
F12 0.00058 -0.00159 0.01465
F13 0.00107 -0.00044 -0.00279
F14 0.00030 -0.00048 -0.00060
F15 0.00089 -0.00031 -0.00089
F16 0.00388 -0.00072 -0.00016
F17 -0.00108 -0.00101 -0.00125
F18 -0.00012 -0.00510 -0.00817
F19 -0.00112 0.00618 0.00175
F20 -0.00017 0.00286 0.00026
F21 -0.00324 0.00035 -0.00043
F22 -0.00499 -0.00295 0.00208
F23 0.00024 -0.00053 0.00258
F24 -0.00021 0.00050 -0.00544
F25 0.00009 -0.00175 0.00126
F26 -0.00099 -0.00165 -0.00191
F27 -0.16656 0.00971 -0.00223
F28 0.00074 0.00021 -0.00101
F29 0.00030 0.00128 -0.00117
F30 0.02016 0.02019 0.00759
F31 -0.00063 0.00123 -0.00110
F32 0.00074 0.00038 -0.00008
F33 -0.02518 0.00195 0.00421
F34 0.00419 0.00527 -0.00693
F35 -0.00030 0.00233 -0.00207
F36 0.00083 0.00094 -0.00016
F37 -0.00056 -0.00046 -0.00106
F38 -0.00046 -0.00245 0.00086
F39 0.00078 0.00041 -0.00065
F40 0.00720 -0.00041 -0.01108
F41 0.00073 -0.01393 0.00275
F42 0.00061 -0.00018 0.00040
F43 0.00167 -0.00030 -0.00095
F44 0.00393 -0.00017 0.00095
Ti1 -0.00150 0.00056 -0.00173
Ti2 0.00135 0.00086 -0.00146
Mn1 0.00147 -0.01662 0.00072
Mn2 0.00119 0.00052 -0.00074
Mn3 -0.00105 0.00007 -0.00176
Fe1 0.00001 0.00168 -0.00011
Fe2 -0.00016 -0.00321 0.00295
Zr1 -0.00221 -0.00193 -0.00886
Zr2 0.05567 -0.01876 0.00245
Sn1 0.00447 0.02348 -0.00158
Sn2 -0.00046 0.00207 0.00992
Sn3 0.02786 0.00607 -0.00877

F27 moved by -0.01500 -0.00001 -0.00001
F1 -0.00090 -0.00036 0.00113
F2 -0.00182 -0.00113 -0.00187
F3 -0.00032 0.00096 -0.00064
F4 0.00043 -0.00017 -0.00084
F5 -0.01547 -0.01168 -0.02590
F6 -0.00073 0.00032 -0.00212
F7 0.00041 0.00000 -0.00005
F8 -0.03394 0.02604 0.01001
F9 0.00009 -0.00031 -0.00075
F10 -0.00040 0.00010 -0.00085
F11 -0.02507 -0.00153 0.00011
F12 -0.00267 0.00180 -0.01280
F13 -0.00026 -0.00067 -0.00337
F14 -0.00021 0.00218 0.00076
F15 0.00221 -0.00070 -0.00138
F16 -0.00374 0.00012 0.00067
F17 -0.00002 -0.00145 -0.00129
F18 0.00007 0.00640 0.00896
F19 -0.00097 -0.00707 0.00217
F20 0.00019 -0.00106 -0.00060
F21 0.00291 0.00018 0.00032
F22 0.00459 -0.00114 0.00203
F23 0.00086 0.00328 0.00383
F24 0.00273 0.00109 -0.00302
F25 -0.00017 0.00106 -0.00100
F26 -0.00145 -0.00120 -0.00221
F27 0.16612 -0.01231 0.01111
F28 0.00060 0.00028 -0.00088
F29 0.00006 -0.00139 0.00061
F30 -0.01886 -0.02404 -0.00509
F31 0.00013 -0.00148 0.00129
F32 -0.00064 0.00019 0.00013
F33 0.02664 -0.00820 0.00565
F34 -0.00419 -0.00249 0.00746
F35 0.00069 0.00215 -0.00193
F36 -0.00069 -0.00068 -0.00094
F37 -0.00050 -0.00009 -0.00075
F38 -0.00025 0.00195 -0.00149
F39 -0.00015 0.00029 -0.00052
F40 -0.00906 0.00016 0.01188
F41 0.00199 0.01394 0.00068
F42 0.00053 -0.00012 0.00172
F43 -0.00197 0.00024 0.00041
F44 -0.00252 0.00035 0.00081
Ti1 0.00149 0.00052 -0.00123
Ti2 -0.00338 0.00078 -0.00202
Mn1 -0.00355 0.01574 -0.00065
Mn2 -0.00033 0.00081 -0.00120
Mn3 0.00102 -0.00007 -0.00282
Fe1 0.00110 -0.00318 0.00227
Fe2 0.00014 0.00221 -0.00030
Zr1 0.00331 0.00200 0.01030
Zr2 -0.05921 0.02448 0.00157
Sn1 -0.00074 -0.01980 -0.00337
Sn2 0.00109 -0.00283 -0.01112
Sn3 -0.02524 -0.00447 0.00713

F27 moved by 0.00641 0.01356 0.00001
F1 -0.00076 0.00142 0.00256
F2 -0.00052 -0.00150 -0.00185
F3 -0.00021 0.00085 -0.00093
F4 0.00089 0.00025 -0.00109
F5 0.01378 0.00621 0.01795
F6 -0.00085 0.00061 -0.00194
F7 -0.00043 0.00030 -0.00051
F8 -0.00208 -0.01004 0.00416
F9 -0.00057 -0.00078 0.00122
F10 -0.00040 0.00044 -0.00245
F11 0.00398 -0.00019 0.00144
F12 -0.00128 -0.00190 0.00311
F13 0.00071 -0.00014 -0.00331
F14 0.00006 0.00132 0.00016
F15 0.00186 -0.00055 -0.00090
F16 0.00164 -0.00051 0.00054
F17 -0.00076 -0.00228 -0.00123
F18 -0.00349 0.00061 0.00227
F19 0.00041 0.00723 0.00204
F20 0.00002 0.00266 0.00012
F21 -0.00122 -0.00007 0.00014
F22 -0.00005 0.01392 0.00593
F23 -0.00007 0.00146 0.00348
F24 0.00073 0.00083 -0.00027
F25 -0.00038 -0.00166 0.00019
F26 -0.00132 -0.00139 -0.00209
F27 -0.06374 -0.16467 0.02521
F28 0.00069 0.00087 -0.00097
F29 0.00128 0.00166 -0.00149
F30 0.01999 0.01082 0.00674
F31 -0.00014 -0.00004 -0.00065
F32 0.00035 0.00047 -0.00025
F33 -0.01331 0.06029 -0.01428
F34 0.00288 0.00166 -0.00479
F35 0.00000 0.00258 -0.00322
F36 0.00051 0.00070 -0.00019
F37 -0.00112 -0.00047 -0.00082
F38 -0.00110 -0.00003 -0.00069
F39 0.00055 0.00025 -0.00073
F40 0.00366 -0.00290 -0.00372
F41 -0.00041 -0.00239 0.00208
F42 0.00059 -0.00025 0.00102
F43 0.00069 -0.00043 -0.00046
F44 0.00327 0.00217 0.00102
Ti1 -0.00065 -0.00056 -0.00082
Ti2 -0.00015 0.00179 -0.00495
Mn1 -0.00763 -0.01745 -0.00026
Mn2 0.00089 0.00041 0.00067
Mn3 -0.00048 0.00030 -0.00238
Fe1 0.00104 -0.00093 0.00227
Fe2 -0.00092 -0.00285 0.00412
Zr1 -0.00060 -0.00002 -0.00629
Zr2 -0.01035 0.04166 -0.00608
Sn1 0.00964 -0.00041 -0.00374
Sn2 0.00033 0.00323 0.00161
Sn3 0.04453 0.04746 -0.01671

F27 moved by -0.00641 -0.01356 -0.00001
F1 -0.00142 -0.00045 0.00094
F2 -0.00131 -0.00084 -0.00230
F3 -0.00025 0.00070 -0.00012
F4 0.00040 -0.00018 -0.00079
F5 -0.01272 -0.00547 -0.01994
F6 -0.00076 -0.00055 -0.00227
F7 0.00009 -0.00024 0.00035
F8 -0.00155 0.00809 0.00448
F9 -0.00008 -0.00035 -0.00129
F10 -0.00043 0.00015 -0.00005
F11 -0.00317 0.00047 0.00070
F12 -0.00082 0.00209 -0.00078
F13 0.00012 -0.00099 -0.00283
F14 0.00003 0.00035 0.00000
F15 0.00121 -0.00045 -0.00137
F16 -0.00147 -0.00010 -0.00005
F17 -0.00035 -0.00016 -0.00132
F18 0.00332 0.00061 -0.00167
F19 -0.00249 -0.00813 0.00188
F20 0.00000 -0.00087 -0.00045
F21 0.00086 0.00061 -0.00025
F22 -0.00030 -0.01898 -0.00208
F23 0.00119 0.00129 0.00295
F24 0.00180 0.00076 -0.00831
F25 0.00031 0.00097 0.00008
F26 -0.00113 -0.00147 -0.00202
F27 0.05826 0.16386 -0.01603
F28 0.00065 -0.00037 -0.00092
F29 -0.00097 -0.00181 0.00095
F30 -0.01863 -0.01417 -0.00416
F31 -0.00039 -0.00016 0.00083
F32 -0.00026 0.00010 0.00031
F33 0.01397 -0.06324 0.02305
F34 -0.00283 0.00109 0.00536
F35 0.00037 0.00190 -0.00079
F36 -0.00035 -0.00045 -0.00092
F37 0.00009 -0.00009 -0.00099
F38 0.00042 -0.00050 0.00002
F39 0.00009 0.00043 -0.00044
F40 -0.00535 0.00271 0.00418
F41 0.00310 0.00191 0.00138
F42 0.00056 -0.00005 0.00111
F43 -0.00097 0.00037 -0.00010
F44 -0.00193 -0.00194 0.00074
Ti1 0.00061 0.00168 -0.00218
Ti2 -0.00185 -0.00015 0.00154
Mn1 0.00585 0.01653 0.00039
Mn2 -0.00001 0.00092 -0.00261
Mn3 0.00045 -0.00031 -0.00222
Fe1 0.00003 -0.00053 -0.00013
Fe2 0.00094 0.00185 -0.00153
Zr1 0.00164 0.00007 0.00771
Zr2 0.01300 -0.04011 0.01080
Sn1 -0.00612 0.00412 -0.00118
Sn2 0.00035 -0.00399 -0.00264
Sn3 -0.04185 -0.04653 0.01500

F27 moved by 0.00221 0.00243 0.01464
F1 -0.00106 0.00065 0.00116
F2 -0.00093 -0.00100 -0.00143
F3 -0.00028 0.00065 0.00139
F4 0.00067 -0.00003 -0.00054
F5 0.01643 0.01019 0.01018
F6 -0.00081 0.00086 -0.00157
F7 -0.00027 -0.00013 0.00012
F8 -0.00356 -0.00114 -0.00017
F9 -0.00055 -0.00064 0.00351
F10 -0.00047 0.00024 0.00042
F11 0.00356 0.00050 0.00028
F12 0.00385 -0.00280 0.00134
F13 0.00035 -0.00074 -0.00227
F14 0.00003 0.00143 0.00061
F15 0.00239 -0.00039 -0.00054
F16 0.00058 0.00002 0.00081
F17 -0.00054 -0.00207 -0.00057
F18 -0.00502 0.00521 0.00084
F19 -0.00121 0.00089 0.00111
F20 0.00003 0.00211 0.00024
F21 -0.00033 0.00063 0.00111
F22 -0.00035 0.00363 0.00143
F23 0.00039 0.00137 0.00297
F24 0.00131 0.00289 0.00450
F25 0.00038 -0.00140 0.00112
F26 -0.00115 -0.00152 -0.00171
F27 -0.02963 -0.00123 -0.04002
F28 0.00066 0.00046 -0.00060
F29 -0.00032 -0.00068 -0.00230
F30 0.00986 0.00511 0.00111
F31 -0.00063 -0.00079 0.00059
F32 0.00018 0.00022 0.00012
F33 -0.00182 -0.01274 -0.00516
F34 -0.00258 -0.00034 0.00134
F35 0.00021 0.00199 -0.00145
F36 0.00053 0.00087 0.00068
F37 -0.00143 -0.00019 -0.00026
F38 -0.00010 -0.00061 -0.00188
F39 0.00030 0.00024 -0.00016
F40 -0.00459 0.00067 -0.00082
F41 0.00126 -0.00212 0.00128
F42 0.00049 -0.00021 0.00323
F43 0.00006 -0.00014 0.00029
F44 0.00125 0.00012 0.00043
Ti1 0.00002 0.00064 -0.00437
Ti2 -0.00120 -0.00001 -0.00987
Mn1 -0.00078 -0.00397 0.00426
Mn2 0.00039 0.00125 -0.00326
Mn3 0.00006 -0.00023 -0.00487
Fe1 0.00004 0.00032 -0.00029
Fe2 0.00051 -0.00005 0.00049
Zr1 -0.00136 -0.00135 -0.00782
Zr2 0.01391 -0.00482 0.02623
Sn1 0.00220 0.00266 0.00138
Sn2 0.00267 -0.00099 -0.00541
Sn3 -0.00363 -0.00352 0.02277

F27 moved by -0.00221 -0.00243 -0.01464
F1 -0.00112 0.00032 0.00236
F2 -0.00090 -0.00135 -0.00271
F3 -0.00018 0.00089 -0.00244
F4 0.00061 0.00010 -0.00133
F5 -0.01522 -0.00927 -0.01242
F6 -0.00080 -0.00082 -0.00263
F7 -0.00009 0.00018 -0.00029
F8 -0.00004 -0.00077 0.00884
F9 -0.00009 -0.00049 -0.00360
F10 -0.00035 0.00035 -0.00291
F11 -0.00289 -0.00022 0.00184
F12 -0.00611 0.00310 0.00084
F13 0.00046 -0.00038 -0.00385
F14 0.00006 0.00025 -0.00045
F15 0.00067 -0.00061 -0.00173
F16 -0.00042 -0.00063 -0.00032
F17 -0.00057 -0.00035 -0.00198
F18 0.00476 -0.00383 -0.00016
F19 -0.00088 -0.00178 0.00280
F20 -0.00001 -0.00030 -0.00058
F21 -0.00002 -0.00008 -0.00121
F22 -0.00006 -0.00803 0.00266
F23 0.00073 0.00138 0.00348
F24 0.00122 -0.00141 -0.01337
F25 -0.00044 0.00070 -0.00084
F26 -0.00129 -0.00134 -0.00240
F27 0.02872 0.00550 0.04589
F28 0.00067 0.00003 -0.00129
F29 0.00064 0.00055 0.00170
F30 -0.00798 -0.00834 0.00175
F31 0.00010 0.00056 -0.00041
F32 -0.00008 0.00036 -0.00007
F33 0.00315 0.00691 0.01504
F34 0.00265 0.00313 -0.00067
F35 0.00017 0.00249 -0.00254
F36 -0.00038 -0.00062 -0.00178
F37 0.00041 -0.00036 -0.00156
F38 -0.00058 0.00008 0.00118
F39 0.00034 0.00045 -0.00101
F40 0.00286 -0.00091 0.00128
F41 0.00146 0.00170 0.00216
F42 0.00065 -0.00010 -0.00109
F43 -0.00035 0.00008 -0.00084
F44 0.00011 0.00010 0.00132
Ti1 -0.00003 0.00048 0.00135
Ti2 -0.00081 0.00166 0.00653
Mn1 -0.00104 0.00302 -0.00412
Mn2 0.00048 0.00006 0.00130
Mn3 -0.00008 0.00023 0.00025
Fe1 0.00103 -0.00178 0.00244
Fe2 -0.00050 -0.00094 0.00215
Zr1 0.00238 0.00138 0.00927
Zr2 -0.01089 0.00654 -0.02117
Sn1 0.00133 0.00105 -0.00629
Sn2 -0.00192 0.00023 0.00427
Sn3 0.00044 0.00087 -0.02262

F28 moved by 0.01500 0.00001 0.00001
F1 -0.00109 0.00060 0.00281
F2 -0.00233 -0.00163 -0.00257
F3 0.00073 0.00089 -0.00056
F4 0.01159 -0.00551 -0.00007
F5 0.00040 0.00027 -0.00124
F6 0.00098 0.00029 -0.00210
F7 -0.00003 -0.00007 -0.00023
F8 -0.00172 -0.00149 0.00411
F9 0.00069 -0.00044 -0.00015
F10 -0.00265 0.00096 -0.00095
F11 0.00027 0.00011 0.00106
F12 -0.00113 0.00022 0.00116
F13 0.00100 -0.00058 -0.00293
F14 0.00006 0.00089 0.00005
F15 0.01174 0.00631 0.00054
F16 0.00008 -0.00048 0.00038
F17 -0.00037 -0.00122 -0.00130
F18 -0.00013 0.00067 0.00029
F19 -0.00103 -0.00067 0.00201
F20 0.00003 0.00075 -0.00012
F21 -0.00005 0.00037 -0.00013
F22 0.00063 -0.00216 0.00194
F23 0.00098 0.00136 0.00106
F24 0.00195 0.00075 -0.00429
F25 0.00018 -0.00028 0.00011
F26 0.00778 0.00396 -0.00326
F27 -0.00032 0.00172 0.00334
F28 -0.02322 0.00206 -0.00028
F29 0.00016 0.00000 0.00023
F30 0.00099 -0.00132 0.00146
F31 -0.00071 0.00002 -0.00031
F32 -0.00007 0.00038 0.00014
F33 0.00059 -0.00274 0.00487
F34 0.00005 0.00121 0.00035
F35 -0.00180 0.00127 -0.00132
F36 0.00021 -0.00004 -0.00042
F37 0.01151 -0.00620 -0.00217
F38 -0.00032 -0.00026 -0.00049
F39 0.00042 0.00017 -0.00055
F40 -0.00093 -0.00005 0.00026
F41 0.00140 0.00038 0.00151
F42 -0.00148 0.00062 0.00076
F43 -0.00015 -0.00057 0.00038
F44 0.00002 0.00013 0.00078
Ti1 -0.01369 0.00070 -0.00246
Ti2 -0.01556 0.00074 -0.00106
Mn1 -0.00101 -0.00078 -0.00136
Mn2 0.00617 0.00009 0.00019
Mn3 0.00606 -0.00214 -0.00326
Fe1 -0.00023 -0.00082 0.00110
Fe2 0.00098 -0.00010 0.00127
Zr1 -0.00076 0.00032 0.00052
Zr2 0.00144 0.00061 0.00230
Sn1 0.00172 0.00181 -0.00077
Sn2 0.00149 -0.00046 -0.00055
Sn3 -0.00152 -0.00057 -0.00007

F28 moved by -0.01500 -0.00001 -0.00001
F1 -0.00109 0.00038 0.00071
F2 0.00051 -0.00074 -0.00163
F3 -0.00119 0.00065 -0.00051
F4 -0.01031 0.00540 -0.00179
F5 0.00033 0.00036 -0.00124
F6 -0.00258 -0.00024 -0.00210
F7 -0.00033 0.00013 0.00007
F8 -0.00174 -0.00052 0.00452
F9 -0.00133 -0.00068 0.00006
F10 0.00184 -0.00032 -0.00148
F11 0.00029 0.00016 0.00107
F12 -0.00101 0.00000 0.00103
F13 -0.00018 -0.00054 -0.00320
F14 0.00003 0.00079 0.00011
F15 -0.00869 -0.00709 -0.00277
F16 0.00007 -0.00013 0.00012
F17 -0.00073 -0.00127 -0.00125
F18 -0.00004 0.00060 0.00039
F19 -0.00106 -0.00020 0.00191
F20 0.00000 0.00105 -0.00022
F21 -0.00029 0.00017 0.00003
F22 -0.00104 -0.00218 0.00211
F23 0.00014 0.00139 0.00541
F24 0.00057 0.00082 -0.00431
F25 -0.00024 -0.00041 0.00016
F26 -0.01020 -0.00700 -0.00083
F27 -0.00046 0.00174 0.00336
F28 0.02456 -0.00168 -0.00147
F29 0.00016 -0.00012 -0.00080
F30 0.00102 -0.00186 0.00135
F31 0.00018 -0.00024 0.00050
F32 0.00017 0.00019 -0.00009
F33 0.00072 -0.00266 0.00478
F34 -0.00002 0.00155 0.00032
F35 0.00217 0.00326 -0.00273
F36 -0.00006 0.00029 -0.00069
F37 -0.01254 0.00585 0.00038
F38 -0.00037 -0.00026 -0.00019
F39 0.00021 0.00059 -0.00063
F40 -0.00075 -0.00019 0.00024
F41 0.00131 -0.00076 0.00195
F42 0.00262 -0.00097 0.00143
F43 -0.00014 0.00052 -0.00094
F44 0.00135 0.00009 0.00098
Ti1 0.01367 0.00045 -0.00055
Ti2 0.01355 0.00086 -0.00234
Mn1 -0.00082 -0.00019 0.00148
Mn2 -0.00534 0.00235 -0.00227
Mn3 -0.00603 0.00104 -0.00149
Fe1 0.00131 -0.00064 0.00106
Fe2 -0.00097 -0.00089 0.00134
Zr1 0.00181 -0.00028 0.00098
Zr2 0.00116 0.00146 0.00244
Sn1 0.00184 0.00191 -0.00415
Sn2 -0.00078 -0.00029 -0.00060
Sn3 -0.00124 -0.00169 -0.00001

F28 moved by 0.00641 0.01356 0.00001
F1 -0.00092 -0.00042 0.00237
F2 -0.00234 0.00034 0.01239
F3 -0.00011 0.00016 0.00451
F4 -0.03124 0.00350 0.00078
F5 0.00018 0.00048 -0.00185
F6 0.00002 -0.01316 -0.00243
F7 -0.00134 0.00003 0.00077
F8 -0.00224 -0.00151 0.00501
F9 0.00050 -0.00086 -0.00538
F10 -0.00114 0.00872 0.01684
F11 0.00032 0.00063 0.00121
F12 -0.00044 0.00199 0.00133
F13 0.00095 -0.00057 -0.00715
F14 0.00015 0.00496 -0.00062
F15 0.04667 0.00816 0.00134
F16 -0.00012 0.00014 -0.00026
F17 -0.00068 0.00523 -0.00218
F18 0.00001 0.00088 -0.00054
F19 -0.00111 -0.00064 0.00180
F20 -0.00031 0.00387 0.00035
F21 0.00113 0.00036 -0.00139
F22 -0.00036 -0.00257 0.00221
F23 0.00066 -0.00115 0.00234
F24 0.00195 0.00044 0.00017
F25 -0.00007 -0.00239 0.00003
F26 0.03998 0.00717 -0.00353
F27 -0.00039 0.00235 0.00345
F28 -0.00769 -0.20537 -0.00211
F29 0.00013 -0.00015 0.00095
F30 0.00159 -0.00262 0.00212
F31 -0.00049 -0.00474 -0.00015
F32 0.00137 0.00009 0.00118
F33 0.00062 -0.00122 0.00332
F34 -0.00079 0.00368 0.00046
F35 -0.00134 0.00564 -0.01512
F36 -0.00039 0.00208 -0.00107
F37 -0.03369 0.00207 -0.00220
F38 -0.00032 -0.00035 0.00035
F39 0.00043 0.00540 0.00072
F40 -0.00073 -0.00024 0.00002
F41 0.00138 0.00010 0.00132
F42 0.00040 0.00967 -0.01762
F43 -0.00152 -0.00082 -0.00134
F44 0.00079 -0.00037 0.00092
Ti1 -0.00583 0.00066 0.00082
Ti2 -0.00794 0.00068 -0.00264
Mn1 -0.00125 0.00236 -0.00126
Mn2 0.00083 0.07583 -0.00452
Mn3 -0.00091 0.08492 -0.00013
Fe1 0.00009 -0.00155 -0.00269
Fe2 0.00187 0.00172 -0.00914
Zr1 0.00038 -0.00290 0.00562
Zr2 -0.00023 -0.00196 0.00275
Sn1 0.00204 0.00598 -0.00297
Sn2 0.00094 0.00022 0.01034
Sn3 0.00054 -0.00486 0.00050

F28 moved by -0.00641 -0.01356 -0.00001
F1 -0.00127 0.00138 0.00106
F2 0.00051 -0.00293 -0.01572
F3 -0.00035 0.00141 -0.00561
F4 0.03284 -0.00331 -0.00279
F5 0.00054 0.00015 -0.00060
F6 -0.00163 0.01321 -0.00179
F7 0.00098 0.00004 -0.00092
F8 -0.00124 -0.00053 0.00363
F9 -0.00114 -0.00028 0.00524
F10 0.00034 -0.00817 -0.01983
F11 0.00024 -0.00036 0.00094
F12 -0.00169 -0.00177 0.00091
F13 -0.00014 -0.00054 0.00102
F14 -0.00005 -0.00325 0.00078
F15 -0.04265 -0.00902 -0.00359
F16 0.00027 -0.00076 0.00077
F17 -0.00038 -0.00726 -0.00039
F18 -0.00018 0.00038 0.00124
F19 -0.00096 -0.00023 0.00212
F20 0.00033 -0.00208 -0.00068
F21 -0.00145 0.00017 0.00130
F22 -0.00002 -0.00177 0.00183
F23 0.00046 0.00389 0.00403
F24 0.00058 0.00112 -0.00877
F25 0.00000 0.00170 0.00024
F26 -0.04326 -0.01017 -0.00059
F27 -0.00039 0.00110 0.00326
F28 0.00893 0.20621 -0.00115
F29 0.00020 0.00003 -0.00148
F30 0.00043 -0.00056 0.00069
F31 -0.00003 0.00450 0.00040
F32 -0.00127 0.00049 -0.00113
F33 0.00068 -0.00420 0.00638
F34 0.00082 -0.00092 0.00022
F35 0.00178 -0.00094 0.01185
F36 0.00054 -0.00184 -0.00004
F37 0.03233 -0.00278 0.00026
F38 -0.00036 -0.00017 -0.00100
F39 0.00017 -0.00517 -0.00186
F40 -0.00096 -0.00001 0.00052
F41 0.00134 -0.00044 0.00214
F42 0.00073 -0.00987 0.01923
F43 0.00124 0.00072 0.00082
F44 0.00056 0.00060 0.00085
Ti1 0.00600 0.00041 -0.00370
Ti2 0.00573 0.00103 -0.00062
Mn1 -0.00060 -0.00330 0.00142
Mn2 0.00077 -0.08353 0.00296
Mn3 0.00007 -0.07612 -0.00402
Fe1 0.00100 0.00004 0.00481
Fe2 -0.00188 -0.00283 0.01172
Zr1 0.00064 0.00300 -0.00417
Zr2 0.00285 0.00403 0.00188
Sn1 0.00155 -0.00224 -0.00195
Sn2 -0.00021 -0.00085 -0.01150
Sn3 -0.00331 0.00261 -0.00065

F28 moved by 0.00221 0.00243 0.01464
F1 -0.00095 0.00036 0.00352
F2 -0.00167 0.00867 0.00248
F3 0.00003 0.00093 -0.00097
F4 -0.00366 0.00056 -0.00241
F5 0.00044 0.00040 -0.00009
F6 -0.00051 -0.00284 -0.00271
F7 -0.00101 0.00021 0.00048
F8 -0.00188 -0.00060 0.00493
F9 -0.00010 -0.00082 -0.00288
F10 -0.00063 0.01160 0.00468
F11 0.00039 0.00025 0.00146
F12 -0.00093 0.00049 0.00196
F13 0.00055 -0.00066 -0.00456
F14 0.00007 0.00109 0.00035
F15 0.01563 0.00254 -0.00213
F16 0.00013 -0.00050 0.00071
F17 -0.00051 0.00107 -0.00229
F18 -0.00010 0.00067 0.00133
F19 -0.00101 -0.00086 0.00221
F20 -0.00011 0.00186 0.00047
F21 -0.00039 0.00011 -0.00002
F22 -0.00041 -0.00222 0.00237
F23 -0.00040 0.00092 0.00538
F24 0.00139 0.00084 -0.00395
F25 0.00002 -0.00069 0.00034
F26 0.00456 0.00010 -0.00390
F27 -0.00045 0.00185 0.00372
F28 -0.00187 -0.03754 -0.04187
F29 0.00021 0.00020 0.00254
F30 0.00118 -0.00141 0.00186
F31 -0.00033 -0.00099 0.00216
F32 0.00085 0.00043 0.00077
F33 0.00056 -0.00254 0.00489
F34 -0.00014 0.00184 0.00070
F35 0.00016 -0.00901 -0.00216
F36 0.00008 0.00058 -0.00088
F37 -0.00893 -0.00023 -0.00317
F38 -0.00035 -0.00025 0.00119
F39 0.00035 -0.00015 -0.00110
F40 -0.00085 -0.00029 0.00178
F41 0.00131 -0.00075 0.00215
F42 0.00014 -0.00719 -0.00135
F43 0.00046 -0.00100 0.00038
F44 0.00066 -0.00002 0.00131
Ti1 -0.00144 0.00083 0.00213
Ti2 -0.00398 0.00082 0.00145
Mn1 -0.00133 -0.00024 -0.00380
Mn2 0.00220 0.00664 0.01981
Mn3 -0.00104 0.02490 0.01821
Fe1 0.00025 -0.00103 -0.00050
Fe2 0.00072 -0.00224 -0.00613
Zr1 -0.00045 -0.00023 0.00098
Zr2 0.00098 0.00055 -0.00067
Sn1 0.00243 0.00274 -0.00614
Sn2 0.00062 0.00212 -0.00313
Sn3 -0.00093 -0.00186 -0.00188

F28 moved by -0.00221 -0.00243 -0.01464
F1 -0.00122 0.00061 0.00000
F2 -0.00019 -0.01068 -0.00644
F3 -0.00049 0.00061 -0.00005
F4 0.00474 -0.00045 0.00055
F5 0.00028 0.00023 -0.00239
F6 -0.00109 0.00287 -0.00150
F7 0.00067 -0.00015 -0.00064
F8 -0.00159 -0.00141 0.00369
F9 -0.00055 -0.00031 0.00282
F10 -0.00019 -0.01139 -0.00735
F11 0.00017 0.00002 0.00067
F12 -0.00121 -0.00027 0.00022
F13 0.00026 -0.00046 -0.00159
F14 0.00002 0.00060 -0.00019
F15 -0.01260 -0.00353 -0.00018
F16 0.00002 -0.00011 -0.00021
F17 -0.00059 -0.00360 -0.00025
F18 -0.00007 0.00059 -0.00066
F19 -0.00107 -0.00001 0.00171
F20 0.00014 -0.00007 -0.00081
F21 0.00006 0.00043 -0.00008
F22 0.00000 -0.00212 0.00167
F23 0.00149 0.00182 0.00108
F24 0.00113 0.00072 -0.00467
F25 -0.00009 -0.00001 -0.00007
F26 -0.00680 -0.00292 -0.00020
F27 -0.00033 0.00161 0.00297
F28 0.00329 0.03753 0.04043
F29 0.00012 -0.00032 -0.00312
F30 0.00083 -0.00177 0.00094
F31 -0.00019 0.00077 -0.00203
F32 -0.00077 0.00014 -0.00072
F33 0.00075 -0.00286 0.00476
F34 0.00016 0.00093 -0.00003
F35 0.00022 0.01335 -0.00175
F36 0.00007 -0.00034 -0.00022
F37 0.00800 -0.00036 0.00135
F38 -0.00034 -0.00027 -0.00186
F39 0.00029 0.00090 -0.00008
F40 -0.00083 0.00005 -0.00128
F41 0.00140 0.00038 0.00130
F42 0.00103 0.00696 0.00343
F43 -0.00077 0.00095 -0.00094
F44 0.00071 0.00024 0.00045
Ti1 0.00143 0.00027 -0.00513
Ti2 0.00195 0.00086 -0.00483
Mn1 -0.00050 -0.00072 0.00393
Mn2 -0.00135 -0.00459 -0.02204
Mn3 0.00094 -0.02502 -0.02307
Fe1 0.00084 -0.00045 0.00263
Fe2 -0.00072 0.00128 0.00882
Zr1 0.00151 0.00029 0.00049
Zr2 0.00162 0.00151 0.00543
Sn1 0.00114 0.00099 0.00122
Sn2 0.00010 -0.00292 0.00202
Sn3 -0.00182 -0.00040 0.00182

F29 moved by 0.01500 0.00001 0.00001
F1 -0.00596 0.00060 0.00185
F2 -0.00086 -0.00123 -0.00190
F3 0.00032 0.00082 -0.00039
F4 0.00062 0.00007 -0.00083
F5 0.00044 0.00045 -0.00108
F6 -0.00086 -0.00001 -0.00204
F7 0.00649 -0.00106 0.00882
F8 -0.00103 -0.00132 0.00427
F9 -0.00031 -0.00056 -0.00002
F10 -0.00059 0.00027 -0.00116
F11 0.00045 -0.00003 0.00108
F12 -0.00109 0.00000 0.00111
F13 0.00034 -0.00053 -0.00313
F14 0.00058 0.00087 0.00009
F15 0.00140 -0.00054 -0.00110
F16 0.00029 -0.00084 0.00048
F17 -0.00058 -0.00111 -0.00129
F18 -0.00015 0.00053 0.00035
F19 -0.00331 -0.00185 0.00050
F20 -0.00234 0.00457 -0.00271
F21 -0.00008 0.00046 -0.00001
F22 0.00736 -0.00308 -0.01354
F23 0.00147 0.00127 0.00328
F24 0.00119 0.00087 -0.00472
F25 0.00071 -0.00013 0.00032
F26 -0.00110 -0.00143 -0.00206
F27 -0.00027 0.00293 0.00264
F28 0.00067 0.00021 -0.00089
F29 -0.05023 -0.00258 -0.00609
F30 -0.00075 -0.00371 0.00513
F31 -0.00164 0.00085 0.00098
F32 0.00909 0.00044 -0.00766
F33 0.00035 -0.00201 0.00479
F34 0.00005 0.00139 0.00021
F35 0.00023 0.00228 -0.00186
F36 -0.00020 -0.00004 -0.00066
F37 -0.00043 -0.00029 -0.00091
F38 0.00162 -0.00035 -0.00059
F39 0.00034 0.00032 -0.00056
F40 -0.00158 -0.00382 -0.00012
F41 0.00202 -0.00049 0.00159
F42 0.00054 -0.00012 0.00130
F43 -0.00027 -0.00029 -0.00023
F44 0.01211 0.00308 0.01237
Ti1 -0.00011 0.00047 -0.00170
Ti2 -0.00084 0.00088 -0.00144
Mn1 0.02842 0.00201 0.01843
Mn2 0.00050 0.00057 -0.00119
Mn3 -0.00005 0.00011 -0.00264
Fe1 -0.00774 -0.00129 0.00046
Fe2 0.01014 0.00104 -0.00925
Zr1 0.00087 -0.00059 0.00056
Zr2 0.00255 0.00129 0.00237
Sn1 -0.00758 0.00264 -0.00136
Sn2 0.00069 -0.00050 -0.00006
Sn3 -0.00189 -0.00151 0.00021

F29 moved by -0.01500 -0.00001 -0.00001
F1 0.00379 0.00035 0.00156
F2 -0.00096 -0.00112 -0.00225
F3 -0.00078 0.00073 -0.00064
F4 0.00066 0.00000 -0.00105
F5 0.00028 0.00018 -0.00140
F6 -0.00075 0.00007 -0.00216
F7 -0.00677 0.00108 -0.00879
F8 -0.00244 -0.00068 0.00435
F9 -0.00034 -0.00057 -0.00006
F10 -0.00024 0.00032 -0.00133
F11 0.00011 0.00031 0.00105
F12 -0.00105 0.00021 0.00108
F13 0.00047 -0.00059 -0.00300
F14 -0.00049 0.00080 0.00007
F15 0.00166 -0.00047 -0.00117
F16 -0.00014 0.00022 0.00002
F17 -0.00053 -0.00132 -0.00126
F18 -0.00002 0.00073 0.00032
F19 0.00121 0.00105 0.00347
F20 0.00240 -0.00270 0.00232
F21 -0.00025 0.00008 -0.00009
F22 -0.00759 -0.00126 0.01715
F23 -0.00036 0.00148 0.00314
F24 0.00133 0.00070 -0.00389
F25 -0.00077 -0.00054 -0.00004
F26 -0.00134 -0.00143 -0.00205
F27 -0.00051 0.00055 0.00405
F28 0.00067 0.00028 -0.00100
F29 0.05006 0.00225 0.00553
F30 0.00281 0.00051 -0.00230
F31 0.00110 -0.00110 -0.00081
F32 -0.00916 0.00013 0.00793
F33 0.00096 -0.00339 0.00486
F34 -0.00002 0.00137 0.00045
F35 0.00016 0.00221 -0.00214
F36 0.00035 0.00029 -0.00044
F37 -0.00060 -0.00026 -0.00091
F38 -0.00228 -0.00017 -0.00008
F39 0.00030 0.00037 -0.00061
F40 -0.00008 0.00357 0.00062
F41 0.00069 0.00010 0.00186
F42 0.00061 -0.00019 0.00084
F43 -0.00002 0.00024 -0.00032
F44 -0.01114 -0.00299 -0.01104
Ti1 0.00010 0.00064 -0.00133
Ti2 -0.00116 0.00077 -0.00194
Mn1 -0.02985 -0.00277 -0.01716
Mn2 0.00037 0.00075 -0.00077
Mn3 0.00002 -0.00010 -0.00198
Fe1 0.00883 -0.00019 0.00165
Fe2 -0.00988 -0.00196 0.01124
Zr1 0.00019 0.00061 0.00091
Zr2 0.00007 0.00081 0.00238
Sn1 0.01115 0.00108 -0.00352
Sn2 0.00003 -0.00024 -0.00108
Sn3 -0.00088 -0.00079 -0.00027

F29 moved by 0.00641 0.01356 0.00001
F1 -0.00312 -0.00390 0.00271
F2 -0.00090 -0.00131 -0.00194
F3 -0.00007 0.00074 0.00010
F4 0.00066 0.00007 -0.00074
F5 0.00046 0.00108 -0.00120
F6 -0.00092 -0.00003 -0.00192
F7 0.00218 -0.00213 0.00275
F8 -0.00135 -0.00146 0.00409
F9 -0.00025 -0.00043 0.00001
F10 -0.00058 0.00001 0.00000
F11 -0.00105 0.00067 0.00069
F12 -0.00116 0.00023 0.00020
F13 0.00022 -0.00045 -0.00256
F14 0.00028 0.00086 0.00013
F15 0.00152 -0.00060 -0.00103
F16 -0.00118 0.00038 0.00043
F17 -0.00054 -0.00114 -0.00127
F18 0.00057 0.00179 0.00005
F19 -0.00219 0.00900 0.01199
F20 0.00095 0.01355 -0.01216
F21 0.00125 0.00113 0.00016
F22 0.00270 -0.00496 -0.00506
F23 0.00108 0.00128 0.00330
F24 0.00124 0.00071 -0.00450
F25 0.00045 0.00022 0.00040
F26 -0.00126 -0.00141 -0.00195
F27 0.00088 0.00342 0.00209
F28 0.00072 0.00012 -0.00067
F29 -0.02346 -0.05757 -0.01366
F30 -0.00219 -0.00105 -0.00857
F31 -0.00083 0.00359 0.00518
F32 0.00252 -0.00129 -0.00268
F33 0.00166 -0.00147 0.00470
F34 0.00013 0.00180 0.00038
F35 0.00039 0.00244 -0.00150
F36 -0.00056 0.00028 -0.00091
F37 -0.00056 -0.00027 -0.00086
F38 0.00055 -0.00059 -0.00104
F39 0.00030 0.00051 -0.00048
F40 -0.00383 0.01019 0.00044
F41 0.00150 0.00030 0.00156
F42 0.00051 0.00011 0.00190
F43 -0.00145 0.00043 0.00002
F44 0.00910 0.00019 0.00802
Ti1 0.00026 0.00026 -0.00273
Ti2 -0.00085 0.00103 -0.00183
Mn1 0.01374 0.03046 0.03228
Mn2 0.00025 0.00065 -0.00220
Mn3 -0.00004 0.00012 -0.00317
Fe1 -0.00266 -0.00036 0.00059
Fe2 0.00625 0.00931 -0.01409
Zr1 0.00218 -0.00497 0.00158
Zr2 0.00184 -0.00351 0.00699
Sn1 -0.00308 0.00320 -0.00132
Sn2 0.00072 -0.00519 -0.00303
Sn3 -0.00301 -0.00607 0.00031

F29 moved by -0.00641 -0.01356 -0.00001
F1 0.00094 0.00489 0.00066
F2 -0.00092 -0.00104 -0.00222
F3 -0.00039 0.00080 -0.00116
F4 0.00063 0.00000 -0.00114
F5 0.00026 -0.00045 -0.00126
F6 -0.00069 0.00008 -0.00228
F7 -0.00259 0.00216 -0.00294
F8 -0.00211 -0.00056 0.00453
F9 -0.00040 -0.00070 -0.00008
F10 -0.00024 0.00058 -0.00252
F11 0.00161 -0.00041 0.00144
F12 -0.00099 -0.00001 0.00198
F13 0.00059 -0.00066 -0.00358
F14 -0.00019 0.00084 0.00004
F15 0.00154 -0.00040 -0.00125
F16 0.00132 -0.00098 0.00007
F17 -0.00057 -0.00129 -0.00128
F18 -0.00074 -0.00051 0.00063
F19 0.00020 -0.01018 -0.00840
F20 -0.00097 -0.01206 0.01220
F21 -0.00158 -0.00059 -0.00026
F22 -0.00312 0.00057 0.00912
F23 0.00003 0.00147 0.00313
F24 0.00128 0.00085 -0.00411
F25 -0.00052 -0.00093 -0.00012
F26 -0.00118 -0.00144 -0.00216
F27 -0.00163 0.00007 0.00458
F28 0.00061 0.00037 -0.00122
F29 0.02364 0.05685 0.01328
F30 0.00412 -0.00210 0.01126
F31 0.00029 -0.00379 -0.00489
F32 -0.00237 0.00189 0.00273
F33 -0.00036 -0.00392 0.00495
F34 -0.00010 0.00095 0.00028
F35 0.00000 0.00205 -0.00250
F36 0.00071 -0.00003 -0.00018
F37 -0.00047 -0.00029 -0.00096
F38 -0.00123 0.00006 0.00038
F39 0.00034 0.00018 -0.00069
F40 0.00200 -0.01014 0.00009
F41 0.00122 -0.00067 0.00189
F42 0.00064 -0.00042 0.00024
F43 0.00115 -0.00049 -0.00057
F44 -0.00790 0.00007 -0.00642
Ti1 -0.00028 0.00084 -0.00027
Ti2 -0.00116 0.00062 -0.00156
Mn1 -0.01529 -0.03093 -0.03152
Mn2 0.00061 0.00067 0.00026
Mn3 0.00001 -0.00012 -0.00144
Fe1 0.00372 -0.00111 0.00155
Fe2 -0.00605 -0.00999 0.01616
Zr1 -0.00113 0.00503 -0.00013
Zr2 0.00078 0.00555 -0.00220
Sn1 0.00666 0.00052 -0.00359
Sn2 0.00000 0.00441 0.00186
Sn3 0.00024 0.00383 -0.00038

F29 moved by 0.00221 0.00243 0.01464
F1 -0.00250 0.00076 0.01057
F2 -0.00038 -0.00215 0.00174
F3 -0.00037 0.00048 0.00815
F4 0.00126 0.00049 0.00156
F5 -0.00019 0.00030 -0.00948
F6 -0.00157 0.00039 0.00021
F7 0.02401 -0.00280 0.01203
F8 -0.00144 -0.00269 0.00306
F9 -0.00084 -0.00084 0.00634
F10 -0.00177 -0.00114 0.02150
F11 -0.00051 0.00068 -0.00034
F12 -0.00135 -0.00119 0.00015
F13 -0.00080 0.00044 0.00293
F14 0.00018 -0.00273 -0.00020
F15 0.00132 -0.00114 0.00065
F16 0.00090 -0.00075 -0.00153
F17 -0.00051 -0.00281 0.00050
F18 0.00018 0.00074 -0.00551
F19 -0.00129 0.01621 0.00590
F20 -0.00219 -0.02481 0.00562
F21 -0.00012 0.00059 -0.00029
F22 -0.01742 -0.00185 0.01023
F23 0.00057 0.00141 0.00472
F24 0.00088 -0.00028 0.00085
F25 0.00016 0.00253 -0.00056
F26 -0.00201 -0.00129 -0.00006
F27 -0.00103 0.00118 0.00139
F28 0.00117 0.00129 0.00167
F29 -0.01199 -0.02053 -0.26671
F30 0.00309 -0.01617 0.00888
F31 0.00010 0.02113 0.00910
F32 -0.02050 -0.00014 0.00472
F33 0.00219 -0.00118 0.00411
F34 0.00008 0.00216 0.00121
F35 0.00263 0.00463 0.00518
F36 0.00075 -0.00123 0.00138
F37 -0.00120 -0.00043 0.00061
F38 0.00019 -0.00072 -0.01154
F39 0.00027 0.00060 0.00092
F40 -0.00153 0.00410 -0.00904
F41 0.00106 0.00132 0.00033
F42 0.00030 0.00031 0.00832
F43 -0.00076 0.00121 0.00000
F44 0.01740 0.00205 0.00536
Ti1 0.00219 -0.00149 -0.01759
Ti2 0.00078 0.00367 -0.01519
Mn1 0.01419 0.02083 0.14177
Mn2 -0.00173 -0.00102 -0.02165
Mn3 -0.00048 0.00092 -0.01294
Fe1 -0.00221 -0.00042 0.00284
Fe2 -0.00060 0.00030 0.04404
Zr1 -0.00161 0.00855 0.00016
Zr2 0.00250 0.00742 0.01754
Sn1 0.00131 0.00203 0.00605
Sn2 0.00248 -0.00956 0.00429
Sn3 -0.00324 -0.00932 0.00606

F29 moved by -0.00221 -0.00243 -0.01464
F1 0.00014 -0.00013 -0.00892
F2 -0.00146 -0.00018 -0.00592
F3 -0.00008 0.00107 -0.00928
F4 0.00003 -0.00044 -0.00346
F5 0.00091 0.00032 0.00708
F6 -0.00002 -0.00033 -0.00444
F7 -0.02395 0.00275 -0.01199
F8 -0.00203 0.00071 0.00559
F9 0.00021 -0.00027 -0.00651
F10 0.00093 0.00172 -0.02397
F11 0.00109 -0.00042 0.00250
F12 -0.00077 0.00144 0.00209
F13 0.00164 -0.00158 -0.00911
F14 -0.00009 0.00441 0.00034
F15 0.00176 0.00015 -0.00295
F16 -0.00075 0.00015 0.00200
F17 -0.00059 0.00040 -0.00306
F18 -0.00036 0.00050 0.00623
F19 -0.00074 -0.01755 -0.00184
F20 0.00216 0.02657 -0.00618
F21 -0.00020 -0.00004 0.00018
F22 0.01761 -0.00243 -0.00614
F23 0.00055 0.00134 0.00171
F24 0.00165 0.00186 -0.00950
F25 -0.00022 -0.00322 0.00081
F26 -0.00041 -0.00157 -0.00407
F27 0.00023 0.00223 0.00538
F28 0.00015 -0.00080 -0.00358
F29 0.01463 0.02401 0.27538
F30 -0.00115 0.01360 -0.00610
F31 -0.00060 -0.02102 -0.00871
F32 0.02051 0.00071 -0.00479
F33 -0.00091 -0.00425 0.00557
F34 -0.00006 0.00059 -0.00053
F35 -0.00223 -0.00014 -0.00912
F36 -0.00062 0.00147 -0.00254
F37 0.00018 -0.00012 -0.00245
F38 -0.00091 0.00021 0.01097
F39 0.00037 0.00008 -0.00210
F40 -0.00014 -0.00460 0.00955
F41 0.00164 -0.00172 0.00316
F42 0.00085 -0.00061 -0.00626
F43 0.00046 -0.00126 -0.00059
F44 -0.01657 -0.00187 -0.00350
Ti1 -0.00227 0.00265 0.01475
Ti2 -0.00284 -0.00209 0.01196
Mn1 -0.01758 -0.02446 -0.15798
Mn2 0.00263 0.00238 0.01968
Mn3 0.00047 -0.00095 0.00844
Fe1 0.00324 -0.00107 -0.00057
Fe2 -0.00034 -0.00198 -0.03279
Zr1 0.00267 -0.00862 0.00145
Zr2 0.00003 -0.00537 -0.01318
Sn1 0.00230 0.00168 -0.01121
Sn2 -0.00172 0.00886 -0.00524
Sn3 0.00057 0.00721 -0.00627

F30 moved by 0.01500 0.00001 0.00001
F1 -0.00429 -0.00075 0.00206
F2 0.00044 -0.00140 0.00212
F3 -0.00020 0.00074 -0.00056
F4 0.00058 0.00003 -0.00096
F5 0.00140 0.00041 0.00017
F6 -0.00077 -0.00029 -0.00221
F7 -0.00010 0.00004 0.00000
F8 0.00137 -0.00220 0.00416
F9 -0.00032 -0.00062 -0.00031
F10 -0.00044 0.00034 -0.00115
F11 0.00377 -0.00482 0.00047
F12 -0.00332 0.00179 -0.00027
F13 0.00043 -0.00062 -0.00330
F14 0.00006 0.00073 0.00012
F15 0.00060 -0.00049 -0.00121
F16 0.00042 -0.00046 0.00026
F17 -0.00058 -0.00097 -0.00138
F18 -0.00032 0.00058 0.00091
F19 -0.00517 -0.00395 0.00164
F20 -0.00004 0.00085 0.00001
F21 -0.00048 0.00027 0.00005
F22 0.00866 -0.01189 0.00310
F23 0.00132 0.00158 0.00314
F24 0.00212 0.00086 -0.00682
F25 0.00009 -0.00048 0.00019
F26 -0.00114 -0.00142 -0.00208
F27 0.01945 0.01410 0.00765
F28 0.00065 0.00089 -0.00087
F29 -0.00164 -0.00269 0.00258
F30 -0.06894 0.02087 -0.01326
F31 -0.00042 0.00038 0.00000
F32 -0.00002 0.00038 -0.00014
F33 -0.00105 -0.00130 0.00474
F34 0.00059 0.00130 -0.00002
F35 0.00012 0.00229 -0.00209
F36 0.00019 0.00016 -0.00052
F37 0.00031 -0.00029 -0.00100
F38 0.00032 -0.00017 -0.00016
F39 0.00035 -0.00025 -0.00058
F40 -0.00394 -0.00222 -0.00305
F41 0.00164 0.00122 0.00159
F42 0.00046 -0.00024 0.00208
F43 0.00016 -0.00008 -0.00034
F44 0.00650 0.01676 -0.00262
Ti1 -0.00010 0.00118 -0.00114
Ti2 -0.00090 0.00085 0.00062
Mn1 0.03967 -0.04329 0.00651
Mn2 0.00048 0.00019 -0.00087
Mn3 0.00045 -0.00005 -0.00428
Fe1 0.00009 -0.00063 0.00111
Fe2 0.00051 -0.00094 0.00071
Zr1 -0.00003 0.00012 0.00015
Zr2 0.01512 0.01423 0.00640
Sn1 -0.00712 -0.00023 -0.00261
Sn2 0.00079 0.00017 -0.00044
Sn3 -0.00776 -0.00052 0.00169

F30 moved by -0.01500 -0.00001 -0.00001
F1 0.00207 0.00185 0.00144
F2 -0.00229 -0.00093 -0.00636
F3 -0.00026 0.00081 -0.00050
F4 0.00071 0.00004 -0.00092
F5 -0.00066 0.00023 -0.00263
F6 -0.00083 0.00035 -0.00200
F7 -0.00026 0.00002 -0.00016
F8 -0.00493 0.00020 0.00447
F9 -0.00032 -0.00050 0.00022
F10 -0.00038 0.00025 -0.00135
F11 -0.00323 0.00519 0.00167
F12 0.00117 -0.00164 0.00253
F13 0.00039 -0.00050 -0.00283
F14 0.00003 0.00095 0.00003
F15 0.00247 -0.00051 -0.00106
F16 -0.00026 -0.00016 0.00022
F17 -0.00053 -0.00146 -0.00117
F18 0.00014 0.00068 -0.00025
F19 0.00310 0.00303 0.00230
F20 0.00006 0.00095 -0.00035
F21 0.00014 0.00027 -0.00015
F22 -0.00860 0.00719 0.00098
F23 -0.00021 0.00116 0.00328
F24 0.00043 0.00071 -0.00183
F25 -0.00016 -0.00021 0.00008
F26 -0.00131 -0.00144 -0.00204
F27 -0.01958 -0.01020 -0.00073
F28 0.00068 -0.00040 -0.00102
F29 0.00192 0.00262 -0.00316
F30 0.07146 -0.02414 0.01601
F31 -0.00011 -0.00060 0.00018
F32 0.00012 0.00019 0.00019
F33 0.00234 -0.00410 0.00492
F34 -0.00056 0.00147 0.00068
F35 0.00026 0.00219 -0.00191
F36 -0.00004 0.00009 -0.00059
F37 -0.00135 -0.00026 -0.00082
F38 -0.00100 -0.00036 -0.00049
F39 0.00029 0.00095 -0.00059
F40 0.00229 0.00190 0.00340
F41 0.00109 -0.00168 0.00187
F42 0.00069 -0.00007 0.00003
F43 -0.00045 0.00002 -0.00022
F44 -0.00527 -0.01692 0.00449
Ti1 0.00008 -0.00007 -0.00186
Ti2 -0.00110 0.00079 -0.00400
Mn1 -0.04242 0.04277 -0.00646
Mn2 0.00040 0.00114 -0.00107
Mn3 -0.00049 0.00005 -0.00031
Fe1 0.00100 -0.00084 0.00103
Fe2 -0.00051 -0.00007 0.00193
Zr1 0.00108 -0.00007 0.00133
Zr2 -0.01290 -0.01221 -0.00174
Sn1 0.01069 0.00401 -0.00232
Sn2 -0.00006 -0.00090 -0.00064
Sn3 0.00496 -0.00184 -0.00176

F30 moved by 0.00641 0.01356 0.00001
F1 -0.00599 0.01453 0.00981
F2 -0.00079 -0.00251 -0.00156
F3 -0.00034 0.00086 -0.00052
F4 0.00031 0.00035 -0.00076
F5 0.00152 0.00283 -0.00022
F6 -0.00110 -0.00067 -0.00175
F7 -0.00144 -0.00003 -0.00083
F8 -0.00009 -0.00629 0.00389
F9 -0.00027 -0.00077 0.00009
F10 -0.00032 0.00035 -0.00213
F11 -0.01753 0.00786 0.00177
F12 0.00104 0.01815 -0.01787
F13 -0.00063 0.00044 -0.00213
F14 -0.00010 0.00287 0.00069
F15 0.00116 -0.00120 -0.00127
F16 -0.00223 0.00104 0.00087
F17 -0.00030 -0.00072 -0.00162
F18 0.00138 0.00364 0.00848
F19 -0.00392 0.03234 -0.00042
F20 -0.00001 0.00325 -0.00128
F21 0.00147 0.00035 0.00087
F22 -0.01052 -0.00562 0.00186
F23 0.00098 0.00181 0.00346
F24 0.00205 -0.00033 -0.00617
F25 -0.00004 -0.00121 0.00012
F26 -0.00147 -0.00099 -0.00222
F27 0.02828 0.01000 0.00794
F28 0.00090 -0.00059 -0.00060
F29 -0.00250 0.00033 -0.01276
F30 -0.01069 -0.25983 0.00308
F31 0.00012 -0.00395 0.00091
F32 0.00124 0.00005 -0.00060
F33 0.01123 0.00312 0.00387
F34 0.00058 0.00260 -0.00056
F35 0.00144 0.00376 -0.00114
F36 -0.00009 0.00061 -0.00042
F37 -0.00001 -0.00046 -0.00095
F38 0.00011 0.00003 -0.00146
F39 0.00005 0.00132 -0.00069
F40 -0.00341 0.00393 0.02041
F41 -0.00218 0.01748 0.00017
F42 0.00056 -0.00021 0.00176
F43 -0.00127 -0.00008 0.00064
F44 0.02028 0.01927 -0.00378
Ti1 0.00200 -0.00172 -0.00262
Ti2 -0.00153 0.00330 0.00014
Mn1 -0.00609 0.13872 -0.00381
Mn2 -0.00050 -0.00071 -0.00175
Mn3 0.00025 0.00140 -0.00243
Fe1 0.00078 -0.00115 0.00232
Fe2 -0.00043 0.00144 0.00794
Zr1 0.00158 -0.00192 0.00042
Zr2 0.01141 0.01776 0.00679
Sn1 -0.00401 -0.00155 -0.00266
Sn2 0.00027 -0.00226 -0.01067
Sn3 -0.01119 -0.02099 -0.00065

F30 moved by -0.00641 -0.01356 -0.00001
F1 0.00399 -0.01384 -0.00684
F2 -0.00099 0.00017 -0.00246
F3 -0.00012 0.00068 -0.00054
F4 0.00097 -0.00028 -0.00112
F5 -0.00078 -0.00221 -0.00219
F6 -0.00051 0.00076 -0.00246
F7 0.00108 0.00009 0.00067
F8 -0.00330 0.00425 0.00472
F9 -0.00038 -0.00036 -0.00013
F10 -0.00050 0.00024 -0.00037
F11 0.01784 -0.00759 0.00036
F12 -0.00316 -0.01750 0.01917
F13 0.00146 -0.00156 -0.00405
F14 0.00019 -0.00117 -0.00051
F15 0.00189 0.00020 -0.00099
F16 0.00237 -0.00166 -0.00036
F17 -0.00081 -0.00174 -0.00092
F18 -0.00153 -0.00237 -0.00755
F19 0.00209 -0.03385 0.00446
F20 0.00004 -0.00144 0.00095
F21 -0.00179 0.00019 -0.00095
F22 0.01013 0.00157 0.00213
F23 0.00014 0.00097 0.00293
F24 0.00045 0.00189 -0.00238
F25 -0.00002 0.00051 0.00016
F26 -0.00097 -0.00186 -0.00190
F27 -0.02836 -0.00648 -0.00105
F28 0.00043 0.00114 -0.00129
F29 0.00283 -0.00025 0.01226
F30 0.00805 0.26502 -0.00320
F31 -0.00065 0.00372 -0.00072
F32 -0.00113 0.00053 0.00065
F33 -0.00976 -0.00850 0.00575
F34 -0.00054 0.00013 0.00118
F35 -0.00107 0.00072 -0.00287
F36 0.00024 -0.00036 -0.00068
F37 -0.00102 -0.00010 -0.00086
F38 -0.00080 -0.00053 0.00082
F39 0.00058 -0.00067 -0.00048
F40 0.00161 -0.00438 -0.01983
F41 0.00479 -0.01749 0.00321
F42 0.00058 -0.00010 0.00044
F43 0.00098 0.00002 -0.00119
F44 -0.01966 -0.01989 0.00582
Ti1 -0.00202 0.00284 -0.00032
Ti2 -0.00046 -0.00164 -0.00361
Mn1 0.00775 -0.15277 0.00589
Mn2 0.00137 0.00202 -0.00018
Mn3 -0.00027 -0.00140 -0.00230
Fe1 0.00030 -0.00035 -0.00019
Fe2 0.00045 -0.00245 -0.00530
Zr1 -0.00054 0.00198 0.00100
Zr2 -0.00783 -0.01035 -0.00061
Sn1 0.00758 0.00500 -0.00220
Sn2 0.00049 0.00158 0.00943
Sn3 0.00831 0.01891 0.00062

F30 moved by 0.00221 0.00243 0.01464
F1 -0.00475 0.02218 0.00820
F2 0.00159 -0.00180 0.00286
F3 -0.00030 0.00075 0.00061
F4 0.00056 0.00014 -0.00068
F5 0.00073 0.00098 -0.00109
F6 -0.00095 0.00027 -0.00175
F7 0.00004 -0.00002 0.00009
F8 -0.00117 -0.00264 0.00369
F9 -0.00048 -0.00065 0.00159
F10 -0.00045 0.00021 -0.00011
F11 -0.00363 0.00151 0.00011
F12 -0.00211 -0.00671 -0.00083
F13 0.00007 -0.00023 -0.00257
F14 0.00006 0.00139 0.00046
F15 0.00117 -0.00068 -0.00080
F16 -0.00139 0.00066 0.00077
F17 -0.00055 -0.00168 -0.00108
F18 0.00064 0.00217 0.00061
F19 -0.00264 0.00769 -0.00314
F20 -0.00008 0.00082 0.00005
F21 0.00053 0.00040 0.00050
F22 -0.00355 -0.00347 0.00074
F23 0.00069 0.00164 0.00282
F24 0.00030 0.00035 -0.00259
F25 -0.00007 -0.00056 0.00031
F26 -0.00124 -0.00136 -0.00191
F27 0.01232 0.00705 0.00267
F28 0.00076 0.00089 -0.00055
F29 0.00325 -0.01280 0.00692
F30 -0.01976 -0.03773 -0.07228
F31 0.00006 -0.00168 0.00109
F32 -0.00016 0.00010 0.00021
F33 0.00300 -0.00122 0.00419
F34 0.00025 0.00153 -0.00056
F35 0.00053 0.00263 -0.00158
F36 0.00011 0.00038 0.00006
F37 -0.00053 -0.00031 -0.00055
F38 -0.00026 -0.00019 -0.00112
F39 0.00031 0.00000 -0.00040
F40 -0.00202 0.01430 0.02487
F41 0.00025 0.00502 0.00100
F42 0.00050 -0.00022 0.00347
F43 -0.00110 0.00003 0.00073
F44 0.00379 0.00091 -0.00229
Ti1 0.00050 0.00010 -0.00319
Ti2 -0.00023 0.00157 -0.00486
Mn1 0.00968 -0.00905 0.03402
Mn2 0.00019 0.00019 -0.00239
Mn3 0.00025 0.00027 -0.00581
Fe1 0.00065 -0.00078 0.00051
Fe2 0.00022 0.00065 -0.00075
Zr1 0.00143 -0.00021 -0.00121
Zr2 0.00796 0.01609 0.01684
Sn1 0.00061 0.00031 -0.00016
Sn2 -0.00098 -0.00353 -0.00760
Sn3 -0.00461 -0.00562 0.00185

F30 moved by -0.00221 -0.00243 -0.01464
F1 0.00270 -0.02193 -0.00507
F2 -0.00354 -0.00052 -0.00716
F3 -0.00016 0.00079 -0.00167
F4 0.00073 -0.00007 -0.00120
F5 -0.00001 -0.00036 -0.00140
F6 -0.00066 -0.00021 -0.00245
F7 -0.00039 0.00008 -0.00025
F8 -0.00228 0.00063 0.00493
F9 -0.00016 -0.00048 -0.00166
F10 -0.00037 0.00038 -0.00239
F11 0.00418 -0.00124 0.00202
F12 -0.00003 0.00693 0.00299
F13 0.00075 -0.00089 -0.00356
F14 0.00003 0.00030 -0.00030
F15 0.00190 -0.00032 -0.00147
F16 0.00152 -0.00126 -0.00027
F17 -0.00056 -0.00075 -0.00147
F18 -0.00080 -0.00088 0.00003
F19 0.00061 -0.00864 0.00711
F20 0.00010 0.00096 -0.00038
F21 -0.00086 0.00014 -0.00060
F22 0.00314 -0.00081 0.00328
F23 0.00043 0.00111 0.00362
F24 0.00225 0.00122 -0.00603
F25 0.00001 -0.00013 -0.00004
F26 -0.00121 -0.00150 -0.00220
F27 -0.01296 -0.00353 0.00396
F28 0.00058 -0.00040 -0.00134
F29 -0.00280 0.01231 -0.00701
F30 0.02203 0.03290 0.07521
F31 -0.00058 0.00144 -0.00089
F32 0.00025 0.00047 -0.00016
F33 -0.00168 -0.00418 0.00546
F34 -0.00022 0.00123 0.00123
F35 -0.00016 0.00185 -0.00242
F36 0.00004 -0.00014 -0.00116
F37 -0.00050 -0.00024 -0.00127
F38 -0.00042 -0.00033 0.00043
F39 0.00033 0.00069 -0.00077
F40 0.00022 -0.01397 -0.02345
F41 0.00245 -0.00537 0.00245
F42 0.00064 -0.00009 -0.00134
F43 0.00079 -0.00009 -0.00127
F44 -0.00239 -0.00056 0.00404
Ti1 -0.00053 0.00102 0.00017
Ti2 -0.00178 0.00007 0.00147
Mn1 -0.01196 0.00964 -0.03451
Mn2 0.00068 0.00114 0.00043
Mn3 -0.00029 -0.00028 0.00119
Fe1 0.00043 -0.00070 0.00165
Fe2 -0.00020 -0.00164 0.00334
Zr1 -0.00037 0.00027 0.00270
Zr2 -0.00533 -0.01356 -0.01228
Sn1 0.00294 0.00340 -0.00476
Sn2 0.00168 0.00275 0.00643
Sn3 0.00183 0.00333 -0.00193

F31 moved by 0.01500 0.00001 0.00001
F1 -0.00110 0.00051 0.00177
F2 -0.00090 -0.00116 -0.00203
F3 0.00048 0.00067 -0.00016
F4 0.00070 -0.00013 -0.00068
F5 0.00087 0.00051 -0.00149
F6 -0.00066 0.00006 -0.00200
F7 0.00740 -0.01256 -0.00119
F8 -0.00160 -0.00093 0.00427
F9 0.00084 -0.00035 0.00001
F10 -0.00176 0.00271 -0.00430
F11 0.00086 -0.00002 0.00135
F12 -0.00098 0.00028 0.00166
F13 0.00044 -0.00059 -0.00287
F14 0.00014 0.00065 -0.00014
F15 0.00161 -0.00039 -0.00101
F16 0.00038 -0.00165 0.00085
F17 -0.00052 -0.00099 -0.00132
F18 -0.00105 0.00037 -0.00069
F19 -0.00105 -0.00039 0.00195
F20 0.00060 0.00209 -0.00015
F21 0.01215 0.01670 0.00001
F22 -0.00034 -0.00222 0.00198
F23 0.00059 0.00136 0.00323
F24 0.00130 0.00080 -0.00417
F25 0.00346 0.00026 0.00022
F26 -0.00087 -0.00142 -0.00208
F27 -0.00077 0.00205 0.00297
F28 0.00022 0.00020 -0.00094
F29 -0.00121 -0.00001 0.00033
F30 0.00085 -0.00109 0.00167
F31 -0.07657 0.00743 -0.01695
F32 0.00913 0.00531 0.00085
F33 0.00038 -0.00267 0.00474
F34 0.00005 0.00140 0.00038
F35 0.00015 0.00221 -0.00214
F36 0.00044 -0.00069 -0.00080
F37 -0.00019 -0.00032 -0.00106
F38 0.00024 -0.00037 -0.00077
F39 0.00036 0.00015 -0.00057
F40 -0.00104 -0.00722 0.01564
F41 0.00135 -0.00050 0.00166
F42 -0.00141 -0.00113 -0.00012
F43 0.02769 -0.01610 -0.00290
F44 0.00073 0.00014 0.00091
Ti1 -0.00085 0.00092 -0.00227
Ti2 -0.00193 0.00038 -0.00226
Mn1 -0.00056 -0.00085 0.00014
Mn2 0.00113 0.00097 -0.00022
Mn3 0.00050 -0.00012 -0.00213
Fe1 -0.00925 0.00024 0.00170
Fe2 0.01654 0.02563 0.00564
Zr1 -0.01262 0.00131 -0.00056
Zr2 0.00325 0.00207 0.00035
Sn1 0.00137 0.00204 -0.00207
Sn2 0.02305 -0.02412 0.00540
Sn3 -0.00205 -0.00144 0.00039

F31 moved by -0.01500 -0.00001 -0.00001
F1 -0.00108 0.00046 0.00175
F2 -0.00092 -0.00119 -0.00213
F3 -0.00094 0.00087 -0.00088
F4 0.00059 0.00020 -0.00119
F5 -0.00014 0.00013 -0.00100
F6 -0.00094 -0.00001 -0.00220
F7 -0.00770 0.01233 0.00100
F8 -0.00187 -0.00108 0.00435
F9 -0.00149 -0.00078 -0.00007
F10 0.00097 -0.00209 0.00175
F11 -0.00029 0.00029 0.00079
F12 -0.00116 -0.00006 0.00054
F13 0.00037 -0.00053 -0.00326
F14 -0.00006 0.00101 0.00030
F15 0.00145 -0.00061 -0.00126
F16 -0.00021 0.00105 -0.00037
F17 -0.00058 -0.00144 -0.00123
F18 0.00087 0.00089 0.00136
F19 -0.00103 -0.00047 0.00197
F20 -0.00058 -0.00023 -0.00019
F21 -0.01237 -0.01580 -0.00012
F22 -0.00008 -0.00212 0.00207
F23 0.00053 0.00139 0.00320
F24 0.00122 0.00077 -0.00443
F25 -0.00347 -0.00096 0.00005
F26 -0.00157 -0.00143 -0.00203
F27 -0.00001 0.00141 0.00372
F28 0.00112 0.00030 -0.00095
F29 0.00154 -0.00008 -0.00083
F30 0.00116 -0.00209 0.00114
F31 0.07568 -0.00882 0.01709
F32 -0.00917 -0.00488 -0.00083
F33 0.00092 -0.00274 0.00492
F34 -0.00003 0.00136 0.00030
F35 0.00022 0.00227 -0.00187
F36 -0.00029 0.00096 -0.00030
F37 -0.00083 -0.00024 -0.00075
F38 -0.00092 -0.00015 0.00007
F39 0.00028 0.00053 -0.00060
F40 -0.00055 0.00699 -0.01521
F41 0.00137 0.00013 0.00179
F42 0.00258 0.00076 0.00219
F43 -0.02897 0.01663 0.00251
F44 0.00064 0.00009 0.00085
Ti1 0.00082 0.00021 -0.00075
Ti2 -0.00008 0.00126 -0.00115
Mn1 -0.00128 -0.00013 -0.00004
Mn2 -0.00025 0.00035 -0.00171
Mn3 -0.00053 0.00011 -0.00245
Fe1 0.01031 -0.00166 0.00045
Fe2 -0.01591 -0.02628 -0.00292
Zr1 0.01370 -0.00135 0.00207
Zr2 -0.00063 0.00002 0.00434
Sn1 0.00219 0.00169 -0.00284
Sn2 -0.02191 0.02364 -0.00655
Sn3 -0.00071 -0.00083 -0.00046

F31 moved by 0.00641 0.01356 0.00001
F1 -0.00092 0.00062 0.00450
F2 -0.00103 -0.00155 -0.00023
F3 -0.00016 0.00087 -0.00344
F4 -0.00047 0.00012 -0.00172
F5 0.00066 0.00103 -0.00239
F6 -0.00079 -0.00126 -0.00200
F7 -0.02512 0.01037 0.00111
F8 -0.00168 -0.00250 0.00441
F9 0.00066 -0.00070 0.00268
F10 0.00308 0.01125 -0.02453
F11 -0.00136 0.00068 0.00008
F12 -0.00110 0.00005 -0.00098
F13 0.00032 -0.00036 -0.00350
F14 -0.00061 0.01119 -0.00018
F15 0.00237 -0.00061 -0.00034
F16 -0.00301 0.00240 -0.00027
F17 -0.00061 0.00174 -0.00175
F18 -0.00029 0.00311 -0.00481
F19 -0.00099 0.00166 0.00231
F20 0.00063 0.02380 0.00008
F21 0.03725 0.02893 0.00059
F22 -0.00159 -0.00232 0.00253
F23 0.00057 0.00118 0.00329
F24 0.00132 0.00056 -0.00361
F25 0.00079 -0.00723 -0.00021
F26 -0.00020 -0.00134 -0.00283
F27 0.00066 0.00134 0.00247
F28 0.00060 -0.00443 -0.00102
F29 0.00046 0.00323 0.01870
F30 0.00138 -0.00539 0.00069
F31 -0.02404 -0.19368 -0.00577
F32 0.02146 0.00482 0.00182
F33 0.00193 -0.00192 0.00397
F34 -0.00008 0.00167 0.00003
F35 0.00015 0.00228 -0.00414
F36 -0.00051 0.00401 0.00042
F37 -0.00109 -0.00027 -0.00029
F38 -0.00033 0.00003 0.00242
F39 0.00014 0.00369 0.00009
F40 -0.00884 -0.00139 -0.02017
F41 0.00102 0.00211 0.00120
F42 -0.00378 0.00994 0.02316
F43 -0.01367 -0.00221 0.00162
F44 0.00192 0.00015 0.00130
Ti1 0.00006 -0.00140 0.00085
Ti2 -0.00169 -0.00035 -0.00490
Mn1 -0.00217 0.00012 -0.00934
Mn2 0.00142 0.00220 0.01026
Mn3 0.00132 0.00284 -0.01280
Fe1 0.00107 -0.00048 0.00248
Fe2 0.01852 0.07621 0.00903
Zr1 -0.00592 -0.01283 0.00259
Zr2 0.00012 -0.00046 0.01494
Sn1 0.00182 0.00161 -0.00440
Sn2 0.00220 0.02969 -0.00567
Sn3 -0.00187 -0.00283 0.00162

F31 moved by -0.00641 -0.01356 -0.00001
F1 -0.00126 0.00034 -0.00105
F2 -0.00080 -0.00080 -0.00391
F3 -0.00031 0.00069 0.00242
F4 0.00176 -0.00004 -0.00017
F5 0.00007 -0.00043 -0.00011
F6 -0.00082 0.00132 -0.00221
F7 0.02515 -0.01028 -0.00128
F8 -0.00179 0.00050 0.00422
F9 -0.00130 -0.00046 -0.00275
F10 -0.00396 -0.01087 0.02256
F11 0.00195 -0.00042 0.00207
F12 -0.00104 0.00018 0.00321
F13 0.00050 -0.00076 -0.00264
F14 0.00068 -0.00956 0.00033
F15 0.00069 -0.00040 -0.00195
F16 0.00320 -0.00306 0.00077
F17 -0.00049 -0.00421 -0.00079
F18 0.00010 -0.00187 0.00541
F19 -0.00109 -0.00255 0.00161
F20 -0.00060 -0.02229 -0.00044
F21 -0.03645 -0.02738 -0.00071
F22 0.00120 -0.00201 0.00152
F23 0.00054 0.00157 0.00314
F24 0.00120 0.00101 -0.00500
F25 -0.00088 0.00658 0.00049
F26 -0.00226 -0.00151 -0.00128
F27 -0.00146 0.00211 0.00424
F28 0.00074 0.00496 -0.00092
F29 -0.00011 -0.00334 -0.01948
F30 0.00063 0.00227 0.00214
F31 0.02600 0.19870 0.00831
F32 -0.02185 -0.00432 -0.00183
F33 -0.00064 -0.00350 0.00569
F34 0.00011 0.00108 0.00065
F35 0.00023 0.00220 0.00018
F36 0.00069 -0.00380 -0.00152
F37 0.00006 -0.00029 -0.00153
F38 -0.00036 -0.00054 -0.00312
F39 0.00050 -0.00300 -0.00126
F40 0.00721 0.00077 0.02107
F41 0.00169 -0.00250 0.00225
F42 0.00482 -0.01014 -0.02068
F43 0.01382 0.00181 -0.00219
F44 -0.00057 0.00008 0.00045
Ti1 -0.00006 0.00250 -0.00385
Ti2 -0.00032 0.00203 0.00154
Mn1 0.00035 -0.00111 0.00952
Mn2 -0.00058 -0.00097 -0.01231
Mn3 -0.00135 -0.00278 0.00822
Fe1 0.00014 -0.00111 -0.00036
Fe2 -0.02045 -0.08841 -0.00828
Zr1 0.00665 0.01319 -0.00118
Zr2 0.00253 0.00262 -0.01037
Sn1 0.00175 0.00210 -0.00051
Sn2 -0.00329 -0.02450 0.00340
Sn3 -0.00089 0.00061 -0.00170

F31 moved by 0.00221 0.00243 0.01464
F1 -0.00105 0.00067 0.00380
F2 -0.00097 -0.00119 -0.00004
F3 -0.00009 0.00062 -0.00194
F4 0.00145 -0.00020 -0.00057
F5 0.00031 0.00037 -0.00270
F6 -0.00073 -0.00019 -0.00178
F7 -0.00512 0.00168 -0.00345
F8 -0.00172 -0.00092 0.00468
F9 0.00025 -0.00016 -0.00014
F10 -0.00192 -0.00542 -0.00196
F11 0.00171 -0.00025 0.00195
F12 -0.00084 0.00029 0.00343
F13 0.00033 -0.00054 -0.00173
F14 -0.00014 0.00289 -0.00103
F15 0.00273 -0.00036 -0.00047
F16 0.00059 -0.00012 -0.00137
F17 -0.00049 -0.00102 -0.00102
F18 -0.00081 -0.00038 -0.00126
F19 -0.00107 0.00051 0.00227
F20 0.00013 0.00568 -0.00062
F21 0.00624 0.00574 -0.00410
F22 -0.00112 -0.00214 0.00245
F23 0.00050 0.00130 0.00416
F24 0.00132 0.00075 -0.00263
F25 0.00020 -0.00181 -0.00085
F26 -0.00174 -0.00151 -0.00186
F27 -0.00139 0.00144 0.00388
F28 0.00022 -0.00071 0.00124
F29 0.00097 0.00547 0.01099
F30 0.00097 -0.00132 0.00215
F31 -0.02655 -0.03427 -0.06324
F32 0.00657 0.00233 -0.00144
F33 0.00013 -0.00294 0.00512
F34 -0.00002 0.00150 0.00132
F35 0.00031 0.00222 -0.00087
F36 -0.00030 0.00045 -0.00129
F37 -0.00151 -0.00014 -0.00048
F38 -0.00033 -0.00023 -0.00073
F39 0.00025 0.00162 0.00003
F40 0.01059 -0.01649 0.02761
F41 0.00137 -0.00077 0.00197
F42 -0.00261 0.01165 0.01216
F43 -0.00611 0.00146 -0.00407
F44 0.00151 0.00018 0.00124
Ti1 -0.00049 0.00003 -0.00331
Ti2 -0.00158 0.00047 -0.00483
Mn1 -0.00127 -0.00198 -0.00665
Mn2 0.00077 0.00324 -0.00407
Mn3 0.00092 -0.00118 -0.01011
Fe1 -0.00062 -0.00037 0.00453
Fe2 0.00916 0.03586 0.01892
Zr1 -0.00052 -0.00329 0.00585
Zr2 0.00323 0.00482 -0.00495
Sn1 0.00190 0.00198 -0.00441
Sn2 0.00792 -0.01384 0.02146
Sn3 -0.00144 -0.00145 -0.00125

F31 moved by -0.00221 -0.00243 -0.01464
F1 -0.00112 0.00031 -0.00030
F2 -0.00086 -0.00116 -0.00410
F3 -0.00037 0.00092 0.00086
F4 -0.00016 0.00026 -0.00130
F5 0.00042 0.00025 0.00025
F6 -0.00088 0.00025 -0.00243
F7 0.00471 -0.00156 0.00331
F8 -0.00175 -0.00110 0.00394
F9 -0.00089 -0.00096 0.00002
F10 0.00107 0.00595 -0.00059
F11 -0.00116 0.00052 0.00018
F12 -0.00131 -0.00008 -0.00123
F13 0.00049 -0.00058 -0.00441
F14 0.00023 -0.00122 0.00118
F15 0.00036 -0.00064 -0.00180
F16 -0.00044 -0.00050 0.00188
F17 -0.00061 -0.00141 -0.00153
F18 0.00065 0.00165 0.00197
F19 -0.00102 -0.00139 0.00165
F20 -0.00011 -0.00390 0.00028
F21 -0.00666 -0.00527 0.00393
F22 0.00071 -0.00219 0.00160
F23 0.00062 0.00145 0.00228
F24 0.00121 0.00082 -0.00598
F25 -0.00026 0.00113 0.00113
F26 -0.00071 -0.00135 -0.00226
F27 0.00062 0.00202 0.00282
F28 0.00110 0.00120 -0.00309
F29 -0.00066 -0.00577 -0.01182
F30 0.00104 -0.00186 0.00067
F31 0.02634 0.03431 0.06339
F32 -0.00648 -0.00176 0.00151
F33 0.00118 -0.00246 0.00455
F34 0.00004 0.00126 -0.00064
F35 0.00007 0.00226 -0.00313
F36 0.00045 -0.00022 0.00017
F37 0.00047 -0.00041 -0.00134
F38 -0.00036 -0.00028 0.00007
F39 0.00038 -0.00092 -0.00120
F40 -0.01277 0.01680 -0.02796
F41 0.00135 0.00040 0.00149
F42 0.00367 -0.01159 -0.00984
F43 0.00604 -0.00164 0.00345
F44 -0.00015 0.00004 0.00052
Ti1 0.00046 0.00109 0.00032
Ti2 -0.00044 0.00118 0.00148
Mn1 -0.00056 0.00101 0.00681
Mn2 0.00011 -0.00188 0.00213
Mn3 -0.00094 0.00116 0.00547
Fe1 0.00171 -0.00111 -0.00237
Fe2 -0.00910 -0.03734 -0.01565
Zr1 0.00154 0.00338 -0.00436
Zr2 -0.00065 -0.00277 0.00965
Sn1 0.00167 0.00175 -0.00053
Sn2 -0.00699 0.01275 -0.02221
Sn3 -0.00131 -0.00080 0.00114

F32 moved by 0.01500 0.00001 0.00001
F1 -0.00119 0.00014 -0.00094
F2 -0.00103 -0.00099 -0.00219
F3 0.00562 0.00169 -0.02331
F4 0.00445 0.00014 -0.00128
F5 0.00069 -0.00162 -0.00074
F6 -0.00056 -0.00181 -0.00310
F7 0.03946 0.00047 0.00115
F8 -0.00178 -0.00301 0.00530
F9 -0.00042 -0.00188 -0.00084
F10 0.00564 -0.00319 0.02460
F11 0.00002 0.00012 0.00096
F12 -0.00128 0.00027 0.00101
F13 0.00065 -0.00076 -0.00550
F14 0.00616 0.02568 -0.00216
F15 0.00182 -0.00049 -0.00126
F16 0.00283 0.00024 0.00093
F17 -0.00047 -0.00288 -0.00086
F18 -0.00022 0.00246 0.00188
F19 -0.00092 -0.00211 0.00149
F20 0.00933 -0.02773 -0.00054
F21 0.00024 0.00054 0.00008
F22 0.00402 -0.00225 0.00200
F23 0.00037 0.00141 0.00350
F24 0.00136 0.00065 -0.00464
F25 0.01259 -0.02814 -0.00091
F26 -0.00466 -0.00123 -0.00261
F27 0.00030 0.00174 0.00338
F28 0.00054 0.00177 -0.00035
F29 0.00934 -0.00168 -0.02263
F30 0.00093 -0.00024 0.00099
F31 0.00893 0.01975 0.00217
F32 -0.23436 0.01054 0.00052
F33 0.00031 -0.00294 0.00513
F34 0.00019 0.00111 0.00036
F35 0.00011 0.00222 0.00007
F36 0.00114 -0.00127 -0.00065
F37 -0.00069 -0.00036 -0.00097
F38 0.00935 0.00219 0.02193
F39 0.00039 0.00159 -0.00124
F40 -0.00096 0.00220 -0.00172
F41 0.00131 0.00213 0.00261
F42 0.00030 0.00198 -0.00001
F43 -0.00332 0.00032 -0.00015
F44 -0.00334 0.00012 0.00103
Ti1 -0.00143 -0.00049 0.01089
Ti2 -0.00134 0.00367 -0.00062
Mn1 0.00048 0.00144 0.01139
Mn2 0.00029 0.00021 -0.01096
Mn3 0.00009 -0.00216 -0.00184
Fe1 0.05647 0.00343 -0.00822
Fe2 0.06849 -0.00485 0.00880
Zr1 -0.00045 0.02180 0.00069
Zr2 0.00120 -0.00259 0.00278
Sn1 0.00301 0.00162 -0.01274
Sn2 0.00189 -0.02087 -0.00215
Sn3 -0.00188 0.00192 -0.00047

F32 moved by -0.01500 -0.00001 -0.00001
F1 -0.00099 0.00083 0.00440
F2 -0.00080 -0.00136 -0.00196
F3 -0.00602 -0.00014 0.02261
F4 -0.00316 -0.00007 -0.00060
F5 0.00004 0.00224 -0.00175
F6 -0.00104 0.00188 -0.00110
F7 -0.03982 -0.00043 -0.00132
F8 -0.00167 0.00100 0.00333
F9 -0.00022 0.00076 0.00077
F10 -0.00657 0.00372 -0.02675
F11 0.00055 0.00014 0.00118
F12 -0.00085 -0.00005 0.00120
F13 0.00017 -0.00036 -0.00061
F14 -0.00598 -0.02433 0.00236
F15 0.00125 -0.00052 -0.00101
F16 -0.00267 -0.00089 -0.00042
F17 -0.00063 0.00044 -0.00169
F18 0.00006 -0.00118 -0.00122
F19 -0.00116 0.00122 0.00243
F20 -0.00939 0.02910 0.00015
F21 -0.00056 0.00003 -0.00018
F22 -0.00443 -0.00208 0.00204
F23 0.00075 0.00134 0.00294
F24 0.00117 0.00092 -0.00397
F25 -0.01283 0.02808 0.00118
F26 0.00224 -0.00162 -0.00151
F27 -0.00108 0.00173 0.00332
F28 0.00079 -0.00126 -0.00154
F29 -0.00892 0.00153 0.02163
F30 0.00107 -0.00292 0.00183
F31 -0.00934 -0.01953 -0.00192
F32 0.23441 -0.00730 -0.00358
F33 0.00099 -0.00246 0.00454
F34 -0.00016 0.00164 0.00031
F35 0.00027 0.00227 -0.00404
F36 -0.00098 0.00149 -0.00045
F37 -0.00034 -0.00019 -0.00085
F38 -0.01013 -0.00276 -0.02304
F39 0.00026 -0.00092 0.00007
F40 -0.00078 -0.00248 0.00223
F41 0.00141 -0.00253 0.00084
F42 0.00083 -0.00229 0.00216
F43 0.00303 -0.00058 -0.00041
F44 0.00468 0.00011 0.00078
Ti1 0.00136 0.00162 -0.01395
Ti2 -0.00068 -0.00203 -0.00275
Mn1 -0.00216 -0.00239 -0.01123
Mn2 0.00060 0.00110 0.00900
Mn3 -0.00011 0.00216 -0.00276
Fe1 -0.06721 -0.00624 0.01235
Fe2 -0.05650 0.00256 -0.00488
Zr1 0.00134 -0.02173 0.00077
Zr2 0.00142 0.00467 0.00187
Sn1 0.00045 0.00208 0.00777
Sn2 -0.00103 0.02012 0.00109
Sn3 -0.00088 -0.00415 0.00037

F32 moved by 0.00641 0.01356 0.00001
F1 -0.00114 0.00031 0.00058
F2 -0.00096 -0.00109 -0.00216
F3 0.00223 -0.00050 -0.01081
F4 0.00223 0.00003 -0.00115
F5 0.00033 0.00020 -0.00095
F6 -0.00072 -0.00094 -0.00251
F7 0.01710 0.00026 0.00051
F8 -0.00190 -0.00215 0.00459
F9 -0.00049 -0.00066 -0.00012
F10 0.00041 -0.00308 0.00675
F11 0.00002 0.00029 0.00087
F12 -0.00120 0.00014 0.00084
F13 0.00051 -0.00067 -0.00418
F14 0.00976 0.02115 -0.00252
F15 0.00159 -0.00043 -0.00118
F16 0.00136 0.00147 0.00036
F17 -0.00057 -0.00161 -0.00118
F18 0.00027 0.00257 0.00169
F19 -0.00103 -0.00121 0.00188
F20 -0.00664 0.00147 -0.00026
F21 -0.00017 0.00180 0.00008
F22 0.00173 -0.00225 0.00207
F23 0.00048 0.00134 0.00334
F24 0.00129 0.00072 -0.00443
F25 -0.00306 -0.00692 0.00059
F26 -0.00269 -0.00147 -0.00236
F27 0.00000 0.00187 0.00326
F28 0.00070 0.00065 -0.00053
F29 0.00419 -0.00243 -0.00988
F30 0.00106 -0.00130 0.00108
F31 0.00837 0.01074 0.00180
F32 -0.09084 -0.03993 0.00363
F33 0.00053 -0.00261 0.00503
F34 0.00006 0.00132 0.00029
F35 0.00015 0.00223 -0.00131
F36 0.00022 0.00066 -0.00063
F37 -0.00065 -0.00021 -0.00083
F38 0.00512 -0.00081 0.01135
F39 0.00038 0.00093 -0.00097
F40 0.00027 0.00272 -0.00198
F41 0.00136 0.00102 0.00221
F42 0.00078 0.00161 0.00056
F43 -0.00201 0.00825 0.00097
F44 -0.00117 -0.00013 0.00110
Ti1 -0.00066 0.00058 0.00417
Ti2 -0.00091 0.00159 -0.00154
Mn1 -0.00023 0.00119 0.00498
Mn2 0.00031 0.00091 -0.00440
Mn3 -0.00013 -0.00129 -0.00219
Fe1 0.03635 0.01393 -0.00529
Fe2 0.01431 0.01006 0.00275
Zr1 0.00410 -0.00147 0.00172
Zr2 0.00056 -0.00189 0.00350
Sn1 0.00244 0.00263 -0.00747
Sn2 -0.00221 -0.01900 -0.00160
Sn3 -0.00124 -0.00057 -0.00008

F32 moved by -0.00641 -0.01356 -0.00001
F1 -0.00103 0.00067 0.00293
F2 -0.00087 -0.00126 -0.00199
F3 -0.00265 0.00208 0.00977
F4 -0.00095 0.00004 -0.00073
F5 0.00039 0.00042 -0.00152
F6 -0.00088 0.00100 -0.00169
F7 -0.01751 -0.00020 -0.00067
F8 -0.00157 0.00013 0.00403
F9 -0.00015 -0.00047 0.00004
F10 -0.00133 0.00366 -0.00937
F11 0.00053 -0.00001 0.00126
F12 -0.00094 0.00008 0.00134
F13 0.00030 -0.00044 -0.00196
F14 -0.01001 -0.01996 0.00280
F15 0.00148 -0.00057 -0.00109
F16 -0.00126 -0.00208 0.00012
F17 -0.00054 -0.00082 -0.00137
F18 -0.00043 -0.00131 -0.00104
F19 -0.00106 0.00034 0.00204
F20 0.00670 0.00041 -0.00009
F21 -0.00012 -0.00125 -0.00018
F22 -0.00215 -0.00208 0.00198
F23 0.00063 0.00141 0.00309
F24 0.00123 0.00085 -0.00418
F25 0.00307 0.00615 -0.00033
F26 0.00025 -0.00139 -0.00176
F27 -0.00077 0.00158 0.00344
F28 0.00063 -0.00017 -0.00136
F29 -0.00389 0.00225 0.00931
F30 0.00095 -0.00189 0.00172
F31 -0.00865 -0.01082 -0.00156
F32 0.09297 0.04047 -0.00411
F33 0.00078 -0.00279 0.00463
F34 -0.00003 0.00144 0.00038
F35 0.00022 0.00226 -0.00271
F36 -0.00009 -0.00040 -0.00048
F37 -0.00039 -0.00034 -0.00098
F38 -0.00584 0.00034 -0.01212
F39 0.00026 -0.00022 -0.00019
F40 -0.00194 -0.00293 0.00244
F41 0.00135 -0.00139 0.00124
F42 0.00037 -0.00193 0.00161
F43 0.00167 -0.00808 -0.00145
F44 0.00254 0.00036 0.00067
Ti1 0.00064 0.00052 -0.00716
Ti2 -0.00110 0.00005 -0.00184
Mn1 -0.00158 -0.00215 -0.00489
Mn2 0.00056 0.00042 0.00250
Mn3 0.00011 0.00129 -0.00244
Fe1 -0.03774 -0.01503 0.00784
Fe2 -0.01372 -0.01137 -0.00008
Zr1 -0.00300 0.00150 -0.00021
Zr2 0.00203 0.00396 0.00128
Sn1 0.00111 0.00109 0.00254
Sn2 0.00292 0.01828 0.00051
Sn3 -0.00152 -0.00169 0.00000

F32 moved by 0.00221 0.00243 0.01464
F1 -0.00122 0.00056 0.00270
F2 -0.00096 -0.00124 -0.00114
F3 -0.00601 0.00003 0.00378
F4 0.00097 -0.00002 -0.00018
F5 0.00029 0.00007 -0.00233
F6 -0.00087 0.00065 -0.00166
F7 0.00426 -0.00006 -0.00032
F8 -0.00147 -0.00242 0.00510
F9 -0.00034 -0.00044 -0.00043
F10 0.01018 -0.00304 0.01393
F11 0.00039 0.00004 0.00125
F12 -0.00111 0.00005 0.00228
F13 0.00026 -0.00052 -0.00124
F14 0.00068 0.00231 -0.00271
F15 0.00176 -0.00051 -0.00093
F16 0.00042 0.00011 -0.00074
F17 -0.00046 -0.00242 -0.00083
F18 0.00010 0.00126 -0.00026
F19 -0.00111 0.00018 0.00221
F20 -0.00204 0.00085 -0.00355
F21 -0.00012 0.00057 -0.00056
F22 0.00024 -0.00222 0.00277
F23 0.00061 0.00147 0.00438
F24 0.00133 0.00072 -0.00301
F25 0.00037 -0.00236 -0.00303
F26 -0.00183 -0.00147 -0.00129
F27 -0.00037 0.00150 0.00349
F28 0.00078 0.00163 -0.00030
F29 -0.00602 0.00008 0.00224
F30 0.00085 -0.00204 0.00163
F31 0.00273 0.00478 -0.00133
F32 -0.03133 -0.00307 -0.04109
F33 0.00052 -0.00252 0.00525
F34 0.00003 0.00126 0.00121
F35 0.00027 0.00242 0.00006
F36 -0.00017 -0.00050 -0.00142
F37 -0.00083 -0.00020 -0.00070
F38 0.00945 0.00119 0.00880
F39 0.00026 -0.00035 -0.00031
F40 -0.00147 -0.00092 -0.00084
F41 0.00139 0.00111 0.00235
F42 0.00062 0.00024 0.00100
F43 -0.00062 0.00383 -0.00114
F44 -0.00038 0.00025 0.00253
Ti1 0.00080 0.00094 -0.00653
Ti2 -0.00094 0.00122 -0.00370
Mn1 0.00110 -0.00091 -0.00409
Mn2 -0.00002 0.00039 -0.00864
Mn3 -0.00003 -0.00058 -0.00385
Fe1 -0.00415 0.00020 0.01599
Fe2 0.02105 -0.00066 0.01754
Zr1 0.00192 0.00077 0.00472
Zr2 0.00154 0.00086 0.00077
Sn1 0.00046 0.00146 -0.01040
Sn2 -0.00012 -0.00409 0.00387
Sn3 -0.00166 -0.00045 -0.00130

F32 moved by -0.00221 -0.00243 -0.01464
F1 -0.00095 0.00041 0.00081
F2 -0.00087 -0.00111 -0.00302
F3 0.00543 0.00150 -0.00482
F4 0.00032 0.00009 -0.00170
F5 0.00043 0.00056 -0.00012
F6 -0.00074 -0.00059 -0.00255
F7 -0.00460 0.00012 0.00017
F8 -0.00200 0.00042 0.00351
F9 -0.00030 -0.00068 0.00032
F10 -0.01065 0.00350 -0.01610
F11 0.00017 0.00023 0.00089
F12 -0.00103 0.00016 -0.00008
F13 0.00055 -0.00060 -0.00490
F14 -0.00055 -0.00051 0.00288
F15 0.00131 -0.00050 -0.00135
F16 -0.00027 -0.00072 0.00124
F17 -0.00065 -0.00002 -0.00172
F18 -0.00027 0.00000 0.00096
F19 -0.00097 -0.00106 0.00171
F20 0.00200 0.00107 0.00323
F21 -0.00022 -0.00003 0.00046
F22 -0.00066 -0.00212 0.00127
F23 0.00051 0.00128 0.00205
F24 0.00119 0.00085 -0.00561
F25 -0.00037 0.00156 0.00331
F26 -0.00063 -0.00139 -0.00283
F27 -0.00040 0.00196 0.00321
F28 0.00056 -0.00112 -0.00159
F29 0.00645 -0.00020 -0.00278
F30 0.00117 -0.00114 0.00118
F31 -0.00324 -0.00503 0.00150
F32 0.03067 0.00361 0.04162
F33 0.00079 -0.00289 0.00441
F34 0.00000 0.00149 -0.00054
F35 0.00010 0.00206 -0.00406
F36 0.00032 0.00075 0.00030
F37 -0.00021 -0.00035 -0.00112
F38 -0.01045 -0.00175 -0.00963
F39 0.00037 0.00103 -0.00086
F40 -0.00022 0.00068 0.00136
F41 0.00132 -0.00150 0.00110
F42 0.00052 -0.00054 0.00110
F43 0.00032 -0.00385 0.00057
F44 0.00177 -0.00003 -0.00082
Ti1 -0.00082 0.00018 0.00355
Ti2 -0.00107 0.00043 0.00035
Mn1 -0.00298 -0.00006 0.00420
Mn2 0.00090 0.00093 0.00665
Mn3 0.00000 0.00057 -0.00073
Fe1 0.00612 -0.00159 -0.01409
Fe2 -0.02130 -0.00037 -0.01534
Zr1 -0.00085 -0.00072 -0.00322
Zr2 0.00106 0.00122 0.00394
Sn1 0.00313 0.00227 0.00553
Sn2 0.00084 0.00331 -0.00503
Sn3 -0.00110 -0.00181 0.00120

F33 moved by 0.01500 0.00001 0.00001
F1 -0.00114 0.00166 0.00173
F2 0.00003 -0.00150 -0.00231
F3 -0.00007 0.00065 -0.00115
F4 0.00095 0.00030 -0.00120
F5 0.00547 -0.00262 0.01319
F6 -0.00071 -0.00004 -0.00217
F7 0.00022 0.00004 -0.00009
F8 -0.00136 -0.00548 0.00490
F9 -0.00061 -0.00071 -0.00006
F10 -0.00039 0.00043 -0.00148
F11 0.02006 -0.00222 0.00273
F12 0.00940 0.00896 0.01633
F13 0.00163 -0.00029 -0.00343
F14 0.00035 -0.00096 -0.00111
F15 0.00103 -0.00026 -0.00100
F16 0.00356 -0.00050 -0.00012
F17 -0.00125 -0.00113 -0.00139
F18 0.00593 0.00282 -0.02284
F19 0.02786 0.03200 0.00828
F20 -0.00013 0.00159 0.00052
F21 -0.00333 0.00046 -0.00082
F22 0.00251 -0.00188 0.00182
F23 0.00061 -0.00022 0.00416
F24 0.00032 0.00051 -0.00470
F25 -0.00005 -0.00171 0.00067
F26 -0.00065 -0.00159 -0.00188
F27 -0.02619 -0.00065 0.00504
F28 0.00061 0.00022 -0.00103
F29 -0.00015 0.00120 0.00115
F30 -0.00069 0.01075 0.00198
F31 -0.00053 0.00143 -0.00066
F32 -0.00029 0.00030 -0.00007
F33 -0.19510 0.03253 0.00879
F34 0.01014 -0.00770 -0.01404
F35 -0.00209 0.00258 -0.00236
F36 0.00062 0.00052 -0.00049
F37 -0.00068 -0.00068 -0.00122
F38 -0.00030 -0.00176 -0.00144
F39 0.00098 0.00044 -0.00084
F40 0.00043 0.00253 -0.00714
F41 0.02381 -0.01636 -0.00013
F42 0.00066 -0.00008 0.00004
F43 0.00102 -0.00014 -0.00078
F44 -0.00459 -0.00087 0.00073
Ti1 -0.00277 0.00001 -0.00046
Ti2 0.00141 0.00130 -0.00091
Mn1 0.00487 -0.02152 0.00158
Mn2 0.00124 0.00041 -0.00058
Mn3 -0.00122 0.00034 -0.00121
Fe1 0.00012 0.00139 0.00211
Fe2 0.00015 -0.00243 0.00047
Zr1 -0.00127 -0.00072 -0.00512
Zr2 0.02696 0.00312 0.00249
Sn1 0.00128 0.01826 -0.00259
Sn2 -0.00148 -0.00174 0.00873
Sn3 0.09284 -0.05099 -0.00064

F33 moved by -0.01500 -0.00001 -0.00001
F1 -0.00105 -0.00069 0.00177
F2 -0.00186 -0.00085 -0.00185
F3 -0.00038 0.00090 0.00009
F4 0.00031 -0.00022 -0.00069
F5 -0.00476 0.00322 -0.01546
F6 -0.00090 0.00011 -0.00203
F7 -0.00058 0.00002 -0.00007
F8 -0.00213 0.00345 0.00373
F9 -0.00004 -0.00042 -0.00001
F10 -0.00043 0.00016 -0.00095
F11 -0.01970 0.00251 -0.00062
F12 -0.01169 -0.00896 -0.01461
F13 -0.00082 -0.00082 -0.00274
F14 -0.00026 0.00265 0.00127
F15 0.00205 -0.00075 -0.00127
F16 -0.00342 -0.00010 0.00062
F17 0.00015 -0.00127 -0.00116
F18 -0.00599 -0.00153 0.02378
F19 -0.02893 -0.03202 -0.00406
F20 0.00015 0.00021 -0.00087
F21 0.00301 0.00008 0.00072
F22 -0.00294 -0.00241 0.00223
F23 0.00052 0.00298 0.00225
F24 0.00220 0.00106 -0.00390
F25 -0.00002 0.00102 -0.00040
F26 -0.00176 -0.00126 -0.00224
F27 0.02561 0.00494 0.00142
F28 0.00073 0.00023 -0.00086
F29 0.00047 -0.00133 -0.00171
F30 0.00272 -0.01409 0.00080
F31 0.00001 -0.00167 0.00086
F32 0.00039 0.00026 0.00012
F33 0.19132 -0.03026 -0.00092
F34 -0.01010 0.01031 0.01438
F35 0.00247 0.00186 -0.00145
F36 -0.00047 -0.00027 -0.00061
F37 -0.00035 0.00012 -0.00060
F38 -0.00037 0.00125 0.00079
F39 -0.00034 0.00026 -0.00033
F40 -0.00210 -0.00280 0.00785
F41 -0.02208 0.01658 0.00368
F42 0.00049 -0.00023 0.00209
F43 -0.00133 0.00009 0.00024
F44 0.00595 0.00085 0.00099
Ti1 0.00276 0.00109 -0.00250
Ti2 -0.00343 0.00033 -0.00247
Mn1 -0.00651 0.02056 -0.00144
Mn2 -0.00039 0.00090 -0.00145
Mn3 0.00120 -0.00032 -0.00337
Fe1 0.00096 -0.00287 0.00003
Fe2 -0.00013 0.00146 0.00213
Zr1 0.00234 0.00075 0.00659
Zr2 -0.02850 -0.00352 0.00304
Sn1 0.00211 -0.01466 -0.00234
Sn2 0.00217 0.00096 -0.00991
Sn3 -0.08634 0.04218 0.00143

F33 moved by 0.00641 0.01356 0.00001
F1 -0.00053 0.00179 0.00163
F2 -0.00061 -0.00078 -0.00183
F3 -0.00019 0.00076 -0.00088
F4 0.00151 -0.00001 -0.00103
F5 0.00096 -0.00227 0.00055
F6 -0.00077 0.00048 -0.00215
F7 0.00020 0.00014 -0.00003
F8 -0.00331 0.00116 0.00477
F9 -0.00039 -0.00052 -0.00006
F10 -0.00046 0.00028 -0.00327
F11 0.01292 -0.00245 0.00187
F12 0.00904 0.00453 0.01309
F13 0.00085 -0.00087 -0.00331
F14 0.00012 -0.00021 -0.00043
F15 0.00176 -0.00024 -0.00096
F16 0.00137 -0.00078 -0.00006
F17 -0.00076 -0.00245 -0.00103
F18 0.00210 -0.00294 -0.01019
F19 0.02626 0.01925 0.00760
F20 0.00019 0.00042 0.00043
F21 -0.00121 0.00014 -0.00054
F22 0.00268 -0.00009 0.00220
F23 -0.00005 0.00155 0.00327
F24 0.00097 0.00115 -0.00302
F25 -0.00016 -0.00024 0.00006
F26 -0.00180 -0.00164 -0.00196
F27 -0.00667 0.05900 -0.01515
F28 0.00061 0.00175 -0.00107
F29 0.00065 0.00140 0.00151
F30 0.00154 0.00890 0.00196
F31 -0.00035 0.00132 -0.00058
F32 -0.00032 0.00049 0.00016
F33 -0.05163 -0.16066 0.03249
F34 -0.00025 -0.00286 -0.00120
F35 -0.00080 0.00237 -0.00934
F36 0.00022 -0.00010 -0.00066
F37 -0.00097 -0.00026 -0.00091
F38 -0.00087 -0.00016 0.00002
F39 0.00052 -0.00024 -0.00053
F40 0.00021 0.00114 -0.00602
F41 0.00074 -0.00821 0.00211
F42 0.00060 -0.00011 0.00058
F43 0.00039 -0.00007 -0.00068
F44 0.00001 0.01928 0.00394
Ti1 -0.00098 0.00126 -0.00114
Ti2 -0.00024 0.00049 -0.00324
Mn1 -0.00622 -0.02053 0.00043
Mn2 0.00101 0.00128 0.00172
Mn3 -0.00041 -0.00092 -0.00247
Fe1 0.00077 -0.00059 0.00102
Fe2 -0.00048 -0.00229 0.00082
Zr1 -0.00003 0.00123 0.00019
Zr2 0.02947 0.04393 -0.00473
Sn1 0.00881 -0.00130 -0.00307
Sn2 -0.00028 0.00030 0.00496
Sn3 -0.02570 0.03798 -0.00580

F33 moved by -0.00641 -0.01356 -0.00001
F1 -0.00163 -0.00081 0.00187
F2 -0.00123 -0.00156 -0.00232
F3 -0.00027 0.00079 -0.00018
F4 -0.00022 0.00007 -0.00085
F5 -0.00032 0.00294 -0.00319
F6 -0.00084 -0.00041 -0.00206
F7 -0.00055 -0.00009 -0.00012
F8 -0.00015 -0.00311 0.00384
F9 -0.00025 -0.00060 -0.00003
F10 -0.00036 0.00031 0.00077
F11 -0.01269 0.00276 0.00023
F12 -0.01142 -0.00439 -0.01126
F13 -0.00004 -0.00026 -0.00283
F14 -0.00003 0.00188 0.00059
F15 0.00132 -0.00076 -0.00132
F16 -0.00123 0.00017 0.00056
F17 -0.00034 0.00002 -0.00151
F18 -0.00213 0.00433 0.01082
F19 -0.02751 -0.01994 -0.00346
F20 -0.00017 0.00135 -0.00077
F21 0.00089 0.00040 0.00043
F22 -0.00307 -0.00425 0.00184
F23 0.00117 0.00120 0.00315
F24 0.00157 0.00043 -0.00559
F25 0.00010 -0.00043 0.00021
F26 -0.00064 -0.00122 -0.00215
F27 0.00638 -0.05780 0.02271
F28 0.00073 -0.00125 -0.00081
F29 -0.00033 -0.00153 -0.00206
F30 0.00048 -0.01213 0.00084
F31 -0.00018 -0.00155 0.00078
F32 0.00041 0.00008 -0.00010
F33 0.05650 0.15837 -0.02480
F34 0.00011 0.00570 0.00202
F35 0.00117 0.00206 0.00538
F36 -0.00007 0.00034 -0.00045
F37 -0.00006 -0.00029 -0.00091
F38 0.00019 -0.00036 -0.00067
F39 0.00011 0.00093 -0.00064
F40 -0.00190 -0.00140 0.00666
F41 0.00202 0.00793 0.00134
F42 0.00055 -0.00020 0.00155
F43 -0.00069 0.00002 0.00013
F44 0.00128 -0.01824 -0.00201
Ti1 0.00099 -0.00013 -0.00186
Ti2 -0.00180 0.00114 -0.00014
Mn1 0.00434 0.01960 -0.00031
Mn2 -0.00016 0.00004 -0.00370
Mn3 0.00040 0.00091 -0.00213
Fe1 0.00032 -0.00089 0.00111
Fe2 0.00049 0.00132 0.00178
Zr1 0.00111 -0.00117 0.00137
Zr2 -0.03118 -0.04445 0.01044
Sn1 -0.00524 0.00500 -0.00183
Sn2 0.00098 -0.00110 -0.00612
Sn3 0.02313 -0.03974 0.00579

F33 moved by 0.00221 0.00243 0.01464
F1 -0.00109 0.00055 0.00075
F2 -0.00096 -0.00076 -0.00182
F3 -0.00028 0.00071 0.00131
F4 -0.00025 -0.00008 -0.00063
F5 0.00506 -0.00255 0.00454
F6 -0.00079 -0.00001 -0.00188
F7 -0.00033 0.00012 0.00021
F8 -0.00177 -0.00075 0.00351
F9 -0.00049 -0.00073 0.00218
F10 -0.00034 0.00047 0.00280
F11 0.00140 -0.00013 0.00002
F12 0.01193 0.00772 0.00360
F13 0.00042 -0.00089 -0.00291
F14 -0.00007 0.00229 0.00111
F15 0.00146 -0.00033 -0.00082
F16 -0.00066 -0.00035 0.00087
F17 -0.00060 0.00016 -0.00087
F18 -0.01636 -0.00480 0.02107
F19 0.01001 0.00837 -0.00041
F20 0.00022 0.00184 0.00067
F21 0.00050 0.00009 0.00102
F22 0.00062 -0.00207 0.00165
F23 0.00063 0.00113 0.00247
F24 0.00131 0.00119 -0.00380
F25 -0.00004 -0.00111 0.00068
F26 -0.00013 -0.00158 -0.00179
F27 -0.00407 -0.00761 -0.00673
F28 0.00070 -0.00114 -0.00064
F29 0.00020 0.00018 -0.00058
F30 0.00090 0.00022 0.00109
F31 -0.00039 -0.00063 0.00036
F32 0.00025 0.00041 0.00040
F33 -0.01745 -0.00101 -0.05879
F34 -0.00830 0.00556 0.00287
F35 0.00011 -0.00226 0.01286
F36 0.00046 0.00079 0.00058
F37 -0.00050 -0.00015 -0.00052
F38 -0.00047 -0.00015 -0.00079
F39 0.00030 0.00048 -0.00018
F40 -0.00139 -0.00061 -0.00301
F41 0.00264 -0.00187 -0.00103
F42 0.00050 -0.00032 0.00299
F43 0.00006 -0.00031 0.00019
F44 0.00044 0.00644 -0.00034
Ti1 -0.00012 0.00135 -0.00348
Ti2 -0.00101 -0.00100 -0.00452
Mn1 -0.00089 -0.00531 0.00331
Mn2 -0.00006 0.00034 -0.00597
Mn3 0.00007 0.00012 -0.00417
Fe1 0.00068 -0.00129 -0.00050
Fe2 -0.00001 -0.00121 -0.00121
Zr1 -0.00075 -0.00004 -0.00558
Zr2 0.00275 0.00067 0.02666
Sn1 0.00235 0.00287 0.00099
Sn2 0.00206 0.00268 -0.00568
Sn3 0.01154 -0.00569 0.01791

F33 moved by -0.00221 -0.00243 -0.01464
F1 -0.00109 0.00042 0.00276
F2 -0.00087 -0.00159 -0.00231
F3 -0.00018 0.00083 -0.00237
F4 0.00157 0.00015 -0.00124
F5 -0.00421 0.00308 -0.00693
F6 -0.00082 0.00007 -0.00232
F7 -0.00002 -0.00006 -0.00037
F8 -0.00170 -0.00125 0.00512
F9 -0.00015 -0.00040 -0.00225
F10 -0.00048 0.00012 -0.00536
F11 -0.00078 0.00039 0.00212
F12 -0.01446 -0.00771 -0.00152
F13 0.00039 -0.00023 -0.00321
F14 0.00016 -0.00059 -0.00094
F15 0.00161 -0.00068 -0.00145
F16 0.00080 -0.00026 -0.00038
F17 -0.00050 -0.00263 -0.00167
F18 0.01565 0.00594 -0.01977
F19 -0.01198 -0.00919 0.00423
F20 -0.00020 -0.00004 -0.00101
F21 -0.00083 0.00044 -0.00112
F22 -0.00103 -0.00225 0.00240
F23 0.00049 0.00162 0.00398
F24 0.00121 0.00038 -0.00479
F25 -0.00003 0.00041 -0.00040
F26 -0.00234 -0.00127 -0.00232
F27 0.00329 0.01145 0.01321
F28 0.00064 0.00167 -0.00125
F29 0.00013 -0.00030 -0.00001
F30 0.00112 -0.00336 0.00172
F31 -0.00014 0.00041 -0.00018
F32 -0.00015 0.00017 -0.00036
F33 0.01968 -0.00558 0.06936
F34 0.00849 -0.00287 -0.00224
F35 0.00030 0.00699 -0.01745
F36 -0.00031 -0.00054 -0.00169
F37 -0.00053 -0.00040 -0.00129
F38 -0.00021 -0.00037 0.00009
F39 0.00034 0.00021 -0.00098
F40 -0.00030 0.00036 0.00345
F41 0.00015 0.00144 0.00449
F42 0.00064 0.00001 -0.00086
F43 -0.00035 0.00025 -0.00075
F44 0.00092 -0.00618 0.00204
Ti1 0.00010 -0.00023 0.00046
Ti2 -0.00100 0.00266 0.00111
Mn1 -0.00096 0.00432 -0.00318
Mn2 0.00095 0.00102 0.00401
Mn3 -0.00010 -0.00013 -0.00045
Fe1 0.00040 -0.00020 0.00267
Fe2 0.00001 0.00019 0.00388
Zr1 0.00180 0.00010 0.00704
Zr2 0.00014 0.00175 -0.02206
Sn1 0.00123 0.00085 -0.00591
Sn2 -0.00134 -0.00340 0.00456
Sn3 -0.01515 0.00402 -0.01827

F34 moved by 0.01500 0.00001 0.00001
F1 -0.00111 0.00058 0.00183
F2 0.00248 -0.00555 -0.00545
F3 -0.00014 0.00103 -0.00155
F4 -0.00113 0.00021 -0.00124
F5 -0.00074 0.00040 -0.00094
F6 -0.00090 0.00269 -0.00205
F7 -0.00036 0.00004 -0.00011
F8 -0.00340 -0.00377 0.00593
F9 -0.00036 -0.00033 0.00081
F10 -0.00040 0.00027 -0.00026
F11 0.01405 0.00024 0.01196
F12 0.00110 0.00015 0.00094
F13 0.00570 0.00606 -0.00901
F14 0.00011 0.00074 -0.00010
F15 0.00343 -0.00046 -0.00094
F16 0.00013 -0.00034 0.00051
F17 0.00016 -0.00110 0.00009
F18 0.00070 0.00077 -0.00081
F19 -0.00223 0.00116 0.00263
F20 -0.00004 0.00093 -0.00015
F21 -0.00016 0.00027 -0.00015
F22 -0.00034 -0.00187 0.00202
F23 0.00057 0.00123 0.00316
F24 0.00636 0.00833 0.00175
F25 -0.00009 -0.00019 0.00013
F26 0.00079 -0.00141 -0.00227
F27 0.00381 0.00290 -0.00013
F28 0.00070 -0.00066 -0.00095
F29 0.00020 0.00004 -0.00024
F30 0.00158 -0.00125 0.00150
F31 -0.00022 -0.00023 0.00007
F32 0.00022 0.00026 0.00001
F33 0.01074 -0.00762 -0.00437
F34 -0.04115 0.00350 0.01993
F35 0.00333 -0.00248 0.00165
F36 -0.00008 0.00013 -0.00045
F37 -0.00243 -0.00026 -0.00074
F38 -0.00037 -0.00042 -0.00010
F39 0.00092 0.00045 -0.00161
F40 0.00011 -0.00018 0.00050
F41 0.00264 -0.00023 0.00171
F42 0.00065 -0.00015 -0.00010
F43 -0.00029 -0.00006 -0.00026
F44 0.00073 -0.00043 0.00087
Ti1 -0.00074 -0.00249 0.00486
Ti2 -0.00093 -0.00184 -0.00790
Mn1 -0.00057 -0.00140 0.00014
Mn2 0.00041 0.00176 -0.00431
Mn3 -0.00046 0.00136 0.00120
Fe1 0.00055 -0.00077 0.00157
Fe2 0.00007 -0.00039 0.00108
Zr1 0.00102 -0.00004 0.00017
Zr2 -0.01480 0.00003 0.00381
Sn1 0.00179 0.00338 -0.00253
Sn2 -0.00027 -0.00043 0.00032
Sn3 0.00864 -0.00253 -0.02239

F34 moved by -0.01500 -0.00001 -0.00001
F1 -0.00107 0.00039 0.00169
F2 -0.00423 0.00308 0.00125
F3 -0.00032 0.00052 0.00047
F4 0.00241 -0.00014 -0.00064
F5 0.00146 0.00022 -0.00153
F6 -0.00071 -0.00263 -0.00216
F7 0.00000 0.00002 -0.00005
F8 -0.00009 0.00186 0.00266
F9 -0.00028 -0.00080 -0.00090
F10 -0.00043 0.00032 -0.00226
F11 -0.01339 0.00004 -0.00957
F12 -0.00325 0.00007 0.00128
F13 -0.00476 -0.00697 0.00279
F14 -0.00002 0.00095 0.00026
F15 -0.00036 -0.00055 -0.00134
F16 0.00001 -0.00027 -0.00002
F17 -0.00129 -0.00133 -0.00266
F18 -0.00087 0.00049 0.00149
F19 0.00015 -0.00209 0.00127
F20 0.00006 0.00087 -0.00019
F21 -0.00017 0.00027 0.00005
F22 -0.00007 -0.00247 0.00203
F23 0.00055 0.00153 0.00329
F24 -0.00394 -0.00699 -0.01043
F25 0.00002 -0.00050 0.00014
F26 -0.00323 -0.00144 -0.00185
F27 -0.00457 0.00055 0.00688
F28 0.00063 0.00115 -0.00094
F29 0.00013 -0.00017 -0.00034
F30 0.00043 -0.00194 0.00131
F31 -0.00030 0.00001 0.00011
F32 -0.00013 0.00032 0.00003
F33 -0.00949 0.00234 0.01423
F34 0.04069 -0.00071 -0.01664
F35 -0.00301 0.00708 -0.00570
F36 0.00023 0.00012 -0.00066
F37 0.00140 -0.00030 -0.00108
F38 -0.00031 -0.00009 -0.00059
F39 -0.00027 0.00024 0.00042
F40 -0.00179 -0.00007 0.00001
F41 0.00008 -0.00013 0.00174
F42 0.00050 -0.00015 0.00221
F43 -0.00001 0.00000 -0.00029
F44 0.00064 0.00066 0.00089
Ti1 0.00074 0.00361 -0.00783
Ti2 -0.00109 0.00347 0.00454
Mn1 -0.00128 0.00048 -0.00004
Mn2 0.00045 -0.00043 0.00237
Mn3 0.00044 -0.00136 -0.00580
Fe1 0.00053 -0.00070 0.00061
Fe2 -0.00006 -0.00060 0.00157
Zr1 0.00003 0.00009 0.00134
Zr2 0.01739 0.00205 0.00087
Sn1 0.00177 0.00028 -0.00241
Sn2 0.00099 -0.00032 -0.00143
Sn3 -0.01093 0.00011 0.01953

F34 moved by 0.00641 0.01356 0.00001
F1 -0.00111 0.00122 0.00193
F2 -0.00346 -0.00003 -0.00035
F3 -0.00008 0.00107 -0.00188
F4 -0.00042 0.00032 -0.00161
F5 -0.00007 -0.00043 -0.00109
F6 -0.00079 0.00379 -0.00198
F7 -0.00003 0.00006 -0.00015
F8 -0.00444 0.00751 -0.00236
F9 -0.00031 -0.00032 0.00158
F10 -0.00042 0.00021 -0.00185
F11 0.00736 -0.00230 0.00621
F12 -0.00015 -0.00041 0.00058
F13 0.00885 0.00722 -0.01125
F14 0.00006 0.00071 0.00005
F15 0.00343 -0.00049 -0.00063
F16 0.00002 -0.00042 0.00054
F17 0.00005 -0.00361 -0.00026
F18 0.00001 0.00044 0.00055
F19 -0.00123 0.00675 0.00542
F20 0.00003 0.00061 0.00000
F21 -0.00007 0.00022 0.00008
F22 0.00142 -0.00135 0.00188
F23 0.00052 0.00254 0.00342
F24 0.01071 0.01067 0.00467
F25 -0.00006 -0.00017 0.00006
F26 0.00036 -0.00143 -0.00249
F27 0.00491 0.00087 -0.00004
F28 0.00053 0.00223 -0.00090
F29 0.00019 0.00040 0.00039
F30 0.00117 -0.00016 0.00138
F31 -0.00023 0.00012 0.00014
F32 -0.00012 0.00033 -0.00006
F33 -0.00311 -0.00529 0.00603
F34 -0.01556 -0.03164 -0.00966
F35 -0.00318 0.00411 -0.00450
F36 0.00001 -0.00002 -0.00033
F37 -0.00187 0.00022 0.00003
F38 -0.00022 0.00038 -0.00126
F39 0.00062 -0.00186 -0.00116
F40 -0.00036 -0.00031 0.00055
F41 0.00166 0.00061 0.00175
F42 0.00057 -0.00027 0.00174
F43 -0.00024 -0.00005 -0.00013
F44 -0.00075 0.00065 0.00083
Ti1 -0.00170 -0.00121 0.00699
Ti2 -0.00302 -0.00080 -0.01146
Mn1 -0.00031 -0.00699 -0.00015
Mn2 0.00100 0.00137 0.00125
Mn3 0.00061 0.00055 -0.00442
Fe1 0.00058 -0.00093 0.00222
Fe2 0.00002 -0.00069 0.00114
Zr1 0.00082 0.00061 -0.00051
Zr2 -0.00532 0.00418 0.00241
Sn1 0.00126 -0.00556 -0.00176
Sn2 0.00013 -0.00026 -0.00114
Sn3 0.00172 0.00702 0.00951

F34 moved by -0.00641 -0.01356 -0.00001
F1 -0.00107 -0.00024 0.00159
F2 0.00166 -0.00230 -0.00379
F3 -0.00038 0.00048 0.00079
F4 0.00169 -0.00024 -0.00028
F5 0.00079 0.00106 -0.00139
F6 -0.00081 -0.00374 -0.00223
F7 -0.00032 0.00000 -0.00002
F8 0.00104 -0.00953 0.01111
F9 -0.00033 -0.00080 -0.00170
F10 -0.00040 0.00038 -0.00066
F11 -0.00690 0.00252 -0.00408
F12 -0.00199 0.00063 0.00164
F13 -0.00767 -0.00802 0.00493
F14 0.00003 0.00096 0.00011
F15 -0.00039 -0.00052 -0.00165
F16 0.00013 -0.00019 -0.00005
F17 -0.00116 0.00120 -0.00229
F18 -0.00017 0.00083 0.00010
F19 -0.00085 -0.00758 -0.00141
F20 -0.00001 0.00118 -0.00034
F21 -0.00027 0.00032 -0.00018
F22 -0.00183 -0.00298 0.00217
F23 0.00060 0.00021 0.00303
F24 -0.00863 -0.00954 -0.01350
F25 0.00000 -0.00052 0.00021
F26 -0.00279 -0.00143 -0.00163
F27 -0.00569 0.00261 0.00678
F28 0.00081 -0.00174 -0.00099
F29 0.00014 -0.00053 -0.00096
F30 0.00084 -0.00300 0.00143
F31 -0.00030 -0.00034 0.00004
F32 0.00021 0.00025 0.00011
F33 0.00454 -0.00017 0.00356
F34 0.01552 0.03495 0.01335
F35 0.00352 0.00037 0.00050
F36 0.00014 0.00026 -0.00079
F37 0.00087 -0.00078 -0.00186
F38 -0.00046 -0.00090 0.00058
F39 0.00002 0.00253 -0.00001
F40 -0.00133 0.00007 -0.00006
F41 0.00107 -0.00101 0.00171
F42 0.00057 -0.00003 0.00038
F43 -0.00005 -0.00001 -0.00043
F44 0.00211 -0.00043 0.00092
Ti1 0.00169 0.00236 -0.00992
Ti2 0.00099 0.00239 0.00817
Mn1 -0.00151 0.00599 0.00024
Mn2 -0.00014 -0.00006 -0.00321
Mn3 -0.00064 -0.00055 -0.00019
Fe1 0.00050 -0.00054 -0.00005
Fe2 -0.00001 -0.00031 0.00151
Zr1 0.00023 -0.00056 0.00203
Zr2 0.00791 -0.00216 0.00232
Sn1 0.00228 0.00930 -0.00320
Sn2 0.00059 -0.00050 0.00005
Sn3 -0.00439 -0.00961 -0.01245

F34 moved by 0.00221 0.00243 0.01464
F1 -0.00090 0.00059 -0.00055
F2 -0.00417 0.00187 -0.00226
F3 -0.00050 0.00052 0.00293
F4 -0.00018 -0.00147 0.00046
F5 0.00046 0.00050 0.00131
F6 -0.00082 0.00085 -0.00179
F7 -0.00016 0.00002 0.00076
F8 -0.00055 -0.01472 0.00611
F9 -0.00046 -0.00059 0.00414
F10 -0.00045 0.00007 0.00191
F11 0.02095 -0.00030 0.00852
F12 -0.00077 -0.00029 -0.00471
F13 -0.00120 -0.00214 -0.00528
F14 0.00007 0.00121 0.00118
F15 0.00302 -0.00018 -0.00076
F16 -0.00028 -0.00037 0.00190
F17 0.00242 -0.00055 0.00186
F18 -0.00066 0.00069 0.00289
F19 -0.00075 0.01044 0.00353
F20 0.00014 0.00111 0.00099
F21 0.00015 0.00030 0.00123
F22 -0.00010 -0.00202 0.00129
F23 0.00037 0.00150 0.00019
F24 0.00697 0.00703 -0.00333
F25 0.00001 -0.00053 0.00129
F26 -0.00167 -0.00175 -0.00184
F27 -0.00623 -0.00055 0.00493
F28 0.00066 0.00066 -0.00059
F29 0.00005 0.00014 0.00070
F30 0.00073 -0.00209 0.00069
F31 -0.00022 -0.00044 0.00114
F32 0.00005 0.00023 0.00089
F33 -0.01333 0.00137 0.00822
F34 0.01381 -0.02580 -0.39822
F35 0.00334 -0.00183 -0.00204
F36 0.00063 0.00104 0.00164
F37 -0.00042 0.00179 0.00118
F38 -0.00048 -0.00059 0.00220
F39 -0.00174 -0.00110 0.00128
F40 -0.00053 -0.00037 0.00284
F41 0.00084 0.00254 0.00100
F42 0.00046 -0.00015 0.00439
F43 -0.00034 -0.00015 0.00091
F44 0.00118 0.00039 0.00055
Ti1 0.00506 0.00575 -0.00446
Ti2 -0.00745 -0.00623 -0.00920
Mn1 -0.00046 -0.00557 0.00450
Mn2 -0.00246 0.00424 -0.00534
Mn3 0.00323 -0.00304 -0.00673
Fe1 0.00050 -0.00071 -0.00397
Fe2 0.00013 -0.00032 -0.00329
Zr1 0.00013 -0.00042 -0.00869
Zr2 0.00089 0.00316 0.00732
Sn1 0.00320 0.00437 0.00276
Sn2 0.00033 -0.00052 -0.00804
Sn3 -0.02248 0.02238 0.38145

F34 moved by -0.00221 -0.00243 -0.01464
F1 -0.00127 0.00037 0.00404
F2 0.00235 -0.00421 -0.00181
F3 0.00004 0.00102 -0.00397
F4 0.00149 0.00158 -0.00237
F5 0.00024 0.00013 -0.00394
F6 -0.00078 -0.00081 -0.00240
F7 -0.00019 0.00003 -0.00092
F8 -0.00288 0.01248 0.00248
F9 -0.00019 -0.00054 -0.00421
F10 -0.00038 0.00053 -0.00440
F11 -0.01983 0.00055 -0.00625
F12 -0.00137 0.00050 0.00687
F13 0.00195 0.00095 -0.00073
F14 0.00002 0.00048 -0.00102
F15 0.00004 -0.00083 -0.00151
F16 0.00043 -0.00024 -0.00141
F17 -0.00364 -0.00191 -0.00452
F18 0.00049 0.00058 -0.00222
F19 -0.00131 -0.01107 0.00042
F20 -0.00012 0.00069 -0.00133
F21 -0.00049 0.00024 -0.00133
F22 -0.00030 -0.00231 0.00276
F23 0.00074 0.00125 0.00623
F24 -0.00449 -0.00551 -0.00514
F25 -0.00007 -0.00017 -0.00102
F26 -0.00078 -0.00111 -0.00226
F27 0.00531 0.00392 0.00179
F28 0.00068 -0.00018 -0.00129
F29 0.00028 -0.00026 -0.00128
F30 0.00127 -0.00109 0.00211
F31 -0.00031 0.00021 -0.00095
F32 0.00004 0.00034 -0.00084
F33 0.01435 -0.00664 0.00139
F34 -0.01101 0.02744 0.36849
F35 -0.00295 0.00631 -0.00188
F36 -0.00049 -0.00079 -0.00275
F37 -0.00062 -0.00242 -0.00306
F38 -0.00020 0.00007 -0.00287
F39 0.00244 0.00182 -0.00249
F40 -0.00115 0.00013 -0.00233
F41 0.00187 -0.00290 0.00244
F42 0.00068 -0.00016 -0.00225
F43 0.00005 0.00010 -0.00146
F44 0.00019 -0.00016 0.00121
Ti1 -0.00513 -0.00470 0.00133
Ti2 0.00554 0.00800 0.00577
Mn1 -0.00135 0.00457 -0.00432
Mn2 0.00337 -0.00298 0.00335
Mn3 -0.00331 0.00308 0.00209
Fe1 0.00058 -0.00077 0.00612
Fe2 -0.00012 -0.00068 0.00592
Zr1 0.00093 0.00048 0.01017
Zr2 0.00166 -0.00109 -0.00251
Sn1 0.00037 -0.00068 -0.00764
Sn2 0.00038 -0.00023 0.00690
Sn3 0.01694 -0.02342 -0.35120

F35 moved by 0.01500 0.00001 0.00001
F1 0.00400 0.00740 0.00813
F2 -0.00096 -0.00131 -0.00225
F3 0.00088 0.00075 -0.00020
F4 0.01001 -0.00025 -0.01052
F5 0.00037 0.00025 -0.00094
F6 -0.00008 0.00014 -0.00211
F7 -0.00024 0.00002 0.00003
F8 -0.00170 -0.00230 0.00421
F9 -0.00032 -0.00055 0.00010
F10 -0.00618 0.00031 0.00142
F11 0.00145 0.00009 0.00125
F12 0.00076 0.00312 -0.00260
F13 0.00151 -0.00050 -0.00379
F14 0.00008 0.00083 0.00011
F15 0.00138 -0.00034 -0.00115
F16 0.00014 -0.00032 0.00031
F17 -0.00225 -0.00023 -0.00107
F18 -0.00023 0.00054 0.00008
F19 -0.00105 -0.00085 0.00212
F20 0.00000 0.00094 0.00006
F21 -0.00023 0.00029 -0.00001
F22 0.00155 -0.00212 0.00196
F23 0.00458 -0.00356 -0.00026
F24 0.00126 0.00069 -0.00453
F25 -0.00002 -0.00040 0.00019
F26 0.01242 -0.00116 0.00801
F27 -0.00088 0.00176 0.00344
F28 -0.00131 -0.00065 -0.00052
F29 0.00020 0.00014 0.00221
F30 0.00093 -0.00015 0.00153
F31 -0.00030 -0.00015 0.00023
F32 -0.00002 0.00029 0.00013
F33 -0.00163 -0.00271 0.00506
F34 0.00322 -0.00390 0.00397
F35 -0.04294 0.00115 -0.03016
F36 0.00001 0.00010 -0.00054
F37 -0.00035 -0.00043 -0.00092
F38 -0.00036 -0.00033 -0.00033
F39 0.00121 0.00043 -0.00060
F40 -0.00074 0.00010 0.00017
F41 0.00147 0.00015 0.00120
F42 0.00058 -0.00019 0.00121
F43 -0.00012 -0.00007 -0.00021
F44 -0.00097 0.00006 0.00063
Ti1 -0.01555 0.00053 -0.00140
Ti2 -0.00093 0.00035 -0.00144
Mn1 -0.00004 -0.00076 -0.00349
Mn2 0.02795 0.00059 0.01987
Mn3 0.00009 0.00043 -0.00215
Fe1 0.00039 -0.00068 0.00086
Fe2 0.00021 -0.00038 -0.00028
Zr1 0.00052 0.00006 0.00030
Zr2 0.00156 -0.00037 0.00568
Sn1 0.00154 0.00332 0.00123
Sn2 0.00030 -0.00043 -0.00074
Sn3 -0.00118 0.00029 -0.00348

F35 moved by -0.01500 -0.00001 -0.00001
F1 -0.00608 -0.00622 -0.00452
F2 -0.00086 -0.00104 -0.00193
F3 -0.00134 0.00081 -0.00091
F4 -0.00840 0.00031 0.00832
F5 0.00035 0.00037 -0.00152
F6 -0.00153 -0.00001 -0.00209
F7 -0.00013 0.00004 -0.00019
F8 -0.00177 0.00029 0.00442
F9 -0.00032 -0.00057 -0.00017
F10 0.00536 0.00027 -0.00388
F11 -0.00089 0.00018 0.00088
F12 -0.00294 -0.00299 0.00484
F13 -0.00070 -0.00062 -0.00233
F14 0.00001 0.00085 0.00005
F15 0.00166 -0.00067 -0.00113
F16 0.00000 -0.00029 0.00019
F17 0.00115 -0.00200 -0.00144
F18 0.00005 0.00073 0.00061
F19 -0.00103 -0.00004 0.00180
F20 0.00002 0.00086 -0.00039
F21 -0.00010 0.00025 -0.00008
F22 -0.00194 -0.00221 0.00209
F23 -0.00356 0.00647 0.00675
F24 0.00125 0.00088 -0.00411
F25 -0.00005 -0.00029 0.00008
F26 -0.01537 -0.00172 -0.01252
F27 0.00011 0.00169 0.00326
F28 0.00266 0.00093 -0.00131
F29 0.00013 -0.00026 -0.00270
F30 0.00108 -0.00300 0.00127
F31 -0.00023 -0.00009 -0.00003
F32 0.00014 0.00029 -0.00007
F33 0.00293 -0.00269 0.00456
F34 -0.00313 0.00651 -0.00324
F35 0.04289 0.00314 0.02372
F36 0.00014 0.00015 -0.00056
F37 -0.00066 -0.00012 -0.00090
F38 -0.00032 -0.00019 -0.00033
F39 -0.00057 0.00021 -0.00058
F40 -0.00095 -0.00034 0.00035
F41 0.00125 -0.00053 0.00226
F42 0.00056 -0.00013 0.00093
F43 -0.00018 0.00001 -0.00034
F44 0.00231 0.00017 0.00113
Ti1 0.01554 0.00057 -0.00158
Ti2 -0.00107 0.00117 -0.00190
Mn1 -0.00177 -0.00018 0.00362
Mn2 -0.02656 0.00079 -0.01905
Mn3 -0.00013 -0.00034 -0.00242
Fe1 0.00069 -0.00079 0.00130
Fe2 -0.00019 -0.00061 0.00280
Zr1 0.00053 -0.00002 0.00114
Zr2 0.00104 0.00244 -0.00096
Sn1 0.00202 0.00040 -0.00616
Sn2 0.00042 -0.00031 -0.00043
Sn3 -0.00158 -0.00253 0.00338

F35 moved by 0.00641 0.01356 0.00001
F1 0.00712 0.00836 0.01016
F2 -0.00098 -0.00050 -0.00238
F3 0.00025 0.00075 -0.00013
F4 0.00516 -0.00189 -0.00480
F5 0.00034 0.00024 -0.00116
F6 -0.00048 0.00110 -0.00215
F7 -0.00013 0.00000 0.00012
F8 -0.00187 0.00006 0.00431
F9 -0.00038 -0.00020 0.00085
F10 -0.00281 -0.00479 0.00137
F11 0.00053 0.00006 0.00075
F12 0.00218 0.00349 -0.00404
F13 0.00084 -0.00083 -0.00349
F14 0.00007 0.00077 0.00011
F15 0.00286 0.00023 -0.00112
F16 0.00003 -0.00034 0.00033
F17 -0.00083 0.00969 0.00667
F18 -0.00012 0.00039 -0.00017
F19 -0.00109 -0.00211 0.00194
F20 0.00004 0.00056 0.00006
F21 -0.00003 0.00030 0.00000
F22 0.00090 -0.00203 0.00221
F23 -0.00225 0.00263 0.00446
F24 0.00119 0.00140 -0.00516
F25 -0.00003 -0.00015 0.00025
F26 0.00460 -0.00317 0.00269
F27 -0.00052 0.00205 0.00309
F28 -0.00112 0.00372 -0.01174
F29 0.00021 0.00020 0.00299
F30 0.00102 0.00053 0.00156
F31 -0.00030 -0.00008 0.00013
F32 0.00000 0.00028 0.00025
F33 0.00001 -0.00270 0.00062
F34 -0.00293 0.00307 -0.00190
F35 -0.01925 -0.03860 -0.01960
F36 0.00000 0.00025 -0.00006
F37 -0.00178 0.00026 -0.00077
F38 -0.00036 -0.00027 0.00007
F39 0.00067 0.00031 -0.00050
F40 -0.00071 0.00025 -0.00005
F41 0.00141 -0.00134 0.00171
F42 0.00062 0.00019 0.00077
F43 -0.00032 0.00005 -0.00026
F44 -0.00069 0.00004 0.00103
Ti1 -0.00674 0.00150 -0.00151
Ti2 -0.00086 -0.00697 -0.00125
Mn1 -0.00002 -0.00029 -0.00451
Mn2 0.01209 0.02698 0.01537
Mn3 0.00009 -0.00363 -0.00181
Fe1 0.00045 -0.00075 0.00048
Fe2 0.00021 -0.00024 -0.00037
Zr1 0.00059 -0.00008 -0.00042
Zr2 0.00058 0.00006 0.00708
Sn1 0.00268 0.00206 -0.00380
Sn2 0.00031 -0.00064 -0.00026
Sn3 -0.00043 -0.00021 0.00201

F35 moved by -0.00641 -0.01356 -0.00001
F1 -0.00896 -0.00711 -0.00641
F2 -0.00084 -0.00184 -0.00178
F3 -0.00071 0.00079 -0.00092
F4 -0.00391 0.00191 0.00291
F5 0.00039 0.00038 -0.00131
F6 -0.00112 -0.00107 -0.00206
F7 -0.00024 0.00006 -0.00027
F8 -0.00159 -0.00207 0.00431
F9 -0.00026 -0.00093 -0.00094
F10 0.00199 0.00539 -0.00385
F11 0.00002 0.00021 0.00138
F12 -0.00445 -0.00340 0.00634
F13 -0.00002 -0.00029 -0.00266
F14 0.00002 0.00092 0.00006
F15 0.00019 -0.00124 -0.00116
F16 0.00012 -0.00027 0.00017
F17 -0.00023 -0.01242 -0.00948
F18 -0.00005 0.00088 0.00086
F19 -0.00099 0.00120 0.00197
F20 -0.00002 0.00125 -0.00039
F21 -0.00031 0.00024 -0.00010
F22 -0.00127 -0.00230 0.00184
F23 0.00335 0.00010 0.00196
F24 0.00133 0.00017 -0.00345
F25 -0.00004 -0.00055 0.00003
F26 -0.00704 0.00038 -0.00686
F27 -0.00025 0.00141 0.00361
F28 0.00237 -0.00305 0.00960
F29 0.00012 -0.00032 -0.00345
F30 0.00099 -0.00368 0.00124
F31 -0.00022 -0.00016 0.00007
F32 0.00011 0.00029 -0.00019
F33 0.00130 -0.00269 0.00906
F34 0.00300 -0.00031 0.00257
F35 0.01916 0.04268 0.01293
F36 0.00015 0.00001 -0.00104
F37 0.00077 -0.00081 -0.00105
F38 -0.00032 -0.00024 -0.00072
F39 -0.00003 0.00040 -0.00067
F40 -0.00098 -0.00049 0.00057
F41 0.00131 0.00097 0.00175
F42 0.00052 -0.00050 0.00136
F43 0.00002 -0.00011 -0.00029
F44 0.00200 0.00018 0.00073
Ti1 0.00673 -0.00038 -0.00147
Ti2 -0.00116 0.00868 -0.00212
Mn1 -0.00174 -0.00062 0.00466
Mn2 -0.01097 -0.02542 -0.01453
Mn3 -0.00012 0.00361 -0.00278
Fe1 0.00063 -0.00072 0.00164
Fe2 -0.00018 -0.00074 0.00289
Zr1 0.00046 0.00012 0.00189
Zr2 0.00200 0.00198 -0.00237
Sn1 0.00089 0.00166 -0.00111
Sn2 0.00041 -0.00011 -0.00089
Sn3 -0.00232 -0.00203 -0.00208

F35 moved by 0.00221 0.00243 0.01464
F1 0.00625 0.00814 0.00734
F2 -0.00065 -0.00080 -0.00591
F3 -0.00001 0.00079 0.00024
F4 -0.00491 -0.00019 -0.00022
F5 0.00096 0.00029 0.00257
F6 -0.00078 0.00064 -0.00289
F7 -0.00192 0.00002 0.00122
F8 -0.00165 -0.00078 0.00474
F9 -0.00045 -0.00042 0.00070
F10 -0.00106 -0.00081 0.01906
F11 0.00028 0.00000 0.00150
F12 -0.00262 -0.00174 0.00113
F13 0.00098 -0.00053 -0.00791
F14 0.00012 0.00145 0.00093
F15 -0.00084 -0.00045 -0.00184
F16 -0.00045 -0.00035 0.00149
F17 -0.00072 0.01267 0.00118
F18 -0.00047 0.00064 0.00344
F19 -0.00047 -0.00088 0.00266
F20 -0.00011 0.00270 0.00169
F21 0.00020 0.00026 0.00083
F22 0.00103 -0.00188 0.00237
F23 -0.00375 0.00532 0.00306
F24 0.00090 0.00103 -0.00878
F25 0.00004 -0.00057 0.00094
F26 0.00727 -0.00165 0.00081
F27 -0.00052 0.00054 0.00406
F28 0.00092 -0.01369 -0.00052
F29 0.00031 0.00047 0.00744
F30 0.00092 -0.00012 0.00170
F31 -0.00040 -0.00232 0.00161
F32 0.00199 0.00010 0.00182
F33 -0.00009 -0.01052 0.02080
F34 0.00325 -0.00304 0.00024
F35 -0.03161 -0.01018 -0.37931
F36 0.00018 0.00148 0.00083
F37 0.00186 -0.00034 -0.00135
F38 -0.00043 -0.00004 0.00314
F39 0.00044 0.00122 -0.00122
F40 -0.00108 -0.00034 0.00301
F41 0.00066 -0.00028 0.00271
F42 0.00060 -0.00066 0.00185
F43 -0.00020 -0.00033 0.00056
F44 -0.00022 0.00083 0.00210
Ti1 -0.00174 0.00031 0.00686
Ti2 -0.00045 -0.00531 0.00524
Mn1 -0.00284 -0.00325 -0.00864
Mn2 0.02393 0.01360 0.33945
Mn3 -0.00029 0.00400 0.00353
Fe1 0.00009 -0.00092 -0.00307
Fe2 0.00191 0.00093 -0.01333
Zr1 0.00021 -0.00192 -0.00497
Zr2 0.00507 0.00420 -0.00370
Sn1 0.00582 -0.00222 -0.00845
Sn2 0.00035 0.00077 -0.00653
Sn3 -0.00583 0.00413 -0.00618

F35 moved by -0.00221 -0.00243 -0.01464
F1 -0.00834 -0.00708 -0.00402
F2 -0.00118 -0.00156 0.00188
F3 -0.00046 0.00076 -0.00129
F4 0.00682 0.00027 -0.00144
F5 -0.00026 0.00033 -0.00517
F6 -0.00082 -0.00055 -0.00128
F7 0.00166 0.00004 -0.00143
F8 -0.00183 -0.00122 0.00385
F9 -0.00020 -0.00071 -0.00074
F10 0.00018 0.00139 -0.02384
F11 0.00027 0.00027 0.00060
F12 0.00057 0.00204 0.00092
F13 -0.00019 -0.00060 0.00197
F14 -0.00003 0.00019 -0.00080
F15 0.00391 -0.00056 -0.00040
F16 0.00062 -0.00026 -0.00104
F17 -0.00036 -0.01565 -0.00360
F18 0.00031 0.00062 -0.00290
F19 -0.00164 -0.00006 0.00123
F20 0.00014 -0.00100 -0.00211
F21 -0.00055 0.00028 -0.00095
F22 -0.00140 -0.00245 0.00166
F23 0.00492 -0.00263 0.00327
F24 0.00164 0.00055 0.00030
F25 -0.00010 -0.00010 -0.00069
F26 -0.01041 -0.00119 -0.00477
F27 -0.00026 0.00297 0.00260
F28 0.00042 0.01494 -0.00107
F29 0.00002 -0.00060 -0.00815
F30 0.00110 -0.00302 0.00109
F31 -0.00012 0.00221 -0.00147
F32 -0.00199 0.00049 -0.00185
F33 0.00135 0.00497 -0.01072
F34 -0.00331 0.00587 0.00032
F35 0.03358 0.01465 0.40982
F36 -0.00003 -0.00131 -0.00197
F37 -0.00290 -0.00021 -0.00044
F38 -0.00025 -0.00048 -0.00393
F39 0.00020 -0.00061 0.00008
F40 -0.00059 0.00011 -0.00262
F41 0.00208 -0.00012 0.00071
F42 0.00054 0.00035 0.00031
F43 -0.00009 0.00029 -0.00114
F44 0.00155 -0.00061 -0.00035
Ti1 0.00178 0.00082 -0.01022
Ti2 -0.00157 0.00703 -0.00889
Mn1 0.00111 0.00240 0.00907
Mn2 -0.02466 -0.01233 -0.37518
Mn3 0.00027 -0.00410 -0.00837
Fe1 0.00101 -0.00055 0.00535
Fe2 -0.00202 -0.00203 0.01670
Zr1 0.00085 0.00209 0.00660
Zr2 -0.00264 -0.00226 0.00880
Sn1 -0.00230 0.00601 0.00374
Sn2 0.00037 -0.00158 0.00557
Sn3 0.00327 -0.00649 0.00639

F36 moved by 0.01500 0.00001 0.00001
F1 -0.00108 0.00050 0.00216
F2 -0.00078 -0.00129 -0.00118
F3 0.00026 0.00203 -0.00140
F4 0.00091 0.00117 0.00006
F5 0.00145 -0.00016 0.00845
F6 -0.00108 0.00207 -0.00278
F7 -0.00094 0.00359 -0.00243
F8 -0.00183 -0.00040 0.00465
F9 0.00900 0.02010 -0.01486
F10 0.00021 -0.00343 -0.00306
F11 -0.00058 0.00009 0.00121
F12 -0.00094 0.00006 0.00145
F13 0.00043 -0.00030 -0.00224
F14 0.00382 0.00299 -0.00234
F15 0.00286 -0.00072 -0.00168
F16 -0.00235 -0.00537 -0.01352
F17 0.00000 -0.00209 -0.00576
F18 0.00085 0.00039 -0.00001
F19 -0.00117 -0.00110 0.00236
F20 0.00839 -0.01267 0.01803
F21 0.00655 0.00099 0.00072
F22 -0.00040 -0.00211 0.00209
F23 0.00052 0.00140 0.00357
F24 0.00097 0.00106 -0.00519
F25 0.00100 0.01155 -0.00046
F26 -0.00024 -0.00128 -0.00212
F27 0.00037 0.00185 0.00368
F28 0.00081 -0.00033 -0.00087
F29 -0.00011 -0.00063 0.00055
F30 0.00112 -0.00183 0.00146
F31 0.00010 -0.00095 -0.00021
F32 0.00111 -0.00004 -0.00033
F33 0.00120 -0.00280 0.00516
F34 -0.00014 0.00138 0.00093
F35 0.00012 0.00218 -0.00188
F36 -0.09172 -0.06875 -0.06657
F37 -0.00447 -0.00283 0.00270
F38 -0.00020 0.00017 -0.00059
F39 0.00145 0.00193 0.00075
F40 -0.00038 -0.00054 -0.00047
F41 0.00145 -0.00026 0.00176
F42 0.00483 -0.00272 0.00142
F43 -0.00460 -0.01030 -0.00694
F44 0.00086 0.00007 0.00101
Ti1 -0.00263 -0.00440 -0.00383
Ti2 0.00575 0.00163 0.00602
Mn1 -0.00100 0.00006 -0.00122
Mn2 0.00215 0.00107 -0.00056
Mn3 -0.00330 0.00259 -0.00713
Fe1 -0.00207 -0.00957 0.00418
Fe2 0.00460 0.00602 0.00342
Zr1 0.07094 0.06143 0.06852
Zr2 0.00027 0.00138 0.00251
Sn1 0.00166 0.00136 -0.00304
Sn2 -0.01317 0.00706 0.00824
Sn3 -0.00084 -0.00128 -0.00441

F36 moved by -0.01500 -0.00001 -0.00001
F1 -0.00110 0.00047 0.00136
F2 -0.00105 -0.00106 -0.00295
F3 -0.00072 -0.00047 0.00034
F4 0.00036 -0.00109 -0.00194
F5 -0.00075 0.00080 -0.01089
F6 -0.00052 -0.00200 -0.00142
F7 0.00054 -0.00353 0.00226
F8 -0.00163 -0.00161 0.00397
F9 -0.00967 -0.02166 0.01491
F10 -0.00104 0.00407 0.00056
F11 0.00114 0.00018 0.00092
F12 -0.00120 0.00016 0.00075
F13 0.00039 -0.00081 -0.00389
F14 -0.00362 -0.00125 0.00242
F15 0.00024 -0.00028 -0.00059
F16 0.00233 0.00476 0.01394
F17 -0.00110 -0.00033 0.00327
F18 -0.00103 0.00087 0.00068
F19 -0.00091 0.00022 0.00156
F20 -0.00841 0.01461 -0.01875
F21 -0.00680 -0.00047 -0.00084
F22 -0.00002 -0.00222 0.00195
F23 0.00059 0.00135 0.00286
F24 0.00155 0.00051 -0.00342
F25 -0.00110 -0.01219 0.00075
F26 -0.00219 -0.00158 -0.00200
F27 -0.00115 0.00161 0.00302
F28 0.00053 0.00082 -0.00102
F29 0.00044 0.00051 -0.00113
F30 0.00090 -0.00136 0.00135
F31 -0.00063 0.00071 0.00039
F32 -0.00100 0.00062 0.00038
F33 0.00011 -0.00261 0.00450
F34 0.00017 0.00137 -0.00026
F35 0.00026 0.00230 -0.00213
F36 0.09211 0.07156 0.06807
F37 0.00338 0.00228 -0.00453
F38 -0.00049 -0.00068 -0.00009
F39 -0.00080 -0.00121 -0.00189
F40 -0.00131 0.00030 0.00098
F41 0.00127 -0.00011 0.00169
F42 -0.00355 0.00232 0.00074
F43 0.00416 0.01018 0.00638
F44 0.00052 0.00016 0.00074
Ti1 0.00260 0.00545 0.00079
Ti2 -0.00779 -0.00008 -0.00931
Mn1 -0.00084 -0.00103 0.00133
Mn2 -0.00128 0.00030 -0.00135
Mn3 0.00326 -0.00255 0.00243
Fe1 0.00315 0.00799 -0.00199
Fe2 -0.00462 -0.00694 -0.00085
Zr1 -0.06982 -0.06379 -0.06956
Zr2 0.00234 0.00070 0.00222
Sn1 0.00191 0.00236 -0.00189
Sn2 0.01382 -0.00766 -0.00918
Sn3 -0.00192 -0.00098 0.00431

F36 moved by 0.00641 0.01356 0.00001
F1 -0.00109 0.00054 0.00207
F2 -0.00085 -0.00129 -0.00147
F3 0.00065 0.00250 -0.00185
F4 0.00276 0.00218 0.00141
F5 0.00189 -0.00026 0.01613
F6 -0.00094 0.00300 -0.00304
F7 0.00340 0.00868 -0.00609
F8 -0.00184 0.00029 0.00488
F9 0.02107 0.02551 -0.02334
F10 -0.00577 0.00728 -0.00085
F11 -0.00086 0.00009 0.00182
F12 -0.00101 0.00002 0.00239
F13 0.00048 -0.00030 -0.00163
F14 0.00307 -0.00013 -0.00243
F15 0.00317 -0.00119 -0.00222
F16 -0.00628 -0.00719 -0.00176
F17 -0.00226 -0.00639 0.00054
F18 0.00034 0.00006 0.00097
F19 -0.00111 -0.00191 0.00237
F20 -0.00413 -0.01255 -0.00352
F21 0.01197 -0.00017 -0.00005
F22 -0.00013 -0.00207 0.00207
F23 0.00050 0.00154 0.00376
F24 0.00115 0.00092 -0.00545
F25 0.00127 0.01484 -0.00015
F26 -0.00086 -0.00103 -0.00182
F27 0.00066 0.00200 0.00403
F28 0.00057 0.00205 -0.00080
F29 -0.00011 -0.00008 -0.00120
F30 0.00109 -0.00122 0.00158
F31 -0.00086 0.00380 -0.00032
F32 -0.00074 0.00127 -0.00071
F33 0.00124 -0.00313 0.00559
F34 -0.00005 0.00124 0.00145
F35 0.00013 0.00235 -0.00067
F36 -0.09965 -0.17271 -0.10955
F37 -0.00367 -0.00096 -0.00262
F38 -0.00007 0.00020 -0.00108
F39 0.00163 0.00058 0.00074
F40 -0.00125 -0.00014 0.00117
F41 0.00143 -0.00075 0.00200
F42 0.00225 -0.00207 -0.00139
F43 -0.01533 0.01059 0.00509
F44 0.00061 0.00012 0.00096
Ti1 -0.00463 -0.00516 -0.00515
Ti2 0.00332 0.00901 0.00946
Mn1 -0.00100 -0.00009 -0.00027
Mn2 0.00347 -0.00295 -0.00750
Mn3 -0.00208 0.00236 -0.00401
Fe1 -0.00531 -0.01171 0.00545
Fe2 0.00793 -0.00741 0.01115
Zr1 0.08698 0.12999 0.11127
Zr2 0.00087 0.00146 -0.00051
Sn1 0.00171 0.00107 -0.00327
Sn2 -0.00231 0.00789 0.00400
Sn3 -0.00139 -0.00055 -0.00766

F36 moved by -0.00641 -0.01356 -0.00001
F1 -0.00108 0.00044 0.00144
F2 -0.00098 -0.00105 -0.00269
F3 -0.00110 -0.00095 0.00082
F4 -0.00146 -0.00208 -0.00324
F5 -0.00119 0.00090 -0.01899
F6 -0.00065 -0.00291 -0.00115
F7 -0.00367 -0.00836 0.00572
F8 -0.00163 -0.00232 0.00373
F9 -0.02260 -0.02763 0.02388
F10 0.00481 -0.00662 -0.00161
F11 0.00145 0.00018 0.00031
F12 -0.00113 0.00020 -0.00021
F13 0.00033 -0.00082 -0.00450
F14 -0.00293 0.00178 0.00257
F15 -0.00008 0.00020 -0.00005
F16 0.00636 0.00667 0.00250
F17 0.00121 0.00392 -0.00321
F18 -0.00052 0.00121 -0.00030
F19 -0.00097 0.00107 0.00154
F20 0.00431 0.01424 0.00345
F21 -0.01239 0.00072 -0.00002
F22 -0.00028 -0.00226 0.00198
F23 0.00062 0.00121 0.00267
F24 0.00138 0.00065 -0.00317
F25 -0.00133 -0.01553 0.00044
F26 -0.00156 -0.00183 -0.00230
F27 -0.00146 0.00145 0.00266
F28 0.00075 -0.00152 -0.00109
F29 0.00043 -0.00005 0.00062
F30 0.00093 -0.00196 0.00122
F31 0.00032 -0.00401 0.00051
F32 0.00086 -0.00070 0.00075
F33 0.00006 -0.00227 0.00406
F34 0.00008 0.00152 -0.00080
F35 0.00024 0.00213 -0.00334
F36 0.10549 0.18030 0.11692
F37 0.00266 0.00046 0.00074
F38 -0.00061 -0.00072 0.00039
F39 -0.00098 0.00007 -0.00190
F40 -0.00045 -0.00010 -0.00065
F41 0.00128 0.00038 0.00145
F42 -0.00115 0.00177 0.00353
F43 0.01527 -0.01076 -0.00569
F44 0.00077 0.00011 0.00079
Ti1 0.00455 0.00626 0.00209
Ti2 -0.00555 -0.00761 -0.01271
Mn1 -0.00083 -0.00089 0.00039
Mn2 -0.00256 0.00431 0.00553
Mn3 0.00212 -0.00236 -0.00055
Fe1 0.00628 0.01023 -0.00327
Fe2 -0.00779 0.00648 -0.00846
Zr1 -0.09107 -0.13642 -0.11890
Zr2 0.00174 0.00061 0.00524
Sn1 0.00186 0.00267 -0.00162
Sn2 0.00322 -0.00867 -0.00521
Sn3 -0.00138 -0.00171 0.00768

F36 moved by 0.00221 0.00243 0.01464
F1 -0.00115 0.00054 0.00341
F2 -0.00062 -0.00131 -0.00085
F3 0.00054 0.00195 -0.00567
F4 0.00320 0.00232 0.00083
F5 0.00177 0.00030 0.01165
F6 -0.00097 -0.00080 -0.00242
F7 0.00010 0.00052 -0.00226
F8 -0.00174 -0.00004 0.00547
F9 -0.00349 -0.00565 -0.01846
F10 -0.00332 0.00501 -0.00632
F11 -0.00026 0.00027 0.00265
F12 -0.00118 0.00018 0.00441
F13 0.00044 -0.00047 -0.00097
F14 0.00086 -0.00030 -0.00249
F15 -0.00050 -0.00131 -0.00154
F16 -0.01702 0.00436 0.02001
F17 -0.00815 -0.00300 0.01059
F18 -0.00039 0.00061 0.00251
F19 -0.00102 -0.00175 0.00298
F20 0.01588 -0.01857 0.01575
F21 0.01240 -0.00011 -0.00140
F22 -0.00037 -0.00225 0.00263
F23 0.00064 0.00129 0.00485
F24 0.00106 0.00047 -0.00149
F25 0.00088 0.01924 -0.00058
F26 -0.00138 -0.00091 -0.00215
F27 0.00023 0.00200 0.00463
F28 0.00080 -0.00010 -0.00117
F29 -0.00001 -0.00045 0.00166
F30 0.00106 -0.00142 0.00202
F31 -0.00059 0.00168 -0.00089
F32 -0.00011 0.00040 -0.00097
F33 0.00086 -0.00293 0.00614
F34 0.00009 0.00156 0.00273
F35 0.00018 0.00278 -0.00044
F36 -0.08697 -0.12302 -0.19650
F37 -0.00064 -0.00738 0.00742
F38 -0.00032 0.00003 0.00073
F39 0.00191 0.00206 0.00058
F40 -0.00187 0.00072 0.00240
F41 0.00131 -0.00090 0.00271
F42 0.00277 -0.00180 -0.00474
F43 -0.01137 0.00784 -0.00292
F44 0.00061 0.00004 0.00144
Ti1 -0.00470 -0.00374 -0.00328
Ti2 0.00991 0.01441 -0.00665
Mn1 -0.00090 0.00034 -0.00441
Mn2 0.00376 -0.00589 -0.00461
Mn3 -0.00498 0.00289 -0.00353
Fe1 -0.00131 -0.00881 0.00770
Fe2 0.00360 0.00348 0.01191
Zr1 0.08590 0.11326 0.15140
Zr2 0.00182 0.00072 -0.00597
Sn1 0.00170 0.00197 -0.00722
Sn2 0.00301 0.00126 0.00940
Sn3 -0.00196 -0.00153 -0.01070

F36 moved by -0.00221 -0.00243 -0.01464
F1 -0.00102 0.00043 0.00011
F2 -0.00120 -0.00103 -0.00330
F3 -0.00099 -0.00040 0.00459
F4 -0.00189 -0.00220 -0.00269
F5 -0.00105 0.00034 -0.01418
F6 -0.00063 0.00087 -0.00180
F7 -0.00051 -0.00055 0.00215
F8 -0.00172 -0.00199 0.00315
F9 0.00303 0.00479 0.01826
F10 0.00251 -0.00448 0.00373
F11 0.00083 0.00001 -0.00052
F12 -0.00096 0.00004 -0.00220
F13 0.00038 -0.00064 -0.00516
F14 -0.00081 0.00197 0.00268
F15 0.00355 0.00030 -0.00075
F16 0.01764 -0.00509 -0.02014
F17 0.00675 0.00059 -0.01278
F18 0.00022 0.00066 -0.00183
F19 -0.00107 0.00090 0.00094
F20 -0.01634 0.02078 -0.01645
F21 -0.01292 0.00069 0.00132
F22 -0.00005 -0.00209 0.00142
F23 0.00048 0.00146 0.00159
F24 0.00146 0.00110 -0.00712
F25 -0.00095 -0.02036 0.00085
F26 -0.00105 -0.00194 -0.00197
F27 -0.00102 0.00146 0.00207
F28 0.00054 0.00059 -0.00073
F29 0.00034 0.00032 -0.00220
F30 0.00095 -0.00177 0.00078
F31 0.00006 -0.00194 0.00108
F32 0.00022 0.00017 0.00103
F33 0.00044 -0.00247 0.00352
F34 -0.00006 0.00120 -0.00206
F35 0.00020 0.00171 -0.00357
F36 0.09395 0.13253 0.20368
F37 -0.00034 0.00660 -0.00902
F38 -0.00037 -0.00056 -0.00139
F39 -0.00124 -0.00135 -0.00173
F40 0.00018 -0.00097 -0.00187
F41 0.00140 0.00053 0.00075
F42 -0.00163 0.00150 0.00683
F43 0.01117 -0.00784 0.00252
F44 0.00076 0.00019 0.00032
Ti1 0.00463 0.00480 0.00030
Ti2 -0.01180 -0.01262 0.00339
Mn1 -0.00094 -0.00131 0.00451
Mn2 -0.00285 0.00717 0.00274
Mn3 0.00490 -0.00286 -0.00103
Fe1 0.00246 0.00750 -0.00558
Fe2 -0.00372 -0.00431 -0.00941
Zr1 -0.09170 -0.12269 -0.15772
Zr2 0.00079 0.00136 0.01069
Sn1 0.00187 0.00176 0.00228
Sn2 -0.00206 -0.00211 -0.01069
Sn3 -0.00080 -0.00073 0.01064

F37 moved by 0.01500 0.00001 0.00001
F1 -0.00035 0.00085 0.00113
F2 0.00987 -0.00023 0.00598
F3 -0.00037 0.00256 -0.00123
F4 0.00409 0.00065 -0.00095
F5 0.00034 0.00037 -0.00056
F6 0.00539 0.03456 -0.00277
F7 -0.00005 0.00002 -0.00028
F8 -0.00255 -0.00057 0.00462
F9 0.01119 0.00105 0.02911
F10 -0.00044 -0.00171 -0.00295
F11 0.00048 0.00029 0.00129
F12 0.00052 -0.00085 -0.00061
F13 0.00020 0.00140 -0.00144
F14 0.00017 0.00217 -0.00081
F15 0.04922 0.00105 0.00537
F16 -0.00141 -0.00016 0.00017
F17 0.00859 -0.03359 0.00095
F18 0.00009 0.00039 -0.00015
F19 -0.00103 -0.00028 0.00197
F20 0.00017 -0.00044 -0.00018
F21 0.00374 0.00010 0.00080
F22 -0.00028 -0.00145 0.00126
F23 -0.00128 0.00147 0.00457
F24 0.00474 0.00178 -0.02964
F25 -0.00045 0.00137 0.00101
F26 -0.00395 -0.00169 -0.00181
F27 -0.00041 0.00107 0.00252
F28 0.01275 -0.04263 -0.00451
F29 0.00025 -0.00016 -0.00097
F30 0.00184 -0.00143 0.00124
F31 0.00005 -0.00090 -0.00085
F32 -0.00013 0.00023 -0.00026
F33 0.00050 -0.00313 0.00495
F34 -0.00190 0.00075 0.00079
F35 0.00034 0.00076 0.00073
F36 -0.00378 -0.00155 0.00031
F37 -0.29920 0.00453 0.02357
F38 -0.00046 -0.00016 -0.00064
F39 0.00648 0.03943 -0.00091
F40 -0.00064 0.00001 -0.00058
F41 0.00133 -0.00078 0.00189
F42 0.00800 0.00082 -0.01037
F43 -0.00317 0.00052 -0.00189
F44 0.00126 0.00004 0.00105
Ti1 0.00075 -0.03273 -0.00551
Ti2 0.14230 -0.00573 -0.03846
Mn1 -0.00316 -0.00131 0.00157
Mn2 0.00010 0.02525 -0.00508
Mn3 0.03765 0.00308 0.01217
Fe1 0.00106 -0.00295 0.00207
Fe2 -0.00021 0.00125 0.00336
Zr1 0.00792 0.00384 -0.01104
Zr2 -0.00110 0.00238 0.00510
Sn1 0.00487 0.00128 -0.00330
Sn2 -0.00115 -0.00069 0.00824
Sn3 0.00122 -0.00017 -0.00007

F37 moved by -0.01500 -0.00001 -0.00001
F1 -0.00182 0.00012 0.00240
F2 -0.01179 -0.00205 -0.00961
F3 -0.00008 -0.00097 0.00010
F4 -0.00266 -0.00059 -0.00096
F5 0.00039 0.00026 -0.00186
F6 -0.00688 -0.03454 -0.00145
F7 -0.00030 0.00003 0.00012
F8 -0.00093 -0.00145 0.00401
F9 -0.01192 -0.00226 -0.02964
F10 -0.00038 0.00228 0.00032
F11 0.00005 -0.00002 0.00085
F12 -0.00265 0.00108 0.00286
F13 0.00061 -0.00249 -0.00463
F14 -0.00009 -0.00046 0.00096
F15 -0.04791 -0.00207 -0.00786
F16 0.00152 -0.00046 0.00036
F17 -0.00962 0.03164 -0.00355
F18 -0.00026 0.00088 0.00085
F19 -0.00105 -0.00063 0.00195
F20 -0.00012 0.00218 -0.00013
F21 -0.00400 0.00045 -0.00090
F22 -0.00010 -0.00289 0.00279
F23 0.00238 0.00131 0.00177
F24 -0.00201 -0.00023 0.02155
F25 0.00039 -0.00201 -0.00073
F26 0.00137 -0.00114 -0.00231
F27 -0.00035 0.00239 0.00418
F28 -0.01135 0.04178 0.00246
F29 0.00008 0.00003 0.00044
F30 0.00018 -0.00176 0.00158
F31 -0.00059 0.00068 0.00102
F32 0.00022 0.00035 0.00030
F33 0.00083 -0.00228 0.00472
F34 0.00192 0.00197 -0.00020
F35 0.00004 0.00373 -0.00460
F36 0.00407 0.00175 -0.00111
F37 0.31096 -0.00560 -0.03022
F38 -0.00022 -0.00035 -0.00002
F39 -0.00586 -0.03769 -0.00034
F40 -0.00106 -0.00025 0.00112
F41 0.00139 0.00044 0.00157
F42 -0.00683 -0.00109 0.01204
F43 0.00279 -0.00059 0.00143
F44 0.00007 0.00018 0.00072
Ti1 -0.00078 0.03341 0.00252
Ti2 -0.16411 0.00781 0.03953
Mn1 0.00132 0.00038 -0.00152
Mn2 0.00077 -0.02370 0.00303
Mn3 -0.02917 -0.00286 -0.01603
Fe1 0.00003 0.00143 0.00010
Fe2 0.00021 -0.00220 -0.00070
Zr1 -0.00711 -0.00388 0.01215
Zr2 0.00370 -0.00035 -0.00049
Sn1 -0.00129 0.00245 -0.00160
Sn2 0.00200 -0.00005 -0.00932
Sn3 -0.00399 -0.00207 -0.00001

F37 moved by 0.00641 0.01356 0.00001
F1 -0.00077 0.00061 0.00128
F2 0.00376 -0.00267 0.00134
F3 -0.00013 0.00219 -0.00045
F4 0.00254 0.00170 -0.00077
F5 0.00035 0.00031 -0.00102
F6 0.01232 0.02602 -0.00411
F7 -0.00002 0.00018 -0.00019
F8 -0.00202 -0.00165 0.00440
F9 0.00773 -0.00282 0.01548
F10 -0.00053 0.00000 -0.00193
F11 0.00077 0.00020 0.00133
F12 -0.00045 -0.00028 0.00073
F13 0.00042 0.00105 -0.00253
F14 0.00015 0.00159 -0.00037
F15 0.02038 0.00189 0.00159
F16 -0.00033 -0.00051 0.00008
F17 -0.00919 -0.00760 0.00019
F18 -0.00002 0.00055 0.00019
F19 -0.00101 0.00009 0.00201
F20 -0.00016 0.00066 -0.00047
F21 0.00150 0.00010 0.00047
F22 0.00006 -0.00190 0.00162
F23 -0.00038 0.00178 0.00185
F24 0.00287 -0.00131 -0.01488
F25 -0.00018 0.00006 0.00065
F26 -0.00222 -0.00030 -0.00195
F27 -0.00057 0.00134 0.00312
F28 0.00037 -0.01276 -0.00238
F29 0.00018 -0.00009 -0.00073
F30 0.00135 -0.00170 0.00133
F31 -0.00016 -0.00043 -0.00018
F32 -0.00010 0.00037 -0.00004
F33 0.00022 -0.00270 0.00502
F34 -0.00079 0.00161 0.00242
F35 0.00011 0.00221 -0.00100
F36 -0.00393 -0.00020 -0.00645
F37 -0.12544 -0.02925 0.01223
F38 -0.00039 -0.00022 -0.00053
F39 0.00691 0.02541 -0.00036
F40 -0.00078 -0.00015 0.00007
F41 0.00137 0.00022 0.00159
F42 0.00419 -0.00066 -0.00416
F43 -0.00137 -0.00044 -0.00020
F44 0.00066 0.00010 0.00082
Ti1 -0.00110 -0.02575 -0.00393
Ti2 0.05938 0.00938 -0.01704
Mn1 -0.00183 -0.00092 0.00104
Mn2 0.00117 0.00448 -0.00227
Mn3 0.01652 0.00468 0.00415
Fe1 0.00051 -0.00222 0.00111
Fe2 0.00012 -0.00053 0.00217
Zr1 0.00493 0.00534 -0.00371
Zr2 0.00047 0.00147 0.00308
Sn1 0.00306 0.00189 -0.00130
Sn2 -0.00020 0.00026 0.00314
Sn3 -0.00032 -0.00069 -0.00152

F37 moved by -0.00641 -0.01356 -0.00001
F1 -0.00140 0.00036 0.00223
F2 -0.00562 0.00028 -0.00538
F3 -0.00033 -0.00064 -0.00065
F4 -0.00132 -0.00163 -0.00112
F5 0.00037 0.00031 -0.00145
F6 -0.01446 -0.02649 0.00001
F7 -0.00034 -0.00013 0.00003
F8 -0.00145 -0.00037 0.00422
F9 -0.00844 0.00178 -0.01564
F10 -0.00029 0.00059 -0.00057
F11 -0.00021 0.00007 0.00081
F12 -0.00169 0.00049 0.00147
F13 0.00039 -0.00217 -0.00357
F14 -0.00006 0.00010 0.00053
F15 -0.01721 -0.00302 -0.00386
F16 0.00047 -0.00011 0.00042
F17 0.00810 0.00507 -0.00276
F18 -0.00015 0.00072 0.00049
F19 -0.00107 -0.00096 0.00191
F20 0.00019 0.00113 0.00014
F21 -0.00182 0.00044 -0.00057
F22 -0.00047 -0.00243 0.00243
F23 0.00149 0.00097 0.00458
F24 -0.00028 0.00292 0.00627
F25 0.00012 -0.00074 -0.00038
F26 -0.00015 -0.00254 -0.00218
F27 -0.00021 0.00212 0.00358
F28 0.00097 0.01328 0.00049
F29 0.00014 -0.00004 0.00016
F30 0.00067 -0.00149 0.00148
F31 -0.00037 0.00020 0.00037
F32 0.00020 0.00021 0.00008
F33 0.00108 -0.00271 0.00464
F34 0.00081 0.00115 -0.00173
F35 0.00026 0.00227 -0.00300
F36 0.00404 0.00044 0.00532
F37 0.12572 0.02810 -0.01445
F38 -0.00030 -0.00029 -0.00015
F39 -0.00603 -0.02432 -0.00080
F40 -0.00091 -0.00010 0.00044
F41 0.00134 -0.00059 0.00187
F42 -0.00303 0.00033 0.00620
F43 0.00107 0.00038 -0.00034
F44 0.00071 0.00012 0.00094
Ti1 0.00105 0.02681 0.00094
Ti2 -0.06320 -0.00650 0.01404
Mn1 -0.00001 -0.00005 -0.00092
Mn2 -0.00029 -0.00314 0.00032
Mn3 -0.01584 -0.00504 -0.00874
Fe1 0.00057 0.00073 0.00107
Fe2 -0.00011 -0.00046 0.00046
Zr1 -0.00390 -0.00528 0.00511
Zr2 0.00213 0.00061 0.00165
Sn1 0.00051 0.00182 -0.00361
Sn2 0.00094 -0.00099 -0.00425
Sn3 -0.00243 -0.00156 0.00143

F37 moved by 0.00221 0.00243 0.01464
F1 -0.00106 0.00040 0.00227
F2 0.01023 -0.00132 0.00130
F3 -0.00008 0.00137 -0.00197
F4 0.00116 0.00023 -0.00140
F5 0.00065 0.00045 0.00107
F6 0.00081 0.00317 -0.00509
F7 -0.00016 -0.00009 0.00010
F8 -0.00171 -0.00101 0.00495
F9 0.01536 -0.00014 0.00950
F10 -0.00038 0.00004 -0.00272
F11 0.00068 0.00019 0.00165
F12 -0.00104 0.00032 0.00198
F13 0.00043 -0.00021 -0.00355
F14 -0.00006 0.00047 0.00021
F15 -0.00302 -0.00005 -0.00031
F16 -0.00075 -0.00065 0.00131
F17 -0.00188 -0.00139 -0.00425
F18 -0.00011 0.00066 0.00163
F19 -0.00101 -0.00038 0.00229
F20 0.00051 -0.00053 0.00060
F21 0.00136 0.00017 0.00091
F22 -0.00050 -0.00224 0.00231
F23 0.00058 0.00050 0.00498
F24 -0.01089 0.00047 -0.00238
F25 0.00012 0.00116 0.00077
F26 -0.00169 -0.00118 -0.00240
F27 -0.00058 0.00178 0.00389
F28 0.00021 -0.00574 -0.00339
F29 0.00017 -0.00002 0.00110
F30 0.00104 -0.00161 0.00175
F31 -0.00037 0.00051 0.00031
F32 -0.00005 0.00040 0.00020
F33 0.00026 -0.00259 0.00528
F34 -0.00010 0.00234 0.00270
F35 0.00017 0.00228 -0.00212
F36 0.00258 -0.00346 0.00662
F37 -0.01893 -0.00300 -0.04741
F38 -0.00036 -0.00024 0.00094
F39 0.00145 0.00800 -0.00195
F40 -0.00109 -0.00007 0.00167
F41 0.00131 -0.00059 0.00219
F42 -0.00328 -0.00044 -0.00040
F43 -0.00137 -0.00017 0.00203
F44 0.00084 0.00006 0.00119
Ti1 -0.00026 -0.00486 0.00096
Ti2 -0.00991 0.00323 0.01979
Mn1 -0.00090 -0.00025 -0.00182
Mn2 0.00062 0.00176 0.00078
Mn3 0.01803 0.00169 0.01407
Fe1 0.00061 -0.00159 0.00051
Fe2 -0.00006 0.00001 0.00076
Zr1 -0.00163 0.00039 -0.00945
Zr2 0.00139 0.00084 -0.00095
Sn1 0.00194 0.00268 -0.00567
Sn2 0.00197 0.00007 -0.00323
Sn3 -0.00126 -0.00185 -0.00410

F37 moved by -0.00221 -0.00243 -0.01464
F1 -0.00112 0.00057 0.00123
F2 -0.01165 -0.00104 -0.00521
F3 -0.00038 0.00017 0.00094
F4 0.00011 -0.00015 -0.00047
F5 0.00007 0.00018 -0.00356
F6 -0.00235 -0.00301 0.00090
F7 -0.00019 0.00015 -0.00026
F8 -0.00175 -0.00101 0.00367
F9 -0.01653 -0.00104 -0.00982
F10 -0.00045 0.00055 0.00025
F11 -0.00012 0.00008 0.00048
F12 -0.00109 -0.00011 0.00020
F13 0.00039 -0.00090 -0.00260
F14 0.00015 0.00122 -0.00005
F15 0.00649 -0.00095 -0.00193
F16 0.00091 0.00004 -0.00083
F17 0.00085 -0.00117 0.00170
F18 -0.00006 0.00060 -0.00096
F19 -0.00108 -0.00048 0.00163
F20 -0.00049 0.00234 -0.00095
F21 -0.00171 0.00037 -0.00102
F22 0.00008 -0.00210 0.00174
F23 0.00053 0.00222 0.00148
F24 0.01309 0.00107 -0.00611
F25 -0.00018 -0.00187 -0.00050
F26 -0.00074 -0.00168 -0.00171
F27 -0.00020 0.00168 0.00280
F28 0.00111 0.00636 0.00152
F29 0.00016 -0.00011 -0.00169
F30 0.00098 -0.00158 0.00105
F31 -0.00015 -0.00075 -0.00013
F32 0.00014 0.00017 -0.00015
F33 0.00104 -0.00282 0.00438
F34 0.00013 0.00045 -0.00199
F35 0.00020 0.00220 -0.00190
F36 -0.00250 0.00386 -0.00790
F37 0.01674 0.00251 0.04651
F38 -0.00032 -0.00028 -0.00162
F39 -0.00081 -0.00737 0.00077
F40 -0.00059 -0.00017 -0.00118
F41 0.00140 0.00022 0.00126
F42 0.00449 0.00015 0.00247
F43 0.00109 0.00011 -0.00266
F44 0.00053 0.00017 0.00056
Ti1 0.00025 0.00595 -0.00397
Ti2 0.00960 -0.00168 -0.02381
Mn1 -0.00094 -0.00072 0.00196
Mn2 0.00025 -0.00043 -0.00273
Mn3 -0.01868 -0.00178 -0.01892
Fe1 0.00047 0.00012 0.00163
Fe2 0.00007 -0.00101 0.00186
Zr1 0.00271 -0.00034 0.01100
Zr2 0.00121 0.00123 0.00571
Sn1 0.00163 0.00105 0.00076
Sn2 -0.00128 -0.00084 0.00213
Sn3 -0.00149 -0.00041 0.00403

F38 moved by 0.01500 0.00001 0.00001
F1 -0.00012 0.00066 0.00175
F2 -0.00090 -0.00116 -0.00222
F3 -0.00040 0.00078 -0.00032
F4 0.00065 0.00004 -0.00101
F5 0.00036 0.00033 -0.00102
F6 -0.00083 0.00008 -0.00208
F7 0.00713 -0.00013 -0.00898
F8 -0.00464 0.00262 0.00208
F9 -0.00030 -0.00055 -0.00009
F10 0.00021 0.00022 -0.00108
F11 0.00049 0.00035 0.00113
F12 -0.00107 0.00020 0.00107
F13 0.00040 -0.00052 -0.00289
F14 -0.00115 -0.00009 0.00080
F15 0.00165 -0.00051 -0.00113
F16 -0.00006 0.00055 -0.00028
F17 -0.00054 -0.00133 -0.00127
F18 -0.00050 -0.00084 0.00039
F19 -0.00034 -0.00037 0.00208
F20 0.00076 0.00064 -0.00012
F21 0.00007 0.00014 0.00001
F22 0.01219 -0.00271 0.01046
F23 -0.00022 0.00126 0.00327
F24 0.00122 0.00068 -0.00398
F25 -0.00194 -0.00075 -0.00028
F26 -0.00132 -0.00144 -0.00201
F27 -0.00049 0.00094 0.00374
F28 0.00069 0.00026 -0.00095
F29 0.00210 0.00000 -0.00002
F30 0.00167 -0.00139 0.00135
F31 0.00032 -0.00036 0.00006
F32 0.00988 0.00176 0.00863
F33 0.00068 -0.00330 0.00479
F34 -0.00001 0.00152 0.00018
F35 0.00017 0.00223 -0.00209
F36 0.00022 0.00035 -0.00059
F37 -0.00064 -0.00027 -0.00091
F38 -0.04169 -0.00305 0.01350
F39 0.00030 0.00041 -0.00058
F40 -0.00071 -0.00008 0.00027
F41 -0.00181 0.00203 0.00361
F42 0.00058 -0.00021 0.00105
F43 -0.00023 0.00037 -0.00039
F44 0.01869 -0.00023 -0.00853
Ti1 0.00026 0.00046 -0.00176
Ti2 -0.00099 0.00090 -0.00192
Mn1 -0.01591 -0.00237 -0.00002
Mn2 0.00033 0.00070 -0.00089
Mn3 -0.00003 -0.00004 -0.00216
Fe1 0.00990 -0.00035 0.00626
Fe2 -0.00894 0.00019 0.00165
Zr1 -0.00004 -0.00020 0.00080
Zr2 0.00124 0.00086 0.00303
Sn1 0.01350 0.00278 -0.02105
Sn2 0.00106 -0.00016 -0.00078
Sn3 -0.00092 -0.00193 -0.00052

F38 moved by -0.01500 -0.00001 -0.00001
F1 -0.00206 0.00032 0.00174
F2 -0.00093 -0.00118 -0.00193
F3 -0.00006 0.00077 -0.00077
F4 0.00065 0.00003 -0.00087
F5 0.00037 0.00029 -0.00146
F6 -0.00077 -0.00003 -0.00212
F7 -0.00756 0.00018 0.00904
F8 0.00115 -0.00472 0.00659
F9 -0.00035 -0.00058 0.00000
F10 -0.00103 0.00037 -0.00141
F11 0.00007 -0.00008 0.00100
F12 -0.00107 0.00002 0.00113
F13 0.00041 -0.00061 -0.00325
F14 0.00123 0.00182 -0.00067
F15 0.00142 -0.00049 -0.00114
F16 0.00021 -0.00116 0.00078
F17 -0.00057 -0.00111 -0.00128
F18 0.00032 0.00211 0.00029
F19 -0.00174 -0.00053 0.00184
F20 -0.00074 0.00114 -0.00021
F21 -0.00041 0.00040 -0.00011
F22 -0.01272 -0.00159 -0.00665
F23 0.00134 0.00149 0.00316
F24 0.00130 0.00089 -0.00464
F25 0.00188 -0.00002 0.00050
F26 -0.00113 -0.00142 -0.00210
F27 -0.00028 0.00253 0.00295
F28 0.00064 0.00024 -0.00094
F29 -0.00179 -0.00013 -0.00053
F30 0.00034 -0.00177 0.00145
F31 -0.00084 0.00015 0.00013
F32 -0.00962 -0.00114 -0.00834
F33 0.00062 -0.00210 0.00487
F34 0.00005 0.00123 0.00050
F35 0.00021 0.00225 -0.00192
F36 -0.00007 -0.00011 -0.00052
F37 -0.00040 -0.00029 -0.00091
F38 0.04137 0.00260 -0.01509
F39 0.00034 0.00028 -0.00059
F40 -0.00098 -0.00016 0.00023
F41 0.00454 -0.00231 -0.00010
F42 0.00057 -0.00009 0.00107
F43 -0.00007 -0.00043 -0.00016
F44 -0.01696 0.00042 0.00998
Ti1 -0.00029 0.00065 -0.00121
Ti2 -0.00102 0.00074 -0.00144
Mn1 0.01406 0.00139 0.00014
Mn2 0.00054 0.00062 -0.00105
Mn3 0.00000 0.00003 -0.00244
Fe1 -0.00898 -0.00118 -0.00452
Fe2 0.00894 -0.00119 0.00094
Zr1 0.00110 0.00029 0.00068
Zr2 0.00139 0.00113 0.00170
Sn1 -0.01041 0.00092 0.01755
Sn2 -0.00034 -0.00063 -0.00035
Sn3 -0.00187 -0.00026 0.00044

F38 moved by 0.00641 0.01356 0.00001
F1 -0.00078 0.00050 0.00179
F2 -0.00082 -0.00120 -0.00242
F3 -0.00031 0.00053 0.00049
F4 0.00070 0.00002 -0.00089
F5 0.00033 0.00126 -0.00108
F6 -0.00081 -0.00010 -0.00199
F7 0.00280 -0.00194 -0.00411
F8 -0.00157 0.01125 -0.00753
F9 -0.00039 -0.00021 0.00046
F10 -0.00010 0.00022 -0.00090
F11 0.00262 0.00151 0.00119
F12 -0.00129 0.00076 0.00186
F13 0.00054 -0.00054 -0.00236
F14 -0.00091 0.00209 -0.00358
F15 0.00144 -0.00047 -0.00111
F16 0.00127 0.00118 -0.00084
F17 -0.00059 -0.00111 -0.00126
F18 -0.00089 0.00431 -0.00020
F19 -0.00059 -0.00024 0.00210
F20 0.00020 0.00089 -0.00039
F21 -0.00130 0.00072 -0.00029
F22 0.00331 -0.00428 0.00479
F23 0.00014 0.00011 0.00344
F24 0.00114 0.00071 -0.00427
F25 -0.00058 0.00699 0.00743
F26 -0.00126 -0.00148 -0.00193
F27 -0.00243 0.00256 0.00330
F28 0.00068 0.00016 -0.00092
F29 0.00091 -0.00032 -0.00055
F30 0.00137 -0.00128 0.00140
F31 -0.00012 0.00010 0.00006
F32 0.00647 -0.00074 0.00497
F33 -0.00069 -0.00221 0.00499
F34 -0.00015 0.00215 -0.00013
F35 0.00011 0.00225 -0.00183
F36 0.00052 0.00050 -0.00040
F37 -0.00048 -0.00028 -0.00090
F38 -0.02047 -0.03845 -0.00097
F39 0.00035 0.00042 -0.00059
F40 -0.00019 0.00093 0.00013
F41 0.00039 0.01211 0.01331
F42 0.00063 0.00014 0.00056
F43 0.00061 0.00077 -0.00051
F44 0.00571 -0.00208 -0.00215
Ti1 -0.00004 0.00083 -0.00275
Ti2 -0.00084 0.00076 -0.00206
Mn1 -0.00587 -0.00042 0.00001
Mn2 0.00046 0.00068 -0.00134
Mn3 -0.00012 -0.00009 -0.00180
Fe1 0.00473 0.00824 0.00721
Fe2 -0.00434 0.00050 0.00156
Zr1 -0.00113 -0.00475 0.00016
Zr2 0.00298 -0.00698 0.00147
Sn1 0.00802 0.01588 -0.01285
Sn2 0.00034 -0.00451 0.00188
Sn3 0.00027 -0.00838 0.00035

F38 moved by -0.00641 -0.01356 -0.00001
F1 -0.00139 0.00047 0.00172
F2 -0.00100 -0.00115 -0.00173
F3 -0.00015 0.00101 -0.00157
F4 0.00059 0.00005 -0.00099
F5 0.00039 -0.00064 -0.00140
F6 -0.00079 0.00016 -0.00221
F7 -0.00312 0.00202 0.00395
F8 -0.00188 -0.01305 0.01581
F9 -0.00026 -0.00092 -0.00054
F10 -0.00072 0.00037 -0.00161
F11 -0.00206 -0.00124 0.00094
F12 -0.00085 -0.00055 0.00032
F13 0.00028 -0.00058 -0.00378
F14 0.00102 -0.00039 0.00379
F15 0.00163 -0.00053 -0.00117
F16 -0.00113 -0.00181 0.00135
F17 -0.00051 -0.00132 -0.00129
F18 0.00074 -0.00311 0.00088
F19 -0.00150 -0.00062 0.00182
F20 -0.00018 0.00092 0.00005
F21 0.00097 -0.00018 0.00019
F22 -0.00366 -0.00002 -0.00073
F23 0.00098 0.00264 0.00299
F24 0.00138 0.00085 -0.00434
F25 0.00048 -0.00759 -0.00700
F26 -0.00119 -0.00138 -0.00218
F27 0.00164 0.00089 0.00340
F28 0.00066 0.00033 -0.00097
F29 -0.00059 0.00020 -0.00003
F30 0.00064 -0.00192 0.00141
F31 -0.00041 -0.00034 0.00012
F32 -0.00635 0.00128 -0.00487
F33 0.00200 -0.00319 0.00467
F34 0.00018 0.00061 0.00080
F35 0.00026 0.00223 -0.00218
F36 -0.00037 -0.00025 -0.00070
F37 -0.00055 -0.00027 -0.00092
F38 0.02004 0.03830 -0.00047
F39 0.00029 0.00028 -0.00058
F40 -0.00150 -0.00118 0.00038
F41 0.00235 -0.01269 -0.01019
F42 0.00052 -0.00044 0.00157
F43 -0.00090 -0.00083 -0.00004
F44 -0.00441 0.00226 0.00391
Ti1 0.00002 0.00028 -0.00023
Ti2 -0.00117 0.00089 -0.00133
Mn1 0.00404 -0.00056 0.00012
Mn2 0.00041 0.00065 -0.00060
Mn3 0.00009 0.00009 -0.00280
Fe1 -0.00376 -0.00989 -0.00546
Fe2 0.00435 -0.00150 0.00107
Zr1 0.00219 0.00479 0.00131
Zr2 -0.00038 0.00908 0.00329
Sn1 -0.00469 -0.01235 0.00948
Sn2 0.00037 0.00376 -0.00303
Sn3 -0.00303 0.00610 -0.00043

F38 moved by 0.00221 0.00243 0.01464
F1 -0.00086 0.00055 0.00242
F2 -0.00139 -0.00162 0.00160
F3 -0.00067 0.00019 0.01968
F4 -0.00018 -0.00006 0.00100
F5 -0.00034 0.00012 -0.01020
F6 -0.00074 0.00160 0.00008
F7 -0.02292 -0.00058 0.00871
F8 -0.00284 -0.02815 0.01008
F9 -0.00059 0.00029 0.00520
F10 -0.00031 0.00011 0.00499
F11 0.00049 0.00011 -0.00002
F12 -0.00155 0.00124 0.00276
F13 0.00046 -0.00023 0.00400
F14 0.00118 -0.01787 0.00607
F15 0.00178 -0.00050 0.00006
F16 -0.00043 -0.00110 -0.00238
F17 -0.00048 -0.00202 -0.00001
F18 -0.00032 0.00017 -0.00782
F19 -0.00084 0.00149 0.00118
F20 0.00008 -0.00113 -0.00177
F21 -0.00068 0.00032 -0.00095
F22 0.02437 -0.00338 0.00940
F23 0.00035 0.00102 0.00602
F24 0.00177 0.00033 0.00113
F25 0.00014 0.02402 0.00779
F26 0.00006 -0.00143 0.00005
F27 0.00040 0.00088 0.00183
F28 0.00052 0.00104 0.00048
F29 0.00021 -0.00075 -0.01146
F30 0.00128 -0.00284 0.00082
F31 -0.00061 0.00311 -0.00079
F32 0.02410 0.00253 0.00707
F33 -0.00068 -0.00177 0.00444
F34 0.00022 0.00041 0.00293
F35 0.00017 0.00267 0.00150
F36 -0.00008 -0.00048 0.00068
F37 -0.00083 -0.00034 0.00043
F38 0.00602 -0.01465 -0.27787
F39 0.00027 -0.00064 0.00105
F40 -0.00024 0.00019 -0.00583
F41 0.00139 0.03348 0.01283
F42 0.00051 -0.00133 0.00689
F43 0.00139 0.00122 -0.00048
F44 -0.02065 0.00009 0.00369
Ti1 0.00032 0.00104 -0.02192
Ti2 -0.00165 0.00039 -0.01362
Mn1 -0.00339 -0.00009 0.00795
Mn2 0.00033 0.00023 -0.01040
Mn3 0.00059 0.00089 -0.01099
Fe1 0.00361 0.00207 0.02286
Fe2 -0.00024 -0.00075 0.00704
Zr1 -0.00035 -0.00710 0.00280
Zr2 0.00637 -0.01067 0.01264
Sn1 -0.00974 0.00353 0.17333
Sn2 0.00057 0.00646 0.00813
Sn3 -0.00536 0.00768 0.00480

F38 moved by -0.00221 -0.00243 -0.01464
F1 -0.00132 0.00042 0.00110
F2 -0.00044 -0.00073 -0.00572
F3 0.00021 0.00135 -0.02039
F4 0.00144 0.00013 -0.00286
F5 0.00106 0.00050 0.00766
F6 -0.00086 -0.00151 -0.00426
F7 0.02207 0.00059 -0.00877
F8 -0.00057 0.02636 -0.00130
F9 -0.00006 -0.00141 -0.00526
F10 -0.00052 0.00048 -0.00745
F11 0.00006 0.00016 0.00216
F12 -0.00059 -0.00103 -0.00054
F13 0.00035 -0.00089 -0.01005
F14 -0.00106 0.01915 -0.00583
F15 0.00130 -0.00051 -0.00233
F16 0.00059 0.00052 0.00281
F17 -0.00062 -0.00042 -0.00253
F18 0.00015 0.00119 0.00844
F19 -0.00124 -0.00235 0.00274
F20 -0.00006 0.00290 0.00140
F21 0.00034 0.00022 0.00083
F22 -0.02523 -0.00089 -0.00547
F23 0.00078 0.00175 0.00061
F24 0.00075 0.00123 -0.00969
F25 -0.00023 -0.02415 -0.00742
F26 -0.00248 -0.00143 -0.00415
F27 -0.00115 0.00255 0.00488
F28 0.00081 -0.00053 -0.00236
F29 0.00015 0.00062 0.01082
F30 0.00072 -0.00036 0.00199
F31 0.00008 -0.00330 0.00096
F32 -0.02344 -0.00190 -0.00694
F33 0.00199 -0.00363 0.00523
F34 -0.00019 0.00234 -0.00224
F35 0.00021 0.00182 -0.00548
F36 0.00023 0.00071 -0.00178
F37 -0.00021 -0.00021 -0.00224
F38 -0.00908 0.01312 0.28958
F39 0.00037 0.00130 -0.00221
F40 -0.00145 -0.00043 0.00630
F41 0.00125 -0.03453 -0.00957
F42 0.00063 0.00101 -0.00472
F43 -0.00166 -0.00126 -0.00009
F44 0.02207 0.00013 -0.00180
Ti1 -0.00032 0.00010 0.01868
Ti2 -0.00036 0.00124 0.01015
Mn1 0.00165 -0.00084 -0.00788
Mn2 0.00054 0.00109 0.00838
Mn3 -0.00062 -0.00088 0.00632
Fe1 -0.00216 -0.00307 -0.01470
Fe2 0.00023 -0.00024 -0.00427
Zr1 0.00136 0.00706 -0.00123
Zr2 -0.00381 0.01275 -0.00799
Sn1 0.01556 0.00075 -0.19752
Sn2 0.00016 -0.00718 -0.00907
Sn3 0.00260 -0.00985 -0.00491

F39 moved by 0.01500 0.00001 0.00001
F1 -0.00109 0.00044 0.00168
F2 -0.00241 -0.00101 -0.00191
F3 -0.00234 0.00154 -0.00106
F4 0.01135 -0.01647 -0.00025
F5 0.00039 0.00031 -0.00119
F6 0.00096 -0.00047 -0.00213
F7 -0.00024 -0.00005 0.00007
F8 -0.00180 -0.00058 0.00423
F9 0.00024 -0.00054 -0.00030
F10 0.00035 0.00036 -0.00134
F11 -0.00045 0.00017 0.00097
F12 -0.00062 0.00003 0.00314
F13 -0.00303 -0.00137 -0.00385
F14 -0.00025 0.00095 -0.00010
F15 0.00876 -0.00405 -0.00051
F16 -0.00018 -0.00026 0.00034
F17 0.00095 -0.00117 -0.00123
F18 -0.00003 0.00071 0.00043
F19 -0.00103 -0.00078 0.00188
F20 0.00020 0.00072 -0.00009
F21 0.00016 0.00019 -0.00017
F22 -0.00025 -0.00217 0.00202
F23 0.00049 0.00146 0.00340
F24 0.00173 0.00081 -0.00421
F25 -0.00004 -0.00010 0.00009
F26 0.00920 0.01629 -0.00077
F27 0.00008 0.00176 0.00326
F28 0.00077 0.00031 -0.00095
F29 0.00019 -0.00010 -0.00034
F30 0.00104 -0.00190 0.00144
F31 -0.00023 -0.00033 0.00006
F32 0.00011 0.00033 -0.00005
F33 0.00131 -0.00279 0.00472
F34 0.00061 0.00143 -0.00189
F35 0.00108 0.00221 -0.00201
F36 0.00119 0.00103 0.00073
F37 0.00567 0.00389 -0.00138
F38 -0.00036 -0.00022 -0.00039
F39 -0.04008 0.00123 -0.00041
F40 -0.00093 -0.00020 0.00041
F41 0.00132 -0.00003 0.00178
F42 -0.00161 -0.00182 -0.00092
F43 -0.00054 0.00006 -0.00027
F44 0.00073 0.00011 0.00089
Ti1 0.02102 0.00084 -0.00142
Ti2 -0.01030 0.00115 -0.00113
Mn1 -0.00104 -0.00001 0.00014
Mn2 -0.00916 0.00062 -0.00061
Mn3 0.00558 -0.00147 -0.00300
Fe1 0.00126 -0.00098 0.00137
Fe2 -0.00053 -0.00028 0.00133
Zr1 -0.00057 -0.00096 -0.00006
Zr2 0.00111 0.00105 0.00055
Sn1 0.00181 0.00152 -0.00261
Sn2 0.00098 -0.00029 0.00005
Sn3 -0.00151 -0.00112 0.00155

F39 moved by -0.01500 -0.00001 -0.00001
F1 -0.00108 0.00053 0.00182
F2 0.00058 -0.00131 -0.00225
F3 0.00187 -0.00003 0.00009
F4 -0.01025 0.01701 -0.00166
F5 0.00034 0.00032 -0.00129
F6 -0.00255 0.00019 -0.00207
F7 -0.00011 0.00011 -0.00023
F8 -0.00167 -0.00145 0.00439
F9 -0.00089 -0.00060 0.00023
F10 -0.00117 0.00023 -0.00118
F11 0.00101 0.00010 0.00116
F12 -0.00151 0.00018 -0.00092
F13 0.00386 0.00018 -0.00241
F14 0.00034 0.00075 0.00026
F15 -0.00567 0.00292 -0.00175
F16 0.00033 -0.00035 0.00015
F17 -0.00205 -0.00130 -0.00131
F18 -0.00014 0.00056 0.00025
F19 -0.00105 -0.00008 0.00203
F20 -0.00018 0.00108 -0.00026
F21 -0.00050 0.00035 0.00007
F22 -0.00017 -0.00216 0.00202
F23 0.00062 0.00128 0.00303
F24 0.00079 0.00075 -0.00440
F25 -0.00003 -0.00061 0.00019
F26 -0.01143 -0.01866 -0.00332
F27 -0.00086 0.00170 0.00344
F28 0.00056 0.00011 -0.00095
F29 0.00014 -0.00003 -0.00024
F30 0.00098 -0.00129 0.00136
F31 -0.00030 0.00010 0.00013
F32 -0.00002 0.00025 0.00010
F33 -0.00001 -0.00262 0.00494
F34 -0.00059 0.00133 0.00260
F35 -0.00070 0.00228 -0.00199
F36 -0.00106 -0.00080 -0.00186
F37 -0.00673 -0.00460 -0.00043
F38 -0.00032 -0.00030 -0.00028
F39 0.04082 -0.00018 -0.00053
F40 -0.00076 -0.00004 0.00009
F41 0.00139 -0.00034 0.00167
F42 0.00272 0.00156 0.00309
F43 0.00025 -0.00012 -0.00028
F44 0.00065 0.00012 0.00087
Ti1 -0.02106 -0.00127 -0.00180
Ti2 0.00828 0.00067 -0.00228
Mn1 -0.00080 -0.00095 -0.00001
Mn2 0.01003 0.00071 -0.00134
Mn3 -0.00566 0.00227 -0.00162
Fe1 -0.00017 -0.00051 0.00074
Fe2 0.00054 -0.00072 0.00131
Zr1 0.00163 0.00104 0.00156
Zr2 0.00150 0.00102 0.00417
Sn1 0.00176 0.00221 -0.00231
Sn2 -0.00026 -0.00046 -0.00117
Sn3 -0.00126 -0.00115 -0.00164

F39 moved by 0.00641 0.01356 0.00001
F1 -0.00198 0.00155 0.00263
F2 -0.00111 0.00644 -0.01410
F3 0.00014 0.00763 -0.02062
F4 -0.02594 0.00296 -0.00419
F5 0.00042 0.00031 -0.00064
F6 -0.00115 0.05005 -0.00249
F7 -0.00153 -0.00023 -0.00088
F8 -0.00134 -0.00003 0.00368
F9 -0.00017 0.00151 0.00136
F10 0.00006 0.00023 -0.00387
F11 -0.00005 -0.00066 0.00115
F12 -0.00112 -0.00153 0.00085
F13 -0.00240 0.00493 0.02132
F14 -0.00007 -0.00423 0.00068
F15 -0.02877 0.00532 -0.00190
F16 0.00014 -0.00065 0.00090
F17 0.00008 -0.00877 -0.00119
F18 -0.00003 0.00036 0.00110
F19 -0.00147 -0.00059 0.00241
F20 0.00024 -0.00075 0.00010
F21 -0.00172 0.00029 0.00103
F22 -0.00030 -0.00164 0.00226
F23 0.00203 0.00360 0.00393
F24 0.00129 0.00251 -0.00658
F25 0.00012 0.00269 -0.00053
F26 0.03601 0.01608 -0.00240
F27 -0.00014 0.00163 0.00322
F28 0.00054 0.00584 -0.00228
F29 0.00015 0.00010 -0.00007
F30 0.00048 -0.00046 0.00098
F31 -0.00042 0.00321 0.00071
F32 0.00120 0.00034 -0.00082
F33 0.00102 -0.00337 0.00500
F34 0.00038 -0.00083 -0.00165
F35 0.00067 0.00213 -0.00116
F36 0.00199 0.00012 0.00145
F37 0.03659 0.00983 -0.00067
F38 -0.00029 -0.00020 -0.00126
F39 -0.01599 -0.25260 -0.02876
F40 -0.00089 -0.00001 0.00077
F41 0.00201 -0.00074 0.00249
F42 -0.00195 0.00964 0.02139
F43 0.00170 0.00091 0.00082
F44 0.00063 0.00038 0.00083
Ti1 0.00848 0.14001 0.01565
Ti2 -0.00541 -0.01754 0.00150
Mn1 0.00062 -0.00342 -0.00112
Mn2 -0.00379 0.00019 0.00021
Mn3 0.00211 0.01534 -0.00080
Fe1 0.00092 0.00168 0.01139
Fe2 -0.00036 -0.00133 0.00342
Zr1 -0.00119 -0.00143 -0.00302
Zr2 0.00099 0.00365 0.00165
Sn1 -0.00049 -0.00215 -0.00270
Sn2 0.00017 -0.00039 -0.01170
Sn3 -0.00110 0.00210 0.00052

F39 moved by -0.00641 -0.01356 -0.00001
F1 -0.00020 -0.00058 0.00089
F2 -0.00069 -0.00872 0.01055
F3 -0.00063 -0.00610 0.01940
F4 0.02712 -0.00324 0.00225
F5 0.00031 0.00032 -0.00183
F6 -0.00041 -0.04939 -0.00173
F7 0.00119 0.00028 0.00073
F8 -0.00214 -0.00197 0.00496
F9 -0.00048 -0.00262 -0.00155
F10 -0.00089 0.00035 0.00134
F11 0.00061 0.00093 0.00099
F12 -0.00105 0.00176 0.00126
F13 0.00313 -0.00622 -0.02699
F14 0.00017 0.00594 -0.00046
F15 0.03220 -0.00628 -0.00041
F16 0.00001 0.00005 -0.00040
F17 -0.00120 0.00650 -0.00139
F18 -0.00014 0.00091 -0.00041
F19 -0.00061 -0.00030 0.00152
F20 -0.00021 0.00255 -0.00043
F21 0.00139 0.00026 -0.00114
F22 -0.00011 -0.00270 0.00180
F23 -0.00091 -0.00087 0.00253
F24 0.00123 -0.00092 -0.00196
F25 -0.00019 -0.00340 0.00080
F26 -0.03748 -0.01847 -0.00171
F27 -0.00064 0.00184 0.00348
F28 0.00084 -0.00502 0.00043
F29 0.00018 -0.00022 -0.00046
F30 0.00154 -0.00270 0.00184
F31 -0.00010 -0.00346 -0.00053
F32 -0.00112 0.00023 0.00088
F33 0.00029 -0.00205 0.00466
F34 -0.00033 0.00360 0.00226
F35 -0.00028 0.00234 -0.00284
F36 -0.00181 0.00017 -0.00252
F37 -0.03838 -0.01059 -0.00121
F38 -0.00039 -0.00032 0.00062
F39 0.01677 0.24215 0.02537
F40 -0.00079 -0.00023 -0.00027
F41 0.00071 0.00034 0.00097
F42 0.00321 -0.00995 -0.01971
F43 -0.00200 -0.00096 -0.00139
F44 0.00074 -0.00016 0.00094
Ti1 -0.00960 -0.12326 -0.01659
Ti2 0.00362 0.01888 -0.00482
Mn1 -0.00245 0.00246 0.00119
Mn2 0.00453 0.00119 -0.00210
Mn3 -0.00186 -0.02054 -0.00398
Fe1 0.00016 -0.00307 -0.00934
Fe2 0.00037 0.00036 -0.00082
Zr1 0.00222 0.00142 0.00453
Zr2 0.00161 -0.00160 0.00313
Sn1 0.00406 0.00591 -0.00232
Sn2 0.00055 -0.00044 0.01058
Sn3 -0.00165 -0.00438 -0.00058

F39 moved by 0.00221 0.00243 0.01464
F1 -0.00141 0.00087 0.00259
F2 -0.00091 -0.00818 -0.00299
F3 -0.00069 -0.00552 -0.00166
F4 -0.00363 -0.00256 -0.00566
F5 0.00050 0.00034 0.00038
F6 -0.00085 0.01414 -0.00166
F7 0.00029 -0.00014 0.00020
F8 -0.00164 -0.00119 0.00457
F9 -0.00018 -0.00003 -0.00148
F10 -0.00033 0.00016 -0.00279
F11 0.00034 -0.00010 0.00174
F12 -0.00032 -0.00039 0.00332
F13 -0.00093 0.01573 0.00695
F14 -0.00001 -0.00007 0.00159
F15 -0.00224 0.00031 -0.00228
F16 0.00027 -0.00028 0.00101
F17 -0.00037 -0.00214 -0.00185
F18 -0.00007 0.00087 0.00204
F19 -0.00119 -0.00027 0.00241
F20 0.00009 0.00036 0.00028
F21 -0.00100 0.00038 0.00059
F22 -0.00024 -0.00197 0.00234
F23 0.00098 0.00189 0.00367
F24 0.00123 0.00126 -0.00540
F25 0.00006 -0.00028 0.00045
F26 0.00898 0.00343 -0.00624
F27 -0.00038 0.00159 0.00377
F28 0.00069 0.00255 -0.00193
F29 0.00018 0.00006 0.00123
F30 0.00092 -0.00152 0.00153
F31 -0.00028 0.00118 0.00069
F32 -0.00037 0.00018 0.00026
F33 0.00051 -0.00265 0.00526
F34 -0.00088 0.00083 0.00189
F35 0.00033 0.00232 -0.00252
F36 0.00177 0.00099 0.00071
F37 0.00641 0.00223 -0.00226
F38 -0.00033 -0.00025 0.00112
F39 -0.00534 -0.07326 -0.05076
F40 -0.00097 -0.00016 0.00170
F41 0.00163 -0.00005 0.00237
F42 -0.00129 0.01249 0.01165
F43 0.00069 0.00034 0.00032
F44 0.00058 0.00015 0.00111
Ti1 0.00292 0.04225 0.02714
Ti2 -0.00269 -0.00468 0.00257
Mn1 -0.00045 -0.00139 -0.00217
Mn2 -0.00145 0.00037 0.00182
Mn3 0.00008 -0.00015 0.01290
Fe1 0.00053 0.00140 -0.00152
Fe2 -0.00023 -0.00063 0.00074
Zr1 -0.00070 -0.00104 -0.00146
Zr2 0.00063 0.00173 -0.00233
Sn1 0.00113 0.00087 -0.00474
Sn2 0.00025 -0.00204 -0.00797
Sn3 -0.00063 -0.00031 -0.00325

F39 moved by -0.00221 -0.00243 -0.01464
F1 -0.00077 0.00011 0.00091
F2 -0.00093 0.00576 -0.00110
F3 0.00025 0.00714 0.00062
F4 0.00503 0.00252 0.00380
F5 0.00022 0.00029 -0.00286
F6 -0.00074 -0.01417 -0.00251
F7 -0.00065 0.00020 -0.00036
F8 -0.00183 -0.00083 0.00405
F9 -0.00047 -0.00110 0.00144
F10 -0.00049 0.00042 0.00031
F11 0.00021 0.00037 0.00039
F12 -0.00181 0.00060 -0.00113
F13 0.00169 -0.01627 -0.01277
F14 0.00010 0.00177 -0.00147
F15 0.00518 -0.00130 0.00000
F16 -0.00013 -0.00033 -0.00052
F17 -0.00074 -0.00030 -0.00070
F18 -0.00010 0.00040 -0.00138
F19 -0.00089 -0.00059 0.00151
F20 -0.00007 0.00143 -0.00062
F21 0.00068 0.00016 -0.00070
F22 -0.00018 -0.00236 0.00171
F23 0.00014 0.00086 0.00276
F24 0.00129 0.00030 -0.00323
F25 -0.00013 -0.00042 -0.00018
F26 -0.01147 -0.00634 0.00205
F27 -0.00040 0.00187 0.00292
F28 0.00065 -0.00216 0.00004
F29 0.00014 -0.00019 -0.00182
F30 0.00110 -0.00166 0.00127
F31 -0.00025 -0.00143 -0.00051
F32 0.00047 0.00039 -0.00021
F33 0.00079 -0.00275 0.00440
F34 0.00089 0.00192 -0.00121
F35 0.00005 0.00216 -0.00149
F36 -0.00165 -0.00076 -0.00183
F37 -0.00735 -0.00277 0.00047
F38 -0.00036 -0.00027 -0.00180
F39 0.00604 0.07369 0.05032
F40 -0.00072 -0.00008 -0.00120
F41 0.00109 -0.00032 0.00109
F42 0.00253 -0.01327 -0.00986
F43 -0.00100 -0.00040 -0.00088
F44 0.00080 0.00007 0.00064
Ti1 -0.00308 -0.04116 -0.03085
Ti2 0.00069 0.00638 -0.00596
Mn1 -0.00138 0.00041 0.00230
Mn2 0.00231 0.00097 -0.00378
Mn3 -0.00011 0.00063 -0.01762
Fe1 0.00056 -0.00291 0.00367
Fe2 0.00024 -0.00036 0.00189
Zr1 0.00177 0.00111 0.00293
Zr2 0.00197 0.00035 0.00709
Sn1 0.00243 0.00284 -0.00017
Sn2 0.00048 0.00130 0.00692
Sn3 -0.00212 -0.00193 0.00319

F40 moved by 0.01500 0.00001 0.00001
F1 -0.00109 0.00047 0.00178
F2 -0.00103 -0.00122 -0.00210
F3 -0.00012 0.00093 -0.00103
F4 0.00073 0.00001 -0.00101
F5 0.00252 0.00005 0.00005
F6 -0.00077 0.00000 -0.00224
F7 0.00044 -0.00047 -0.00013
F8 -0.00043 -0.00071 0.00485
F9 0.00034 -0.00055 -0.00121
F10 -0.00060 -0.00009 -0.00129
F11 0.00621 -0.00540 0.01218
F12 -0.00120 -0.00265 -0.00604
F13 0.00031 -0.00056 -0.00316
F14 -0.00087 0.00139 0.00066
F15 0.00164 -0.00061 -0.00134
F16 0.00673 -0.01415 -0.00819
F17 -0.00040 -0.00134 -0.00149
F18 0.00860 0.03661 -0.00193
F19 -0.00060 -0.00124 0.00207
F20 0.00082 -0.00019 -0.00009
F21 0.00334 0.00080 0.00143
F22 -0.00034 -0.00231 0.00199
F23 0.00062 0.00161 0.00322
F24 0.00139 0.00064 -0.00505
F25 0.00109 0.00044 -0.00011
F26 -0.00140 -0.00134 -0.00219
F27 0.00782 0.00289 -0.00197
F28 0.00058 0.00042 -0.00097
F29 -0.00060 -0.00293 -0.00041
F30 -0.00211 -0.00284 0.00101
F31 -0.00056 -0.00891 0.01362
F32 -0.00004 0.00154 -0.00080
F33 0.00190 -0.00213 0.00398
F34 0.00096 0.00147 0.00049
F35 0.00029 0.00234 -0.00228
F36 0.00054 -0.00053 -0.00156
F37 -0.00031 -0.00030 -0.00119
F38 -0.00021 0.00040 0.00015
F39 0.00023 0.00033 -0.00070
F40 -0.07271 -0.04091 0.00347
F41 0.00036 0.00201 0.00146
F42 -0.00006 -0.00017 0.00067
F43 0.00337 -0.00163 -0.00811
F44 0.00070 0.00054 0.00103
Ti1 0.00022 0.00037 -0.00080
Ti2 -0.00174 0.00124 0.00017
Mn1 -0.00001 -0.00002 -0.00010
Mn2 0.00034 0.00059 -0.00044
Mn3 0.00035 0.00002 -0.00173
Fe1 -0.00088 -0.00251 0.00132
Fe2 0.00279 0.00219 0.00258
Zr1 -0.01063 0.00179 0.00410
Zr2 0.02866 0.02312 -0.01256
Sn1 0.00071 -0.00089 -0.00289
Sn2 0.02588 0.01397 0.01436
Sn3 -0.01175 -0.00159 -0.00152

F40 moved by -0.01500 -0.00001 -0.00001
F1 -0.00108 0.00051 0.00173
F2 -0.00079 -0.00112 -0.00205
F3 -0.00034 0.00061 -0.00003
F4 0.00056 0.00006 -0.00087
F5 -0.00181 0.00060 -0.00252
F6 -0.00083 0.00005 -0.00197
F7 -0.00080 0.00053 -0.00003
F8 -0.00305 -0.00132 0.00376
F9 -0.00099 -0.00057 0.00113
F10 -0.00022 0.00068 -0.00121
F11 -0.00569 0.00579 -0.01027
F12 -0.00088 0.00287 0.00829
F13 0.00051 -0.00056 -0.00298
F14 0.00096 0.00028 -0.00050
F15 0.00143 -0.00040 -0.00093
F16 -0.00654 0.01379 0.00878
F17 -0.00070 -0.00109 -0.00105
F18 -0.00888 -0.03465 0.00256
F19 -0.00148 0.00039 0.00185
F20 -0.00079 0.00198 -0.00025
F21 -0.00368 -0.00025 -0.00152
F22 -0.00009 -0.00202 0.00206
F23 0.00050 0.00113 0.00321
F24 0.00113 0.00093 -0.00356
F25 -0.00116 -0.00114 0.00039
F26 -0.00104 -0.00152 -0.00193
F27 -0.00843 0.00061 0.00850
F28 0.00076 0.00008 -0.00092
F29 0.00090 0.00279 -0.00017
F30 0.00412 -0.00026 0.00189
F31 -0.00007 0.00865 -0.01331
F32 0.00014 -0.00099 0.00087
F33 -0.00064 -0.00327 0.00568
F34 -0.00093 0.00129 0.00017
F35 0.00008 0.00214 -0.00172
F36 -0.00038 0.00078 0.00046
F37 -0.00072 -0.00025 -0.00063
F38 -0.00048 -0.00092 -0.00082
F39 0.00041 0.00036 -0.00047
F40 0.07184 0.03952 -0.00275
F41 0.00236 -0.00241 0.00200
F42 0.00121 -0.00013 0.00145
F43 -0.00365 0.00159 0.00768
F44 0.00068 -0.00032 0.00073
Ti1 -0.00024 0.00074 -0.00221
Ti2 -0.00026 0.00041 -0.00355
Mn1 -0.00183 -0.00098 0.00023
Mn2 0.00053 0.00074 -0.00150
Mn3 -0.00039 -0.00003 -0.00287
Fe1 0.00198 0.00107 0.00081
Fe2 -0.00281 -0.00322 0.00004
Zr1 0.01168 -0.00178 -0.00267
Zr2 -0.02646 -0.02092 0.01692
Sn1 0.00287 0.00466 -0.00201
Sn2 -0.02551 -0.01477 -0.01541
Sn3 0.00900 -0.00072 0.00148

F40 moved by 0.00641 0.01356 0.00001
F1 -0.00117 0.00106 0.00301
F2 -0.00098 -0.00144 -0.00185
F3 -0.00015 0.00112 -0.00113
F4 0.00047 0.00014 -0.00106
F5 0.00132 -0.00040 -0.00104
F6 -0.00084 -0.00002 -0.00212
F7 -0.00131 0.00067 -0.00035
F8 -0.00074 -0.00146 0.00492
F9 -0.00003 -0.00088 0.00015
F10 -0.00041 0.00065 -0.00271
F11 -0.00289 -0.00261 0.00171
F12 -0.00339 -0.00280 -0.01067
F13 0.00019 -0.00035 -0.00337
F14 -0.00022 0.00399 0.00154
F15 0.00149 -0.00074 -0.00124
F16 -0.01069 0.00476 0.00671
F17 -0.00043 -0.00126 -0.00143
F18 0.03478 0.05821 -0.00490
F19 -0.00081 0.00199 0.00210
F20 -0.00001 0.00309 -0.00016
F21 0.00259 -0.00047 0.00152
F22 -0.00178 -0.00192 0.00228
F23 0.00064 0.00180 0.00324
F24 0.00135 0.00048 -0.00437
F25 0.00053 -0.00077 -0.00038
F26 -0.00124 -0.00125 -0.00227
F27 0.00279 -0.00047 0.00235
F28 0.00069 0.00018 -0.00110
F29 -0.00342 0.01030 0.00221
F30 -0.00216 0.00289 0.01368
F31 -0.00678 -0.00179 -0.00900
F32 0.00211 0.00263 -0.00167
F33 0.00359 -0.00234 0.00362
F34 0.00037 0.00125 0.00021
F35 0.00043 0.00256 -0.00241
F36 -0.00011 0.00000 -0.00017
F37 -0.00031 -0.00037 -0.00099
F38 -0.00026 0.00106 -0.00002
F39 0.00021 0.00048 -0.00068
F40 -0.06941 -0.16532 0.00165
F41 0.00056 0.00346 0.00051
F42 0.00028 -0.00085 0.00134
F43 0.00191 -0.00342 -0.00425
F44 0.00222 0.00106 0.00118
Ti1 0.00051 -0.00022 -0.00055
Ti2 -0.00146 0.00162 -0.00132
Mn1 0.00040 -0.00792 -0.00543
Mn2 0.00026 0.00011 0.00040
Mn3 0.00022 0.00062 -0.00222
Fe1 -0.00117 -0.00491 0.00183
Fe2 0.00235 -0.00788 0.00739
Zr1 -0.00154 0.00437 -0.00001
Zr2 0.03436 0.05365 -0.02967
Sn1 0.00058 -0.00339 -0.00283
Sn2 0.02284 0.05072 0.03857
Sn3 -0.00636 0.00033 -0.00073

F40 moved by -0.00641 -0.01356 -0.00001
F1 -0.00100 -0.00009 0.00048
F2 -0.00085 -0.00090 -0.00230
F3 -0.00032 0.00042 0.00008
F4 0.00082 -0.00007 -0.00082
F5 -0.00059 0.00102 -0.00144
F6 -0.00076 0.00008 -0.00209
F7 0.00095 -0.00061 0.00019
F8 -0.00275 -0.00053 0.00369
F9 -0.00061 -0.00025 -0.00024
F10 -0.00041 -0.00006 0.00022
F11 0.00358 0.00284 0.00053
F12 0.00124 0.00303 0.01279
F13 0.00063 -0.00077 -0.00276
F14 0.00029 -0.00233 -0.00137
F15 0.00158 -0.00026 -0.00104
F16 0.01074 -0.00536 -0.00619
F17 -0.00067 -0.00118 -0.00112
F18 -0.03321 -0.05425 0.00535
F19 -0.00127 -0.00290 0.00181
F20 0.00004 -0.00132 -0.00017
F21 -0.00292 0.00099 -0.00161
F22 0.00138 -0.00241 0.00177
F23 0.00047 0.00095 0.00319
F24 0.00118 0.00109 -0.00424
F25 -0.00061 0.00010 0.00067
F26 -0.00121 -0.00161 -0.00184
F27 -0.00364 0.00391 0.00439
F28 0.00065 0.00032 -0.00079
F29 0.00393 -0.01076 -0.00285
F30 0.00425 -0.00608 -0.01102
F31 0.00626 0.00181 0.00903
F32 -0.00204 -0.00211 0.00177
F33 -0.00231 -0.00309 0.00602
F34 -0.00034 0.00151 0.00047
F35 -0.00005 0.00192 -0.00160
F36 0.00026 0.00024 -0.00094
F37 -0.00072 -0.00019 -0.00083
F38 -0.00044 -0.00158 -0.00065
F39 0.00043 0.00020 -0.00048
F40 0.06482 0.16060 -0.00139
F41 0.00214 -0.00387 0.00293
F42 0.00086 0.00054 0.00076
F43 -0.00215 0.00338 0.00367
F44 -0.00085 -0.00084 0.00056
Ti1 -0.00053 0.00134 -0.00245
Ti2 -0.00056 0.00002 -0.00204
Mn1 -0.00227 0.00698 0.00564
Mn2 0.00061 0.00122 -0.00233
Mn3 -0.00025 -0.00063 -0.00236
Fe1 0.00232 0.00344 0.00028
Fe2 -0.00244 0.00686 -0.00488
Zr1 0.00253 -0.00432 0.00149
Zr2 -0.03110 -0.05084 0.03207
Sn1 0.00302 0.00712 -0.00205
Sn2 -0.02169 -0.05018 -0.03658
Sn3 0.00358 -0.00257 0.00066

F40 moved by 0.00221 0.00243 0.01464
F1 -0.00136 0.00150 0.00219
F2 -0.00069 -0.00085 0.00149
F3 -0.00039 0.00051 0.00319
F4 0.00129 -0.00009 0.00021
F5 -0.00061 -0.00052 -0.01052
F6 -0.00083 -0.00020 -0.00092
F7 0.00179 -0.00092 -0.00100
F8 -0.00158 0.00146 0.00411
F9 -0.00095 -0.00061 0.00568
F10 -0.00087 -0.00087 0.00373
F11 0.01893 -0.00767 0.01119
F12 0.00215 0.00537 0.01874
F13 0.00042 -0.00094 0.00076
F14 0.00056 0.00409 -0.00004
F15 0.00165 -0.00019 0.00034
F16 -0.01459 0.01227 0.00140
F17 -0.00075 -0.00122 0.00006
F18 0.00890 0.01640 -0.02908
F19 -0.00143 0.00073 0.00081
F20 -0.00062 0.00202 -0.00143
F21 0.00501 0.00182 0.00034
F22 -0.00139 -0.00190 0.00172
F23 0.00054 0.00120 0.00459
F24 0.00106 0.00104 0.00013
F25 -0.00058 -0.00188 -0.00110
F26 -0.00140 -0.00169 -0.00092
F27 -0.01041 0.00242 0.00331
F28 0.00068 -0.00003 0.00060
F29 -0.00092 0.00207 -0.00909
F30 -0.00287 0.02193 0.02389
F31 0.01388 -0.03088 0.03027
F32 -0.00151 -0.00066 -0.00093
F33 -0.00595 -0.00596 0.00300
F34 0.00038 0.00158 0.00283
F35 0.00015 0.00201 0.00078
F36 -0.00064 0.00138 0.00146
F37 -0.00130 -0.00010 0.00057
F38 -0.00029 -0.00012 -0.00627
F39 0.00045 0.00086 0.00073
F40 -0.01633 -0.03462 -0.16124
F41 0.00181 -0.00778 0.00007
F42 0.00080 0.00034 0.00911
F43 -0.01423 0.00259 0.01105
F44 0.00207 0.00062 0.00029
Ti1 -0.00059 0.00135 -0.01066
Ti2 0.00010 -0.00024 -0.01308
Mn1 0.00215 -0.01322 0.00587
Mn2 0.00052 0.00171 -0.00896
Mn3 -0.00004 -0.00068 -0.01262
Fe1 0.00033 -0.00165 0.00359
Fe2 0.00251 0.01304 0.00871
Zr1 0.01083 -0.00161 0.00263
Zr2 -0.00336 -0.00854 0.03699
Sn1 0.00165 0.00214 0.00083
Sn2 0.01002 0.02352 0.05596
Sn3 -0.00417 -0.00030 0.00464

F40 moved by -0.00221 -0.00243 -0.01464
F1 -0.00081 -0.00055 0.00132
F2 -0.00114 -0.00149 -0.00564
F3 -0.00006 0.00104 -0.00428
F4 0.00000 0.00016 -0.00210
F5 0.00134 0.00113 0.00808
F6 -0.00078 0.00025 -0.00329
F7 -0.00212 0.00096 0.00083
F8 -0.00188 -0.00349 0.00453
F9 0.00030 -0.00052 -0.00578
F10 0.00004 0.00145 -0.00625
F11 -0.01876 0.00817 -0.00925
F12 -0.00432 -0.00519 -0.01666
F13 0.00040 -0.00018 -0.00691
F14 -0.00047 -0.00242 0.00017
F15 0.00142 -0.00081 -0.00262
F16 0.01463 -0.01282 -0.00110
F17 -0.00035 -0.00122 -0.00261
F18 -0.00933 -0.01558 0.02961
F19 -0.00064 -0.00162 0.00313
F20 0.00064 -0.00022 0.00108
F21 -0.00527 -0.00127 -0.00044
F22 0.00099 -0.00243 0.00234
F23 0.00058 0.00156 0.00184
F24 0.00146 0.00053 -0.00874
F25 0.00052 0.00118 0.00135
F26 -0.00105 -0.00117 -0.00320
F27 0.00969 0.00098 0.00348
F28 0.00066 0.00052 -0.00249
F29 0.00121 -0.00203 0.00863
F30 0.00507 -0.02591 -0.02204
F31 -0.01387 0.02977 -0.02919
F32 0.00161 0.00126 0.00094
F33 0.00743 0.00060 0.00669
F34 -0.00036 0.00117 -0.00217
F35 0.00023 0.00247 -0.00479
F36 0.00079 -0.00113 -0.00258
F37 0.00026 -0.00045 -0.00239
F38 -0.00039 -0.00040 0.00563
F39 0.00019 -0.00016 -0.00191
F40 0.01177 0.02910 0.15828
F41 0.00088 0.00750 0.00342
F42 0.00035 -0.00064 -0.00702
F43 0.01360 -0.00264 -0.01133
F44 -0.00072 -0.00039 0.00149
Ti1 0.00057 -0.00024 0.00770
Ti2 -0.00212 0.00189 0.00973
Mn1 -0.00400 0.01234 -0.00601
Mn2 0.00035 -0.00038 0.00703
Mn3 0.00001 0.00068 0.00803
Fe1 0.00071 0.00016 -0.00139
Fe2 -0.00242 -0.01402 -0.00590
Zr1 -0.00980 0.00164 -0.00102
Zr2 0.00710 0.01250 -0.03549
Sn1 0.00190 0.00154 -0.00583
Sn2 -0.00745 -0.01931 -0.05005
Sn3 0.00141 -0.00188 -0.00482

F41 moved by 0.01500 0.00001 0.00001
F1 -0.00048 0.00034 0.00176
F2 -0.00087 -0.00108 -0.00216
F3 -0.00029 0.00070 0.00025
F4 0.00149 0.00003 -0.00077
F5 0.00129 0.00021 -0.00083
F6 -0.00089 -0.00072 -0.00202
F7 -0.00022 -0.00008 -0.00016
F8 -0.00117 0.00021 0.00460
F9 -0.00027 -0.00061 0.00003
F10 -0.00042 0.00027 -0.00160
F11 0.01026 0.01619 0.00066
F12 -0.00268 -0.00189 -0.00145
F13 0.00190 -0.00029 0.00248
F14 -0.00020 0.00135 0.00031
F15 0.00155 -0.00055 -0.00116
F16 -0.00028 0.00043 -0.00080
F17 -0.00052 -0.00136 -0.00132
F18 0.00101 -0.00561 0.01191
F19 0.00321 -0.00024 0.00216
F20 0.00022 0.00096 -0.00023
F21 0.00077 0.00019 0.00052
F22 0.00970 -0.01151 0.00246
F23 -0.00272 0.00364 0.00162
F24 0.00119 0.00062 -0.00423
F25 0.00001 -0.00040 0.00018
F26 -0.00222 -0.00144 -0.00196
F27 -0.00107 0.00008 0.00362
F28 0.00071 0.00025 -0.00100
F29 0.00083 -0.00022 -0.00065
F30 0.00129 -0.00553 0.00090
F31 -0.00027 -0.00048 0.00016
F32 0.00000 0.00031 0.00007
F33 0.02403 -0.01449 0.00454
F34 0.00130 0.00109 -0.00035
F35 0.00030 0.00224 -0.00275
F36 0.00017 0.00016 -0.00062
F37 -0.00055 -0.00024 -0.00096
F38 -0.00353 0.00014 0.00014
F39 0.00028 0.00108 -0.00043
F40 -0.00184 -0.00052 0.00093
F41 -0.07214 -0.02362 -0.00644
F42 0.00052 -0.00013 0.00118
F43 -0.00023 0.00017 -0.00036
F44 0.00897 0.00345 0.00078
Ti1 0.00040 0.00070 -0.00526
Ti2 -0.00092 0.00146 -0.00162
Mn1 -0.01287 0.00198 0.00087
Mn2 0.00041 0.00072 -0.00002
Mn3 -0.00006 -0.00039 -0.00216
Fe1 0.00087 -0.00083 0.00080
Fe2 -0.00042 -0.00022 0.00178
Zr1 -0.00064 -0.00033 0.00102
Zr2 0.02324 -0.02397 0.00603
Sn1 0.02116 0.05778 -0.00689
Sn2 0.00263 -0.00019 -0.00248
Sn3 -0.01191 0.00019 -0.00107

F41 moved by -0.01500 -0.00001 -0.00001
F1 -0.00169 0.00063 0.00175
F2 -0.00096 -0.00126 -0.00199
F3 -0.00016 0.00085 -0.00132
F4 -0.00021 0.00004 -0.00111
F5 -0.00057 0.00041 -0.00161
F6 -0.00071 0.00078 -0.00218
F7 -0.00013 0.00014 0.00000
F8 -0.00229 -0.00227 0.00402
F9 -0.00037 -0.00052 -0.00012
F10 -0.00041 0.00032 -0.00090
F11 -0.00983 -0.01635 0.00150
F12 0.00051 0.00216 0.00369
F13 -0.00110 -0.00083 -0.00872
F14 0.00029 0.00033 -0.00016
F15 0.00152 -0.00045 -0.00111
F16 0.00043 -0.00105 0.00130
F17 -0.00058 -0.00107 -0.00123
F18 -0.00123 0.00682 -0.01114
F19 -0.00543 -0.00059 0.00177
F20 -0.00020 0.00083 -0.00010
F21 -0.00111 0.00035 -0.00062
F22 -0.01023 0.00741 0.00158
F23 0.00380 -0.00094 0.00483
F24 0.00133 0.00095 -0.00438
F25 -0.00007 -0.00030 0.00009
F26 -0.00022 -0.00142 -0.00216
F27 0.00022 0.00336 0.00309
F28 0.00062 0.00025 -0.00089
F29 -0.00050 0.00010 0.00009
F30 0.00073 0.00241 0.00191
F31 -0.00026 0.00025 0.00002
F32 0.00009 0.00026 -0.00002
F33 -0.02185 0.00862 0.00507
F34 -0.00126 0.00165 0.00099
F35 0.00007 0.00224 -0.00126
F36 -0.00002 0.00009 -0.00049
F37 -0.00048 -0.00031 -0.00086
F38 0.00282 -0.00073 -0.00088
F39 0.00036 -0.00039 -0.00074
F40 0.00016 0.00028 -0.00044
F41 0.07590 0.02465 0.00981
F42 0.00063 -0.00018 0.00095
F43 -0.00007 -0.00023 -0.00020
F44 -0.00745 -0.00311 0.00098
Ti1 -0.00044 0.00041 0.00229
Ti2 -0.00109 0.00019 -0.00175
Mn1 0.01106 -0.00302 -0.00074
Mn2 0.00047 0.00060 -0.00193
Mn3 0.00004 0.00039 -0.00245
Fe1 0.00021 -0.00064 0.00139
Fe2 0.00044 -0.00078 0.00084
Zr1 0.00169 0.00039 0.00045
Zr2 -0.02099 0.02574 -0.00127
Sn1 -0.01869 -0.05452 0.00201
Sn2 -0.00193 -0.00057 0.00138
Sn3 0.00912 -0.00236 0.00097

F41 moved by 0.00641 0.01356 0.00001
F1 -0.00112 0.00063 0.00162
F2 0.00030 0.00057 -0.00253
F3 -0.00029 0.00051 0.00134
F4 0.00089 -0.00024 -0.00080
F5 0.00043 0.00043 -0.00447
F6 -0.00146 -0.00026 -0.00260
F7 -0.00228 -0.00010 0.00096
F8 -0.00156 0.01196 0.00546
F9 -0.00038 -0.00015 -0.00109
F10 -0.00038 0.00021 -0.00120
F11 0.03213 0.02454 0.00086
F12 -0.00484 0.00922 0.01564
F13 0.00094 -0.00199 0.00015
F14 0.00022 -0.00305 -0.00022
F15 0.00128 -0.00003 -0.00102
F16 0.00151 -0.00063 -0.00198
F17 -0.00079 -0.00073 -0.00107
F18 -0.00636 -0.00018 -0.01314
F19 -0.00028 -0.00496 0.00180
F20 0.00008 -0.00062 -0.00034
F21 -0.00161 0.00045 -0.00146
F22 -0.01881 0.00373 0.00209
F23 0.00234 0.01351 -0.01663
F24 0.00014 0.00237 -0.00473
F25 0.00011 0.00310 0.00092
F26 -0.00174 -0.00232 -0.00207
F27 -0.01310 0.00482 0.00296
F28 0.00120 0.00027 -0.00157
F29 0.00019 0.00047 0.00090
F30 0.00241 0.01351 0.00298
F31 -0.00055 0.00217 -0.00078
F32 0.00214 0.00051 0.00090
F33 -0.00455 -0.00855 0.00559
F34 0.00051 0.00210 0.00243
F35 0.00054 0.00094 -0.00221
F36 0.00005 -0.00040 -0.00115
F37 -0.00108 0.00040 -0.00133
F38 0.00021 0.01144 0.02948
F39 0.00044 0.00007 -0.00031
F40 0.00072 0.00243 -0.00722
F41 -0.05394 -0.31689 0.01671
F42 0.00064 -0.00012 -0.00014
F43 0.00065 0.00050 -0.00121
F44 0.01842 0.00330 0.00134
Ti1 0.00101 0.00409 -0.00413
Ti2 0.00175 -0.00250 -0.00049
Mn1 0.00006 -0.00227 0.00076
Mn2 -0.00002 0.00258 -0.00048
Mn3 -0.00145 -0.00219 -0.00074
Fe1 -0.00035 -0.00033 -0.01065
Fe2 0.00006 -0.00119 0.00061
Zr1 -0.00041 -0.00103 0.00449
Zr2 0.00217 0.03067 -0.00095
Sn1 0.04963 0.20364 -0.02016
Sn2 -0.00002 -0.00015 0.01017
Sn3 -0.00578 -0.00424 -0.00129

F41 moved by -0.00641 -0.01356 -0.00001
F1 -0.00105 0.00033 0.00188
F2 -0.00213 -0.00291 -0.00164
F3 -0.00018 0.00103 -0.00237
F4 0.00042 0.00031 -0.00108
F5 0.00028 0.00022 0.00204
F6 -0.00014 0.00029 -0.00160
F7 0.00193 0.00016 -0.00112
F8 -0.00191 -0.01414 0.00315
F9 -0.00026 -0.00098 0.00100
F10 -0.00044 0.00037 -0.00129
F11 -0.03279 -0.02536 0.00132
F12 0.00280 -0.00908 -0.01382
F13 -0.00009 0.00088 -0.00616
F14 -0.00013 0.00472 0.00038
F15 0.00178 -0.00098 -0.00126
F16 -0.00135 0.00005 0.00246
F17 -0.00031 -0.00169 -0.00148
F18 0.00617 0.00172 0.01368
F19 -0.00176 0.00406 0.00212
F20 -0.00006 0.00241 0.00000
F21 0.00126 0.00009 0.00135
F22 0.01822 -0.00811 0.00195
F23 -0.00123 -0.01071 0.02254
F24 0.00239 -0.00081 -0.00390
F25 -0.00017 -0.00379 -0.00064
F26 -0.00073 -0.00053 -0.00204
F27 0.01264 -0.00138 0.00375
F28 0.00014 0.00021 -0.00032
F29 0.00015 -0.00061 -0.00147
F30 -0.00042 -0.01681 -0.00020
F31 0.00003 -0.00240 0.00097
F32 -0.00204 0.00006 -0.00085
F33 0.00562 0.00338 0.00405
F34 -0.00050 0.00068 -0.00178
F35 -0.00017 0.00354 -0.00178
F36 0.00010 0.00065 0.00004
F37 0.00005 -0.00096 -0.00049
F38 -0.00095 -0.01187 -0.02957
F39 0.00019 0.00065 -0.00085
F40 -0.00242 -0.00267 0.00786
F41 0.05251 0.30161 -0.01237
F42 0.00051 -0.00018 0.00226
F43 -0.00095 -0.00055 0.00065
F44 -0.01672 -0.00303 0.00045
Ti1 -0.00102 -0.00297 0.00101
Ti2 -0.00377 0.00417 -0.00285
Mn1 -0.00206 0.00147 -0.00063
Mn2 0.00089 -0.00125 -0.00148
Mn3 0.00142 0.00218 -0.00384
Fe1 0.00143 -0.00112 0.01275
Fe2 -0.00006 0.00021 0.00201
Zr1 0.00145 0.00106 -0.00302
Zr2 0.00175 -0.03297 0.00619
Sn1 -0.04218 -0.17975 0.01409
Sn2 0.00072 -0.00068 -0.01129
Sn3 0.00313 0.00178 0.00124

F41 moved by 0.00221 0.00243 0.01464
F1 -0.00101 0.00039 0.00089
F2 -0.00109 -0.00128 -0.00155
F3 -0.00029 0.00064 0.00300
F4 0.00140 0.00001 -0.00034
F5 0.00038 0.00026 -0.00276
F6 -0.00065 -0.00068 -0.00159
F7 -0.00136 0.00011 0.00065
F8 -0.00171 0.00016 0.00323
F9 -0.00038 -0.00067 0.00189
F10 -0.00045 0.00027 0.00073
F11 0.00490 0.00442 -0.00258
F12 -0.00390 0.01054 0.00267
F13 0.00337 -0.00033 0.00413
F14 0.00002 0.00081 0.00115
F15 0.00146 -0.00041 -0.00080
F16 -0.00103 -0.00111 0.00121
F17 -0.00064 -0.00102 -0.00092
F18 0.00907 -0.01346 0.01658
F19 -0.00100 -0.00089 0.00132
F20 0.00010 0.00092 0.00002
F21 0.00118 0.00005 0.00110
F22 -0.00074 -0.00253 -0.00014
F23 -0.00170 -0.00836 0.00688
F24 0.00130 0.00077 -0.00372
F25 0.00005 0.00101 0.00088
F26 -0.00161 -0.00144 -0.00136
F27 -0.00174 0.00207 0.00272
F28 0.00055 -0.00009 -0.00055
F29 0.00009 -0.00009 -0.00148
F30 0.00115 -0.00070 0.00121
F31 -0.00038 -0.00026 0.00028
F32 0.00129 0.00044 0.00066
F33 -0.00057 -0.00326 0.00226
F34 0.00018 0.00152 -0.00005
F35 -0.00026 0.00223 -0.00106
F36 0.00011 0.00031 0.00027
F37 -0.00046 -0.00038 -0.00051
F38 0.00136 0.01393 0.01414
F39 0.00039 0.00113 -0.00002
F40 -0.00090 -0.00087 -0.00251
F41 -0.02116 -0.03754 -0.04685
F42 0.00051 -0.00032 0.00309
F43 -0.00011 -0.00022 0.00016
F44 0.00459 0.00118 -0.00061
Ti1 -0.00090 0.00082 -0.00888
Ti2 -0.00110 0.00105 -0.00439
Mn1 -0.00242 -0.00054 0.00287
Mn2 0.00081 0.00067 -0.00386
Mn3 0.00017 -0.00007 -0.00460
Fe1 0.00011 -0.00193 -0.00684
Fe2 0.00019 -0.00066 0.00015
Zr1 0.00061 0.00000 -0.00125
Zr2 0.00403 -0.00006 0.01945
Sn1 0.00848 0.03214 0.00813
Sn2 0.00214 0.00294 -0.00531
Sn3 -0.00242 -0.00162 0.00282

F41 moved by -0.00221 -0.00243 -0.01464
F1 -0.00117 0.00059 0.00262
F2 -0.00074 -0.00107 -0.00259
F3 -0.00017 0.00090 -0.00406
F4 -0.00012 0.00006 -0.00154
F5 0.00034 0.00037 0.00026
F6 -0.00095 0.00075 -0.00261
F7 0.00099 -0.00006 -0.00081
F8 -0.00176 -0.00218 0.00538
F9 -0.00026 -0.00045 -0.00196
F10 -0.00037 0.00032 -0.00323
F11 -0.00427 -0.00408 0.00477
F12 0.00184 -0.01059 -0.00054
F13 -0.00270 -0.00079 -0.01048
F14 0.00007 0.00087 -0.00099
F15 0.00161 -0.00060 -0.00148
F16 0.00117 0.00050 -0.00070
F17 -0.00046 -0.00142 -0.00163
F18 -0.00889 0.01431 -0.01543
F19 -0.00108 0.00002 0.00260
F20 -0.00008 0.00087 -0.00036
F21 -0.00151 0.00049 -0.00119
F22 0.00036 -0.00184 0.00418
F23 0.00288 0.01130 -0.00051
F24 0.00122 0.00080 -0.00487
F25 -0.00011 -0.00169 -0.00061
F26 -0.00083 -0.00141 -0.00275
F27 0.00094 0.00139 0.00397
F28 0.00078 0.00059 -0.00134
F29 0.00024 -0.00003 0.00090
F30 0.00088 -0.00243 0.00160
F31 -0.00015 0.00004 -0.00010
F32 -0.00118 0.00013 -0.00061
F33 0.00173 -0.00208 0.00741
F34 -0.00015 0.00124 0.00073
F35 0.00064 0.00225 -0.00295
F36 0.00004 -0.00007 -0.00137
F37 -0.00057 -0.00018 -0.00131
F38 -0.00199 -0.01397 -0.01446
F39 0.00025 -0.00045 -0.00114
F40 -0.00079 0.00062 0.00298
F41 0.02421 0.03783 0.05034
F42 0.00063 0.00001 -0.00095
F43 -0.00018 0.00017 -0.00072
F44 -0.00321 -0.00095 0.00235
Ti1 0.00088 0.00029 0.00591
Ti2 -0.00091 0.00059 0.00099
Mn1 0.00058 -0.00045 -0.00275
Mn2 0.00006 0.00065 0.00191
Mn3 -0.00020 0.00007 -0.00002
Fe1 0.00097 0.00045 0.00895
Fe2 -0.00018 -0.00034 0.00249
Zr1 0.00044 0.00005 0.00273
Zr2 -0.00171 0.00277 -0.01487
Sn1 -0.00536 -0.02984 -0.01345
Sn2 -0.00140 -0.00368 0.00419
Sn3 -0.00032 -0.00065 -0.00289

F42 moved by 0.01500 0.00001 0.00001
F1 -0.00113 0.00050 0.00177
F2 -0.00541 -0.00104 -0.00235
F3 -0.00020 0.00084 -0.00048
F4 0.00065 -0.00012 -0.00094
F5 0.00098 0.00025 -0.00137
F6 -0.00036 -0.00037 -0.00208
F7 0.00004 -0.00017 -0.00007
F8 -0.00167 -0.00102 0.00428
F9 0.00176 -0.00041 -0.00052
F10 -0.00037 0.00027 -0.00104
F11 0.00025 0.00012 0.00107
F12 -0.00115 0.00014 0.00117
F13 0.00042 -0.00063 -0.00308
F14 -0.00346 0.00226 -0.00053
F15 0.00942 -0.00142 0.00699
F16 0.00017 -0.00111 0.00113
F17 0.00015 -0.00106 -0.00124
F18 -0.00079 0.00062 -0.00046
F19 -0.00101 -0.00045 0.00196
F20 0.00079 0.00054 0.00011
F21 0.01596 0.00043 -0.01408
F22 -0.00016 -0.00218 0.00202
F23 0.00061 0.00142 0.00310
F24 0.00190 0.00076 -0.00399
F25 0.00155 0.00042 0.00025
F26 -0.00137 -0.00131 -0.00199
F27 -0.00035 0.00173 0.00326
F28 -0.00138 0.00106 -0.00125
F29 0.00013 -0.00012 -0.00055
F30 0.00089 -0.00155 0.00134
F31 -0.00227 -0.00388 -0.00215
F32 -0.00021 0.00064 0.00006
F33 0.00074 -0.00271 0.00475
F34 0.00009 0.00134 0.00022
F35 0.00020 0.00229 -0.00198
F36 0.00422 0.00003 0.00107
F37 0.00681 0.00020 -0.00601
F38 -0.00034 -0.00020 -0.00040
F39 -0.00183 -0.00150 -0.00192
F40 -0.00148 -0.00014 0.00059
F41 0.00130 -0.00008 0.00165
F42 -0.05206 -0.00939 0.00624
F43 0.01977 0.00808 0.01616
F44 0.00064 0.00015 0.00084
Ti1 0.00025 0.00138 -0.00158
Ti2 -0.01175 0.00099 -0.00223
Mn1 -0.00082 -0.00057 0.00019
Mn2 0.00029 0.00027 -0.00118
Mn3 0.01819 0.00166 -0.01978
Fe1 0.00024 -0.00175 0.00116
Fe2 0.00054 0.00065 0.00147
Zr1 -0.01514 0.00153 -0.00185
Zr2 0.00190 0.00131 0.00263
Sn1 0.00166 0.00170 -0.00224
Sn2 0.01396 0.00066 0.01162
Sn3 -0.00179 -0.00104 0.00024

F42 moved by -0.01500 -0.00001 -0.00001
F1 -0.00105 0.00048 0.00175
F2 0.00358 -0.00131 -0.00174
F3 -0.00026 0.00070 -0.00059
F4 0.00064 0.00019 -0.00094
F5 -0.00026 0.00038 -0.00112
F6 -0.00124 0.00039 -0.00212
F7 -0.00039 0.00023 -0.00009
F8 -0.00179 -0.00100 0.00434
F9 -0.00239 -0.00072 0.00044
F10 -0.00045 0.00033 -0.00147
F11 0.00031 0.00015 0.00106
F12 -0.00100 0.00007 0.00103
F13 0.00040 -0.00050 -0.00305
F14 0.00354 -0.00068 0.00078
F15 -0.00622 0.00039 -0.00907
F16 0.00000 0.00051 -0.00065
F17 -0.00125 -0.00135 -0.00131
F18 0.00062 0.00065 0.00113
F19 -0.00107 -0.00041 0.00196
F20 -0.00077 0.00128 -0.00046
F21 -0.01596 0.00011 0.01354
F22 -0.00025 -0.00215 0.00203
F23 0.00051 0.00133 0.00333
F24 0.00062 0.00081 -0.00459
F25 -0.00162 -0.00114 0.00002
F26 -0.00107 -0.00155 -0.00213
F27 -0.00043 0.00173 0.00343
F28 0.00272 -0.00050 -0.00068
F29 0.00020 -0.00001 -0.00002
F30 0.00112 -0.00163 0.00146
F31 0.00171 0.00372 0.00239
F32 0.00031 -0.00007 -0.00001
F33 0.00057 -0.00269 0.00491
F34 -0.00006 0.00141 0.00045
F35 0.00018 0.00219 -0.00202
F36 -0.00416 0.00024 -0.00220
F37 -0.00802 -0.00078 0.00435
F38 -0.00035 -0.00032 -0.00027
F39 0.00250 0.00212 0.00070
F40 -0.00021 -0.00010 -0.00008
F41 0.00141 -0.00029 0.00180
F42 0.05265 0.00928 -0.00342
F43 -0.02053 -0.00850 -0.01721
F44 0.00073 0.00008 0.00091
Ti1 -0.00027 -0.00022 -0.00142
Ti2 0.00973 0.00066 -0.00119
Mn1 -0.00101 -0.00040 -0.00007
Mn2 0.00058 0.00102 -0.00076
Mn3 -0.01772 -0.00149 0.01422
Fe1 0.00083 0.00032 0.00099
Fe2 -0.00054 -0.00170 0.00116
Zr1 0.01617 -0.00148 0.00338
Zr2 0.00071 0.00076 0.00210
Sn1 0.00190 0.00202 -0.00269
Sn2 -0.01293 -0.00135 -0.01200
Sn3 -0.00098 -0.00122 -0.00031

F42 moved by 0.00641 0.01356 0.00001
F1 -0.00116 0.00055 0.00171
F2 -0.00268 -0.00505 -0.00305
F3 -0.00028 0.00166 0.00018
F4 -0.00153 0.00061 -0.00094
F5 0.00058 0.00025 -0.00159
F6 -0.00069 0.00128 -0.00200
F7 -0.00221 0.00079 -0.00017
F8 -0.00162 -0.00094 0.00412
F9 0.00049 -0.00092 0.00013
F10 -0.00021 0.00103 -0.00094
F11 0.00029 0.00002 0.00102
F12 -0.00107 0.00005 0.00105
F13 0.00036 -0.00019 -0.00219
F14 -0.00105 0.01990 -0.01483
F15 0.00375 -0.00231 0.00171
F16 -0.00093 -0.00168 0.00043
F17 -0.00020 -0.00152 -0.00106
F18 -0.00045 -0.00012 -0.00100
F19 -0.00106 -0.00023 0.00193
F20 0.00037 0.00133 -0.00010
F21 0.00779 -0.00224 -0.00644
F22 -0.00038 -0.00214 0.00197
F23 0.00073 0.00150 0.00292
F24 0.00152 0.00079 -0.00420
F25 0.00092 0.00125 0.00019
F26 0.00086 -0.00075 -0.00195
F27 -0.00040 0.00164 0.00328
F28 0.00052 0.00989 -0.00918
F29 0.00018 0.00016 -0.00002
F30 0.00088 -0.00159 0.00133
F31 -0.00195 0.00865 0.00819
F32 0.00187 0.00129 -0.00004
F33 0.00076 -0.00269 0.00463
F34 0.00005 0.00124 0.00031
F35 0.00017 0.00262 -0.00251
F36 -0.00040 -0.00076 -0.00090
F37 0.00350 -0.00096 -0.00337
F38 -0.00040 0.00008 -0.00150
F39 -0.00219 0.01017 0.00939
F40 -0.00113 -0.00081 0.00097
F41 0.00136 -0.00013 0.00153
F42 -0.03021 -0.05674 0.00808
F43 0.01877 0.00299 0.01418
F44 0.00089 0.00018 0.00076
Ti1 0.00044 -0.00547 -0.00349
Ti2 -0.00546 0.00137 -0.00213
Mn1 -0.00078 -0.00087 0.00018
Mn2 0.00027 -0.00373 -0.00090
Mn3 0.00890 0.01642 -0.02068
Fe1 0.00133 -0.00827 0.00226
Fe2 -0.00064 -0.00516 0.00035
Zr1 -0.00727 0.00407 -0.00018
Zr2 0.00178 0.00201 0.00303
Sn1 0.00146 0.00137 -0.00120
Sn2 0.00719 0.01107 0.01027
Sn3 -0.00162 -0.00092 0.00044

F42 moved by -0.00641 -0.01356 -0.00001
F1 -0.00101 0.00043 0.00181
F2 0.00084 0.00272 -0.00103
F3 -0.00018 -0.00012 -0.00124
F4 0.00282 -0.00054 -0.00094
F5 0.00014 0.00037 -0.00088
F6 -0.00091 -0.00121 -0.00221
F7 0.00185 -0.00073 0.00000
F8 -0.00184 -0.00107 0.00450
F9 -0.00113 -0.00020 -0.00022
F10 -0.00061 -0.00044 -0.00157
F11 0.00027 0.00025 0.00112
F12 -0.00107 0.00017 0.00114
F13 0.00045 -0.00093 -0.00393
F14 0.00108 -0.01776 0.01454
F15 -0.00070 0.00129 -0.00400
F16 0.00108 0.00107 0.00006
F17 -0.00090 -0.00092 -0.00148
F18 0.00027 0.00138 0.00167
F19 -0.00102 -0.00064 0.00199
F20 -0.00035 0.00046 -0.00024
F21 -0.00811 0.00271 0.00631
F22 -0.00004 -0.00220 0.00208
F23 0.00039 0.00125 0.00352
F24 0.00100 0.00078 -0.00441
F25 -0.00098 -0.00192 0.00008
F26 -0.00331 -0.00211 -0.00217
F27 -0.00038 0.00181 0.00342
F28 0.00084 -0.00965 0.00753
F29 0.00014 -0.00028 -0.00055
F30 0.00113 -0.00159 0.00147
F31 0.00149 -0.00900 -0.00819
F32 -0.00177 -0.00072 0.00009
F33 0.00055 -0.00271 0.00503
F34 -0.00002 0.00151 0.00036
F35 0.00021 0.00186 -0.00148
F36 0.00057 0.00100 -0.00020
F37 -0.00456 0.00043 0.00157
F38 -0.00029 -0.00060 0.00081
F39 0.00275 -0.00932 -0.01033
F40 -0.00056 0.00057 -0.00046
F41 0.00136 -0.00025 0.00192
F42 0.03130 0.05569 -0.00542
F43 -0.01950 -0.00311 -0.01510
F44 0.00048 0.00005 0.00100
Ti1 -0.00045 0.00656 0.00048
Ti2 0.00345 0.00028 -0.00125
Mn1 -0.00105 -0.00010 -0.00006
Mn2 0.00059 0.00508 -0.00104
Mn3 -0.00858 -0.01597 0.01526
Fe1 -0.00024 0.00675 -0.00010
Fe2 0.00064 0.00416 0.00229
Zr1 0.00831 -0.00403 0.00165
Zr2 0.00083 0.00007 0.00169
Sn1 0.00210 0.00234 -0.00372
Sn2 -0.00626 -0.01159 -0.01064
Sn3 -0.00114 -0.00133 -0.00052

F42 moved by 0.00221 0.00243 0.01464
F1 -0.00062 0.00029 0.00562
F2 -0.00451 -0.00380 0.02151
F3 0.00030 0.00111 -0.01171
F4 0.00125 0.00030 -0.00257
F5 0.00080 0.00072 0.00521
F6 -0.00070 0.00019 -0.00334
F7 -0.00004 0.00045 -0.00036
F8 -0.00265 -0.00061 0.00724
F9 0.00103 0.00009 -0.01345
F10 -0.00007 0.00047 -0.01064
F11 0.00126 0.00058 0.00379
F12 -0.00014 0.00095 0.00769
F13 0.00029 0.00011 -0.00181
F14 -0.00094 -0.03009 0.00899
F15 0.01839 -0.00201 0.00532
F16 0.00473 -0.00181 0.00343
F17 -0.00022 0.00173 -0.00273
F18 -0.00017 0.00102 0.00846
F19 -0.00096 -0.00144 0.00328
F20 -0.00035 -0.00151 0.00031
F21 -0.02791 -0.00047 0.00911
F22 -0.00044 -0.00230 0.00325
F23 -0.00067 -0.00018 0.00627
F24 0.00151 0.00100 -0.00296
F25 0.00146 0.00165 0.00043
F26 -0.00218 -0.00110 -0.00317
F27 -0.00103 0.00197 0.00555
F28 0.00018 -0.01769 -0.00164
F29 0.00038 0.00076 0.00689
F30 0.00198 -0.00136 0.00360
F31 -0.00181 0.02517 0.00852
F32 -0.00071 0.00042 0.00015
F33 -0.00032 -0.00275 0.00688
F34 -0.00111 0.00263 0.00360
F35 0.00032 0.00193 -0.00129
F36 0.00066 -0.00284 -0.00583
F37 -0.01021 -0.00080 -0.00151
F38 -0.00036 -0.00074 0.00538
F39 -0.00230 0.02529 0.00838
F40 -0.00132 0.00025 0.00846
F41 0.00147 -0.00152 0.00392
F42 -0.00251 -0.00490 -0.27692
F43 0.03383 0.01013 0.01088
F44 0.00052 -0.00033 0.00242
Ti1 0.00010 -0.01246 0.00560
Ti2 -0.00530 0.00019 0.00734
Mn1 -0.00227 0.00087 -0.01101
Mn2 0.00045 0.00720 0.00535
Mn3 -0.00601 -0.00472 0.10692
Fe1 -0.00089 0.00763 0.00422
Fe2 -0.00170 -0.00924 0.00266
Zr1 -0.00457 0.00641 0.00875
Zr2 0.00001 -0.00079 -0.01853
Sn1 0.00409 0.00561 -0.01531
Sn2 0.00934 0.00168 0.08213
Sn3 0.00064 -0.00330 -0.01273

F42 moved by -0.00221 -0.00243 -0.01464
F1 -0.00156 0.00068 -0.00211
F2 0.00255 0.00138 -0.02453
F3 -0.00075 0.00043 0.01063
F4 0.00002 -0.00022 0.00067
F5 -0.00008 -0.00010 -0.00764
F6 -0.00090 -0.00012 -0.00089
F7 -0.00030 -0.00040 0.00021
F8 -0.00083 -0.00141 0.00141
F9 -0.00170 -0.00121 0.01333
F10 -0.00076 0.00012 0.00812
F11 -0.00070 -0.00030 -0.00165
F12 -0.00199 -0.00073 -0.00549
F13 0.00053 -0.00123 -0.00435
F14 0.00108 0.03210 -0.00869
F15 -0.01499 0.00095 -0.00747
F16 -0.00467 0.00122 -0.00296
F17 -0.00089 -0.00414 0.00016
F18 -0.00001 0.00025 -0.00774
F19 -0.00112 0.00056 0.00064
F20 0.00037 0.00329 -0.00063
F21 0.02803 0.00104 -0.00918
F22 0.00003 -0.00203 0.00080
F23 0.00177 0.00291 0.00017
F24 0.00101 0.00057 -0.00568
F25 -0.00153 -0.00234 -0.00015
F26 -0.00025 -0.00176 -0.00096
F27 0.00025 0.00149 0.00115
F28 0.00115 0.01815 -0.00048
F29 -0.00005 -0.00089 -0.00741
F30 0.00004 -0.00183 -0.00079
F31 0.00138 -0.02586 -0.00839
F32 0.00079 0.00015 -0.00009
F33 0.00163 -0.00265 0.00279
F34 0.00113 0.00015 -0.00293
F35 0.00006 0.00255 -0.00273
F36 -0.00042 0.00311 0.00480
F37 0.00915 0.00024 -0.00046
F38 -0.00032 0.00022 -0.00600
F39 0.00285 -0.02416 -0.00938
F40 -0.00036 -0.00048 -0.00791
F41 0.00125 0.00115 -0.00046
F42 0.00621 0.00631 0.27985
F43 -0.03482 -0.01052 -0.01144
F44 0.00085 0.00055 -0.00065
Ti1 -0.00012 0.01354 -0.00847
Ti2 0.00323 0.00144 -0.01054
Mn1 0.00042 -0.00181 0.01108
Mn2 0.00042 -0.00591 -0.00724
Mn3 0.00444 0.00326 -0.09999
Fe1 0.00197 -0.00905 -0.00213
Fe2 0.00172 0.00826 -0.00009
Zr1 0.00563 -0.00642 -0.00746
Zr2 0.00257 0.00284 0.02321
Sn1 -0.00049 -0.00184 0.01031
Sn2 -0.00955 -0.00256 -0.09683
Sn3 -0.00337 0.00102 0.01259

F43 moved by 0.01500 0.00001 0.00001
F1 -0.00099 0.00036 0.00151
F2 -0.00132 -0.00128 -0.00022
F3 -0.00019 0.00221 -0.00205
F4 0.00092 -0.00011 -0.00123
F5 0.00107 0.00010 0.00669
F6 -0.00079 0.00174 -0.00298
F7 0.00310 -0.00113 0.00001
F8 -0.00190 -0.00071 0.00472
F9 0.00917 -0.00176 -0.01590
F10 -0.00039 -0.00169 -0.00071
F11 -0.00178 0.00042 0.00081
F12 -0.00105 -0.00007 -0.00032
F13 0.00039 -0.00033 -0.00361
F14 0.00038 0.00706 -0.00051
F15 0.00568 -0.00075 -0.00136
F16 -0.02493 0.00313 -0.00181
F17 -0.00022 -0.00214 -0.00216
F18 0.00098 0.00171 -0.00019
F19 -0.00107 -0.00137 0.00221
F20 0.00077 -0.01674 0.00364
F21 0.02012 0.00327 0.00068
F22 0.00016 -0.00213 0.00199
F23 0.00037 0.00140 0.00316
F24 0.00133 0.00101 -0.00647
F25 0.02388 0.02270 0.00869
F26 -0.00174 -0.00135 -0.00221
F27 0.00142 0.00179 0.00327
F28 0.00065 -0.00128 -0.00007
F29 0.00004 -0.00144 -0.00068
F30 0.00131 -0.00298 0.00062
F31 0.02856 -0.02913 -0.00575
F32 -0.00313 -0.00017 0.00013
F33 0.00182 -0.00266 0.00486
F34 -0.00012 0.00134 0.00016
F35 0.00022 0.00204 -0.00203
F36 -0.00413 -0.01466 -0.00888
F37 -0.00346 -0.00023 -0.00175
F38 -0.00042 0.00061 0.00109
F39 -0.00008 0.00259 -0.00003
F40 0.00262 0.00043 -0.01467
F41 0.00127 0.00074 0.00162
F42 0.02091 0.01168 0.03165
F43 -0.18020 0.00929 0.00322
F44 0.00035 0.00005 0.00095
Ti1 0.00038 -0.00276 0.00051
Ti2 -0.00231 0.00146 0.01028
Mn1 -0.00144 0.00140 0.00048
Mn2 0.00005 0.00351 -0.00092
Mn3 0.00299 0.00068 -0.01392
Fe1 0.00157 -0.01535 0.00143
Fe2 0.00288 0.02061 0.00355
Zr1 0.05208 -0.01340 0.00364
Zr2 -0.00090 -0.00167 0.00974
Sn1 0.00206 0.00103 -0.00340
Sn2 0.04432 0.01373 -0.01367
Sn3 -0.00127 -0.00080 -0.00380

F43 moved by -0.01500 -0.00001 -0.00001
F1 -0.00118 0.00061 0.00200
F2 -0.00051 -0.00107 -0.00392
F3 -0.00025 -0.00065 0.00100
F4 0.00037 0.00018 -0.00065
F5 -0.00033 0.00051 -0.00928
F6 -0.00080 -0.00171 -0.00122
F7 -0.00343 0.00115 -0.00017
F8 -0.00156 -0.00131 0.00390
F9 -0.01007 0.00067 0.01623
F10 -0.00045 0.00230 -0.00176
F11 0.00235 -0.00014 0.00133
F12 -0.00109 0.00029 0.00253
F13 0.00043 -0.00079 -0.00253
F14 -0.00030 -0.00536 0.00066
F15 -0.00262 -0.00026 -0.00090
F16 0.02518 -0.00438 0.00277
F17 -0.00088 -0.00028 -0.00038
F18 -0.00119 -0.00046 0.00087
F19 -0.00100 0.00051 0.00171
F20 -0.00076 0.01896 -0.00406
F21 -0.02065 -0.00275 -0.00079
F22 -0.00058 -0.00220 0.00206
F23 0.00075 0.00135 0.00327
F24 0.00119 0.00056 -0.00211
F25 -0.02476 -0.02412 -0.00881
F26 -0.00070 -0.00150 -0.00191
F27 -0.00222 0.00167 0.00342
F28 0.00066 0.00177 -0.00184
F29 0.00028 0.00132 0.00007
F30 0.00070 -0.00020 0.00219
F31 -0.02812 0.02806 0.00574
F32 0.00322 0.00088 -0.00005
F33 -0.00053 -0.00274 0.00480
F34 0.00015 0.00142 0.00051
F35 0.00016 0.00244 -0.00198
F36 0.00462 0.01501 0.00795
F37 0.00250 -0.00034 -0.00011
F38 -0.00026 -0.00114 -0.00177
F39 0.00071 -0.00189 -0.00114
F40 -0.00441 -0.00074 0.01510
F41 0.00144 -0.00112 0.00183
F42 -0.01937 -0.01162 -0.02880
F43 0.17873 -0.01514 -0.00047
F44 0.00101 0.00018 0.00081
Ti1 -0.00042 0.00386 -0.00350
Ti2 0.00019 0.00019 -0.01379
Mn1 -0.00039 -0.00237 -0.00035
Mn2 0.00084 -0.00223 -0.00102
Mn3 -0.00293 -0.00063 0.00932
Fe1 -0.00065 0.01394 0.00069
Fe2 -0.00271 -0.02169 -0.00095
Zr1 -0.05657 0.01676 -0.00341
Zr2 0.00354 0.00374 -0.00506
Sn1 0.00150 0.00271 -0.00152
Sn2 -0.03731 -0.01071 0.00973
Sn3 -0.00151 -0.00146 0.00376

F43 moved by 0.00641 0.01356 0.00001
F1 -0.00105 0.00048 0.00176
F2 -0.00119 -0.00132 -0.00106
F3 0.00050 0.00249 -0.00238
F4 0.00096 0.00026 -0.00110
F5 -0.00014 -0.00073 -0.00021
F6 -0.00060 0.00030 -0.00262
F7 0.00127 0.00139 0.00008
F8 -0.00173 -0.00133 0.00459
F9 0.00375 -0.00394 -0.00368
F10 -0.00111 0.00086 -0.00191
F11 -0.00034 -0.00007 0.00056
F12 -0.00099 0.00012 0.00044
F13 0.00045 -0.00039 -0.00376
F14 0.00130 0.00763 0.00007
F15 0.00338 -0.00078 -0.00099
F16 -0.01212 0.03310 -0.03395
F17 -0.00058 -0.00157 -0.00122
F18 0.00094 0.00049 -0.00110
F19 -0.00123 -0.00016 0.00179
F20 -0.00077 -0.00163 0.00095
F21 0.00143 -0.00029 -0.00008
F22 -0.00009 -0.00208 0.00204
F23 0.00049 0.00139 0.00305
F24 0.00133 0.00075 -0.00511
F25 0.02305 0.01178 0.00752
F26 -0.00124 -0.00111 -0.00242
F27 0.00014 0.00147 0.00330
F28 0.00018 -0.00095 -0.00131
F29 -0.00013 -0.00008 0.00064
F30 0.00110 -0.00221 0.00114
F31 -0.00302 -0.00731 0.00049
F32 -0.00089 0.00789 0.00218
F33 0.00105 -0.00268 0.00460
F34 -0.00007 0.00136 0.00015
F35 0.00017 0.00226 -0.00231
F36 -0.01119 0.00889 0.00204
F37 -0.00129 -0.00090 -0.00137
F38 -0.00002 0.00074 0.00125
F39 0.00023 0.00220 -0.00017
F40 -0.00083 -0.00261 -0.00299
F41 0.00150 0.00065 0.00140
F42 0.01690 0.00436 0.02278
F43 -0.06767 -0.13368 0.04291
F44 0.00052 0.00018 0.00102
Ti1 -0.00087 -0.00236 0.00116
Ti2 -0.00230 0.00277 0.00245
Mn1 -0.00079 -0.00065 -0.00037
Mn2 0.00101 0.00029 0.00017
Mn3 0.00256 0.00234 -0.00885
Fe1 -0.00388 -0.01595 0.00075
Fe2 0.00587 -0.00181 0.00069
Zr1 -0.00951 0.04308 -0.01067
Zr2 -0.00002 0.00146 0.00609
Sn1 0.00156 0.00079 -0.00326
Sn2 0.05489 0.04508 -0.02509
Sn3 -0.00086 -0.00026 -0.00011

F43 moved by -0.00641 -0.01356 -0.00001
F1 -0.00113 0.00050 0.00175
F2 -0.00064 -0.00103 -0.00307
F3 -0.00098 -0.00096 0.00135
F4 0.00032 -0.00020 -0.00078
F5 0.00087 0.00136 -0.00221
F6 -0.00100 -0.00022 -0.00159
F7 -0.00167 -0.00134 -0.00024
F8 -0.00174 -0.00067 0.00404
F9 -0.00437 0.00286 0.00351
F10 0.00029 -0.00028 -0.00059
F11 0.00090 0.00034 0.00157
F12 -0.00115 0.00009 0.00176
F13 0.00037 -0.00073 -0.00237
F14 -0.00121 -0.00591 0.00008
F15 -0.00028 -0.00023 -0.00129
F16 0.01175 -0.03291 0.03331
F17 -0.00052 -0.00087 -0.00134
F18 -0.00111 0.00077 0.00178
F19 -0.00085 -0.00071 0.00213
F20 0.00079 0.00328 -0.00125
F21 -0.00160 0.00086 -0.00002
F22 -0.00033 -0.00225 0.00201
F23 0.00063 0.00136 0.00338
F24 0.00120 0.00082 -0.00351
F25 -0.02384 -0.01263 -0.00755
F26 -0.00120 -0.00175 -0.00169
F27 -0.00092 0.00199 0.00340
F28 0.00116 0.00144 -0.00058
F29 0.00046 -0.00005 -0.00121
F30 0.00092 -0.00097 0.00167
F31 0.00236 0.00716 -0.00028
F32 0.00102 -0.00760 -0.00224
F33 0.00026 -0.00272 0.00507
F34 0.00010 0.00140 0.00052
F35 0.00021 0.00222 -0.00169
F36 0.01109 -0.00853 -0.00309
F37 0.00025 0.00034 -0.00047
F38 -0.00067 -0.00126 -0.00195
F39 0.00040 -0.00150 -0.00100
F40 -0.00092 0.00233 0.00353
F41 0.00121 -0.00103 0.00205
F42 -0.01528 -0.00460 -0.02007
F43 0.06339 0.13144 -0.04041
F44 0.00086 0.00004 0.00074
Ti1 0.00087 0.00347 -0.00419
Ti2 0.00026 -0.00113 -0.00576
Mn1 -0.00104 -0.00032 0.00048
Mn2 -0.00015 0.00105 -0.00212
Mn3 -0.00254 -0.00234 0.00419
Fe1 0.00503 0.01452 0.00141
Fe2 -0.00593 0.00084 0.00196
Zr1 0.01053 -0.04349 0.01214
Zr2 0.00262 0.00062 -0.00138
Sn1 0.00201 0.00293 -0.00165
Sn2 -0.04917 -0.04381 0.02174
Sn3 -0.00190 -0.00200 0.00000

F43 moved by 0.00221 0.00243 0.01464
F1 -0.00111 0.00052 0.00264
F2 -0.00097 -0.00115 -0.00018
F3 -0.00048 0.00066 -0.00260
F4 0.00096 0.00004 -0.00094
F5 0.00137 0.00005 -0.00025
F6 -0.00100 -0.00070 -0.00187
F7 0.00037 0.00017 -0.00077
F8 -0.00169 -0.00054 0.00496
F9 -0.00430 0.00095 -0.00147
F10 -0.00029 0.00033 -0.00281
F11 0.00087 0.00008 0.00205
F12 -0.00099 0.00036 0.00337
F13 0.00034 -0.00060 -0.00194
F14 -0.00041 0.00172 -0.00161
F15 0.00188 -0.00053 -0.00041
F16 -0.00130 -0.03224 0.01266
F17 -0.00068 -0.00037 -0.00110
F18 -0.00101 0.00007 0.00058
F19 -0.00096 -0.00086 0.00234
F20 0.00014 -0.00087 -0.00040
F21 0.00288 0.00075 -0.00097
F22 -0.00028 -0.00221 0.00234
F23 0.00054 0.00125 0.00422
F24 0.00119 0.00079 -0.00250
F25 0.01208 0.00746 -0.00076
F26 -0.00165 -0.00155 -0.00194
F27 -0.00083 0.00180 0.00398
F28 0.00123 -0.00156 -0.00013
F29 0.00014 0.00014 0.00010
F30 0.00098 -0.00079 0.00214
F31 -0.00145 -0.00007 -0.00414
F32 -0.00022 0.00286 -0.00066
F33 0.00031 -0.00289 0.00537
F34 0.00000 0.00153 0.00145
F35 0.00025 0.00222 -0.00122
F36 -0.00877 0.00957 -0.00395
F37 -0.00250 0.00047 0.00144
F38 -0.00040 -0.00022 -0.00009
F39 0.00028 0.00203 -0.00007
F40 -0.00818 -0.00116 0.01092
F41 0.00130 -0.00094 0.00227
F42 0.02146 0.00973 0.01450
F43 -0.02302 0.02085 -0.07474
F44 0.00063 0.00012 0.00117
Ti1 0.00030 0.00010 -0.00248
Ti2 0.00197 0.00023 -0.00582
Mn1 -0.00082 -0.00077 -0.00206
Mn2 0.00018 0.00191 -0.00182
Mn3 -0.00104 -0.00045 -0.01071
Fe1 0.00099 -0.00383 0.00508
Fe2 0.00010 0.00015 0.00518
Zr1 0.01889 -0.00925 0.02790
Zr2 0.00288 0.00228 -0.00498
Sn1 0.00188 0.00216 -0.00521
Sn2 -0.01010 -0.00866 0.02783
Sn3 -0.00196 -0.00113 -0.00389

F43 moved by -0.00221 -0.00243 -0.01464
F1 -0.00107 0.00045 0.00088
F2 -0.00085 -0.00119 -0.00396
F3 0.00001 0.00088 0.00153
F4 0.00032 0.00003 -0.00094
F5 -0.00065 0.00059 -0.00220
F6 -0.00061 0.00076 -0.00233
F7 -0.00074 -0.00011 0.00061
F8 -0.00178 -0.00147 0.00367
F9 0.00360 -0.00205 0.00134
F10 -0.00053 0.00026 0.00029
F11 -0.00032 0.00020 0.00009
F12 -0.00115 -0.00015 -0.00118
F13 0.00047 -0.00052 -0.00419
F14 0.00049 -0.00006 0.00177
F15 0.00118 -0.00048 -0.00186
F16 0.00154 0.03222 -0.01213
F17 -0.00042 -0.00206 -0.00146
F18 0.00084 0.00120 0.00012
F19 -0.00112 -0.00001 0.00158
F20 -0.00012 0.00260 0.00007
F21 -0.00314 -0.00020 0.00085
F22 -0.00014 -0.00212 0.00171
F23 0.00058 0.00150 0.00222
F24 0.00133 0.00078 -0.00611
F25 -0.01233 -0.00823 0.00110
F26 -0.00080 -0.00131 -0.00218
F27 0.00006 0.00165 0.00272
F28 0.00012 0.00204 -0.00175
F29 0.00018 -0.00026 -0.00066
F30 0.00103 -0.00240 0.00066
F31 0.00079 -0.00004 0.00436
F32 0.00032 -0.00234 0.00071
F33 0.00100 -0.00251 0.00429
F34 0.00002 0.00123 -0.00078
F35 0.00013 0.00226 -0.00279
F36 0.00885 -0.00924 0.00276
F37 0.00143 -0.00099 -0.00318
F38 -0.00028 -0.00030 -0.00057
F39 0.00036 -0.00133 -0.00110
F40 0.00672 0.00093 -0.01072
F41 0.00141 0.00056 0.00118
F42 -0.01969 -0.00974 -0.01217
F43 0.02221 -0.02154 0.07333
F44 0.00074 0.00011 0.00059
Ti1 -0.00031 0.00101 -0.00051
Ti2 -0.00393 0.00141 0.00244
Mn1 -0.00102 -0.00019 0.00215
Mn2 0.00068 -0.00056 -0.00011
Mn3 0.00098 0.00043 0.00607
Fe1 0.00010 0.00238 -0.00292
Fe2 -0.00011 -0.00117 -0.00254
Zr1 -0.01766 0.00914 -0.02595
Zr2 -0.00028 -0.00023 0.00971
Sn1 0.00169 0.00157 0.00027
Sn2 0.01062 0.00776 -0.02858
Sn3 -0.00080 -0.00113 0.00379

F44 moved by 0.01500 0.00001 0.00001
F1 0.00573 0.00202 -0.00498
F2 -0.00201 -0.00136 -0.00168
F3 -0.00005 0.00081 -0.00239
F4 0.00131 -0.00014 -0.00118
F5 0.00052 -0.00150 -0.00115
F6 0.00022 -0.00020 -0.00215
F7 0.00429 -0.00009 -0.00043
F8 0.00778 -0.02284 0.00542
F9 -0.00022 -0.00071 -0.00059
F10 -0.00057 0.00022 -0.00042
F11 0.00073 -0.00011 0.00108
F12 -0.00113 0.00241 0.00184
F13 0.00154 -0.00076 -0.00384
F14 0.00001 0.00222 -0.00076
F15 0.00176 -0.00025 -0.00149
F16 0.00074 -0.00003 0.00016
F17 -0.00047 -0.00138 -0.00134
F18 0.00001 0.00282 -0.00041
F19 0.00666 -0.01511 0.00145
F20 -0.00007 -0.00100 0.00086
F21 -0.00047 0.00034 -0.00023
F22 0.05010 -0.00093 0.00084
F23 0.01134 0.00007 0.01614
F24 0.00237 0.00092 -0.00537
F25 -0.00007 -0.00248 -0.00087
F26 -0.00120 -0.00104 -0.00185
F27 0.00284 0.00311 0.00321
F28 0.00000 0.00067 -0.00094
F29 0.01188 0.00391 0.01502
F30 0.00678 0.01794 0.00046
F31 -0.00022 0.00125 0.00072
F32 -0.00396 0.00012 -0.00046
F33 -0.00463 -0.00072 0.00510
F34 0.00005 -0.00023 0.00110
F35 -0.00145 0.00154 -0.00249
F36 0.00024 -0.00005 -0.00062
F37 0.00009 -0.00059 -0.00079
F38 0.01734 -0.00305 -0.02409
F39 0.00036 0.00026 -0.00069
F40 -0.00084 0.00158 0.00141
F41 0.00949 0.01517 0.00188
F42 0.00052 0.00009 0.00087
F43 -0.00048 -0.00006 -0.00028
F44 -0.28111 -0.01262 0.00856
Ti1 -0.00266 0.00044 0.00012
Ti2 -0.00365 0.00133 -0.00027
Mn1 0.10370 0.01275 -0.01903
Mn2 0.00159 0.00045 -0.00036
Mn3 0.00123 -0.00013 -0.00250
Fe1 0.00095 0.00033 0.01281
Fe2 0.00110 -0.00006 -0.00738
Zr1 0.00017 0.00264 0.00087
Zr2 0.00224 -0.01943 -0.00102
Sn1 0.05146 -0.00210 0.01134
Sn2 0.00008 -0.00380 0.00005
Sn3 -0.00197 0.01732 0.00073

F44 moved by -0.01500 -0.00001 -0.00001
F1 -0.00812 -0.00113 0.00806
F2 0.00018 -0.00099 -0.00243
F3 -0.00040 0.00074 0.00134
F4 -0.00005 0.00021 -0.00070
F5 0.00019 0.00212 -0.00130
F6 -0.00181 0.00026 -0.00206
F7 -0.00464 0.00014 0.00030
F8 -0.01120 0.02115 0.00319
F9 -0.00043 -0.00041 0.00051
F10 -0.00025 0.00037 -0.00202
F11 -0.00015 0.00035 0.00106
F12 -0.00099 -0.00217 0.00031
F13 -0.00071 -0.00037 -0.00234
F14 0.00009 -0.00055 0.00093
F15 0.00130 -0.00075 -0.00079
F16 -0.00058 -0.00059 0.00035
F17 -0.00063 -0.00102 -0.00120
F18 -0.00015 -0.00154 0.00108
F19 -0.00854 0.01372 0.00247
F20 0.00007 0.00278 -0.00120
F21 0.00013 0.00021 0.00013
F22 -0.04925 -0.00330 0.00315
F23 -0.01019 0.00268 -0.01011
F24 0.00015 0.00066 -0.00328
F25 0.00001 0.00180 0.00115
F26 -0.00121 -0.00182 -0.00226
F27 -0.00360 0.00040 0.00347
F28 0.00133 -0.00020 -0.00094
F29 -0.01137 -0.00391 -0.01500
F30 -0.00498 -0.02070 0.00233
F31 -0.00031 -0.00146 -0.00052
F32 0.00405 0.00045 0.00047
F33 0.00591 -0.00434 0.00459
F34 -0.00004 0.00298 -0.00044
F35 0.00183 0.00297 -0.00142
F36 -0.00009 0.00029 -0.00048
F37 -0.00110 0.00003 -0.00103
F38 -0.01833 0.00260 0.02414
F39 0.00028 0.00041 -0.00048
F40 -0.00085 -0.00181 -0.00089
F41 -0.00692 -0.01594 0.00154
F42 0.00062 -0.00040 0.00128
F43 0.00018 0.00000 -0.00027
F44 0.27942 0.00859 -0.00220
Ti1 0.00262 0.00070 -0.00306
Ti2 0.00162 0.00027 -0.00306
Mn1 -0.09037 -0.01159 0.01678
Mn2 -0.00071 0.00087 -0.00171
Mn3 -0.00125 0.00014 -0.00214
Fe1 0.00003 -0.00181 -0.01074
Fe2 -0.00098 -0.00091 0.00987
Zr1 0.00089 -0.00259 0.00059
Zr2 0.00019 0.02140 0.00574
Sn1 -0.06093 0.00749 -0.01876
Sn2 0.00063 0.00304 -0.00118
Sn3 -0.00060 -0.01949 -0.00077

F44 moved by 0.00641 0.01356 0.00001
F1 0.00101 -0.00074 -0.00040
F2 -0.00137 -0.00113 -0.00271
F3 -0.00016 0.00075 -0.00126
F4 0.00086 -0.00006 -0.00102
F5 0.00011 0.00011 -0.00127
F6 -0.00038 -0.00020 -0.00215
F7 0.00176 -0.00008 -0.00014
F8 -0.00493 -0.00212 0.00393
F9 -0.00027 -0.00059 -0.00045
F10 -0.00047 0.00022 -0.00055
F11 0.00111 0.00095 0.00109
F12 -0.00076 0.00181 0.00165
F13 0.00088 -0.00069 -0.00315
F14 0.00009 0.00123 -0.00041
F15 0.00172 -0.00037 -0.00134
F16 0.00042 -0.00004 0.00010
F17 -0.00052 -0.00097 -0.00132
F18 0.00054 0.00245 -0.00073
F19 -0.00536 -0.00625 0.00247
F20 -0.00019 -0.00002 0.00005
F21 -0.00040 0.00039 -0.00027
F22 0.02241 -0.00451 0.00157
F23 0.00505 -0.00086 0.00862
F24 0.00174 0.00090 -0.00506
F25 -0.00008 -0.00119 -0.00020
F26 -0.00115 -0.00130 -0.00196
F27 0.00078 0.00447 0.00298
F28 0.00040 -0.00006 -0.00099
F29 0.00793 0.00035 0.00784
F30 0.01912 0.01953 -0.00281
F31 -0.00022 0.00049 0.00042
F32 -0.00167 -0.00003 -0.00001
F33 -0.00235 0.01682 0.00765
F34 -0.00046 0.00146 0.00086
F35 -0.00056 0.00189 -0.00154
F36 0.00011 0.00007 -0.00065
F37 -0.00032 -0.00039 -0.00090
F38 0.00699 -0.00345 -0.01024
F39 0.00033 0.00059 -0.00064
F40 -0.00046 0.00136 0.00104
F41 0.00772 0.00814 0.00203
F42 0.00058 0.00000 0.00056
F43 -0.00035 0.00006 -0.00028
F44 -0.13054 -0.06478 0.01077
Ti1 -0.00109 0.00055 -0.00107
Ti2 -0.00214 0.00080 -0.00063
Mn1 0.06105 0.03189 -0.01232
Mn2 0.00084 0.00079 -0.00144
Mn3 0.00047 -0.00003 -0.00144
Fe1 0.00073 0.00019 0.00588
Fe2 0.00057 0.00040 -0.00293
Zr1 0.00062 0.00054 0.00111
Zr2 -0.00170 -0.01531 0.00090
Sn1 0.00950 0.00939 -0.00024
Sn2 -0.00023 -0.00270 0.00036
Sn3 0.00268 -0.00073 0.00067

F44 moved by -0.00641 -0.01356 -0.00001
F1 -0.00335 0.00164 0.00382
F2 -0.00046 -0.00122 -0.00143
F3 -0.00030 0.00079 0.00020
F4 0.00042 0.00013 -0.00086
F5 0.00062 0.00050 -0.00119
F6 -0.00122 0.00026 -0.00205
F7 -0.00211 0.00013 -0.00001
F8 0.00150 0.00001 0.00470
F9 -0.00037 -0.00053 0.00037
F10 -0.00036 0.00036 -0.00194
F11 -0.00059 -0.00069 0.00104
F12 -0.00138 -0.00158 0.00051
F13 -0.00006 -0.00043 -0.00300
F14 0.00000 0.00046 0.00057
F15 0.00135 -0.00063 -0.00094
F16 -0.00028 -0.00057 0.00040
F17 -0.00058 -0.00146 -0.00123
F18 -0.00071 -0.00120 0.00143
F19 0.00315 0.00529 0.00147
F20 0.00021 0.00181 -0.00038
F21 0.00006 0.00015 0.00018
F22 -0.02239 0.00013 0.00245
F23 -0.00387 0.00365 -0.00222
F24 0.00079 0.00066 -0.00356
F25 0.00002 0.00049 0.00047
F26 -0.00129 -0.00156 -0.00215
F27 -0.00151 -0.00102 0.00372
F28 0.00093 0.00055 -0.00090
F29 -0.00749 -0.00052 -0.00820
F30 -0.01634 -0.02175 0.00534
F31 -0.00031 -0.00072 -0.00023
F32 0.00175 0.00060 0.00004
F33 0.00375 -0.02299 0.00186
F34 0.00049 0.00129 -0.00020
F35 0.00094 0.00260 -0.00245
F36 0.00004 0.00017 -0.00045
F37 -0.00070 -0.00016 -0.00092
F38 -0.00765 0.00302 0.00963
F39 0.00031 0.00010 -0.00053
F40 -0.00124 -0.00161 -0.00051
F41 -0.00521 -0.00868 0.00139
F42 0.00056 -0.00031 0.00158
F43 0.00005 -0.00011 -0.00027
F44 0.12769 0.06503 -0.00811
Ti1 0.00106 0.00056 -0.00191
Ti2 0.00011 0.00085 -0.00274
Mn1 -0.05904 -0.03290 0.01192
Mn2 0.00003 0.00053 -0.00053
Mn3 -0.00049 0.00003 -0.00318
Fe1 0.00033 -0.00167 -0.00371
Fe2 -0.00053 -0.00139 0.00552
Zr1 0.00043 -0.00048 0.00037
Zr2 0.00431 0.01733 0.00380
Sn1 -0.00659 -0.00545 -0.00469
Sn2 0.00095 0.00195 -0.00152
Sn3 -0.00549 -0.00144 -0.00074

F44 moved by 0.00221 0.00243 0.01464
F1 -0.01452 -0.00087 0.00551
F2 -0.00123 -0.00162 -0.00106
F3 -0.00031 0.00073 0.00105
F4 0.00064 0.00006 -0.00067
F5 0.00028 0.00001 -0.00205
F6 -0.00051 0.00007 -0.00165
F7 0.00031 -0.00002 0.00051
F8 -0.00126 -0.00379 0.00222
F9 -0.00039 -0.00064 0.00115
F10 -0.00038 0.00025 0.00084
F11 0.00045 0.00022 0.00075
F12 -0.00104 0.00056 0.00046
F13 0.00063 -0.00033 -0.00255
F14 -0.00005 0.00036 0.00033
F15 0.00146 -0.00053 -0.00097
F16 0.00003 -0.00037 0.00028
F17 -0.00053 -0.00127 -0.00106
F18 -0.00032 0.00034 -0.00045
F19 -0.00014 -0.00258 0.00042
F20 0.00032 -0.00004 0.00049
F21 -0.00018 0.00023 0.00012
F22 0.00756 -0.00234 -0.00189
F23 0.00798 0.00045 0.00788
F24 0.00157 0.00051 -0.00394
F25 -0.00012 0.00010 0.00035
F26 -0.00096 -0.00122 -0.00167
F27 0.00012 0.00243 0.00280
F28 0.00048 0.00030 -0.00052
F29 0.01401 0.00274 0.00464
F30 0.00108 -0.00010 -0.00144
F31 -0.00022 0.00054 0.00048
F32 -0.00042 0.00039 0.00163
F33 -0.00039 0.00426 0.00368
F34 -0.00008 0.00124 0.00016
F35 -0.00031 0.00240 -0.00075
F36 0.00022 0.00013 -0.00004
F37 -0.00028 -0.00046 -0.00058
F38 -0.00685 -0.00004 0.00014
F39 0.00033 0.00032 -0.00036
F40 -0.00063 0.00053 -0.00020
F41 0.00298 0.00293 0.00025
F42 0.00054 -0.00022 0.00252
F43 -0.00014 0.00011 -0.00002
F44 -0.03651 -0.00451 -0.04916
Ti1 -0.00070 0.00001 -0.00375
Ti2 -0.00171 0.00145 -0.00351
Mn1 -0.00526 0.00124 0.03149
Mn2 0.00063 0.00026 -0.00367
Mn3 0.00043 0.00046 -0.00455
Fe1 0.00179 -0.00080 -0.00120
Fe2 -0.00115 -0.00058 -0.00402
Zr1 0.00035 0.00073 -0.00063
Zr2 0.00071 -0.00292 0.00546
Sn1 0.03187 -0.00150 0.01624
Sn2 0.00038 -0.00071 -0.00167
Sn3 -0.00057 0.00114 0.00215

F44 moved by -0.00221 -0.00243 -0.01464
F1 0.01262 0.00184 -0.00228
F2 -0.00060 -0.00072 -0.00310
F3 -0.00015 0.00082 -0.00211
F4 0.00065 0.00001 -0.00121
F5 0.00044 0.00062 -0.00044
F6 -0.00110 -0.00001 -0.00255
F7 -0.00066 0.00008 -0.00067
F8 -0.00217 0.00176 0.00642
F9 -0.00025 -0.00049 -0.00123
F10 -0.00044 0.00034 -0.00334
F11 0.00011 0.00005 0.00138
F12 -0.00110 -0.00035 0.00174
F13 0.00019 -0.00079 -0.00358
F14 0.00014 0.00132 -0.00017
F15 0.00161 -0.00047 -0.00130
F16 0.00012 -0.00024 0.00021
F17 -0.00057 -0.00117 -0.00149
F18 0.00015 0.00093 0.00112
F19 -0.00198 0.00170 0.00350
F20 -0.00029 0.00182 -0.00083
F21 -0.00016 0.00031 -0.00022
F22 -0.00792 -0.00198 0.00590
F23 -0.00704 0.00232 -0.00159
F24 0.00095 0.00106 -0.00466
F25 0.00005 -0.00079 -0.00008
F26 -0.00149 -0.00163 -0.00245
F27 -0.00089 0.00102 0.00390
F28 0.00086 0.00019 -0.00137
F29 -0.01323 -0.00276 -0.00498
F30 0.00082 -0.00315 0.00426
F31 -0.00030 -0.00076 -0.00029
F32 0.00051 0.00018 -0.00155
F33 0.00171 -0.00968 0.00603
F34 0.00011 0.00152 0.00051
F35 0.00069 0.00207 -0.00327
F36 -0.00007 0.00011 -0.00106
F37 -0.00075 -0.00010 -0.00123
F38 0.00607 -0.00047 -0.00077
F39 0.00030 0.00037 -0.00081
F40 -0.00106 -0.00077 0.00070
F41 -0.00030 -0.00334 0.00321
F42 0.00061 -0.00008 -0.00039
F43 -0.00015 -0.00016 -0.00054
F44 0.03879 0.00485 0.04984
Ti1 0.00069 0.00111 0.00074
Ti2 -0.00030 0.00019 0.00012
Mn1 0.00237 -0.00240 -0.03075
Mn2 0.00024 0.00107 0.00172
Mn3 -0.00046 -0.00047 -0.00005
Fe1 -0.00070 -0.00068 0.00336
Fe2 0.00115 -0.00041 0.00661
Zr1 0.00070 -0.00067 0.00211
Zr2 0.00188 0.00501 -0.00071
Sn1 -0.02852 0.00530 -0.02060
Sn2 0.00034 -0.00004 0.00054
Sn3 -0.00218 -0.00338 -0.00223

Ti1 moved by 0.01500 0.00001 0.00001
F1 -0.00107 0.00122 0.00632
F2 -0.00084 -0.00142 -0.00193
F3 0.01815 0.00195 -0.00169
F4 0.13316 0.00009 0.03395
F5 0.00030 0.00014 -0.00142
F6 0.01701 -0.00111 -0.00254
F7 0.00144 0.00027 -0.00172
F8 -0.00152 -0.00440 0.00405
F9 -0.00003 -0.00043 -0.00005
F10 -0.01248 -0.00028 0.00083
F11 0.00313 -0.00009 0.00157
F12 -0.00186 0.00231 -0.00656
F13 0.02311 -0.00015 -0.02161
F14 0.00117 0.00229 0.00077
F15 0.00059 0.00163 -0.00112
F16 0.00105 -0.00058 0.00003
F17 -0.00964 -0.00008 -0.00132
F18 -0.00041 0.00053 -0.00038
F19 -0.00123 0.00003 0.00269
F20 -0.00076 0.00145 -0.00025
F21 -0.00093 0.00068 -0.00003
F22 0.00273 -0.00208 0.00191
F23 0.00040 -0.00090 -0.00282
F24 0.00127 0.00085 -0.00394
F25 0.00053 -0.00223 0.00051
F26 0.17520 -0.00433 -0.00642
F27 -0.00188 0.00174 0.00360
F28 -0.01302 0.00019 -0.00035
F29 0.00006 0.00029 0.00197
F30 0.00091 0.00068 0.00157
F31 -0.00110 0.00032 -0.00034
F32 -0.00133 0.00023 0.00108
F33 -0.00211 -0.00248 0.00509
F34 -0.00076 -0.00015 0.00590
F35 -0.01535 0.00213 -0.00143
F36 -0.00253 -0.00369 -0.00429
F37 0.00022 -0.00183 -0.00104
F38 -0.00007 -0.00042 -0.00001
F39 0.02141 0.00155 -0.00064
F40 -0.00061 0.00034 -0.00045
F41 0.00179 0.00075 0.00060
F42 0.00083 0.00019 0.00103
F43 0.00025 -0.00119 0.00017
F44 -0.00196 0.00017 0.00055
Ti1 -0.48752 0.00589 0.00069
Ti2 -0.00141 -0.00289 -0.00225
Mn1 -0.00078 -0.00352 -0.00657
Mn2 0.15222 0.00159 -0.00829
Mn3 -0.00060 -0.00020 -0.00246
Fe1 -0.00659 -0.00064 -0.00495
Fe2 0.00632 -0.00050 0.00090
Zr1 0.00223 0.00367 0.00371
Zr2 0.00190 -0.00145 0.01025
Sn1 0.00121 0.00439 0.00435
Sn2 0.00000 -0.00178 -0.00031
Sn3 -0.00020 0.00127 -0.00695

Ti1 moved by -0.01500 -0.00001 -0.00001
F1 -0.00114 -0.00023 -0.00282
F2 -0.00099 -0.00097 -0.00219
F3 -0.01884 -0.00068 0.00213
F4 -0.15116 0.00004 -0.04066
F5 0.00043 0.00049 -0.00102
F6 -0.01853 -0.00012 -0.00187
F7 -0.00182 -0.00022 0.00159
F8 -0.00195 0.00237 0.00457
F9 -0.00061 -0.00066 -0.00013
F10 0.01161 0.00086 -0.00322
F11 -0.00257 0.00034 0.00060
F12 -0.00024 -0.00208 0.00869
F13 -0.02186 -0.00090 0.01236
F14 -0.00107 -0.00058 -0.00062
F15 0.00248 -0.00262 -0.00117
F16 -0.00090 -0.00003 0.00048
F17 0.00852 -0.00225 -0.00126
F18 0.00024 0.00073 0.00107
F19 -0.00088 -0.00088 0.00125
F20 0.00078 0.00037 -0.00007
F21 0.00060 -0.00014 -0.00008
F22 -0.00314 -0.00224 0.00215
F23 0.00076 0.00363 0.00916
F24 0.00126 0.00077 -0.00465
F25 -0.00059 0.00152 -0.00023
F26 -0.15578 0.00113 0.00112
F27 0.00111 0.00172 0.00310
F28 0.01434 0.00034 -0.00156
F29 0.00027 -0.00041 -0.00250
F30 0.00110 -0.00385 0.00124
F31 0.00057 -0.00059 0.00054
F32 0.00145 0.00035 -0.00101
F33 0.00341 -0.00291 0.00456
F34 0.00073 0.00290 -0.00528
F35 0.01574 0.00234 -0.00256
F36 0.00270 0.00400 0.00322
F37 -0.00125 0.00129 -0.00080
F38 -0.00062 -0.00010 -0.00063
F39 -0.02068 0.00109 -0.00047
F40 -0.00107 -0.00059 0.00098
F41 0.00096 -0.00111 0.00288
F42 0.00032 -0.00053 0.00102
F43 -0.00055 0.00112 -0.00072
F44 0.00332 0.00006 0.00121
Ti1 0.48451 -0.00485 0.00445
Ti2 -0.00057 0.00395 -0.00103
Mn1 -0.00100 0.00251 0.00663
Mn2 -0.15125 -0.00034 0.00616
Mn3 0.00056 0.00061 -0.00211
Fe1 0.00766 -0.00087 0.00705
Fe2 -0.00631 -0.00048 0.00153
Zr1 -0.00121 -0.00367 -0.00224
Zr2 0.00063 0.00355 -0.00555
Sn1 0.00228 -0.00071 -0.00929
Sn2 0.00073 0.00106 -0.00081
Sn3 -0.00247 -0.00348 0.00681

Ti1 moved by 0.00641 0.01356 0.00001
F1 -0.00038 0.00079 -0.00046
F2 -0.00110 -0.00855 0.00373
F3 0.00898 0.01690 -0.00945
F4 0.05878 0.01366 0.01484
F5 0.00043 0.00021 -0.00010
F6 0.00494 0.05297 0.00304
F7 0.00155 0.00095 -0.00048
F8 -0.00192 -0.00613 0.00427
F9 -0.00092 -0.01011 0.01371
F10 -0.00538 0.00068 -0.00062
F11 0.00187 0.00013 0.00275
F12 0.00130 0.00020 0.00389
F13 0.01007 0.01636 -0.01799
F14 0.00041 0.00568 -0.00202
F15 0.03090 -0.01132 0.00040
F16 -0.00079 -0.00084 0.00014
F17 -0.00346 -0.01891 0.00132
F18 -0.00003 0.00079 0.00037
F19 -0.00107 0.00228 0.00250
F20 -0.00020 0.00140 -0.00048
F21 0.00279 -0.00020 0.00012
F22 0.00151 -0.00191 0.00094
F23 -0.00237 0.00003 -0.00454
F24 0.00076 -0.00804 -0.01087
F25 -0.00009 -0.00185 0.00184
F26 0.07045 0.00951 -0.00346
F27 -0.00100 0.00060 0.00371
F28 -0.00510 0.00038 -0.00046
F29 0.00004 -0.00016 -0.00118
F30 0.00153 -0.00317 0.00138
F31 -0.00030 -0.00201 -0.00028
F32 -0.00150 0.00075 0.00089
F33 -0.00101 -0.00169 0.00560
F34 -0.00306 0.00022 0.00799
F35 -0.00647 0.00314 -0.00214
F36 -0.00547 -0.00512 -0.00481
F37 -0.03006 -0.01312 0.00055
F38 -0.00031 -0.00001 0.00019
F39 0.01062 0.12351 0.01509
F40 -0.00091 -0.00062 0.00084
F41 0.00167 0.00369 0.00090
F42 0.00141 -0.00633 -0.01004
F43 -0.00298 -0.00202 0.00021
F44 -0.00058 0.00019 0.00024
Ti1 -0.20235 -0.33307 -0.00093
Ti2 -0.00276 0.10649 -0.00832
Mn1 -0.00228 -0.00127 0.00300
Mn2 0.06407 -0.00292 -0.00341
Mn3 -0.00219 0.07047 -0.00404
Fe1 -0.00231 -0.00881 -0.00838
Fe2 0.00269 -0.00106 0.00198
Zr1 0.00584 0.00987 -0.00526
Zr2 -0.00061 0.00087 -0.00115
Sn1 0.00390 0.00302 0.00633
Sn2 0.00084 0.00319 0.00805
Sn3 0.00159 0.00029 -0.00990

Ti1 moved by -0.00641 -0.01356 -0.00001
F1 -0.00180 0.00022 0.00397
F2 -0.00075 0.00627 -0.00775
F3 -0.00966 -0.01577 0.00926
F4 -0.05931 -0.01259 -0.01722
F5 0.00030 0.00042 -0.00233
F6 -0.00729 -0.04225 -0.00675
F7 -0.00191 -0.00089 0.00031
F8 -0.00155 0.00411 0.00433
F9 0.00029 0.00888 -0.01373
F10 0.00455 -0.00009 -0.00194
F11 -0.00134 0.00012 -0.00060
F12 -0.00342 -0.00003 -0.00166
F13 -0.00903 -0.01740 0.00862
F14 -0.00032 -0.00404 0.00220
F15 -0.02780 0.01027 -0.00268
F16 0.00092 0.00022 0.00038
F17 0.00241 0.01641 -0.00389
F18 -0.00014 0.00048 0.00034
F19 -0.00102 -0.00315 0.00144
F20 0.00023 0.00036 0.00016
F21 -0.00311 0.00073 -0.00020
F22 -0.00189 -0.00240 0.00311
F23 0.00346 0.00274 0.01082
F24 0.00178 0.00953 0.00231
F25 0.00004 0.00119 -0.00154
F26 -0.07107 -0.01357 -0.00082
F27 0.00024 0.00285 0.00299
F28 0.00637 0.00030 -0.00144
F29 0.00028 0.00004 0.00064
F30 0.00048 -0.00001 0.00142
F31 -0.00023 0.00180 0.00048
F32 0.00159 -0.00017 -0.00084
F33 0.00233 -0.00373 0.00407
F34 0.00308 0.00249 -0.00746
F35 0.00684 0.00134 -0.00185
F36 0.00566 0.00538 0.00377
F37 0.02907 0.01253 -0.00240
F38 -0.00037 -0.00050 -0.00086
F39 -0.00896 -0.13908 -0.01838
F40 -0.00078 0.00038 -0.00031
F41 0.00106 -0.00403 0.00257
F42 -0.00028 0.00607 0.01215
F43 0.00267 0.00196 -0.00073
F44 0.00192 0.00004 0.00152
Ti1 0.20201 0.34010 0.00272
Ti2 0.00054 -0.10414 0.00500
Mn1 0.00047 0.00025 -0.00294
Mn2 -0.06317 0.00421 0.00153
Mn3 0.00230 -0.07086 -0.00069
Fe1 0.00338 0.00728 0.01057
Fe2 -0.00267 0.00007 0.00066
Zr1 -0.00481 -0.00980 0.00656
Zr2 0.00315 0.00125 0.00577
Sn1 -0.00038 0.00062 -0.01118
Sn2 -0.00010 -0.00395 -0.00928
Sn3 -0.00429 -0.00244 0.00982

Ti1 moved by 0.00221 0.00243 0.01464
F1 0.00228 -0.00357 -0.00735
F2 -0.00162 -0.00230 0.00631
F3 -0.00197 -0.00559 0.01173
F4 0.06225 0.00282 0.03738
F5 -0.00049 0.00084 -0.01303
F6 0.00146 -0.00017 0.01882
F7 -0.01338 -0.00056 -0.00755
F8 -0.00199 -0.00072 0.00125
F9 -0.00065 -0.00001 0.01193
F10 -0.00140 0.00034 0.00593
F11 -0.00004 0.00274 -0.00428
F12 -0.00535 0.00442 -0.00724
F13 -0.01649 -0.01250 0.38169
F14 0.00031 -0.01531 -0.00762
F15 0.01009 -0.00308 0.00208
F16 -0.00072 -0.00104 -0.00409
F17 -0.00194 -0.00856 0.00273
F18 -0.00023 -0.00096 -0.01088
F19 0.00119 -0.00137 -0.00253
F20 -0.00006 -0.00035 -0.00299
F21 -0.00011 0.00003 -0.00175
F22 0.00035 -0.00431 -0.00174
F23 -0.00514 -0.00420 -0.00262
F24 0.00194 -0.00188 0.00342
F25 -0.00001 0.01323 -0.00660
F26 -0.00161 0.00120 0.01911
F27 -0.00086 0.00238 0.00047
F28 -0.00226 0.00325 0.00246
F29 -0.00003 -0.00130 -0.01622
F30 0.00145 -0.00312 -0.00008
F31 -0.00107 0.00246 -0.00220
F32 0.01178 0.00075 -0.00667
F33 0.00115 -0.00258 0.00289
F34 0.00564 0.00731 -0.00274
F35 -0.00200 0.00234 0.00662
F36 -0.00335 -0.00392 -0.00258
F37 -0.00970 -0.00346 0.00252
F38 -0.00058 -0.00146 -0.02028
F39 0.00375 0.04110 0.02891
F40 -0.00015 0.00052 -0.00911
F41 -0.00227 -0.00046 -0.00520
F42 0.00066 -0.00334 0.00639
F43 0.00132 0.00150 -0.00178
F44 0.00182 -0.00015 -0.00169
Ti1 -0.06967 -0.05983 -0.55087
Ti2 -0.00207 0.02929 -0.03002
Mn1 -0.00676 0.00918 0.02407
Mn2 0.03208 0.00076 -0.02552
Mn3 0.00015 0.01784 -0.02156
Fe1 0.00152 0.00159 0.08154
Fe2 0.00155 -0.00110 0.01391
Zr1 0.00264 -0.00403 0.00901
Zr2 0.00929 -0.00622 0.03132
Sn1 0.00977 0.01266 0.02585
Sn2 0.00031 0.00883 0.01605
Sn3 -0.01082 -0.00994 0.02245

Ti1 moved by -0.00221 -0.00243 -0.01464
F1 -0.00437 0.00444 0.01077
F2 -0.00022 -0.00009 -0.01030
F3 0.00238 0.00861 -0.02002
F4 -0.06239 -0.00255 -0.03824
F5 0.00122 -0.00022 0.01054
F6 -0.00313 -0.00027 -0.02310
F7 0.01309 0.00061 0.00746
F8 -0.00148 -0.00130 0.00738
F9 0.00002 -0.00110 -0.01222
F10 0.00062 0.00025 -0.00863
F11 0.00061 -0.00244 0.00639
F12 0.00314 -0.00413 0.00946
F13 0.01445 0.00929 -0.35581
F14 -0.00023 0.01710 0.00786
F15 -0.00698 0.00208 -0.00436
F16 0.00088 0.00045 0.00456
F17 0.00086 0.00602 -0.00530
F18 0.00005 0.00224 0.01154
F19 -0.00324 0.00048 0.00642
F20 0.00008 0.00215 0.00263
F21 -0.00023 0.00052 0.00162
F22 -0.00073 -0.00005 0.00577
F23 0.00615 0.00684 0.00901
F24 0.00060 0.00346 -0.01184
F25 -0.00007 -0.01396 0.00689
F26 -0.00193 -0.00405 -0.02296
F27 0.00007 0.00108 0.00624
F28 0.00361 -0.00251 -0.00438
F29 0.00037 0.00117 0.01567
F30 0.00057 -0.00007 0.00290
F31 0.00055 -0.00271 0.00236
F32 -0.01172 -0.00018 0.00674
F33 0.00015 -0.00282 0.00679
F34 -0.00553 -0.00447 0.00342
F35 0.00241 0.00215 -0.01048
F36 0.00352 0.00419 0.00144
F37 0.00864 0.00292 -0.00436
F38 -0.00011 0.00093 0.01960
F39 -0.00306 -0.04050 -0.02927
F40 -0.00154 -0.00077 0.00959
F41 0.00493 0.00009 0.00860
F42 0.00048 0.00305 -0.00443
F43 -0.00163 -0.00156 0.00120
F44 -0.00046 0.00037 0.00345
Ti1 0.07431 0.06184 0.52146
Ti2 0.00004 -0.02795 0.02660
Mn1 0.00484 -0.01003 -0.02387
Mn2 -0.03152 0.00051 0.02374
Mn3 -0.00017 -0.01766 0.01698
Fe1 -0.00036 -0.00300 -0.08016
Fe2 -0.00159 0.00010 -0.01116
Zr1 -0.00161 0.00410 -0.00735
Zr2 -0.00659 0.00818 -0.02656
Sn1 -0.00611 -0.00879 -0.03071
Sn2 0.00041 -0.00968 -0.01704
Sn3 0.00794 0.00760 -0.02251

Ti2 moved by 0.01500 0.00001 0.00001
F1 -0.00095 -0.00011 0.00650
F2 -0.01761 -0.00106 -0.00198
F3 0.00023 0.00105 -0.00024
F4 0.00184 -0.00161 -0.00076
F5 0.00052 -0.00002 -0.00160
F6 0.01696 0.00282 -0.00236
F7 0.00007 -0.00044 -0.00002
F8 -0.00204 -0.00117 0.00292
F9 0.01925 0.00171 0.00225
F10 -0.00019 0.00046 -0.00168
F11 -0.00298 0.00020 0.00066
F12 -0.00100 0.00238 0.01022
F13 0.00027 -0.00051 -0.00281
F14 -0.00068 0.00149 -0.00018
F15 0.15427 0.00354 -0.00130
F16 -0.00044 -0.00057 0.00136
F17 0.02135 -0.00743 0.00106
F18 -0.00014 0.00119 0.00064
F19 -0.00094 -0.00299 0.00191
F20 0.00101 0.00020 0.00056
F21 0.00040 0.00015 -0.00162
F22 0.00301 -0.00196 0.00158
F23 -0.00032 0.00321 -0.00233
F24 0.02060 0.00035 0.01100
F25 0.00071 -0.00002 -0.00046
F26 -0.00281 0.00068 -0.00200
F27 0.00197 0.00156 0.00283
F28 -0.01388 -0.00048 -0.00169
F29 0.00032 0.00003 0.00154
F30 0.00110 -0.00223 0.00229
F31 -0.00118 -0.00042 -0.00029
F32 -0.00028 0.00055 0.00009
F33 0.00307 -0.00298 0.00451
F34 0.00013 -0.00088 -0.00600
F35 0.00026 0.00240 -0.00144
F36 0.00689 0.00181 0.00933
F37 0.16307 -0.00502 -0.03543
F38 -0.00033 -0.00009 -0.00102
F39 -0.00897 -0.00030 -0.00083
F40 -0.00158 -0.00027 0.00154
F41 0.00144 0.00283 0.00112
F42 -0.01014 -0.00001 -0.00166
F43 -0.00138 -0.00085 0.00309
F44 -0.00195 0.00012 0.00055
Ti1 -0.00044 -0.00073 -0.00220
Ti2 -0.49522 0.01011 0.00076
Mn1 -0.00255 0.00144 -0.00680
Mn2 0.00028 -0.00132 -0.00110
Mn3 0.15552 0.00054 0.00380
Fe1 0.00033 -0.00106 0.00132
Fe2 0.00021 0.00071 0.00105
Zr1 -0.01567 -0.00656 -0.00238
Zr2 0.00095 -0.00153 -0.00715
Sn1 0.00195 -0.00105 0.00528
Sn2 0.00774 -0.00011 0.00008
Sn3 -0.00209 0.00227 0.00751

Ti2 moved by -0.01500 -0.00001 -0.00001
F1 -0.00125 0.00109 -0.00303
F2 0.01578 -0.00128 -0.00216
F3 -0.00068 0.00048 -0.00091
F4 -0.00052 0.00168 -0.00114
F5 0.00021 0.00065 -0.00084
F6 -0.01856 -0.00168 -0.00198
F7 -0.00043 0.00050 -0.00014
F8 -0.00141 -0.00086 0.00571
F9 -0.01967 -0.00246 -0.00068
F10 -0.00063 0.00016 -0.00090
F11 0.00354 0.00007 0.00148
F12 -0.00120 -0.00217 -0.00808
F13 0.00055 -0.00065 -0.00330
F14 0.00077 0.00016 0.00036
F15 -0.17321 -0.00495 -0.00166
F16 0.00059 -0.00005 -0.00084
F17 -0.02238 0.00317 -0.00351
F18 -0.00004 0.00008 0.00007
F19 -0.00115 0.00212 0.00201
F20 -0.00098 0.00157 -0.00089
F21 -0.00076 0.00039 0.00155
F22 -0.00343 -0.00239 0.00249
F23 0.00149 -0.00046 0.00869
F24 -0.01854 0.00131 -0.02283
F25 -0.00078 -0.00064 0.00074
F26 0.00034 -0.00355 -0.00212
F27 -0.00276 0.00191 0.00390
F28 0.01524 0.00089 -0.00023
F29 0.00000 -0.00016 -0.00209
F30 0.00089 -0.00095 0.00052
F31 0.00066 0.00023 0.00049
F32 0.00037 0.00002 -0.00004
F33 -0.00177 -0.00242 0.00516
F34 -0.00004 0.00365 0.00660
F35 0.00012 0.00213 -0.00253
F36 -0.00665 -0.00161 -0.01033
F37 -0.14336 0.00392 0.02936
F38 -0.00036 -0.00043 0.00037
F39 0.00961 0.00094 -0.00037
F40 -0.00011 0.00003 -0.00100
F41 0.00128 -0.00320 0.00234
F42 0.01133 -0.00031 0.00389
F43 0.00111 0.00079 -0.00360
F44 0.00331 0.00011 0.00120
Ti1 0.00041 0.00234 -0.00071
Ti2 0.49460 -0.00721 0.00262
Mn1 0.00080 -0.00238 0.00690
Mn2 0.00060 0.00220 -0.00081
Mn3 -0.15565 -0.00047 -0.00853
Fe1 0.00075 -0.00040 0.00085
Fe2 -0.00021 -0.00173 0.00160
Zr1 0.01666 0.00664 0.00382
Zr2 0.00173 0.00357 0.01183
Sn1 0.00153 0.00482 -0.01023
Sn2 -0.00701 -0.00063 -0.00140
Sn3 -0.00075 -0.00457 -0.00766

Ti2 moved by 0.00641 0.01356 0.00001
F1 -0.00196 0.00048 0.00841
F2 -0.00791 -0.00011 -0.00151
F3 0.00084 -0.00500 -0.01235
F4 -0.02710 -0.01211 -0.00274
F5 0.00012 0.00029 -0.00210
F6 0.00767 0.01358 -0.00678
F7 -0.00284 -0.00091 -0.00011
F8 -0.00221 0.00270 0.00385
F9 0.01085 0.02056 0.01762
F10 -0.00062 -0.00513 0.00759
F11 -0.00177 -0.00008 0.00021
F12 0.00165 0.00083 -0.00296
F13 0.00005 -0.00920 0.00426
F14 -0.00010 -0.00105 -0.00038
F15 0.07696 0.01357 -0.00208
F16 -0.00061 0.00025 0.00137
F17 0.00289 0.15076 -0.01645
F18 -0.00004 0.00029 -0.00090
F19 -0.00156 -0.00397 0.00206
F20 0.00054 0.00061 0.00168
F21 -0.00019 0.00098 -0.00139
F22 0.00048 -0.00175 0.00276
F23 0.00283 0.00205 0.00594
F24 0.00844 0.01603 -0.01359
F25 0.00044 0.00163 -0.00152
F26 0.02727 -0.01143 -0.00359
F27 0.00066 0.00262 0.00221
F28 -0.00556 -0.00029 -0.00125
F29 0.00028 0.00016 0.00313
F30 0.00107 0.00057 0.00207
F31 -0.00105 -0.00127 -0.00017
F32 0.00248 -0.00005 0.00011
F33 0.00214 -0.00335 0.00302
F34 -0.00234 -0.00003 -0.00861
F35 -0.00013 -0.00538 -0.00612
F36 0.00373 0.00884 0.01485
F37 0.05961 0.00814 -0.01352
F38 -0.00026 -0.00029 -0.00100
F39 -0.00344 -0.01816 -0.00280
F40 -0.00078 0.00044 -0.00034
F41 0.00197 -0.00251 0.00219
F42 -0.00386 0.00038 -0.00084
F43 -0.00010 0.00130 0.00023
F44 0.00004 -0.00014 0.00129
Ti1 -0.00326 0.10616 0.00741
Ti2 -0.20303 -0.31822 0.01083
Mn1 -0.00037 -0.00061 -0.00974
Mn2 0.00017 0.06599 -0.00531
Mn3 0.06522 -0.00339 0.00006
Fe1 0.00040 0.00235 0.00929
Fe2 0.00137 0.00382 -0.00621
Zr1 -0.01204 -0.02070 -0.00141
Zr2 -0.00191 0.00010 0.00714
Sn1 -0.00042 0.00027 -0.00559
Sn2 0.00361 -0.00104 0.00118
Sn3 0.00167 0.00040 0.01057

Ti2 moved by -0.00641 -0.01356 -0.00001
F1 -0.00021 0.00047 -0.00501
F2 0.00610 -0.00223 -0.00262
F3 -0.00132 0.00664 0.01140
F4 0.02840 0.01225 0.00084
F5 0.00060 0.00034 -0.00035
F6 -0.00892 -0.02184 0.00263
F7 0.00249 0.00097 -0.00003
F8 -0.00125 -0.00470 0.00479
F9 -0.01122 -0.02099 -0.01708
F10 -0.00020 0.00569 -0.01011
F11 0.00229 0.00036 0.00191
F12 -0.00381 -0.00055 0.00518
F13 0.00074 0.00817 -0.01037
F14 0.00018 0.00277 0.00055
F15 -0.07621 -0.01328 -0.00032
F16 0.00076 -0.00085 -0.00086
F17 -0.00574 -0.13659 0.01169
F18 -0.00013 0.00099 0.00159
F19 -0.00052 0.00309 0.00186
F20 -0.00051 0.00119 -0.00200
F21 -0.00015 -0.00044 0.00128
F22 -0.00092 -0.00260 0.00131
F23 -0.00171 0.00063 0.00048
F24 -0.00603 -0.01388 0.00187
F25 -0.00052 -0.00233 0.00182
F26 -0.02980 0.00862 -0.00053
F27 -0.00143 0.00087 0.00453
F28 0.00698 0.00059 -0.00066
F29 0.00004 -0.00029 -0.00369
F30 0.00093 -0.00379 0.00075
F31 0.00053 0.00101 0.00037
F32 -0.00239 0.00062 -0.00005
F33 -0.00081 -0.00204 0.00664
F34 0.00238 0.00283 0.00908
F35 0.00054 0.00981 0.00221
F36 -0.00358 -0.00851 -0.01571
F37 -0.05882 -0.00972 0.01131
F38 -0.00042 -0.00023 0.00037
F39 0.00403 0.01900 0.00162
F40 -0.00091 -0.00068 0.00088
F41 0.00074 0.00214 0.00127
F42 0.00501 -0.00069 0.00289
F43 -0.00019 -0.00135 -0.00080
F44 0.00134 0.00036 0.00047
Ti1 0.00347 -0.10608 -0.01043
Ti2 0.20300 0.31059 -0.00902
Mn1 -0.00141 -0.00025 0.00990
Mn2 0.00056 -0.06439 0.00326
Mn3 -0.06543 0.00341 -0.00458
Fe1 0.00070 -0.00386 -0.00728
Fe2 -0.00138 -0.00480 0.00878
Zr1 0.01300 0.02063 0.00287
Zr2 0.00458 0.00190 -0.00253
Sn1 0.00394 0.00355 0.00056
Sn2 -0.00288 0.00027 -0.00232
Sn3 -0.00451 -0.00278 -0.01062

Ti2 moved by 0.00221 0.00243 0.01464
F1 0.00131 0.00281 -0.00302
F2 -0.00371 -0.00105 0.00698
F3 -0.00021 -0.00316 0.00488
F4 -0.00064 -0.00154 0.00211
F5 -0.00264 -0.00120 -0.02175
F6 0.00150 0.01589 0.01795
F7 -0.00128 0.00017 -0.00240
F8 -0.00416 -0.00050 -0.00069
F9 0.02110 0.03073 0.03708
F10 -0.00044 0.00122 0.00491
F11 -0.00050 -0.00024 -0.00253
F12 0.00476 -0.00516 -0.00926
F13 -0.00014 -0.00166 0.00753
F14 0.00010 0.00216 -0.00178
F15 0.04708 0.00116 0.01945
F16 0.00802 0.00142 -0.00650
F17 0.00347 0.00308 0.02272
F18 -0.00029 -0.00032 -0.01165
F19 -0.00122 0.00125 -0.00039
F20 -0.00190 0.01171 -0.00486
F21 -0.01520 0.00092 -0.00995
F22 0.00239 0.00164 -0.00390
F23 -0.00506 0.00730 -0.00006
F24 0.02178 -0.00374 0.37180
F25 0.00037 -0.01261 -0.00844
F26 0.00115 -0.00231 0.00062
F27 0.00025 -0.00178 -0.00455
F28 -0.00085 -0.00137 0.00221
F29 0.00045 -0.00027 -0.01310
F30 0.00330 -0.00026 -0.00209
F31 -0.00100 -0.00354 -0.00253
F32 0.00149 -0.00008 -0.00210
F33 0.00186 -0.00488 0.00190
F34 -0.00653 -0.00684 -0.00704
F35 0.00036 0.00128 0.00433
F36 0.00861 0.01015 -0.00467
F37 -0.01778 0.00219 0.02236
F38 -0.00056 -0.00053 -0.01231
F39 -0.00045 0.00018 0.00265
F40 0.00094 -0.00050 -0.01137
F41 0.00154 0.00084 -0.00113
F42 -0.00147 -0.00029 0.00948
F43 0.01146 -0.00097 -0.00565
F44 0.00174 0.00057 -0.00116
Ti1 -0.00121 0.01267 -0.02700
Ti2 -0.07293 -0.04121 -0.55779
Mn1 -0.00971 -0.00820 0.01983
Mn2 0.00058 0.00586 -0.01900
Mn3 0.01421 -0.00084 -0.02598
Fe1 -0.00076 0.00816 0.01195
Fe2 0.00031 -0.00448 0.01088
Zr1 -0.02093 -0.02418 0.09650
Zr2 -0.00763 0.00965 0.03637
Sn1 0.01141 -0.00938 0.02143
Sn2 0.00020 -0.00057 0.01725
Sn3 0.00748 0.01068 0.03142

Ti2 moved by -0.00221 -0.00243 -0.01464
F1 -0.00346 -0.00180 0.00655
F2 0.00184 -0.00129 -0.01098
F3 -0.00025 0.00476 -0.00614
F4 0.00200 0.00163 -0.00403
F5 0.00336 0.00182 0.01934
F6 -0.00309 -0.01505 -0.02190
F7 0.00093 -0.00011 0.00222
F8 0.00067 -0.00148 0.00931
F9 -0.02286 -0.03437 -0.04758
F10 -0.00037 -0.00061 -0.00761
F11 0.00105 0.00051 0.00467
F12 -0.00679 0.00529 0.01145
F13 0.00095 0.00051 -0.01351
F14 -0.00001 -0.00048 0.00191
F15 -0.04286 -0.00208 -0.02075
F16 -0.00790 -0.00203 0.00699
F17 -0.00459 -0.00664 -0.02498
F18 0.00014 0.00158 0.01233
F19 -0.00086 -0.00214 0.00432
F20 0.00192 -0.00999 0.00452
F21 0.01500 -0.00040 0.00994
F22 -0.00278 -0.00592 0.00791
F23 0.00610 -0.00447 0.00651
F24 -0.01813 0.00333 -0.34768
F25 -0.00045 0.01201 0.00875
F26 -0.00369 -0.00052 -0.00475
F27 -0.00102 0.00519 0.01121
F28 0.00221 0.00167 -0.00414
F29 -0.00012 0.00015 0.01256
F30 -0.00126 -0.00288 0.00489
F31 0.00049 0.00335 0.00269
F32 -0.00141 0.00066 0.00212
F33 -0.00054 -0.00055 0.00777
F34 0.00643 0.00944 0.00760
F35 0.00003 0.00325 -0.00820
F36 -0.00860 -0.01008 0.00357
F37 0.01533 -0.00274 -0.02329
F38 -0.00013 0.00002 0.01164
F39 0.00109 0.00063 -0.00384
F40 -0.00262 0.00026 0.01187
F41 0.00118 -0.00123 0.00460
F42 0.00265 -0.00002 -0.00757
F43 -0.01187 0.00090 0.00512
F44 -0.00038 -0.00034 0.00293
Ti1 0.00121 -0.01139 0.02406
Ti2 0.07121 0.04778 0.53012
Mn1 0.00779 0.00715 -0.01973
Mn2 0.00029 -0.00496 0.01711
Mn3 -0.01436 0.00086 0.02160
Fe1 0.00187 -0.00975 -0.00970
Fe2 -0.00032 0.00349 -0.00809
Zr1 0.02226 0.02454 -0.09604
Zr2 0.01012 -0.00750 -0.03162
Sn1 -0.00775 0.01300 -0.02637
Sn2 0.00048 -0.00015 -0.01824
Sn3 -0.01015 -0.01280 -0.03143

Mn1 moved by 0.01500 0.00001 0.00001
F1 0.03633 0.00193 0.02527
F2 -0.00157 -0.00026 -0.00590
F3 -0.00050 0.00082 0.00059
F4 0.00213 -0.00010 -0.00085
F5 0.00029 0.00178 -0.00372
F6 -0.00046 0.00061 -0.00169
F7 -0.00064 -0.00015 -0.00053
F8 -0.01338 0.00363 0.00322
F9 -0.00025 -0.00049 0.00152
F10 -0.00011 0.00023 -0.00306
F11 -0.00341 0.00157 0.00087
F12 -0.00089 0.00247 -0.00070
F13 0.00059 0.00014 0.00183
F14 -0.00047 0.00128 0.00038
F15 0.00434 -0.00042 -0.00109
F16 -0.00132 0.00078 -0.00036
F17 -0.00034 -0.00316 -0.00092
F18 -0.00088 -0.00034 0.00184
F19 0.03624 -0.01811 0.00953
F20 0.00126 0.00158 -0.00026
F21 0.00089 0.00004 0.00021
F22 0.13303 0.02663 -0.01288
F23 -0.01399 0.00282 0.00286
F24 0.00164 -0.00152 0.00416
F25 -0.00061 0.00000 0.00007
F26 -0.00278 -0.00137 -0.00191
F27 0.00212 -0.00698 0.00454
F28 0.00057 -0.00007 -0.00131
F29 0.02916 0.00217 0.01077
F30 0.04237 -0.02854 0.01085
F31 0.00010 -0.00166 -0.00005
F32 0.00136 0.00041 0.00188
F33 0.00633 -0.01119 0.00543
F34 0.00036 0.00185 0.00064
F35 0.00106 0.00280 -0.00421
F36 -0.00001 0.00007 -0.00050
F37 -0.00276 -0.00022 -0.00056
F38 -0.01536 0.00135 -0.00084
F39 0.00020 0.00210 -0.00038
F40 0.00007 0.00093 0.00310
F41 -0.01067 0.00663 0.00086
F42 0.00067 -0.00004 -0.00034
F43 -0.00067 0.00036 -0.00016
F44 0.08938 0.01967 -0.01976
Ti1 0.00009 -0.00102 -0.00721
Ti2 -0.00269 0.00220 -0.01068
Mn1 -0.47595 0.02231 -0.02351
Mn2 0.00080 0.00198 0.00204
Mn3 0.00021 -0.00092 0.00195
Fe1 0.00491 -0.00144 -0.00021
Fe2 -0.00532 -0.00082 0.00549
Zr1 0.00061 -0.00011 0.00143
Zr2 -0.00127 -0.00948 -0.00136
Sn1 0.16349 -0.01373 0.00980
Sn2 0.00108 -0.00026 -0.00317
Sn3 -0.00534 -0.00872 -0.00303

Mn1 moved by -0.01500 -0.00001 -0.00001
F1 -0.03788 -0.00059 -0.01911
F2 -0.00027 -0.00211 0.00179
F3 0.00005 0.00073 -0.00162
F4 -0.00084 0.00016 -0.00103
F5 0.00041 -0.00119 0.00130
F6 -0.00113 -0.00055 -0.00250
F7 0.00034 0.00020 0.00037
F8 0.01001 -0.00556 0.00541
F9 -0.00040 -0.00064 -0.00157
F10 -0.00072 0.00036 0.00062
F11 0.00404 -0.00133 0.00126
F12 -0.00122 -0.00220 0.00286
F13 0.00023 -0.00122 -0.00790
F14 0.00056 0.00041 -0.00022
F15 -0.00125 -0.00058 -0.00119
F16 0.00147 -0.00138 0.00086
F17 -0.00076 0.00072 -0.00162
F18 0.00073 0.00163 -0.00116
F19 -0.03887 0.01736 -0.00568
F20 -0.00124 0.00017 -0.00006
F21 -0.00123 0.00050 -0.00030
F22 -0.11412 -0.02789 0.01553
F23 0.01515 -0.00009 0.00344
F24 0.00089 0.00305 -0.01267
F25 0.00055 -0.00070 0.00020
F26 0.00033 -0.00148 -0.00220
F27 -0.00289 0.01033 0.00215
F28 0.00076 0.00055 -0.00058
F29 -0.02912 -0.00248 -0.01233
F30 -0.03970 0.02513 -0.00788
F31 -0.00062 0.00147 0.00027
F32 -0.00130 0.00016 -0.00186
F33 -0.00503 0.00589 0.00423
F34 -0.00035 0.00088 0.00000
F35 -0.00067 0.00171 0.00029
F36 0.00016 0.00018 -0.00059
F37 0.00172 -0.00033 -0.00125
F38 0.01461 -0.00186 0.00033
F39 0.00044 -0.00140 -0.00079
F40 -0.00176 -0.00115 -0.00256
F41 0.01327 -0.00703 0.00259
F42 0.00048 -0.00026 0.00249
F43 0.00037 -0.00041 -0.00039
F44 -0.10468 -0.02177 0.02422
Ti1 -0.00013 0.00212 0.00414
Ti2 0.00065 -0.00053 0.00720
Mn1 0.47100 -0.02414 0.02046
Mn2 0.00009 -0.00064 -0.00406
Mn3 -0.00023 0.00091 -0.00659
Fe1 -0.00385 -0.00004 0.00237
Fe2 0.00537 -0.00017 -0.00301
Zr1 0.00043 0.00019 0.00000
Zr2 0.00365 0.01126 0.00604
Sn1 -0.15994 0.01747 -0.01471
Sn2 -0.00036 -0.00054 0.00201
Sn3 0.00281 0.00674 0.00299

Mn1 moved by 0.00641 0.01356 0.00001
F1 0.01634 0.04053 0.05233
F2 0.00010 -0.00075 0.00069
F3 -0.00013 0.00100 -0.00210
F4 0.00045 -0.00001 -0.00166
F5 -0.00031 -0.00627 0.00562
F6 -0.00037 0.00314 -0.00227
F7 -0.00226 0.00064 -0.00103
F8 -0.00597 0.00064 0.00401
F9 -0.00058 -0.00055 0.00232
F10 -0.00019 0.00077 -0.00499
F11 0.01832 -0.01070 0.00077
F12 -0.00204 -0.00705 0.00414
F13 0.00227 -0.00050 -0.00818
F14 0.00000 0.00089 0.00023
F15 0.00287 0.00003 -0.00050
F16 0.00287 -0.00226 0.00155
F17 -0.00082 -0.00431 -0.00082
F18 -0.00278 -0.00383 -0.00037
F19 -0.01578 0.10770 -0.01466
F20 0.00089 0.00501 0.00230
F21 -0.00186 -0.00038 0.00018
F22 0.07196 0.03643 -0.00639
F23 -0.00728 0.00308 0.00326
F24 -0.00030 -0.00033 0.00502
F25 -0.00037 -0.00142 0.00037
F26 -0.00036 -0.00157 -0.00237
F27 -0.01400 -0.01214 0.00449
F28 0.00036 0.00306 -0.00133
F29 0.01464 0.03043 0.02027
F30 -0.02259 0.15796 -0.02569
F31 -0.00044 0.00002 -0.00144
F32 0.00233 0.00119 0.00004
F33 -0.01587 -0.01734 0.00534
F34 -0.00069 -0.00449 -0.00310
F35 0.00032 0.00277 -0.00554
F36 0.00053 0.00026 0.00013
F37 -0.00225 -0.00032 -0.00041
F38 -0.00846 0.00130 -0.00004
F39 0.00070 -0.00205 -0.00087
F40 0.00000 -0.00736 -0.00921
F41 -0.00150 -0.00029 0.00146
F42 0.00054 -0.00046 0.00178
F43 0.00134 -0.00084 -0.00060
F44 0.05062 0.03617 -0.01262
Ti1 -0.00270 0.00043 0.00529
Ti2 0.00001 0.00039 -0.01277
Mn1 -0.18160 -0.48033 -0.02846
Mn2 0.00181 0.00135 0.00469
Mn3 -0.00015 -0.00070 -0.00467
Fe1 0.00215 -0.00156 0.00107
Fe2 -0.00345 -0.00787 0.01144
Zr1 -0.00067 0.00327 -0.00727
Zr2 0.00906 0.07258 0.00943
Sn1 0.08279 -0.01370 0.00479
Sn2 0.00033 0.00673 0.00377
Sn3 0.01218 0.07163 0.00261

Mn1 moved by -0.00641 -0.01356 -0.00001
F1 -0.01803 -0.03849 -0.04715
F2 -0.00191 -0.00158 -0.00482
F3 -0.00033 0.00054 0.00108
F4 0.00083 0.00007 -0.00022
F5 0.00099 0.00687 -0.00806
F6 -0.00123 -0.00306 -0.00193
F7 0.00195 -0.00059 0.00090
F8 0.00250 -0.00245 0.00461
F9 -0.00006 -0.00057 -0.00237
F10 -0.00064 -0.00019 0.00258
F11 -0.01767 0.01095 0.00136
F12 -0.00006 0.00727 -0.00197
F13 -0.00147 -0.00063 0.00207
F14 0.00010 0.00076 -0.00007
F15 0.00022 -0.00103 -0.00177
F16 -0.00272 0.00164 -0.00107
F17 -0.00028 0.00188 -0.00171
F18 0.00264 0.00509 0.00102
F19 0.01680 -0.12011 0.02052
F20 -0.00088 -0.00328 -0.00267
F21 0.00153 0.00093 -0.00029
F22 -0.06661 -0.04074 0.01005
F23 0.00842 -0.00034 0.00305
F24 0.00279 0.00189 -0.01349
F25 0.00030 0.00076 -0.00009
F26 -0.00207 -0.00129 -0.00174
F27 0.01310 0.01541 0.00219
F28 0.00098 -0.00258 -0.00056
F29 -0.01451 -0.03092 -0.02100
F30 0.02054 -0.14740 0.02645
F31 -0.00009 -0.00017 0.00163
F32 -0.00227 -0.00062 0.00004
F33 0.01729 0.01212 0.00432
F34 0.00069 0.00727 0.00374
F35 0.00010 0.00173 0.00165
F36 -0.00039 -0.00002 -0.00123
F37 0.00119 -0.00023 -0.00140
F38 0.00774 -0.00181 -0.00046
F39 -0.00006 0.00273 -0.00029
F40 -0.00166 0.00707 0.00964
F41 0.00419 -0.00025 0.00199
F42 0.00061 0.00015 0.00036
F43 -0.00163 0.00078 0.00004
F44 -0.05403 -0.03591 0.01512
Ti1 0.00268 0.00071 -0.00831
Ti2 -0.00202 0.00121 0.00926
Mn1 0.17934 0.47643 0.02677
Mn2 -0.00094 0.00001 -0.00675
Mn3 0.00012 0.00069 0.00005
Fe1 -0.00108 0.00007 0.00099
Fe2 0.00349 0.00691 -0.00902
Zr1 0.00173 -0.00323 0.00876
Zr2 -0.00686 -0.07017 -0.00471
Sn1 -0.07921 0.01744 -0.00967
Sn2 0.00039 -0.00748 -0.00483
Sn3 -0.01456 -0.07422 -0.00261

Mn1 moved by 0.00221 0.00243 0.01464
F1 0.02608 0.04705 0.33105
F2 -0.00337 0.00191 -0.00687
F3 0.00038 0.00116 -0.01354
F4 0.00042 -0.00119 -0.00446
F5 0.00030 -0.00002 0.00388
F6 0.00143 0.00017 -0.00604
F7 -0.01112 0.00058 -0.00661
F8 -0.00239 -0.00037 0.00692
F9 0.00077 0.00023 -0.01075
F10 0.00040 0.00110 -0.02192
F11 0.00058 0.00022 0.00340
F12 -0.00143 -0.00066 0.00727
F13 0.00425 -0.00387 -0.01237
F14 -0.00004 0.00348 -0.00122
F15 0.00290 0.00142 -0.00428
F16 -0.00015 0.00064 -0.00049
F17 -0.00046 0.00049 -0.00325
F18 -0.00066 -0.00008 0.00494
F19 0.00799 -0.00363 0.03793
F20 -0.00003 0.01526 -0.00739
F21 -0.00019 0.00015 -0.00133
F22 0.02113 0.00512 0.02623
F23 -0.00172 0.00176 0.00806
F24 0.00387 0.00363 -0.00937
F25 -0.00028 -0.00271 -0.00100
F26 0.00025 -0.00172 -0.00426
F27 -0.00196 -0.00201 0.00785
F28 -0.00076 -0.00007 -0.00454
F29 0.02310 0.03355 0.15724
F30 0.00654 0.01509 0.03205
F31 -0.00016 -0.01036 -0.00522
F32 0.01156 0.00057 -0.00567
F33 -0.00046 -0.00625 0.00799
F34 0.00000 0.00012 0.00410
F35 -0.00310 -0.00084 -0.01047
F36 -0.00108 0.00039 -0.00471
F37 0.00052 0.00006 -0.00296
F38 -0.00296 0.00011 0.00771
F39 0.00045 -0.00122 -0.00265
F40 -0.00078 -0.00728 0.00571
F41 0.00079 0.00062 0.00423
F42 0.00071 -0.00013 -0.00991
F43 0.00049 -0.00080 -0.00237
F44 -0.00035 0.00324 0.03112
Ti1 -0.00685 0.00658 0.02306
Ti2 -0.00754 -0.00652 0.01764
Mn1 -0.08778 -0.10316 -0.64632
Mn2 0.00423 0.00406 0.02155
Mn3 0.00255 -0.00329 0.01323
Fe1 0.00180 -0.00106 0.00948
Fe2 -0.00635 -0.00432 0.07400
Zr1 0.00167 -0.00878 0.01177
Zr2 0.00097 0.00572 -0.02002
Sn1 0.01679 0.00053 -0.01988
Sn2 0.00026 0.00787 0.00710
Sn3 -0.00118 0.00749 -0.01569

Mn1 moved by -0.00221 -0.00243 -0.01464
F1 -0.03071 -0.05119 -0.36376
F2 0.00162 -0.00433 0.00277
F3 -0.00085 0.00038 0.01267
F4 0.00083 0.00130 0.00264
F5 0.00043 0.00061 -0.00620
F6 -0.00310 -0.00012 0.00190
F7 0.01087 -0.00054 0.00649
F8 -0.00108 -0.00150 0.00167
F9 -0.00143 -0.00138 0.01081
F10 -0.00123 -0.00053 0.01973
F11 0.00003 0.00001 -0.00129
F12 -0.00069 0.00091 -0.00529
F13 -0.00354 0.00284 0.00633
F14 0.00014 -0.00182 0.00142
F15 0.00012 -0.00248 0.00205
F16 0.00029 -0.00126 0.00102
F17 -0.00065 -0.00292 0.00071
F18 0.00048 0.00133 -0.00420
F19 -0.01042 0.00329 -0.03469
F20 0.00006 -0.01355 0.00703
F21 -0.00013 0.00040 0.00126
F22 -0.02198 -0.00970 -0.02255
F23 0.00289 0.00097 -0.00188
F24 -0.00142 -0.00212 0.00075
F25 0.00021 0.00204 0.00131
F26 -0.00271 -0.00113 0.00017
F27 0.00121 0.00548 -0.00114
F28 0.00214 0.00054 0.00271
F29 -0.02085 -0.03030 -0.13764
F30 -0.00419 -0.01944 -0.02928
F31 -0.00036 0.01027 0.00545
F32 -0.01153 0.00000 0.00573
F33 0.00174 0.00084 0.00159
F34 0.00002 0.00266 -0.00359
F35 0.00366 0.00549 0.00671
F36 0.00125 -0.00012 0.00366
F37 -0.00157 -0.00062 0.00116
F38 0.00222 -0.00062 -0.00814
F39 0.00018 0.00195 0.00150
F40 -0.00090 0.00696 -0.00519
F41 0.00192 -0.00110 -0.00081
F42 0.00043 -0.00018 0.01218
F43 -0.00078 0.00074 0.00185
F44 0.00210 -0.00291 -0.02991
Ti1 0.00702 -0.00563 -0.02638
Ti2 0.00570 0.00832 -0.02120
Mn1 0.08631 0.10454 0.66374
Mn2 -0.00348 -0.00285 -0.02393
Mn3 -0.00266 0.00340 -0.01803
Fe1 -0.00073 -0.00043 -0.00757
Fe2 0.00643 0.00343 -0.07143
Zr1 -0.00065 0.00884 -0.01056
Zr2 0.00150 -0.00385 0.02477
Sn1 -0.01326 0.00322 0.01530
Sn2 0.00049 -0.00863 -0.00839
Sn3 -0.00142 -0.00952 0.01596

Mn2 moved by 0.01500 0.00001 0.00001
F1 -0.00071 0.00073 -0.00055
F2 -0.00081 -0.00105 -0.00193
F3 -0.00964 0.00084 -0.00154
F4 0.03728 -0.00172 -0.01834
F5 0.00036 0.00033 -0.00130
F6 -0.00813 -0.00055 -0.00249
F7 0.00062 -0.00002 0.00074
F8 -0.00184 0.00065 0.00441
F9 -0.00040 -0.00058 -0.00018
F10 0.02104 0.00209 0.00739
F11 -0.00111 0.00019 0.00084
F12 -0.00073 -0.00069 0.00480
F13 -0.00704 -0.00050 -0.00266
F14 -0.00057 0.00056 -0.00013
F15 0.00228 -0.00143 -0.00111
F16 -0.00038 -0.00012 0.00038
F17 0.00542 -0.00111 -0.00028
F18 0.00009 0.00073 0.00052
F19 -0.00109 -0.00067 0.00167
F20 0.00047 -0.00044 -0.00050
F21 0.00024 0.00002 -0.00012
F22 -0.00163 -0.00218 0.00212
F23 0.00088 0.00205 0.00629
F24 0.00134 0.00087 -0.00429
F25 -0.00035 0.00027 0.00011
F26 0.03110 0.00280 -0.00516
F27 0.00037 0.00186 0.00316
F28 0.00643 -0.00220 0.00044
F29 0.00023 -0.00030 -0.00252
F30 0.00105 -0.00265 0.00132
F31 0.00043 0.00069 0.00018
F32 -0.00017 0.00023 -0.00042
F33 0.00147 -0.00245 0.00416
F34 0.00002 0.00204 -0.00278
F35 0.02717 0.00207 0.01757
F36 0.00181 0.00266 0.00215
F37 -0.00087 0.00068 -0.00083
F38 -0.00045 -0.00018 -0.00044
F39 -0.00927 0.00040 -0.00105
F40 -0.00094 -0.00027 0.00037
F41 0.00132 -0.00067 0.00219
F42 0.00043 -0.00023 0.00108
F43 -0.00055 0.00080 -0.00062
F44 0.00183 0.00002 0.00092
Ti1 0.15170 -0.00071 0.00850
Ti2 -0.00118 0.00120 -0.00155
Mn1 -0.00057 0.00088 0.00377
Mn2 -0.24754 -0.00106 -0.02415
Mn3 -0.00014 -0.00062 -0.00260
Fe1 0.00420 -0.00102 0.00164
Fe2 -0.00392 -0.00115 0.00490
Zr1 -0.00091 -0.00142 -0.00107
Zr2 0.00048 0.00171 -0.00076
Sn1 0.00147 0.00114 -0.00529
Sn2 0.00060 -0.00036 -0.00040
Sn3 -0.00120 -0.00213 0.00347

Mn2 moved by -0.01500 -0.00001 -0.00001
F1 -0.00146 0.00022 0.00401
F2 -0.00103 -0.00126 -0.00212
F3 0.00919 0.00067 0.00076
F4 -0.02780 0.00166 0.01569
F5 0.00037 0.00029 -0.00118
F6 0.00652 0.00014 -0.00175
F7 -0.00088 0.00007 -0.00086
F8 -0.00163 -0.00267 0.00422
F9 -0.00024 -0.00060 0.00001
F10 -0.02164 -0.00148 -0.00937
F11 0.00167 0.00009 0.00129
F12 -0.00144 0.00094 -0.00265
F13 0.00786 -0.00063 -0.00353
F14 0.00066 0.00119 0.00031
F15 0.00088 0.00042 -0.00116
F16 0.00054 -0.00048 0.00011
F17 -0.00651 -0.00215 -0.00226
F18 -0.00026 0.00055 0.00016
F19 -0.00099 -0.00021 0.00224
F20 -0.00044 0.00218 0.00014
F21 -0.00058 0.00053 0.00001
F22 0.00124 -0.00217 0.00193
F23 0.00021 0.00065 0.00010
F24 0.00119 0.00065 -0.00421
F25 0.00028 -0.00102 0.00018
F26 -0.04213 -0.00596 0.00177
F27 -0.00115 0.00159 0.00354
F28 -0.00507 0.00299 -0.00235
F29 0.00010 0.00017 0.00191
F30 0.00097 -0.00054 0.00149
F31 -0.00094 -0.00089 -0.00003
F32 0.00015 0.00035 0.00047
F33 -0.00016 -0.00298 0.00554
F34 0.00005 0.00076 0.00341
F35 -0.02734 0.00226 -0.02435
F36 -0.00161 -0.00239 -0.00325
F37 -0.00024 -0.00124 -0.00100
F38 -0.00024 -0.00034 -0.00021
F39 0.00991 0.00053 -0.00012
F40 -0.00075 0.00003 0.00012
F41 0.00138 0.00030 0.00125
F42 0.00072 -0.00001 0.00095
F43 0.00024 -0.00086 0.00005
F44 -0.00047 0.00021 0.00084
Ti1 -0.15175 0.00194 -0.01134
Ti2 -0.00087 0.00135 -0.00191
Mn1 -0.00128 -0.00182 -0.00361
Mn2 0.24914 0.00340 0.02442
Mn3 0.00012 -0.00003 -0.00213
Fe1 -0.00309 -0.00046 0.00024
Fe2 0.00385 0.00014 -0.00206
Zr1 0.00194 0.00153 0.00261
Zr2 0.00217 0.00033 0.00553
Sn1 0.00213 0.00262 0.00038
Sn2 0.00013 -0.00047 -0.00066
Sn3 -0.00162 -0.00013 -0.00353

Mn2 moved by 0.00641 0.01356 0.00001
F1 -0.00085 0.00102 -0.00125
F2 -0.00052 -0.00458 -0.00687
F3 -0.00403 0.00149 -0.00217
F4 0.01803 0.00272 -0.00879
F5 0.00032 0.00026 -0.00185
F6 -0.00401 -0.00802 -0.00270
F7 0.00033 0.00062 0.00011
F8 -0.00128 -0.00243 0.00399
F9 -0.00025 -0.00385 -0.00445
F10 0.01032 0.02063 0.00797
F11 0.00011 0.00001 0.00134
F12 -0.00211 -0.00039 0.00692
F13 -0.00280 -0.00006 -0.00208
F14 -0.00032 -0.00035 0.00013
F15 -0.02114 -0.00830 -0.00191
F16 0.00106 -0.00074 -0.00004
F17 0.00373 0.00513 0.00096
F18 -0.00001 0.00086 0.00098
F19 -0.00105 0.00085 0.00187
F20 -0.00006 0.00152 -0.00086
F21 -0.00246 -0.00040 -0.00013
F22 -0.00054 -0.00241 0.00206
F23 0.00204 0.00173 0.00121
F24 0.00174 -0.00236 0.00133
F25 -0.00015 -0.00109 -0.00003
F26 0.01085 0.00395 -0.00363
F27 -0.00020 0.00159 0.00387
F28 0.00150 0.08398 -0.00865
F29 0.00011 -0.00014 -0.00283
F30 0.00059 -0.00319 0.00118
F31 0.00032 0.00171 0.00224
F32 -0.00045 0.00070 -0.00044
F33 0.00078 -0.00189 0.00416
F34 0.00099 0.00188 0.00217
F35 0.01153 0.02835 0.01347
F36 0.00115 -0.00260 -0.00484
F37 0.02146 -0.00650 -0.00210
F38 -0.00035 -0.00023 -0.00080
F39 -0.00380 -0.00031 -0.00098
F40 -0.00095 -0.00071 0.00137
F41 0.00140 0.00149 0.00162
F42 0.00018 -0.00448 0.00794
F43 0.00228 -0.00128 0.00061
F44 0.00099 0.00029 0.00051
Ti1 0.06565 -0.00400 0.00335
Ti2 -0.00263 0.06633 -0.00726
Mn1 0.00041 0.00018 0.00469
Mn2 -0.10672 -0.21839 -0.01525
Mn3 -0.00038 0.04920 0.00320
Fe1 0.00200 -0.00124 0.00173
Fe2 -0.00231 -0.00596 0.00327
Zr1 -0.00038 0.00531 0.00759
Zr2 0.00218 0.00143 -0.00365
Sn1 0.00003 0.00128 0.00024
Sn2 0.00017 0.00319 -0.00678
Sn3 -0.00249 -0.00173 -0.00175

Mn2 moved by -0.00641 -0.01356 -0.00001
F1 -0.00135 -0.00005 0.00467
F2 -0.00129 0.00218 0.00278
F3 0.00358 0.00007 0.00097
F4 -0.01487 -0.00327 0.00674
F5 0.00041 0.00036 -0.00061
F6 0.00237 0.00836 -0.00150
F7 -0.00065 -0.00056 -0.00029
F8 -0.00219 0.00042 0.00463
F9 -0.00043 0.00276 0.00444
F10 -0.01102 -0.01980 -0.01009
F11 0.00046 0.00026 0.00080
F12 -0.00001 0.00059 -0.00482
F13 0.00361 -0.00106 -0.00392
F14 0.00041 0.00198 0.00003
F15 0.02416 0.00730 -0.00039
F16 -0.00092 0.00012 0.00055
F17 -0.00451 -0.01225 -0.00335
F18 -0.00017 0.00040 -0.00029
F19 -0.00103 -0.00171 0.00205
F20 0.00009 0.00018 0.00051
F21 0.00213 0.00093 0.00006
F22 0.00012 -0.00191 0.00198
F23 -0.00091 0.00106 0.00520
F24 0.00076 0.00398 -0.00999
F25 0.00008 0.00045 0.00031
F26 -0.01534 -0.00625 -0.00043
F27 -0.00059 0.00186 0.00282
F28 -0.00120 -0.07416 0.00607
F29 0.00022 0.00001 0.00220
F30 0.00142 0.00003 0.00162
F31 -0.00083 -0.00186 -0.00202
F32 0.00049 -0.00011 0.00045
F33 0.00052 -0.00356 0.00556
F34 -0.00097 0.00084 -0.00150
F35 -0.01152 -0.02406 -0.01992
F36 -0.00102 0.00283 0.00380
F37 -0.02251 0.00596 0.00027
F38 -0.00034 -0.00029 0.00011
F39 0.00448 0.00072 -0.00020
F40 -0.00073 0.00047 -0.00086
F41 0.00132 -0.00187 0.00185
F42 0.00098 0.00411 -0.00577
F43 -0.00257 0.00122 -0.00114
F44 0.00039 -0.00006 0.00124
Ti1 -0.06572 0.00508 -0.00640
Ti2 0.00080 -0.06549 0.00400
Mn1 -0.00225 -0.00119 -0.00448
Mn2 0.10885 0.21545 0.01586
Mn3 0.00024 -0.04858 -0.00784
Fe1 -0.00090 -0.00024 0.00049
Fe2 0.00226 0.00487 -0.00039
Zr1 0.00144 -0.00524 -0.00628
Zr2 0.00045 0.00071 0.00844
Sn1 0.00355 0.00239 -0.00516
Sn2 0.00055 -0.00391 0.00555
Sn3 -0.00030 -0.00046 0.00163

Mn2 moved by 0.00221 0.00243 0.01464
F1 -0.00205 -0.00106 -0.00654
F2 -0.00124 -0.00243 0.00242
F3 -0.00281 0.00003 0.00905
F4 -0.00328 0.00083 0.01278
F5 -0.00068 -0.00025 -0.01062
F6 -0.00154 -0.00263 0.00046
F7 0.00978 0.00025 -0.00454
F8 -0.00196 -0.00123 0.00199
F9 -0.00088 -0.00162 0.00656
F10 0.01845 0.01448 0.11085
F11 -0.00026 0.00035 -0.00119
F12 0.00145 0.00330 -0.00592
F13 -0.00125 -0.00057 0.00379
F14 -0.00047 -0.00224 -0.00108
F15 0.00137 -0.00145 0.00083
F16 0.00170 -0.00069 -0.00267
F17 0.00162 0.00300 0.01326
F18 0.00020 0.00014 -0.00729
F19 -0.00190 -0.00032 -0.00037
F20 0.00095 -0.00814 -0.00642
F21 -0.00149 0.00012 -0.00117
F22 -0.00059 -0.00257 0.00049
F23 0.00442 -0.00247 -0.00122
F24 0.00188 0.00056 0.00216
F25 -0.00024 0.00095 -0.00101
F26 0.00943 -0.00003 0.00962
F27 -0.00007 0.00340 0.00083
F28 0.00251 0.00953 0.01939
F29 -0.00004 -0.00132 -0.02130
F30 0.00103 -0.00282 0.00008
F31 0.00061 0.01210 -0.00469
F32 -0.00980 0.00123 -0.00641
F33 0.00116 0.00024 -0.00091
F34 -0.00311 0.00552 -0.00409
F35 0.02382 0.01396 0.37261
F36 0.00077 -0.00737 -0.00367
F37 -0.00060 -0.00085 0.00115
F38 -0.00027 -0.00069 -0.00978
F39 -0.00075 0.00127 0.00188
F40 -0.00035 0.00100 -0.00784
F41 0.00231 0.00017 -0.00132
F42 0.00028 -0.00075 0.00854
F43 0.00031 0.00102 -0.00122
F44 0.00142 -0.00068 -0.00186
Ti1 0.01545 0.00033 -0.02373
Ti2 -0.00146 0.00819 -0.02004
Mn1 0.00239 0.00458 0.02281
Mn2 -0.06004 -0.04328 -0.58178
Mn3 0.00037 0.00588 -0.01537
Fe1 0.00258 -0.00094 0.00595
Fe2 -0.00934 -0.00905 0.07006
Zr1 0.00176 0.01279 0.00960
Zr2 -0.00322 -0.00397 0.02464
Sn1 -0.00322 0.00689 0.01580
Sn2 0.00080 -0.00565 0.00781
Sn3 0.00408 -0.00704 0.01857

Mn2 moved by -0.00221 -0.00243 -0.01464
F1 -0.00033 0.00181 0.00962
F2 -0.00060 0.00005 -0.00641
F3 0.00238 0.00151 -0.01023
F4 0.00407 -0.00075 -0.01440
F5 0.00139 0.00088 0.00809
F6 -0.00006 0.00269 -0.00464
F7 -0.01013 -0.00020 0.00440
F8 -0.00151 -0.00077 0.00662
F9 0.00025 0.00051 -0.00675
F10 -0.02061 -0.01466 -0.12970
F11 0.00082 -0.00008 0.00331
F12 -0.00352 -0.00300 0.00807
F13 0.00204 -0.00055 -0.00971
F14 0.00057 0.00392 0.00123
F15 0.00179 0.00045 -0.00309
F16 -0.00155 0.00009 0.00314
F17 -0.00271 -0.00548 -0.01567
F18 -0.00036 0.00113 0.00790
F19 -0.00020 -0.00063 0.00427
F20 -0.00094 0.00989 0.00607
F21 0.00116 0.00043 0.00104
F22 0.00026 -0.00177 0.00355
F23 -0.00319 0.00512 0.00760
F24 0.00066 0.00101 -0.01061
F25 0.00017 -0.00164 0.00126
F26 -0.01129 -0.00277 -0.01354
F27 -0.00070 0.00009 0.00585
F28 -0.00119 -0.00921 -0.02119
F29 0.00036 0.00119 0.02078
F30 0.00098 -0.00031 0.00272
F31 -0.00114 -0.01233 0.00489
F32 0.00987 -0.00066 0.00646
F33 0.00015 -0.00555 0.01045
F34 0.00306 -0.00266 0.00471
F35 -0.02184 -0.00960 -0.34287
F36 -0.00064 0.00769 0.00257
F37 -0.00053 0.00031 -0.00297
F38 -0.00042 0.00017 0.00906
F39 0.00139 -0.00068 -0.00305
F40 -0.00133 -0.00123 0.00830
F41 0.00043 -0.00056 0.00475
F42 0.00086 0.00047 -0.00652
F43 -0.00061 -0.00108 0.00064
F44 -0.00017 0.00088 0.00359
Ti1 -0.01546 0.00081 0.02048
Ti2 -0.00057 -0.00633 0.01650
Mn1 -0.00406 -0.00539 -0.02235
Mn2 0.06065 0.04576 0.56228
Mn3 -0.00039 -0.00611 0.01054
Fe1 -0.00151 -0.00052 -0.00370
Fe2 0.00936 0.00809 -0.06777
Zr1 -0.00072 -0.01282 -0.00802
Zr2 0.00570 0.00590 -0.01974
Sn1 0.00668 -0.00306 -0.02056
Sn2 -0.00009 0.00490 -0.00878
Sn3 -0.00668 0.00467 -0.01846

Mn3 moved by 0.01500 0.00001 0.00001
F1 -0.00107 0.00064 -0.00049
F2 0.02480 -0.00152 -0.01935
F3 -0.00037 0.00070 -0.00125
F4 0.00030 0.00105 -0.00111
F5 0.00026 0.00044 -0.00104
F6 -0.00779 0.00094 -0.00178
F7 -0.00029 0.00029 -0.00010
F8 -0.00161 -0.00083 0.00478
F9 -0.01000 -0.00063 0.00214
F10 -0.00051 0.00030 -0.00147
F11 0.00177 0.00017 0.00143
F12 -0.00116 -0.00082 -0.00301
F13 0.00054 -0.00038 -0.00311
F14 0.00029 -0.00129 0.00075
F15 0.04273 -0.00144 0.00537
F16 0.00099 -0.00015 -0.00006
F17 -0.00980 -0.00208 -0.00120
F18 -0.00008 0.00044 0.00066
F19 -0.00108 0.00063 0.00203
F20 -0.00052 0.00143 -0.00052
F21 -0.00113 0.00027 0.00036
F22 -0.00167 -0.00215 0.00218
F23 0.00056 0.00076 0.00649
F24 -0.00698 0.00084 -0.00501
F25 -0.00035 -0.00079 0.00031
F26 -0.00018 -0.00235 -0.00216
F27 -0.00143 0.00170 0.00357
F28 0.00669 -0.00326 -0.00234
F29 0.00013 -0.00008 -0.00078
F30 0.00149 -0.00152 0.00159
F31 0.00025 0.00110 0.00074
F32 0.00015 0.00011 0.00001
F33 -0.00055 -0.00259 0.00508
F34 -0.00045 0.00225 0.00357
F35 0.00031 0.00228 -0.00225
F36 -0.00319 -0.00067 -0.00493
F37 0.02877 0.00180 0.01228
F38 -0.00036 -0.00036 0.00029
F39 0.00593 0.00034 -0.00129
F40 -0.00047 -0.00003 0.00015
F41 0.00131 -0.00175 0.00218
F42 0.01837 0.00101 -0.00696
F43 0.00275 0.00139 -0.00197
F44 0.00193 0.00006 0.00115
Ti1 -0.00058 -0.00209 -0.00094
Ti2 0.15460 -0.00049 -0.01026
Mn1 -0.00071 -0.00075 0.00275
Mn2 0.00030 0.00077 -0.00058
Mn3 -0.25008 0.00385 0.01858
Fe1 0.00050 0.00039 0.00101
Fe2 -0.00030 -0.00183 0.00134
Zr1 0.00718 0.00253 0.00378
Zr2 0.00099 0.00192 0.00557
Sn1 0.00232 0.00288 -0.00672
Sn2 -0.00290 -0.00105 -0.00573
Sn3 -0.00058 -0.00237 -0.00373

Mn3 moved by -0.01500 -0.00001 -0.00001
F1 -0.00110 0.00035 0.00397
F2 -0.02617 -0.00071 0.01242
F3 -0.00009 0.00091 0.00010
F4 0.00108 -0.00097 -0.00079
F5 0.00047 0.00018 -0.00141
F6 0.00618 -0.00035 -0.00243
F7 -0.00007 -0.00024 -0.00006
F8 -0.00188 -0.00118 0.00384
F9 0.00931 -0.00049 -0.00196
F10 -0.00031 0.00023 -0.00114
F11 -0.00122 0.00010 0.00071
F12 -0.00096 0.00099 0.00513
F13 0.00026 -0.00068 -0.00291
F14 -0.00020 0.00306 -0.00063
F15 -0.03105 0.00032 -0.00675
F16 -0.00090 -0.00047 0.00056
F17 0.00868 -0.00061 -0.00134
F18 -0.00009 0.00082 0.00000
F19 -0.00101 -0.00150 0.00189
F20 0.00056 0.00031 0.00019
F21 0.00096 0.00027 -0.00045
F22 0.00126 -0.00217 0.00186
F23 0.00053 0.00203 -0.00010
F24 0.00950 0.00074 -0.00369
F25 0.00029 0.00016 -0.00003
F26 -0.00235 -0.00051 -0.00196
F27 0.00065 0.00175 0.00311
F28 -0.00539 0.00333 0.00035
F29 0.00020 -0.00005 0.00019
F30 0.00054 -0.00165 0.00121
F31 -0.00077 -0.00137 -0.00059
F32 -0.00006 0.00047 0.00002
F33 0.00187 -0.00283 0.00459
F34 0.00045 0.00046 -0.00296
F35 0.00008 0.00216 -0.00164
F36 0.00336 0.00088 0.00395
F37 -0.03807 -0.00252 -0.01461
F38 -0.00033 -0.00015 -0.00098
F39 -0.00530 0.00120 0.00006
F40 -0.00122 -0.00021 0.00034
F41 0.00141 0.00137 0.00127
F42 -0.01752 -0.00138 0.00940
F43 -0.00316 -0.00145 0.00147
F44 -0.00055 0.00017 0.00061
Ti1 0.00058 0.00220 -0.00217
Ti2 -0.15659 0.00202 0.00702
Mn1 -0.00115 -0.00023 -0.00259
Mn2 0.00056 0.00124 -0.00148
Mn3 0.24957 -0.00394 -0.02111
Fe1 0.00059 -0.00195 0.00121
Fe2 0.00031 0.00090 0.00139
Zr1 -0.00614 -0.00245 -0.00266
Zr2 0.00157 0.00018 -0.00076
Sn1 0.00130 0.00082 0.00183
Sn2 0.00370 0.00033 0.00483
Sn3 -0.00214 0.00015 0.00367

Mn3 moved by 0.00641 0.01356 0.00001
F1 -0.00052 0.00056 0.00293
F2 0.00969 0.02699 -0.01382
F3 -0.00078 -0.00303 0.00492
F4 0.02238 -0.00702 0.00014
F5 0.00038 0.00030 -0.00094
F6 -0.00347 -0.01068 -0.00188
F7 0.00179 -0.00030 0.00002
F8 -0.00178 0.00101 0.00471
F9 -0.00420 0.00015 0.00076
F10 -0.00062 -0.00355 -0.00781
F11 0.00065 0.00037 0.00062
F12 -0.00238 -0.00029 -0.00435
F13 0.00079 -0.00454 -0.00892
F14 0.00017 0.00022 0.00156
F15 0.01443 0.00215 0.00103
F16 0.00070 0.00019 0.00030
F17 -0.00463 -0.00105 -0.00133
F18 -0.00018 0.00055 0.00069
F19 -0.00085 -0.00155 0.00185
F20 -0.00005 -0.00053 -0.00029
F21 -0.00173 0.00068 0.00063
F22 -0.00089 -0.00219 0.00227
F23 -0.00052 0.00145 0.00814
F24 -0.00233 0.00127 -0.00491
F25 -0.00011 -0.00074 0.00041
F26 -0.02301 -0.00945 -0.00132
F27 -0.00077 0.00200 0.00318
F28 0.00224 0.07549 0.00782
F29 0.00024 0.00000 0.00035
F30 0.00117 -0.00015 0.00152
F31 -0.00015 0.00322 -0.00115
F32 -0.00186 -0.00016 -0.00015
F33 0.00043 -0.00370 0.00518
F34 0.00106 0.00175 -0.00129
F35 0.00058 -0.00148 0.00222
F36 0.00100 0.00107 -0.00035
F37 0.01534 0.00452 0.00537
F38 -0.00038 -0.00038 0.00077
F39 0.00068 0.02152 -0.00417
F40 -0.00066 0.00053 -0.00053
F41 0.00098 -0.00286 0.00224
F42 0.00955 0.01573 -0.00877
F43 0.00169 0.00261 -0.00184
F44 0.00109 0.00011 0.00144
Ti1 -0.00076 0.07089 0.00352
Ti2 0.06590 -0.00332 -0.00564
Mn1 -0.00165 -0.00087 -0.00173
Mn2 0.00012 0.04926 -0.00336
Mn3 -0.10299 -0.22545 0.01225
Fe1 0.00059 0.00229 -0.00357
Fe2 -0.00092 0.00140 0.00675
Zr1 0.00315 -0.00113 0.00084
Zr2 0.00198 0.00097 0.00723
Sn1 0.00336 0.00215 -0.00840
Sn2 -0.00178 -0.00564 -0.00645
Sn3 -0.00217 -0.00141 0.00134

Mn3 moved by -0.00641 -0.01356 -0.00001
F1 -0.00166 0.00039 0.00057
F2 -0.01126 -0.02917 0.00741
F3 0.00034 0.00453 -0.00588
F4 -0.02107 0.00707 -0.00203
F5 0.00034 0.00033 -0.00155
F6 0.00190 0.01045 -0.00233
F7 -0.00215 0.00036 -0.00016
F8 -0.00170 -0.00306 0.00393
F9 0.00357 -0.00130 -0.00098
F10 -0.00022 0.00420 0.00536
F11 -0.00007 -0.00009 0.00151
F12 0.00021 0.00053 0.00646
F13 0.00004 0.00336 0.00274
F14 -0.00007 0.00160 -0.00139
F15 -0.00958 -0.00380 -0.00325
F16 -0.00056 -0.00080 0.00018
F17 0.00349 -0.00111 -0.00125
F18 0.00001 0.00072 -0.00004
F19 -0.00123 0.00067 0.00206
F20 0.00006 0.00236 -0.00004
F21 0.00148 -0.00014 -0.00077
F22 0.00050 -0.00216 0.00178
F23 0.00167 0.00128 -0.00182
F24 0.00487 0.00028 -0.00355
F25 0.00005 0.00000 -0.00014
F26 0.02060 0.00657 -0.00281
F27 -0.00001 0.00147 0.00352
F28 0.00015 -0.08411 -0.01079
F29 0.00008 -0.00013 -0.00091
F30 0.00086 -0.00304 0.00131
F31 -0.00038 -0.00354 0.00137
F32 0.00196 0.00074 0.00021
F33 0.00086 -0.00169 0.00447
F34 -0.00102 0.00105 0.00196
F35 -0.00022 0.00604 -0.00618
F36 -0.00085 -0.00079 -0.00076
F37 -0.01849 -0.00449 -0.00733
F38 -0.00030 -0.00014 -0.00144
F39 -0.00068 -0.01561 0.00283
F40 -0.00102 -0.00078 0.00103
F41 0.00173 0.00251 0.00120
F42 -0.00860 -0.01632 0.01110
F43 -0.00202 -0.00272 0.00131
F44 0.00027 0.00011 0.00032
Ti1 0.00058 -0.06894 -0.00645
Ti2 -0.06794 0.00498 0.00226
Mn1 -0.00019 -0.00004 0.00183
Mn2 0.00085 -0.04857 0.00136
Mn3 0.10273 0.22921 -0.01357
Fe1 0.00048 -0.00378 0.00561
Fe2 0.00095 -0.00240 -0.00423
Zr1 -0.00213 0.00116 0.00072
Zr2 0.00062 0.00103 -0.00242
Sn1 0.00022 0.00167 0.00354
Sn2 0.00255 0.00496 0.00554
Sn3 -0.00057 -0.00091 -0.00143

Mn3 moved by 0.00221 0.00243 0.01464
F1 -0.00289 0.00189 -0.00363
F2 -0.01215 0.00097 0.34286
F3 -0.00077 0.00033 0.00648
F4 0.00852 -0.00161 0.00129
F5 -0.00029 -0.00033 -0.01085
F6 -0.00202 0.00217 0.00077
F7 -0.00011 -0.00005 -0.00138
F8 0.00008 -0.00107 -0.00017
F9 -0.00148 -0.00044 0.01214
F10 -0.00038 -0.00085 0.00198
F11 -0.00048 -0.00110 -0.00284
F12 -0.00445 -0.00292 -0.00875
F13 0.00029 -0.00173 0.00280
F14 0.00018 0.01449 -0.00590
F15 -0.00403 -0.00033 0.01211
F16 -0.00213 0.00106 -0.00445
F17 -0.00211 -0.00435 0.00157
F18 -0.00018 -0.00019 -0.00941
F19 -0.00125 0.00104 0.00033
F20 0.00000 0.00315 -0.00255
F21 0.01043 0.00033 -0.00577
F22 0.00005 -0.00196 0.00071
F23 0.00445 0.00629 -0.00012
F24 0.00077 0.00074 0.00167
F25 -0.00077 -0.00226 -0.00131
F26 -0.00865 -0.00329 0.00029
F27 -0.00002 0.00144 0.00075
F28 0.00047 0.01661 0.02106
F29 -0.00014 -0.00083 -0.01074
F30 -0.00090 -0.00045 -0.00194
F31 -0.00004 -0.01086 -0.00600
F32 0.00016 0.00012 -0.00164
F33 0.00158 -0.00356 0.00300
F34 0.00364 -0.00243 -0.00402
F35 0.00040 0.00204 0.00465
F36 -0.00464 0.00056 -0.00145
F37 0.01851 0.00118 0.01577
F38 -0.00021 0.00019 -0.00888
F39 0.00014 0.00562 0.01376
F40 -0.00022 -0.00018 -0.01031
F41 0.00142 0.00082 -0.00073
F42 -0.01224 -0.00795 0.09973
F43 -0.01095 -0.00115 -0.00705
F44 0.00066 0.00114 -0.00140
Ti1 -0.00034 0.01112 -0.01964
Ti2 0.02806 -0.00036 -0.02777
Mn1 0.00319 -0.00516 0.01575
Mn2 0.00013 0.01558 -0.01537
Mn3 -0.01611 -0.03573 -0.53998
Fe1 0.00149 -0.00670 0.00586
Fe2 0.00052 0.00564 0.01034
Zr1 0.00749 -0.00069 0.00885
Zr2 0.00556 0.00554 0.02987
Sn1 -0.00402 -0.00630 0.01574
Sn2 0.00245 0.00027 0.06698
Sn3 -0.00669 0.00447 0.01693

Mn3 moved by -0.00221 -0.00243 -0.01464
F1 0.00066 -0.00087 0.00707
F2 0.00805 -0.00424 -0.31621
F3 0.00032 0.00123 -0.00763
F4 -0.00721 0.00169 -0.00318
F5 0.00101 0.00095 0.00830
F6 0.00042 -0.00214 -0.00496
F7 -0.00025 0.00011 0.00120
F8 -0.00351 -0.00093 0.00874
F9 0.00083 -0.00068 -0.01235
F10 -0.00044 0.00143 -0.00459
F11 0.00104 0.00134 0.00493
F12 0.00222 0.00306 0.01084
F13 0.00052 0.00059 -0.00875
F14 -0.00009 -0.01271 0.00606
F15 0.00688 -0.00072 -0.01424
F16 0.00226 -0.00167 0.00490
F17 0.00100 0.00204 -0.00412
F18 0.00001 0.00145 0.01001
F19 -0.00084 -0.00190 0.00359
F20 0.00002 -0.00136 0.00219
F21 -0.01067 0.00021 0.00564
F22 -0.00045 -0.00238 0.00333
F23 -0.00325 -0.00344 0.00654
F24 0.00177 0.00083 -0.01003
F25 0.00071 0.00157 0.00156
F26 0.00619 0.00043 -0.00440
F27 -0.00077 0.00201 0.00594
F28 0.00098 -0.01653 -0.02279
F29 0.00047 0.00070 0.01012
F30 0.00285 -0.00267 0.00468
F31 -0.00049 0.01059 0.00620
F32 -0.00006 0.00046 0.00166
F33 -0.00028 -0.00186 0.00665
F34 -0.00352 0.00511 0.00466
F35 -0.00002 0.00246 -0.00852
F36 0.00482 -0.00033 0.00031
F37 -0.01972 -0.00165 -0.01709
F38 -0.00047 -0.00071 0.00814
F39 0.00046 -0.00501 -0.01494
F40 -0.00147 -0.00006 0.01074
F41 0.00129 -0.00121 0.00417
F42 0.01530 0.00937 -0.11133
F43 0.01064 0.00105 0.00656
F44 0.00069 -0.00090 0.00314
Ti1 0.00030 -0.01022 0.01641
Ti2 -0.02996 0.00197 0.02415
Mn1 -0.00491 0.00407 -0.01550
Mn2 0.00074 -0.01408 0.01327
Mn3 0.01660 0.03533 0.51783
Fe1 -0.00041 0.00521 -0.00357
Fe2 -0.00051 -0.00667 -0.00758
Zr1 -0.00652 0.00075 -0.00722
Zr2 -0.00285 -0.00337 -0.02490
Sn1 0.00747 0.00989 -0.02053
Sn2 -0.00166 -0.00093 -0.06824
Sn3 0.00382 -0.00662 -0.01688

Fe1 moved by 0.01500 0.00001 0.00001
F1 -0.00124 0.00041 0.00131
F2 -0.00088 -0.00118 -0.00229
F3 0.01148 0.00138 0.00178
F4 0.00260 0.00008 0.00069
F5 0.00022 0.00091 -0.00244
F6 -0.00033 -0.00056 -0.00224
F7 0.06768 0.01571 -0.00142
F8 -0.00110 -0.00029 0.00418
F9 -0.00016 -0.00045 0.00144
F10 -0.01036 0.00076 -0.00348
F11 0.00072 -0.00013 0.00107
F12 -0.00108 0.00012 0.00139
F13 0.00089 -0.00069 -0.00386
F14 0.01212 -0.00425 0.00220
F15 0.00110 -0.00030 -0.00109
F16 0.00327 -0.00453 0.00195
F17 -0.00094 -0.00079 -0.00123
F18 0.00050 0.00190 0.00183
F19 -0.00151 -0.00043 0.00179
F20 -0.01056 0.00461 -0.00098
F21 -0.00193 0.00207 0.00000
F22 -0.00078 -0.00220 0.00161
F23 0.00073 0.00136 0.00310
F24 0.00127 0.00078 -0.00427
F25 0.01453 -0.00931 0.00208
F26 0.00038 -0.00158 -0.00261
F27 -0.00094 0.00254 0.00279
F28 -0.00010 0.00010 -0.00112
F29 -0.00811 0.00032 -0.00185
F30 0.00055 -0.00111 0.00151
F31 -0.01001 0.00499 -0.00047
F32 0.06772 0.01282 -0.01755
F33 0.00023 -0.00225 0.00496
F34 0.00002 0.00142 0.00029
F35 0.00004 0.00222 -0.00245
F36 -0.00251 -0.00500 -0.00122
F37 0.00000 -0.00056 -0.00087
F38 0.00915 0.00001 0.00138
F39 0.00103 0.00041 -0.00071
F40 -0.00228 -0.00140 0.00050
F41 0.00168 -0.00136 0.00141
F42 0.00027 0.00083 -0.00051
F43 0.00098 -0.00553 0.00092
F44 0.00117 0.00012 0.00210
Ti1 -0.00709 0.00078 0.00034
Ti2 -0.00122 0.00073 -0.00299
Mn1 0.00347 -0.00078 0.00067
Mn2 0.00407 0.00054 0.00067
Mn3 -0.00006 0.00011 -0.00134
Fe1 -0.27309 0.00099 0.00451
Fe2 0.12969 -0.01019 0.00755
Zr1 0.00053 0.00052 0.00199
Zr2 0.00164 0.00107 0.00009
Sn1 -0.00280 0.00170 -0.00016
Sn2 0.00081 -0.00582 -0.00178
Sn3 -0.00147 -0.00161 0.00081

Fe1 moved by -0.01500 -0.00001 -0.00001
F1 -0.00095 0.00056 0.00221
F2 -0.00094 -0.00117 -0.00186
F3 -0.01209 0.00003 -0.00383
F4 -0.00142 -0.00002 -0.00259
F5 0.00050 -0.00026 -0.00005
F6 -0.00128 0.00068 -0.00193
F7 -0.08106 -0.01744 0.00114
F8 -0.00236 -0.00167 0.00443
F9 -0.00048 -0.00063 -0.00151
F10 0.00948 -0.00016 0.00090
F11 -0.00015 0.00040 0.00107
F12 -0.00105 0.00009 0.00082
F13 -0.00008 -0.00043 -0.00219
F14 -0.01230 0.00656 -0.00217
F15 0.00196 -0.00070 -0.00119
F16 -0.00319 0.00397 -0.00147
F17 -0.00016 -0.00162 -0.00133
F18 -0.00066 -0.00066 -0.00120
F19 -0.00057 -0.00043 0.00215
F20 0.01051 -0.00276 0.00063
F21 0.00162 -0.00153 -0.00010
F22 0.00032 -0.00213 0.00245
F23 0.00039 0.00140 0.00334
F24 0.00125 0.00079 -0.00433
F25 -0.01427 0.00779 -0.00171
F26 -0.00274 -0.00128 -0.00149
F27 0.00015 0.00091 0.00391
F28 0.00144 0.00039 -0.00079
F29 0.00847 -0.00045 0.00137
F30 0.00146 -0.00208 0.00131
F31 0.00956 -0.00529 0.00067
F32 -0.05595 -0.01089 0.01558
F33 0.00108 -0.00315 0.00470
F34 0.00000 0.00134 0.00039
F35 0.00034 0.00227 -0.00157
F36 0.00271 0.00536 0.00014
F37 -0.00103 0.00001 -0.00095
F38 -0.00973 -0.00047 -0.00162
F39 -0.00040 0.00023 -0.00044
F40 0.00058 0.00111 0.00004
F41 0.00103 0.00093 0.00203
F42 0.00087 -0.00118 0.00266
F43 -0.00123 0.00539 -0.00148
F44 0.00025 0.00011 -0.00031
Ti1 0.00716 0.00037 -0.00374
Ti2 -0.00080 0.00084 -0.00039
Mn1 -0.00528 -0.00020 -0.00070
Mn2 -0.00322 0.00077 -0.00247
Mn3 0.00003 -0.00006 -0.00327
Fe1 0.27559 -0.00179 0.00059
Fe2 -0.12971 0.00920 -0.00498
Zr1 0.00035 -0.00091 -0.00058
Zr2 0.00096 0.00106 0.00459
Sn1 0.00633 0.00202 -0.00464
Sn2 -0.00001 0.00545 0.00071
Sn3 -0.00128 -0.00068 -0.00091

Fe1 moved by 0.00641 0.01356 0.00001
F1 -0.00107 0.00045 0.00139
F2 -0.00104 -0.00122 -0.00103
F3 0.00544 0.01357 0.00603
F4 0.00197 0.00085 -0.00043
F5 0.00071 -0.00473 0.00523
F6 -0.00067 0.00116 -0.00294
F7 0.03689 0.01928 -0.00063
F8 -0.00129 0.00194 0.00527
F9 0.00046 -0.00652 -0.00774
F10 -0.00488 0.00148 -0.00232
F11 -0.00162 -0.00036 0.00125
F12 -0.00079 0.00021 -0.00007
F13 0.00056 -0.00012 -0.00474
F14 -0.00659 0.05619 -0.01259
F15 0.00374 -0.00098 -0.00137
F16 -0.01256 -0.01070 0.00043
F17 -0.00050 -0.00246 -0.00130
F18 0.00170 -0.00621 -0.01022
F19 -0.00134 -0.00143 0.00192
F20 -0.00258 -0.00107 0.00063
F21 0.01670 -0.00820 -0.00034
F22 -0.00117 -0.00180 0.00158
F23 0.00053 0.00166 0.00291
F24 0.00127 0.00082 -0.00587
F25 -0.01147 0.08786 -0.01585
F26 -0.00124 -0.00076 -0.00263
F27 0.00157 0.00085 0.00397
F28 0.00026 -0.00055 -0.00115
F29 -0.00387 0.00071 -0.00072
F30 0.00090 -0.00181 0.00148
F31 -0.00359 0.00207 0.00008
F32 0.03207 0.01761 -0.00915
F33 0.00240 -0.00328 0.00422
F34 -0.00001 0.00121 0.00038
F35 0.00017 0.00219 -0.00237
F36 -0.00891 -0.00929 -0.00600
F37 -0.00227 -0.00093 -0.00131
F38 0.00409 0.00880 0.00130
F39 0.00041 0.00282 0.00097
F40 -0.00308 -0.00406 0.00035
F41 0.00141 -0.00029 0.00043
F42 -0.00050 -0.00678 0.00942
F43 -0.01296 -0.01141 0.00084
F44 0.00187 0.00059 0.00111
Ti1 -0.00292 -0.00741 0.00264
Ti2 -0.00141 0.00402 0.00563
Mn1 0.00032 -0.00112 0.00024
Mn2 0.00173 0.00023 -0.00040
Mn3 0.00103 0.00257 -0.00794
Fe1 -0.11451 -0.26292 0.01462
Fe2 0.06461 -0.01232 0.00473
Zr1 0.01422 0.07022 0.00956
Zr2 0.00147 0.00709 0.00849
Sn1 -0.00062 -0.00371 0.00223
Sn2 0.00692 0.06391 0.00550
Sn3 -0.00197 0.00208 -0.00575

Fe1 moved by -0.00641 -0.01356 -0.00001
F1 -0.00111 0.00052 0.00211
F2 -0.00079 -0.00112 -0.00313
F3 -0.00604 -0.01232 -0.00800
F4 -0.00076 -0.00080 -0.00144
F5 0.00004 0.00533 -0.00763
F6 -0.00093 -0.00101 -0.00125
F7 -0.04040 -0.01889 0.00044
F8 -0.00218 -0.00387 0.00335
F9 -0.00108 0.00536 0.00754
F10 0.00406 -0.00090 -0.00013
F11 0.00218 0.00063 0.00091
F12 -0.00135 0.00000 0.00230
F13 0.00026 -0.00100 -0.00131
F14 0.00817 -0.06262 0.01388
F15 -0.00065 -0.00002 -0.00092
F16 0.01275 0.01021 0.00008
F17 -0.00060 0.00000 -0.00126
F18 -0.00189 0.00754 0.01097
F19 -0.00074 0.00053 0.00201
F20 0.00263 0.00271 -0.00097
F21 -0.01698 0.00874 0.00024
F22 0.00072 -0.00253 0.00245
F23 0.00059 0.00109 0.00353
F24 0.00125 0.00075 -0.00276
F25 0.00964 -0.07852 0.01482
F26 -0.00114 -0.00210 -0.00145
F27 -0.00235 0.00262 0.00275
F28 0.00107 0.00109 -0.00075
F29 0.00421 -0.00084 0.00011
F30 0.00111 -0.00134 0.00134
F31 0.00305 -0.00215 0.00011
F32 -0.02933 -0.01734 0.00876
F33 -0.00110 -0.00214 0.00545
F34 0.00004 0.00154 0.00030
F35 0.00020 0.00229 -0.00163
F36 0.00917 0.00958 0.00490
F37 0.00124 0.00038 -0.00053
F38 -0.00471 -0.00918 -0.00167
F39 0.00023 -0.00222 -0.00215
F40 0.00136 0.00383 0.00021
F41 0.00130 -0.00018 0.00302
F42 0.00162 0.00650 -0.00731
F43 0.01255 0.01121 -0.00141
F44 -0.00046 -0.00037 0.00064
Ti1 0.00295 0.00861 -0.00604
Ti2 -0.00062 -0.00242 -0.00887
Mn1 -0.00216 0.00016 -0.00012
Mn2 -0.00087 0.00109 -0.00155
Mn3 -0.00105 -0.00258 0.00342
Fe1 0.11645 0.25973 -0.01107
Fe2 -0.06464 0.01133 -0.00212
Zr1 -0.01343 -0.06979 -0.00812
Zr2 0.00113 -0.00501 -0.00392
Sn1 0.00416 0.00742 -0.00698
Sn2 -0.00599 -0.06519 -0.00666
Sn3 -0.00079 -0.00433 0.00555

Fe1 moved by 0.00221 0.00243 0.01464
F1 -0.00066 -0.00006 -0.00320
F2 -0.00060 -0.00023 -0.00648
F3 0.01032 0.01991 0.12273
F4 0.01317 0.00108 -0.00645
F5 0.00078 0.00090 0.00369
F6 -0.00001 -0.01239 -0.00876
F7 0.01601 0.00491 0.01302
F8 -0.00168 0.01200 -0.00194
F9 -0.00086 -0.00498 0.00418
F10 -0.00341 -0.00004 0.00597
F11 -0.00035 0.00048 -0.00021
F12 -0.00121 0.00006 -0.00588
F13 0.00116 -0.00097 -0.02274
F14 0.00164 0.00515 0.01214
F15 0.00104 -0.00079 -0.00202
F16 -0.00155 -0.00410 0.00510
F17 -0.00082 0.00061 -0.00192
F18 -0.00030 -0.00370 0.00322
F19 -0.00118 -0.00231 0.00080
F20 -0.00036 -0.00098 0.00287
F21 0.00157 0.00005 0.00285
F22 -0.00959 -0.00189 -0.00247
F23 0.00008 0.00093 -0.00359
F24 0.00075 0.00028 -0.01181
F25 0.00136 0.00578 0.01431
F26 -0.01273 -0.00043 -0.00920
F27 -0.00123 0.00346 0.00192
F28 0.00056 -0.00398 -0.00188
F29 -0.00171 -0.00015 0.00129
F30 0.00099 -0.00026 0.00062
F31 -0.00094 0.00191 0.00320
F32 -0.00049 0.00185 0.01429
F33 0.00195 -0.00330 0.00308
F34 0.00048 0.00236 -0.00494
F35 -0.00004 0.00171 -0.00617
F36 0.00127 0.00135 0.00409
F37 0.00016 -0.00085 -0.00160
F38 0.00615 0.00545 0.01420
F39 0.00069 0.01186 -0.00481
F40 -0.00109 -0.00019 0.00258
F41 0.00110 -0.01274 -0.00428
F42 0.00044 -0.00005 0.00549
F43 -0.00198 -0.00297 0.00406
F44 0.01235 -0.00005 -0.00294
Ti1 -0.00696 -0.00838 0.08259
Ti2 -0.00088 0.01027 0.00880
Mn1 -0.00165 0.00003 0.00880
Mn2 0.00162 0.00091 0.00386
Mn3 0.00008 -0.00444 0.00224
Fe1 -0.03733 -0.03464 -0.26474
Fe2 0.01398 -0.00214 -0.01645
Zr1 0.00084 0.00697 -0.02029
Zr2 0.00079 0.00718 0.01193
Sn1 -0.00214 0.00242 0.06135
Sn2 0.00109 0.00530 -0.01843
Sn3 -0.00067 -0.00815 0.00794

Fe1 moved by -0.00221 -0.00243 -0.01464
F1 -0.00152 0.00102 0.00666
F2 -0.00123 -0.00212 0.00237
F3 -0.01045 -0.01740 -0.10816
F4 -0.01185 -0.00100 0.00451
F5 -0.00007 -0.00027 -0.00629
F6 -0.00158 0.01243 0.00452
F7 -0.01586 -0.00471 -0.01285
F8 -0.00178 -0.01409 0.01062
F9 0.00020 0.00380 -0.00414
F10 0.00255 0.00063 -0.00830
F11 0.00091 -0.00020 0.00233
F12 -0.00094 0.00016 0.00806
F13 -0.00034 -0.00013 0.01672
F14 -0.00167 -0.00266 -0.01204
F15 0.00204 -0.00022 -0.00024
F16 0.00168 0.00351 -0.00468
F17 -0.00029 -0.00304 -0.00061
F18 0.00013 0.00502 -0.00268
F19 -0.00090 0.00145 0.00311
F20 0.00039 0.00270 -0.00323
F21 -0.00190 0.00049 -0.00296
F22 0.00927 -0.00245 0.00656
F23 0.00104 0.00182 0.01003
F24 0.00178 0.00128 0.00323
F25 -0.00129 -0.00745 -0.01394
F26 0.01030 -0.00241 0.00503
F27 0.00046 -0.00003 0.00477
F28 0.00077 0.00446 0.00000
F29 0.00207 0.00001 -0.00201
F30 0.00102 -0.00292 0.00218
F31 0.00041 -0.00206 -0.00301
F32 -0.00019 -0.00138 -0.01404
F33 -0.00065 -0.00210 0.00657
F34 -0.00045 0.00040 0.00561
F35 0.00042 0.00277 0.00221
F36 -0.00112 -0.00110 -0.00514
F37 -0.00120 0.00029 -0.00020
F38 -0.00727 -0.00652 -0.02110
F39 -0.00004 -0.01115 0.00360
F40 -0.00059 -0.00004 -0.00215
F41 0.00159 0.01242 0.00778
F42 0.00071 -0.00029 -0.00321
F43 0.00172 0.00292 -0.00458
F44 -0.01111 0.00028 0.00475
Ti1 0.00687 0.00942 -0.08520
Ti2 -0.00115 -0.00854 -0.01226
Mn1 -0.00018 -0.00098 -0.00858
Mn2 -0.00073 0.00040 -0.00590
Mn3 -0.00010 0.00443 -0.00696
Fe1 0.03881 0.03291 0.25732
Fe2 -0.01401 0.00115 0.01909
Zr1 0.00015 -0.00711 0.02163
Zr2 0.00182 -0.00519 -0.00709
Sn1 0.00576 0.00129 -0.06719
Sn2 -0.00034 -0.00587 0.01747
Sn3 -0.00210 0.00597 -0.00793

Fe2 moved by 0.01500 0.00001 0.00001
F1 -0.00091 0.00068 0.00315
F2 -0.00087 -0.00113 -0.00206
F3 -0.00942 0.00016 -0.00067
F4 0.00021 0.00019 -0.00250
F5 0.00042 -0.00050 -0.00180
F6 -0.00124 -0.00012 -0.00213
F7 0.07752 -0.01759 0.00501
F8 -0.00233 -0.00110 0.00415
F9 -0.00054 -0.00050 -0.00012
F10 0.01312 0.00420 -0.01374
F11 0.00035 0.00038 0.00110
F12 -0.00114 -0.00005 0.00123
F13 0.00005 -0.00051 -0.00282
F14 -0.00965 -0.00098 0.00035
F15 0.00157 -0.00073 -0.00118
F16 -0.00034 0.00378 -0.00087
F17 -0.00011 -0.00278 -0.00086
F18 -0.00086 -0.00024 0.00052
F19 -0.00038 0.00044 0.00214
F20 0.01558 0.00918 0.00448
F21 -0.00304 -0.00246 -0.00043
F22 -0.00020 -0.00214 0.00243
F23 0.00028 0.00143 0.00337
F24 0.00122 0.00067 -0.00397
F25 -0.01109 -0.00216 0.00055
F26 -0.00374 -0.00137 -0.00131
F27 -0.00054 0.00076 0.00405
F28 0.00164 0.00188 -0.00061
F29 0.01010 0.00198 -0.00198
F30 0.00152 -0.00230 0.00166
F31 0.01578 0.01366 0.00468
F32 0.05659 -0.01302 0.01401
F33 0.00079 -0.00331 0.00491
F34 0.00008 0.00136 0.00046
F35 0.00039 0.00236 -0.00001
F36 0.00474 0.00667 0.00143
F37 -0.00073 -0.00005 -0.00098
F38 -0.00929 -0.00084 0.00092
F39 -0.00022 0.00020 -0.00073
F40 0.00194 0.00120 0.00213
F41 0.00092 0.00009 0.00194
F42 0.00111 -0.00110 -0.00061
F43 0.00264 0.00513 -0.00145
F44 0.00169 0.00023 -0.00047
Ti1 0.00632 0.00053 -0.00077
Ti2 -0.00080 0.00227 -0.00162
Mn1 -0.00623 -0.00179 -0.00531
Mn2 -0.00345 -0.00003 -0.00996
Mn3 -0.00032 -0.00091 -0.00157
Fe1 0.13025 0.00946 -0.00584
Fe2 -0.27707 -0.02278 0.00840
Zr1 -0.00514 0.00133 -0.00441
Zr2 0.00102 0.00204 0.00260
Sn1 0.00677 0.00217 -0.00276
Sn2 -0.00362 0.00719 -0.00228
Sn3 -0.00132 -0.00114 0.00018

Fe2 moved by -0.01500 -0.00001 -0.00001
F1 -0.00126 0.00029 0.00033
F2 -0.00095 -0.00121 -0.00208
F3 0.00897 0.00139 -0.00044
F4 0.00112 -0.00012 0.00059
F5 0.00031 0.00109 -0.00068
F6 -0.00036 0.00016 -0.00208
F7 -0.06512 0.01602 -0.00453
F8 -0.00114 -0.00094 0.00450
F9 -0.00010 -0.00064 0.00003
F10 -0.01357 -0.00348 0.01065
F11 0.00021 -0.00011 0.00103
F12 -0.00100 0.00027 0.00098
F13 0.00077 -0.00061 -0.00333
F14 0.00977 0.00272 -0.00019
F15 0.00151 -0.00027 -0.00110
F16 0.00052 -0.00433 0.00136
F17 -0.00099 0.00030 -0.00168
F18 0.00069 0.00154 0.00017
F19 -0.00170 -0.00134 0.00176
F20 -0.01521 -0.00680 -0.00463
F21 0.00272 0.00300 0.00033
F22 -0.00016 -0.00219 0.00162
F23 0.00083 0.00132 0.00307
F24 0.00130 0.00089 -0.00464
F25 0.01098 0.00141 -0.00030
F26 0.00123 -0.00149 -0.00281
F27 -0.00023 0.00269 0.00265
F28 -0.00031 -0.00134 -0.00126
F29 -0.00991 -0.00218 0.00191
F30 0.00049 -0.00085 0.00114
F31 -0.01669 -0.01420 -0.00459
F32 -0.06841 0.01492 -0.01529
F33 0.00051 -0.00210 0.00476
F34 -0.00005 0.00139 0.00022
F35 -0.00001 0.00212 -0.00393
F36 -0.00448 -0.00636 -0.00253
F37 -0.00031 -0.00050 -0.00084
F38 0.00859 0.00032 -0.00150
F39 0.00085 0.00050 -0.00045
F40 -0.00367 -0.00143 -0.00167
F41 0.00179 -0.00044 0.00152
F42 0.00003 0.00083 0.00275
F43 -0.00298 -0.00527 0.00090
F44 -0.00039 -0.00001 0.00225
Ti1 -0.00632 0.00058 -0.00209
Ti2 -0.00122 -0.00057 -0.00173
Mn1 0.00444 0.00085 0.00567
Mn2 0.00431 0.00136 0.00774
Mn3 0.00030 0.00086 -0.00303
Fe1 -0.12912 -0.01094 0.00802
Fe2 0.27605 0.02166 -0.00505
Zr1 0.00596 -0.00093 0.00582
Zr2 0.00159 -0.00002 0.00210
Sn1 -0.00322 0.00154 -0.00235
Sn2 0.00449 -0.00829 0.00118
Sn3 -0.00145 -0.00105 -0.00027

Fe2 moved by 0.00641 0.01356 0.00001
F1 -0.00102 0.00095 0.00334
F2 -0.00073 -0.00126 -0.00288
F3 -0.00363 0.00146 -0.00067
F4 0.00096 0.00095 -0.00122
F5 0.00017 -0.00507 -0.00893
F6 -0.00106 -0.00051 -0.00197
F7 0.02343 0.00438 0.00177
F8 -0.00184 -0.00149 0.00418
F9 -0.00245 -0.00373 0.00489
F10 0.00902 0.01402 -0.01885
F11 0.00330 -0.00066 0.00148
F12 -0.00096 0.00017 0.00315
F13 0.00027 -0.00055 -0.00273
F14 -0.00439 -0.00110 0.00015
F15 -0.00051 -0.00104 -0.00120
F16 0.01109 -0.00545 -0.00023
F17 -0.00052 -0.00356 0.00028
F18 -0.00222 -0.00394 0.00100
F19 -0.00075 0.00223 0.00010
F20 0.02795 0.07194 0.02833
F21 -0.02192 -0.01355 -0.00098
F22 -0.00052 -0.00180 0.00235
F23 0.00045 0.00151 0.00330
F24 0.00116 0.00053 -0.00310
F25 -0.00620 -0.00529 -0.00045
F26 -0.00279 -0.00097 -0.00132
F27 -0.00290 0.00013 0.00465
F28 0.00144 0.00309 -0.00285
F29 0.00573 0.00974 -0.00153
F30 0.00083 0.00026 0.00228
F31 0.03112 0.08284 0.02166
F32 0.02303 0.00682 0.00458
F33 -0.00105 -0.00394 0.00465
F34 0.00014 0.00113 0.00058
F35 0.00037 0.00249 0.00019
F36 0.00787 -0.00678 0.00459
F37 0.00095 -0.00095 -0.00058
F38 -0.00354 0.00020 -0.00030
F39 0.00029 -0.00068 -0.00065
F40 0.00282 -0.00814 0.01473
F41 0.00143 -0.00092 0.00177
F42 0.00188 -0.00574 -0.00708
F43 0.02023 -0.00820 -0.00133
F44 0.00150 0.00087 0.00004
Ti1 0.00269 -0.00001 -0.00169
Ti2 0.00019 0.00522 -0.00610
Mn1 -0.00347 -0.00826 -0.00447
Mn2 -0.00180 -0.00478 -0.01189
Mn3 -0.00139 0.00210 0.00354
Fe1 0.04720 -0.00407 -0.00083
Fe2 -0.13838 -0.26855 -0.00860
Zr1 -0.01697 0.07617 -0.01274
Zr2 0.00326 0.00819 -0.00799
Sn1 0.00420 0.00091 -0.00224
Sn2 -0.01307 0.06988 -0.00783
Sn3 -0.00090 0.00279 0.00564

Fe2 moved by -0.00641 -0.01356 -0.00001
F1 -0.00116 0.00002 0.00012
F2 -0.00110 -0.00108 -0.00128
F3 0.00316 0.00009 -0.00033
F4 0.00036 -0.00088 -0.00065
F5 0.00055 0.00572 0.00652
F6 -0.00055 0.00060 -0.00224
F7 -0.02331 -0.00472 -0.00191
F8 -0.00163 -0.00049 0.00445
F9 0.00179 0.00262 -0.00505
F10 -0.00961 -0.01300 0.01607
F11 -0.00273 0.00093 0.00068
F12 -0.00118 0.00005 -0.00092
F13 0.00054 -0.00058 -0.00340
F14 0.00454 0.00262 0.00001
F15 0.00358 0.00003 -0.00109
F16 -0.01101 0.00486 0.00073
F17 -0.00058 0.00106 -0.00284
F18 0.00208 0.00521 -0.00028
F19 -0.00133 -0.00317 0.00383
F20 -0.02917 -0.08140 -0.03124
F21 0.02166 0.01411 0.00088
F22 0.00015 -0.00253 0.00168
F23 0.00066 0.00125 0.00314
F24 0.00136 0.00105 -0.00553
F25 0.00606 0.00478 0.00072
F26 0.00031 -0.00189 -0.00278
F27 0.00212 0.00333 0.00208
F28 -0.00010 -0.00250 0.00094
F29 -0.00551 -0.01006 0.00138
F30 0.00118 -0.00338 0.00053
F31 -0.02959 -0.07151 -0.01950
F32 -0.02354 -0.00585 -0.00457
F33 0.00235 -0.00148 0.00503
F34 -0.00011 0.00162 0.00010
F35 0.00000 0.00198 -0.00412
F36 -0.00780 0.00708 -0.00578
F37 -0.00199 0.00040 -0.00126
F38 0.00285 -0.00072 -0.00044
F39 0.00035 0.00133 -0.00053
F40 -0.00447 0.00779 -0.01407
F41 0.00129 0.00050 0.00170
F42 -0.00072 0.00540 0.00917
F43 -0.02043 0.00808 0.00077
F44 -0.00016 -0.00066 0.00171
Ti1 -0.00270 0.00114 -0.00134
Ti2 -0.00219 -0.00357 0.00282
Mn1 0.00167 0.00737 0.00488
Mn2 0.00265 0.00610 0.00964
Mn3 0.00135 -0.00211 -0.00804
Fe1 -0.04609 0.00258 0.00295
Fe2 0.13748 0.26684 0.01169
Zr1 0.01819 -0.07673 0.01426
Zr2 -0.00066 -0.00612 0.01250
Sn1 -0.00064 0.00282 -0.00267
Sn2 0.01361 -0.06988 0.00667
Sn3 -0.00184 -0.00504 -0.00583

Fe2 moved by 0.00221 0.00243 0.01464
F1 -0.00102 -0.00069 -0.01140
F2 -0.00097 -0.00098 -0.00743
F3 -0.00099 0.00083 0.00494
F4 -0.00818 0.00019 -0.00588
F5 0.00088 -0.00166 0.00213
F6 -0.00070 -0.00145 -0.00355
F7 0.01019 -0.00047 0.01319
F8 -0.00215 0.00042 0.00293
F9 -0.00114 -0.00099 0.00366
F10 -0.01825 -0.01560 0.09561
F11 0.00035 -0.00018 0.00010
F12 -0.00081 0.00125 -0.00459
F13 0.00116 -0.00090 -0.01088
F14 -0.00150 0.00037 0.00320
F15 -0.00048 -0.00034 -0.00239
F16 0.00232 -0.00239 0.00454
F17 -0.00121 0.00861 -0.00478
F18 -0.00048 -0.00005 0.00345
F19 -0.00125 -0.00877 -0.00214
F20 0.01123 0.02778 0.02567
F21 -0.00664 -0.00443 0.00225
F22 0.00849 -0.00217 -0.00217
F23 0.00084 0.00091 -0.00175
F24 0.00118 0.00151 -0.01143
F25 -0.00254 -0.00095 0.00286
F26 0.00640 -0.00158 -0.00593
F27 0.00073 0.00367 0.00217
F28 0.00085 -0.01041 -0.00691
F29 -0.00763 -0.00936 0.03694
F30 0.00041 0.00612 -0.00159
F31 0.01050 0.02236 0.01934
F32 0.01536 -0.00119 0.01777
F33 -0.00044 -0.00309 0.00240
F34 -0.00020 0.00125 -0.00417
F35 -0.00124 0.00126 -0.01599
F36 0.00388 0.00899 0.00932
F37 0.00172 -0.00040 -0.00169
F38 -0.00120 -0.00013 0.00528
F39 0.00028 0.00245 -0.00156
F40 0.00124 0.00454 0.00901
F41 0.00180 -0.00126 0.00066
F42 0.00099 -0.00234 0.00109
F43 0.00588 -0.00284 0.00328
F44 -0.00750 -0.00032 -0.00327
Ti1 0.00063 0.00131 0.01090
Ti2 -0.00104 -0.00627 0.00832
Mn1 0.00239 0.00712 0.06912
Mn2 0.00308 -0.00008 0.06495
Mn3 -0.00031 0.00628 0.00673
Fe1 0.02415 0.00020 -0.01861
Fe2 -0.03663 -0.06304 -0.27604
Zr1 -0.00989 0.01692 -0.02862
Zr2 0.00048 -0.00668 0.00796
Sn1 0.00204 0.00254 0.00698
Sn2 -0.00505 0.01934 -0.02255
Sn3 -0.00003 0.00482 0.00856

Fe2 moved by -0.00221 -0.00243 -0.01464
F1 -0.00122 0.00158 0.01464
F2 -0.00086 -0.00137 0.00331
F3 0.00052 0.00072 -0.00583
F4 0.00938 -0.00011 0.00395
F5 -0.00017 0.00229 -0.00469
F6 -0.00091 0.00150 -0.00064
F7 -0.01101 0.00058 -0.01363
F8 -0.00131 -0.00244 0.00568
F9 0.00048 -0.00013 -0.00364
F10 0.01520 0.01402 -0.08657
F11 0.00021 0.00045 0.00202
F12 -0.00133 -0.00103 0.00676
F13 -0.00034 -0.00022 0.00476
F14 0.00160 0.00123 -0.00303
F15 0.00354 -0.00066 0.00012
F16 -0.00216 0.00177 -0.00408
F17 0.00011 -0.01100 0.00222
F18 0.00031 0.00132 -0.00286
F19 -0.00083 0.00792 0.00614
F20 -0.01124 -0.02700 -0.02561
F21 0.00634 0.00499 -0.00234
F22 -0.00889 -0.00215 0.00626
F23 0.00028 0.00184 0.00817
F24 0.00134 0.00006 0.00285
F25 0.00247 0.00034 -0.00259
F26 -0.00881 -0.00127 0.00180
F27 -0.00152 -0.00022 0.00452
F28 0.00049 0.01084 0.00494
F29 0.00900 0.01005 -0.04597
F30 0.00160 -0.00928 0.00443
F31 -0.01100 -0.02189 -0.01955
F32 -0.01507 0.00175 -0.01735
F33 0.00176 -0.00229 0.00725
F34 0.00022 0.00151 0.00483
F35 0.00166 0.00325 0.01220
F36 -0.00372 -0.00865 -0.01032
F37 -0.00275 -0.00016 -0.00012
F38 0.00052 -0.00040 -0.00609
F39 0.00035 -0.00174 0.00040
F40 -0.00293 -0.00487 -0.00864
F41 0.00091 0.00089 0.00278
F42 0.00015 0.00203 0.00117
F43 -0.00620 0.00280 -0.00381
F44 0.00888 0.00055 0.00511
Ti1 -0.00060 -0.00020 -0.01400
Ti2 -0.00097 0.00788 -0.01178
Mn1 -0.00414 -0.00803 -0.06959
Mn2 -0.00231 0.00126 -0.06661
Mn3 0.00029 -0.00622 -0.01141
Fe1 -0.02313 -0.00167 0.02070
Fe2 0.03822 0.06378 0.27577
Zr1 0.01087 -0.01679 0.03000
Zr2 0.00211 0.00879 -0.00313
Sn1 0.00150 0.00119 -0.01183
Sn2 0.00583 -0.02023 0.02150
Sn3 -0.00272 -0.00712 -0.00857

Zr1 moved by 0.01500 0.00001 0.00001
F1 -0.00115 0.00046 0.00140
F2 -0.00109 -0.00113 -0.00281
F3 0.00018 -0.00055 0.00111
F4 -0.00029 -0.00114 -0.00176
F5 0.01146 0.00287 0.00086
F6 0.00000 -0.00383 -0.00046
F7 0.00073 -0.00465 0.00089
F8 -0.00092 -0.00266 0.00377
F9 0.02728 0.01321 -0.00939
F10 0.00132 -0.00013 0.00182
F11 0.00467 0.00058 0.00292
F12 -0.00134 0.00069 0.00189
F13 0.00043 -0.00094 -0.00324
F14 -0.01333 -0.00319 -0.00115
F15 -0.00038 -0.00027 0.00062
F16 0.02546 0.01159 -0.01314
F17 0.00211 0.00217 -0.00277
F18 -0.01404 0.00200 -0.00609
F19 0.00000 0.00128 0.00150
F20 0.02767 -0.00544 0.01037
F21 0.02465 -0.00082 -0.00450
F22 0.00015 -0.00254 0.00211
F23 0.00066 0.00115 0.00305
F24 0.00206 0.00014 -0.00066
F25 0.01655 -0.00465 0.00407
F26 -0.00131 -0.00126 -0.00205
F27 -0.00321 0.00179 0.00185
F28 -0.00062 0.00073 -0.00184
F29 0.00050 0.00163 -0.00282
F30 0.00045 -0.00014 0.00218
F31 -0.01337 -0.00072 0.00115
F32 -0.00085 0.00465 0.00086
F33 -0.00119 -0.00248 0.00376
F34 0.00051 0.00148 -0.00016
F35 0.00018 0.00232 -0.00234
F36 0.07048 0.06669 0.07036
F37 0.00707 0.00106 -0.00450
F38 -0.00091 -0.00186 -0.00088
F39 -0.00078 -0.00104 -0.00147
F40 -0.01205 0.00291 0.01209
F41 0.00019 -0.00068 0.00208
F42 -0.01506 -0.00137 -0.00170
F43 0.05722 -0.03883 0.01711
F44 0.00033 0.00039 0.00071
Ti1 0.00170 0.00570 -0.00042
Ti2 -0.01716 -0.00541 -0.02059
Mn1 -0.00081 -0.00189 0.00147
Mn2 -0.00098 0.00029 0.00057
Mn3 0.00663 -0.00024 0.00406
Fe1 0.00058 0.01484 -0.00115
Fe2 -0.00556 -0.01758 -0.00574
Zr1 -0.36856 -0.04059 -0.06460
Zr2 0.01326 0.00212 -0.00493
Sn1 0.00248 0.00418 -0.00277
Sn2 0.17579 0.00067 -0.00203
Sn3 -0.00779 -0.00159 0.01134

Zr1 moved by -0.01500 -0.00001 -0.00001
F1 -0.00103 0.00051 0.00211
F2 -0.00073 -0.00122 -0.00137
F3 -0.00063 0.00205 -0.00217
F4 0.00160 0.00121 -0.00011
F5 -0.01071 -0.00226 -0.00333
F6 -0.00160 0.00378 -0.00370
F7 -0.00105 0.00469 -0.00105
F8 -0.00254 0.00060 0.00484
F9 -0.02787 -0.01454 0.01023
F10 -0.00217 0.00078 -0.00429
F11 -0.00400 -0.00031 -0.00077
F12 -0.00081 -0.00047 0.00038
F13 0.00039 -0.00019 -0.00289
F14 0.01347 0.00461 0.00133
F15 0.00330 -0.00072 -0.00289
F16 -0.02136 -0.01064 0.01125
F17 -0.00324 -0.00454 0.00027
F18 0.01401 -0.00074 0.00695
F19 -0.00208 -0.00210 0.00240
F20 -0.02769 0.00826 -0.01092
F21 -0.03307 0.00103 0.00420
F22 -0.00056 -0.00180 0.00195
F23 0.00046 0.00159 0.00339
F24 0.00046 0.00141 -0.00783
F25 -0.01665 0.00384 -0.00383
F26 -0.00113 -0.00160 -0.00207
F27 0.00233 0.00166 0.00487
F28 0.00195 -0.00020 -0.00007
F29 -0.00017 -0.00171 0.00221
F30 0.00156 -0.00299 0.00064
F31 0.01296 0.00076 -0.00095
F32 0.00091 -0.00404 -0.00080
F33 0.00242 -0.00292 0.00591
F34 -0.00048 0.00129 0.00084
F35 0.00019 0.00217 -0.00166
F36 -0.07028 -0.06395 -0.06892
F37 -0.00796 -0.00162 0.00267
F38 0.00022 0.00130 0.00019
F39 0.00142 0.00168 0.00028
F40 0.01028 -0.00313 -0.01142
F41 0.00252 0.00027 0.00140
F42 0.01624 0.00107 0.00361
F43 -0.05145 0.03469 -0.01623
F44 0.00104 -0.00016 0.00105
Ti1 -0.00175 -0.00446 -0.00257
Ti2 0.01516 0.00704 0.01668
Mn1 -0.00099 0.00086 -0.00134
Mn2 0.00187 0.00094 -0.00254
Mn3 -0.00669 0.00022 -0.00838
Fe1 0.00042 -0.01580 0.00326
Fe2 0.00551 0.01594 0.00830
Zr1 0.36733 0.04050 0.06442
Zr2 -0.01063 -0.00008 0.00927
Sn1 0.00108 -0.00039 -0.00218
Sn2 -0.17487 -0.00150 0.00058
Sn3 0.00506 -0.00067 -0.01121

Zr1 moved by 0.00641 0.01356 0.00001
F1 -0.00114 0.00042 0.00344
F2 -0.00110 -0.00115 -0.00220
F3 -0.00072 -0.00647 0.00910
F4 -0.00339 -0.00227 -0.00238
F5 0.00589 0.01163 -0.00577
F6 -0.00056 -0.00422 0.00075
F7 -0.02010 -0.01402 0.00095
F8 -0.00139 -0.00254 0.00245
F9 0.02370 0.03561 -0.01660
F10 0.00192 -0.00764 -0.00937
F11 0.00393 0.00123 0.00161
F12 -0.00122 0.00033 0.00107
F13 0.00024 -0.00107 -0.00200
F14 -0.00786 -0.00908 -0.00018
F15 -0.00197 0.00083 0.00165
F16 0.00793 0.03356 -0.01739
F17 0.00214 0.00765 -0.00620
F18 -0.00732 0.00362 -0.00096
F19 -0.00036 0.00237 0.00357
F20 -0.00950 0.04532 -0.01724
F21 0.01225 0.01338 -0.00101
F22 -0.00251 -0.00286 0.00232
F23 0.00082 0.00081 0.00313
F24 0.00179 0.00036 0.00127
F25 0.01306 0.00673 0.00714
F26 0.00093 -0.00236 -0.00198
F27 -0.00340 0.00252 0.00157
F28 0.00040 -0.00266 -0.00110
F29 -0.00022 -0.00410 0.00750
F30 0.00086 -0.00298 0.00182
F31 -0.00458 -0.01412 -0.00047
F32 0.01928 -0.00861 -0.00011
F33 -0.00081 -0.00108 0.00414
F34 0.00017 0.00203 -0.00040
F35 0.00023 0.00216 -0.00400
F36 0.08937 0.13788 0.11695
F37 0.00620 0.00396 -0.00324
F38 -0.00081 -0.00557 -0.00625
F39 -0.00106 -0.00121 -0.00166
F40 -0.00399 0.00474 0.00290
F41 0.00053 -0.00126 0.00205
F42 -0.00473 0.00275 0.00517
F43 0.00962 0.03404 -0.00792
F44 0.00289 -0.00038 0.00121
Ti1 0.00405 0.01099 -0.00658
Ti2 -0.01385 -0.01968 -0.02845
Mn1 -0.00102 0.00224 -0.00808
Mn2 -0.00153 0.00644 0.01083
Mn3 0.00508 -0.00231 -0.00030
Fe1 0.00129 0.07504 -0.00503
Fe2 -0.00157 0.06852 0.00109
Zr1 -0.19430 -0.36506 -0.05931
Zr2 0.00737 -0.00166 -0.00090
Sn1 0.00165 0.00767 0.00107
Sn2 0.07142 -0.03113 0.01072
Sn3 -0.00398 -0.00931 0.01157

Zr1 moved by -0.00641 -0.01356 -0.00001
F1 -0.00103 0.00055 0.00008
F2 -0.00073 -0.00120 -0.00194
F3 0.00023 0.00812 -0.01031
F4 0.00469 0.00234 0.00046
F5 -0.00528 -0.01105 0.00260
F6 -0.00104 0.00418 -0.00496
F7 0.01981 0.01401 -0.00109
F8 -0.00206 0.00041 0.00617
F9 -0.02472 -0.03695 0.01823
F10 -0.00272 0.00815 0.00678
F11 -0.00327 -0.00096 0.00050
F12 -0.00092 -0.00011 0.00110
F13 0.00058 -0.00005 -0.00417
F14 0.00787 0.01094 0.00036
F15 0.00497 -0.00183 -0.00391
F16 -0.00570 -0.03325 0.01644
F17 -0.00324 -0.01000 0.00363
F18 0.00717 -0.00231 0.00159
F19 -0.00170 -0.00314 0.00036
F20 0.00776 -0.03884 0.01539
F21 -0.01439 -0.01280 0.00084
F22 0.00211 -0.00147 0.00174
F23 0.00030 0.00193 0.00330
F24 0.00073 0.00119 -0.00982
F25 -0.01415 -0.01314 -0.00787
F26 -0.00339 -0.00049 -0.00216
F27 0.00253 0.00088 0.00512
F28 0.00095 0.00310 -0.00080
F29 0.00057 0.00396 -0.00800
F30 0.00115 -0.00022 0.00098
F31 0.00424 0.01368 0.00065
F32 -0.01933 0.00924 0.00016
F33 0.00206 -0.00430 0.00549
F34 -0.00014 0.00073 0.00106
F35 0.00015 0.00233 -0.00002
F36 -0.08378 -0.13085 -0.10874
F37 -0.00719 -0.00450 0.00142
F38 0.00010 0.00510 0.00571
F39 0.00169 0.00195 0.00047
F40 0.00232 -0.00500 -0.00246
F41 0.00217 0.00094 0.00141
F42 0.00593 -0.00302 -0.00291
F43 -0.00951 -0.03402 0.00730
F44 -0.00154 0.00061 0.00057
Ti1 -0.00405 -0.00988 0.00378
Ti2 0.01183 0.02132 0.02484
Mn1 -0.00082 -0.00322 0.00811
Mn2 0.00238 -0.00510 -0.01265
Mn3 -0.00511 0.00230 -0.00433
Fe1 0.00004 -0.07745 0.00718
Fe2 0.00125 -0.06909 0.00142
Zr1 0.19274 0.35953 0.05435
Zr2 -0.00474 0.00371 0.00565
Sn1 0.00193 -0.00394 -0.00615
Sn2 -0.07092 0.02995 -0.01169
Sn3 0.00122 0.00706 -0.01127

Zr1 moved by 0.00221 0.00243 0.01464
F1 -0.00073 0.00084 -0.00389
F2 -0.00078 -0.00122 -0.00810
F3 -0.00085 0.00096 0.01297
F4 -0.00260 -0.00112 -0.00268
F5 0.00848 0.00664 0.02996
F6 -0.00119 0.01418 -0.00743
F7 -0.00454 -0.00461 0.00610
F8 -0.00109 -0.01196 -0.00206
F9 -0.02165 -0.02739 0.06642
F10 0.00124 -0.00562 0.00734
F11 0.01158 -0.00021 -0.00616
F12 -0.00069 -0.00055 -0.01048
F13 0.00084 0.00055 -0.01153
F14 -0.00093 0.00187 0.00747
F15 0.01449 -0.00067 -0.00723
F16 0.00629 -0.00676 0.03631
F17 0.00125 -0.00972 -0.00974
F18 -0.00220 0.00052 0.00000
F19 -0.00084 0.01300 -0.00290
F20 0.01197 -0.00350 0.02837
F21 0.00309 0.00352 0.01684
F22 0.00006 -0.00187 -0.00010
F23 -0.00011 0.00151 -0.00353
F24 0.00034 0.00213 -0.02683
F25 0.00562 -0.00912 0.02138
F26 0.00025 -0.00170 -0.00267
F27 -0.01040 -0.00126 -0.00366
F28 0.00030 0.00517 -0.00164
F29 -0.00005 0.00034 0.00006
F30 0.00037 -0.00177 -0.00034
F31 -0.00326 -0.00006 0.00493
F32 0.00341 0.00006 0.00386
F33 -0.00541 -0.00034 -0.00116
F34 -0.00049 0.00040 -0.00900
F35 -0.00021 0.00117 -0.00791
F36 0.09140 0.12622 0.15770
F37 -0.01010 0.00118 -0.01026
F38 -0.00041 -0.00197 0.00058
F39 -0.00080 -0.00375 -0.00229
F40 0.00111 -0.00143 0.00317
F41 0.00140 0.00350 -0.00089
F42 -0.00405 0.00050 0.01021
F43 0.00875 -0.01037 0.02815
F44 0.00119 0.00038 -0.00053
Ti1 0.00376 -0.00497 0.00660
Ti2 -0.00765 -0.00434 0.08931
Mn1 -0.00024 -0.00902 0.01134
Mn2 -0.00184 0.01006 0.00889
Mn3 0.00456 -0.00186 0.00622
Fe1 0.00191 0.02307 -0.02284
Fe2 -0.00564 -0.00167 -0.02579
Zr1 -0.12443 -0.10229 -0.43533
Zr2 0.00360 0.00155 0.02278
Sn1 0.00321 0.00611 0.01260
Sn2 0.02012 0.00698 -0.04832
Sn3 0.00260 -0.00127 0.07571

Zr1 moved by -0.00221 -0.00243 -0.01464
F1 -0.00145 0.00012 0.00733
F2 -0.00106 -0.00112 0.00400
F3 0.00038 0.00059 -0.01383
F4 0.00387 0.00118 0.00082
F5 -0.00908 -0.00666 -0.03952
F6 -0.00039 -0.01407 0.00323
F7 0.00418 0.00464 -0.00623
F8 -0.00238 0.01007 0.01072
F9 0.01859 0.02353 -0.05988
F10 -0.00206 0.00615 -0.00966
F11 -0.01115 0.00048 0.00834
F12 -0.00145 0.00076 0.01263
F13 -0.00003 -0.00167 0.00545
F14 0.00102 -0.00012 -0.00727
F15 -0.01138 -0.00031 0.00496
F16 -0.00552 0.00641 -0.03620
F17 -0.00232 0.00730 0.00708
F18 0.00212 0.00074 0.00043
F19 -0.00124 -0.01405 0.00688
F20 -0.01192 0.00537 -0.02841
F21 -0.00364 -0.00294 -0.01693
F22 -0.00045 -0.00245 0.00413
F23 0.00122 0.00125 0.00994
F24 0.00219 -0.00056 0.01825
F25 -0.00585 0.00745 -0.02129
F26 -0.00268 -0.00117 -0.00143
F27 0.00973 0.00471 0.01042
F28 0.00103 -0.00465 -0.00023
F29 0.00039 -0.00046 -0.00080
F30 0.00165 -0.00139 0.00312
F31 0.00276 -0.00025 -0.00474
F32 -0.00331 0.00053 -0.00382
F33 0.00678 -0.00507 0.01082
F34 0.00051 0.00235 0.00966
F35 0.00059 0.00330 0.00395
F36 -0.08416 -0.11596 -0.15070
F37 0.00905 -0.00170 0.00832
F38 -0.00027 0.00146 -0.00143
F39 0.00142 0.00442 0.00114
F40 -0.00279 0.00114 -0.00289
F41 0.00131 -0.00390 0.00431
F42 0.00518 -0.00079 -0.00777
F43 -0.00919 0.01046 -0.02891
F44 0.00017 -0.00015 0.00227
Ti1 -0.00375 0.00607 -0.00976
Ti2 0.00537 0.00570 -0.09224
Mn1 -0.00161 0.00817 -0.01106
Mn2 0.00268 -0.00863 -0.01094
Mn3 -0.00449 0.00184 -0.01098
Fe1 -0.00083 -0.02435 0.02493
Fe2 0.00557 0.00043 0.02832
Zr1 0.12246 0.09640 0.43032
Zr2 -0.00106 0.00056 -0.01780
Sn1 0.00035 -0.00251 -0.01738
Sn2 -0.01960 -0.00769 0.04727
Sn3 -0.00545 -0.00095 -0.07700

Zr2 moved by 0.01500 0.00001 0.00001
F1 -0.00123 -0.00039 0.00065
F2 -0.00115 -0.00178 -0.00575
F3 -0.00021 0.00099 -0.00182
F4 -0.00192 -0.00002 -0.00122
F5 -0.01668 -0.00114 -0.00616
F6 -0.00090 0.00316 -0.00217
F7 -0.00019 0.00033 0.00002
F8 -0.01470 -0.00271 0.00461
F9 -0.00066 -0.00015 0.00109
F10 -0.00034 0.00015 0.00130
F11 0.03264 -0.00027 0.00214
F12 0.01243 0.00681 0.00600
F13 -0.00020 0.00057 -0.00975
F14 0.00134 -0.00106 -0.00145
F15 0.00414 -0.00039 -0.00091
F16 -0.00051 -0.00002 0.00666
F17 -0.00045 -0.00121 -0.00064
F18 0.02529 0.02191 0.01327
F19 -0.01098 -0.00341 0.00134
F20 -0.00113 0.00019 -0.00064
F21 -0.00206 0.00038 -0.00279
F22 -0.00102 0.00285 0.00289
F23 0.00104 0.00311 0.00003
F24 0.00147 0.00230 0.00313
F25 -0.00128 0.00051 -0.00048
F26 0.00129 -0.00142 -0.00252
F27 0.06051 -0.04044 0.01455
F28 0.00081 -0.00152 -0.00100
F29 0.00141 -0.00007 0.00083
F30 0.01513 0.00226 0.00546
F31 0.00169 -0.00239 0.00218
F32 -0.00007 -0.00048 0.00042
F33 0.03067 0.01924 -0.00186
F34 -0.01608 0.00166 0.00235
F35 0.00047 0.00132 0.00210
F36 -0.00097 0.00012 0.00012
F37 -0.00291 -0.00006 -0.00049
F38 -0.00042 0.00167 0.00461
F39 0.00011 0.00010 -0.00120
F40 0.02687 0.02298 -0.01288
F41 0.02351 -0.00993 0.00302
F42 0.00117 0.00009 -0.00038
F43 -0.00239 -0.00043 0.00175
F44 0.00168 -0.00373 0.00076
Ti1 0.00067 -0.00182 0.00692
Ti2 -0.00145 -0.00256 -0.01013
Mn1 -0.00348 0.00985 -0.00157
Mn2 -0.00043 0.00201 -0.00564
Mn3 -0.00028 0.00089 0.00191
Fe1 0.00089 -0.00074 0.00050
Fe2 -0.00028 0.00185 0.00013
Zr1 0.01247 0.00109 0.00131
Zr2 -0.32781 -0.00999 -0.01003
Sn1 -0.00143 -0.01332 -0.00424
Sn2 -0.02052 -0.01105 -0.00269
Sn3 0.17645 0.00409 -0.00360

Zr2 moved by -0.01500 -0.00001 -0.00001
F1 -0.00094 0.00132 0.00282
F2 -0.00071 -0.00054 0.00166
F3 -0.00026 0.00056 0.00077
F4 0.00321 0.00008 -0.00066
F5 0.01738 0.00173 0.00351
F6 -0.00070 -0.00311 -0.00203
F7 -0.00016 -0.00028 -0.00018
F8 0.01135 0.00095 0.00403
F9 0.00002 -0.00097 -0.00120
F10 -0.00049 0.00043 -0.00380
F11 -0.04099 0.00091 -0.00046
F12 -0.01452 -0.00664 -0.00149
F13 0.00098 -0.00171 0.00369
F14 -0.00126 0.00279 0.00164
F15 -0.00105 -0.00062 -0.00138
F16 0.00054 -0.00057 -0.00630
F17 -0.00063 -0.00124 -0.00191
F18 -0.02590 -0.02056 -0.01249
F19 0.00901 0.00215 0.00262
F20 0.00116 0.00154 0.00028
F21 0.00184 0.00015 0.00270
F22 0.00062 -0.00710 0.00118
F23 0.00009 -0.00029 0.00635
F24 0.00110 -0.00072 -0.01168
F25 0.00121 -0.00115 0.00072
F26 -0.00376 -0.00143 -0.00160
F27 -0.05439 0.03967 -0.00690
F28 0.00052 0.00203 -0.00089
F29 -0.00107 -0.00008 -0.00136
F30 -0.01291 -0.00577 -0.00262
F31 -0.00219 0.00210 -0.00195
F32 0.00016 0.00105 -0.00037
F33 -0.02476 -0.02173 0.01063
F34 0.01612 0.00108 -0.00163
F35 -0.00006 0.00314 -0.00603
F36 0.00110 0.00011 -0.00125
F37 0.00189 -0.00049 -0.00132
F38 -0.00026 -0.00211 -0.00521
F39 0.00050 0.00059 0.00003
F40 -0.02824 -0.02344 0.01382
F41 -0.02068 0.01039 0.00041
F42 -0.00003 -0.00040 0.00253
F43 0.00204 0.00039 -0.00230
F44 -0.00034 0.00391 0.00100
Ti1 -0.00060 0.00294 -0.00997
Ti2 -0.00067 0.00423 0.00677
Mn1 0.00148 -0.01023 0.00158
Mn2 0.00126 -0.00070 0.00369
Mn3 0.00030 -0.00089 -0.00654
Fe1 0.00021 -0.00082 0.00165
Fe2 0.00029 -0.00276 0.00248
Zr1 -0.01142 -0.00101 0.00047
Zr2 0.32739 0.01256 0.01266
Sn1 0.00487 0.01643 -0.00071
Sn2 0.02134 0.01024 0.00123
Sn3 -0.17904 -0.00613 0.00334

Zr2 moved by 0.00641 0.01356 0.00001
F1 -0.00060 -0.00428 -0.00215
F2 -0.00235 -0.00143 -0.00695
F3 -0.00015 0.00027 -0.00073
F4 0.00068 -0.00018 -0.00070
F5 -0.00568 0.00304 -0.00129
F6 -0.00022 -0.00164 -0.00226
F7 0.00298 -0.00081 0.00015
F8 -0.00507 -0.00806 0.00350
F9 -0.00055 -0.00040 -0.00139
F10 -0.00052 -0.00013 0.00289
F11 0.01827 0.01023 0.00092
F12 0.01037 0.01868 0.00524
F13 0.00178 -0.00038 -0.00059
F14 0.00108 -0.00306 -0.00358
F15 0.00222 -0.00026 -0.00190
F16 0.00233 0.00473 0.00009
F17 -0.00046 0.00157 -0.00141
F18 0.03180 0.05668 0.02825
F19 -0.00554 -0.02425 0.00248
F20 -0.00104 -0.00148 -0.00022
F21 -0.00476 0.00221 -0.00394
F22 0.01702 -0.00750 0.00237
F23 0.00017 -0.00561 0.00830
F24 0.00267 0.00108 -0.00756
F25 -0.00053 -0.00152 0.00014
F26 -0.00060 -0.00131 -0.00153
F27 0.00480 0.03495 -0.00273
F28 0.00034 -0.00332 -0.00088
F29 0.00089 -0.00465 0.00680
F30 0.01845 0.00593 0.01314
F31 0.00150 -0.00309 0.00469
F32 -0.00327 -0.00142 0.00073
F33 0.01763 0.05037 -0.00640
F34 -0.00780 0.00512 0.00267
F35 -0.00096 0.00151 0.00304
F36 -0.00006 0.00041 -0.00066
F37 -0.00029 -0.00034 -0.00107
F38 -0.00047 -0.00745 -0.00775
F39 0.00024 0.00286 -0.00065
F40 0.03042 0.05218 -0.02406
F41 -0.01257 0.04043 -0.00291
F42 0.00107 0.00080 -0.00141
F43 -0.00355 0.00137 0.00187
F44 -0.01736 -0.00913 0.00121
Ti1 -0.00196 0.00037 -0.00433
Ti2 -0.00352 -0.00038 0.00301
Mn1 -0.01126 0.07902 -0.00736
Mn2 0.00068 0.00127 -0.00766
Mn3 0.00067 0.00001 0.00355
Fe1 0.00067 0.00534 0.00561
Fe2 0.00082 0.00721 -0.00753
Zr1 0.00662 -0.00270 0.00176
Zr2 -0.14888 -0.29917 0.00408
Sn1 0.00727 0.07186 -0.00416
Sn2 -0.01805 -0.03456 0.00265
Sn3 0.07465 -0.03091 0.00662

Zr2 moved by -0.00641 -0.01356 -0.00001
F1 -0.00162 0.00531 0.00563
F2 0.00053 -0.00095 0.00291
F3 -0.00031 0.00128 -0.00037
F4 0.00058 0.00026 -0.00118
F5 0.00641 -0.00235 -0.00106
F6 -0.00138 0.00169 -0.00194
F7 -0.00334 0.00086 -0.00034
F8 0.00178 0.00582 0.00511
F9 -0.00009 -0.00073 0.00129
F10 -0.00030 0.00073 -0.00541
F11 -0.01921 -0.00958 0.00119
F12 -0.01257 -0.01845 -0.00191
F13 -0.00098 -0.00070 -0.00555
F14 -0.00099 0.00482 0.00376
F15 0.00083 -0.00078 -0.00039
F16 -0.00220 -0.00532 0.00040
F17 -0.00062 -0.00400 -0.00117
F18 -0.03134 -0.05440 -0.02493
F19 0.00344 0.02351 0.00148
F20 0.00105 0.00332 -0.00015
F21 0.00446 -0.00166 0.00386
F22 -0.01753 0.00320 0.00167
F23 0.00098 0.00833 -0.00187
F24 -0.00014 0.00043 -0.00107
F25 0.00048 0.00080 0.00013
F26 -0.00184 -0.00152 -0.00260
F27 -0.00517 -0.03107 0.00940
F28 0.00099 0.00381 -0.00100
F29 -0.00060 0.00461 -0.00747
F30 -0.01742 -0.01433 -0.01144
F31 -0.00202 0.00279 -0.00449
F32 0.00338 0.00199 -0.00072
F33 -0.01200 -0.05267 0.01505
F34 0.00779 -0.00233 -0.00205
F35 0.00136 0.00300 -0.00693
F36 0.00021 -0.00015 -0.00046
F37 -0.00071 -0.00022 -0.00075
F38 -0.00018 0.00688 0.00706
F39 0.00038 -0.00217 -0.00053
F40 -0.03287 -0.05333 0.02705
F41 0.01360 -0.03576 0.00592
F42 0.00007 -0.00111 0.00356
F43 0.00323 -0.00143 -0.00240
F44 0.01868 0.00933 0.00056
Ti1 0.00201 0.00065 0.00140
Ti2 0.00144 0.00214 -0.00631
Mn1 0.00974 -0.08118 0.00748
Mn2 0.00015 -0.00002 0.00567
Mn3 -0.00066 0.00005 -0.00821
Fe1 0.00039 -0.00680 -0.00335
Fe2 -0.00079 -0.00819 0.01031
Zr1 -0.00557 0.00271 -0.00027
Zr2 0.15083 0.29853 -0.00330
Sn1 -0.00400 -0.06743 -0.00085
Sn2 0.01877 0.03380 -0.00379
Sn3 -0.07711 0.02800 -0.00666

Zr2 moved by 0.00221 0.00243 0.01464
F1 -0.00121 -0.00036 0.00546
F2 -0.00412 -0.00460 -0.01086
F3 0.00020 0.00107 -0.01646
F4 -0.00125 0.00044 -0.00415
F5 -0.00253 0.00033 0.01029
F6 -0.00067 -0.00005 -0.00514
F7 0.00022 -0.00010 -0.00100
F8 -0.00447 -0.00136 0.00844
F9 0.00073 0.00032 -0.01876
F10 0.00002 0.00108 -0.01529
F11 0.00929 0.00017 0.01987
F12 0.00568 0.00399 0.30453
F13 -0.00208 0.00245 -0.01254
F14 0.00139 -0.01329 -0.00924
F15 0.00248 -0.00296 -0.00629
F16 0.01895 -0.00371 -0.00862
F17 0.00170 -0.00173 -0.00619
F18 0.02618 0.04017 0.05150
F19 -0.00035 -0.01060 0.00555
F20 -0.00093 -0.00303 -0.00124
F21 -0.01573 0.00080 -0.01118
F22 0.00552 -0.00176 0.00484
F23 0.00043 0.00183 0.00714
F24 0.00502 -0.00243 -0.01498
F25 0.00003 0.00184 -0.00134
F26 -0.00243 0.00088 -0.00643
F27 0.00481 -0.00437 0.02808
F28 0.00056 0.00000 -0.00407
F29 0.00036 0.00410 0.01574
F30 0.00917 0.00250 0.01733
F31 -0.00175 0.01382 -0.00835
F32 -0.00012 0.00091 -0.00162
F33 0.00494 -0.00019 0.02820
F34 -0.00108 0.00142 0.00558
F35 0.00319 0.00556 -0.00816
F36 0.00014 -0.00299 -0.00833
F37 0.00207 -0.00078 -0.00456
F38 0.00028 -0.00271 0.00924
F39 -0.00145 0.00079 -0.00508
F40 -0.00831 -0.01661 0.03958
F41 0.00424 0.00019 0.01858
F42 0.00098 0.00065 -0.02048
F43 0.00631 0.00082 -0.00827
F44 -0.00588 -0.00181 0.00452
Ti1 0.00730 -0.00694 0.02756
Ti2 -0.01067 0.00987 0.03229
Mn1 -0.00664 0.02390 -0.02474
Mn2 -0.00261 -0.00416 0.02097
Mn3 0.00311 0.00375 0.02529
Fe1 -0.00163 0.00814 0.01030
Fe2 0.00038 -0.01013 0.00687
Zr1 -0.00447 -0.00068 0.02222
Zr2 -0.05985 -0.04462 -0.53188
Sn1 0.00153 0.00592 -0.02783
Sn2 -0.01108 -0.00109 0.10985
Sn3 0.02406 0.00535 -0.03674

Zr2 moved by -0.00221 -0.00243 -0.01464
F1 -0.00097 0.00134 -0.00219
F2 0.00239 0.00236 0.00678
F3 -0.00066 0.00046 0.01547
F4 0.00255 -0.00037 0.00226
F5 0.00326 0.00031 -0.01240
F6 -0.00093 0.00012 0.00092
F7 -0.00056 0.00015 0.00088
F8 0.00104 -0.00076 0.00015
F9 -0.00140 -0.00144 0.01873
F10 -0.00085 -0.00050 0.01283
F11 -0.00851 0.00011 -0.01768
F12 -0.00760 -0.00345 -0.32852
F13 0.00297 -0.00364 0.00638
F14 -0.00130 0.01489 0.00940
F15 0.00055 0.00201 0.00405
F16 -0.01862 0.00311 0.00903
F17 -0.00285 -0.00069 0.00367
F18 -0.02402 -0.03474 -0.04441
F19 -0.00164 0.00939 -0.00156
F20 0.00094 0.00478 0.00095
F21 0.01528 -0.00026 0.01102
F22 -0.00572 -0.00252 -0.00082
F23 0.00070 0.00094 -0.00088
F24 -0.00261 0.00410 0.00640
F25 -0.00010 -0.00250 0.00166
F26 0.00002 -0.00379 0.00235
F27 -0.00590 0.00806 -0.02162
F28 0.00078 0.00053 0.00217
F29 -0.00004 -0.00417 -0.01605
F30 -0.00717 -0.00588 -0.01486
F31 0.00126 -0.01398 0.00857
F32 0.00020 -0.00035 0.00171
F33 -0.00374 -0.00544 -0.01854
F34 0.00113 0.00130 -0.00515
F35 -0.00291 -0.00118 0.00416
F36 0.00004 0.00325 0.00725
F37 -0.00313 0.00024 0.00275
F38 -0.00095 0.00218 -0.00966
F39 0.00213 -0.00015 0.00393
F40 0.00524 0.01428 -0.03501
F41 -0.00131 -0.00095 -0.01510
F42 0.00018 -0.00094 0.02263
F43 -0.00661 -0.00086 0.00775
F44 0.00705 0.00205 -0.00273
Ti1 -0.00748 0.00822 -0.03061
Ti2 0.00884 -0.00839 -0.03579
Mn1 0.00470 -0.02493 0.02496
Mn2 0.00356 0.00557 -0.02297
Mn3 -0.00323 -0.00385 -0.03001
Fe1 0.00269 -0.00951 -0.00834
Fe2 -0.00036 0.00913 -0.00449
Zr1 0.00553 0.00068 -0.02096
Zr2 0.06176 0.04557 0.55162
Sn1 0.00195 -0.00243 0.02296
Sn2 0.01146 0.00005 -0.10980
Sn3 -0.02705 -0.00746 0.03676

Sn1 moved by 0.01500 0.00001 0.00001
F1 -0.01065 -0.00042 0.00139
F2 -0.00132 -0.00261 0.00374
F3 0.00007 0.00075 -0.00120
F4 -0.00170 -0.00001 -0.00116
F5 0.00043 -0.00020 -0.00289
F6 -0.00054 -0.00029 -0.00289
F7 -0.00093 0.00013 0.00071
F8 0.01118 0.02200 0.00764
F9 -0.00030 -0.00050 -0.00180
F10 -0.00054 0.00041 0.00044
F11 -0.00246 -0.00219 0.00090
F12 -0.00061 -0.00065 0.00024
F13 0.00002 -0.00188 -0.00934
F14 0.00056 -0.00004 0.00035
F15 -0.00157 -0.00048 -0.00145
F16 0.00016 -0.00147 0.00116
F17 -0.00059 0.00130 -0.00167
F18 0.00199 0.00141 0.00121
F19 -0.00906 -0.00250 0.00243
F20 -0.00092 0.00117 -0.00061
F21 -0.00052 0.00043 -0.00014
F22 0.04964 -0.02195 0.00587
F23 0.00709 0.00167 -0.00621
F24 0.00072 0.00289 -0.01297
F25 0.00066 0.00064 0.00029
F26 0.00138 -0.00134 -0.00223
F27 0.00221 0.00915 0.00216
F28 0.00061 0.00055 -0.00033
F29 -0.00917 -0.00102 0.00077
F30 -0.00796 -0.00379 0.00191
F31 -0.00067 0.00011 0.00023
F32 0.00136 0.00042 -0.00157
F33 0.00025 0.00533 0.00415
F34 0.00001 0.00082 0.00187
F35 -0.00005 0.00335 0.00203
F36 -0.00005 0.00010 -0.00062
F37 0.00255 -0.00032 -0.00121
F38 0.01181 0.00115 -0.01582
F39 0.00034 -0.00219 -0.00083
F40 -0.00193 -0.00098 0.00043
F41 0.02172 0.04145 -0.00105
F42 0.00045 -0.00046 0.00349
F43 0.00013 -0.00041 -0.00016
F44 0.06301 -0.01830 0.02766
Ti1 -0.00052 0.00318 0.00627
Ti2 -0.00077 -0.00170 0.00846
Mn1 0.16072 0.01270 -0.01102
Mn2 0.00009 -0.00111 -0.00569
Mn3 0.00048 0.00149 -0.00852
Fe1 -0.00404 -0.00124 -0.00231
Fe2 0.00501 -0.00018 0.00084
Zr1 0.00123 -0.00048 0.00218
Zr2 -0.00200 0.00903 0.00131
Sn1 -0.28426 -0.05678 0.00368
Sn2 -0.00046 0.00057 -0.00099
Sn3 -0.00231 0.00326 0.00085

Sn1 moved by -0.01500 -0.00001 -0.00001
F1 0.00843 0.00137 0.00197
F2 -0.00048 0.00025 -0.00784
F3 -0.00053 0.00079 0.00019
F4 0.00299 0.00008 -0.00072
F5 0.00028 0.00087 0.00043
F6 -0.00108 0.00036 -0.00131
F7 0.00051 -0.00008 -0.00087
F8 -0.01531 -0.02498 0.00089
F9 -0.00035 -0.00062 0.00175
F10 -0.00028 0.00018 -0.00294
F11 0.00305 0.00247 0.00124
F12 -0.00151 0.00083 0.00194
F13 0.00079 0.00079 0.00328
F14 -0.00046 0.00168 -0.00017
F15 0.00464 -0.00052 -0.00082
F16 -0.00002 0.00086 -0.00067
F17 -0.00051 -0.00375 -0.00087
F18 -0.00212 -0.00017 -0.00052
F19 0.00707 0.00163 0.00150
F20 0.00094 0.00064 0.00025
F21 0.00018 0.00011 0.00004
F22 -0.06288 0.01947 -0.00203
F23 -0.00632 0.00120 0.01562
F24 0.00178 -0.00137 0.00451
F25 -0.00072 -0.00128 0.00001
F26 -0.00384 -0.00153 -0.00189
F27 -0.00302 -0.00581 0.00453
F28 0.00073 -0.00006 -0.00157
F29 0.00955 0.00090 -0.00136
F30 0.00986 0.00062 0.00089
F31 0.00014 -0.00034 -0.00005
F32 -0.00119 0.00015 0.00160
F33 0.00108 -0.01059 0.00552
F34 -0.00001 0.00198 -0.00123
F35 0.00044 0.00114 -0.00599
F36 0.00020 0.00015 -0.00049
F37 -0.00360 -0.00023 -0.00061
F38 -0.01210 -0.00164 0.01392
F39 0.00029 0.00288 -0.00033
F40 0.00024 0.00070 0.00007
F41 -0.01814 -0.04147 0.00451
F42 0.00069 0.00015 -0.00134
F43 -0.00042 0.00035 -0.00039
F44 -0.04941 0.01690 -0.02328
Ti1 0.00055 -0.00207 -0.00934
Ti2 -0.00119 0.00334 -0.01196
Mn1 -0.16263 -0.01367 0.01137
Mn2 0.00075 0.00246 0.00373
Mn3 -0.00053 -0.00151 0.00390
Fe1 0.00508 -0.00026 0.00418
Fe2 -0.00498 -0.00081 0.00189
Zr1 -0.00017 0.00048 -0.00072
Zr2 0.00434 -0.00656 0.00339
Sn1 0.28822 0.06075 -0.01276
Sn2 0.00118 -0.00126 -0.00014
Sn3 -0.00020 -0.00592 -0.00094

Sn1 moved by 0.00641 0.01356 0.00001
F1 -0.00475 0.00124 0.00168
F2 -0.00268 -0.00186 0.00720
F3 -0.00014 0.00134 -0.00237
F4 -0.00170 -0.00007 -0.00148
F5 0.00094 -0.00604 -0.00801
F6 -0.00083 0.00360 -0.00247
F7 -0.00046 0.00060 0.00025
F8 0.04053 0.18183 0.02474
F9 -0.00011 -0.00042 0.00095
F10 -0.00052 0.00036 -0.00208
F11 -0.02050 -0.01283 0.00012
F12 0.00018 -0.00713 -0.00349
F13 -0.00163 -0.00167 -0.01328
F14 0.00006 0.00205 0.00133
F15 0.00132 -0.00060 -0.00078
F16 -0.00268 -0.00258 0.00277
F17 -0.00007 -0.00356 -0.00098
F18 0.00287 -0.00639 0.01038
F19 -0.00553 -0.00111 0.00197
F20 -0.00013 0.00029 -0.00014
F21 0.00229 -0.00033 0.00101
F22 0.01894 -0.00167 0.00299
F23 0.00304 0.01098 0.01281
F24 0.00362 0.00139 0.00016
F25 0.00024 0.00141 -0.00172
F26 0.00052 -0.00122 -0.00297
F27 0.02034 -0.00661 0.00255
F28 0.00059 0.00453 -0.00056
F29 -0.00313 0.00054 0.00010
F30 -0.00477 -0.00483 0.00087
F31 -0.00028 -0.00031 0.00029
F32 0.00040 0.00122 -0.00113
F33 0.01530 -0.00946 0.00492
F34 0.00143 -0.00698 0.00445
F35 0.00141 0.00227 -0.00424
F36 -0.00043 -0.00048 -0.00032
F37 0.00028 -0.00001 -0.00025
F38 0.00569 0.01413 -0.00841
F39 0.00002 -0.00462 -0.00091
F40 -0.00382 -0.00455 0.00165
F41 0.05864 0.17518 -0.00565
F42 0.00037 -0.00070 0.00565
F43 -0.00078 -0.00090 0.00027
F44 0.02054 0.00188 0.00772
Ti1 0.00207 0.00183 0.01131
Ti2 -0.00355 -0.00066 -0.00720
Mn1 0.05405 -0.00375 -0.00235
Mn2 -0.00038 -0.00033 0.00178
Mn3 0.00113 0.00042 -0.01262
Fe1 -0.00156 -0.00646 0.00100
Fe2 0.00243 -0.00145 0.00183
Zr1 0.00287 0.00465 0.00427
Zr2 -0.01351 0.08014 -0.00478
Sn1 -0.17231 -0.47158 -0.01965
Sn2 0.00157 0.00575 -0.00998
Sn3 -0.01745 0.07352 0.00077

Sn1 moved by -0.00641 -0.01356 -0.00001
F1 0.00257 -0.00027 0.00177
F2 0.00082 -0.00047 -0.01117
F3 -0.00032 0.00020 0.00139
F4 0.00301 0.00013 -0.00039
F5 -0.00021 0.00665 0.00556
F6 -0.00079 -0.00357 -0.00174
F7 0.00006 -0.00055 -0.00038
F8 -0.04204 -0.16539 -0.01417
F9 -0.00054 -0.00070 -0.00104
F10 -0.00031 0.00023 -0.00041
F11 0.02112 0.01311 0.00200
F12 -0.00234 0.00740 0.00566
F13 0.00248 0.00055 0.00733
F14 0.00003 -0.00045 -0.00116
F15 0.00173 -0.00040 -0.00149
F16 0.00284 0.00198 -0.00232
F17 -0.00103 0.00112 -0.00157
F18 -0.00307 0.00772 -0.00981
F19 0.00353 0.00009 0.00195
F20 0.00016 0.00146 -0.00020
F21 -0.00264 0.00087 -0.00113
F22 -0.01977 -0.00234 0.00107
F23 -0.00199 -0.00806 -0.00343
F24 -0.00110 0.00022 -0.00878
F25 -0.00030 -0.00203 0.00199
F26 -0.00300 -0.00165 -0.00114
F27 -0.02103 0.01001 0.00414
F28 0.00075 -0.00400 -0.00134
F29 0.00346 -0.00066 -0.00060
F30 0.00667 0.00179 0.00193
F31 -0.00025 0.00013 -0.00010
F32 -0.00027 -0.00063 0.00120
F33 -0.01412 0.00411 0.00473
F34 -0.00139 0.00970 -0.00382
F35 -0.00103 0.00218 0.00022
F36 0.00058 0.00071 -0.00079
F37 -0.00129 -0.00054 -0.00157
F38 -0.00618 -0.01449 0.00643
F39 0.00061 0.00530 -0.00025
F40 0.00211 0.00431 -0.00117
F41 -0.05971 -0.19566 0.01029
F42 0.00077 0.00039 -0.00348
F43 0.00050 0.00085 -0.00084
F44 -0.01871 -0.00201 -0.00587
Ti1 -0.00207 -0.00063 -0.01450
Ti2 0.00156 0.00226 0.00387
Mn1 -0.05590 0.00279 0.00250
Mn2 0.00124 0.00167 -0.00370
Mn3 -0.00117 -0.00047 0.00789
Fe1 0.00261 0.00495 0.00084
Fe2 -0.00241 0.00045 0.00074
Zr1 -0.00185 -0.00460 -0.00273
Zr2 0.01620 -0.07850 0.00959
Sn1 0.17763 0.47660 0.00984
Sn2 -0.00083 -0.00651 0.00895
Sn3 0.01458 -0.07535 -0.00079

Sn1 moved by 0.00221 0.00243 0.01464
F1 -0.00196 0.00080 0.00894
F2 0.00289 0.00331 -0.00797
F3 0.00007 0.00131 -0.02020
F4 -0.00049 -0.00031 -0.00372
F5 0.00070 -0.00173 0.00119
F6 -0.00302 -0.00071 -0.00656
F7 0.00884 0.00006 -0.00603
F8 0.01060 0.05370 0.02351
F9 0.00027 -0.00031 -0.01245
F10 -0.00029 0.00050 -0.01407
F11 -0.00327 -0.00269 0.00328
F12 -0.00084 -0.00195 0.00867
F13 -0.00273 -0.00390 -0.01283
F14 -0.00031 0.00940 -0.00509
F15 0.00046 -0.00020 -0.00297
F16 0.00158 0.00175 -0.00108
F17 -0.00061 0.00083 -0.00326
F18 0.00131 0.00546 0.00590
F19 -0.00228 -0.00106 0.00456
F20 -0.00061 0.00274 -0.00156
F21 -0.00033 0.00022 -0.00185
F22 -0.00057 -0.00431 0.01110
F23 -0.01028 0.01738 0.36902
F24 -0.00289 0.00512 -0.01316
F25 -0.00044 -0.01079 -0.00673
F26 -0.00265 -0.00316 -0.00611
F27 0.00437 -0.00102 0.00714
F28 0.00229 -0.00030 -0.00453
F29 -0.00004 0.00071 0.00832
F30 -0.00080 -0.00244 0.00370
F31 0.00008 -0.00241 -0.00147
F32 -0.00984 -0.00021 -0.00667
F33 0.00315 -0.00398 0.00836
F34 0.00021 0.00065 0.00620
F35 0.00396 -0.00080 -0.00821
F36 -0.00058 -0.00060 -0.00506
F37 -0.00098 0.00140 -0.00417
F38 -0.01851 -0.00111 0.19549
F39 0.00012 -0.00084 -0.00290
F40 -0.00189 -0.00119 0.00400
F41 0.00921 0.02002 0.01447
F42 0.00075 0.00099 -0.01098
F43 -0.00116 -0.00066 -0.00269
F44 0.02297 -0.00536 0.02070
Ti1 0.00691 0.00721 0.02752
Ti2 0.00606 -0.00646 0.02190
Mn1 0.03235 0.00202 -0.02088
Mn2 -0.00248 0.00456 0.01704
Mn3 -0.00393 -0.00428 0.01490
Fe1 0.00197 0.00210 0.06426
Fe2 0.00061 -0.00032 0.01068
Zr1 0.00070 0.00488 0.01576
Zr2 -0.00334 0.01493 -0.02399
Sn1 -0.04180 -0.10680 -0.65087
Sn2 0.00049 -0.00655 0.00850
Sn3 -0.00401 0.01443 -0.01708

Sn1 moved by -0.00221 -0.00243 -0.01464
F1 -0.00022 0.00015 -0.00564
F2 -0.00479 -0.00574 0.00385
F3 -0.00053 0.00024 0.01921
F4 0.00180 0.00038 0.00184
F5 0.00003 0.00235 -0.00350
F6 0.00145 0.00075 0.00238
F7 -0.00916 0.00000 0.00586
F8 -0.01421 -0.05541 -0.01566
F9 -0.00092 -0.00083 0.01241
F10 -0.00054 0.00009 0.01162
F11 0.00385 0.00296 -0.00114
F12 -0.00130 0.00218 -0.00661
F13 0.00363 0.00286 0.00677
F14 0.00041 -0.00769 0.00525
F15 0.00262 -0.00080 0.00069
F16 -0.00143 -0.00235 0.00161
F17 -0.00049 -0.00327 0.00071
F18 -0.00147 -0.00413 -0.00511
F19 0.00021 0.00002 -0.00063
F20 0.00062 -0.00095 0.00125
F21 0.00000 0.00032 0.00178
F22 0.00086 -0.00013 -0.00697
F23 0.01338 -0.01506 -0.39415
F24 0.00550 -0.00365 0.00458
F25 0.00038 0.01006 0.00696
F26 0.00021 0.00033 0.00202
F27 -0.00517 0.00449 -0.00041
F28 -0.00098 0.00078 0.00265
F29 0.00037 -0.00082 -0.00866
F30 0.00279 -0.00057 -0.00089
F31 -0.00061 0.00218 0.00168
F32 0.00986 0.00079 0.00666
F33 -0.00182 -0.00145 0.00128
F34 -0.00018 0.00212 -0.00566
F35 -0.00367 0.00534 0.00426
F36 0.00074 0.00086 0.00398
F37 -0.00004 -0.00197 0.00236
F38 0.01559 -0.00004 -0.17734
F39 0.00052 0.00157 0.00174
F40 0.00019 0.00095 -0.00340
F41 -0.00614 -0.01942 -0.01064
F42 0.00040 -0.00129 0.01314
F43 0.00086 0.00058 0.00215
F44 -0.02125 0.00546 -0.01925
Ti1 -0.00704 -0.00620 -0.03067
Ti2 -0.00817 0.00822 -0.02536
Mn1 -0.03412 -0.00299 0.02107
Mn2 0.00340 -0.00327 -0.01907
Mn3 0.00395 0.00431 -0.01956
Fe1 -0.00095 -0.00363 -0.06187
Fe2 -0.00055 -0.00068 -0.00821
Zr1 0.00035 -0.00477 -0.01442
Zr2 0.00585 -0.01269 0.02869
Sn1 0.04436 0.11054 0.65896
Sn2 0.00023 0.00576 -0.00977
Sn3 0.00132 -0.01681 0.01700

Sn2 moved by 0.01500 0.00001 0.00001
F1 -0.00113 0.00051 0.00190
F2 -0.00104 -0.00114 -0.00327
F3 -0.00071 -0.00028 -0.00113
F4 0.00056 0.00042 -0.00084
F5 -0.01014 -0.00036 -0.00330
F6 -0.00122 -0.00015 -0.00203
F7 -0.00195 0.00342 0.00049
F8 -0.00250 -0.00145 0.00398
F9 -0.01057 -0.00052 0.00121
F10 -0.00030 0.00151 -0.00339
F11 0.00005 -0.00028 -0.00192
F12 -0.00129 -0.00111 0.00231
F13 0.00046 -0.00058 -0.00318
F14 0.01681 0.00679 0.00346
F15 -0.00022 -0.00042 -0.00163
F16 0.05263 -0.03280 0.03146
F17 -0.00153 -0.00100 -0.00084
F18 0.03436 0.02154 -0.01689
F19 -0.00211 0.00031 0.00132
F20 -0.01044 0.00399 0.00014
F21 0.07147 -0.00013 0.01108
F22 -0.00018 -0.00191 0.00198
F23 0.00062 0.00125 0.00328
F24 0.00089 0.00086 -0.00394
F25 -0.01117 -0.00332 -0.00079
F26 -0.00098 -0.00176 -0.00208
F27 -0.00113 0.00208 0.00577
F28 0.00180 0.00033 -0.00086
F29 0.00050 0.00016 0.00177
F30 0.00144 -0.00195 0.00001
F31 0.02209 -0.00773 0.00559
F32 0.00150 -0.00324 -0.00010
F33 -0.00114 -0.00254 0.00682
F34 -0.00061 0.00142 0.00040
F35 0.00013 0.00221 -0.00200
F36 -0.01332 0.00343 0.00351
F37 -0.00211 -0.00016 0.00096
F38 0.00036 -0.00059 -0.00017
F39 0.00093 -0.00014 -0.00071
F40 0.02495 0.01250 0.00327
F41 0.00363 -0.00165 0.00343
F42 0.01392 0.00091 0.00818
F43 0.03770 0.03658 -0.02214
F44 0.00041 -0.00041 0.00103
Ti1 -0.00037 0.00123 -0.00160
Ti2 0.00637 0.00092 -0.00287
Mn1 -0.00021 -0.00081 -0.00010
Mn2 0.00067 0.00036 -0.00049
Mn3 -0.00329 -0.00083 0.00036
Fe1 0.00096 0.00608 0.00060
Fe2 -0.00400 -0.01312 -0.00151
Zr1 0.17545 -0.00413 -0.00465
Zr2 -0.01965 -0.00947 -0.00405
Sn1 0.00097 0.00356 -0.00249
Sn2 -0.37695 -0.01775 -0.01628
Sn3 0.00864 -0.00063 0.00095

Sn2 moved by -0.01500 -0.00001 -0.00001
F1 -0.00105 0.00046 0.00161
F2 -0.00079 -0.00121 -0.00082
F3 0.00024 0.00186 0.00009
F4 0.00072 -0.00035 -0.00104
F5 0.01084 0.00097 0.00097
F6 -0.00038 0.00024 -0.00219
F7 0.00159 -0.00339 -0.00066
F8 -0.00097 -0.00054 0.00465
F9 0.00988 -0.00059 -0.00139
F10 -0.00053 -0.00096 0.00089
F11 0.00044 0.00057 0.00407
F12 -0.00085 0.00133 -0.00017
F13 0.00035 -0.00053 -0.00295
F14 -0.01691 -0.00552 -0.00348
F15 0.00335 -0.00059 -0.00065
F16 -0.05899 0.03568 -0.03407
F17 0.00043 -0.00144 -0.00173
F18 -0.03450 -0.01985 0.01666
F19 0.00003 -0.00122 0.00261
F20 0.01039 -0.00235 -0.00046
F21 -0.05875 0.00111 -0.00936
F22 -0.00023 -0.00243 0.00207
F23 0.00049 0.00150 0.00316
F24 0.00163 0.00071 -0.00470
F25 0.01106 0.00280 0.00103
F26 -0.00147 -0.00109 -0.00203
F27 0.00041 0.00137 0.00096
F28 -0.00047 0.00012 -0.00102
F29 -0.00017 -0.00031 -0.00235
F30 0.00058 -0.00129 0.00277
F31 -0.02284 0.00731 -0.00540
F32 -0.00140 0.00384 0.00015
F33 0.00251 -0.00287 0.00284
F34 0.00064 0.00134 0.00028
F35 0.00025 0.00227 -0.00201
F36 0.01366 -0.00322 -0.00467
F37 0.00103 -0.00039 -0.00280
F38 -0.00105 0.00010 -0.00051
F39 -0.00030 0.00087 -0.00044
F40 -0.02646 -0.01259 -0.00274
F41 -0.00093 0.00131 0.00001
F42 -0.01297 -0.00129 -0.00683
F43 -0.04390 -0.04007 0.02419
F44 0.00096 0.00064 0.00073
Ti1 0.00036 -0.00018 -0.00140
Ti2 -0.00839 0.00071 -0.00034
Mn1 -0.00165 -0.00009 0.00021
Mn2 0.00020 0.00101 -0.00143
Mn3 0.00331 0.00086 -0.00519
Fe1 0.00016 -0.00794 0.00159
Fe2 0.00407 0.01245 0.00415
Zr1 -0.17521 0.00415 0.00620
Zr2 0.02220 0.01153 0.00913
Sn1 0.00260 0.00013 -0.00244
Sn2 0.37815 0.01667 0.01547
Sn3 -0.01141 -0.00161 -0.00122

Sn2 moved by 0.00641 0.01356 0.00001
F1 -0.00110 -0.00002 0.00007
F2 -0.00102 -0.00113 -0.00333
F3 0.00015 -0.00549 -0.00967
F4 0.00343 -0.00056 -0.00102
F5 -0.00251 0.00176 0.00023
F6 -0.00080 -0.00186 -0.00252
F7 0.01934 -0.00852 0.00018
F8 -0.00234 -0.00285 0.00433
F9 -0.00557 0.00168 -0.00038
F10 -0.00194 -0.00463 0.00498
F11 -0.00233 0.00209 -0.00153
F12 -0.00236 -0.00171 0.00065
F13 0.00062 -0.00086 -0.00449
F14 0.01742 0.05150 0.02103
F15 0.00074 0.00011 -0.00139
F16 0.00843 0.02184 -0.00493
F17 -0.00097 -0.00109 -0.00140
F18 0.03245 0.04873 -0.02385
F19 -0.00127 -0.00252 0.00207
F20 -0.00467 -0.00554 -0.00137
F21 0.03072 0.01247 0.00574
F22 0.00248 -0.00262 0.00206
F23 0.00046 0.00095 0.00372
F24 0.00117 0.00078 -0.00442
F25 -0.00567 -0.01045 -0.00001
F26 -0.00358 -0.00214 -0.00246
F27 0.00151 0.00443 0.00305
F28 0.00107 0.00083 0.00132
F29 0.00019 -0.00469 -0.00710
F30 0.00168 -0.00390 -0.00182
F31 -0.01147 0.03125 -0.01231
F32 -0.01784 -0.01108 0.00097
F33 -0.00133 -0.00135 0.00846
F34 -0.00030 0.00154 0.00021
F35 0.00010 0.00199 -0.00087
F36 0.00096 0.00670 0.00092
F37 -0.00148 0.00053 0.00023
F38 0.00018 -0.00467 0.00677
F39 0.00066 0.00014 -0.00220
F40 0.02285 0.04886 0.01064
F41 0.00249 -0.00061 0.00547
F42 0.00715 0.01116 0.00392
F43 0.02572 0.05437 -0.02481
F44 -0.00253 -0.00097 0.00125
Ti1 -0.00147 0.00503 0.00658
Ti2 0.00238 0.00010 -0.00234
Mn1 -0.00049 0.00641 0.00640
Mn2 0.00059 0.00405 -0.00621
Mn3 -0.00203 -0.00534 0.00027
Fe1 -0.00451 0.06943 -0.00430
Fe2 0.00533 0.06045 0.00633
Zr1 0.07641 -0.03270 0.01019
Zr2 -0.01725 -0.03307 0.00553
Sn1 0.00225 0.00833 -0.00931
Sn2 -0.17628 -0.30361 0.01199
Sn3 0.00414 -0.00351 -0.00153

Sn2 moved by -0.00641 -0.01356 -0.00001
F1 -0.00108 0.00099 0.00344
F2 -0.00082 -0.00122 -0.00075
F3 -0.00059 0.00701 0.00860
F4 -0.00213 0.00063 -0.00087
F5 0.00322 -0.00114 -0.00272
F6 -0.00080 0.00190 -0.00169
F7 -0.01964 0.00855 -0.00034
F8 -0.00113 0.00081 0.00431
F9 0.00492 -0.00283 0.00034
F10 0.00109 0.00524 -0.00752
F11 0.00286 -0.00183 0.00366
F12 0.00023 0.00194 0.00151
F13 0.00019 -0.00025 -0.00166
F14 -0.01660 -0.04060 -0.01884
F15 0.00236 -0.00112 -0.00088
F16 -0.00770 -0.02288 0.00579
F17 -0.00014 -0.00132 -0.00116
F18 -0.03173 -0.04669 0.02190
F19 -0.00081 0.00166 0.00185
F20 0.00458 0.00741 0.00101
F21 -0.02897 -0.01235 -0.00555
F22 -0.00289 -0.00172 0.00200
F23 0.00065 0.00180 0.00272
F24 0.00135 0.00079 -0.00418
F25 0.00563 0.00972 0.00026
F26 0.00113 -0.00072 -0.00167
F27 -0.00227 -0.00099 0.00364
F28 0.00026 -0.00040 -0.00324
F29 0.00013 0.00460 0.00660
F30 0.00034 0.00067 0.00461
F31 0.01261 -0.03692 0.01352
F32 0.01796 0.01170 -0.00094
F33 0.00267 -0.00404 0.00119
F34 0.00033 0.00122 0.00046
F35 0.00027 0.00249 -0.00315
F36 -0.00081 -0.00641 -0.00198
F37 0.00044 -0.00109 -0.00205
F38 -0.00085 0.00411 -0.00736
F39 -0.00002 0.00060 0.00102
F40 -0.02501 -0.05050 -0.01288
F41 0.00021 0.00029 -0.00202
F42 -0.00614 -0.01157 -0.00255
F43 -0.03115 -0.05683 0.02656
F44 0.00389 0.00120 0.00053
Ti1 0.00143 -0.00393 -0.00949
Ti2 -0.00440 0.00155 -0.00105
Mn1 -0.00134 -0.00737 -0.00636
Mn2 0.00029 -0.00273 0.00434
Mn3 0.00204 0.00539 -0.00509
Fe1 0.00544 -0.07048 0.00650
Fe2 -0.00510 -0.06177 -0.00367
Zr1 -0.07539 0.03285 -0.00876
Zr2 0.01983 0.03516 -0.00058
Sn1 0.00130 -0.00461 0.00427
Sn2 0.17674 0.30279 -0.01308
Sn3 -0.00691 0.00126 0.00144

Sn2 moved by 0.00221 0.00243 0.01464
F1 -0.00090 0.00010 -0.00273
F2 -0.00029 -0.00135 -0.01900
F3 -0.00002 -0.00120 -0.00054
F4 0.00002 -0.00014 -0.00206
F5 -0.00032 0.00042 0.00870
F6 -0.00087 0.00036 -0.00380
F7 0.00408 -0.00027 0.00354
F8 -0.00142 -0.00499 0.00196
F9 -0.00273 -0.00119 0.00298
F10 -0.00109 0.00001 0.00162
F11 -0.01242 0.00152 -0.00589
F12 -0.00204 -0.00105 -0.02145
F13 0.00062 -0.00065 -0.01242
F14 0.00753 0.01928 0.02671
F15 -0.00738 -0.00017 -0.00600
F16 0.01632 -0.01776 0.04153
F17 -0.00084 -0.00378 -0.00284
F18 -0.02130 -0.02495 0.05473
F19 -0.00075 0.00111 0.00115
F20 -0.00236 -0.00029 0.00589
F21 0.02197 0.00365 0.02121
F22 0.00061 -0.00212 0.00083
F23 0.00100 0.00274 -0.00272
F24 0.00092 0.00043 -0.01447
F25 0.00013 -0.00130 0.00492
F26 -0.00086 -0.00168 -0.00363
F27 0.01012 -0.00032 -0.00248
F28 0.00084 0.01216 -0.00509
F29 0.00068 -0.00374 0.00376
F30 0.00126 -0.01289 -0.00449
F31 0.00487 -0.00195 0.02027
F32 -0.00464 -0.00240 0.00492
F33 0.00925 -0.00077 -0.00116
F34 0.00077 0.00037 -0.00711
F35 0.00002 0.00261 -0.00787
F36 0.00783 0.00253 0.00868
F37 0.00779 -0.00018 -0.00455
F38 -0.00042 0.00167 0.00907
F39 0.00103 -0.01207 -0.00640
F40 0.01886 0.04102 0.04430
F41 -0.00018 0.01207 -0.00402
F42 0.01465 0.00784 0.09561
F43 -0.00341 -0.00712 0.02659
F44 0.00069 0.00061 -0.00037
Ti1 -0.00007 0.01071 0.01486
Ti2 0.00086 0.00224 0.01544
Mn1 -0.00332 0.00653 0.00838
Mn2 0.00061 -0.00548 0.00745
Mn3 -0.00579 -0.00507 0.06757
Fe1 -0.00153 0.01940 -0.01889
Fe2 -0.00099 0.00263 -0.01856
Zr1 0.02535 0.00651 -0.04775
Zr2 -0.00538 -0.00144 0.11130
Sn1 0.00141 -0.00687 0.00722
Sn2 -0.07368 -0.03523 -0.40684
Sn3 -0.00509 -0.00011 0.01196

Sn2 moved by -0.00221 -0.00243 -0.01464
F1 -0.00128 0.00087 0.00620
F2 -0.00155 -0.00100 0.01509
F3 -0.00044 0.00273 -0.00037
F4 0.00128 0.00020 0.00020
F5 0.00103 0.00018 -0.01131
F6 -0.00074 -0.00030 -0.00038
F7 -0.00442 0.00031 -0.00370
F8 -0.00205 0.00300 0.00666
F9 0.00205 0.00005 -0.00289
F10 0.00026 0.00056 -0.00401
F11 0.01307 -0.00126 0.00807
F12 -0.00010 0.00127 0.02368
F13 0.00020 -0.00048 0.00631
F14 -0.00737 -0.01648 -0.02667
F15 0.01041 -0.00082 0.00369
F16 -0.01742 0.01781 -0.04122
F17 -0.00027 0.00133 0.00030
F18 0.02331 0.02864 -0.05841
F19 -0.00133 -0.00200 0.00275
F20 0.00237 0.00213 -0.00624
F21 -0.02200 -0.00313 -0.02159
F22 -0.00101 -0.00221 0.00321
F23 0.00012 0.00001 0.00914
F24 0.00160 0.00115 0.00589
F25 -0.00020 0.00059 -0.00468
F26 -0.00159 -0.00118 -0.00048
F27 -0.01098 0.00377 0.00922
F28 0.00051 -0.01163 0.00315
F29 -0.00036 0.00365 -0.00442
F30 0.00075 0.00976 0.00729
F31 -0.00564 0.00218 -0.02033
F32 0.00474 0.00297 -0.00490
F33 -0.00796 -0.00465 0.01080
F34 -0.00074 0.00239 0.00777
F35 0.00036 0.00187 0.00391
F36 -0.00757 -0.00221 -0.00963
F37 -0.00878 -0.00037 0.00271
F38 -0.00027 -0.00220 -0.00983
F39 -0.00039 0.01269 0.00518
F40 -0.02236 -0.04604 -0.05079
F41 0.00287 -0.01252 0.00748
F42 -0.01263 -0.00803 -0.08014
F43 0.00341 0.00728 -0.02739
F44 0.00068 -0.00038 0.00212
Ti1 0.00004 -0.00947 -0.01796
Ti2 -0.00283 -0.00061 -0.01891
Mn1 0.00149 -0.00755 -0.00820
Mn2 0.00026 0.00678 -0.00950
Mn3 0.00577 0.00507 -0.07189
Fe1 0.00262 -0.02097 0.02102
Fe2 0.00105 -0.00344 0.02126
Zr1 -0.02411 -0.00656 0.04905
Zr2 0.00815 0.00356 -0.10763
Sn1 0.00217 0.01062 -0.01207
Sn2 0.07349 0.03418 0.40529
Sn3 0.00231 -0.00211 -0.01196

Sn3 moved by 0.01500 0.00001 0.00001
F1 -0.00052 0.00017 0.00268
F2 -0.00156 -0.00034 0.00245
F3 -0.00037 0.00051 0.00092
F4 0.00364 -0.00004 -0.00049
F5 0.01102 -0.00095 0.00860
F6 -0.00071 -0.00347 -0.00199
F7 0.00028 -0.00030 -0.00023
F8 0.01625 -0.00865 0.00679
F9 -0.00003 -0.00096 -0.00133
F10 -0.00051 0.00025 -0.00403
F11 0.09235 0.00080 0.00649
F12 -0.01553 -0.00097 -0.00217
F13 -0.00045 -0.00204 0.00541
F14 -0.00084 0.00210 0.00094
F15 -0.00089 -0.00070 -0.00143
F16 -0.00230 0.00050 -0.00390
F17 -0.00032 -0.00158 -0.00188
F18 -0.00952 0.00045 0.01027
F19 0.01566 0.00200 0.00614
F20 0.00100 0.00063 -0.00026
F21 0.00193 0.00037 0.00130
F22 0.00106 -0.00545 0.00138
F23 0.00043 0.00341 0.00584
F24 0.00140 -0.00087 -0.01176
F25 0.00088 -0.00051 -0.00006
F26 -0.00459 -0.00128 -0.00173
F27 0.02368 0.03530 -0.00787
F28 0.00053 0.00245 -0.00084
F29 -0.00034 -0.00161 -0.00189
F30 -0.00538 -0.00927 0.00035
F31 -0.00094 -0.00032 0.00016
F32 -0.00045 0.00068 -0.00025
F33 0.08577 -0.06895 0.01613
F34 0.00957 0.00025 -0.01950
F35 0.00038 0.00318 -0.00681
F36 0.00062 -0.00013 -0.00118
F37 0.00209 -0.00035 -0.00118
F38 0.00013 0.00131 -0.00472
F39 0.00020 0.00071 0.00014
F40 -0.01124 -0.00070 -0.00097
F41 -0.00922 -0.00021 0.00223
F42 0.00017 -0.00023 0.00319
F43 -0.00001 0.00049 -0.00098
F44 0.00001 0.00492 0.00100
Ti1 0.00111 0.00328 -0.01178
Ti2 -0.00165 0.00457 0.00683
Mn1 -0.00496 0.01614 -0.00197
Mn2 0.00066 -0.00066 0.00471
Mn3 0.00076 -0.00126 -0.00760
Fe1 0.00044 -0.00132 0.00191
Fe2 0.00006 -0.00003 0.00260
Zr1 -0.00597 0.00016 0.00570
Zr2 0.17870 0.00090 0.00187
Sn1 0.00078 -0.01513 -0.00218
Sn2 0.01039 0.00099 -0.00600
Sn3 -0.38367 0.04175 0.00096

Sn3 moved by -0.01500 -0.00001 -0.00001
F1 -0.00168 0.00081 0.00075
F2 -0.00018 -0.00196 -0.00654
F3 -0.00009 0.00103 -0.00195
F4 -0.00235 0.00012 -0.00139
F5 -0.01045 0.00158 -0.01256
F6 -0.00089 0.00348 -0.00220
F7 -0.00063 0.00035 0.00008
F8 -0.01987 0.00633 0.00186
F9 -0.00062 -0.00017 0.00127
F10 -0.00030 0.00037 0.00154
F11 -0.07716 -0.00077 -0.00330
F12 0.01343 0.00119 0.00432
F13 0.00128 0.00089 -0.01144
F14 0.00093 -0.00045 -0.00079
F15 0.00400 -0.00030 -0.00084
F16 0.00251 -0.00110 0.00432
F17 -0.00080 -0.00085 -0.00067
F18 0.00943 0.00081 -0.00970
F19 -0.01792 -0.00273 -0.00223
F20 -0.00098 0.00121 -0.00005
F21 -0.00234 0.00018 -0.00140
F22 -0.00142 0.00114 0.00265
F23 0.00068 -0.00070 0.00055
F24 0.00109 0.00245 0.00322
F25 -0.00094 -0.00023 0.00037
F26 0.00216 -0.00158 -0.00238
F27 -0.02938 -0.03524 0.01603
F28 0.00081 -0.00188 -0.00103
F29 0.00068 0.00152 0.00138
F30 0.00733 0.00634 0.00244
F31 0.00041 0.00013 0.00002
F32 0.00055 -0.00010 0.00031
F33 -0.09344 0.06976 -0.00729
F34 -0.00999 0.00270 0.02295
F35 -0.00006 0.00122 0.00288
F36 -0.00044 0.00041 0.00009
F37 -0.00316 -0.00022 -0.00064
F38 -0.00082 -0.00188 0.00410
F39 0.00045 -0.00005 -0.00130
F40 0.00950 0.00048 0.00142
F41 0.01183 -0.00028 0.00123
F42 0.00095 -0.00009 -0.00109
F43 -0.00025 -0.00055 0.00041
F44 0.00135 -0.00475 0.00077
Ti1 -0.00117 -0.00213 0.00869
Ti2 -0.00031 -0.00290 -0.01025
Mn1 0.00322 -0.01744 0.00217
Mn2 0.00025 0.00198 -0.00669
Mn3 -0.00086 0.00123 0.00296
Fe1 0.00063 -0.00010 0.00021
Fe2 -0.00005 -0.00102 0.00000
Zr1 0.00688 -0.00016 -0.00450
Zr2 -0.17677 0.00106 0.00310
Sn1 0.00285 0.01918 -0.00274
Sn2 -0.00966 -0.00176 0.00505
Sn3 0.38178 -0.04651 -0.00413

Sn3 moved by 0.00641 0.01356 0.00001
F1 -0.00086 -0.00440 0.00440
F2 0.00047 -0.00103 -0.00453
F3 -0.00046 0.00019 0.00241
F4 0.00201 0.00016 -0.00015
F5 0.00402 0.00774 0.00272
F6 -0.00128 -0.00493 -0.00211
F7 -0.00265 -0.00071 -0.00007
F8 -0.01086 0.01859 0.00006
F9 -0.00031 -0.00074 -0.00223
F10 -0.00034 0.00024 -0.00108
F11 0.03695 0.00910 0.00325
F12 -0.00634 0.00180 -0.00014
F13 -0.00161 -0.00123 0.00753
F14 -0.00027 0.00015 0.00041
F15 -0.00112 -0.00076 -0.00165
F16 -0.00144 0.00163 -0.00289
F17 -0.00073 0.00249 -0.00212
F18 -0.00217 0.00382 0.00157
F19 0.02298 0.01259 0.01425
F20 0.00004 0.00233 -0.00294
F21 0.00038 0.00108 0.00038
F22 -0.01872 -0.01118 0.00214
F23 0.00026 -0.00486 -0.00126
F24 -0.00097 -0.00071 -0.01624
F25 0.00069 0.00030 0.00210
F26 -0.00325 -0.00160 -0.00162
F27 0.01286 0.05975 -0.01109
F28 0.00111 -0.00279 -0.00099
F29 -0.00036 -0.00555 -0.00781
F30 -0.00110 -0.02515 0.00006
F31 -0.00082 -0.00182 0.00013
F32 0.00258 -0.00028 0.00024
F33 -0.00287 0.02603 0.00199
F34 0.00296 0.00989 0.01265
F35 0.00155 0.00297 0.00059
F36 0.00018 0.00068 -0.00127
F37 0.00144 -0.00028 -0.00182
F38 -0.00091 -0.00645 0.00716
F39 0.00028 0.00376 -0.00007
F40 -0.00566 0.00124 0.00029
F41 -0.00204 -0.00366 0.00191
F42 0.00048 -0.00001 -0.00007
F43 0.00021 0.00092 -0.00074
F44 0.01706 -0.00534 0.00177
Ti1 0.00262 0.00203 -0.01445
Ti2 0.00181 0.00259 0.01225
Mn1 -0.00978 0.08331 -0.00450
Mn2 -0.00036 -0.00012 -0.00376
Mn3 -0.00083 -0.00024 0.00070
Fe1 0.00009 0.00241 -0.00558
Fe2 -0.00003 0.00365 0.00680
Zr1 -0.00267 -0.00794 0.00400
Zr2 0.08179 -0.03052 0.01261
Sn1 0.00555 0.06675 -0.00055
Sn2 0.00509 -0.00238 -0.00165
Sn3 -0.12464 -0.20348 -0.01100

Sn3 moved by -0.00641 -0.01356 -0.00001
F1 -0.00129 0.00527 -0.00093
F2 -0.00229 -0.00134 0.00038
F3 0.00000 0.00136 -0.00345
F4 -0.00068 -0.00007 -0.00173
F5 -0.00338 -0.00712 -0.00668
F6 -0.00033 0.00499 -0.00208
F7 0.00229 0.00076 -0.00011
F8 0.00893 -0.02503 0.00883
F9 -0.00035 -0.00039 0.00223
F10 -0.00049 0.00035 -0.00144
F11 -0.03458 -0.00946 -0.00096
F12 0.00420 -0.00162 0.00225
F13 0.00240 0.00013 -0.01349
F14 0.00036 0.00156 -0.00024
F15 0.00422 -0.00025 -0.00061
F16 0.00161 -0.00219 0.00337
F17 -0.00039 -0.00497 -0.00043
F18 0.00197 -0.00255 -0.00084
F19 -0.02337 -0.00662 -0.00917
F20 -0.00002 -0.00046 0.00258
F21 -0.00075 -0.00054 -0.00045
F22 0.01840 0.00688 0.00191
F23 0.00083 0.00763 0.00767
F24 0.00353 0.00228 0.00787
F25 -0.00076 -0.00107 -0.00182
F26 0.00078 -0.00125 -0.00249
F27 -0.01928 -0.05988 0.01950
F28 0.00022 0.00329 -0.00090
F29 0.00071 0.00538 0.00720
F30 0.00310 0.02198 0.00270
F31 0.00030 0.00156 0.00006
F32 -0.00248 0.00086 -0.00020
F33 0.00478 -0.03224 0.00782
F34 -0.00298 -0.00682 -0.00914
F35 -0.00118 0.00155 -0.00461
F36 -0.00001 -0.00039 0.00019
F37 -0.00250 -0.00029 0.00001
F38 0.00019 0.00595 -0.00783
F39 0.00037 -0.00303 -0.00110
F40 0.00399 -0.00152 0.00026
F41 0.00464 0.00342 0.00154
F42 0.00066 -0.00029 0.00221
F43 -0.00049 -0.00098 0.00019
F44 -0.01565 0.00554 0.00000
Ti1 -0.00266 -0.00099 0.01130
Ti2 -0.00380 -0.00086 -0.01584
Mn1 0.00781 -0.08348 0.00472
Mn2 0.00126 0.00142 0.00186
Mn3 0.00078 0.00026 -0.00530
Fe1 0.00101 -0.00387 0.00778
Fe2 0.00002 -0.00465 -0.00408
Zr1 0.00364 0.00790 -0.00287
Zr2 -0.07934 0.03282 -0.00783
Sn1 -0.00174 -0.06353 -0.00439
Sn2 -0.00436 0.00164 0.00048
Sn3 0.12213 0.20300 0.00614

Sn3 moved by 0.00221 0.00243 0.01464
F1 -0.00098 0.00092 0.00840
F2 0.00256 -0.00449 -0.00733
F3 0.00033 0.00196 -0.01251
F4 0.00091 0.00147 -0.00418
F5 0.00706 -0.00250 0.21188
F6 -0.00092 -0.00021 -0.00450
F7 -0.00053 -0.00029 -0.00131
F8 0.00040 -0.00422 0.01883
F9 0.00155 0.00097 -0.01854
F10 -0.00019 -0.00004 -0.01340
F11 0.02640 0.00175 0.02086
F12 -0.00485 -0.00010 0.01154
F13 0.00397 0.00301 -0.01052
F14 -0.00061 -0.00133 -0.00200
F15 -0.00038 -0.00105 -0.00342
F16 -0.00979 -0.00079 -0.00589
F17 -0.00222 -0.00161 -0.00547
F18 0.00221 0.00118 0.00718
F19 0.00855 0.00628 0.01930
F20 0.00018 -0.01000 -0.00638
F21 0.00786 0.00017 -0.00561
F22 -0.00440 -0.00388 0.00415
F23 0.00068 -0.00002 0.00673
F24 -0.00344 -0.00366 -0.01716
F25 0.00017 0.01029 -0.00634
F26 -0.00042 -0.00101 -0.00396
F27 -0.00323 0.00164 0.02583
F28 0.00071 0.00049 -0.00289
F29 0.00026 -0.00090 0.00441
F30 0.00185 -0.00781 0.00296
F31 0.00000 0.00117 -0.00140
F32 0.00006 0.00036 -0.00116
F33 0.00555 -0.00834 0.02445
F34 -0.01802 0.02364 0.35146
F35 -0.00286 0.00618 -0.00826
F36 -0.00411 -0.00605 -0.00971
F37 -0.00001 -0.00185 -0.00489
F38 -0.00089 -0.00063 0.00561
F39 0.00185 0.00083 -0.00387
F40 -0.00392 0.00003 0.00521
F41 -0.00099 -0.00168 0.00495
F42 0.00080 0.00026 -0.01175
F43 -0.00377 0.00187 -0.00398
F44 0.00430 -0.00011 0.00306
Ti1 -0.00614 -0.00644 0.02020
Ti2 0.00679 0.00928 0.03032
Mn1 -0.00569 0.01979 -0.01695
Mn2 0.00370 -0.00298 0.01745
Mn3 -0.00371 0.00305 0.01476
Fe1 0.00129 -0.00674 0.00876
Fe2 0.00022 0.00642 0.00984
Zr1 0.01048 0.00569 0.07540
Zr2 0.02504 0.00411 -0.03354
Sn1 0.00328 0.01286 -0.01929
Sn2 0.00299 -0.00277 0.01093
Sn3 -0.04992 -0.04417 -0.67834

Sn3 moved by -0.00221 -0.00243 -0.01464
F1 -0.00119 0.00003 -0.00499
F2 -0.00444 0.00220 0.00321
F3 -0.00079 -0.00041 0.01148
F4 0.00036 -0.00142 0.00230
F5 -0.00568 0.00248 -0.19337
F6 -0.00068 0.00031 0.00030
F7 0.00017 0.00035 0.00117
F8 -0.00401 0.00246 -0.01027
F9 -0.00220 -0.00210 0.01850
F10 -0.00063 0.00062 0.01094
F11 -0.02593 -0.00156 -0.01908
F12 0.00275 0.00030 -0.00955
F13 -0.00322 -0.00419 0.00438
F14 0.00070 0.00299 0.00218
F15 0.00349 0.00006 0.00115
F16 0.00981 0.00018 0.00631
F17 0.00113 -0.00083 0.00295
F18 -0.00236 0.00011 -0.00636
F19 -0.01057 -0.00653 -0.01546
F20 -0.00017 0.01170 0.00597
F21 -0.00814 0.00037 0.00549
F22 0.00401 -0.00046 -0.00013
F23 0.00042 0.00276 -0.00043
F24 0.00607 0.00536 0.00871
F25 -0.00023 -0.01091 0.00657
F26 -0.00202 -0.00185 -0.00016
F27 0.00276 0.00210 -0.01919
F28 0.00063 0.00001 0.00100
F29 0.00006 0.00077 -0.00484
F30 0.00013 0.00471 -0.00019
F31 -0.00052 -0.00139 0.00162
F32 0.00004 0.00021 0.00123
F33 -0.00366 0.00254 -0.01456
F34 0.02091 -0.02212 -0.38112
F35 0.00331 -0.00179 0.00432
F36 0.00427 0.00633 0.00862
F37 -0.00104 0.00131 0.00308
F38 0.00019 0.00009 -0.00610
F39 -0.00123 -0.00016 0.00271
F40 0.00220 -0.00027 -0.00455
F41 0.00368 0.00139 -0.00149
F42 0.00035 -0.00057 0.01389
F43 0.00346 -0.00191 0.00342
F44 -0.00294 0.00033 -0.00130
Ti1 0.00619 0.00759 -0.02321
Ti2 -0.00888 -0.00774 -0.03390
Mn1 0.00391 -0.02091 0.01715
Mn2 -0.00286 0.00436 -0.01949
Mn3 0.00371 -0.00308 -0.01940
Fe1 -0.00021 0.00521 -0.00674
Fe2 -0.00020 -0.00732 -0.00733
Zr1 -0.00941 -0.00570 -0.07356
Zr2 -0.02220 -0.00206 0.03827
Sn1 0.00035 -0.00896 0.01446
Sn2 -0.00223 0.00197 -0.01220
Sn3 0.04257 0.04306 0.68775
```

### The modes' shifts

Each relaxed mode's eigenvector was applied to the two cells' dynamical matrices, which gives its frequency in each to first order and keeps the modes paired. The bulk modulus from the two cells is 1.2172/0.02400 = 50.7 GPa. For the highest mode the slope is (770.05 − 769.10)/1.2172 = 0.78 cm⁻¹ per GPa, and its Grüneisen parameter, the modulus times the slope over the frequency, is 50.7 × 0.78/769.6 = 0.05. An error bar is half the difference between the slopes from squeezing and from stretching, so it holds both the noise and the curvature.

| cm⁻¹ | Symmetry | Squeezed | Stretched | Slope (cm⁻¹ per GPa) | Grüneisen parameter | Kinetic energy and motion |
| --- | --- | --- | --- | --- | --- | --- |
| 41.36 | A | 42.54 | 41.35 | 0.98 ± 0.95 | 1.20 | F 89% |
| 51.56 | A | 52.36 | 51.00 | 1.12 ± 0.17 | 1.10 | F 50%, Sn 21% |
| 53.96 | A | 53.94 | 54.08 | -0.12 ± 0.10 | -0.11 | F 46%, Sn 25% |
| 58.36 | A | 58.83 | 58.42 | 0.34 ± 0.43 | 0.29 | F 69% |
| 62.70 | A | 63.45 | 62.59 | 0.70 ± 0.52 | 0.57 | F 83% |
| 64.49 | A | 64.90 | 64.24 | 0.54 ± 0.13 | 0.42 | F 52%, Sn 17% |
| 66.40 | A | 67.35 | 66.06 | 1.06 ± 0.48 | 0.81 | F 84% |
| 68.73 | A | 69.70 | 68.33 | 1.13 ± 0.44 | 0.83 | F 74% |
| 75.94 | A | 77.41 | 75.09 | 1.90 ± 0.46 | 1.27 | F 66% |
| 76.62 | A | 77.82 | 75.84 | 1.63 ± 0.31 | 1.08 | F 66% |
| 78.10 | A | 80.03 | 76.66 | 2.77 ± 0.33 | 1.80 | F 81% |
| 82.60 | A | 83.54 | 82.17 | 1.13 ± 0.39 | 0.70 | F 77% |
| 90.09 | A | 91.77 | 88.93 | 2.33 ± 0.37 | 1.31 | F 74%, Sn 16% |
| 90.93 | A | 92.39 | 89.86 | 2.07 ± 0.26 | 1.16 | F 61%, Sn 15% |
| 93.06 | A | 93.66 | 92.71 | 0.78 ± 0.18 | 0.43 | F 62% |
| 97.44 | A | 99.14 | 96.28 | 2.35 ± 0.39 | 1.22 | F 57%, Sn 18% |
| 102.84 | A | 104.51 | 101.46 | 2.51 ± 0.17 | 1.24 | F 72%, Fe 15% |
| 107.85 | A | 109.69 | 106.38 | 2.72 ± 0.24 | 1.28 | F 74% |
| 108.74 | A | 110.27 | 107.52 | 2.26 ± 0.19 | 1.05 | F 81% |
| 113.69 | A | 115.85 | 111.91 | 3.23 ± 0.23 | 1.44 | F 80% |
| 116.49 | A | 117.51 | 115.66 | 1.52 ± 0.13 | 0.66 | F 69% |
| 117.97 | A | 120.73 | 115.61 | 4.21 ± 0.21 | 1.81 | F 83% |
| 121.98 | A | 122.82 | 121.35 | 1.20 ± 0.14 | 0.50 | F 74% |
| 123.05 | A | 124.75 | 121.67 | 2.53 ± 0.20 | 1.04 | F 77% |
| 125.69 | A | 127.28 | 124.46 | 2.32 ± 0.23 | 0.94 | F 70%, Sn 16% |
| 131.88 | A | 133.50 | 130.51 | 2.46 ± 0.15 | 0.94 | F 77% |
| 134.34 | A | 136.60 | 132.52 | 3.35 ± 0.28 | 1.26 | F 76% |
| 136.57 | A | 138.04 | 135.27 | 2.27 ± 0.07 | 0.84 | F 84% |
| 137.65 | A | 138.93 | 136.64 | 1.88 ± 0.18 | 0.69 | F 82% |
| 138.48 | A | 138.71 | 138.40 | 0.26 ± 0.11 | 0.09 | F 85% |
| 144.78 | A | 145.84 | 143.97 | 1.54 ± 0.17 | 0.54 | F 84% |
| 148.72 | A | 150.57 | 147.10 | 2.85 ± 0.12 | 0.97 | F 86% |
| 149.20 | A | 150.03 | 148.53 | 1.23 ± 0.09 | 0.42 | F 85% |
| 152.33 | A | 153.31 | 151.43 | 1.55 ± 0.02 | 0.52 | F 78% |
| 153.35 | A | 154.18 | 152.83 | 1.11 ± 0.23 | 0.37 | F 88% |
| 154.46 | A | 155.73 | 153.34 | 1.96 ± 0.08 | 0.64 | F 82% |
| 156.62 | A | 157.41 | 155.95 | 1.20 ± 0.07 | 0.39 | F 77% |
| 158.89 | A | 161.23 | 156.99 | 3.48 ± 0.27 | 1.11 | F 89% |
| 164.04 | A | 165.09 | 163.26 | 1.51 ± 0.18 | 0.47 | F 81% |
| 165.16 | A | 166.52 | 164.05 | 2.03 ± 0.16 | 0.62 | F 79% |
| 167.03 | A | 167.99 | 166.28 | 1.41 ± 0.14 | 0.43 | F 84% |
| 170.11 | A | 171.14 | 169.28 | 1.53 ± 0.13 | 0.46 | F 82% |
| 173.30 | A | 174.74 | 172.09 | 2.18 ± 0.13 | 0.64 | F 64%, Zr 15% |
| 174.20 | A | 175.77 | 172.83 | 2.42 ± 0.10 | 0.70 | F 89% |
| 178.26 | A | 179.22 | 177.44 | 1.46 ± 0.08 | 0.42 | F 80% |
| 179.16 | A | 180.80 | 177.64 | 2.59 ± 0.03 | 0.73 | F 83% |
| 180.04 | A | 181.73 | 178.53 | 2.63 ± 0.07 | 0.74 | F 90% |
| 185.27 | A | 187.10 | 183.69 | 2.80 ± 0.13 | 0.77 | F 76% |
| 187.19 | A | 188.84 | 185.65 | 2.62 ± 0.03 | 0.71 | F 75% |
| 188.73 | A | 190.10 | 187.47 | 2.16 ± 0.04 | 0.58 | F 80% |
| 191.00 | A | 192.61 | 189.51 | 2.55 ± 0.04 | 0.68 | F 87% |
| 191.88 | A | 193.86 | 190.06 | 3.12 ± 0.06 | 0.83 | F 80% |
| 192.55 | A | 194.08 | 191.21 | 2.36 ± 0.09 | 0.62 | F 87% |
| 193.60 | A | 196.55 | 190.81 | 4.72 ± 0.01 | 1.24 | F 83% |
| 195.76 | A | 197.69 | 193.95 | 3.07 ± 0.02 | 0.79 | F 80% |
| 200.49 | A | 202.44 | 198.63 | 3.13 ± 0.01 | 0.79 | F 76% |
| 202.95 | A | 204.55 | 201.48 | 2.52 ± 0.04 | 0.63 | F 85% |
| 204.15 | A | 205.62 | 202.75 | 2.36 ± 0.01 | 0.59 | F 82% |
| 205.72 | A | 207.03 | 204.57 | 2.03 ± 0.08 | 0.50 | F 83% |
| 206.78 | A | 208.54 | 205.10 | 2.83 ± 0.03 | 0.69 | F 82% |
| 208.30 | A | 209.70 | 207.07 | 2.16 ± 0.08 | 0.53 | F 77% |
| 210.84 | A | 213.30 | 208.61 | 3.85 ± 0.08 | 0.93 | F 83% |
| 214.21 | A | 216.13 | 212.43 | 3.04 ± 0.04 | 0.72 | F 85% |
| 216.07 | A | 217.89 | 214.32 | 2.93 ± 0.02 | 0.69 | F 77% |
| 218.56 | A | 220.59 | 216.69 | 3.20 ± 0.04 | 0.74 | F 83% |
| 220.32 | A | 222.09 | 218.72 | 2.77 ± 0.07 | 0.64 | F 81% |
| 222.40 | A | 224.00 | 221.02 | 2.45 ± 0.12 | 0.56 | F 85% |
| 226.56 | A | 228.14 | 225.08 | 2.52 ± 0.01 | 0.56 | F 82% |
| 228.89 | A | 230.65 | 227.24 | 2.80 ± 0.01 | 0.62 | F 77% |
| 232.78 | A | 235.39 | 230.36 | 4.14 ± 0.05 | 0.90 | F 83% |
| 235.52 | A | 238.26 | 232.99 | 4.33 ± 0.06 | 0.93 | F 80% |
| 236.15 | A | 238.52 | 233.88 | 3.81 ± 0.04 | 0.82 | F 85% |
| 237.63 | A | 239.56 | 235.97 | 2.95 ± 0.14 | 0.63 | F 85% |
| 240.85 | A | 242.16 | 239.62 | 2.09 ± 0.02 | 0.44 | F 79% |
| 243.82 | A | 247.02 | 240.82 | 5.09 ± 0.02 | 1.06 | F 80% |
| 245.78 | A | 247.72 | 243.97 | 3.08 ± 0.03 | 0.64 | F 89% |
| 247.49 | A | 248.62 | 246.42 | 1.80 ± 0.01 | 0.37 | F 80% |
| 248.76 | A | 251.61 | 246.12 | 4.51 ± 0.06 | 0.92 | F 83% |
| 251.77 | A | 254.70 | 249.05 | 4.64 ± 0.04 | 0.93 | F 78% |
| 252.06 | A | 253.37 | 250.83 | 2.08 ± 0.01 | 0.42 | F 77% |
| 253.50 | A | 255.18 | 252.00 | 2.62 ± 0.08 | 0.52 | F 90% |
| 260.10 | A | 261.65 | 258.81 | 2.33 ± 0.15 | 0.45 | F 85% |
| 261.05 | A | 262.78 | 259.55 | 2.65 ± 0.12 | 0.52 | F 91% |
| 262.79 | A | 265.70 | 260.06 | 4.64 ± 0.02 | 0.89 | F 93% |
| 264.10 | A | 266.13 | 262.27 | 3.16 ± 0.08 | 0.61 | F 89% |
| 265.67 | A | 268.34 | 263.23 | 4.20 ± 0.08 | 0.80 | F 77% |
| 268.08 | A | 270.61 | 265.72 | 4.02 ± 0.04 | 0.76 | F 84% |
| 270.64 | A | 272.74 | 268.62 | 3.38 ± 0.03 | 0.63 | F 68% |
| 273.10 | A | 275.06 | 271.24 | 3.14 ± 0.01 | 0.58 | F 70% |
| 277.19 | A | 279.70 | 274.92 | 3.92 ± 0.09 | 0.72 | F 85% |
| 278.82 | A | 281.25 | 276.56 | 3.86 ± 0.03 | 0.70 | F 81% |
| 280.98 | A | 283.39 | 278.75 | 3.81 ± 0.04 | 0.69 | F 87% |
| 283.87 | A | 286.19 | 281.77 | 3.63 ± 0.08 | 0.65 | F 85% |
| 287.31 | A | 289.79 | 285.04 | 3.90 ± 0.07 | 0.69 | F 82% |
| 290.13 | A | 292.28 | 288.07 | 3.46 ± 0.03 | 0.60 | F 66% |
| 290.93 | A | 293.12 | 288.97 | 3.41 ± 0.10 | 0.59 | F 79% |
| 299.67 | A | 302.72 | 296.80 | 4.87 ± 0.02 | 0.82 | F 63% |
| 301.51 | A | 303.65 | 299.47 | 3.44 ± 0.02 | 0.58 | F 74% |
| 303.21 | A | 306.16 | 300.40 | 4.73 ± 0.02 | 0.79 | F 66%, Mn 19% |
| 307.81 | A | 310.21 | 305.50 | 3.87 ± 0.05 | 0.64 | F 68% |
| 312.44 | A | 314.61 | 310.38 | 3.47 ± 0.01 | 0.56 | F 78% |
| 314.14 | A | 316.43 | 311.96 | 3.68 ± 0.03 | 0.59 | F 69% |
| 319.35 | A | 321.57 | 317.26 | 3.54 ± 0.01 | 0.56 | F 82% |
| 324.67 | A | 326.27 | 323.11 | 2.60 ± 0.04 | 0.41 | F 81% |
| 326.57 | A | 328.34 | 324.86 | 2.86 ± 0.03 | 0.44 | F 79% |
| 334.69 | A | 336.70 | 332.74 | 3.25 ± 0.05 | 0.49 | F 84% |
| 339.21 | A | 342.12 | 336.38 | 4.72 ± 0.08 | 0.71 | F 61%, Fe 24% |
| 342.88 | A | 345.37 | 340.44 | 4.04 ± 0.08 | 0.60 | F 73% |
| 345.60 | A | 347.73 | 343.53 | 3.45 ± 0.05 | 0.51 | F 76% |
| 356.09 | A | 359.59 | 352.68 | 5.68 ± 0.10 | 0.81 | F 67%, Mn 19% |
| 358.29 | A | 361.10 | 355.52 | 4.58 ± 0.11 | 0.65 | F 65%, Mn 16% |
| 365.35 | A | 368.58 | 362.09 | 5.33 ± 0.18 | 0.74 | F 58%, Mn 22% |
| 371.38 | A | 375.35 | 367.37 | 6.56 ± 0.23 | 0.90 | F 83% |
| 375.13 | A | 378.56 | 371.69 | 5.65 ± 0.18 | 0.76 | F 71%, Fe 23% |
| 379.54 | A | 381.94 | 377.14 | 3.94 ± 0.12 | 0.53 | F 51%, Fe 25% |
| 389.92 | A | 394.02 | 385.79 | 6.76 ± 0.22 | 0.88 | F 74% |
| 393.19 | A | 396.11 | 390.22 | 4.84 ± 0.18 | 0.62 | F 48%, Mn 30%, Ti 18%; stretches Mn–F |
| 396.80 | A | 399.67 | 393.87 | 4.77 ± 0.18 | 0.61 | F 58%, Mn 16% |
| 401.26 | A | 404.18 | 398.30 | 4.83 ± 0.16 | 0.61 | F 53%, Mn 20% |
| 402.56 | A | 405.75 | 399.34 | 5.26 ± 0.18 | 0.66 | F 74% |
| 405.23 | A | 408.77 | 401.67 | 5.84 ± 0.18 | 0.73 | F 74% |
| 410.70 | A | 413.97 | 407.40 | 5.40 ± 0.19 | 0.67 | F 85% |
| 414.91 | A | 419.05 | 410.63 | 6.92 ± 0.31 | 0.85 | F 78% |
| 420.89 | A | 425.45 | 416.09 | 7.69 ± 0.41 | 0.93 | F 87%; stretches Ti–F |
| 430.37 | A | 434.57 | 426.10 | 6.96 ± 0.25 | 0.82 | F 88% |
| 440.03 | A | 444.42 | 435.54 | 7.30 ± 0.29 | 0.84 | F 89% |
| 452.15 | A | 456.07 | 448.21 | 6.45 ± 0.21 | 0.72 | F 92% |
| 462.19 | A | 466.67 | 457.63 | 7.43 ± 0.27 | 0.81 | F 93% |
| 465.56 | A | 470.93 | 460.12 | 8.88 ± 0.31 | 0.97 | F 92% |
| 470.89 | A | 475.38 | 466.32 | 7.44 ± 0.28 | 0.80 | F 92% |
| 479.93 | A | 483.14 | 476.68 | 5.31 ± 0.18 | 0.56 | F 93% |
| 482.60 | A | 486.90 | 478.21 | 7.14 ± 0.27 | 0.75 | F 88% |
| 487.90 | A | 489.97 | 485.81 | 3.42 ± 0.12 | 0.36 | F 91% |
| 491.57 | A | 493.32 | 489.81 | 2.89 ± 0.09 | 0.30 | F 93% |
| 496.95 | A | 501.20 | 492.64 | 7.04 ± 0.25 | 0.72 | F 89% |
| 501.97 | A | 506.63 | 497.19 | 7.76 ± 0.32 | 0.78 | F 86% |
| 506.86 | A | 512.11 | 501.56 | 8.67 ± 0.29 | 0.87 | F 89% |
| 509.92 | A | 514.79 | 504.94 | 8.09 ± 0.32 | 0.80 | F 83%; stretches Ti–F and Mn–F |
| 517.95 | A | 522.82 | 513.02 | 8.05 ± 0.28 | 0.79 | F 91% |
| 519.28 | A | 524.12 | 514.34 | 8.04 ± 0.32 | 0.78 | F 81% |
| 529.54 | A | 533.61 | 525.43 | 6.73 ± 0.23 | 0.64 | F 94% |
| 534.88 | A | 540.11 | 529.58 | 8.65 ± 0.32 | 0.82 | F 89% |
| 550.85 | A | 556.91 | 544.76 | 9.98 ± 0.32 | 0.92 | F 78%, Mn 19%; stretches Mn–F |
| 562.42 | A | 567.71 | 557.09 | 8.72 ± 0.29 | 0.79 | F 84% |
| 580.50 | A | 584.45 | 576.50 | 6.53 ± 0.23 | 0.57 | F 92% |
| 591.81 | A | 596.80 | 586.75 | 8.25 ± 0.28 | 0.71 | F 81%; stretches Mn–F |
| 596.11 | A | 600.33 | 591.82 | 7.00 ± 0.26 | 0.60 | F 95% |
| 599.03 | A | 602.86 | 595.05 | 6.42 ± 0.31 | 0.54 | F 73%, Ti 23%; stretches Ti–F |
| 604.26 | A | 607.70 | 600.65 | 5.79 ± 0.30 | 0.49 | F 76%, Ti 21%; stretches Ti–F |
| 609.46 | A | 612.89 | 605.86 | 5.77 ± 0.32 | 0.48 | F 73%, Ti 23%; stretches Ti–F |
| 612.07 | A | 616.29 | 607.75 | 7.02 ± 0.28 | 0.58 | F 95% |
| 616.05 | A | 620.58 | 611.40 | 7.55 ± 0.32 | 0.62 | F 92% |
| 623.08 | A | 625.48 | 620.68 | 3.95 ± 0.12 | 0.32 | F 82% |
| 637.85 | A | 641.18 | 634.56 | 5.44 ± 0.13 | 0.43 | F 93% |
| 643.54 | A | 649.09 | 637.97 | 9.13 ± 0.29 | 0.72 | F 95% |
| 662.17 | A | 666.05 | 658.13 | 6.51 ± 0.31 | 0.50 | F 90%; stretches Ti–F and Mn–F |
| 666.18 | A | 668.50 | 663.91 | 3.76 ± 0.07 | 0.29 | F 87% |
| 674.85 | A | 675.83 | 673.83 | 1.64 ± 0.08 | 0.12 | F 83% |
| 677.48 | A | 680.92 | 673.98 | 5.70 ± 0.22 | 0.43 | F 82%; stretches Ti–F and Mn–F |
| 685.01 | A | 686.28 | 683.66 | 2.15 ± 0.14 | 0.16 | F 84% |
| 698.14 | A | 699.57 | 696.75 | 2.32 ± 0.03 | 0.17 | F 75%, Mn 23%; stretches Mn–F |
| 714.44 | A | 717.22 | 711.61 | 4.60 ± 0.18 | 0.33 | F 70%, Mn 29%; stretches Mn–F |
| 733.87 | A | 736.50 | 731.15 | 4.39 ± 0.21 | 0.30 | F 71%, Mn 24%; stretches Mn–F |
| 745.13 | A | 745.28 | 745.07 | 0.18 ± 0.07 | 0.01 | F 75%, Ti 24%; stretches Ti–F |
| 769.56 | A | 770.05 | 769.10 | 0.78 ± 0.02 | 0.05 | F 67%, Ti 25%; stretches Ti–F |

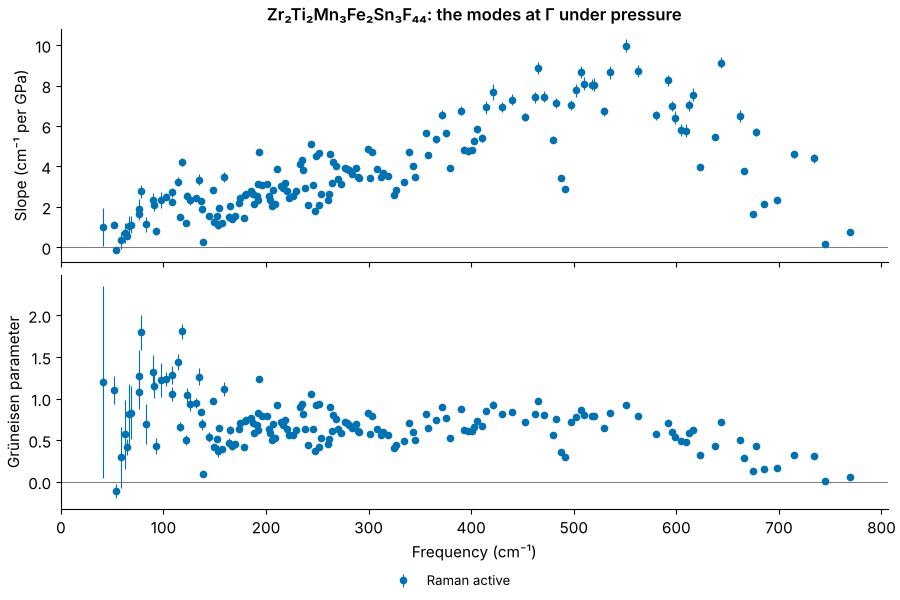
The slope with pressure (top) and the Grüneisen parameter (bottom) of each mode at Γ of ordering F1-6 (P1). An error bar is half the difference between the slopes from squeezing and from stretching.

The error bars are numerical, and rounded up. They leave out the functional's own error, which is usually the larger, and all effects of temperature.


```
Our DFT code, r²SCAN+rVV10+U with spin, the forces in the squeezed cell: 56 atoms (P1 at rest), 5×5×3 k-points, 500 eV, 24 s (median of 337 runs) on one NVIDIA GB200 GPU
Our DFT code, r²SCAN+rVV10+U with spin, the forces in the stretched cell: 56 atoms (P1 at rest), 5×5×3 k-points, 500 eV, 24 s (median of 337 runs) on one NVIDIA GB200 GPU
```

## The linear electro-optic effect: polymorph F1 of Zr2Ti2Mn3Fe2Sn3F44

### Ordering F1-6 (P1)

It stands for 79% of the polymorph at 300 K. Its modes are its own, so what follows isn't averaged with other orderings.

The modes are from r²SCAN+rVV10 with a Hubbard U of 3.79 eV on Fe and 5.39 eV on Mn, and the response to a field from HSE06, in our DFT code. The log of the vibrations tells of the spins and the U.

A field changes the inverse of ε∞ by r times the field, which is the linear electro-optic effect. In a field too fast for the crystal to change its shape, r has two parts. The electrons' is −4d/n⁴ along a principal axis, from the second-harmonic tensor d that was calculated for the second harmonics, in HSE06. In pm/V, with the light's pairs xx, yy, zz, yz, xz and xy as rows and the field along x, y and z as columns, it is:

```
-0.059   0.082   0.359
-0.025  -0.071   0.312
 0.046   0.064  -0.402
-0.002   0.305   0.066
 0.353  -0.002   0.047
 0.082  -0.025  -0.002
```

The ions' part comes from modes that both carry a dipole p and have a Raman tensor R. A field E moves the mode by p·E/ω², which changes ε∞ by 4πR/V times that. The dipoles and tensors are those calculated for the infrared and Raman spectra. The tensors are from frozen modes in HSE06, in version 0.2.0. Each mode gives the following to r₄₂, the largest entry of the whole, and to its own largest entry, in pm/V:

| cm⁻¹ | Symmetry | Size of p (e/√amu) | Size of R (Å²/√amu) | To r₄₂ | Its largest |
| --- | --- | --- | --- | --- | --- |
| 41.4 | A | 0.0256 | 0.222 | -0.0016 | 0.1191 |
| 51.6 | A | 0.1010 | 0.076 | -0.0265 | 0.1126 |
| 54.0 | A | 0.0826 | 0.075 | 0.0600 | 0.1084 |
| 58.4 | A | 0.0760 | 0.100 | 0.0353 | 0.0698 |
| 62.7 | A | 0.0433 | 0.165 | 0.0465 | 0.0553 |
| 64.5 | A | 0.0172 | 0.076 | 0.0074 | 0.0092 |
| 66.4 | A | 0.0440 | 0.081 | -0.0001 | 0.0349 |
| 68.7 | A | 0.0661 | 0.061 | -0.0010 | 0.0290 |
| 75.9 | A | 0.0740 | 0.096 | 0.0055 | 0.0562 |
| 76.6 | A | 0.0351 | 0.103 | -0.0073 | 0.0189 |
| 78.1 | A | 0.0920 | 0.110 | 0.0322 | 0.0621 |
| 82.6 | A | 0.0735 | 0.088 | -0.0234 | 0.0353 |
| 90.1 | A | 0.0565 | 0.139 | 0.0043 | 0.0314 |
| 90.9 | A | 0.0640 | 0.099 | -0.0043 | 0.0324 |
| 93.1 | A | 0.0277 | 0.122 | -0.0009 | 0.0131 |
| 97.4 | A | 0.0731 | 0.069 | -0.0055 | 0.0141 |
| 102.8 | A | 0.1033 | 0.071 | 0.0098 | 0.0213 |
| 107.8 | A | 0.1298 | 0.185 | 0.0326 | 0.0901 |
| 108.7 | A | 0.0295 | 0.218 | -0.0109 | 0.0174 |
| 113.7 | A | 0.0510 | 0.057 | 0.0010 | 0.0079 |
| 116.5 | A | 0.2570 | 0.154 | 0.0415 | 0.1184 |
| 118.0 | A | 0.1012 | 0.188 | -0.0176 | 0.0692 |
| 122.0 | A | 0.1454 | 0.104 | 0.0129 | 0.0493 |
| 123.1 | A | 0.2411 | 0.100 | 0.0216 | 0.0527 |
| 125.7 | A | 0.1411 | 0.121 | -0.0077 | 0.0419 |
| 131.9 | A | 0.2488 | 0.275 | 0.0033 | 0.2268 |
| 134.3 | A | 0.0592 | 0.310 | -0.0060 | 0.0441 |
| 136.6 | A | 0.2368 | 0.196 | -0.1011 | 0.1011 |
| 137.6 | A | 0.2017 | 0.136 | 0.0024 | 0.0579 |
| 138.5 | A | 0.2004 | 0.060 | -0.0039 | 0.0206 |
| 144.8 | A | 0.4058 | 0.124 | 0.0974 | 0.0974 |
| 148.7 | A | 0.0433 | 0.126 | -0.0006 | 0.0113 |
| 149.2 | A | 0.4184 | 0.194 | 0.0873 | 0.1345 |
| 152.3 | A | 0.0969 | 0.141 | -0.0058 | 0.0397 |
| 153.3 | A | 0.1197 | 0.145 | -0.0065 | 0.0218 |
| 154.5 | A | 0.1109 | 0.198 | 0.0214 | 0.0299 |
| 156.6 | A | 0.0568 | 0.257 | 0.0006 | 0.0323 |
| 158.9 | A | 0.1252 | 0.080 | 0.0000 | 0.0235 |
| 164.0 | A | 0.3035 | 0.154 | 0.0002 | 0.0866 |
| 165.2 | A | 0.4019 | 0.141 | -0.0360 | 0.0864 |
| 167.0 | A | 0.3237 | 0.199 | 0.0190 | 0.0878 |
| 170.1 | A | 0.2145 | 0.151 | -0.0034 | 0.0483 |
| 173.3 | A | 0.1994 | 0.212 | -0.0072 | 0.0511 |
| 174.2 | A | 0.1467 | 0.247 | -0.0095 | 0.0400 |
| 178.3 | A | 0.1295 | 0.211 | -0.0375 | 0.0375 |
| 179.2 | A | 0.3671 | 0.206 | 0.0205 | 0.0743 |
| 180.0 | A | 0.1482 | 0.336 | 0.0487 | 0.0500 |
| 185.3 | A | 0.3640 | 0.143 | -0.0094 | 0.0487 |
| 187.2 | A | 0.1329 | 0.196 | -0.0097 | 0.0321 |
| 188.7 | A | 0.1777 | 0.330 | -0.0100 | 0.0520 |
| 191.0 | A | 0.2132 | 0.367 | -0.0142 | 0.0726 |
| 191.9 | A | 0.2460 | 0.193 | -0.0016 | 0.0827 |
| 192.6 | A | 0.2157 | 0.203 | 0.0021 | 0.0587 |
| 193.6 | A | 0.3276 | 0.243 | -0.0290 | 0.1088 |
| 195.8 | A | 0.5212 | 0.249 | 0.0094 | 0.1599 |
| 200.5 | A | 0.2765 | 0.118 | -0.0020 | 0.0509 |
| 203.0 | A | 0.3321 | 0.308 | 0.0034 | 0.0781 |
| 204.1 | A | 0.3045 | 0.313 | -0.0626 | 0.0797 |
| 205.7 | A | 0.6092 | 0.410 | 0.0313 | 0.1708 |
| 206.8 | A | 0.4080 | 0.270 | 0.0809 | 0.0997 |
| 208.3 | A | 0.1090 | 0.205 | 0.0052 | 0.0172 |
| 210.8 | A | 0.3444 | 0.186 | -0.0041 | 0.0557 |
| 214.2 | A | 0.1591 | 0.198 | 0.0107 | 0.0230 |
| 216.1 | A | 0.2491 | 0.335 | 0.0240 | 0.0603 |
| 218.6 | A | 0.2850 | 0.258 | 0.0307 | 0.0704 |
| 220.3 | A | 0.3626 | 0.323 | 0.0286 | 0.0781 |
| 222.4 | A | 0.2882 | 0.315 | 0.0211 | 0.0507 |
| 226.6 | A | 0.1342 | 0.454 | 0.0407 | 0.0407 |
| 228.9 | A | 0.3449 | 0.260 | 0.0062 | 0.0692 |
| 232.8 | A | 0.2985 | 0.589 | 0.0181 | 0.1585 |
| 235.5 | A | 0.2259 | 0.175 | -0.0023 | 0.0194 |
| 236.2 | A | 0.4613 | 0.483 | 0.0455 | 0.1539 |
| 237.6 | A | 0.4688 | 0.269 | -0.0381 | 0.0764 |
| 240.8 | A | 0.5216 | 0.264 | 0.0022 | 0.0939 |
| 243.8 | A | 0.5105 | 0.699 | -0.0092 | 0.2652 |
| 245.8 | A | 0.3303 | 0.521 | 0.0298 | 0.1241 |
| 247.5 | A | 0.2176 | 0.264 | 0.0036 | 0.0328 |
| 248.8 | A | 0.2254 | 0.718 | 0.0095 | 0.0940 |
| 251.8 | A | 0.5080 | 0.554 | 0.1593 | 0.1593 |
| 252.1 | A | 0.4241 | 0.253 | 0.0202 | 0.0530 |
| 253.5 | A | 0.1217 | 0.559 | 0.0059 | 0.0490 |
| 260.1 | A | 0.1681 | 0.297 | -0.0019 | 0.0335 |
| 261.1 | A | 0.1288 | 0.263 | -0.0040 | 0.0140 |
| 262.8 | A | 0.1529 | 0.322 | -0.0029 | 0.0274 |
| 264.1 | A | 0.3708 | 0.224 | -0.0241 | 0.0338 |
| 265.7 | A | 0.3815 | 0.525 | 0.0585 | 0.1081 |
| 268.1 | A | 0.4308 | 0.235 | -0.0406 | 0.0407 |
| 270.6 | A | 0.1318 | 0.400 | -0.0216 | 0.0247 |
| 273.1 | A | 0.2028 | 0.376 | -0.0008 | 0.0306 |
| 277.2 | A | 0.2308 | 0.839 | -0.0031 | 0.0682 |
| 278.8 | A | 0.1900 | 0.493 | 0.0222 | 0.0371 |
| 281.0 | A | 0.3535 | 0.237 | -0.0088 | 0.0373 |
| 283.9 | A | 0.1437 | 0.750 | -0.0162 | 0.0570 |
| 287.3 | A | 0.2716 | 0.454 | 0.0491 | 0.0491 |
| 290.1 | A | 0.2534 | 0.557 | 0.0007 | 0.0728 |
| 290.9 | A | 0.1989 | 0.346 | -0.0010 | 0.0339 |
| 299.7 | A | 0.2472 | 0.370 | 0.0045 | 0.0315 |
| 301.5 | A | 0.1697 | 0.369 | 0.0144 | 0.0281 |
| 303.2 | A | 0.2034 | 0.199 | 0.0009 | 0.0157 |
| 307.8 | A | 0.4460 | 0.765 | 0.0004 | 0.1323 |
| 312.4 | A | 0.2374 | 0.205 | -0.0013 | 0.0250 |
| 314.1 | A | 0.3549 | 0.519 | 0.0315 | 0.1224 |
| 319.3 | A | 0.1363 | 0.572 | -0.0070 | 0.0294 |
| 324.7 | A | 0.1267 | 0.109 | 0.0025 | 0.0060 |
| 326.6 | A | 0.0797 | 0.453 | 0.0025 | 0.0126 |
| 334.7 | A | 0.2247 | 0.588 | 0.0044 | 0.0519 |
| 339.2 | A | 0.3122 | 0.408 | 0.0022 | 0.0504 |
| 342.9 | A | 0.4191 | 0.328 | -0.0022 | 0.0416 |
| 345.6 | A | 0.1718 | 0.238 | -0.0007 | 0.0127 |
| 356.1 | A | 0.0649 | 0.394 | -0.0053 | 0.0075 |
| 358.3 | A | 0.2620 | 0.316 | 0.0175 | 0.0316 |
| 365.3 | A | 0.1997 | 0.809 | -0.0033 | 0.0657 |
| 371.4 | A | 0.2121 | 0.521 | -0.0001 | 0.0260 |
| 375.1 | A | 0.0779 | 0.334 | -0.0003 | 0.0111 |
| 379.5 | A | 0.3185 | 0.297 | -0.0009 | 0.0426 |
| 389.9 | A | 0.3508 | 0.400 | 0.0147 | 0.0388 |
| 393.2 | A | 0.1358 | 0.298 | -0.0014 | 0.0073 |
| 396.8 | A | 0.1325 | 0.256 | 0.0013 | 0.0061 |
| 401.3 | A | 0.3333 | 0.256 | -0.0052 | 0.0243 |
| 402.6 | A | 0.4311 | 0.574 | -0.0034 | 0.0817 |
| 405.2 | A | 0.4446 | 0.214 | -0.0120 | 0.0269 |
| 410.7 | A | 0.2553 | 0.249 | -0.0027 | 0.0128 |
| 414.9 | A | 0.4582 | 0.271 | 0.0263 | 0.0264 |
| 420.9 | A | 0.4400 | 0.576 | -0.0566 | 0.0651 |
| 430.4 | A | 0.1610 | 0.543 | 0.0028 | 0.0217 |
| 440.0 | A | 0.4811 | 0.296 | -0.0081 | 0.0324 |
| 452.1 | A | 0.7763 | 0.285 | 0.0215 | 0.0422 |
| 462.2 | A | 0.6117 | 0.362 | -0.0011 | 0.0380 |
| 465.6 | A | 0.5958 | 0.721 | 0.0002 | 0.1046 |
| 470.9 | A | 0.4946 | 0.791 | 0.0219 | 0.0782 |
| 479.9 | A | 0.4614 | 0.822 | -0.0004 | 0.1023 |
| 482.6 | A | 0.7846 | 0.296 | 0.0100 | 0.0344 |
| 487.9 | A | 0.5851 | 0.608 | 0.0085 | 0.0819 |
| 491.6 | A | 0.4881 | 0.877 | 0.0059 | 0.0792 |
| 496.9 | A | 0.4996 | 1.016 | 0.0055 | 0.1138 |
| 502.0 | A | 0.4839 | 0.508 | -0.0038 | 0.0456 |
| 506.9 | A | 0.7393 | 0.790 | 0.0767 | 0.1190 |
| 509.9 | A | 0.9845 | 0.537 | 0.0573 | 0.1091 |
| 517.9 | A | 0.2059 | 0.516 | 0.0034 | 0.0189 |
| 519.3 | A | 0.3442 | 0.940 | 0.0006 | 0.0674 |
| 529.5 | A | 0.3169 | 0.556 | -0.0013 | 0.0262 |
| 534.9 | A | 1.1453 | 1.154 | 0.0000 | 0.2983 |
| 550.9 | A | 1.0575 | 1.539 | -0.0020 | 0.2212 |
| 562.4 | A | 1.2695 | 1.889 | -0.0005 | 0.3768 |
| 580.5 | A | 0.8912 | 1.351 | 0.0503 | 0.2214 |
| 591.8 | A | 0.7300 | 1.339 | 0.0045 | 0.1815 |
| 596.1 | A | 0.5461 | 2.324 | 0.0027 | 0.2046 |
| 599.0 | A | 0.7883 | 1.319 | 0.0010 | 0.1866 |
| 604.3 | A | 1.0877 | 2.053 | 0.0003 | 0.3302 |
| 609.5 | A | 0.7421 | 0.878 | -0.0010 | 0.1145 |
| 612.1 | A | 0.3559 | 1.169 | -0.0025 | 0.0532 |
| 616.1 | A | 0.3539 | 1.304 | 0.0005 | 0.0816 |
| 623.1 | A | 0.3835 | 1.385 | -0.0001 | 0.0570 |
| 637.9 | A | 0.2053 | 0.732 | 0.0017 | 0.0154 |
| 643.5 | A | 0.2826 | 1.273 | 0.0007 | 0.0483 |
| 662.2 | A | 0.2470 | 0.437 | 0.0019 | 0.0122 |
| 666.2 | A | 0.1929 | 1.124 | 0.0011 | 0.0254 |
| 674.8 | A | 0.2849 | 0.817 | 0.0006 | 0.0279 |
| 677.5 | A | 0.1074 | 2.741 | -0.0001 | 0.0383 |
| 685.0 | A | 0.3705 | 0.533 | 0.0000 | 0.0233 |
| 698.1 | A | 0.2906 | 1.120 | -0.0017 | 0.0339 |
| 714.4 | A | 0.7466 | 0.613 | -0.0010 | 0.0568 |
| 733.9 | A | 0.3388 | 2.065 | -0.0016 | 0.0911 |
| 745.1 | A | 0.1588 | 0.653 | -0.0004 | 0.0127 |
| 769.6 | A | 0.6841 | 3.028 | -0.0001 | 0.2205 |

Together with the electrons' part, the tensor at zero strain is:

```
 0.373   0.179   0.758
-0.063   0.437   0.679
 0.053   0.284   0.930
-0.215   1.268   0.318
 1.129  -0.053   0.290
 0.302   0.240   0.011
```

So r₄₂ is 0.305 from the electrons plus 0.963 from the ions, or 1.268 pm/V. The estimate for d gives an error of 0.003, an error of 0.137 Å² in each atom's Raman slopes 0.138, the tests of the frequencies 0.002 and the error of ε∞ 0.007, which is 0.138 in quadrature. A slow field also strains the crystal, which adds a part that isn't included. The light's frequency is taken as zero.

The entries depend on the axes, which are the Cartesian ones of the relaxed cell. Over all directions the largest coefficient is 2.03, with the light polarised along (0.35, 0.64, 0.68) and the field along (0.26, 0.75, 0.60).

#### A check with other Raman tensors

The tensors above were kept so that r agrees with the Raman spectrum. Averaged over the symmetry, they are these slopes of the cell's polarisability in Å², for a shift of one atom of each site along each axis, as xx, yy, zz, yz, xz and xy:

```
F1 x -0.561 -0.308 -1.131 -0.363 -2.374 -0.463
F1 y -0.434 -0.897 -2.013 -2.288 -0.370 -0.254
F1 z -2.602 -2.772 -12.370 -1.150 -0.386 -0.123
F2 x -0.278 -0.152 -0.049 -0.077 1.740 0.081
F2 y -0.116 -0.130 0.008 1.527 0.015 -0.085
F2 z 1.165 2.904 8.181 -0.318 -0.319 -0.089
F3 x 0.206 0.081 0.045 0.041 0.329 0.095
F3 y 0.135 0.521 0.081 0.301 0.016 0.064
F3 z 0.416 1.254 1.347 -0.698 -0.455 0.207
F4 x -5.074 -1.413 -0.428 -0.394 1.110 0.058
F4 y -0.070 0.069 0.030 -0.166 -0.065 -0.677
F4 z -0.667 -0.665 -1.313 -0.074 -0.371 -0.006
F5 x -0.071 -0.056 0.194 0.040 0.340 -0.076
F5 y -0.214 -0.196 0.008 0.270 0.042 0.045
F5 z 1.366 1.296 4.438 0.455 0.783 0.052
F6 x 0.086 0.026 0.026 0.023 0.051 0.112
F6 y 0.484 1.014 -0.034 0.083 0.130 0.132
F6 z -0.090 -0.235 -0.167 0.145 0.020 -0.033
F7 x 0.335 -0.019 -0.934 0.075 0.268 0.624
F7 y -0.085 -0.476 -0.178 -0.018 0.068 -0.071
F7 z -0.137 0.168 0.248 -0.112 0.034 0.037
F8 x 1.057 0.666 0.509 0.021 -0.110 0.349
F8 y 0.236 2.672 1.021 0.183 0.167 -0.315
F8 z 0.258 0.280 0.361 0.232 0.185 -0.031
F9 x -0.663 -0.400 -0.229 -0.152 -0.318 -0.192
F9 y -0.417 -1.027 -0.272 -0.189 -0.059 -0.182
F9 z -0.288 -0.870 0.453 1.141 0.702 -0.131
F10 x -0.610 -0.276 0.119 0.014 0.087 -0.097
F10 y -0.070 -0.260 0.248 -0.011 -0.052 -0.151
F10 z 1.335 0.825 -3.160 0.995 0.474 0.099
F11 x 2.527 0.296 0.591 0.195 0.303 -0.031
F11 y -0.133 0.164 -0.072 -0.145 -0.041 -0.061
F11 z 0.163 0.070 0.090 0.050 0.106 -0.036
F12 x -0.087 -0.383 0.053 0.223 -1.114 0.056
F12 y 0.240 -0.664 0.181 -0.805 0.203 0.002
F12 z -2.033 -2.494 -3.920 0.167 -0.022 -0.017
F13 x -0.187 -0.087 -0.156 -0.051 1.666 0.004
F13 y -0.171 -0.260 -0.011 1.626 -0.011 -0.111
F13 z 3.004 3.043 5.337 -0.238 -0.191 -0.032
F14 x 0.490 0.217 0.357 0.009 0.182 -0.299
F14 y 0.277 0.537 0.460 0.003 0.158 -0.467
F14 z 0.269 0.468 1.044 -0.387 0.072 0.005
F15 x -5.467 -1.145 -0.756 0.245 0.337 0.112
F15 y -0.022 -0.129 -0.044 0.035 0.041 -0.638
F15 z -0.464 -0.337 -0.151 0.041 -0.464 -0.021
F16 x -1.255 -0.557 -0.822 -0.101 0.774 -0.485
F16 y 0.919 1.499 0.806 -0.283 0.037 -0.039
F16 z -0.772 -0.845 -1.503 0.318 -0.093 0.007
F17 x -0.253 -0.128 -0.091 -0.011 -0.080 0.776
F17 y 2.455 5.060 0.999 0.660 -0.027 -0.005
F17 z -0.429 -0.287 -0.751 0.626 0.016 -0.041
F18 x 1.274 0.708 0.809 0.119 0.040 0.350
F18 y 1.087 1.678 0.927 0.110 -0.045 0.197
F18 z -0.238 -0.203 -0.514 -0.801 -0.441 0.033
F19 x 1.088 1.250 0.391 -0.021 0.232 -1.403
F19 y -1.787 -5.649 -1.720 0.194 0.153 -0.110
F19 z 0.410 0.923 1.200 -1.021 0.272 -0.121
F20 x -0.930 -0.346 -0.490 -0.195 -0.142 -0.474
F20 y -0.268 -1.339 0.768 1.064 -0.188 0.671
F20 z -0.382 -0.239 -0.796 -0.274 -0.261 -0.090
F21 x 2.354 0.792 0.774 -0.036 0.328 0.191
F21 y 0.082 -0.030 -0.026 0.045 -0.042 0.041
F21 z 0.378 0.101 0.559 -0.077 0.058 -0.036
F22 x 4.661 1.906 1.806 -0.032 -0.118 -0.332
F22 y 0.511 0.486 0.396 -0.104 -0.020 0.895
F22 z -0.437 -0.038 0.212 0.203 0.941 0.005
F23 x 0.126 0.015 0.076 0.004 -0.859 -0.039
F23 y -0.118 -0.269 -0.107 -0.962 -0.042 0.045
F23 z -2.420 -2.162 -4.412 -0.128 -0.063 -0.117
F24 x 0.425 0.179 0.071 0.067 1.479 -0.091
F24 y -0.103 0.083 -0.008 1.529 0.052 0.079
F24 z 2.842 2.504 5.079 0.200 -0.034 -0.047
F25 x -0.467 -0.119 -0.306 0.064 -0.269 0.557
F25 y 0.455 2.556 0.657 0.691 -0.082 0.746
F25 z -0.372 -0.026 -0.230 0.605 -0.130 0.156
F26 x 5.564 1.522 0.836 0.348 0.601 0.226
F26 y -0.024 -0.028 0.030 0.046 -0.007 0.698
F26 z -0.405 -0.179 -0.641 -0.062 0.486 -0.028
F27 x -0.177 -0.220 0.168 0.062 -0.109 0.870
F27 y -1.057 -1.776 -0.884 0.005 0.036 0.016
F27 z 0.482 0.486 0.808 -0.395 0.096 -0.105
F28 x -0.083 -0.035 -0.043 -0.015 -0.004 0.061
F28 y -0.366 0.638 -0.046 0.960 -0.154 -0.022
F28 z -0.225 1.161 -1.254 0.091 0.000 0.031
F29 x 0.474 0.161 -0.303 0.001 0.792 0.174
F29 y 0.217 0.564 0.035 0.801 -0.116 0.137
F29 z 1.459 0.751 8.585 0.028 0.062 -0.001
F30 x -1.058 -0.885 -0.471 0.034 -0.233 1.261
F30 y 2.266 9.069 2.454 0.096 0.017 0.182
F30 z -0.034 -1.351 -0.001 1.396 -0.296 0.166
F31 x 1.092 0.630 0.530 0.113 0.218 0.440
F31 y -0.024 -0.129 -1.319 -0.489 -0.183 -0.474
F31 z 0.562 0.567 0.870 0.421 0.262 -0.049
F32 x -0.268 -0.071 0.994 0.004 1.000 -0.365
F32 y -0.020 0.541 0.131 -0.137 -0.059 0.035
F32 z -0.091 -0.186 -0.253 0.113 0.033 0.007
F33 x -1.689 -0.895 -0.603 0.024 0.527 -0.865
F33 y 1.192 1.862 1.272 -0.295 -0.129 0.051
F33 z -0.069 -0.187 -0.815 0.490 -0.200 0.040
F34 x 0.250 0.170 0.107 -0.044 -0.998 -0.149
F34 y -0.253 -0.206 -0.190 -0.923 -0.093 0.115
F34 z -1.978 -1.884 -4.133 -0.292 0.156 -0.017
F35 x 0.047 0.140 0.868 0.299 1.877 0.043
F35 y 0.216 0.153 0.352 2.042 0.212 0.166
F35 z 1.104 2.925 9.953 -0.072 0.590 0.119
F36 x 2.033 0.678 0.478 -0.295 0.407 0.453
F36 y 1.460 2.318 1.133 0.337 -0.157 0.256
F36 z 1.357 1.038 2.504 0.271 0.115 -0.150
F37 x 5.525 1.213 0.592 -0.235 0.946 -0.007
F37 y -0.132 -0.231 -0.076 -0.113 0.001 0.697
F37 z -0.453 -0.676 -0.801 -0.018 0.457 -0.017
F38 x -0.276 -0.225 -0.250 -0.002 0.018 -0.044
F38 y -0.138 -0.176 0.067 0.210 0.140 -0.050
F38 z 0.834 0.935 5.141 0.401 0.149 0.113
F39 x -0.008 0.007 0.007 -0.044 -0.128 -0.729
F39 y -2.218 -5.036 -0.470 0.836 0.015 0.162
F39 z -0.441 -0.234 -0.804 -0.638 -0.073 -0.017
F40 x -1.020 -0.499 -0.365 0.021 0.070 -0.200
F40 y -0.809 -1.863 -1.167 -0.070 0.081 -0.099
F40 z -0.006 -0.314 -0.265 0.927 0.579 0.128
F41 x -1.060 -0.629 -0.606 -0.067 -0.112 -0.235
F41 y -0.144 -3.635 -1.035 0.587 -0.089 0.576
F41 z -0.041 0.077 0.029 -0.222 -0.285 -0.032
F42 x 0.488 0.324 0.564 -0.010 -0.285 0.234
F42 y -0.064 0.207 0.283 -0.315 0.000 0.074
F42 z 1.272 0.389 0.995 -0.565 -0.179 0.233
F43 x -0.699 -0.448 -0.381 -0.199 -0.426 0.974
F43 y -1.260 -2.108 -1.176 0.220 0.046 -0.074
F43 z 0.591 0.609 1.301 -0.370 0.080 -0.090
F44 x -3.562 -1.508 -1.492 -0.100 0.117 0.362
F44 y -0.580 -0.596 -0.211 0.206 0.044 -0.829
F44 z 1.037 0.297 1.317 -0.165 -0.836 0.034
Ti1 x -0.264 -0.081 -0.533 -0.040 -1.600 -0.047
Ti1 y 1.265 2.199 0.167 -1.077 -0.088 -0.146
Ti1 z -0.394 -1.428 -1.936 1.029 0.303 -0.140
Ti2 x -0.412 0.163 -0.055 -0.202 -1.262 -0.267
Ti2 y -1.220 -2.756 -0.321 -0.879 -0.219 -0.148
Ti2 z -0.033 0.291 -2.426 -1.073 -0.398 0.237
Mn1 x -0.111 0.221 0.368 0.275 0.377 0.050
Mn1 y -0.014 -0.975 0.344 0.164 0.066 0.164
Mn1 z 0.112 1.393 2.506 0.784 0.434 0.092
Mn2 x -0.153 -0.039 -0.093 -0.083 -1.370 -0.445
Mn2 y -1.036 -2.071 -0.776 -1.454 0.116 -0.001
Mn2 z -1.005 -2.493 -3.820 -1.014 -0.820 -0.087
Mn3 x 0.159 -0.123 -0.047 0.082 -0.968 0.154
Mn3 y 1.137 1.341 0.213 -1.396 0.034 -0.130
Mn3 z -0.398 -1.735 -4.596 0.678 0.417 0.031
Fe1 x 0.277 0.224 -0.089 0.058 -1.150 -0.269
Fe1 y -0.155 -1.167 -0.338 -0.548 -0.155 -0.113
Fe1 z 0.539 -0.913 -3.078 -0.040 0.068 -0.143
Fe2 x -0.041 0.125 0.240 -0.137 -0.941 -0.122
Fe2 y 0.075 0.218 0.224 -0.432 0.382 0.011
Fe2 z -1.342 -1.111 -2.256 -0.354 -0.290 -0.054
Zr1 x -2.097 0.028 -0.041 0.752 -0.542 -0.486
Zr1 y -0.911 -1.105 -0.987 -1.469 -0.029 -0.580
Zr1 z -1.454 -0.166 -3.351 -1.058 -0.477 -0.216
Zr2 x -0.930 0.624 -1.053 0.265 0.215 -0.122
Zr2 y -1.714 -0.176 -0.972 -0.052 0.238 -0.772
Zr2 z -0.045 1.678 0.683 -0.535 -0.077 -0.288
Sn1 x -0.404 0.206 0.354 -0.057 0.120 -0.053
Sn1 y -0.044 0.419 0.130 -0.462 -0.099 -0.072
Sn1 z -0.145 -0.032 -1.625 -0.041 0.040 -0.065
Sn2 x -0.123 -1.005 -0.644 -0.414 -0.582 -0.581
Sn2 y 0.004 0.014 0.188 -0.035 -0.008 0.180
Sn2 z -0.380 -1.065 -1.179 0.246 -0.347 0.257
Sn3 x -0.199 -0.520 0.538 -0.100 -0.453 0.297
Sn3 y 1.481 -0.520 0.839 0.284 0.118 0.237
Sn3 z -0.682 -1.305 -0.722 0.139 -0.481 0.380
```

With them the tensor at zero strain, in pm/V, is:

```
 0.380   0.214   0.831
-0.054   0.445   0.693
 0.056   0.283   0.927
-0.213   1.271   0.316
 1.133  -0.053   0.287
 0.304   0.241   0.010
```

So they differ from the spectrum's by 2.3% in root mean square, have an estimated error of 13.6% of their largest entry, and give r₄₂ = 1.27, which is 0.2% from the first value; the whole tensor moves by 2.8% in root mean square, and its largest over all directions becomes 2.05.

The error bars are numerical, and rounded up. They leave out the functional's own error, which is usually the larger, and all effects of temperature.

For ordering F1-6 (P1), the program warns that its third-order run isn't converged in its k-points, as a finer mesh didn't fit in the GPU's memory, and that the Raman and second-harmonic tensors of that run may each be off by about 14%.

## Thermal expansion and heat capacity of polymorph F1

The phonons here are calculated in the learned interatomic potential that was used for the structure search.

A harmonic crystal doesn't expand. A real one does because its frequencies change with strain, so that straining it can lower the phonons' free energy at the cost of some elastic energy. Two routes are taken. The first expands to first order about the static structure, which gives every direction. The second finds the least of the free energy over several volumes, which also gives the bulk modulus against temperature, but it keeps the static shape of the cell at each volume. Neither includes the change of frequency that the phonons' own amplitudes bring.

Polymorph F1 is an ensemble of orderings. The values are for ordering F1-6 (P1, 56 atoms) and ordering F1-1 (P1, 56 atoms), which stand for 79% and 21% of its weight at 300 K, each for itself and for any uncalculated orderings that are assigned to it. Its values are their averages with those weights, scaled to add up to one, at every temperature, and a spread is their weighted standard deviation. Each is a periodic ordering, so disorder within a crystal isn't included.

### Ordering F1-6

The ordering (P1, 56 atoms) was taken from DFT and relaxed again in the learned potential, since phonons need a structure at rest in the forces that are used. Its volume went from 12.550 to 12.629 Å³ per atom, a change of 0.6%, and the furthest that an atom moved within the cell was 0.107 Å. The conventional cell is then a = 7.617, b = 8.589 and c = 12.245 Å, with α = 78.0°, β = 81.7° and γ = 64.7°.

The force constants come from moving each of the 56 atoms of the primitive cell by ±0.02 Å along three axes, in a supercell of 3416 atoms whose shortest repeat is 36.4 Å. On a mesh of 8×8×4 wave vectors, which avoids Γ, the frequencies reach 24.30 THz and average 9.37 THz. As interpolated, the lowest is imaginary, at 1.08i THz, and the 0.08% of the modes that are imaginary or under 0.1 THz are left out of every sum.

The softest interpolated modes were calculated again in supercells that hold their wave vectors, which are given in the conventional cell's reciprocal axes.

| q | Atoms in the supercell | Lowest mode as interpolated (THz) | Calculated directly (THz) |
| --- | --- | --- | --- |
| (0, 1/2, 0) | 112 | 1.16i | 1.16i |

The mesh's modes are spread as follows, per atom of the crystal. Each mode is divided among the elements by their shares of its kinetic energy.

| Frequency (THz) | All | F | Ti | Mn | Fe | Zr | Sn |
| --- | --- | --- | --- | --- | --- | --- | --- |
| 0.00 to 0.81 | 0.0059 | 0.0037 | 0.0002 | 0.0004 | 0.0002 | 0.0004 | 0.0009 |
| 0.81 to 1.62 | 0.0484 | 0.0330 | 0.0017 | 0.0033 | 0.0015 | 0.0027 | 0.0062 |
| 1.62 to 2.43 | 0.1240 | 0.0877 | 0.0046 | 0.0073 | 0.0031 | 0.0067 | 0.0146 |
| 2.43 to 3.24 | 0.1617 | 0.1153 | 0.0059 | 0.0082 | 0.0055 | 0.0085 | 0.0182 |
| 3.24 to 4.05 | 0.1727 | 0.1298 | 0.0051 | 0.0078 | 0.0064 | 0.0076 | 0.0159 |
| 4.05 to 4.86 | 0.1970 | 0.1589 | 0.0036 | 0.0079 | 0.0056 | 0.0058 | 0.0153 |
| 4.86 to 5.67 | 0.1995 | 0.1621 | 0.0040 | 0.0076 | 0.0053 | 0.0078 | 0.0126 |
| 5.67 to 6.48 | 0.1996 | 0.1594 | 0.0036 | 0.0074 | 0.0059 | 0.0106 | 0.0127 |
| 6.48 to 7.29 | 0.2101 | 0.1677 | 0.0055 | 0.0085 | 0.0070 | 0.0098 | 0.0117 |
| 7.29 to 8.10 | 0.2252 | 0.1824 | 0.0051 | 0.0098 | 0.0085 | 0.0081 | 0.0113 |
| 8.10 to 8.91 | 0.1828 | 0.1480 | 0.0047 | 0.0078 | 0.0085 | 0.0064 | 0.0074 |
| 8.91 to 9.72 | 0.1285 | 0.0914 | 0.0051 | 0.0112 | 0.0091 | 0.0056 | 0.0061 |
| 9.72 to 10.53 | 0.1274 | 0.0906 | 0.0055 | 0.0116 | 0.0101 | 0.0050 | 0.0046 |
| 10.53 to 11.34 | 0.0932 | 0.0611 | 0.0049 | 0.0139 | 0.0078 | 0.0025 | 0.0029 |
| 11.34 to 12.15 | 0.0907 | 0.0652 | 0.0046 | 0.0086 | 0.0064 | 0.0028 | 0.0031 |
| 12.15 to 12.96 | 0.0944 | 0.0727 | 0.0055 | 0.0059 | 0.0027 | 0.0049 | 0.0027 |
| 12.96 to 13.77 | 0.0460 | 0.0390 | 0.0018 | 0.0012 | 0.0025 | 0.0010 | 0.0005 |
| 13.77 to 14.58 | 0.0664 | 0.0593 | 0.0005 | 0.0010 | 0.0038 | 0.0012 | 0.0006 |
| 14.58 to 15.39 | 0.1057 | 0.0956 | 0.0028 | 0.0020 | 0.0025 | 0.0013 | 0.0015 |
| 15.39 to 16.20 | 0.0841 | 0.0750 | 0.0039 | 0.0023 | 0.0010 | 0.0005 | 0.0013 |
| 16.20 to 17.01 | 0.0583 | 0.0497 | 0.0032 | 0.0027 | 0.0006 | 0.0013 | 0.0009 |
| 17.01 to 17.82 | 0.0314 | 0.0261 | 0.0025 | 0.0014 | 0.0002 | 0.0004 | 0.0008 |
| 17.82 to 18.63 | 0.0506 | 0.0425 | 0.0030 | 0.0023 | 0.0008 | 0.0011 | 0.0009 |
| 18.63 to 19.44 | 0.0559 | 0.0493 | 0.0021 | 0.0011 | 0.0010 | 0.0016 | 0.0009 |
| 19.44 to 20.25 | 0.0633 | 0.0542 | 0.0045 | 0.0016 | 0.0005 | 0.0014 | 0.0012 |
| 20.25 to 21.06 | 0.0583 | 0.0491 | 0.0032 | 0.0019 | 0.0002 | 0.0015 | 0.0024 |
| 21.06 to 21.87 | 0.0271 | 0.0226 | 0.0004 | 0.0003 | 0.0001 | 0.0002 | 0.0034 |
| 21.87 to 22.68 | 0.0347 | 0.0247 | 0.0002 | 0.0096 | 0.0001 | 0.0001 | 0.0001 |
| 22.68 to 23.49 | 0.0363 | 0.0261 | 0.0050 | 0.0050 | 0.0001 | 0.0001 | 0.0001 |
| 23.49 to 24.30 | 0.0183 | 0.0126 | 0.0045 | 0.0010 | 0.0001 | 0.0000 | 0.0000 |

#### Heat capacity and entropy

With x = hν/kT, a mode adds k·x²eˣ/(eˣ − 1)² to the heat capacity, k[x/(eˣ − 1) − ln(1 − e⁻ˣ)] to the entropy, and hν/2 + kT ln(1 − e⁻ˣ) to the free energy. These are averaged over the mesh, and given per atom. The mean square frequency is 119.56 THz², which corresponds to a Debye temperature of (h/k)·√(5⟨ν²⟩/3) = 677 K.

| T (K) | Free energy (meV) | Energy (meV) | Entropy (k) | Cv (k) | Cv (J/(g K)) |
| --- | --- | --- | --- | --- | --- |
| 0 | 58.11 | 58.11 | 0.0000 | 0.0000 | 0.0000 |
| 30 | 58.07 | 58.24 | 0.0646 | 0.1606 | 0.0428 |
| 40 | 57.99 | 58.43 | 0.1275 | 0.2866 | 0.0764 |
| 50 | 57.84 | 58.73 | 0.2064 | 0.4275 | 0.1140 |
| 75 | 57.15 | 60.05 | 0.4493 | 0.7936 | 0.2115 |
| 100 | 55.89 | 62.13 | 0.7245 | 1.1276 | 0.3006 |
| 125 | 54.02 | 64.87 | 1.0075 | 1.4112 | 0.3762 |
| 150 | 51.55 | 68.18 | 1.2863 | 1.6474 | 0.4391 |
| 200 | 44.85 | 76.09 | 1.8125 | 2.0057 | 0.5346 |
| 250 | 36.00 | 85.30 | 2.2883 | 2.2528 | 0.6005 |
| 300 | 25.21 | 95.40 | 2.7152 | 2.4250 | 0.6464 |
| 350 | 12.67 | 106.13 | 3.0987 | 2.5475 | 0.6790 |
| 400 | −1.44 | 117.30 | 3.4450 | 2.6364 | 0.7027 |
| 450 | −16.97 | 128.81 | 3.7595 | 2.7024 | 0.7203 |
| 500 | −33.80 | 140.57 | 4.0469 | 2.7524 | 0.7337 |
| 600 | −70.92 | 164.61 | 4.5554 | 2.8215 | 0.7521 |
| 700 | −112.11 | 189.12 | 4.9939 | 2.8655 | 0.7638 |
| 800 | −156.84 | 213.95 | 5.3785 | 2.8950 | 0.7717 |
| 900 | −204.69 | 238.99 | 5.7208 | 2.9158 | 0.7772 |
| 1000 | −255.33 | 264.19 | 6.0288 | 2.9309 | 0.7812 |

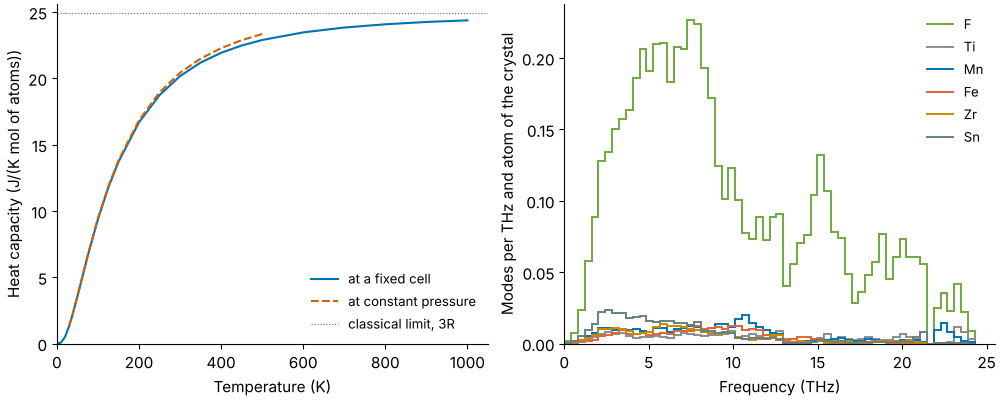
The lattice's heat capacity in ordering F1-6 (left), and the density of the phonons from which it comes, divided among the elements by their shares of each mode's kinetic energy (right). The curve at constant pressure ends before the strain from warming passes 1.7% in the mean or 3% in one direction.

#### Stiffness

The cell was strained by ±0.6% in each of the six Voigt directions, with shears as engineering strains, and its atoms were relaxed each time. x, y and z are the Cartesian axes in which the conventional cell's unit vectors are a = (1.000, 0.000, 0.000), b = (0.427, 0.904, 0.000), c = (0.144, 0.162, 0.976). Stresses are in GPa, and positive in tension.

| Strain | xx | yy | zz | yz | xz | xy | Energy (meV/atom) | Largest shift (Å) |
| --- | --- | --- | --- | --- | --- | --- | --- | --- |
| +xx | 1.177 | 0.166 | 0.120 | 0.042 | −0.006 | −0.010 | 0.276 | 0.072 |
| −xx | −1.132 | −0.165 | −0.145 | −0.043 | 0.005 | 0.010 | 0.268 | 0.077 |
| +yy | 0.165 | 1.210 | 0.065 | 0.018 | −0.011 | 0.011 | 0.292 | 0.016 |
| −yy | −0.163 | −1.292 | −0.072 | −0.021 | 0.012 | −0.012 | 0.305 | 0.018 |
| +zz | 0.135 | 0.067 | 0.221 | −0.019 | 0.012 | 0.005 | 0.057 | 0.045 |
| −zz | −0.135 | −0.070 | −0.281 | 0.024 | −0.012 | −0.003 | 0.067 | 0.044 |
| +yz | 0.043 | 0.019 | −0.024 | 0.144 | −0.002 | −0.004 | 0.037 | 0.016 |
| −yz | −0.044 | −0.020 | 0.020 | −0.143 | 0.003 | 0.004 | 0.037 | 0.016 |
| +xz | −0.004 | −0.011 | 0.009 | −0.003 | 0.143 | 0.015 | 0.036 | 0.012 |
| −xz | 0.007 | 0.011 | −0.016 | 0.002 | −0.142 | −0.014 | 0.036 | 0.013 |
| +xy | −0.010 | 0.012 | 0.003 | −0.004 | 0.014 | 0.173 | 0.044 | 0.009 |
| −xy | 0.010 | −0.012 | −0.005 | 0.004 | −0.014 | −0.173 | 0.044 | 0.009 |

Each column of the stiffness is the difference between two such stresses over 0.012. So C₁₁ = (1.177 − (−1.132))/0.012 = 192.5 GPa. Making the matrix symmetric and giving it the relaxed structure's symmetry changes no entry by more than 0.3 GPa.

| C (GPa) | xx | yy | zz | yz | xz | xy |
| --- | --- | --- | --- | --- | --- | --- |
| xx | 192.5 | 27.4 | 22.3 | 7.2 | −0.9 | −1.7 |
| yy | 27.4 | 208.5 | 11.4 | 3.3 | −1.9 | 2.0 |
| zz | 22.3 | 11.4 | 41.9 | −3.6 | 2.1 | 0.7 |
| yz | 7.2 | 3.3 | −3.6 | 23.9 | −0.4 | −0.7 |
| xz | −0.9 | −1.9 | 2.1 | −0.4 | 23.7 | 2.4 |
| xy | −1.7 | 2.0 | 0.7 | −0.7 | 2.4 | 28.8 |

Its least eigenvalue is 22.0 GPa, so it resists every strain. Its inverse is the compliance S, and one over the sum of S's upper left nine entries is the static bulk modulus under even pressure, 36.3 GPa.

#### Grüneisen parameters

The force constants were calculated again in each of the twelve strained cells. A mode with eigenvector e and angular frequency ω then has γᵢ = −⟨e|∂D/∂εᵢ|e⟩/(2ω²) = −∂ln ω/∂εᵢ, where D is the dynamical matrix, and its volume parameter is the mean of γ along x, y and z. The optical modes at Γ are these. Modes within 0.005 THz share their mean. No separate long-range electric term is added to the phonons, so the splitting of longitudinal from transverse optical modes is missing at Γ and rough near it.

| Mode | THz | Mostly | γ xx | γ yy | γ zz | γ volume |
| --- | --- | --- | --- | --- | --- | --- |
| 4 | 1.40 | F 89% | 16.63 | 4.16 | −5.03 | 5.26 |
| 5 | 1.54 | F 55% | −1.91 | −1.98 | 3.87 | −0.01 |
| 6 | 1.66 | F 44% | 1.36 | 1.89 | 1.78 | 1.68 |
| 7 | 1.85 | F 71% | −3.11 | −2.01 | 2.00 | −1.04 |
| 8 | 1.88 | F 75% | −4.34 | −3.32 | 2.87 | −1.60 |
| 9 | 1.99 | F 50% | −0.20 | −0.39 | 0.36 | −0.07 |
| 10 | 2.10 | F 81% | 2.35 | −0.80 | −0.12 | 0.48 |
| 11 | 2.17 | F 70% | −3.03 | −4.29 | 2.32 | −1.67 |
| 12 | 2.26 | F 80% | −2.76 | −4.56 | 3.86 | −1.15 |
| 13 | 2.31 | F 68% | −3.88 | −2.41 | 2.86 | −1.14 |
| 14 | 2.37 | F 83% | −1.62 | −3.63 | 1.18 | −1.36 |
| 15 | 2.55 | F 75% | −5.06 | −4.53 | 2.68 | −2.30 |
| 16 | 2.69 | F 76% | −1.38 | −0.98 | 1.86 | −0.17 |
| 17 | 2.74 | F 58% | −0.12 | −1.30 | 2.06 | 0.21 |
| 18 | 2.86 | F 67% | −1.15 | −1.65 | 1.41 | −0.46 |
| 19 | 2.98 | F 63% | −1.10 | −1.16 | 1.83 | −0.14 |
| 20 | 3.06 | F 83% | 1.00 | −0.51 | 2.22 | 0.90 |
| 21 | 3.24 | F 73% | 2.97 | −0.16 | 1.76 | 1.52 |
| 22 | 3.27 | F 73% | −0.17 | −0.32 | 1.59 | 0.37 |
| 23 | 3.38 | F 76% | 0.69 | 0.03 | 1.67 | 0.80 |
| 24 | 3.49 | F 81% | −0.65 | −0.15 | 2.34 | 0.51 |
| 25 | 3.59 | F 66% | −0.24 | 0.52 | 1.03 | 0.43 |
| 26 | 3.75 | F 72% | 0.46 | 0.71 | 0.99 | 0.72 |
| 27 | 3.77 | F 75% | −0.06 | −0.39 | 1.03 | 0.19 |
| 28 | 3.82 | F 77% | −1.05 | 0.03 | 1.43 | 0.14 |
| 29 | 3.97 | F 71% | −0.37 | 0.92 | 1.49 | 0.68 |
| 30 | 4.13 | F 89% | −0.38 | 0.04 | 0.76 | 0.14 |
| 31 | 4.15 | F 76% | −0.17 | 1.35 | 0.91 | 0.70 |
| 32 | 4.24 | F 88% | −0.25 | 0.38 | 0.73 | 0.29 |
| 33 | 4.33 | F 86% | 0.52 | 0.38 | 0.09 | 0.33 |
| 34 | 4.48 | F 83% | 0.53 | 1.42 | 0.77 | 0.91 |
| 35 | 4.57 | F 85% | −0.21 | 1.48 | 0.79 | 0.69 |
| 36 | 4.60 | F 84% | 0.40 | 1.25 | 0.50 | 0.72 |
| 37 | 4.68 | F 84% | 0.99 | 0.58 | 0.98 | 0.85 |
| 38 | 4.76 | F 77% | −0.28 | 0.77 | 0.77 | 0.42 |
| 39 | 4.77 | F 80% | 0.95 | 1.50 | 0.94 | 1.13 |
| 40 | 4.86 | F 86% | 0.13 | −0.21 | 0.87 | 0.26 |
| 41 | 4.88 | F 78% | 0.48 | 0.57 | 0.48 | 0.51 |
| 42 | 5.10 | F 82% | −0.21 | 0.22 | 0.65 | 0.22 |
| 43 | 5.14 | F 76% | −0.23 | 1.25 | 0.53 | 0.52 |
| 44 | 5.20 | F 89% | −0.42 | 0.16 | 0.48 | 0.07 |
| 45 | 5.26 | F 81% | −0.42 | −0.02 | 0.87 | 0.14 |
| 46 | 5.33 | F 67% | −0.21 | 1.01 | 1.19 | 0.66 |
| 47 | 5.38 | F 88% | 0.57 | 0.86 | 0.59 | 0.67 |
| 48 | 5.45 | F 89% | 0.76 | 0.83 | 1.04 | 0.88 |
| 49 | 5.52 | F 78% | −0.03 | 0.77 | 0.57 | 0.44 |
| 50 | 5.53 | F 87% | 0.51 | 0.78 | 0.29 | 0.52 |
| 51 | 5.69 | F 76% | 0.90 | 0.80 | 0.22 | 0.64 |
| 52 | 5.74 | F 83% | −1.02 | 0.53 | 1.62 | 0.37 |
| 53 | 5.77 | F 81% | 0.25 | 1.24 | 0.73 | 0.74 |
| 54 | 5.83 | F 78% | 1.19 | 0.45 | 0.77 | 0.80 |
| 55 | 5.88 | F 75% | 0.99 | 1.52 | 0.59 | 1.04 |
| 56 | 5.89 | F 86% | 1.06 | 0.42 | 0.51 | 0.66 |
| 57 | 5.95 | F 79% | 1.09 | 0.42 | 0.55 | 0.69 |
| 58 | 6.01 | F 85% | 1.09 | 0.36 | 0.24 | 0.56 |
| 59 | 6.13 | F 75% | 0.99 | 1.67 | 0.44 | 1.03 |
| 60 | 6.22 | F 92% | 1.32 | 0.63 | 0.82 | 0.93 |
| 61 | 6.24 | F 86% | 0.40 | 1.15 | 0.59 | 0.72 |
| 62 | 6.34 | F 80% | 1.12 | 1.16 | 0.36 | 0.88 |
| 63 | 6.37 | F 86% | 0.82 | 0.47 | 0.25 | 0.51 |
| 64 | 6.43 | F 73% | 0.86 | 0.04 | 0.29 | 0.40 |
| 65 | 6.48 | F 81% | 1.18 | 0.93 | 0.09 | 0.73 |
| 66 | 6.55 | F 85% | 1.25 | 1.00 | 0.53 | 0.93 |
| 67 | 6.64 | F 76% | 1.15 | 0.90 | 0.49 | 0.85 |
| 68 | 6.70 | F 73% | 0.67 | 1.20 | 0.29 | 0.72 |
| 69 | 6.77 | F 86% | 1.10 | 0.88 | 0.53 | 0.84 |
| 70 | 6.87 | F 86% | 0.86 | 1.02 | 0.23 | 0.70 |
| 71 | 6.94 | F 84% | 0.87 | 1.38 | 0.92 | 1.06 |
| 72 | 7.00 | F 84% | 0.67 | 0.52 | 0.75 | 0.64 |
| 73 | 7.08 | F 76% | 0.37 | 0.60 | 0.41 | 0.46 |
| 74 | 7.14 | F 78% | 0.51 | 1.54 | 0.57 | 0.87 |
| 75 | 7.26 | F 83% | 0.65 | 0.97 | 0.32 | 0.65 |
| 76 | 7.33 | F 81% | 0.75 | −0.02 | 0.37 | 0.37 |
| 77 | 7.39 | F 82% | 0.54 | 0.81 | 0.41 | 0.59 |
| 78 | 7.49 | F 79% | 1.05 | 0.75 | 0.06 | 0.62 |
| 79 | 7.55 | F 87% | 1.86 | 1.58 | 0.05 | 1.16 |
| 80 | 7.59 | F 85% | 0.07 | 1.00 | 0.32 | 0.47 |
| 81 | 7.70 | F 82% | 0.35 | 0.48 | 0.09 | 0.31 |
| 82 | 7.72 | F 75% | 1.03 | 0.95 | 0.31 | 0.76 |
| 83 | 7.76 | F 90% | 0.68 | 0.52 | 0.23 | 0.48 |
| 84 | 7.80 | F 79% | 0.62 | 1.44 | −0.01 | 0.68 |
| 85 | 7.97 | F 94% | 0.01 | 0.26 | 0.20 | 0.16 |
| 86 | 8.04 | F 86% | 0.48 | 1.31 | 0.24 | 0.68 |
| 87 | 8.07 | F 90% | 0.94 | 0.84 | 0.43 | 0.74 |
| 88 | 8.11 | F 79% | 0.64 | 1.04 | 0.53 | 0.74 |
| 89 | 8.16 | F 84% | 0.58 | 0.48 | 0.29 | 0.45 |
| 90 | 8.25 | F 79% | 0.26 | 1.14 | 0.25 | 0.55 |
| 91 | 8.37 | F 73% | 0.71 | 1.53 | 0.16 | 0.80 |
| 92 | 8.40 | F 69% | 0.32 | 1.70 | 0.14 | 0.72 |
| 93 | 8.52 | F 92% | 1.60 | 0.57 | 0.21 | 0.79 |
| 94 | 8.60 | F 76% | 1.01 | 0.73 | 0.25 | 0.66 |
| 95 | 8.66 | F 84% | 0.73 | 0.49 | 0.24 | 0.48 |
| 96 | 8.75 | F 87% | 1.36 | 0.37 | 0.32 | 0.68 |
| 97 | 8.84 | F 84% | 0.83 | 0.77 | 0.29 | 0.63 |
| 98 | 8.92 | F 69% | 1.23 | 0.71 | 0.28 | 0.74 |
| 99 | 8.99 | F 75% | 1.05 | 0.88 | 0.07 | 0.67 |
| 100 | 9.22 | F 68% | 0.58 | 1.58 | 0.18 | 0.78 |
| 101 | 9.30 | F 60% | 0.33 | 1.91 | 0.24 | 0.82 |
| 102 | 9.35 | F 69% | 0.41 | 0.64 | 0.32 | 0.46 |
| 103 | 9.50 | F 67% | 0.30 | 1.49 | 0.22 | 0.67 |
| 104 | 9.68 | F 78% | 0.65 | 0.53 | 0.26 | 0.48 |
| 105 | 9.72 | F 68% | 0.49 | 0.87 | 0.21 | 0.52 |
| 106 | 9.88 | F 79% | 1.09 | 0.90 | 0.16 | 0.72 |
| 107 | 10.06 | F 85% | 0.70 | 0.72 | 0.19 | 0.54 |
| 108 | 10.08 | F 74% | 0.89 | 0.59 | 0.15 | 0.54 |
| 109 | 10.34 | F 84% | 1.07 | 0.88 | 0.12 | 0.69 |
| 110 | 10.45 | F 63% | 1.36 | 0.84 | 0.21 | 0.80 |
| 111 | 10.55 | F 72% | 1.54 | 1.10 | 0.09 | 0.91 |
| 112 | 10.68 | F 75% | 1.02 | 0.31 | 0.18 | 0.50 |
| 113 | 10.83 | F 58% | 0.50 | 4.57 | −0.10 | 1.66 |
| 114 | 10.97 | F 72% | 1.06 | 2.31 | 0.11 | 1.16 |
| 115 | 11.18 | F 68% | 1.81 | 1.08 | 0.15 | 1.01 |
| 116 | 11.36 | F 88% | 2.10 | 1.76 | 0.18 | 1.35 |
| 117 | 11.56 | F 77% | 2.34 | 0.57 | 0.28 | 1.06 |
| 118 | 11.70 | F 43% | 1.68 | −0.02 | 0.30 | 0.65 |
| 119 | 12.04 | F 68% | 2.95 | 0.89 | 0.20 | 1.35 |
| 120 | 12.19 | F 59% | 2.63 | −0.30 | 0.40 | 0.91 |
| 121 | 12.28 | F 64% | 2.29 | 0.79 | 0.22 | 1.10 |
| 122 | 12.32 | F 71% | 1.81 | 1.66 | 0.15 | 1.21 |
| 123 | 12.42 | F 65% | 2.00 | 0.42 | 0.39 | 0.94 |
| 124 | 12.50 | F 81% | 1.66 | 2.50 | 0.15 | 1.44 |
| 125 | 12.54 | F 55% | 3.38 | 0.08 | 0.12 | 1.20 |
| 126 | 12.70 | F 88% | 1.93 | 0.89 | 0.18 | 1.00 |
| 127 | 12.77 | F 82% | 0.92 | 3.02 | 0.18 | 1.37 |
| 128 | 13.20 | F 85% | 1.51 | 1.86 | 0.22 | 1.20 |
| 129 | 13.48 | F 89% | 0.92 | 2.39 | 0.24 | 1.18 |
| 130 | 14.02 | F 91% | 2.06 | 0.63 | 0.24 | 0.98 |
| 131 | 14.19 | F 94% | 1.45 | 1.15 | 0.34 | 0.98 |
| 132 | 14.24 | F 90% | 1.37 | 1.88 | 0.15 | 1.13 |
| 133 | 14.50 | F 90% | 4.00 | 0.68 | 0.25 | 1.64 |
| 134 | 14.68 | F 89% | 3.05 | 0.28 | 0.44 | 1.26 |
| 135 | 14.81 | F 92% | 1.26 | 1.35 | 0.27 | 0.96 |
| 136 | 14.89 | F 84% | 1.25 | 0.71 | 0.38 | 0.78 |
| 137 | 15.16 | F 91% | 0.47 | 0.40 | 0.27 | 0.38 |
| 138 | 15.19 | F 92% | 1.27 | 0.33 | 0.16 | 0.58 |
| 139 | 15.36 | F 88% | 1.25 | 2.66 | 0.13 | 1.35 |
| 140 | 15.51 | F 91% | 0.62 | 0.57 | 0.41 | 0.53 |
| 141 | 15.52 | F 87% | 0.99 | 2.18 | 0.16 | 1.11 |
| 142 | 15.67 | F 71% | 1.26 | 0.36 | 0.50 | 0.71 |
| 143 | 15.82 | F 96% | 0.68 | 1.46 | 0.57 | 0.90 |
| 144 | 16.20 | F 89% | 0.68 | 0.45 | 0.77 | 0.63 |
| 145 | 16.25 | F 93% | 0.54 | 0.20 | 0.60 | 0.45 |
| 146 | 16.43 | F 80% | 2.29 | 0.16 | 0.89 | 1.11 |
| 147 | 16.86 | F 87% | 0.83 | 1.31 | 0.40 | 0.84 |
| 148 | 17.66 | F 91% | 0.95 | 1.29 | 0.26 | 0.83 |
| 149 | 17.69 | F 69% | 1.45 | 1.80 | 0.14 | 1.13 |
| 150 | 17.94 | F 82% | 0.66 | 1.68 | 0.26 | 0.87 |
| 151 | 18.04 | F 68% | 1.67 | 1.74 | −0.05 | 1.12 |
| 152 | 18.17 | F 84% | 0.63 | 1.50 | 0.21 | 0.78 |
| 153 | 18.40 | F 84% | 0.34 | 1.22 | 0.21 | 0.59 |
| 154 | 18.64 | F 97% | 0.54 | 0.69 | 0.40 | 0.55 |
| 155 | 18.86 | F 96% | 0.61 | 1.15 | 0.31 | 0.69 |
| 156 | 19.17 | F 84% | 0.33 | 0.81 | 0.00 | 0.38 |
| 157 | 19.67 | F 91% | 0.45 | 0.48 | 0.19 | 0.37 |
| 158 | 19.88 | F 93% | 0.53 | 1.21 | 0.29 | 0.68 |
| 159 | 20.12 | F 92% | 0.86 | 1.17 | 0.20 | 0.74 |
| 160 | 20.56 | F 86% | 0.68 | 0.90 | 0.06 | 0.54 |
| 161 | 20.57 | F 87% | 1.11 | 1.02 | 0.08 | 0.74 |
| 162 | 20.96 | F 84% | 0.27 | 0.09 | −0.10 | 0.09 |
| 163 | 21.19 | F 85% | 0.04 | 0.08 | 0.06 | 0.06 |
| 164 | 22.21 | F 72% | 0.37 | −0.03 | −0.18 | 0.06 |
| 165 | 22.46 | F 70% | 0.39 | 0.11 | 0.17 | 0.23 |
| 166 | 23.06 | F 73% | 0.47 | 0.21 | 0.10 | 0.26 |
| 167 | 23.27 | F 74% | 0.10 | 0.08 | −0.15 | 0.01 |
| 168 | 24.05 | F 67% | 0.17 | 0.08 | −0.08 | 0.06 |

Over the whole mesh, with the branches numbered by frequency at each wave vector:

| Branch | Range (THz) | Mean γ | Its standard deviation | Heat capacity at 300 K (k) | Mostly |
| --- | --- | --- | --- | --- | --- |
| 1 | 1.08i to 1.56 | −34.57 | 127.38 | 0.865 | F 70% |
| 2 | 0.40 to 1.70 | −1.92 | 5.05 | 0.996 | F 68% |
| 3 | 0.61 to 1.85 | −1.21 | 3.86 | 0.995 | F 70% |
| 4 | 1.24 to 2.00 | −0.82 | 1.75 | 0.994 | F 71% |
| 5 | 1.32 to 2.13 | −0.79 | 1.80 | 0.993 | F 73% |
| 6 | 1.51 to 2.21 | −0.41 | 1.16 | 0.992 | F 72% |
| 7 | 1.70 to 2.30 | −0.75 | 1.44 | 0.991 | F 72% |
| 8 | 1.85 to 2.39 | −0.52 | 1.20 | 0.990 | F 71% |
| 9 | 2.01 to 2.51 | −0.30 | 0.72 | 0.989 | F 70% |
| 10 | 2.11 to 2.61 | −0.03 | 0.68 | 0.988 | F 68% |
| 11 | 2.19 to 2.73 | 0.04 | 0.61 | 0.987 | F 69% |
| 12 | 2.24 to 2.78 | 0.19 | 0.42 | 0.986 | F 67% |
| 13 | 2.34 to 2.85 | 0.19 | 0.38 | 0.985 | F 70% |
| 14 | 2.38 to 2.97 | 0.32 | 0.30 | 0.984 | F 70% |
| 15 | 2.56 to 3.04 | 0.30 | 0.48 | 0.983 | F 71% |
| 16 | 2.62 to 3.10 | 0.41 | 0.36 | 0.982 | F 71% |
| 17 | 2.69 to 3.21 | 0.40 | 0.37 | 0.981 | F 73% |
| 18 | 2.84 to 3.28 | 0.45 | 0.31 | 0.980 | F 73% |
| 19 | 2.93 to 3.40 | 0.47 | 0.31 | 0.979 | F 73% |
| 20 | 3.03 to 3.49 | 0.45 | 0.34 | 0.977 | F 75% |
| 21 | 3.15 to 3.55 | 0.56 | 0.27 | 0.976 | F 74% |
| 22 | 3.21 to 3.61 | 0.46 | 0.28 | 0.975 | F 73% |
| 23 | 3.32 to 3.67 | 0.48 | 0.31 | 0.974 | F 74% |
| 24 | 3.46 to 3.77 | 0.53 | 0.23 | 0.973 | F 74% |
| 25 | 3.53 to 3.83 | 0.48 | 0.23 | 0.972 | F 75% |
| 26 | 3.60 to 3.93 | 0.52 | 0.20 | 0.970 | F 74% |
| 27 | 3.71 to 4.00 | 0.49 | 0.26 | 0.969 | F 77% |
| 28 | 3.79 to 4.08 | 0.47 | 0.24 | 0.968 | F 77% |
| 29 | 3.91 to 4.14 | 0.48 | 0.23 | 0.966 | F 78% |
| 30 | 4.00 to 4.22 | 0.48 | 0.25 | 0.965 | F 79% |
| 31 | 4.09 to 4.29 | 0.49 | 0.24 | 0.963 | F 81% |
| 32 | 4.20 to 4.36 | 0.53 | 0.23 | 0.962 | F 80% |
| 33 | 4.27 to 4.42 | 0.57 | 0.23 | 0.961 | F 81% |
| 34 | 4.34 to 4.50 | 0.62 | 0.21 | 0.960 | F 81% |
| 35 | 4.40 to 4.58 | 0.65 | 0.16 | 0.958 | F 80% |
| 36 | 4.49 to 4.63 | 0.69 | 0.18 | 0.957 | F 80% |
| 37 | 4.54 to 4.71 | 0.70 | 0.18 | 0.956 | F 81% |
| 38 | 4.61 to 4.77 | 0.72 | 0.20 | 0.954 | F 81% |
| 39 | 4.68 to 4.84 | 0.72 | 0.17 | 0.953 | F 82% |
| 40 | 4.74 to 4.91 | 0.70 | 0.19 | 0.952 | F 83% |
| 41 | 4.84 to 5.00 | 0.70 | 0.19 | 0.950 | F 82% |
| 42 | 4.94 to 5.07 | 0.63 | 0.20 | 0.949 | F 82% |
| 43 | 4.99 to 5.17 | 0.70 | 0.18 | 0.947 | F 82% |
| 44 | 5.09 to 5.23 | 0.65 | 0.16 | 0.945 | F 82% |
| 45 | 5.16 to 5.30 | 0.62 | 0.18 | 0.944 | F 81% |
| 46 | 5.22 to 5.36 | 0.60 | 0.18 | 0.942 | F 81% |
| 47 | 5.28 to 5.42 | 0.64 | 0.17 | 0.941 | F 81% |
| 48 | 5.35 to 5.48 | 0.65 | 0.15 | 0.940 | F 82% |
| 49 | 5.44 to 5.56 | 0.66 | 0.18 | 0.938 | F 81% |
| 50 | 5.50 to 5.63 | 0.72 | 0.16 | 0.937 | F 81% |
| 51 | 5.57 to 5.72 | 0.68 | 0.15 | 0.935 | F 80% |
| 52 | 5.63 to 5.78 | 0.71 | 0.18 | 0.934 | F 81% |
| 53 | 5.69 to 5.86 | 0.69 | 0.16 | 0.932 | F 79% |
| 54 | 5.75 to 5.94 | 0.74 | 0.15 | 0.931 | F 79% |
| 55 | 5.83 to 6.00 | 0.73 | 0.15 | 0.929 | F 81% |
| 56 | 5.89 to 6.11 | 0.75 | 0.18 | 0.927 | F 81% |
| 57 | 5.94 to 6.17 | 0.77 | 0.16 | 0.926 | F 79% |
| 58 | 6.02 to 6.26 | 0.77 | 0.16 | 0.924 | F 80% |
| 59 | 6.07 to 6.31 | 0.76 | 0.16 | 0.922 | F 80% |
| 60 | 6.15 to 6.39 | 0.67 | 0.16 | 0.920 | F 79% |
| 61 | 6.23 to 6.50 | 0.70 | 0.14 | 0.918 | F 80% |
| 62 | 6.31 to 6.54 | 0.68 | 0.19 | 0.916 | F 80% |
| 63 | 6.38 to 6.62 | 0.62 | 0.16 | 0.915 | F 79% |
| 64 | 6.45 to 6.69 | 0.60 | 0.15 | 0.913 | F 79% |
| 65 | 6.52 to 6.76 | 0.65 | 0.14 | 0.911 | F 80% |
| 66 | 6.54 to 6.83 | 0.64 | 0.13 | 0.910 | F 81% |
| 67 | 6.62 to 6.91 | 0.66 | 0.12 | 0.907 | F 80% |
| 68 | 6.70 to 6.97 | 0.61 | 0.13 | 0.906 | F 80% |
| 69 | 6.77 to 7.03 | 0.60 | 0.12 | 0.904 | F 79% |
| 70 | 6.84 to 7.11 | 0.65 | 0.11 | 0.902 | F 80% |
| 71 | 6.88 to 7.16 | 0.67 | 0.11 | 0.901 | F 80% |
| 72 | 6.96 to 7.22 | 0.65 | 0.14 | 0.899 | F 80% |
| 73 | 7.02 to 7.30 | 0.68 | 0.12 | 0.897 | F 80% |
| 74 | 7.11 to 7.35 | 0.62 | 0.11 | 0.895 | F 80% |
| 75 | 7.19 to 7.41 | 0.62 | 0.11 | 0.893 | F 81% |
| 76 | 7.27 to 7.48 | 0.61 | 0.13 | 0.891 | F 81% |
| 77 | 7.33 to 7.56 | 0.62 | 0.12 | 0.889 | F 81% |
| 78 | 7.37 to 7.63 | 0.62 | 0.10 | 0.888 | F 81% |
| 79 | 7.42 to 7.70 | 0.66 | 0.16 | 0.886 | F 82% |
| 80 | 7.49 to 7.77 | 0.63 | 0.13 | 0.884 | F 82% |
| 81 | 7.58 to 7.81 | 0.60 | 0.10 | 0.883 | F 80% |
| 82 | 7.63 to 7.91 | 0.63 | 0.11 | 0.881 | F 80% |
| 83 | 7.71 to 7.95 | 0.63 | 0.09 | 0.879 | F 79% |
| 84 | 7.80 to 8.01 | 0.62 | 0.14 | 0.877 | F 81% |
| 85 | 7.86 to 8.06 | 0.61 | 0.14 | 0.875 | F 81% |
| 86 | 7.96 to 8.11 | 0.52 | 0.12 | 0.873 | F 83% |
| 87 | 8.01 to 8.20 | 0.59 | 0.12 | 0.871 | F 82% |
| 88 | 8.09 to 8.25 | 0.54 | 0.12 | 0.869 | F 84% |
| 89 | 8.17 to 8.30 | 0.57 | 0.15 | 0.867 | F 83% |
| 90 | 8.23 to 8.39 | 0.56 | 0.13 | 0.865 | F 84% |
| 91 | 8.28 to 8.46 | 0.61 | 0.12 | 0.863 | F 82% |
| 92 | 8.40 to 8.58 | 0.66 | 0.08 | 0.860 | F 78% |
| 93 | 8.49 to 8.69 | 0.66 | 0.08 | 0.858 | F 80% |
| 94 | 8.58 to 8.77 | 0.65 | 0.11 | 0.855 | F 81% |
| 95 | 8.63 to 8.85 | 0.69 | 0.12 | 0.853 | F 79% |
| 96 | 8.70 to 8.94 | 0.68 | 0.10 | 0.850 | F 79% |
| 97 | 8.81 to 8.98 | 0.67 | 0.10 | 0.847 | F 77% |
| 98 | 8.88 to 9.05 | 0.68 | 0.08 | 0.845 | F 77% |
| 99 | 8.93 to 9.14 | 0.62 | 0.08 | 0.842 | F 76% |
| 100 | 9.05 to 9.28 | 0.62 | 0.10 | 0.838 | F 71% |
| 101 | 9.21 to 9.43 | 0.65 | 0.14 | 0.834 | F 69% |
| 102 | 9.26 to 9.54 | 0.75 | 0.12 | 0.830 | F 68% |
| 103 | 9.38 to 9.66 | 0.72 | 0.11 | 0.827 | F 69% |
| 104 | 9.51 to 9.82 | 0.73 | 0.11 | 0.823 | F 69% |
| 105 | 9.62 to 9.90 | 0.72 | 0.13 | 0.819 | F 71% |
| 106 | 9.72 to 10.01 | 0.75 | 0.12 | 0.816 | F 72% |
| 107 | 9.81 to 10.12 | 0.73 | 0.13 | 0.812 | F 73% |
| 108 | 9.95 to 10.23 | 0.67 | 0.09 | 0.809 | F 74% |
| 109 | 10.03 to 10.37 | 0.69 | 0.07 | 0.804 | F 76% |
| 110 | 10.17 to 10.53 | 0.88 | 0.19 | 0.798 | F 66% |
| 111 | 10.33 to 10.63 | 0.89 | 0.18 | 0.795 | F 65% |
| 112 | 10.36 to 10.78 | 0.81 | 0.12 | 0.792 | F 68% |
| 113 | 10.47 to 11.04 | 0.99 | 0.18 | 0.788 | F 64% |
| 114 | 10.55 to 11.09 | 0.97 | 0.12 | 0.782 | F 64% |
| 115 | 10.75 to 11.39 | 0.93 | 0.13 | 0.776 | F 67% |
| 116 | 10.82 to 11.50 | 1.02 | 0.15 | 0.771 | F 67% |
| 117 | 11.02 to 11.60 | 1.00 | 0.17 | 0.766 | F 66% |
| 118 | 11.30 to 11.81 | 0.97 | 0.12 | 0.760 | F 67% |
| 119 | 11.41 to 12.03 | 0.96 | 0.13 | 0.755 | F 70% |
| 120 | 11.65 to 12.08 | 1.20 | 0.14 | 0.749 | F 73% |
| 121 | 11.78 to 12.26 | 0.97 | 0.05 | 0.742 | F 76% |
| 122 | 12.01 to 12.37 | 0.95 | 0.07 | 0.737 | F 77% |
| 123 | 12.27 to 12.49 | 0.97 | 0.10 | 0.729 | F 78% |
| 124 | 12.38 to 12.54 | 1.01 | 0.15 | 0.725 | F 78% |
| 125 | 12.52 to 12.70 | 0.99 | 0.18 | 0.720 | F 77% |
| 126 | 12.64 to 12.84 | 1.14 | 0.15 | 0.715 | F 81% |
| 127 | 12.75 to 13.07 | 1.45 | 0.25 | 0.709 | F 68% |
| 128 | 13.17 to 13.39 | 1.21 | 0.10 | 0.695 | F 86% |
| 129 | 13.35 to 13.84 | 1.28 | 0.11 | 0.685 | F 88% |
| 130 | 13.62 to 14.02 | 1.33 | 0.17 | 0.676 | F 90% |
| 131 | 13.85 to 14.20 | 1.27 | 0.14 | 0.669 | F 88% |
| 132 | 14.13 to 14.36 | 1.03 | 0.16 | 0.660 | F 89% |
| 133 | 14.47 to 14.60 | 1.07 | 0.15 | 0.650 | F 90% |
| 134 | 14.56 to 14.79 | 1.00 | 0.12 | 0.645 | F 90% |
| 135 | 14.72 to 14.92 | 0.92 | 0.10 | 0.639 | F 90% |
| 136 | 14.87 to 15.04 | 0.53 | 0.19 | 0.634 | F 92% |
| 137 | 14.99 to 15.20 | 0.67 | 0.15 | 0.629 | F 90% |
| 138 | 15.17 to 15.30 | 0.80 | 0.13 | 0.623 | F 91% |
| 139 | 15.23 to 15.44 | 0.81 | 0.14 | 0.620 | F 89% |
| 140 | 15.28 to 15.54 | 0.82 | 0.14 | 0.616 | F 88% |
| 141 | 15.47 to 15.67 | 0.81 | 0.17 | 0.611 | F 90% |
| 142 | 15.61 to 15.91 | 0.94 | 0.17 | 0.604 | F 87% |
| 143 | 15.78 to 16.12 | 0.80 | 0.15 | 0.598 | F 90% |
| 144 | 15.92 to 16.36 | 0.76 | 0.20 | 0.591 | F 90% |
| 145 | 16.06 to 16.55 | 0.93 | 0.18 | 0.582 | F 86% |
| 146 | 16.26 to 16.81 | 1.07 | 0.15 | 0.575 | F 84% |
| 147 | 16.59 to 17.24 | 0.92 | 0.14 | 0.564 | F 85% |
| 148 | 16.86 to 17.73 | 1.07 | 0.09 | 0.549 | F 83% |
| 149 | 17.61 to 17.98 | 0.95 | 0.07 | 0.531 | F 84% |
| 150 | 17.77 to 18.41 | 0.72 | 0.17 | 0.519 | F 81% |
| 151 | 18.01 to 18.58 | 0.66 | 0.11 | 0.511 | F 86% |
| 152 | 18.24 to 18.93 | 0.75 | 0.07 | 0.501 | F 89% |
| 153 | 18.54 to 19.07 | 0.65 | 0.04 | 0.492 | F 90% |
| 154 | 18.67 to 19.28 | 0.58 | 0.08 | 0.485 | F 88% |
| 155 | 18.89 to 19.83 | 0.65 | 0.13 | 0.473 | F 84% |
| 156 | 19.19 to 19.97 | 0.55 | 0.09 | 0.465 | F 85% |
| 157 | 19.58 to 20.29 | 0.60 | 0.15 | 0.458 | F 85% |
| 158 | 19.81 to 20.35 | 0.69 | 0.09 | 0.450 | F 84% |
| 159 | 20.02 to 20.55 | 0.70 | 0.10 | 0.443 | F 86% |
| 160 | 20.47 to 20.73 | 0.58 | 0.12 | 0.434 | F 86% |
| 161 | 20.60 to 20.98 | 0.67 | 0.09 | 0.428 | F 84% |
| 162 | 20.96 to 21.15 | 0.24 | 0.14 | 0.419 | F 84% |
| 163 | 21.19 to 21.32 | 0.12 | 0.04 | 0.413 | F 84% |
| 164 | 22.22 to 22.29 | 0.06 | 0.01 | 0.382 | F 72% |
| 165 | 22.49 to 22.71 | 0.25 | 0.02 | 0.372 | F 70% |
| 166 | 23.00 to 23.14 | 0.30 | 0.02 | 0.358 | F 71% |
| 167 | 23.27 to 23.51 | 0.05 | 0.02 | 0.349 | F 73% |
| 168 | 23.64 to 24.30 | 0.02 | 0.03 | 0.336 | F 69% |

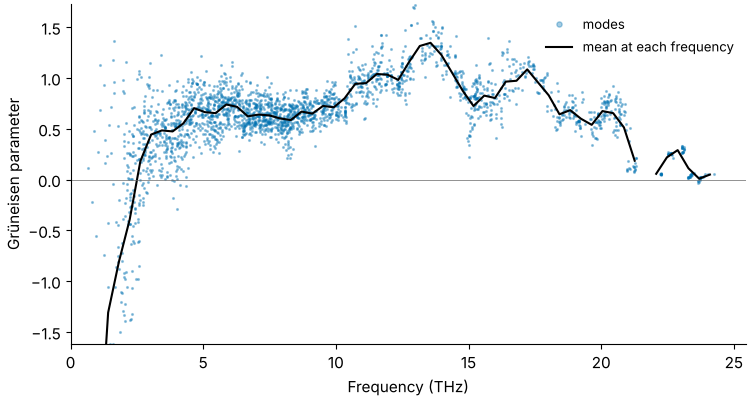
The volume Grüneisen parameters of 2,500 modes of ordering F1-6 picked at random from the mesh, of which 29 lie outside the plot. A positive one softens as the crystal swells. Modes with a negative one hold 6.1% of the heat capacity at 300 K.

#### Expansion to first order

Warming at a fixed cell builds up a thermal pressure, positive in compression, whose slope with temperature is Σ c·γᵢ/V over the modes, where c is a mode's heat capacity. Letting the cell yield turns that into α = S·Σ c·γ/V. At 300 K, Cv = 2.4250 k per atom and V = 12.629 Å³ per atom, so Cv/V = 2.6511 MPa/K.

| Direction | γ, weighted by heat capacity | Thermal pressure's slope (MPa/K) | α (10⁻⁶/K) |
| --- | --- | --- | --- |
| xx | 0.069 | 0.183 | −5.64 |
| yy | 0.125 | 0.332 | −0.84 |
| zz | 0.780 | 2.069 | 53.96 |
| yz | 0.010 | 0.027 | 11.04 |
| xz | −0.015 | −0.040 | −6.40 |
| xy | 0.000 | −0.001 | −0.89 |

The first three add up to a volume coefficient of 47.5×10⁻⁶/K, and the shears are engineering strains. The tensor's principal values are −5.8, −1.4, 54.7×10⁻⁶/K. Zero-point motion alone swells the static cell by 0.91% in volume. The heat capacity at constant pressure adds T·V·α·C·α, which is 0.0304 k per atom at 300 K.

| T (K) | γ = αBV/Cv | α along a (10⁻⁶/K) | along b | along c | α volume | Volume over the static one (%) | Cp (J/(K mol of atoms)) |
| --- | --- | --- | --- | --- | --- | --- | --- |
| 30 | 1.449 | −9.16 | −7.04 | 21.96 | 7.00 | 0.915 | 1.344 |
| 40 | 1.272 | −10.15 | −7.67 | 27.17 | 10.96 | 0.924 | 2.398 |
| 50 | 1.147 | −10.76 | −7.96 | 31.52 | 14.75 | 0.937 | 3.577 |
| 75 | 0.954 | −11.14 | −7.74 | 39.16 | 22.77 | 0.984 | 6.642 |
| 100 | 0.849 | −10.66 | −6.95 | 43.62 | 28.78 | 1.049 | 9.442 |
| 125 | 0.786 | −9.85 | −6.04 | 46.33 | 33.35 | 1.127 | 11.822 |
| 150 | 0.745 | −9.00 | −5.18 | 48.10 | 36.91 | 1.215 | 13.808 |
| 200 | 0.696 | −7.51 | −3.76 | 50.21 | 41.98 | 1.413 | 16.833 |
| 250 | 0.668 | −6.41 | −2.76 | 51.39 | 45.28 | 1.632 | 18.935 |
| 300 | 0.651 | −5.64 | −2.06 | 52.12 | 47.48 | 1.864 | 20.416 |
| 350 | 0.640 | −5.08 | −1.56 | 52.59 | 49.00 | 2.105 | 21.483 |
| 400 | 0.632 | −4.68 | −1.20 | 52.91 | 50.08 | 2.353 | 22.272 |
| 450 | 0.626 | −4.39 | −0.93 | 53.14 | 50.87 | 2.606 | 22.869 |
| 500 | 0.622 | −4.16 | −0.73 | 53.31 | 51.46 | 2.862 | 23.335 |

Under 30 K the mesh is too coarse for the few modes that count. By 600 K the strain from warming has passed 1.7% in the mean or 3% in one direction, and a theory of first order gives no value.

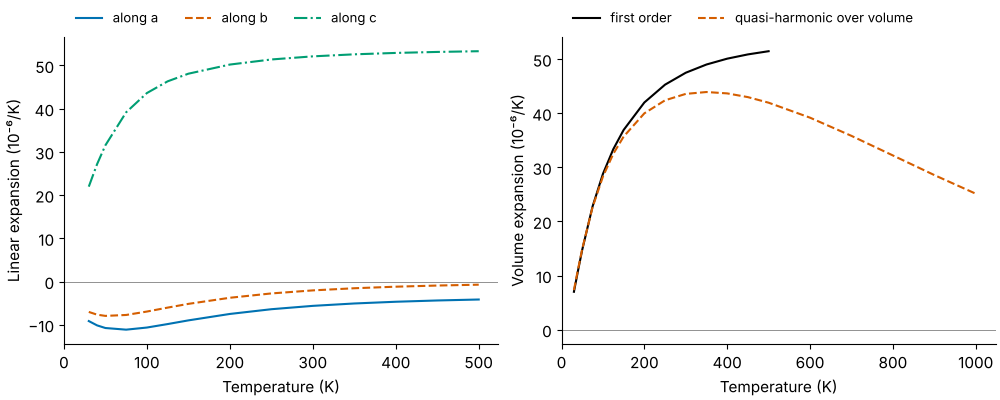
The coefficients of thermal expansion of ordering F1-6, along the conventional cell's axes to first order (left) and of its volume (right). The first-order curves end before the strain from warming passes 1.7% in the mean or 3% in one direction. The quasi-harmonic curve ends where its least free energy leaves the volumes in the fit, or at 1,000 K.

#### The quasi-harmonic approximation over volume

At each of these volumes the cell's shape and the atoms were relaxed in the static potential, and the phonons were calculated again. Energies are in meV per atom, the static one being measured from the static minimum.

| Change (%) | Volume (Å³/atom) | Static energy | Static pressure (GPa) | Lowest mode (THz) | Mean (THz) | Phonons' free energy at 0 K | 300 K | 600 K | 900 K | In the fit |
| --- | --- | --- | --- | --- | --- | --- | --- | --- | --- | --- |
| −3.5 | 12.187 | 2.24 | 1.785 | 1.19i | 9.555 | 59.28 | 27.42 | −66.95 | −198.84 | yes |
| −2.0 | 12.377 | 0.67 | 0.902 | 1.13i | 9.466 | 58.73 | 26.42 | −68.72 | −201.43 | yes |
| −1.0 | 12.503 | 0.16 | 0.408 | 1.11i | 9.413 | 58.40 | 25.77 | −69.91 | −203.21 | yes |
| 0.0 | 12.629 | 0.00 | 0.000 | 1.09i | 9.367 | 58.11 | 25.21 | −70.92 | −204.69 | yes |
| 1.0 | 12.756 | 0.13 | −0.315 | 1.08i | 9.330 | 57.88 | 24.71 | −71.83 | −206.02 | yes |
| 2.0 | 12.882 | 0.47 | −0.536 | 1.07i | 9.302 | 57.71 | 24.29 | −72.62 | −207.18 | yes |
| 3.5 | 13.071 | 1.23 | −0.715 | 1.04i | 9.276 | 57.55 | 23.83 | −73.49 | −208.48 | yes |
| 5.0 | 13.261 | 2.12 | −0.783 | 0.97i | 9.265 | 57.48 | 23.58 | −73.96 | −209.17 | yes |
| 7.0 | 13.513 | 3.39 | −0.822 | 0.82i | 9.258 | 57.43 | 23.32 | −74.52 | −210.04 | no |
| 9.5 | 13.829 | 4.99 | −0.786 | 0.68i | 9.259 | 57.44 | 23.32 | −74.51 | −210.01 | no |

Modes that are imaginary or under 0.1 THz are left out of the sums, and take their entropy with them. So the fit uses the longest run of volumes round the static one in which a real lowest mode keeps a third of its frequency, the share that is left out changes by under 0.05%, the cell relaxed, and the results lie on smooth curves.

The static energy is fitted by a third-order Birch–Murnaghan curve, which gives the calculated pressures within 0.06 GPa, and the phonons' free energy by a parabola, which misses it at 300 K by at most 0.048 meV per atom. Their sum F is least at the equilibrium volume. There B = V·∂²F/∂V², α = (∂s/∂V)/B with s the entropy, and Cp = Cv + T·V·B·α².

| T (K) | Volume (Å³/atom) | B (GPa) | α volume (10⁻⁶/K) | The same to first order | Cp (J/(K mol of atoms)) |
| --- | --- | --- | --- | --- | --- |
| 0 | 12.7365 | 34.0 | 0.0 | 0.0 | 0.000 |
| 50 | 12.7402 | 33.8 | 14.9 | 14.8 | 3.601 |
| 75 | 12.7464 | 33.5 | 22.6 | 22.8 | 6.658 |
| 100 | 12.7544 | 33.1 | 28.3 | 28.8 | 9.447 |
| 125 | 12.7641 | 32.7 | 32.5 | 33.4 | 11.818 |
| 150 | 12.7751 | 32.3 | 35.7 | 36.9 | 13.796 |
| 200 | 12.7995 | 31.5 | 40.0 | 42.0 | 16.804 |
| 250 | 12.8258 | 30.8 | 42.4 | 45.3 | 18.883 |
| 300 | 12.8535 | 30.1 | 43.6 | 47.5 | 20.337 |
| 350 | 12.8817 | 29.5 | 43.9 | 49.0 | 21.372 |
| 400 | 12.9098 | 29.0 | 43.7 | 50.1 | 22.125 |
| 450 | 12.9380 | 28.6 | 43.0 | 50.9 | 22.683 |
| 500 | 12.9654 | 28.3 | 41.9 | 51.5 | 23.105 |
| 600 | 13.0183 | 27.9 | 39.2 | none | 23.681 |
| 700 | 13.0671 | 27.9 | 35.8 | none | 24.038 |
| 800 | 13.1117 | 28.3 | 32.2 | none | 24.268 |
| 900 | 13.1516 | 29.0 | 28.6 | none | 24.421 |
| 1000 | 13.1871 | 30.0 | 25.1 | none | 24.526 |

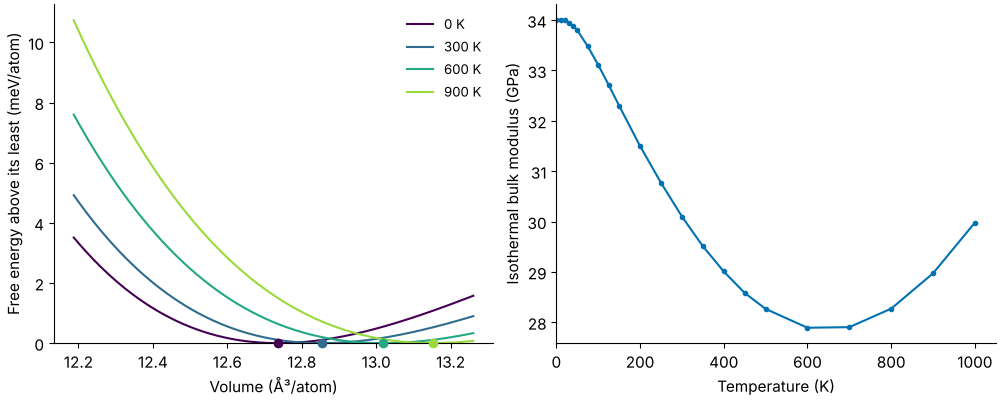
The fitted quasi-harmonic free energy of ordering F1-6 against volume, each curve measured from its own lowest value, with a dot on each minimum that lies inside the range (left). The bulk modulus is the curvature at the minimum (right).

#### Error bars

The first-order calculation was repeated with a supercell of 1344 atoms, a mesh of 6×6×4 and strains of ±1.0%. Its lowest mode is 1.03i THz. At 300 K the two runs give the following.

| Run | α along a (10⁻⁶/K) | along b | along c | α volume | γ = αBV/Cv | Static B (GPa) | Cp (J/(K mol of atoms)) | Entropy (J/(K mol of atoms)) |
| --- | --- | --- | --- | --- | --- | --- | --- | --- |
| Main | −5.64 | −2.06 | 52.12 | 47.48 | 0.65 | 36.35 | 20.42 | 22.58 |
| Repeated | −1.25 | 1.20 | 44.80 | 47.41 | 0.65 | 36.58 | 20.37 | 22.58 |

The fit over volume was repeated without an outer volume.

| Fit | B (GPa) | α volume (10⁻⁶/K) |
| --- | --- | --- |
| All volumes | 30.10 | 43.57 |
| Without the smallest | 31.33 | 42.23 |
| Without the largest | 29.18 | 47.19 |

The potential was tested against r²SCAN+rVV10 (with parallel spins, and U = 4.00 eV on Fe and 4.00 eV on Mn, from the calculation of U) in a cell of 56 atoms of ordering F1-6, at rest and with every atom moved at random by about 0.06 Å along each axis, one way and then the opposite way. The part of the forces that changes sign is harmonic, and the part that keeps its sign is anharmonic.

| Part | DFT's rms force (eV/Å) | The potential's over DFT's, by least squares | Rms miss |
| --- | --- | --- | --- |
| Harmonic | 1.1703 | 0.98 | 8% |
| Anharmonic | 0.3627 | 0.98 | 7% |

Scaling each set of constants to match DFT gives a further row. The expansion goes as the cubic constants over the square of the harmonic ones, γ as their plain ratio, B as the harmonic ones, and the entropy as −1.5R times their logarithm.

| Value | Source | Arithmetic | Change |
| --- | --- | --- | --- |
| Volume expansion, first order (10⁻⁶/K) | supercell, mesh and strain | 47.41 − 47.48 | −0.07 |
| Volume expansion, first order (10⁻⁶/K) | the two theories | 43.57 − 47.48 | −3.91 |
| Volume expansion, first order (10⁻⁶/K) | the potential against DFT | 47.48 × (0.98²/0.98 − 1) | −0.95 |
| Volume expansion, quasi-harmonic over volume (10⁻⁶/K) | the two theories | 47.48 − 43.57 | 3.91 |
| Volume expansion, quasi-harmonic over volume (10⁻⁶/K) | the fit's range | 47.19 − 43.57 | 3.62 |
| Volume expansion, quasi-harmonic over volume (10⁻⁶/K) | the potential against DFT | 43.57 × (0.98²/0.98 − 1) | −0.87 |
| Grüneisen parameter, αBV/Cv | supercell, mesh and strain | 0.65 − 0.65 | 0.00 |
| Grüneisen parameter, αBV/Cv | the two theories | −3.91 × 0.0137, which is BV/Cv in 10⁶ K | −0.05 |
| Grüneisen parameter, αBV/Cv | the potential against DFT | 0.65 × (0.98/0.98 − 1) | 0.00 |
| Cp (J/(K mol of atoms)) | supercell, mesh and strain | 20.37 − 20.42 | −0.05 |
| Cp (J/(K mol of atoms)) | the expansion's bar | 2 × 4.02/61.88 × 0.25, which is Cp − Cv; 61.88 is the sum of the principal expansions without their signs | 0.03 |
| Vibrational entropy (J/(K mol of atoms)) | supercell, mesh and strain | 22.58 − 22.58 | 0.00 |
| Vibrational entropy (J/(K mol of atoms)) | the potential against DFT | 1.5R × ln 0.98 | −0.25 |
| Static bulk modulus (GPa) | supercell, mesh and strain | 36.58 − 36.35 | 0.23 |
| Static bulk modulus (GPa) | the potential against DFT | 36.35 × (1/0.98 − 1) | 0.74 |
| Bulk modulus, quasi-harmonic over volume (GPa) | the fit's range | 31.33 − 30.10 | 1.23 |
| Bulk modulus, quasi-harmonic over volume (GPa) | the potential against DFT | 30.10 × (1/0.98 − 1) | 0.61 |

A value's bar is the root of the sum of the squares of its changes, and at least one in the last place that is printed.

### Ordering F1-1

The ordering (P1, 56 atoms) was taken from DFT and relaxed again in the learned potential, since phonons need a structure at rest in the forces that are used. Its volume went from 12.572 to 12.674 Å³ per atom, a change of 0.8%, and the furthest that an atom moved within the cell was 0.123 Å. The conventional cell is then a = 7.614, b = 8.616 and c = 12.268 Å, with α = 78.0°, β = 81.8° and γ = 64.6°.

The force constants come from moving each of the 56 atoms of the primitive cell by ±0.02 Å along three axes, in a supercell of 3416 atoms whose shortest repeat is 36.5 Å. On a mesh of 8×8×4 wave vectors, which avoids Γ, the frequencies reach 24.48 THz and average 9.35 THz. As interpolated, the lowest is imaginary, at 1.05i THz, and the 0.08% of the modes that are imaginary or under 0.1 THz are left out of every sum.

The softest interpolated modes were calculated again in supercells that hold their wave vectors, which are given in the conventional cell's reciprocal axes.

| q | Atoms in the supercell | Lowest mode as interpolated (THz) | Calculated directly (THz) |
| --- | --- | --- | --- |
| (0, 1/2, 1/2) | 112 | 1.12i | 1.12i |
| (0, 1/2, 0) | 112 | 1.12i | 1.12i |

The mesh's modes are spread as follows, per atom of the crystal. Each mode is divided among the elements by their shares of its kinetic energy.

| Frequency (THz) | All | F | Ti | Mn | Fe | Zr | Sn |
| --- | --- | --- | --- | --- | --- | --- | --- |
| 0.00 to 0.82 | 0.0063 | 0.0039 | 0.0002 | 0.0004 | 0.0003 | 0.0004 | 0.0010 |
| 0.82 to 1.63 | 0.0490 | 0.0328 | 0.0017 | 0.0033 | 0.0014 | 0.0025 | 0.0072 |
| 1.63 to 2.45 | 0.1307 | 0.0907 | 0.0048 | 0.0076 | 0.0032 | 0.0064 | 0.0180 |
| 2.45 to 3.26 | 0.1680 | 0.1202 | 0.0061 | 0.0085 | 0.0057 | 0.0088 | 0.0185 |
| 3.26 to 4.08 | 0.1761 | 0.1312 | 0.0047 | 0.0084 | 0.0067 | 0.0075 | 0.0175 |
| 4.08 to 4.90 | 0.1946 | 0.1571 | 0.0036 | 0.0078 | 0.0055 | 0.0055 | 0.0152 |
| 4.90 to 5.71 | 0.2063 | 0.1673 | 0.0042 | 0.0079 | 0.0053 | 0.0063 | 0.0153 |
| 5.71 to 6.53 | 0.1957 | 0.1580 | 0.0034 | 0.0071 | 0.0060 | 0.0086 | 0.0126 |
| 6.53 to 7.34 | 0.2162 | 0.1756 | 0.0058 | 0.0081 | 0.0065 | 0.0089 | 0.0115 |
| 7.34 to 8.16 | 0.2250 | 0.1839 | 0.0052 | 0.0095 | 0.0086 | 0.0087 | 0.0091 |
| 8.16 to 8.98 | 0.1798 | 0.1454 | 0.0047 | 0.0089 | 0.0086 | 0.0065 | 0.0058 |
| 8.98 to 9.79 | 0.1189 | 0.0834 | 0.0056 | 0.0107 | 0.0089 | 0.0058 | 0.0045 |
| 9.79 to 10.61 | 0.1349 | 0.0955 | 0.0052 | 0.0148 | 0.0096 | 0.0071 | 0.0027 |
| 10.61 to 11.43 | 0.0815 | 0.0517 | 0.0051 | 0.0099 | 0.0090 | 0.0041 | 0.0016 |
| 11.43 to 12.24 | 0.0851 | 0.0607 | 0.0043 | 0.0090 | 0.0052 | 0.0035 | 0.0024 |
| 12.24 to 13.06 | 0.0845 | 0.0657 | 0.0059 | 0.0061 | 0.0024 | 0.0032 | 0.0013 |
| 13.06 to 13.87 | 0.0670 | 0.0578 | 0.0008 | 0.0007 | 0.0026 | 0.0041 | 0.0010 |
| 13.87 to 14.69 | 0.0765 | 0.0675 | 0.0010 | 0.0014 | 0.0046 | 0.0013 | 0.0006 |
| 14.69 to 15.51 | 0.1027 | 0.0910 | 0.0033 | 0.0023 | 0.0028 | 0.0023 | 0.0010 |
| 15.51 to 16.32 | 0.0783 | 0.0697 | 0.0039 | 0.0024 | 0.0007 | 0.0005 | 0.0011 |
| 16.32 to 17.14 | 0.0442 | 0.0374 | 0.0027 | 0.0014 | 0.0006 | 0.0016 | 0.0006 |
| 17.14 to 17.95 | 0.0304 | 0.0252 | 0.0027 | 0.0011 | 0.0003 | 0.0003 | 0.0008 |
| 17.95 to 18.77 | 0.0529 | 0.0459 | 0.0026 | 0.0015 | 0.0009 | 0.0008 | 0.0012 |
| 18.77 to 19.59 | 0.0598 | 0.0520 | 0.0023 | 0.0020 | 0.0010 | 0.0011 | 0.0014 |
| 19.59 to 20.40 | 0.0702 | 0.0599 | 0.0047 | 0.0023 | 0.0005 | 0.0007 | 0.0020 |
| 20.40 to 21.22 | 0.0681 | 0.0571 | 0.0025 | 0.0020 | 0.0002 | 0.0003 | 0.0059 |
| 21.22 to 22.03 | 0.0057 | 0.0047 | 0.0002 | 0.0000 | 0.0000 | 0.0000 | 0.0008 |
| 22.03 to 22.85 | 0.0357 | 0.0253 | 0.0002 | 0.0100 | 0.0001 | 0.0001 | 0.0001 |
| 22.85 to 23.67 | 0.0352 | 0.0253 | 0.0049 | 0.0048 | 0.0001 | 0.0001 | 0.0001 |
| 23.67 to 24.48 | 0.0184 | 0.0127 | 0.0048 | 0.0008 | 0.0001 | 0.0000 | 0.0000 |

#### Heat capacity and entropy

With x = hν/kT, a mode adds k·x²eˣ/(eˣ − 1)² to the heat capacity, k[x/(eˣ − 1) − ln(1 − e⁻ˣ)] to the entropy, and hν/2 + kT ln(1 − e⁻ˣ) to the free energy. These are averaged over the mesh, and given per atom. The mean square frequency is 119.58 THz², which corresponds to a Debye temperature of (h/k)·√(5⟨ν²⟩/3) = 678 K.

| T (K) | Free energy (meV) | Energy (meV) | Entropy (k) | Cv (k) | Cv (J/(g K)) |
| --- | --- | --- | --- | --- | --- |
| 0 | 58.03 | 58.03 | 0.0000 | 0.0000 | 0.0000 |
| 30 | 57.99 | 58.16 | 0.0654 | 0.1636 | 0.0436 |
| 40 | 57.91 | 58.35 | 0.1295 | 0.2912 | 0.0776 |
| 50 | 57.76 | 58.66 | 0.2095 | 0.4330 | 0.1154 |
| 75 | 57.05 | 59.99 | 0.4547 | 0.7996 | 0.2131 |
| 100 | 55.78 | 62.08 | 0.7316 | 1.1329 | 0.3020 |
| 125 | 53.90 | 64.84 | 1.0157 | 1.4154 | 0.3773 |
| 150 | 51.41 | 68.15 | 1.2952 | 1.6507 | 0.4400 |
| 200 | 44.67 | 76.08 | 1.8221 | 2.0077 | 0.5352 |
| 250 | 35.78 | 85.29 | 2.2983 | 2.2539 | 0.6008 |
| 300 | 24.94 | 95.39 | 2.7253 | 2.4257 | 0.6466 |
| 350 | 12.36 | 106.12 | 3.1089 | 2.5479 | 0.6792 |
| 400 | −1.80 | 117.30 | 3.4552 | 2.6366 | 0.7028 |
| 450 | −17.37 | 128.81 | 3.7698 | 2.7025 | 0.7204 |
| 500 | −34.24 | 140.57 | 4.0572 | 2.7525 | 0.7337 |
| 600 | −71.46 | 164.61 | 4.5657 | 2.8215 | 0.7521 |
| 700 | −112.73 | 189.12 | 5.0041 | 2.8655 | 0.7638 |
| 800 | −157.55 | 213.95 | 5.3888 | 2.8950 | 0.7717 |
| 900 | −205.49 | 238.99 | 5.7311 | 2.9158 | 0.7772 |
| 1000 | −256.22 | 264.19 | 6.0391 | 2.9309 | 0.7812 |

#### Stiffness

The cell was strained by ±0.6% in each of the six Voigt directions, with shears as engineering strains, and its atoms were relaxed each time. x, y and z are the Cartesian axes in which the conventional cell's unit vectors are a = (1.000, 0.000, 0.000), b = (0.429, 0.903, 0.000), c = (0.143, 0.162, 0.976). Stresses are in GPa, and positive in tension.

| Strain | xx | yy | zz | yz | xz | xy | Energy (meV/atom) | Largest shift (Å) |
| --- | --- | --- | --- | --- | --- | --- | --- | --- |
| +xx | 1.152 | 0.154 | 0.117 | 0.041 | −0.008 | −0.012 | 0.270 | 0.076 |
| −xx | −1.091 | −0.154 | −0.142 | −0.043 | 0.007 | 0.011 | 0.260 | 0.082 |
| +yy | 0.150 | 1.081 | 0.049 | 0.017 | −0.014 | 0.014 | 0.261 | 0.022 |
| −yy | −0.151 | −1.193 | −0.058 | −0.019 | 0.014 | −0.015 | 0.279 | 0.022 |
| +zz | 0.133 | 0.052 | 0.212 | −0.018 | 0.018 | 0.006 | 0.055 | 0.047 |
| −zz | −0.132 | −0.055 | −0.270 | 0.023 | −0.018 | −0.004 | 0.064 | 0.046 |
| +yz | 0.043 | 0.017 | −0.023 | 0.140 | −0.002 | −0.002 | 0.036 | 0.016 |
| −yz | −0.044 | −0.018 | 0.019 | −0.140 | 0.002 | 0.003 | 0.036 | 0.016 |
| +xz | −0.006 | −0.014 | 0.015 | −0.003 | 0.145 | 0.013 | 0.037 | 0.012 |
| −xz | 0.009 | 0.014 | −0.021 | 0.002 | −0.144 | −0.013 | 0.037 | 0.012 |
| +xy | −0.011 | 0.014 | 0.004 | −0.003 | 0.013 | 0.172 | 0.044 | 0.008 |
| −xy | 0.012 | −0.015 | −0.006 | 0.003 | −0.013 | −0.172 | 0.043 | 0.008 |

Each column of the stiffness is the difference between two such stresses over 0.012. So C₁₁ = (1.152 − (−1.091))/0.012 = 186.9 GPa. Making the matrix symmetric and giving it the relaxed structure's symmetry changes no entry by more than 0.3 GPa.

| C (GPa) | xx | yy | zz | yz | xz | xy |
| --- | --- | --- | --- | --- | --- | --- |
| xx | 186.9 | 25.4 | 21.8 | 7.1 | −1.3 | −1.9 |
| yy | 25.4 | 189.5 | 9.0 | 3.0 | −2.3 | 2.4 |
| zz | 21.8 | 9.0 | 40.1 | −3.5 | 3.0 | 0.8 |
| yz | 7.1 | 3.0 | −3.5 | 23.3 | −0.4 | −0.4 |
| xz | −1.3 | −2.3 | 3.0 | −0.4 | 24.1 | 2.2 |
| xy | −1.9 | 2.4 | 0.8 | −0.4 | 2.2 | 28.7 |

Its least eigenvalue is 21.4 GPa, so it resists every strain. Its inverse is the compliance S, and one over the sum of S's upper left nine entries is the static bulk modulus under even pressure, 34.2 GPa.

#### Grüneisen parameters

The force constants were calculated again in each of the twelve strained cells. A mode with eigenvector e and angular frequency ω then has γᵢ = −⟨e|∂D/∂εᵢ|e⟩/(2ω²) = −∂ln ω/∂εᵢ, where D is the dynamical matrix, and its volume parameter is the mean of γ along x, y and z. The optical modes at Γ are these. Modes within 0.005 THz share their mean. No separate long-range electric term is added to the phonons, so the splitting of longitudinal from transverse optical modes is missing at Γ and rough near it.

| Mode | THz | Mostly | γ xx | γ yy | γ zz | γ volume |
| --- | --- | --- | --- | --- | --- | --- |
| 4 | 1.31 | F 88% | 19.05 | 8.57 | −5.61 | 7.34 |
| 5 | 1.52 | F 51% | −1.05 | −0.32 | 3.19 | 0.61 |
| 6 | 1.61 | F 43% | 1.01 | 1.76 | 2.17 | 1.65 |
| 7 | 1.85 | F 82% | −4.05 | −1.94 | 3.23 | −0.92 |
| 8 | 1.92 | F 70% | −3.11 | −2.21 | 1.69 | −1.21 |
| 9 | 2.01 | F 51% | −0.77 | −0.15 | 0.29 | −0.21 |
| 10 | 2.05 | F 77% | 3.14 | 1.40 | −0.17 | 1.46 |
| 11 | 2.16 | F 62% | −1.02 | −2.28 | 1.78 | −0.51 |
| 12 | 2.26 | F 73% | −1.00 | −2.83 | 2.18 | −0.55 |
| 13 | 2.34 | F 86% | −5.46 | −4.22 | 2.33 | −2.45 |
| 14 | 2.36 | F 75% | −3.16 | −2.78 | 3.08 | −0.95 |
| 15 | 2.54 | F 72% | −4.55 | −3.78 | 2.56 | −1.93 |
| 16 | 2.72 | F 73% | 0.42 | −1.06 | 1.45 | 0.27 |
| 17 | 2.75 | F 67% | −1.70 | 0.01 | 1.82 | 0.04 |
| 18 | 2.82 | F 77% | −0.42 | −1.30 | 1.97 | 0.08 |
| 19 | 2.97 | F 65% | −1.19 | −1.11 | 2.06 | −0.08 |
| 20 | 3.00 | F 72% | 0.85 | 0.15 | 1.67 | 0.89 |
| 21 | 3.19 | F 73% | 2.80 | 0.56 | 1.69 | 1.69 |
| 22 | 3.25 | F 71% | −0.73 | 0.80 | 2.25 | 0.77 |
| 23 | 3.39 | F 76% | 0.15 | 3.03 | 1.91 | 1.70 |
| 24 | 3.41 | F 78% | 0.54 | 0.28 | 2.16 | 0.99 |
| 25 | 3.48 | F 61% | 0.64 | 1.49 | 1.72 | 1.28 |
| 26 | 3.60 | F 66% | −0.28 | 1.60 | 1.08 | 0.80 |
| 27 | 3.72 | F 67% | 0.12 | 0.50 | 1.05 | 0.56 |
| 28 | 3.78 | F 72% | −0.18 | 1.02 | 1.13 | 0.66 |
| 29 | 3.84 | F 69% | −0.67 | 2.17 | 1.49 | 1.00 |
| 30 | 3.98 | F 75% | −0.44 | 1.11 | 0.68 | 0.45 |
| 31 | 4.11 | F 90% | −0.41 | 0.47 | 0.86 | 0.31 |
| 32 | 4.22 | F 84% | 0.34 | 0.17 | 0.57 | 0.36 |
| 33 | 4.33 | F 86% | 0.90 | 0.44 | 0.17 | 0.50 |
| 34 | 4.37 | F 83% | −0.16 | 0.82 | 0.33 | 0.33 |
| 35 | 4.46 | F 81% | 0.49 | 1.18 | 1.23 | 0.97 |
| 36 | 4.54 | F 87% | 0.94 | 0.08 | 0.49 | 0.50 |
| 37 | 4.67 | F 86% | 1.03 | 0.62 | 1.02 | 0.89 |
| 38 | 4.71 | F 78% | 1.09 | 0.39 | 0.91 | 0.80 |
| 39 | 4.77 | F 86% | 0.04 | 0.32 | 1.04 | 0.47 |
| 40 | 4.81 | F 82% | 1.73 | 0.29 | 0.82 | 0.95 |
| 41 | 4.95 | F 86% | −0.12 | −0.17 | 0.90 | 0.20 |
| 42 | 5.02 | F 85% | 0.38 | 0.56 | 0.36 | 0.43 |
| 43 | 5.10 | F 80% | 0.59 | 0.67 | 0.12 | 0.46 |
| 44 | 5.16 | F 87% | −0.34 | −0.13 | 0.80 | 0.11 |
| 45 | 5.24 | F 84% | −0.60 | 0.48 | 0.64 | 0.17 |
| 46 | 5.31 | F 73% | 0.20 | 0.50 | 1.35 | 0.68 |
| 47 | 5.37 | F 90% | 0.41 | 0.94 | 0.53 | 0.63 |
| 48 | 5.42 | F 87% | 0.87 | 1.17 | 0.77 | 0.94 |
| 49 | 5.52 | F 83% | 0.30 | 0.13 | 0.49 | 0.31 |
| 50 | 5.54 | F 82% | 0.13 | 0.87 | 0.62 | 0.54 |
| 51 | 5.63 | F 83% | 0.28 | 1.25 | 0.89 | 0.81 |
| 52 | 5.69 | F 79% | 0.53 | 0.59 | 0.54 | 0.55 |
| 53 | 5.75 | F 79% | 0.54 | 0.76 | 0.85 | 0.72 |
| 54 | 5.80 | F 77% | 0.44 | 0.65 | 0.79 | 0.63 |
| 55 | 5.85 | F 77% | 0.73 | 0.91 | 0.60 | 0.75 |
| 56 | 5.87 | F 88% | 0.36 | 0.32 | 0.53 | 0.40 |
| 57 | 5.95 | F 76% | 1.02 | 0.02 | 0.50 | 0.52 |
| 58 | 5.99 | F 83% | 0.95 | 0.66 | 0.41 | 0.67 |
| 59 | 6.08 | F 80% | 0.90 | 1.05 | 0.54 | 0.83 |
| 60 | 6.17 | F 94% | 1.00 | 0.67 | 1.17 | 0.95 |
| 61 | 6.25 | F 81% | 0.94 | 0.95 | 0.23 | 0.71 |
| 62 | 6.33 | F 76% | 1.01 | 0.36 | 0.16 | 0.51 |
| 63 | 6.35 | F 86% | 1.38 | 1.03 | 0.21 | 0.87 |
| 64 | 6.40 | F 79% | 0.75 | 0.99 | 0.15 | 0.63 |
| 65 | 6.45 | F 81% | 0.88 | 0.58 | 0.51 | 0.66 |
| 66 | 6.54 | F 84% | 1.28 | 1.02 | 0.14 | 0.81 |
| 67 | 6.61 | F 90% | 0.96 | 0.73 | 0.23 | 0.64 |
| 68 | 6.70 | F 82% | 1.32 | 1.08 | 0.77 | 1.06 |
| 69 | 6.77 | F 81% | 0.77 | 1.21 | 0.39 | 0.79 |
| 70 | 6.86 | F 81% | 0.56 | 0.59 | 0.20 | 0.45 |
| 71 | 6.91 | F 81% | 1.23 | 1.11 | 0.81 | 1.05 |
| 72 | 7.03 | F 87% | 0.22 | 0.86 | 0.66 | 0.58 |
| 73 | 7.09 | F 80% | 0.32 | 1.46 | 0.15 | 0.64 |
| 74 | 7.11 | F 78% | 0.37 | 0.45 | 0.31 | 0.38 |
| 75 | 7.21 | F 77% | 0.74 | 0.44 | 0.44 | 0.54 |
| 76 | 7.31 | F 80% | 0.91 | 0.31 | 0.39 | 0.54 |
| 77 | 7.37 | F 86% | 0.65 | 0.95 | 0.26 | 0.62 |
| 78 | 7.47 | F 87% | 1.28 | 1.19 | 0.24 | 0.91 |
| 79 | 7.49 | F 80% | 1.29 | 1.17 | 0.13 | 0.87 |
| 80 | 7.55 | F 79% | 0.58 | 0.66 | 0.40 | 0.55 |
| 81 | 7.68 | F 86% | 0.21 | 0.23 | 0.11 | 0.18 |
| 82 | 7.70 | F 75% | 1.01 | 0.77 | 0.03 | 0.60 |
| 83 | 7.75 | F 90% | 0.84 | 0.26 | 0.14 | 0.41 |
| 84 | 7.80 | F 74% | 0.43 | 1.17 | 0.08 | 0.56 |
| 85 | 7.89 | F 90% | 0.50 | 0.78 | 0.48 | 0.59 |
| 86 | 7.94 | F 80% | 0.54 | 0.90 | 0.13 | 0.52 |
| 87 | 7.99 | F 94% | 0.23 | 0.31 | 0.20 | 0.24 |
| 88 | 8.08 | F 82% | 1.16 | 0.45 | 0.31 | 0.64 |
| 89 | 8.13 | F 85% | 0.53 | 1.21 | 0.30 | 0.68 |
| 90 | 8.27 | F 80% | 0.55 | 0.83 | 0.57 | 0.65 |
| 91 | 8.32 | F 64% | 0.14 | 1.59 | 0.17 | 0.63 |
| 92 | 8.35 | F 79% | 0.36 | 1.47 | 0.13 | 0.65 |
| 93 | 8.45 | F 85% | 0.94 | 0.73 | 0.22 | 0.63 |
| 94 | 8.50 | F 91% | 1.41 | 0.73 | 0.19 | 0.78 |
| 95 | 8.61 | F 84% | 0.37 | 0.71 | 0.30 | 0.46 |
| 96 | 8.69 | F 83% | 1.10 | 0.29 | 0.32 | 0.57 |
| 97 | 8.80 | F 82% | 0.66 | 0.90 | 0.30 | 0.62 |
| 98 | 8.89 | F 88% | 1.64 | 0.56 | 0.24 | 0.81 |
| 99 | 8.94 | F 75% | 0.92 | 0.93 | 0.11 | 0.65 |
| 100 | 9.12 | F 66% | 0.55 | 0.95 | 0.30 | 0.60 |
| 101 | 9.23 | F 67% | 0.20 | 1.80 | 0.23 | 0.74 |
| 102 | 9.28 | F 62% | 0.49 | 0.95 | 0.26 | 0.57 |
| 103 | 9.45 | F 67% | 0.29 | 1.02 | 0.19 | 0.50 |
| 104 | 9.63 | F 74% | 0.86 | 0.93 | 0.21 | 0.67 |
| 105 | 9.84 | F 68% | 0.49 | 0.56 | 0.17 | 0.41 |
| 106 | 9.93 | F 79% | 0.97 | 0.57 | 0.19 | 0.57 |
| 107 | 9.96 | F 81% | 0.79 | 0.54 | 0.22 | 0.52 |
| 108 | 10.17 | F 80% | 0.51 | 0.84 | 0.16 | 0.51 |
| 109 | 10.37 | F 78% | 1.92 | 0.67 | 0.13 | 0.91 |
| 110 | 10.41 | F 80% | 0.59 | 1.62 | 0.02 | 0.74 |
| 111 | 10.47 | F 64% | 1.25 | 0.47 | 0.27 | 0.66 |
| 112 | 10.59 | F 78% | 0.94 | 0.89 | 0.14 | 0.66 |
| 113 | 10.66 | F 60% | 0.99 | 2.73 | −0.03 | 1.23 |
| 114 | 10.84 | F 67% | 0.83 | 2.55 | −0.01 | 1.12 |
| 115 | 11.12 | F 67% | 1.54 | 1.28 | 0.07 | 0.97 |
| 116 | 11.50 | F 73% | 2.00 | 0.92 | 0.23 | 1.05 |
| 117 | 11.64 | F 57% | 2.27 | −0.05 | 0.22 | 0.81 |
| 118 | 11.87 | F 71% | 1.66 | 0.77 | 0.19 | 0.88 |
| 119 | 11.97 | F 75% | 1.70 | 0.05 | 0.32 | 0.69 |
| 120 | 12.23 | F 51% | 2.48 | −0.16 | 0.42 | 0.91 |
| 121 | 12.26 | F 64% | 2.45 | 0.28 | 0.21 | 0.98 |
| 122 | 12.34 | F 71% | 2.74 | 2.76 | 0.03 | 1.84 |
| 123 | 12.47 | F 56% | 4.47 | 0.72 | 0.02 | 1.74 |
| 124 | 12.55 | F 79% | 1.90 | 1.58 | 0.25 | 1.24 |
| 125 | 12.67 | F 86% | 1.71 | 1.39 | 0.30 | 1.14 |
| 126 | 12.81 | F 82% | 2.28 | 0.96 | 0.06 | 1.10 |
| 127 | 13.18 | F 87% | 0.66 | 1.45 | 0.22 | 0.77 |
| 128 | 13.26 | F 78% | 1.71 | 1.71 | 0.18 | 1.20 |
| 129 | 13.60 | F 86% | 1.96 | 1.29 | 0.10 | 1.11 |
| 130 | 13.73 | F 88% | 2.96 | 1.57 | 0.12 | 1.55 |
| 131 | 14.00 | F 92% | 2.33 | 1.36 | 0.25 | 1.31 |
| 132 | 14.10 | F 89% | 0.62 | 1.18 | 0.35 | 0.71 |
| 133 | 14.43 | F 91% | 0.85 | 1.83 | 0.39 | 1.02 |
| 134 | 14.57 | F 84% | 2.27 | 1.06 | 0.32 | 1.22 |
| 135 | 14.75 | F 91% | 1.09 | 1.84 | 0.22 | 1.05 |
| 136 | 14.96 | F 87% | 1.30 | 0.93 | 0.41 | 0.88 |
| 137 | 15.01 | F 89% | 1.56 | 0.37 | 0.18 | 0.70 |
| 138 | 15.18 | F 87% | 1.21 | 1.00 | 0.47 | 0.89 |
| 139 | 15.22 | F 90% | 1.28 | 1.18 | 0.27 | 0.91 |
| 140 | 15.35 | F 87% | 1.14 | 2.63 | 0.20 | 1.33 |
| 141 | 15.56 | F 86% | 0.55 | 1.02 | 0.34 | 0.64 |
| 142 | 15.63 | F 78% | 1.00 | 0.44 | 0.47 | 0.64 |
| 143 | 15.97 | F 93% | 0.26 | −0.01 | 0.32 | 0.19 |
| 144 | 16.23 | F 91% | 0.43 | 0.44 | 0.56 | 0.48 |
| 145 | 16.33 | F 93% | 0.32 | 0.43 | 0.59 | 0.45 |
| 146 | 16.36 | F 80% | 2.26 | 0.24 | 0.87 | 1.12 |
| 147 | 16.88 | F 87% | 0.91 | 1.09 | 0.41 | 0.80 |
| 148 | 17.66 | F 88% | 1.00 | 1.69 | 0.03 | 0.91 |
| 149 | 17.80 | F 69% | 1.44 | 1.35 | 0.22 | 1.00 |
| 150 | 17.96 | F 83% | 0.73 | 1.02 | 0.40 | 0.72 |
| 151 | 17.98 | F 68% | 1.93 | 1.41 | −0.07 | 1.09 |
| 152 | 18.19 | F 90% | 0.53 | 1.05 | 0.31 | 0.63 |
| 153 | 18.55 | F 92% | 0.39 | 0.81 | 0.18 | 0.46 |
| 154 | 18.79 | F 94% | 0.50 | 0.41 | 0.31 | 0.40 |
| 155 | 18.88 | F 93% | 0.54 | 1.17 | 0.15 | 0.62 |
| 156 | 19.27 | F 80% | 0.07 | 0.06 | 0.02 | 0.05 |
| 157 | 19.71 | F 93% | 0.62 | 0.50 | 0.29 | 0.47 |
| 158 | 19.83 | F 91% | 0.56 | 0.72 | 0.29 | 0.52 |
| 159 | 20.09 | F 92% | 0.95 | 1.05 | 0.17 | 0.72 |
| 160 | 20.40 | F 86% | 0.02 | 0.10 | −0.04 | 0.03 |
| 161 | 20.54 | F 86% | 1.35 | 1.00 | 0.10 | 0.81 |
| 162 | 20.92 | F 84% | 0.35 | 0.05 | −0.12 | 0.09 |
| 163 | 21.13 | F 85% | 0.05 | 0.07 | 0.03 | 0.05 |
| 164 | 22.40 | F 71% | 0.41 | 0.03 | −0.12 | 0.11 |
| 165 | 22.52 | F 71% | 0.39 | 0.10 | 0.09 | 0.20 |
| 166 | 23.14 | F 73% | 0.47 | 0.19 | 0.18 | 0.28 |
| 167 | 23.46 | F 73% | 0.09 | 0.02 | −0.16 | −0.02 |
| 168 | 24.21 | F 67% | 0.13 | 0.04 | −0.07 | 0.03 |

Over the whole mesh, with the branches numbered by frequency at each wave vector:

| Branch | Range (THz) | Mean γ | Its standard deviation | Heat capacity at 300 K (k) | Mostly |
| --- | --- | --- | --- | --- | --- |
| 1 | 1.05i to 1.58 | −18.55 | 60.29 | 0.865 | F 69% |
| 2 | 0.39 to 1.72 | −0.86 | 4.40 | 0.996 | F 67% |
| 3 | 0.61 to 1.85 | −0.61 | 4.20 | 0.995 | F 69% |
| 4 | 1.22 to 2.01 | 0.11 | 1.79 | 0.994 | F 68% |
| 5 | 1.29 to 2.12 | −0.46 | 2.13 | 0.993 | F 73% |
| 6 | 1.46 to 2.20 | −0.08 | 1.19 | 0.992 | F 71% |
| 7 | 1.73 to 2.28 | −0.41 | 1.60 | 0.991 | F 71% |
| 8 | 1.84 to 2.36 | −0.06 | 1.28 | 0.990 | F 70% |
| 9 | 1.97 to 2.45 | 0.03 | 0.81 | 0.989 | F 70% |
| 10 | 2.09 to 2.53 | 0.17 | 0.85 | 0.988 | F 69% |
| 11 | 2.20 to 2.65 | 0.29 | 0.67 | 0.987 | F 69% |
| 12 | 2.23 to 2.73 | 0.50 | 0.56 | 0.986 | F 67% |
| 13 | 2.31 to 2.85 | 0.48 | 0.54 | 0.985 | F 70% |
| 14 | 2.41 to 2.92 | 0.53 | 0.48 | 0.984 | F 70% |
| 15 | 2.55 to 2.98 | 0.51 | 0.49 | 0.983 | F 71% |
| 16 | 2.62 to 3.07 | 0.58 | 0.37 | 0.982 | F 72% |
| 17 | 2.72 to 3.17 | 0.59 | 0.49 | 0.981 | F 73% |
| 18 | 2.80 to 3.26 | 0.81 | 0.44 | 0.980 | F 73% |
| 19 | 2.94 to 3.38 | 0.78 | 0.44 | 0.979 | F 72% |
| 20 | 3.03 to 3.40 | 0.66 | 0.35 | 0.978 | F 73% |
| 21 | 3.10 to 3.50 | 0.68 | 0.39 | 0.977 | F 74% |
| 22 | 3.17 to 3.56 | 0.64 | 0.43 | 0.976 | F 72% |
| 23 | 3.25 to 3.62 | 0.61 | 0.38 | 0.975 | F 71% |
| 24 | 3.40 to 3.69 | 0.69 | 0.33 | 0.973 | F 73% |
| 25 | 3.48 to 3.76 | 0.61 | 0.31 | 0.972 | F 73% |
| 26 | 3.59 to 3.86 | 0.57 | 0.30 | 0.971 | F 73% |
| 27 | 3.67 to 3.95 | 0.66 | 0.33 | 0.970 | F 75% |
| 28 | 3.74 to 4.01 | 0.62 | 0.32 | 0.968 | F 77% |
| 29 | 3.83 to 4.08 | 0.60 | 0.30 | 0.967 | F 77% |
| 30 | 3.96 to 4.14 | 0.55 | 0.25 | 0.966 | F 79% |
| 31 | 4.02 to 4.22 | 0.62 | 0.25 | 0.964 | F 80% |
| 32 | 4.13 to 4.28 | 0.69 | 0.25 | 0.963 | F 79% |
| 33 | 4.22 to 4.37 | 0.64 | 0.25 | 0.962 | F 80% |
| 34 | 4.29 to 4.44 | 0.67 | 0.22 | 0.960 | F 80% |
| 35 | 4.35 to 4.53 | 0.73 | 0.21 | 0.959 | F 81% |
| 36 | 4.41 to 4.60 | 0.76 | 0.21 | 0.958 | F 80% |
| 37 | 4.49 to 4.65 | 0.76 | 0.22 | 0.957 | F 81% |
| 38 | 4.56 to 4.73 | 0.75 | 0.21 | 0.955 | F 82% |
| 39 | 4.63 to 4.82 | 0.71 | 0.19 | 0.954 | F 82% |
| 40 | 4.71 to 4.88 | 0.75 | 0.19 | 0.952 | F 82% |
| 41 | 4.79 to 4.97 | 0.70 | 0.19 | 0.951 | F 82% |
| 42 | 4.90 to 5.07 | 0.67 | 0.20 | 0.949 | F 82% |
| 43 | 4.96 to 5.13 | 0.65 | 0.19 | 0.948 | F 81% |
| 44 | 5.04 to 5.19 | 0.61 | 0.19 | 0.946 | F 82% |
| 45 | 5.10 to 5.26 | 0.60 | 0.16 | 0.945 | F 81% |
| 46 | 5.18 to 5.35 | 0.58 | 0.18 | 0.943 | F 82% |
| 47 | 5.27 to 5.39 | 0.62 | 0.17 | 0.942 | F 82% |
| 48 | 5.32 to 5.45 | 0.65 | 0.17 | 0.940 | F 81% |
| 49 | 5.41 to 5.53 | 0.69 | 0.21 | 0.939 | F 81% |
| 50 | 5.48 to 5.60 | 0.65 | 0.17 | 0.937 | F 81% |
| 51 | 5.52 to 5.66 | 0.61 | 0.18 | 0.936 | F 79% |
| 52 | 5.60 to 5.73 | 0.68 | 0.15 | 0.934 | F 80% |
| 53 | 5.67 to 5.83 | 0.67 | 0.14 | 0.933 | F 80% |
| 54 | 5.72 to 5.93 | 0.63 | 0.16 | 0.931 | F 80% |
| 55 | 5.78 to 5.98 | 0.67 | 0.16 | 0.930 | F 81% |
| 56 | 5.85 to 6.10 | 0.70 | 0.15 | 0.928 | F 81% |
| 57 | 5.94 to 6.13 | 0.72 | 0.15 | 0.926 | F 81% |
| 58 | 5.99 to 6.25 | 0.75 | 0.15 | 0.924 | F 81% |
| 59 | 6.06 to 6.29 | 0.74 | 0.16 | 0.922 | F 81% |
| 60 | 6.14 to 6.35 | 0.73 | 0.18 | 0.921 | F 81% |
| 61 | 6.21 to 6.43 | 0.73 | 0.18 | 0.919 | F 80% |
| 62 | 6.28 to 6.51 | 0.64 | 0.15 | 0.917 | F 80% |
| 63 | 6.37 to 6.60 | 0.64 | 0.15 | 0.915 | F 80% |
| 64 | 6.43 to 6.68 | 0.59 | 0.12 | 0.913 | F 81% |
| 65 | 6.47 to 6.76 | 0.63 | 0.13 | 0.912 | F 81% |
| 66 | 6.54 to 6.80 | 0.57 | 0.11 | 0.910 | F 81% |
| 67 | 6.60 to 6.86 | 0.60 | 0.13 | 0.908 | F 82% |
| 68 | 6.70 to 6.94 | 0.60 | 0.13 | 0.906 | F 81% |
| 69 | 6.80 to 7.01 | 0.57 | 0.13 | 0.904 | F 81% |
| 70 | 6.84 to 7.07 | 0.61 | 0.14 | 0.903 | F 81% |
| 71 | 6.89 to 7.15 | 0.62 | 0.13 | 0.901 | F 83% |
| 72 | 6.95 to 7.21 | 0.62 | 0.12 | 0.899 | F 82% |
| 73 | 7.04 to 7.26 | 0.59 | 0.12 | 0.898 | F 81% |
| 74 | 7.09 to 7.35 | 0.61 | 0.10 | 0.896 | F 81% |
| 75 | 7.15 to 7.41 | 0.59 | 0.09 | 0.894 | F 81% |
| 76 | 7.23 to 7.46 | 0.60 | 0.11 | 0.892 | F 82% |
| 77 | 7.28 to 7.53 | 0.58 | 0.11 | 0.890 | F 82% |
| 78 | 7.35 to 7.58 | 0.59 | 0.09 | 0.889 | F 83% |
| 79 | 7.42 to 7.63 | 0.60 | 0.15 | 0.887 | F 81% |
| 80 | 7.45 to 7.74 | 0.57 | 0.11 | 0.885 | F 81% |
| 81 | 7.48 to 7.80 | 0.54 | 0.11 | 0.884 | F 80% |
| 82 | 7.59 to 7.89 | 0.56 | 0.10 | 0.882 | F 82% |
| 83 | 7.65 to 7.94 | 0.59 | 0.10 | 0.880 | F 81% |
| 84 | 7.77 to 8.00 | 0.64 | 0.13 | 0.878 | F 81% |
| 85 | 7.84 to 8.04 | 0.57 | 0.11 | 0.875 | F 82% |
| 86 | 7.90 to 8.09 | 0.50 | 0.15 | 0.874 | F 84% |
| 87 | 7.97 to 8.16 | 0.53 | 0.13 | 0.872 | F 83% |
| 88 | 8.05 to 8.22 | 0.56 | 0.12 | 0.870 | F 84% |
| 89 | 8.13 to 8.27 | 0.55 | 0.13 | 0.868 | F 83% |
| 90 | 8.18 to 8.34 | 0.54 | 0.15 | 0.866 | F 84% |
| 91 | 8.26 to 8.41 | 0.56 | 0.10 | 0.864 | F 82% |
| 92 | 8.37 to 8.54 | 0.59 | 0.10 | 0.861 | F 80% |
| 93 | 8.43 to 8.67 | 0.64 | 0.10 | 0.859 | F 81% |
| 94 | 8.50 to 8.75 | 0.64 | 0.12 | 0.856 | F 81% |
| 95 | 8.59 to 8.80 | 0.64 | 0.13 | 0.854 | F 80% |
| 96 | 8.66 to 8.90 | 0.66 | 0.12 | 0.851 | F 82% |
| 97 | 8.79 to 8.97 | 0.67 | 0.09 | 0.848 | F 78% |
| 98 | 8.84 to 9.03 | 0.66 | 0.09 | 0.846 | F 76% |
| 99 | 8.92 to 9.14 | 0.59 | 0.08 | 0.843 | F 76% |
| 100 | 8.99 to 9.24 | 0.62 | 0.10 | 0.839 | F 72% |
| 101 | 9.19 to 9.38 | 0.60 | 0.12 | 0.835 | F 72% |
| 102 | 9.25 to 9.51 | 0.66 | 0.12 | 0.831 | F 67% |
| 103 | 9.37 to 9.68 | 0.72 | 0.13 | 0.827 | F 69% |
| 104 | 9.49 to 9.84 | 0.74 | 0.11 | 0.823 | F 69% |
| 105 | 9.58 to 9.93 | 0.69 | 0.12 | 0.819 | F 69% |
| 106 | 9.68 to 9.99 | 0.57 | 0.16 | 0.816 | F 73% |
| 107 | 9.82 to 10.13 | 0.57 | 0.10 | 0.812 | F 71% |
| 108 | 9.88 to 10.21 | 0.64 | 0.09 | 0.808 | F 73% |
| 109 | 9.98 to 10.39 | 0.68 | 0.10 | 0.804 | F 72% |
| 110 | 10.15 to 10.46 | 0.79 | 0.14 | 0.801 | F 73% |
| 111 | 10.23 to 10.63 | 0.94 | 0.18 | 0.797 | F 65% |
| 112 | 10.36 to 10.83 | 0.82 | 0.12 | 0.793 | F 68% |
| 113 | 10.42 to 10.92 | 0.88 | 0.16 | 0.790 | F 63% |
| 114 | 10.49 to 11.09 | 0.81 | 0.13 | 0.785 | F 64% |
| 115 | 10.64 to 11.26 | 0.82 | 0.10 | 0.779 | F 63% |
| 116 | 10.72 to 11.51 | 0.95 | 0.10 | 0.771 | F 61% |
| 117 | 11.00 to 11.64 | 0.84 | 0.12 | 0.765 | F 63% |
| 118 | 11.22 to 11.85 | 0.89 | 0.14 | 0.759 | F 68% |
| 119 | 11.35 to 12.04 | 0.88 | 0.09 | 0.753 | F 68% |
| 120 | 11.69 to 12.12 | 0.89 | 0.13 | 0.745 | F 74% |
| 121 | 11.98 to 12.30 | 0.84 | 0.14 | 0.739 | F 74% |
| 122 | 12.11 to 12.40 | 0.95 | 0.28 | 0.735 | F 75% |
| 123 | 12.44 to 12.59 | 1.29 | 0.09 | 0.724 | F 82% |
| 124 | 12.54 to 12.73 | 1.35 | 0.15 | 0.719 | F 82% |
| 125 | 12.63 to 12.91 | 1.43 | 0.17 | 0.715 | F 73% |
| 126 | 12.77 to 13.02 | 1.35 | 0.22 | 0.710 | F 77% |
| 127 | 12.97 to 13.19 | 0.96 | 0.14 | 0.702 | F 82% |
| 128 | 13.12 to 13.41 | 1.10 | 0.10 | 0.696 | F 86% |
| 129 | 13.33 to 13.68 | 1.17 | 0.09 | 0.687 | F 88% |
| 130 | 13.58 to 13.87 | 1.27 | 0.17 | 0.680 | F 88% |
| 131 | 13.84 to 14.04 | 1.13 | 0.16 | 0.671 | F 89% |
| 132 | 14.06 to 14.25 | 1.02 | 0.17 | 0.663 | F 88% |
| 133 | 14.34 to 14.51 | 1.10 | 0.11 | 0.653 | F 89% |
| 134 | 14.49 to 14.66 | 1.01 | 0.08 | 0.648 | F 88% |
| 135 | 14.62 to 14.85 | 0.98 | 0.09 | 0.642 | F 88% |
| 136 | 14.78 to 15.00 | 0.91 | 0.13 | 0.635 | F 89% |
| 137 | 14.91 to 15.08 | 0.61 | 0.18 | 0.632 | F 89% |
| 138 | 14.97 to 15.17 | 0.77 | 0.22 | 0.629 | F 90% |
| 139 | 15.07 to 15.37 | 0.86 | 0.10 | 0.624 | F 88% |
| 140 | 15.24 to 15.55 | 0.91 | 0.13 | 0.618 | F 87% |
| 141 | 15.34 to 15.71 | 0.85 | 0.23 | 0.610 | F 87% |
| 142 | 15.58 to 15.89 | 0.68 | 0.22 | 0.605 | F 89% |
| 143 | 15.77 to 16.11 | 0.62 | 0.21 | 0.598 | F 90% |
| 144 | 15.96 to 16.34 | 0.57 | 0.33 | 0.590 | F 90% |
| 145 | 16.04 to 16.53 | 0.76 | 0.28 | 0.583 | F 87% |
| 146 | 16.29 to 16.98 | 0.88 | 0.22 | 0.575 | F 84% |
| 147 | 16.62 to 17.32 | 0.82 | 0.20 | 0.563 | F 82% |
| 148 | 17.05 to 17.82 | 0.89 | 0.11 | 0.541 | F 84% |
| 149 | 17.77 to 18.19 | 0.77 | 0.09 | 0.524 | F 86% |
| 150 | 17.86 to 18.63 | 0.64 | 0.09 | 0.513 | F 88% |
| 151 | 18.08 to 18.92 | 0.61 | 0.14 | 0.504 | F 85% |
| 152 | 18.32 to 19.02 | 0.57 | 0.12 | 0.497 | F 87% |
| 153 | 18.61 to 19.16 | 0.54 | 0.08 | 0.491 | F 88% |
| 154 | 18.82 to 19.37 | 0.48 | 0.13 | 0.483 | F 88% |
| 155 | 18.91 to 19.79 | 0.60 | 0.12 | 0.474 | F 85% |
| 156 | 19.27 to 19.93 | 0.48 | 0.15 | 0.465 | F 86% |
| 157 | 19.65 to 20.19 | 0.53 | 0.12 | 0.458 | F 86% |
| 158 | 19.82 to 20.32 | 0.56 | 0.14 | 0.451 | F 82% |
| 159 | 19.95 to 20.46 | 0.55 | 0.15 | 0.445 | F 86% |
| 160 | 20.39 to 20.62 | 0.32 | 0.23 | 0.438 | F 85% |
| 161 | 20.56 to 20.91 | 0.69 | 0.11 | 0.430 | F 83% |
| 162 | 20.92 to 21.08 | 0.18 | 0.08 | 0.421 | F 84% |
| 163 | 21.12 to 21.28 | 0.11 | 0.05 | 0.415 | F 83% |
| 164 | 22.42 to 22.51 | 0.07 | 0.02 | 0.375 | F 71% |
| 165 | 22.53 to 22.74 | 0.26 | 0.03 | 0.371 | F 70% |
| 166 | 23.07 to 23.18 | 0.32 | 0.02 | 0.356 | F 72% |
| 167 | 23.46 to 23.69 | 0.01 | 0.02 | 0.343 | F 72% |
| 168 | 23.84 to 24.48 | −0.01 | 0.03 | 0.331 | F 69% |

#### Expansion to first order

Warming at a fixed cell builds up a thermal pressure, positive in compression, whose slope with temperature is Σ c·γᵢ/V over the modes, where c is a mode's heat capacity. Letting the cell yield turns that into α = S·Σ c·γ/V. At 300 K, Cv = 2.4257 k per atom and V = 12.674 Å³ per atom, so Cv/V = 2.6424 MPa/K.

| Direction | γ, weighted by heat capacity | Thermal pressure's slope (MPa/K) | α (10⁻⁶/K) |
| --- | --- | --- | --- |
| xx | 0.315 | 0.833 | −2.05 |
| yy | 0.409 | 1.080 | 3.49 |
| zz | 0.718 | 1.896 | 48.76 |
| yz | 0.003 | 0.008 | 7.64 |
| xz | −0.006 | −0.016 | −6.18 |
| xy | 0.000 | −0.001 | −1.29 |

The first three add up to a volume coefficient of 50.2×10⁻⁶/K, and the shears are engineering strains. The tensor's principal values are −2.3, 3.2, 49.3×10⁻⁶/K. Zero-point motion alone swells the static cell by 0.92% in volume. The heat capacity at constant pressure adds T·V·α·C·α, which is 0.0261 k per atom at 300 K.

| T (K) | γ = αBV/Cv | α along a (10⁻⁶/K) | along b | along c | α volume | Volume over the static one (%) | Cp (J/(K mol of atoms)) |
| --- | --- | --- | --- | --- | --- | --- | --- |
| 30 | 1.478 | −6.05 | −4.10 | 16.49 | 7.69 | 0.926 | 1.364 |
| 40 | 1.307 | −7.00 | −4.44 | 21.73 | 12.11 | 0.936 | 2.428 |
| 50 | 1.181 | −7.56 | −4.51 | 26.14 | 16.27 | 0.951 | 3.613 |
| 75 | 0.977 | −7.82 | −3.99 | 33.87 | 24.87 | 1.003 | 6.675 |
| 100 | 0.865 | −7.24 | −3.06 | 38.36 | 31.17 | 1.073 | 9.464 |
| 125 | 0.797 | −6.38 | −2.08 | 41.08 | 35.89 | 1.157 | 11.832 |
| 150 | 0.753 | −5.49 | −1.18 | 42.85 | 39.53 | 1.252 | 13.808 |
| 200 | 0.699 | −3.96 | 0.26 | 44.95 | 44.68 | 1.463 | 16.818 |
| 250 | 0.669 | −2.84 | 1.27 | 46.12 | 47.99 | 1.695 | 18.910 |
| 300 | 0.650 | −2.05 | 1.97 | 46.84 | 50.19 | 1.941 | 20.385 |
| 350 | 0.638 | −1.49 | 2.46 | 47.31 | 51.71 | 2.196 | 21.448 |
| 400 | 0.629 | −1.09 | 2.81 | 47.63 | 52.78 | 2.457 | 22.232 |
| 450 | 0.623 | −0.79 | 3.07 | 47.86 | 53.56 | 2.723 | 22.826 |
| 500 | 0.618 | −0.57 | 3.27 | 48.03 | 54.15 | 2.993 | 23.288 |
| 600 | 0.612 | −0.25 | 3.53 | 48.25 | 54.94 | 3.539 | 23.953 |

Under 30 K the mesh is too coarse for the few modes that count. By 700 K the strain from warming has passed 1.7% in the mean or 3% in one direction, and a theory of first order gives no value.

#### The quasi-harmonic approximation over volume

At each of these volumes the cell's shape and the atoms were relaxed in the static potential, and the phonons were calculated again. Energies are in meV per atom, the static one being measured from the static minimum.

| Change (%) | Volume (Å³/atom) | Static energy | Static pressure (GPa) | Lowest mode (THz) | Mean (THz) | Phonons' free energy at 0 K | 300 K | 600 K | 900 K | In the fit |
| --- | --- | --- | --- | --- | --- | --- | --- | --- | --- | --- |
| −3.5 | 12.231 | 2.12 | 1.691 | 1.17i | 9.536 | 59.16 | 27.08 | −67.62 | −199.86 | yes |
| −2.0 | 12.421 | 0.63 | 0.852 | 1.11i | 9.449 | 58.62 | 26.08 | −69.40 | −202.46 | yes |
| −1.0 | 12.548 | 0.15 | 0.385 | 1.07i | 9.398 | 58.31 | 25.49 | −70.45 | −204.01 | yes |
| 0.0 | 12.674 | 0.00 | 0.000 | 1.05i | 9.355 | 58.03 | 24.94 | −71.45 | −205.48 | yes |
| 1.0 | 12.801 | 0.12 | −0.296 | 1.03i | 9.319 | 57.81 | 24.45 | −72.36 | −206.81 | yes |
| 2.0 | 12.928 | 0.45 | −0.505 | 1.02i | 9.292 | 57.64 | 24.04 | −73.12 | −207.94 | yes |
| 3.5 | 13.118 | 1.16 | −0.672 | 0.98i | 9.267 | 57.49 | 23.59 | −73.97 | −209.21 | yes |
| 5.0 | 13.308 | 2.00 | −0.735 | 0.88i | 9.257 | 57.43 | 23.30 | −74.55 | −210.08 | yes |
| 7.0 | 13.562 | 3.20 | −0.777 | 0.68i | 9.250 | 57.38 | 23.11 | −74.94 | −210.68 | no |
| 9.5 | 13.878 | 4.74 | −0.765 | 0.46i | 9.249 | 57.37 | 23.03 | −75.10 | −210.91 | no |

Modes that are imaginary or under 0.1 THz are left out of the sums, and take their entropy with them. So the fit uses the longest run of volumes round the static one in which a real lowest mode keeps a third of its frequency, the share that is left out changes by under 0.05%, the cell relaxed, and the results lie on smooth curves.

The static energy is fitted by a third-order Birch–Murnaghan curve, which gives the calculated pressures within 0.05 GPa, and the phonons' free energy by a parabola, which misses it at 300 K by at most 0.030 meV per atom. Their sum F is least at the equilibrium volume. There B = V·∂²F/∂V², α = (∂s/∂V)/B with s the entropy, and Cp = Cv + T·V·B·α².

| T (K) | Volume (Å³/atom) | B (GPa) | α volume (10⁻⁶/K) | The same to first order | Cp (J/(K mol of atoms)) |
| --- | --- | --- | --- | --- | --- |
| 0 | 12.7831 | 32.1 | 0.0 | 0.0 | 0.000 |
| 50 | 12.7872 | 31.8 | 15.9 | 16.3 | 3.648 |
| 75 | 12.7936 | 31.5 | 24.2 | 24.9 | 6.709 |
| 100 | 12.8023 | 31.1 | 30.2 | 31.2 | 9.492 |
| 125 | 12.8128 | 30.6 | 34.7 | 35.9 | 11.855 |
| 150 | 12.8244 | 30.2 | 38.1 | 39.5 | 13.826 |
| 200 | 12.8505 | 29.3 | 42.8 | 44.7 | 16.824 |
| 250 | 12.8790 | 28.4 | 45.6 | 48.0 | 18.899 |
| 300 | 12.9089 | 27.5 | 47.2 | 50.2 | 20.352 |
| 350 | 12.9399 | 26.7 | 48.1 | 51.7 | 21.389 |
| 400 | 12.9711 | 26.0 | 48.3 | 52.8 | 22.144 |
| 450 | 13.0024 | 25.4 | 48.1 | 53.6 | 22.705 |
| 500 | 13.0336 | 24.8 | 47.5 | 54.1 | 23.131 |
| 600 | 13.0945 | 23.9 | 45.5 | 54.9 | 23.714 |
| 700 | 13.1524 | 23.3 | 42.6 | none | 24.076 |
| 800 | 13.2063 | 23.0 | 39.2 | none | 24.309 |
| 900 | 13.2556 | 23.1 | 35.4 | none | 24.462 |
| 1000 | 13.3000 | 23.4 | 31.5 | none | 24.565 |

#### Error bars

The first-order calculation was repeated with a supercell of 1344 atoms, a mesh of 6×6×4 and strains of ±1.0%. Its lowest mode is 0.99i THz. At 300 K the two runs give the following.

| Run | α along a (10⁻⁶/K) | along b | along c | α volume | γ = αBV/Cv | Static B (GPa) | Cp (J/(K mol of atoms)) | Entropy (J/(K mol of atoms)) |
| --- | --- | --- | --- | --- | --- | --- | --- | --- |
| Main | −2.05 | 1.97 | 46.84 | 50.19 | 0.65 | 34.24 | 20.39 | 22.66 |
| Repeated | −0.04 | 3.21 | 43.79 | 50.08 | 0.65 | 34.43 | 20.38 | 22.67 |

The fit over volume was repeated without an outer volume.

| Fit | B (GPa) | α volume (10⁻⁶/K) |
| --- | --- | --- |
| All volumes | 27.53 | 47.24 |
| Without the smallest | 28.31 | 46.17 |
| Without the largest | 27.12 | 49.37 |

The potential was tested against r²SCAN+rVV10 (with 4 of the cell's spins up and 1 down, and U = 4.00 eV on Fe and 4.00 eV on Mn, from the calculation of U) in a cell of 56 atoms of ordering F1-1, at rest and with every atom moved at random by about 0.06 Å along each axis, one way and then the opposite way. The part of the forces that changes sign is harmonic, and the part that keeps its sign is anharmonic.

| Part | DFT's rms force (eV/Å) | The potential's over DFT's, by least squares | Rms miss |
| --- | --- | --- | --- |
| Harmonic | 1.1945 | 0.97 | 6% |
| Anharmonic | 0.3736 | 0.98 | 5% |

Scaling each set of constants to match DFT gives a further row. The expansion goes as the cubic constants over the square of the harmonic ones, γ as their plain ratio, B as the harmonic ones, and the entropy as −1.5R times their logarithm.

| Value | Source | Arithmetic | Change |
| --- | --- | --- | --- |
| Volume expansion, first order (10⁻⁶/K) | supercell, mesh and strain | 50.08 − 50.19 | −0.11 |
| Volume expansion, first order (10⁻⁶/K) | the two theories | 47.24 − 50.19 | −2.95 |
| Volume expansion, first order (10⁻⁶/K) | the potential against DFT | 50.19 × (0.97²/0.98 − 1) | −2.00 |
| Volume expansion, quasi-harmonic over volume (10⁻⁶/K) | the two theories | 50.19 − 47.24 | 2.95 |
| Volume expansion, quasi-harmonic over volume (10⁻⁶/K) | the fit's range | 49.37 − 47.24 | 2.13 |
| Volume expansion, quasi-harmonic over volume (10⁻⁶/K) | the potential against DFT | 47.24 × (0.97²/0.98 − 1) | −1.88 |
| Grüneisen parameter, αBV/Cv | supercell, mesh and strain | 0.65 − 0.65 | 0.00 |
| Grüneisen parameter, αBV/Cv | the two theories | −2.95 × 0.0130, which is BV/Cv in 10⁶ K | −0.04 |
| Grüneisen parameter, αBV/Cv | the potential against DFT | 0.65 × (0.97/0.98 − 1) | −0.01 |
| Cp (J/(K mol of atoms)) | supercell, mesh and strain | 20.38 − 20.39 | −0.01 |
| Cp (J/(K mol of atoms)) | the expansion's bar | 2 × 3.57/54.74 × 0.22, which is Cp − Cv; 54.74 is the sum of the principal expansions without their signs | 0.03 |
| Vibrational entropy (J/(K mol of atoms)) | supercell, mesh and strain | 22.67 − 22.66 | 0.01 |
| Vibrational entropy (J/(K mol of atoms)) | the potential against DFT | 1.5R × ln 0.97 | −0.38 |
| Static bulk modulus (GPa) | supercell, mesh and strain | 34.43 − 34.24 | 0.19 |
| Static bulk modulus (GPa) | the potential against DFT | 34.24 × (1/0.97 − 1) | 1.06 |
| Bulk modulus, quasi-harmonic over volume (GPa) | the fit's range | 28.31 − 27.53 | 0.78 |
| Bulk modulus, quasi-harmonic over volume (GPa) | the potential against DFT | 27.53 × (1/0.97 − 1) | 0.85 |

A value's bar is the root of the sum of the squares of its changes, and at least one in the last place that is printed.

### The polymorph's values

| At 300 K | Value | Error bar | The bar covers | Spread among orderings |
| --- | --- | --- | --- | --- |
| Volume expansion, first order (10⁻⁶/K) | 48.1 | ±3.9 | supercell, mesh and strain; the two theories; the potential against DFT | 1.1 |
| Volume expansion, quasi-harmonic over volume (10⁻⁶/K) | 44.4 | ±5.1 | the two theories; the fit's range; the potential against DFT | 1.5 |
| Grüneisen parameter, αBV/Cv | 0.65 | ±0.05 | supercell, mesh and strain; the two theories; the potential against DFT | 0.00 |
| Cp (J/(K mol of atoms)) | 20.41 | ±0.05 | supercell, mesh and strain; the expansion's bar | 0.01 |
| Vibrational entropy (J/(K mol of atoms)) | 22.59 | ±0.28 | supercell, mesh and strain; the potential against DFT | 0.03 |
| Static bulk modulus (GPa) | 35.9 | ±0.8 | supercell, mesh and strain; the potential against DFT | 0.9 |
| Bulk modulus, quasi-harmonic over volume (GPa) | 29.6 | ±1.3 | the fit's range; the potential against DFT | 1.1 |
| Cp (J/(g K)) | 0.654 | ±0.002 | supercell, mesh and strain; the expansion's bar | 0.000 |
| Debye temperature of the hot limit, from the mean square frequency (K) | 677 | not calculated | nothing | 0 |

The linear expansion of ordering F1-6 at 300 K, to first order and in 10⁻⁶/K, is:

| Run | Along a | Along b | Along c | Least principal value | Middle | Greatest |
| --- | --- | --- | --- | --- | --- | --- |
| Main | −5.6 | −2.1 | 52.1 | −5.8 | −1.4 | 54.7 |
| Repeated with other settings | −1.3 | 1.2 | 44.8 | −1.4 | 1.9 | 47.0 |

As a test, six supercells were drawn from the harmonic phonons' own distribution of displacements, with zero-point motion. This is the rms force that the harmonic constants miss in them, as a share of the whole, at the first of 100, 300 and 600 K where it passes 40%. The test's supercell is smaller than the phonons', and has harmonic constants of its own. A large share need not shift an element's mean frequency much.

| T (K) | All atoms of ordering F1-6 | F | Ti | Mn | Fe | Zr | Sn |
| --- | --- | --- | --- | --- | --- | --- | --- |
| 600 | 49% | 53% | 49% | 42% | 37% | 36% | 41% |

| T (K) | All atoms of ordering F1-1 | F | Ti | Mn | Fe | Zr | Sn |
| --- | --- | --- | --- | --- | --- | --- | --- |
| 600 | 45% | 47% | 46% | 44% | 38% | 32% | 44% |

Each error bar is the weighted mean of the orderings' own. No bar covers anharmonicity beyond the quasi-harmonic level or the functional's error. The test against DFT enters only as overall ratios of the forces in a fixed cell, and strains nothing, so the potential's error can be far over these bars, most of all in the bulk modulus. With the force constants interpolated between the supercell's own wave vectors, ordering F1-6 has imaginary modes down to 1.16i THz, which are left out of any sum that meets them. At q = (0, 1/2, 0) in the conventional cell's reciprocal axes, interpolation gives 1.16i THz, and a supercell that holds that wave vector gives 1.16i THz. So the structure may distort when cold, and values that hang on the lowest modes are unsure. The potential has no spins, so magnetic order, its heat capacity and its coupling to the lattice are left out. With the force constants interpolated between the supercell's own wave vectors, ordering F1-1 has imaginary modes down to 1.12i THz, which are left out of any sum that meets them. At q = (0, 1/2, 0) in the conventional cell's reciprocal axes, interpolation gives 1.12i THz, and a supercell that holds that wave vector gives 1.12i THz. So the structure may distort when cold, and values that hang on the lowest modes are unsure. In ordering F1-6 49% of the rms force at 600 K isn't harmonic, so its values at that temperature and above are rough. In ordering F1-1 45% of the rms force at 600 K isn't harmonic, so its values at that temperature and above are rough. No separate long-range electric term is added to the phonons, so the splitting of longitudinal from transverse optical modes is missing at Γ and rough near it. Values above room temperature assume that the phase survives. The electrons' heat capacity is left out.

## Thermal conductivity of the lattice of polymorph F1

The phonons here are calculated in the learned interatomic potential that was used for the structure search.

Phonons carry heat in two ways. Each mode travels as a particle until it is scattered, which gives κ = Σ c·v·v·τ/V from its heat capacity c, group velocity v and lifetime τ. Where branches lie closer together than their widths, heat also passes between them like a wave. That second part, the coherence, comes from the terms of the Green–Kubo formula that join two different branches at one wave vector, each weighted by a Lorentzian of their difference in frequency with the sum of their widths. It is negligible in simple crystals, but its share grows with temperature, and it can dominate in large or soft cells. Both need the modes' widths, and so the cubic part of the energy.

Polymorph F1 is an ensemble of orderings. The values are for ordering F1-6 (P1, 56 atoms) and ordering F1-1 (P1, 56 atoms), which stand for 79% and 21% of its weight at 300 K, each for itself and for any uncalculated orderings that are assigned to it. Its values are their averages with those weights, scaled to add up to one, at every temperature, and a spread is their weighted standard deviation. Each is a periodic ordering, so disorder within a crystal isn't included.

### Ordering F1-6

The structure (56 atoms in the primitive cell) is at rest in the potential, and its harmonic constants come from a supercell of 3416 atoms.

#### How anharmonic it is

Six supercells were drawn at each temperature from the harmonic phonons' own distribution of displacements, with zero-point motion and without modes under 0.3 THz. The measure is the rms of the force that the harmonic constants miss, over the rms of the whole force. The test's supercell is smaller than the phonons', and has harmonic constants of its own. Perturbation theory is taken here to be rough where that passes 0.4.

| T (K) | All atoms | F | Ti | Mn | Fe | Zr | Sn |
| --- | --- | --- | --- | --- | --- | --- | --- |
| 100 | 0.204 | 0.197 | 0.216 | 0.208 | 0.232 | 0.185 | 0.226 |
| 300 | 0.335 | 0.336 | 0.371 | 0.341 | 0.305 | 0.282 | 0.339 |
| 600 | 0.488 | 0.531 | 0.486 | 0.425 | 0.369 | 0.357 | 0.407 |

#### Third-order force constants

Each atom of the primitive cell was moved by ±0.03 Å along each axis, together with each atom within 5.26 Å of it, in a supercell of 168 atoms. That took 97,848 supercells. From the force F on a third atom, Φ = −[F(+,+) − F(+,−) − F(−,+) + F(−,−)]/(4h²), where h is the step. The constants were kept for the 62,894 ordered sets of three atoms, the first in the primitive cell, that all lie within that range of one another. They should not depend on the order of the three, and averaging over the orders changed them by 0.36%. They should also sum to zero over any one atom, since moving the whole crystal costs nothing. The cut-off breaks that rule slightly, and restoring it changed them by 1.45%.

#### Widths

A mode decays into two others, or merges with one, at a rate given by the golden rule, and its width is that rate over 2π. The sum runs over a mesh of 75 wave vectors, of which 38 are distinct, with tetrahedra for the conservation of energy. Natural isotopes add a width that doesn't depend on temperature. Widths here are full widths in THz, and a lifetime is τ = 1/(2π × width). These are the optical modes at Γ. The rule fails for a mode that is wider than its frequency, and overstates the isotopes' width in a flat branch. No separate long-range electric term is added to the phonons, so the splitting of longitudinal from transverse optical modes is missing at Γ and rough near it.

| Mode | THz | Width at 100 K | 300 K | 600 K | From isotopes | Lifetime at 300 K (ps) |
| --- | --- | --- | --- | --- | --- | --- |
| 4 | 1.40 | 0.0620 | 0.2180 | 0.4454 | 0.0000 | 0.730 |
| 5 | 1.54 | 0.0180 | 0.0684 | 0.1411 | 0.0000 | 2.33 |
| 6 | 1.66 | 0.0104 | 0.0396 | 0.0817 | 0.0000 | 4.01 |
| 7 | 1.85 | 0.0365 | 0.1341 | 0.2758 | 0.0000 | 1.19 |
| 8 | 1.88 | 0.0391 | 0.1407 | 0.2881 | 0.0000 | 1.13 |
| 9 | 1.99 | 0.0139 | 0.0543 | 0.1126 | 0.0001 | 2.93 |
| 10 | 2.10 | 0.0369 | 0.1380 | 0.2843 | 0.0000 | 1.15 |
| 11 | 2.17 | 0.0359 | 0.1354 | 0.2797 | 0.0001 | 1.17 |
| 12 | 2.26 | 0.0457 | 0.1675 | 0.3441 | 0.0000 | 0.950 |
| 13 | 2.31 | 0.0322 | 0.1202 | 0.2481 | 0.0001 | 1.32 |
| 14 | 2.37 | 0.0473 | 0.1756 | 0.3612 | 0.0000 | 0.906 |
| 15 | 2.55 | 0.0721 | 0.2536 | 0.5180 | 0.0001 | 0.628 |
| 16 | 2.69 | 0.0299 | 0.1206 | 0.2517 | 0.0001 | 1.32 |
| 17 | 2.74 | 0.0198 | 0.0818 | 0.1710 | 0.0002 | 1.94 |
| 18 | 2.86 | 0.0430 | 0.1619 | 0.3340 | 0.0001 | 0.983 |
| 19 | 2.98 | 0.0317 | 0.1204 | 0.2490 | 0.0001 | 1.32 |
| 20 | 3.06 | 0.0408 | 0.1539 | 0.3185 | 0.0000 | 1.03 |
| 21 | 3.24 | 0.0426 | 0.1617 | 0.3352 | 0.0002 | 0.983 |
| 22 | 3.27 | 0.0382 | 0.1418 | 0.2947 | 0.0001 | 1.12 |
| 23 | 3.38 | 0.0445 | 0.1673 | 0.3462 | 0.0001 | 0.951 |
| 24 | 3.49 | 0.0423 | 0.1576 | 0.3262 | 0.0001 | 1.01 |
| 25 | 3.59 | 0.0436 | 0.1654 | 0.3439 | 0.0002 | 0.961 |
| 26 | 3.75 | 0.0384 | 0.1469 | 0.3069 | 0.0002 | 1.08 |
| 27 | 3.77 | 0.0425 | 0.1598 | 0.3313 | 0.0002 | 0.995 |
| 28 | 3.82 | 0.0490 | 0.1815 | 0.3762 | 0.0001 | 0.876 |
| 29 | 3.97 | 0.0473 | 0.1741 | 0.3613 | 0.0003 | 0.913 |
| 30 | 4.13 | 0.0446 | 0.1714 | 0.3571 | 0.0000 | 0.928 |
| 31 | 4.15 | 0.0466 | 0.1769 | 0.3681 | 0.0003 | 0.898 |
| 32 | 4.24 | 0.0548 | 0.2020 | 0.4198 | 0.0001 | 0.788 |
| 33 | 4.33 | 0.0489 | 0.1825 | 0.3802 | 0.0001 | 0.872 |
| 34 | 4.48 | 0.0466 | 0.1802 | 0.3765 | 0.0002 | 0.882 |
| 35 | 4.57 | 0.0524 | 0.1971 | 0.4093 | 0.0001 | 0.807 |
| 36 | 4.60 | 0.0632 | 0.2368 | 0.4942 | 0.0002 | 0.672 |
| 37 | 4.68 | 0.0510 | 0.1938 | 0.4060 | 0.0001 | 0.821 |
| 38 | 4.76 | 0.0443 | 0.1686 | 0.3522 | 0.0005 | 0.941 |
| 39 | 4.77 | 0.0430 | 0.1694 | 0.3562 | 0.0005 | 0.936 |
| 40 | 4.86 | 0.0627 | 0.2267 | 0.4688 | 0.0001 | 0.702 |
| 41 | 4.88 | 0.0629 | 0.2280 | 0.4722 | 0.0002 | 0.697 |
| 42 | 5.10 | 0.0618 | 0.2213 | 0.4584 | 0.0001 | 0.719 |
| 43 | 5.14 | 0.0575 | 0.2111 | 0.4386 | 0.0005 | 0.752 |
| 44 | 5.20 | 0.0760 | 0.2618 | 0.5393 | 0.0001 | 0.608 |
| 45 | 5.26 | 0.0726 | 0.2423 | 0.4973 | 0.0001 | 0.657 |
| 46 | 5.33 | 0.0537 | 0.1932 | 0.4012 | 0.0004 | 0.822 |
| 47 | 5.38 | 0.0585 | 0.2058 | 0.4269 | 0.0001 | 0.773 |
| 48 | 5.45 | 0.0637 | 0.2237 | 0.4623 | 0.0000 | 0.711 |
| 49 | 5.52 | 0.0510 | 0.1869 | 0.3903 | 0.0005 | 0.849 |
| 50 | 5.53 | 0.0552 | 0.2034 | 0.4237 | 0.0001 | 0.782 |
| 51 | 5.69 | 0.0584 | 0.2086 | 0.4323 | 0.0003 | 0.762 |
| 52 | 5.74 | 0.0789 | 0.2627 | 0.5372 | 0.0003 | 0.605 |
| 53 | 5.77 | 0.0579 | 0.2121 | 0.4424 | 0.0002 | 0.750 |
| 54 | 5.83 | 0.0704 | 0.2396 | 0.4936 | 0.0003 | 0.663 |
| 55 | 5.88 | 0.0612 | 0.2135 | 0.4415 | 0.0004 | 0.744 |
| 56 | 5.89 | 0.0620 | 0.2207 | 0.4578 | 0.0002 | 0.720 |
| 57 | 5.95 | 0.0534 | 0.1920 | 0.4001 | 0.0006 | 0.826 |
| 58 | 6.01 | 0.0804 | 0.2767 | 0.5703 | 0.0002 | 0.575 |
| 59 | 6.13 | 0.0720 | 0.2536 | 0.5265 | 0.0006 | 0.626 |
| 60 | 6.22 | 0.0737 | 0.2458 | 0.5044 | 0.0001 | 0.647 |
| 61 | 6.24 | 0.0819 | 0.2666 | 0.5462 | 0.0002 | 0.596 |
| 62 | 6.34 | 0.0626 | 0.2196 | 0.4558 | 0.0003 | 0.724 |
| 63 | 6.37 | 0.0735 | 0.2561 | 0.5291 | 0.0003 | 0.621 |
| 64 | 6.43 | 0.0552 | 0.2004 | 0.4190 | 0.0004 | 0.793 |
| 65 | 6.48 | 0.0681 | 0.2414 | 0.5012 | 0.0002 | 0.659 |
| 66 | 6.55 | 0.0590 | 0.1997 | 0.4125 | 0.0001 | 0.796 |
| 67 | 6.64 | 0.0634 | 0.2194 | 0.4547 | 0.0004 | 0.724 |
| 68 | 6.70 | 0.0725 | 0.2458 | 0.5081 | 0.0005 | 0.646 |
| 69 | 6.77 | 0.0713 | 0.2384 | 0.4908 | 0.0001 | 0.667 |
| 70 | 6.87 | 0.0687 | 0.2299 | 0.4741 | 0.0001 | 0.692 |
| 71 | 6.94 | 0.0809 | 0.2598 | 0.5325 | 0.0002 | 0.612 |
| 72 | 7.00 | 0.0814 | 0.2669 | 0.5485 | 0.0002 | 0.596 |
| 73 | 7.08 | 0.0734 | 0.2386 | 0.4907 | 0.0005 | 0.666 |
| 74 | 7.14 | 0.1047 | 0.3377 | 0.6922 | 0.0005 | 0.471 |
| 75 | 7.26 | 0.0730 | 0.2464 | 0.5097 | 0.0002 | 0.646 |
| 76 | 7.33 | 0.0836 | 0.2734 | 0.5619 | 0.0002 | 0.582 |
| 77 | 7.39 | 0.0663 | 0.2169 | 0.4472 | 0.0004 | 0.732 |
| 78 | 7.49 | 0.0739 | 0.2498 | 0.5171 | 0.0006 | 0.636 |
| 79 | 7.55 | 0.0816 | 0.2611 | 0.5358 | 0.0003 | 0.609 |
| 80 | 7.59 | 0.0829 | 0.2684 | 0.5513 | 0.0001 | 0.593 |
| 81 | 7.70 | 0.0713 | 0.2264 | 0.4635 | 0.0005 | 0.701 |
| 82 | 7.72 | 0.0821 | 0.2662 | 0.5488 | 0.0007 | 0.596 |
| 83 | 7.76 | 0.1073 | 0.3242 | 0.6566 | 0.0002 | 0.491 |
| 84 | 7.80 | 0.0769 | 0.2474 | 0.5084 | 0.0005 | 0.642 |
| 85 | 7.97 | 0.1367 | 0.4010 | 0.8066 | 0.0002 | 0.397 |
| 86 | 8.04 | 0.0782 | 0.2395 | 0.4889 | 0.0004 | 0.663 |
| 87 | 8.07 | 0.0980 | 0.3004 | 0.6112 | 0.0003 | 0.529 |
| 88 | 8.11 | 0.0752 | 0.2495 | 0.5152 | 0.0003 | 0.637 |
| 89 | 8.16 | 0.0899 | 0.2790 | 0.5706 | 0.0004 | 0.570 |
| 90 | 8.25 | 0.0819 | 0.2631 | 0.5409 | 0.0006 | 0.603 |
| 91 | 8.37 | 0.1010 | 0.3143 | 0.6427 | 0.0006 | 0.505 |
| 92 | 8.40 | 0.0932 | 0.2964 | 0.6073 | 0.0003 | 0.537 |
| 93 | 8.52 | 0.0902 | 0.2633 | 0.5323 | 0.0001 | 0.604 |
| 94 | 8.60 | 0.1097 | 0.3313 | 0.6744 | 0.0006 | 0.480 |
| 95 | 8.66 | 0.0954 | 0.2970 | 0.6070 | 0.0005 | 0.535 |
| 96 | 8.75 | 0.1034 | 0.3044 | 0.6164 | 0.0003 | 0.522 |
| 97 | 8.84 | 0.0976 | 0.2933 | 0.5967 | 0.0005 | 0.542 |
| 98 | 8.92 | 0.0938 | 0.2813 | 0.5722 | 0.0013 | 0.563 |
| 99 | 8.99 | 0.0902 | 0.2771 | 0.5664 | 0.0003 | 0.574 |
| 100 | 9.22 | 0.1247 | 0.3869 | 0.7923 | 0.0002 | 0.411 |
| 101 | 9.30 | 0.1197 | 0.3652 | 0.7455 | 0.0007 | 0.435 |
| 102 | 9.35 | 0.1110 | 0.3306 | 0.6737 | 0.0008 | 0.480 |
| 103 | 9.50 | 0.1147 | 0.3531 | 0.7228 | 0.0010 | 0.450 |
| 104 | 9.68 | 0.1238 | 0.3650 | 0.7405 | 0.0008 | 0.435 |
| 105 | 9.72 | 0.1074 | 0.3213 | 0.6556 | 0.0008 | 0.494 |
| 106 | 9.88 | 0.1118 | 0.3244 | 0.6587 | 0.0012 | 0.489 |
| 107 | 10.06 | 0.1035 | 0.3038 | 0.6171 | 0.0003 | 0.523 |
| 108 | 10.08 | 0.1109 | 0.3201 | 0.6476 | 0.0009 | 0.496 |
| 109 | 10.34 | 0.1325 | 0.3679 | 0.7406 | 0.0011 | 0.431 |
| 110 | 10.45 | 0.1641 | 0.4614 | 0.9297 | 0.0030 | 0.343 |
| 111 | 10.55 | 0.1725 | 0.4916 | 0.9926 | 0.0007 | 0.323 |
| 112 | 10.68 | 0.1278 | 0.3602 | 0.7252 | 0.0005 | 0.441 |
| 113 | 10.83 | 0.2959 | 0.8102 | 1.6252 | 0.0004 | 0.196 |
| 114 | 10.97 | 0.1716 | 0.4600 | 0.9230 | 0.0007 | 0.345 |
| 115 | 11.18 | 0.2138 | 0.5719 | 1.1459 | 0.0011 | 0.278 |
| 116 | 11.36 | 0.1880 | 0.5484 | 1.1180 | 0.0002 | 0.290 |
| 117 | 11.56 | 0.2214 | 0.6070 | 1.2184 | 0.0008 | 0.262 |
| 118 | 11.70 | 0.1824 | 0.4740 | 0.9457 | 0.0014 | 0.335 |
| 119 | 12.04 | 0.2679 | 0.7022 | 1.4029 | 0.0007 | 0.226 |
| 120 | 12.19 | 0.3171 | 0.7978 | 1.5806 | 0.0009 | 0.199 |
| 121 | 12.28 | 0.2532 | 0.6398 | 1.2702 | 0.0005 | 0.249 |
| 122 | 12.32 | 0.3450 | 0.8739 | 1.7291 | 0.0008 | 0.182 |
| 123 | 12.42 | 0.1932 | 0.4908 | 0.9774 | 0.0007 | 0.324 |
| 124 | 12.50 | 0.3582 | 0.9101 | 1.8030 | 0.0006 | 0.175 |
| 125 | 12.54 | 0.2946 | 0.7145 | 1.4083 | 0.0007 | 0.223 |
| 126 | 12.70 | 0.2005 | 0.5090 | 1.0120 | 0.0000 | 0.313 |
| 127 | 12.77 | 0.2938 | 0.7349 | 1.4559 | 0.0010 | 0.216 |
| 128 | 13.20 | 0.2407 | 0.6035 | 1.1959 | 0.0002 | 0.264 |
| 129 | 13.48 | 0.2268 | 0.5564 | 1.1019 | 0.0001 | 0.286 |
| 130 | 14.02 | 0.2938 | 0.6927 | 1.3564 | 0.0002 | 0.230 |
| 131 | 14.19 | 0.2204 | 0.5333 | 1.0550 | 0.0000 | 0.298 |
| 132 | 14.24 | 0.2337 | 0.5525 | 1.0843 | 0.0004 | 0.288 |
| 133 | 14.50 | 0.1851 | 0.4405 | 0.8674 | 0.0006 | 0.361 |
| 134 | 14.68 | 0.1648 | 0.4119 | 0.8195 | 0.0006 | 0.386 |
| 135 | 14.81 | 0.2100 | 0.5045 | 0.9974 | 0.0003 | 0.315 |
| 136 | 14.89 | 0.2373 | 0.6013 | 1.1957 | 0.0003 | 0.265 |
| 137 | 15.16 | 0.1952 | 0.4273 | 0.8244 | 0.0000 | 0.372 |
| 138 | 15.19 | 0.2688 | 0.5666 | 1.0826 | 0.0004 | 0.281 |
| 139 | 15.36 | 0.2847 | 0.6257 | 1.2101 | 0.0010 | 0.254 |
| 140 | 15.51 | 0.2441 | 0.5144 | 0.9844 | 0.0002 | 0.309 |
| 141 | 15.52 | 0.2748 | 0.6174 | 1.2008 | 0.0005 | 0.258 |
| 142 | 15.67 | 0.2307 | 0.5449 | 1.0719 | 0.0021 | 0.291 |
| 143 | 15.82 | 0.2452 | 0.5276 | 1.0166 | 0.0001 | 0.302 |
| 144 | 16.20 | 0.2196 | 0.4829 | 0.9336 | 0.0001 | 0.330 |
| 145 | 16.25 | 0.2264 | 0.4484 | 0.8444 | 0.0004 | 0.355 |
| 146 | 16.43 | 0.1586 | 0.3667 | 0.7179 | 0.0002 | 0.434 |
| 147 | 16.86 | 0.2294 | 0.5120 | 0.9912 | 0.0003 | 0.311 |
| 148 | 17.66 | 0.3995 | 0.8424 | 1.5997 | 0.0002 | 0.189 |
| 149 | 17.69 | 0.2451 | 0.5560 | 1.0748 | 0.0060 | 0.283 |
| 150 | 17.94 | 0.2488 | 0.5072 | 0.9596 | 0.0008 | 0.313 |
| 151 | 18.04 | 0.2274 | 0.5080 | 0.9801 | 0.0027 | 0.312 |
| 152 | 18.17 | 0.2818 | 0.5433 | 1.0148 | 0.0010 | 0.292 |
| 153 | 18.40 | 0.2704 | 0.5377 | 1.0103 | 0.0006 | 0.296 |
| 154 | 18.64 | 0.3544 | 0.6414 | 1.1773 | 0.0000 | 0.248 |
| 155 | 18.86 | 0.4039 | 0.7274 | 1.3320 | 0.0001 | 0.219 |
| 156 | 19.17 | 0.2070 | 0.3657 | 0.6673 | 0.0020 | 0.433 |
| 157 | 19.67 | 0.3213 | 0.5730 | 1.0445 | 0.0009 | 0.277 |
| 158 | 19.88 | 0.3176 | 0.5704 | 1.0412 | 0.0004 | 0.279 |
| 159 | 20.12 | 0.3733 | 0.6428 | 1.1626 | 0.0004 | 0.247 |
| 160 | 20.56 | 0.2339 | 0.4035 | 0.7290 | 0.0040 | 0.391 |
| 161 | 20.57 | 0.2760 | 0.4758 | 0.8599 | 0.0019 | 0.333 |
| 162 | 20.96 | 0.0947 | 0.1605 | 0.2884 | 0.0003 | 0.990 |
| 163 | 21.19 | 0.0752 | 0.1310 | 0.2366 | 0.0000 | 1.21 |
| 164 | 22.21 | 0.0519 | 0.0871 | 0.1557 | 0.0000 | 1.83 |
| 165 | 22.46 | 0.0490 | 0.0831 | 0.1490 | 0.0000 | 1.91 |
| 166 | 23.06 | 0.0880 | 0.1384 | 0.2425 | 0.0042 | 1.12 |
| 167 | 23.27 | 0.1071 | 0.1710 | 0.3005 | 0.0000 | 0.931 |
| 168 | 24.05 | 0.1055 | 0.1662 | 0.2905 | 0.0064 | 0.922 |

Over the whole mesh at 300 K, with the branches numbered by frequency and the means weighted by heat capacity:

| Branch | Mean THz | Heat capacity (kJ/(m³ K)) | Mean speed (km/s) | Mean width (THz) | Particle conductivity (mW/(m K)) |
| --- | --- | --- | --- | --- | --- |
| 1 | 1.04 | 16.1 | 2.253 | 0.0949 | 125.9 |
| 2 | 1.26 | 19.2 | 1.749 | 0.0858 | 157.6 |
| 3 | 1.49 | 19.2 | 1.585 | 0.1147 | 34.0 |
| 4 | 1.67 | 19.4 | 1.101 | 0.1057 | 21.9 |
| 5 | 1.83 | 19.4 | 1.017 | 0.1147 | 14.2 |
| 6 | 1.96 | 19.4 | 1.210 | 0.1211 | 21.5 |
| 7 | 2.06 | 19.3 | 1.033 | 0.1069 | 16.1 |
| 8 | 2.18 | 19.3 | 1.244 | 0.1072 | 28.3 |
| 9 | 2.28 | 19.3 | 0.691 | 0.1072 | 6.1 |
| 10 | 2.38 | 19.3 | 0.943 | 0.1053 | 13.4 |
| 11 | 2.48 | 19.3 | 0.801 | 0.1119 | 8.6 |
| 12 | 2.57 | 19.2 | 0.691 | 0.1137 | 6.3 |
| 13 | 2.66 | 19.2 | 0.762 | 0.1206 | 7.4 |
| 14 | 2.75 | 19.2 | 0.770 | 0.1280 | 6.1 |
| 15 | 2.83 | 19.2 | 0.818 | 0.1367 | 6.1 |
| 16 | 2.92 | 19.2 | 0.833 | 0.1368 | 7.1 |
| 17 | 3.00 | 19.2 | 0.834 | 0.1442 | 6.7 |
| 18 | 3.10 | 19.1 | 0.706 | 0.1386 | 4.6 |
| 19 | 3.18 | 19.1 | 0.650 | 0.1464 | 3.8 |
| 20 | 3.27 | 19.1 | 0.630 | 0.1538 | 3.5 |
| 21 | 3.35 | 19.1 | 0.641 | 0.1582 | 3.4 |
| 22 | 3.43 | 19.0 | 0.584 | 0.1587 | 2.7 |
| 23 | 3.51 | 19.0 | 0.702 | 0.1672 | 3.6 |
| 24 | 3.60 | 19.0 | 0.567 | 0.1675 | 2.4 |
| 25 | 3.68 | 19.0 | 0.684 | 0.1685 | 3.2 |
| 26 | 3.76 | 18.9 | 0.558 | 0.1691 | 2.2 |
| 27 | 3.84 | 18.9 | 0.630 | 0.1793 | 2.9 |
| 28 | 3.94 | 18.9 | 0.556 | 0.1867 | 1.9 |
| 29 | 4.02 | 18.9 | 0.491 | 0.1851 | 1.6 |
| 30 | 4.10 | 18.8 | 0.537 | 0.1841 | 1.9 |
| 31 | 4.19 | 18.8 | 0.522 | 0.1896 | 1.7 |
| 32 | 4.27 | 18.8 | 0.444 | 0.1893 | 1.2 |
| 33 | 4.34 | 18.8 | 0.378 | 0.1933 | 0.9 |
| 34 | 4.41 | 18.7 | 0.444 | 0.1892 | 1.3 |
| 35 | 4.48 | 18.7 | 0.419 | 0.1945 | 1.1 |
| 36 | 4.55 | 18.7 | 0.412 | 0.1959 | 1.1 |
| 37 | 4.62 | 18.7 | 0.393 | 0.1963 | 0.9 |
| 38 | 4.69 | 18.6 | 0.454 | 0.1983 | 1.2 |
| 39 | 4.76 | 18.6 | 0.440 | 0.1991 | 1.1 |
| 40 | 4.83 | 18.6 | 0.418 | 0.2022 | 1.0 |
| 41 | 4.90 | 18.5 | 0.439 | 0.2090 | 1.1 |
| 42 | 4.99 | 18.5 | 0.394 | 0.2108 | 0.9 |
| 43 | 5.07 | 18.5 | 0.356 | 0.2104 | 0.7 |
| 44 | 5.15 | 18.5 | 0.358 | 0.2204 | 0.7 |
| 45 | 5.22 | 18.4 | 0.369 | 0.2158 | 0.7 |
| 46 | 5.29 | 18.4 | 0.398 | 0.2163 | 0.8 |
| 47 | 5.36 | 18.4 | 0.425 | 0.2157 | 1.1 |
| 48 | 5.42 | 18.3 | 0.362 | 0.2159 | 0.7 |
| 49 | 5.50 | 18.3 | 0.350 | 0.2279 | 0.6 |
| 50 | 5.56 | 18.3 | 0.386 | 0.2285 | 0.8 |
| 51 | 5.63 | 18.3 | 0.302 | 0.2216 | 0.5 |
| 52 | 5.70 | 18.2 | 0.347 | 0.2266 | 0.6 |
| 53 | 5.76 | 18.2 | 0.409 | 0.2241 | 0.9 |
| 54 | 5.83 | 18.2 | 0.377 | 0.2302 | 0.7 |
| 55 | 5.90 | 18.1 | 0.405 | 0.2296 | 0.9 |
| 56 | 5.97 | 18.1 | 0.367 | 0.2355 | 0.7 |
| 57 | 6.04 | 18.1 | 0.386 | 0.2254 | 0.8 |
| 58 | 6.12 | 18.0 | 0.494 | 0.2227 | 1.3 |
| 59 | 6.20 | 18.0 | 0.432 | 0.2364 | 0.9 |
| 60 | 6.28 | 18.0 | 0.504 | 0.2274 | 1.2 |
| 61 | 6.36 | 17.9 | 0.476 | 0.2371 | 1.1 |
| 62 | 6.43 | 17.9 | 0.414 | 0.2336 | 0.8 |
| 63 | 6.50 | 17.9 | 0.409 | 0.2353 | 0.8 |
| 64 | 6.57 | 17.8 | 0.443 | 0.2298 | 1.0 |
| 65 | 6.63 | 17.8 | 0.395 | 0.2431 | 0.7 |
| 66 | 6.70 | 17.8 | 0.448 | 0.2474 | 0.9 |
| 67 | 6.78 | 17.7 | 0.484 | 0.2566 | 1.0 |
| 68 | 6.86 | 17.7 | 0.447 | 0.2570 | 0.9 |
| 69 | 6.91 | 17.6 | 0.408 | 0.2557 | 0.8 |
| 70 | 6.98 | 17.6 | 0.478 | 0.2538 | 1.1 |
| 71 | 7.04 | 17.6 | 0.449 | 0.2594 | 0.9 |
| 72 | 7.10 | 17.5 | 0.432 | 0.2565 | 0.8 |
| 73 | 7.18 | 17.5 | 0.444 | 0.2565 | 0.9 |
| 74 | 7.25 | 17.5 | 0.407 | 0.2665 | 0.7 |
| 75 | 7.32 | 17.4 | 0.298 | 0.2639 | 0.4 |
| 76 | 7.38 | 17.4 | 0.407 | 0.2616 | 0.7 |
| 77 | 7.46 | 17.4 | 0.428 | 0.2657 | 0.8 |
| 78 | 7.52 | 17.3 | 0.453 | 0.2650 | 0.9 |
| 79 | 7.58 | 17.3 | 0.476 | 0.2656 | 0.9 |
| 80 | 7.63 | 17.3 | 0.456 | 0.2668 | 0.9 |
| 81 | 7.70 | 17.2 | 0.425 | 0.2632 | 0.9 |
| 82 | 7.77 | 17.2 | 0.407 | 0.2616 | 0.7 |
| 83 | 7.83 | 17.2 | 0.386 | 0.2680 | 0.6 |
| 84 | 7.90 | 17.1 | 0.369 | 0.2666 | 0.6 |
| 85 | 7.97 | 17.1 | 0.323 | 0.2933 | 0.4 |
| 86 | 8.04 | 17.0 | 0.294 | 0.3088 | 0.3 |
| 87 | 8.09 | 17.0 | 0.342 | 0.2931 | 0.4 |
| 88 | 8.17 | 17.0 | 0.316 | 0.2938 | 0.4 |
| 89 | 8.23 | 16.9 | 0.347 | 0.3044 | 0.4 |
| 90 | 8.30 | 16.9 | 0.322 | 0.2979 | 0.4 |
| 91 | 8.38 | 16.8 | 0.358 | 0.2882 | 0.5 |
| 92 | 8.47 | 16.8 | 0.389 | 0.2949 | 0.6 |
| 93 | 8.55 | 16.7 | 0.459 | 0.2998 | 0.9 |
| 94 | 8.64 | 16.7 | 0.468 | 0.3051 | 0.9 |
| 95 | 8.71 | 16.6 | 0.373 | 0.3017 | 0.5 |
| 96 | 8.79 | 16.6 | 0.443 | 0.3088 | 0.8 |
| 97 | 8.89 | 16.5 | 0.316 | 0.3087 | 0.4 |
| 98 | 8.97 | 16.5 | 0.421 | 0.3250 | 0.6 |
| 99 | 9.06 | 16.4 | 0.416 | 0.3209 | 0.6 |
| 100 | 9.18 | 16.4 | 0.432 | 0.3356 | 0.6 |
| 101 | 9.31 | 16.3 | 0.473 | 0.3673 | 0.7 |
| 102 | 9.42 | 16.2 | 0.571 | 0.3849 | 1.0 |
| 103 | 9.54 | 16.1 | 0.613 | 0.4040 | 1.1 |
| 104 | 9.65 | 16.1 | 0.551 | 0.4098 | 0.8 |
| 105 | 9.78 | 16.0 | 0.462 | 0.3972 | 0.5 |
| 106 | 9.87 | 15.9 | 0.485 | 0.3730 | 0.7 |
| 107 | 9.99 | 15.8 | 0.610 | 0.3794 | 1.2 |
| 108 | 10.09 | 15.8 | 0.498 | 0.3819 | 0.8 |
| 109 | 10.23 | 15.7 | 0.415 | 0.3876 | 0.5 |
| 110 | 10.40 | 15.6 | 0.582 | 0.5003 | 0.8 |
| 111 | 10.48 | 15.5 | 0.575 | 0.5099 | 0.7 |
| 112 | 10.57 | 15.5 | 0.635 | 0.4516 | 0.9 |
| 113 | 10.70 | 15.4 | 0.710 | 0.5253 | 0.9 |
| 114 | 10.88 | 15.3 | 0.653 | 0.5109 | 0.8 |
| 115 | 11.04 | 15.2 | 0.975 | 0.5282 | 1.8 |
| 116 | 11.17 | 15.1 | 1.001 | 0.5321 | 1.8 |
| 117 | 11.32 | 15.0 | 0.837 | 0.5724 | 1.4 |
| 118 | 11.49 | 14.8 | 0.609 | 0.5512 | 1.1 |
| 119 | 11.64 | 14.7 | 0.653 | 0.5723 | 1.0 |
| 120 | 11.82 | 14.6 | 0.602 | 0.6147 | 0.7 |
| 121 | 12.01 | 14.5 | 0.690 | 0.5646 | 1.0 |
| 122 | 12.15 | 14.4 | 0.481 | 0.5676 | 0.4 |
| 123 | 12.36 | 14.2 | 0.284 | 0.6026 | 0.1 |
| 124 | 12.48 | 14.2 | 0.273 | 0.6262 | 0.1 |
| 125 | 12.62 | 14.1 | 0.398 | 0.5965 | 0.2 |
| 126 | 12.75 | 14.0 | 0.434 | 0.6339 | 0.3 |
| 127 | 12.91 | 13.8 | 0.696 | 0.8601 | 0.4 |
| 128 | 13.29 | 13.6 | 0.385 | 0.6127 | 0.3 |
| 129 | 13.56 | 13.4 | 0.681 | 0.5843 | 0.7 |
| 130 | 13.81 | 13.2 | 0.617 | 0.5770 | 0.7 |
| 131 | 14.01 | 13.1 | 0.462 | 0.5591 | 0.3 |
| 132 | 14.24 | 12.9 | 0.429 | 0.5402 | 0.3 |
| 133 | 14.51 | 12.7 | 0.239 | 0.4869 | 0.1 |
| 134 | 14.67 | 12.6 | 0.362 | 0.5324 | 0.2 |
| 135 | 14.82 | 12.5 | 0.350 | 0.5445 | 0.2 |
| 136 | 14.96 | 12.4 | 0.283 | 0.4887 | 0.1 |
| 137 | 15.09 | 12.3 | 0.396 | 0.5327 | 0.2 |
| 138 | 15.24 | 12.2 | 0.255 | 0.5603 | 0.1 |
| 139 | 15.34 | 12.1 | 0.278 | 0.5374 | 0.1 |
| 140 | 15.45 | 12.0 | 0.416 | 0.5780 | 0.2 |
| 141 | 15.58 | 11.9 | 0.437 | 0.5688 | 0.4 |
| 142 | 15.75 | 11.8 | 0.610 | 0.5985 | 0.5 |
| 143 | 15.93 | 11.7 | 0.538 | 0.4801 | 0.5 |
| 144 | 16.12 | 11.5 | 0.787 | 0.5032 | 1.1 |
| 145 | 16.35 | 11.4 | 0.657 | 0.5459 | 0.5 |
| 146 | 16.56 | 11.2 | 0.853 | 0.5727 | 0.9 |
| 147 | 16.86 | 11.0 | 0.704 | 0.5552 | 0.7 |
| 148 | 17.24 | 10.7 | 1.452 | 0.5637 | 2.9 |
| 149 | 17.77 | 10.4 | 0.792 | 0.4557 | 0.9 |
| 150 | 18.11 | 10.1 | 0.984 | 0.5373 | 1.1 |
| 151 | 18.33 | 10.0 | 0.850 | 0.5567 | 0.8 |
| 152 | 18.61 | 9.8 | 0.908 | 0.6846 | 0.8 |
| 153 | 18.86 | 9.6 | 0.668 | 0.6758 | 0.4 |
| 154 | 19.08 | 9.5 | 0.615 | 0.5628 | 0.5 |
| 155 | 19.41 | 9.2 | 1.221 | 0.5751 | 2.0 |
| 156 | 19.66 | 9.1 | 1.037 | 0.5345 | 1.3 |
| 157 | 19.87 | 8.9 | 0.973 | 0.5505 | 0.9 |
| 158 | 20.10 | 8.8 | 0.703 | 0.5686 | 0.5 |
| 159 | 20.31 | 8.7 | 0.707 | 0.5099 | 0.6 |
| 160 | 20.60 | 8.5 | 0.368 | 0.4252 | 0.2 |
| 161 | 20.80 | 8.3 | 0.492 | 0.4580 | 0.3 |
| 162 | 21.06 | 8.2 | 0.256 | 0.2390 | 0.1 |
| 163 | 21.25 | 8.1 | 0.194 | 0.1871 | 0.1 |
| 164 | 22.26 | 7.5 | 0.105 | 0.1077 | 0.0 |
| 165 | 22.58 | 7.3 | 0.446 | 0.1122 | 0.9 |
| 166 | 23.07 | 7.0 | 0.225 | 0.1193 | 0.2 |
| 167 | 23.37 | 6.8 | 0.295 | 0.2150 | 0.2 |
| 168 | 23.83 | 6.6 | 0.777 | 0.1828 | 1.5 |

The heat capacity comes to 2.65 MJ/(m³ K), and the last column to 0.628 W/(m K). The mean mode moves at 0.56 km/s and has a width of 0.30 THz, against a mean spacing between branches of 24.30/168 = 0.14 THz. Weighted by the particle conductivity, the median speed is 2.07 km/s, the median lifetime 2.1 ps and the median mean free path 4.4 nm.

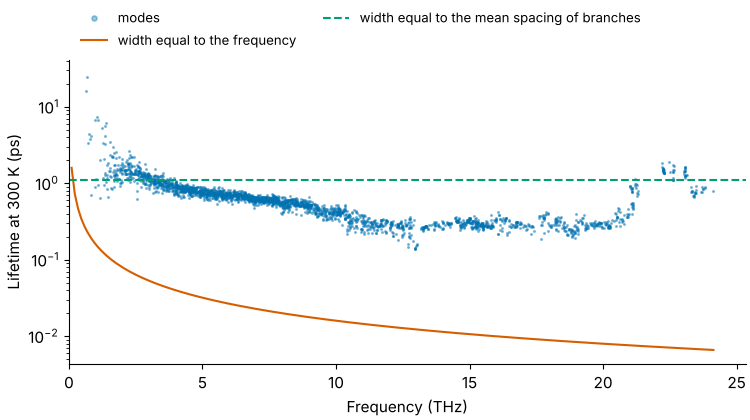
The lifetimes at 300 K of 2,500 modes of ordering F1-6, picked at random from the mesh's distinct wave vectors. Modes below the dashed line overlap their neighbours, as do some above it where branches crowd. Below the solid line a mode would hardly oscillate, and none of those drawn lies there.

#### The conductivity

Conductivities are in W/(m K). x, y and z are the Cartesian axes in which the conventional cell's unit vectors are a = (1.000, 0.000, 0.000), b = (0.427, 0.904, 0.000), c = (0.144, 0.162, 0.976).

| T (K) | xx | yy | zz | yz | xz | xy | Mean as particles | Mean between branches | Mean in total | Width ÷ frequency, capped at 100%, mean by heat capacity |
| --- | --- | --- | --- | --- | --- | --- | --- | --- | --- | --- |
| 50 | 5.293 | 7.635 | 2.779 | −0.071 | −0.299 | 0.169 | 5.151 | 0.085 | 5.236 | 0.5% |
| 100 | 2.740 | 3.289 | 1.239 | −0.033 | −0.095 | 0.077 | 2.046 | 0.377 | 2.423 | 1.3% |
| 150 | 2.251 | 2.452 | 0.974 | −0.030 | −0.055 | 0.061 | 1.281 | 0.611 | 1.892 | 2.0% |
| 200 | 2.079 | 2.146 | 0.897 | −0.029 | −0.039 | 0.054 | 0.944 | 0.764 | 1.707 | 2.7% |
| 300 | 1.917 | 1.892 | 0.865 | −0.028 | −0.025 | 0.046 | 0.628 | 0.930 | 1.558 | 4.1% |
| 400 | 1.813 | 1.763 | 0.868 | −0.028 | −0.017 | 0.041 | 0.473 | 1.008 | 1.481 | 5.4% |
| 500 | 1.731 | 1.676 | 0.876 | −0.027 | −0.012 | 0.038 | 0.381 | 1.047 | 1.428 | 6.8% |
| 600 | 1.664 | 1.610 | 0.886 | −0.026 | −0.009 | 0.035 | 0.318 | 1.068 | 1.387 | 8.1% |
| 750 | 1.583 | 1.533 | 0.898 | −0.025 | −0.005 | 0.033 | 0.255 | 1.083 | 1.338 | 10.1% |
| 900 | 1.517 | 1.472 | 0.909 | −0.024 | −0.001 | 0.031 | 0.213 | 1.086 | 1.300 | 12.1% |

At 300 K the principal values are 0.864, 1.86 and 1.95, and the terms between branches give 60% of the mean. From 300 to 600 K the mean goes as T to the power −0.17, where particles with a classical heat capacity would give −1. The value at 50 K hangs on few modes, and is the least sure.

With the heat capacity C, the mean conductivity gives the diffusivity κ/C, which sets how fast a change of temperature spreads, and the effusivity √(κC), which sets how much heat a surface takes up.

| T (K) | κ (W/(m K)) | C (MJ/(m³ K)) | Diffusivity (mm²/s) | Effusivity (W √s/(m² K)) |
| --- | --- | --- | --- | --- |
| 100 | 2.42 | 1.23 | 1.97 | 1730 |
| 300 | 1.56 | 2.65 | 0.588 | 2030 |
| 600 | 1.39 | 3.08 | 0.450 | 2070 |

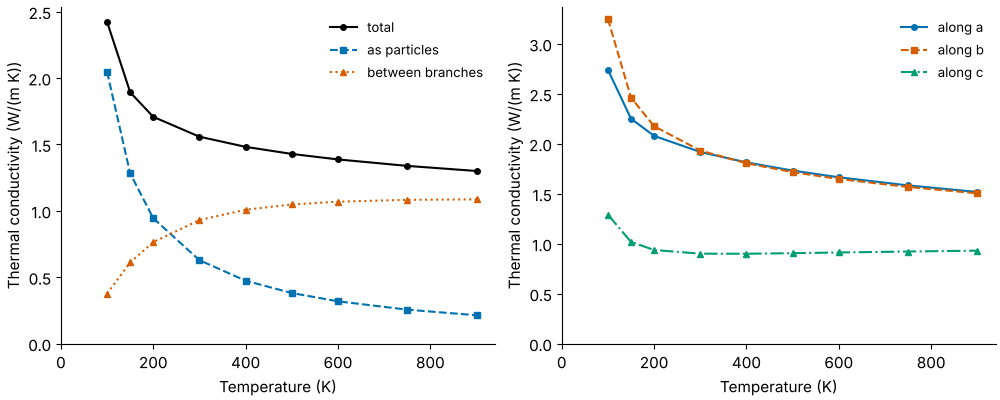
The lattice's thermal conductivity of ordering F1-6, from the first run (on a mesh, with Lorentzian lines), as the mean over directions with its two parts (left), and in total along the conventional cell's axes (right).

#### Which phonons carry it

| Frequency (THz) | Particle conductivity at 300 K (mW/(m K)) |
| --- | --- |
| 0.00 to 1.21 | 248.0 |
| 1.21 to 2.42 | 190.0 |
| 2.42 to 3.64 | 73.5 |
| 3.64 to 4.85 | 24.8 |
| 4.85 to 6.06 | 13.1 |
| 6.06 to 7.27 | 15.8 |
| 7.27 to 8.49 | 10.9 |
| 8.49 to 9.70 | 9.0 |
| 9.70 to 10.91 | 7.8 |
| 10.91 to 12.12 | 8.6 |
| 12.12 to 13.34 | 1.8 |
| 13.34 to 14.55 | 2.1 |
| 14.55 to 15.76 | 2.0 |
| 15.76 to 16.97 | 3.7 |
| 16.97 to 18.19 | 4.9 |
| 18.19 to 19.40 | 4.4 |
| 19.40 to 20.61 | 3.7 |
| 20.61 to 21.82 | 0.6 |
| 21.82 to 23.04 | 1.0 |
| 23.04 to 24.25 | 1.8 |

| Mean free path up to (nm) | Share of the particle conductivity |
| --- | --- |
| 0.12 | 0.4% |
| 0.24 | 3.3% |
| 0.48 | 12.7% |
| 0.96 | 21.9% |
| 1.9 | 33.8% |
| 3.9 | 46.5% |
| 7.7 | 56.4% |
| 15 | 68.2% |
| 31 | 85.9% |

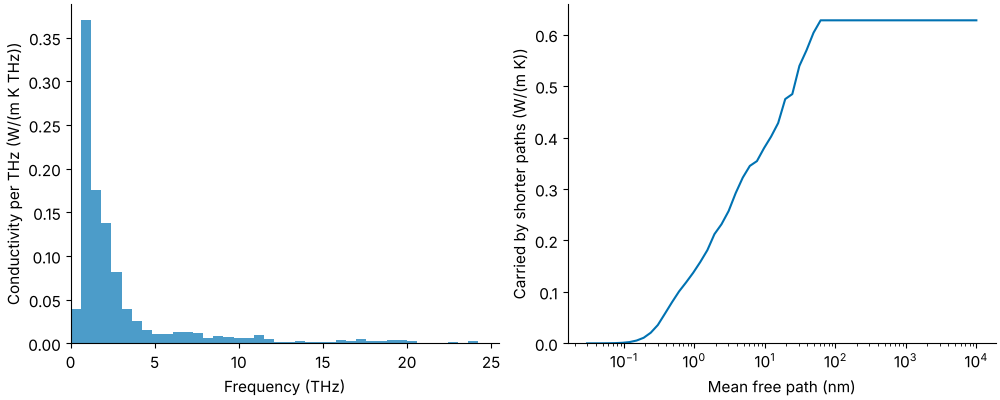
Which phonons of ordering F1-6 carry the particle part of the conductivity at 300 K, by frequency (left) and accumulated over mean free path (right). Half of it comes from under 1.4 THz, and half from paths shorter than 4.4 nm.

Walls a distance L apart add a rate of about v/L to each mode. This is the mean conductivity with them, taking the terms between branches as unchanged, beside that of an isotopically pure crystal.

| T (K) | Large crystal | L = 10 nm | L = 30 nm | L = 100 nm | L = 1,000 nm | No isotopes |
| --- | --- | --- | --- | --- | --- | --- |
| 100 | 2.42 | 1.06 | 1.43 | 1.83 | 2.31 | 2.43 |
| 300 | 1.56 | 1.32 | 1.42 | 1.50 | 1.55 | 1.56 |
| 600 | 1.39 | 1.30 | 1.34 | 1.37 | 1.38 | 1.39 |

#### Convergence

At 300 K, as means over directions in W/(m K):

| Run | Wave vectors | Range of the constants (Å) | As particles | Between branches | Total |
| --- | --- | --- | --- | --- | --- |
| Main | 75 | 5.26 | 0.628 | 0.930 | 1.558 |
| Coarser mesh | 32 | 5.26 | 0.408 | 0.957 | 1.365 |
| Coarser mesh and shorter range | 32 | 4.32 | 0.368 | 0.961 | 1.329 |

The bar below also uses the test against r²SCAN+rVV10 that was made for the thermal expansion, in which the potential's harmonic forces were 0.98 times DFT's, and its anharmonic ones 0.98 times.

The runs' differences give an error bar on the mean at 300 K. Where the finer mesh gives more, what a mesh misses is taken to go as its spacing. The particle part goes as the harmonic constants to the power 3.5, over the square of the cubic ones, and the coherence roughly as the root of the harmonic ones. Scaling each set to match DFT's forces gives the last two rows.

| Source | Arithmetic | Change (W/(m K)) |
| --- | --- | --- |
| Mesh, carried on to an endless one | (1.558 − 1.365)/(∛(75/32) − 1) | 0.588 |
| Range of the constants | 1.329 − 1.365 | −0.036 |
| The potential against DFT, in the particle part | 0.628 × (0.98²/0.98^3.5 − 1) | 0.019 |
| The potential against DFT, in the coherence | 0.930 × (1/√0.98 − 1) | 0.009 |

The root of the sum of their squares is 0.589 W/(m K).

A finite mesh misses the longest sound waves, and relaxation times treat collisions that keep the crystal momentum as if they resisted the flow. Both tend to make the value too low, and leaving out four-phonon scattering and defects makes it too high.

### Ordering F1-1

The structure (56 atoms in the primitive cell) is at rest in the potential, and its harmonic constants come from a supercell of 3416 atoms.

#### How anharmonic it is

Six supercells were drawn at each temperature from the harmonic phonons' own distribution of displacements, with zero-point motion and without modes under 0.3 THz. The measure is the rms of the force that the harmonic constants miss, over the rms of the whole force. The test's supercell is smaller than the phonons', and has harmonic constants of its own. Perturbation theory is taken here to be rough where that passes 0.4.

| T (K) | All atoms | F | Ti | Mn | Fe | Zr | Sn |
| --- | --- | --- | --- | --- | --- | --- | --- |
| 100 | 0.211 | 0.202 | 0.227 | 0.201 | 0.265 | 0.190 | 0.231 |
| 300 | 0.299 | 0.298 | 0.343 | 0.289 | 0.267 | 0.257 | 0.310 |
| 600 | 0.447 | 0.467 | 0.464 | 0.435 | 0.379 | 0.320 | 0.439 |

#### Third-order force constants

Each atom of the primitive cell was moved by ±0.03 Å along each axis, together with each atom within 5.03 Å of it, in a supercell of 168 atoms. That took 85,824 supercells. From the force F on a third atom, Φ = −[F(+,+) − F(+,−) − F(−,+) + F(−,−)]/(4h²), where h is the step. The constants were kept for the 48,032 ordered sets of three atoms, the first in the primitive cell, that all lie within that range of one another. They should not depend on the order of the three, and averaging over the orders changed them by 0.31%. They should also sum to zero over any one atom, since moving the whole crystal costs nothing. The cut-off breaks that rule slightly, and restoring it changed them by 1.42%.

#### Widths

A mode decays into two others, or merges with one, at a rate given by the golden rule, and its width is that rate over 2π. The sum runs over a mesh of 75 wave vectors, of which 38 are distinct, with tetrahedra for the conservation of energy. Natural isotopes add a width that doesn't depend on temperature. Widths here are full widths in THz, and a lifetime is τ = 1/(2π × width). These are the optical modes at Γ. The rule fails for a mode that is wider than its frequency, and overstates the isotopes' width in a flat branch. No separate long-range electric term is added to the phonons, so the splitting of longitudinal from transverse optical modes is missing at Γ and rough near it.

| Mode | THz | Width at 100 K | 300 K | 600 K | From isotopes | Lifetime at 300 K (ps) |
| --- | --- | --- | --- | --- | --- | --- |
| 4 | 1.31 | 0.0593 | 0.2103 | 0.4302 | 0.0000 | 0.757 |
| 5 | 1.52 | 0.0159 | 0.0606 | 0.1251 | 0.0000 | 2.62 |
| 6 | 1.61 | 0.0112 | 0.0421 | 0.0867 | 0.0000 | 3.78 |
| 7 | 1.85 | 0.0445 | 0.1616 | 0.3318 | 0.0000 | 0.985 |
| 8 | 1.92 | 0.0265 | 0.0977 | 0.2007 | 0.0000 | 1.63 |
| 9 | 2.01 | 0.0127 | 0.0501 | 0.1039 | 0.0001 | 3.17 |
| 10 | 2.05 | 0.0330 | 0.1235 | 0.2549 | 0.0000 | 1.29 |
| 11 | 2.16 | 0.0316 | 0.1200 | 0.2481 | 0.0001 | 1.33 |
| 12 | 2.26 | 0.0324 | 0.1204 | 0.2482 | 0.0001 | 1.32 |
| 13 | 2.34 | 0.0580 | 0.2092 | 0.4287 | 0.0000 | 0.761 |
| 14 | 2.36 | 0.0338 | 0.1270 | 0.2617 | 0.0001 | 1.25 |
| 15 | 2.54 | 0.0628 | 0.2232 | 0.4564 | 0.0001 | 0.713 |
| 16 | 2.72 | 0.0317 | 0.1252 | 0.2607 | 0.0001 | 1.27 |
| 17 | 2.75 | 0.0287 | 0.1158 | 0.2414 | 0.0001 | 1.37 |
| 18 | 2.82 | 0.0394 | 0.1512 | 0.3125 | 0.0001 | 1.05 |
| 19 | 2.97 | 0.0398 | 0.1487 | 0.3065 | 0.0001 | 1.07 |
| 20 | 3.00 | 0.0379 | 0.1427 | 0.2958 | 0.0001 | 1.11 |
| 21 | 3.19 | 0.0430 | 0.1610 | 0.3324 | 0.0001 | 0.988 |
| 22 | 3.25 | 0.0417 | 0.1522 | 0.3139 | 0.0003 | 1.04 |
| 23 | 3.39 | 0.0382 | 0.1494 | 0.3113 | 0.0002 | 1.06 |
| 24 | 3.41 | 0.0409 | 0.1560 | 0.3234 | 0.0002 | 1.02 |
| 25 | 3.48 | 0.0369 | 0.1472 | 0.3081 | 0.0003 | 1.08 |
| 26 | 3.60 | 0.0486 | 0.1875 | 0.3908 | 0.0002 | 0.848 |
| 27 | 3.72 | 0.0418 | 0.1592 | 0.3312 | 0.0002 | 0.998 |
| 28 | 3.78 | 0.0494 | 0.1828 | 0.3793 | 0.0001 | 0.870 |
| 29 | 3.84 | 0.0448 | 0.1668 | 0.3469 | 0.0002 | 0.953 |
| 30 | 3.98 | 0.0525 | 0.1949 | 0.4050 | 0.0001 | 0.816 |
| 31 | 4.11 | 0.0451 | 0.1718 | 0.3569 | 0.0000 | 0.926 |
| 32 | 4.22 | 0.0454 | 0.1733 | 0.3613 | 0.0001 | 0.918 |
| 33 | 4.33 | 0.0503 | 0.1877 | 0.3908 | 0.0001 | 0.847 |
| 34 | 4.37 | 0.0523 | 0.1957 | 0.4063 | 0.0002 | 0.812 |
| 35 | 4.46 | 0.0509 | 0.1932 | 0.4027 | 0.0001 | 0.823 |
| 36 | 4.54 | 0.0473 | 0.1875 | 0.3931 | 0.0001 | 0.848 |
| 37 | 4.67 | 0.0525 | 0.1966 | 0.4121 | 0.0001 | 0.809 |
| 38 | 4.71 | 0.0704 | 0.2555 | 0.5296 | 0.0003 | 0.622 |
| 39 | 4.77 | 0.0480 | 0.1800 | 0.3750 | 0.0002 | 0.883 |
| 40 | 4.81 | 0.0692 | 0.2529 | 0.5241 | 0.0002 | 0.629 |
| 41 | 4.95 | 0.0775 | 0.2740 | 0.5651 | 0.0003 | 0.580 |
| 42 | 5.02 | 0.0606 | 0.2160 | 0.4472 | 0.0002 | 0.736 |
| 43 | 5.10 | 0.0440 | 0.1628 | 0.3395 | 0.0004 | 0.975 |
| 44 | 5.16 | 0.0875 | 0.2927 | 0.5994 | 0.0001 | 0.544 |
| 45 | 5.24 | 0.0572 | 0.1996 | 0.4131 | 0.0003 | 0.796 |
| 46 | 5.31 | 0.0634 | 0.2230 | 0.4604 | 0.0003 | 0.713 |
| 47 | 5.37 | 0.0660 | 0.2292 | 0.4749 | 0.0001 | 0.694 |
| 48 | 5.42 | 0.0663 | 0.2375 | 0.4931 | 0.0001 | 0.670 |
| 49 | 5.52 | 0.0575 | 0.2084 | 0.4336 | 0.0002 | 0.763 |
| 50 | 5.54 | 0.0579 | 0.2120 | 0.4409 | 0.0002 | 0.750 |
| 51 | 5.63 | 0.0630 | 0.2264 | 0.4706 | 0.0002 | 0.702 |
| 52 | 5.69 | 0.0602 | 0.2136 | 0.4436 | 0.0002 | 0.745 |
| 53 | 5.75 | 0.0646 | 0.2295 | 0.4748 | 0.0002 | 0.693 |
| 54 | 5.80 | 0.0672 | 0.2319 | 0.4799 | 0.0003 | 0.685 |
| 55 | 5.85 | 0.0595 | 0.2032 | 0.4203 | 0.0005 | 0.781 |
| 56 | 5.87 | 0.0777 | 0.2623 | 0.5388 | 0.0002 | 0.606 |
| 57 | 5.95 | 0.0584 | 0.2135 | 0.4463 | 0.0002 | 0.745 |
| 58 | 5.99 | 0.0689 | 0.2409 | 0.4974 | 0.0003 | 0.660 |
| 59 | 6.08 | 0.0749 | 0.2603 | 0.5399 | 0.0003 | 0.611 |
| 60 | 6.17 | 0.0795 | 0.2642 | 0.5412 | 0.0001 | 0.602 |
| 61 | 6.25 | 0.0673 | 0.2283 | 0.4718 | 0.0002 | 0.696 |
| 62 | 6.33 | 0.0527 | 0.1894 | 0.3950 | 0.0003 | 0.839 |
| 63 | 6.35 | 0.0770 | 0.2587 | 0.5324 | 0.0003 | 0.615 |
| 64 | 6.40 | 0.0723 | 0.2663 | 0.5564 | 0.0002 | 0.597 |
| 65 | 6.45 | 0.0712 | 0.2468 | 0.5112 | 0.0002 | 0.644 |
| 66 | 6.54 | 0.0673 | 0.2313 | 0.4780 | 0.0003 | 0.687 |
| 67 | 6.61 | 0.0549 | 0.1833 | 0.3771 | 0.0002 | 0.868 |
| 68 | 6.70 | 0.0755 | 0.2433 | 0.4981 | 0.0001 | 0.654 |
| 69 | 6.77 | 0.0706 | 0.2307 | 0.4732 | 0.0002 | 0.689 |
| 70 | 6.86 | 0.0719 | 0.2369 | 0.4867 | 0.0002 | 0.671 |
| 71 | 6.91 | 0.0753 | 0.2521 | 0.5195 | 0.0004 | 0.630 |
| 72 | 7.03 | 0.0774 | 0.2543 | 0.5227 | 0.0002 | 0.625 |
| 73 | 7.09 | 0.0993 | 0.3217 | 0.6595 | 0.0004 | 0.494 |
| 74 | 7.11 | 0.0728 | 0.2314 | 0.4738 | 0.0004 | 0.687 |
| 75 | 7.21 | 0.0709 | 0.2328 | 0.4798 | 0.0004 | 0.682 |
| 76 | 7.31 | 0.0855 | 0.2809 | 0.5780 | 0.0003 | 0.566 |
| 77 | 7.37 | 0.0716 | 0.2301 | 0.4720 | 0.0006 | 0.690 |
| 78 | 7.47 | 0.0890 | 0.2928 | 0.6031 | 0.0005 | 0.543 |
| 79 | 7.49 | 0.0856 | 0.2751 | 0.5647 | 0.0007 | 0.577 |
| 80 | 7.55 | 0.0737 | 0.2421 | 0.4991 | 0.0005 | 0.656 |
| 81 | 7.68 | 0.0706 | 0.2252 | 0.4612 | 0.0003 | 0.706 |
| 82 | 7.70 | 0.0966 | 0.3070 | 0.6281 | 0.0007 | 0.517 |
| 83 | 7.75 | 0.1055 | 0.3150 | 0.6365 | 0.0003 | 0.505 |
| 84 | 7.80 | 0.0770 | 0.2488 | 0.5123 | 0.0006 | 0.638 |
| 85 | 7.89 | 0.1059 | 0.3197 | 0.6478 | 0.0002 | 0.498 |
| 86 | 7.94 | 0.0710 | 0.2264 | 0.4662 | 0.0004 | 0.702 |
| 87 | 7.99 | 0.1185 | 0.3513 | 0.7083 | 0.0001 | 0.453 |
| 88 | 8.08 | 0.1021 | 0.3185 | 0.6491 | 0.0006 | 0.499 |
| 89 | 8.13 | 0.0765 | 0.2447 | 0.5028 | 0.0001 | 0.650 |
| 90 | 8.27 | 0.0842 | 0.2632 | 0.5384 | 0.0004 | 0.604 |
| 91 | 8.32 | 0.0991 | 0.3121 | 0.6381 | 0.0005 | 0.509 |
| 92 | 8.35 | 0.0922 | 0.2838 | 0.5788 | 0.0003 | 0.560 |
| 93 | 8.45 | 0.0959 | 0.2923 | 0.5963 | 0.0001 | 0.544 |
| 94 | 8.50 | 0.0915 | 0.2677 | 0.5413 | 0.0001 | 0.594 |
| 95 | 8.61 | 0.0814 | 0.2503 | 0.5110 | 0.0002 | 0.636 |
| 96 | 8.69 | 0.1012 | 0.2950 | 0.5965 | 0.0001 | 0.539 |
| 97 | 8.80 | 0.1105 | 0.3315 | 0.6732 | 0.0002 | 0.480 |
| 98 | 8.89 | 0.0814 | 0.2377 | 0.4810 | 0.0002 | 0.669 |
| 99 | 8.94 | 0.0962 | 0.2906 | 0.5943 | 0.0002 | 0.547 |
| 100 | 9.12 | 0.1333 | 0.4048 | 0.8246 | 0.0015 | 0.392 |
| 101 | 9.23 | 0.1095 | 0.3455 | 0.7102 | 0.0003 | 0.460 |
| 102 | 9.28 | 0.1177 | 0.3504 | 0.7124 | 0.0014 | 0.452 |
| 103 | 9.45 | 0.1061 | 0.3125 | 0.6354 | 0.0013 | 0.507 |
| 104 | 9.63 | 0.1160 | 0.3357 | 0.6815 | 0.0003 | 0.474 |
| 105 | 9.84 | 0.1130 | 0.3234 | 0.6532 | 0.0020 | 0.489 |
| 106 | 9.93 | 0.1207 | 0.3479 | 0.7049 | 0.0010 | 0.456 |
| 107 | 9.96 | 0.1197 | 0.3325 | 0.6686 | 0.0011 | 0.477 |
| 108 | 10.17 | 0.1182 | 0.3294 | 0.6625 | 0.0007 | 0.482 |
| 109 | 10.37 | 0.1981 | 0.5467 | 1.0981 | 0.0003 | 0.291 |
| 110 | 10.41 | 0.1651 | 0.4513 | 0.9071 | 0.0006 | 0.352 |
| 111 | 10.47 | 0.1508 | 0.4261 | 0.8597 | 0.0019 | 0.372 |
| 112 | 10.59 | 0.1491 | 0.4071 | 0.8150 | 0.0011 | 0.390 |
| 113 | 10.66 | 0.2165 | 0.6215 | 1.2538 | 0.0020 | 0.255 |
| 114 | 10.84 | 0.2119 | 0.5695 | 1.1382 | 0.0007 | 0.279 |
| 115 | 11.12 | 0.2168 | 0.5714 | 1.1418 | 0.0018 | 0.278 |
| 116 | 11.50 | 0.1877 | 0.5122 | 1.0305 | 0.0007 | 0.310 |
| 117 | 11.64 | 0.1989 | 0.5080 | 1.0092 | 0.0023 | 0.312 |
| 118 | 11.87 | 0.1876 | 0.4988 | 0.9999 | 0.0004 | 0.319 |
| 119 | 11.97 | 0.2258 | 0.5887 | 1.1760 | 0.0006 | 0.270 |
| 120 | 12.23 | 0.3686 | 0.9175 | 1.8140 | 0.0009 | 0.173 |
| 121 | 12.26 | 0.2448 | 0.6275 | 1.2507 | 0.0007 | 0.253 |
| 122 | 12.34 | 0.4044 | 1.0112 | 1.9992 | 0.0003 | 0.157 |
| 123 | 12.47 | 0.4207 | 1.0347 | 2.0436 | 0.0025 | 0.153 |
| 124 | 12.55 | 0.2124 | 0.5478 | 1.0938 | 0.0002 | 0.290 |
| 125 | 12.67 | 0.2146 | 0.5499 | 1.0965 | 0.0002 | 0.289 |
| 126 | 12.81 | 0.2095 | 0.5385 | 1.0741 | 0.0006 | 0.295 |
| 127 | 13.18 | 0.2179 | 0.5392 | 1.0676 | 0.0008 | 0.295 |
| 128 | 13.26 | 0.1770 | 0.4502 | 0.8967 | 0.0021 | 0.352 |
| 129 | 13.60 | 0.1718 | 0.4222 | 0.8363 | 0.0007 | 0.376 |
| 130 | 13.73 | 0.1771 | 0.4391 | 0.8711 | 0.0007 | 0.362 |
| 131 | 14.00 | 0.2515 | 0.6108 | 1.2077 | 0.0001 | 0.261 |
| 132 | 14.10 | 0.2367 | 0.5698 | 1.1232 | 0.0001 | 0.279 |
| 133 | 14.43 | 0.2263 | 0.5489 | 1.0869 | 0.0005 | 0.290 |
| 134 | 14.57 | 0.1835 | 0.4514 | 0.8945 | 0.0016 | 0.351 |
| 135 | 14.75 | 0.2157 | 0.5219 | 1.0320 | 0.0003 | 0.305 |
| 136 | 14.96 | 0.2102 | 0.5243 | 1.0423 | 0.0006 | 0.303 |
| 137 | 15.01 | 0.1830 | 0.4035 | 0.7792 | 0.0031 | 0.391 |
| 138 | 15.18 | 0.1885 | 0.4585 | 0.9058 | 0.0001 | 0.347 |
| 139 | 15.22 | 0.2369 | 0.5166 | 0.9958 | 0.0003 | 0.308 |
| 140 | 15.35 | 0.2702 | 0.6046 | 1.1752 | 0.0016 | 0.263 |
| 141 | 15.56 | 0.2205 | 0.4865 | 0.9429 | 0.0010 | 0.326 |
| 142 | 15.63 | 0.2195 | 0.5090 | 0.9980 | 0.0034 | 0.311 |
| 143 | 15.97 | 0.1825 | 0.4009 | 0.7736 | 0.0001 | 0.397 |
| 144 | 16.23 | 0.2119 | 0.4632 | 0.8936 | 0.0001 | 0.344 |
| 145 | 16.33 | 0.2573 | 0.5122 | 0.9651 | 0.0004 | 0.310 |
| 146 | 16.36 | 0.1641 | 0.3804 | 0.7435 | 0.0002 | 0.418 |
| 147 | 16.88 | 0.2388 | 0.5274 | 1.0181 | 0.0004 | 0.302 |
| 148 | 17.66 | 0.3839 | 0.8234 | 1.5687 | 0.0005 | 0.193 |
| 149 | 17.80 | 0.2334 | 0.5081 | 0.9751 | 0.0039 | 0.311 |
| 150 | 17.96 | 0.2943 | 0.5940 | 1.1204 | 0.0014 | 0.267 |
| 151 | 17.98 | 0.2479 | 0.5656 | 1.0949 | 0.0065 | 0.278 |
| 152 | 18.19 | 0.3121 | 0.6052 | 1.1307 | 0.0003 | 0.263 |
| 153 | 18.55 | 0.2988 | 0.5574 | 1.0301 | 0.0002 | 0.285 |
| 154 | 18.79 | 0.3137 | 0.5705 | 1.0477 | 0.0001 | 0.279 |
| 155 | 18.88 | 0.3581 | 0.6426 | 1.1760 | 0.0003 | 0.248 |
| 156 | 19.27 | 0.2369 | 0.4144 | 0.7542 | 0.0008 | 0.383 |
| 157 | 19.71 | 0.3516 | 0.6154 | 1.1173 | 0.0005 | 0.258 |
| 158 | 19.83 | 0.3387 | 0.6029 | 1.0984 | 0.0003 | 0.264 |
| 159 | 20.09 | 0.3597 | 0.6110 | 1.1019 | 0.0005 | 0.260 |
| 160 | 20.40 | 0.1210 | 0.2022 | 0.3628 | 0.0035 | 0.774 |
| 161 | 20.54 | 0.3014 | 0.5290 | 0.9604 | 0.0007 | 0.300 |
| 162 | 20.92 | 0.0940 | 0.1607 | 0.2894 | 0.0000 | 0.990 |
| 163 | 21.13 | 0.0669 | 0.1166 | 0.2108 | 0.0063 | 1.30 |
| 164 | 22.40 | 0.0539 | 0.0913 | 0.1637 | 0.0000 | 1.74 |
| 165 | 22.52 | 0.0557 | 0.0918 | 0.1634 | 0.0000 | 1.73 |
| 166 | 23.14 | 0.0852 | 0.1345 | 0.2359 | 0.0027 | 1.16 |
| 167 | 23.46 | 0.1018 | 0.1606 | 0.2811 | 0.0000 | 0.991 |
| 168 | 24.21 | 0.1158 | 0.1870 | 0.3290 | 0.0083 | 0.815 |

Over the whole mesh at 300 K, with the branches numbered by frequency and the means weighted by heat capacity:

| Branch | Mean THz | Heat capacity (kJ/(m³ K)) | Mean speed (km/s) | Mean width (THz) | Particle conductivity (mW/(m K)) |
| --- | --- | --- | --- | --- | --- |
| 1 | 1.06 | 16.0 | 2.232 | 0.0910 | 120.3 |
| 2 | 1.25 | 19.1 | 1.761 | 0.0885 | 144.9 |
| 3 | 1.49 | 19.1 | 1.578 | 0.1114 | 32.3 |
| 4 | 1.67 | 19.3 | 1.141 | 0.1019 | 22.9 |
| 5 | 1.82 | 19.3 | 1.112 | 0.1066 | 17.3 |
| 6 | 1.95 | 19.3 | 1.176 | 0.1158 | 19.1 |
| 7 | 2.04 | 19.3 | 1.163 | 0.1138 | 17.1 |
| 8 | 2.16 | 19.3 | 0.916 | 0.1080 | 13.6 |
| 9 | 2.27 | 19.2 | 0.624 | 0.1114 | 4.3 |
| 10 | 2.35 | 19.2 | 0.822 | 0.1097 | 11.6 |
| 11 | 2.46 | 19.2 | 0.776 | 0.1125 | 7.6 |
| 12 | 2.54 | 19.2 | 0.721 | 0.1135 | 7.1 |
| 13 | 2.64 | 19.2 | 0.650 | 0.1237 | 5.2 |
| 14 | 2.73 | 19.1 | 0.697 | 0.1296 | 5.2 |
| 15 | 2.80 | 19.1 | 0.724 | 0.1369 | 5.3 |
| 16 | 2.88 | 19.1 | 0.761 | 0.1344 | 5.8 |
| 17 | 2.96 | 19.1 | 0.704 | 0.1397 | 4.9 |
| 18 | 3.06 | 19.1 | 0.800 | 0.1442 | 5.8 |
| 19 | 3.16 | 19.0 | 0.613 | 0.1506 | 3.3 |
| 20 | 3.23 | 19.0 | 0.620 | 0.1451 | 3.2 |
| 21 | 3.31 | 19.0 | 0.684 | 0.1579 | 3.8 |
| 22 | 3.38 | 19.0 | 0.659 | 0.1570 | 3.5 |
| 23 | 3.46 | 19.0 | 0.686 | 0.1559 | 3.7 |
| 24 | 3.56 | 18.9 | 0.561 | 0.1673 | 2.4 |
| 25 | 3.65 | 18.9 | 0.531 | 0.1650 | 2.1 |
| 26 | 3.73 | 18.9 | 0.542 | 0.1701 | 2.0 |
| 27 | 3.81 | 18.9 | 0.519 | 0.1799 | 2.1 |
| 28 | 3.89 | 18.8 | 0.478 | 0.1858 | 1.5 |
| 29 | 3.97 | 18.8 | 0.589 | 0.1827 | 2.2 |
| 30 | 4.05 | 18.8 | 0.489 | 0.1863 | 1.6 |
| 31 | 4.14 | 18.8 | 0.478 | 0.1855 | 1.5 |
| 32 | 4.22 | 18.7 | 0.391 | 0.1865 | 1.1 |
| 33 | 4.30 | 18.7 | 0.459 | 0.1898 | 1.4 |
| 34 | 4.36 | 18.7 | 0.430 | 0.1936 | 1.2 |
| 35 | 4.42 | 18.7 | 0.394 | 0.1965 | 0.9 |
| 36 | 4.49 | 18.6 | 0.454 | 0.2032 | 1.2 |
| 37 | 4.58 | 18.6 | 0.470 | 0.2016 | 1.3 |
| 38 | 4.66 | 18.6 | 0.482 | 0.2084 | 1.3 |
| 39 | 4.73 | 18.6 | 0.438 | 0.2096 | 1.0 |
| 40 | 4.80 | 18.5 | 0.426 | 0.2109 | 1.0 |
| 41 | 4.88 | 18.5 | 0.418 | 0.2174 | 1.0 |
| 42 | 4.96 | 18.5 | 0.458 | 0.2178 | 1.2 |
| 43 | 5.03 | 18.4 | 0.493 | 0.2218 | 1.3 |
| 44 | 5.10 | 18.4 | 0.405 | 0.2228 | 0.9 |
| 45 | 5.18 | 18.4 | 0.387 | 0.2177 | 0.8 |
| 46 | 5.25 | 18.3 | 0.451 | 0.2204 | 1.0 |
| 47 | 5.33 | 18.3 | 0.361 | 0.2234 | 0.7 |
| 48 | 5.39 | 18.3 | 0.359 | 0.2239 | 0.7 |
| 49 | 5.47 | 18.3 | 0.404 | 0.2297 | 0.9 |
| 50 | 5.54 | 18.2 | 0.374 | 0.2301 | 0.7 |
| 51 | 5.60 | 18.2 | 0.373 | 0.2335 | 0.8 |
| 52 | 5.66 | 18.2 | 0.362 | 0.2323 | 0.7 |
| 53 | 5.73 | 18.1 | 0.356 | 0.2307 | 0.7 |
| 54 | 5.80 | 18.1 | 0.491 | 0.2367 | 1.2 |
| 55 | 5.87 | 18.1 | 0.409 | 0.2431 | 0.9 |
| 56 | 5.94 | 18.1 | 0.392 | 0.2331 | 0.8 |
| 57 | 6.01 | 18.0 | 0.363 | 0.2362 | 0.6 |
| 58 | 6.10 | 18.0 | 0.499 | 0.2316 | 1.2 |
| 59 | 6.18 | 17.9 | 0.399 | 0.2357 | 0.9 |
| 60 | 6.25 | 17.9 | 0.424 | 0.2417 | 0.9 |
| 61 | 6.34 | 17.9 | 0.422 | 0.2403 | 0.8 |
| 62 | 6.40 | 17.8 | 0.419 | 0.2340 | 0.9 |
| 63 | 6.48 | 17.8 | 0.430 | 0.2432 | 0.9 |
| 64 | 6.55 | 17.8 | 0.436 | 0.2379 | 0.9 |
| 65 | 6.62 | 17.7 | 0.467 | 0.2492 | 1.0 |
| 66 | 6.69 | 17.7 | 0.449 | 0.2495 | 1.0 |
| 67 | 6.77 | 17.7 | 0.464 | 0.2508 | 1.0 |
| 68 | 6.83 | 17.6 | 0.386 | 0.2458 | 0.7 |
| 69 | 6.90 | 17.6 | 0.379 | 0.2520 | 0.6 |
| 70 | 6.95 | 17.6 | 0.426 | 0.2477 | 0.8 |
| 71 | 7.02 | 17.5 | 0.390 | 0.2560 | 0.7 |
| 72 | 7.09 | 17.5 | 0.452 | 0.2585 | 0.9 |
| 73 | 7.16 | 17.5 | 0.420 | 0.2653 | 0.7 |
| 74 | 7.23 | 17.4 | 0.414 | 0.2601 | 0.7 |
| 75 | 7.30 | 17.4 | 0.361 | 0.2572 | 0.6 |
| 76 | 7.36 | 17.4 | 0.343 | 0.2622 | 0.5 |
| 77 | 7.42 | 17.3 | 0.389 | 0.2591 | 0.6 |
| 78 | 7.48 | 17.3 | 0.360 | 0.2650 | 0.6 |
| 79 | 7.54 | 17.3 | 0.416 | 0.2681 | 0.8 |
| 80 | 7.60 | 17.2 | 0.521 | 0.2669 | 1.2 |
| 81 | 7.66 | 17.2 | 0.489 | 0.2675 | 1.1 |
| 82 | 7.74 | 17.1 | 0.445 | 0.2684 | 0.9 |
| 83 | 7.80 | 17.1 | 0.468 | 0.2742 | 0.9 |
| 84 | 7.88 | 17.1 | 0.430 | 0.2768 | 0.8 |
| 85 | 7.95 | 17.0 | 0.354 | 0.2751 | 0.5 |
| 86 | 8.01 | 17.0 | 0.351 | 0.2926 | 0.5 |
| 87 | 8.06 | 17.0 | 0.334 | 0.2940 | 0.4 |
| 88 | 8.13 | 16.9 | 0.319 | 0.2949 | 0.4 |
| 89 | 8.20 | 16.9 | 0.349 | 0.2962 | 0.4 |
| 90 | 8.27 | 16.8 | 0.377 | 0.3104 | 0.5 |
| 91 | 8.35 | 16.8 | 0.314 | 0.2961 | 0.4 |
| 92 | 8.43 | 16.8 | 0.383 | 0.2993 | 0.6 |
| 93 | 8.52 | 16.7 | 0.463 | 0.2998 | 0.9 |
| 94 | 8.60 | 16.7 | 0.607 | 0.3050 | 1.4 |
| 95 | 8.68 | 16.6 | 0.364 | 0.2963 | 0.5 |
| 96 | 8.77 | 16.6 | 0.295 | 0.2983 | 0.3 |
| 97 | 8.86 | 16.5 | 0.441 | 0.3220 | 0.7 |
| 98 | 8.93 | 16.5 | 0.454 | 0.3257 | 0.8 |
| 99 | 9.02 | 16.4 | 0.375 | 0.3293 | 0.5 |
| 100 | 9.15 | 16.3 | 0.453 | 0.3286 | 0.7 |
| 101 | 9.26 | 16.3 | 0.366 | 0.3436 | 0.5 |
| 102 | 9.40 | 16.2 | 0.511 | 0.3849 | 0.7 |
| 103 | 9.51 | 16.1 | 0.612 | 0.3818 | 1.1 |
| 104 | 9.64 | 16.0 | 0.567 | 0.3982 | 0.8 |
| 105 | 9.77 | 15.9 | 0.564 | 0.3898 | 0.9 |
| 106 | 9.87 | 15.9 | 0.440 | 0.3618 | 0.5 |
| 107 | 9.98 | 15.8 | 0.553 | 0.3773 | 0.9 |
| 108 | 10.09 | 15.7 | 0.542 | 0.3705 | 0.9 |
| 109 | 10.22 | 15.6 | 0.584 | 0.4281 | 0.8 |
| 110 | 10.31 | 15.6 | 0.526 | 0.4646 | 0.7 |
| 111 | 10.43 | 15.5 | 0.617 | 0.5501 | 0.7 |
| 112 | 10.55 | 15.4 | 0.770 | 0.4803 | 1.2 |
| 113 | 10.64 | 15.4 | 0.733 | 0.5183 | 1.0 |
| 114 | 10.78 | 15.3 | 0.722 | 0.4771 | 1.1 |
| 115 | 10.95 | 15.2 | 0.818 | 0.5096 | 1.3 |
| 116 | 11.17 | 15.0 | 1.166 | 0.5629 | 2.6 |
| 117 | 11.35 | 14.9 | 0.906 | 0.5327 | 1.7 |
| 118 | 11.52 | 14.8 | 0.805 | 0.5437 | 1.3 |
| 119 | 11.70 | 14.6 | 0.699 | 0.5449 | 0.8 |
| 120 | 11.93 | 14.5 | 0.465 | 0.5880 | 0.4 |
| 121 | 12.09 | 14.4 | 0.617 | 0.5431 | 0.9 |
| 122 | 12.21 | 14.3 | 0.469 | 0.5430 | 0.5 |
| 123 | 12.51 | 14.1 | 0.334 | 0.6186 | 0.2 |
| 124 | 12.64 | 14.0 | 0.383 | 0.6545 | 0.2 |
| 125 | 12.76 | 13.9 | 0.516 | 0.7762 | 0.3 |
| 126 | 12.90 | 13.8 | 0.507 | 0.6968 | 0.3 |
| 127 | 13.09 | 13.7 | 0.370 | 0.5189 | 0.2 |
| 128 | 13.26 | 13.5 | 0.421 | 0.5079 | 0.3 |
| 129 | 13.52 | 13.4 | 0.480 | 0.5180 | 0.4 |
| 130 | 13.72 | 13.2 | 0.465 | 0.5314 | 0.4 |
| 131 | 13.96 | 13.0 | 0.407 | 0.5602 | 0.3 |
| 132 | 14.16 | 12.9 | 0.412 | 0.5162 | 0.3 |
| 133 | 14.43 | 12.7 | 0.402 | 0.4910 | 0.3 |
| 134 | 14.56 | 12.6 | 0.201 | 0.4748 | 0.1 |
| 135 | 14.73 | 12.5 | 0.383 | 0.5366 | 0.2 |
| 136 | 14.91 | 12.4 | 0.313 | 0.5071 | 0.2 |
| 137 | 15.00 | 12.3 | 0.237 | 0.4415 | 0.1 |
| 138 | 15.07 | 12.2 | 0.272 | 0.4978 | 0.1 |
| 139 | 15.21 | 12.1 | 0.439 | 0.5376 | 0.3 |
| 140 | 15.39 | 12.0 | 0.419 | 0.5597 | 0.3 |
| 141 | 15.59 | 11.9 | 0.543 | 0.5241 | 0.6 |
| 142 | 15.73 | 11.8 | 0.537 | 0.5005 | 0.5 |
| 143 | 15.94 | 11.6 | 0.461 | 0.4683 | 0.3 |
| 144 | 16.13 | 11.5 | 0.806 | 0.5072 | 1.2 |
| 145 | 16.34 | 11.3 | 0.497 | 0.5402 | 0.4 |
| 146 | 16.54 | 11.2 | 0.838 | 0.5620 | 0.9 |
| 147 | 16.90 | 10.9 | 1.300 | 0.5503 | 2.9 |
| 148 | 17.47 | 10.5 | 1.079 | 0.5578 | 1.4 |
| 149 | 17.95 | 10.2 | 0.681 | 0.5869 | 0.5 |
| 150 | 18.28 | 10.0 | 1.124 | 0.6088 | 1.2 |
| 151 | 18.52 | 9.8 | 1.172 | 0.5678 | 1.6 |
| 152 | 18.71 | 9.7 | 0.951 | 0.6426 | 0.9 |
| 153 | 18.90 | 9.6 | 0.714 | 0.6139 | 0.5 |
| 154 | 19.12 | 9.4 | 0.699 | 0.5802 | 0.5 |
| 155 | 19.41 | 9.2 | 1.238 | 0.5662 | 2.2 |
| 156 | 19.66 | 9.0 | 0.886 | 0.5456 | 0.9 |
| 157 | 19.88 | 8.9 | 0.818 | 0.5488 | 0.7 |
| 158 | 20.07 | 8.8 | 0.666 | 0.5511 | 0.5 |
| 159 | 20.26 | 8.7 | 0.694 | 0.4837 | 0.6 |
| 160 | 20.48 | 8.5 | 0.355 | 0.3435 | 0.2 |
| 161 | 20.72 | 8.4 | 0.473 | 0.5003 | 0.2 |
| 162 | 21.01 | 8.2 | 0.216 | 0.2240 | 0.1 |
| 163 | 21.19 | 8.1 | 0.222 | 0.1812 | 0.1 |
| 164 | 22.47 | 7.3 | 0.131 | 0.1085 | 0.1 |
| 165 | 22.61 | 7.2 | 0.399 | 0.1262 | 0.7 |
| 166 | 23.13 | 6.9 | 0.185 | 0.1069 | 0.2 |
| 167 | 23.56 | 6.7 | 0.276 | 0.2159 | 0.2 |
| 168 | 24.01 | 6.4 | 0.755 | 0.1847 | 1.4 |

The heat capacity comes to 2.64 MJ/(m³ K), and the last column to 0.588 W/(m K). The mean mode moves at 0.56 km/s and has a width of 0.30 THz, against a mean spacing between branches of 24.48/168 = 0.15 THz. Weighted by the particle conductivity, the median speed is 2.04 km/s, the median lifetime 1.9 ps and the median mean free path 3.9 nm.

#### The conductivity

Conductivities are in W/(m K). x, y and z are the Cartesian axes in which the conventional cell's unit vectors are a = (1.000, 0.000, 0.000), b = (0.429, 0.903, 0.000), c = (0.143, 0.162, 0.976).

| T (K) | xx | yy | zz | yz | xz | xy | Mean as particles | Mean between branches | Mean in total | Width ÷ frequency, capped at 100%, mean by heat capacity |
| --- | --- | --- | --- | --- | --- | --- | --- | --- | --- | --- |
| 50 | 5.174 | 6.592 | 2.518 | −0.141 | −0.324 | 0.324 | 4.676 | 0.086 | 4.761 | 0.5% |
| 100 | 2.700 | 2.885 | 1.170 | −0.060 | −0.108 | 0.110 | 1.873 | 0.378 | 2.252 | 1.3% |
| 150 | 2.242 | 2.204 | 0.938 | −0.048 | −0.065 | 0.069 | 1.185 | 0.610 | 1.795 | 2.0% |
| 200 | 2.085 | 1.961 | 0.871 | −0.043 | −0.047 | 0.053 | 0.878 | 0.761 | 1.639 | 2.7% |
| 300 | 1.934 | 1.758 | 0.844 | −0.040 | −0.029 | 0.040 | 0.588 | 0.924 | 1.512 | 4.1% |
| 400 | 1.832 | 1.655 | 0.848 | −0.038 | −0.020 | 0.033 | 0.445 | 1.000 | 1.445 | 5.4% |
| 500 | 1.749 | 1.583 | 0.857 | −0.037 | −0.014 | 0.030 | 0.358 | 1.038 | 1.396 | 6.8% |
| 600 | 1.680 | 1.528 | 0.866 | −0.036 | −0.009 | 0.028 | 0.300 | 1.058 | 1.358 | 8.1% |
| 750 | 1.596 | 1.463 | 0.879 | −0.034 | −0.004 | 0.026 | 0.241 | 1.072 | 1.313 | 10.1% |
| 900 | 1.528 | 1.411 | 0.890 | −0.033 | −0.001 | 0.024 | 0.201 | 1.075 | 1.277 | 12.1% |

At 300 K the principal values are 0.841, 1.75 and 1.94, and the terms between branches give 61% of the mean. From 300 to 600 K the mean goes as T to the power −0.15, where particles with a classical heat capacity would give −1. The value at 50 K hangs on few modes, and is the least sure.

With the heat capacity C, the mean conductivity gives the diffusivity κ/C, which sets how fast a change of temperature spreads, and the effusivity √(κC), which sets how much heat a surface takes up.

| T (K) | κ (W/(m K)) | C (MJ/(m³ K)) | Diffusivity (mm²/s) | Effusivity (W √s/(m² K)) |
| --- | --- | --- | --- | --- |
| 100 | 2.25 | 1.23 | 1.83 | 1670 |
| 300 | 1.51 | 2.64 | 0.572 | 2000 |
| 600 | 1.36 | 3.07 | 0.442 | 2040 |

#### Which phonons carry it

| Frequency (THz) | Particle conductivity at 300 K (mW/(m K)) |
| --- | --- |
| 0.00 to 1.22 | 236.5 |
| 1.22 to 2.44 | 174.6 |
| 2.44 to 3.66 | 60.6 |
| 3.66 to 4.89 | 22.4 |
| 4.89 to 6.11 | 14.8 |
| 6.11 to 7.33 | 14.6 |
| 7.33 to 8.55 | 11.7 |
| 8.55 to 9.77 | 9.0 |
| 9.77 to 10.99 | 9.3 |
| 10.99 to 12.21 | 8.4 |
| 12.21 to 13.44 | 1.8 |
| 13.44 to 14.66 | 1.6 |
| 14.66 to 15.88 | 2.3 |
| 15.88 to 17.10 | 5.1 |
| 17.10 to 18.32 | 3.9 |
| 18.32 to 19.54 | 5.6 |
| 19.54 to 20.76 | 2.8 |
| 20.76 to 21.99 | 0.3 |
| 21.99 to 23.21 | 0.9 |
| 23.21 to 24.43 | 1.5 |

| Mean free path up to (nm) | Share of the particle conductivity |
| --- | --- |
| 0.12 | 0.4% |
| 0.24 | 3.4% |
| 0.48 | 13.6% |
| 0.96 | 24.1% |
| 1.9 | 35.9% |
| 3.9 | 49.8% |
| 7.7 | 60.2% |
| 15 | 71.1% |
| 31 | 84.8% |

Walls a distance L apart add a rate of about v/L to each mode. This is the mean conductivity with them, taking the terms between branches as unchanged, beside that of an isotopically pure crystal.

| T (K) | Large crystal | L = 10 nm | L = 30 nm | L = 100 nm | L = 1,000 nm | No isotopes |
| --- | --- | --- | --- | --- | --- | --- |
| 100 | 2.25 | 1.04 | 1.37 | 1.73 | 2.16 | 2.26 |
| 300 | 1.51 | 1.29 | 1.38 | 1.45 | 1.50 | 1.51 |
| 600 | 1.36 | 1.28 | 1.32 | 1.34 | 1.36 | 1.36 |

#### Convergence

At 300 K, as means over directions in W/(m K):

| Run | Wave vectors | Range of the constants (Å) | As particles | Between branches | Total |
| --- | --- | --- | --- | --- | --- |
| Main | 75 | 5.03 | 0.588 | 0.924 | 1.512 |
| Coarser mesh | 32 | 5.03 | 0.386 | 0.948 | 1.333 |
| Coarser mesh and shorter range | 32 | 4.12 | 0.340 | 0.953 | 1.292 |

The bar below also uses the test against r²SCAN+rVV10 that was made for the thermal expansion, in which the potential's harmonic forces were 0.97 times DFT's, and its anharmonic ones 0.98 times.

The runs' differences give an error bar on the mean at 300 K. Where the finer mesh gives more, what a mesh misses is taken to go as its spacing. The particle part goes as the harmonic constants to the power 3.5, over the square of the cubic ones, and the coherence roughly as the root of the harmonic ones. Scaling each set to match DFT's forces gives the last two rows.

| Source | Arithmetic | Change (W/(m K)) |
| --- | --- | --- |
| Mesh, carried on to an endless one | (1.512 − 1.333)/(∛(75/32) − 1) | 0.545 |
| Range of the constants | 1.292 − 1.333 | −0.041 |
| The potential against DFT, in the particle part | 0.588 × (0.98²/0.97^3.5 − 1) | 0.040 |
| The potential against DFT, in the coherence | 0.924 × (1/√0.97 − 1) | 0.014 |

The root of the sum of their squares is 0.548 W/(m K).

A finite mesh misses the longest sound waves, and relaxation times treat collisions that keep the crystal momentum as if they resisted the flow. Both tend to make the value too low, and leaving out four-phonon scattering and defects makes it too high.

### The polymorph's values

| T (K) | Mean over directions (W/(m K)) | Share from coherence between branches | Spread among orderings |
| --- | --- | --- | --- |
| 100 | 2.39 | 16% | 0.070 |
| 200 | 1.69 | 45% | 0.028 |
| 300 | 1.55 | 60% | 0.019 |
| 600 | 1.38 | 77% | 0.012 |
| 900 | 1.29 | 84% | 0.0095 |

At 300 K the mean is 1.5 ± 0.6 W/(m K). That bar is the mean's alone, and covers the mesh and the range of the third-order constants, and the potential's difference from DFT. It doesn't cover the harmonic supercell's size, four-phonon scattering, the shift of frequencies with temperature or defects, which may matter more.

At 300 K ordering F1-6 conducts 1.92, 1.93 and 0.900 W/(m K) along its conventional axes a, b and c. Half of its particle part comes from mean free paths under 4.4 nm, and grains of 30 nm would bring the average over the orderings down to 1.41 W/(m K).

The error bar is the weighted mean of the orderings' own, which are 0.589 for ordering F1-6 and 0.548 for ordering F1-1. The formula for the coherence counts beating within one layer, chain or molecular unit as flow, even where no force joins that unit to the next. So it can overstate the conductivity across weak bonds, and with it the mean, which the bar doesn't cover. In ordering F1-6 a coarser mesh changes the value at 300 K by −12%, so it isn't converged to better than that. This is the lattice's part alone. If it is a metal, as in the DFT that relaxed it, the electrons carry heat too and scatter the phonons, and both are left out. In ordering F1-1 a coarser mesh changes the value at 300 K by −12%, so it isn't converged to better than that. With the force constants interpolated between the supercell's own wave vectors, ordering F1-6 has imaginary modes down to 1.16i THz, which are left out of any sum that meets them. At q = (0, 1/2, 0) in the conventional cell's reciprocal axes, interpolation gives 1.16i THz, and a supercell that holds that wave vector gives 1.16i THz. So the structure may distort when cold, and values that hang on the lowest modes are unsure. The potential has no spins, so magnetic order, its heat capacity and its coupling to the lattice are left out. With the force constants interpolated between the supercell's own wave vectors, ordering F1-1 has imaginary modes down to 1.12i THz, which are left out of any sum that meets them. At q = (0, 1/2, 0) in the conventional cell's reciprocal axes, interpolation gives 1.12i THz, and a supercell that holds that wave vector gives 1.12i THz. So the structure may distort when cold, and values that hang on the lowest modes are unsure. In ordering F1-6 49% of the rms force at 600 K isn't harmonic, so its values at that temperature and above are rough. In ordering F1-1 45% of the rms force at 600 K isn't harmonic, so its values at that temperature and above are rough. No separate long-range electric term is added to the phonons, so the splitting of longitudinal from transverse optical modes is missing at Γ and rough near it. The values are for a perfect crystal, and assume that the phase survives at each temperature.



## Powder patterns and thermal motion of polymorph F1

DFT here is VASP in r²SCAN+rVV10.

The phonons here are calculated in the learned interatomic potential that was used for the structure search.

A powder pattern is how a laboratory would recognise the phase. The lines' places follow from the cell by Bragg's law, λ = 2d sin θ, and their strengths from the structure factor F = Σ f·exp(−2π² g·U·g)·exp(2πi g·r), summed over the atoms. Here g is the reciprocal vector of length 1/d, r an atom's place, U its tensor of mean square displacements, and f its scattering strength. For X-rays f starts at the atomic number and falls with sin θ/λ, and for neutrons it's a fixed length, which doesn't grow with the atomic number. Both come from standard tables for neutral, natural atoms. The wavelength is set to λ = 1.5406 Å (copper Kα₁) throughout.

Polymorph F1 is an ensemble of orderings. Patterns were simulated for ordering F1-6 (P1, 56 atoms) and ordering F1-1 (P1, 56 atoms), which stand for 79% and 21% of its weight at 300 K, each for itself and for any uncalculated orderings that are assigned to it. The drawn pattern is their sum with those weights. Each is a periodic ordering, so disorder within a crystal isn't included.

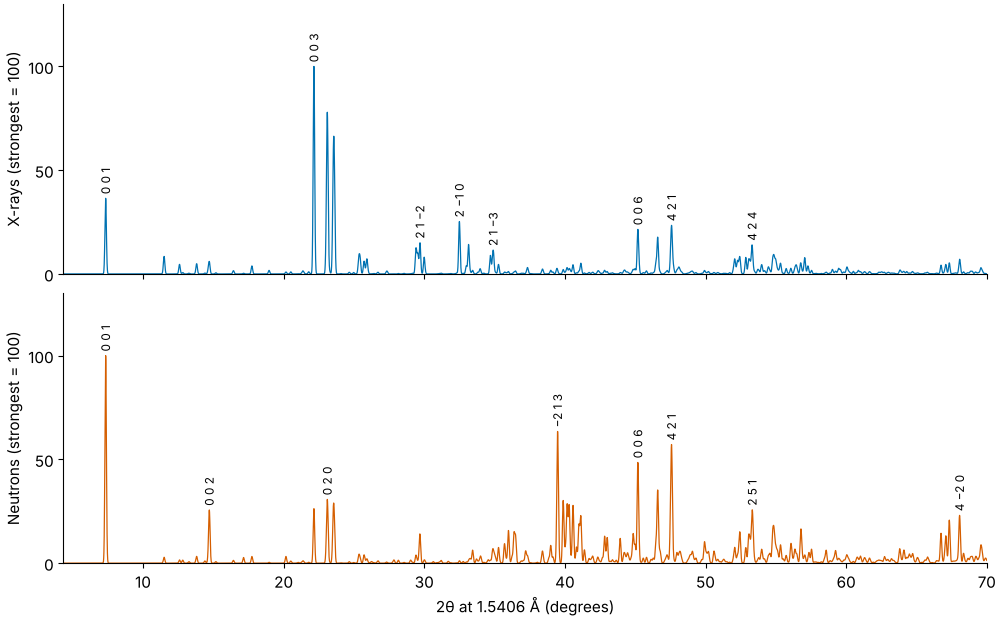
The calculated powder pattern of ordering F1-6 and ordering F1-1, added by their weights as separate crystallites, for X-rays (top) and neutrons (bottom). Lines are given a full width of 0.12°, and some strong peaks are labelled, in the conventional cell of ordering F1-6, by the reflection that adds the most at their top.

### Ordering F1-6

DFT's static cell, in P1, has a = 7.638, b = 8.603 and c = 12.118 Å, with α = 77.9°, β = 81.6° and γ = 64.8°. The thermal strain comes from the learned potential's phonons in twelve strained cells. To first order it is the elastic compliance times Σ E·γ/V, where E is a mode's energy with its zero-point part, γ its Grüneisen tensor and V the volume. At 300 K that gives 0.00%, 0.09% and 1.69% along a, b and c. The cell then has a = 7.638, b = 8.610 and c = 12.322 Å, with α = 78.0°, β = 81.8° and γ = 64.8°, which is 1.9% larger in volume. The fractional coordinates are left as DFT's.

#### Thermal motion

An atom of mass m has U = Σ E·e·e*/(m·ω²), averaged over the mesh's wave vectors and summed over the branches, where E is a mode's energy with its zero-point part and e the atom's part of its eigenvector. These come from the learned potential's harmonic phonons, on a mesh of 8×8×4. A finite mesh misses a little of the longest waves' motion. At 300 K the distinct sites have the following, in Å², with B = 8π²U for the mean.

| Element and Wyckoff letter | x | y | z | Least U | Middle | Greatest | Mean U | B |
| --- | --- | --- | --- | --- | --- | --- | --- | --- |
| F a | 0.6694 | 0.3093 | 0.9319 | 0.0077 | 0.0198 | 0.0299 | 0.0192 | 1.51 |
| F a | 0.2962 | 0.6061 | 0.8631 | 0.0087 | 0.0208 | 0.0258 | 0.0184 | 1.45 |
| F a | 0.0934 | 0.2237 | 0.5640 | 0.0074 | 0.0170 | 0.0251 | 0.0165 | 1.30 |
| F a | 0.8299 | 0.1479 | 0.6971 | 0.0073 | 0.0341 | 0.0609 | 0.0341 | 2.69 |
| F a | 0.8704 | 0.7696 | 0.2376 | 0.0070 | 0.0126 | 0.0188 | 0.0128 | 1.01 |
| F a | 0.9428 | 0.3833 | 0.7382 | 0.0065 | 0.0160 | 0.0637 | 0.0288 | 2.27 |
| F a | 0.8749 | 0.2098 | 0.4082 | 0.0051 | 0.0123 | 0.0226 | 0.0133 | 1.05 |
| F a | 0.0814 | 0.5533 | 0.0829 | 0.0050 | 0.0110 | 0.0315 | 0.0158 | 1.25 |
| F a | 0.8402 | 0.6228 | 0.5740 | 0.0075 | 0.0115 | 0.0242 | 0.0144 | 1.14 |
| F a | 0.5693 | 0.1764 | 0.5530 | 0.0076 | 0.0172 | 0.0216 | 0.0155 | 1.22 |
| F a | 0.1440 | 0.8085 | 0.0812 | 0.0050 | 0.0101 | 0.0225 | 0.0125 | 0.99 |
| F a | 0.4373 | 0.8386 | 0.9263 | 0.0082 | 0.0158 | 0.0238 | 0.0159 | 1.26 |
| F a | 0.0450 | 0.0939 | 0.8757 | 0.0093 | 0.0212 | 0.0314 | 0.0206 | 1.63 |
| F a | 0.2578 | 0.9933 | 0.4267 | 0.0055 | 0.0127 | 0.0165 | 0.0115 | 0.91 |
| F a | 0.5753 | 0.6377 | 0.7291 | 0.0073 | 0.0283 | 0.0853 | 0.0403 | 3.18 |
| F a | 0.0825 | 0.8756 | 0.3228 | 0.0065 | 0.0085 | 0.0153 | 0.0101 | 0.80 |
| F a | 0.6979 | 0.8803 | 0.7138 | 0.0072 | 0.0169 | 0.0577 | 0.0273 | 2.15 |
| F a | 0.4231 | 0.8899 | 0.2408 | 0.0070 | 0.0081 | 0.0219 | 0.0123 | 0.97 |
| F a | 0.8190 | 0.0676 | 0.1003 | 0.0053 | 0.0096 | 0.0251 | 0.0133 | 1.05 |
| F a | 0.6916 | 0.0165 | 0.3626 | 0.0054 | 0.0113 | 0.0181 | 0.0116 | 0.92 |
| F a | 0.6150 | 0.7473 | 0.4133 | 0.0051 | 0.0109 | 0.0210 | 0.0124 | 0.98 |
| F a | 0.8855 | 0.3471 | 0.0606 | 0.0052 | 0.0106 | 0.0211 | 0.0123 | 0.97 |
| F a | 0.1979 | 0.3409 | 0.9082 | 0.0087 | 0.0260 | 0.0311 | 0.0219 | 1.73 |
| F a | 0.8126 | 0.5962 | 0.8813 | 0.0090 | 0.0192 | 0.0319 | 0.0200 | 1.58 |
| F a | 0.9659 | 0.4916 | 0.3862 | 0.0055 | 0.0120 | 0.0174 | 0.0117 | 0.92 |
| F a | 0.3158 | 0.1378 | 0.7222 | 0.0073 | 0.0258 | 0.0727 | 0.0353 | 2.78 |
| F a | 0.7231 | 0.6563 | 0.1108 | 0.0062 | 0.0066 | 0.0191 | 0.0106 | 0.84 |
| F a | 0.4474 | 0.3983 | 0.7017 | 0.0109 | 0.0243 | 0.0596 | 0.0316 | 2.50 |
| F a | 0.6509 | 0.3099 | 0.2291 | 0.0077 | 0.0135 | 0.0203 | 0.0138 | 1.09 |
| F a | 0.4982 | 0.5397 | 0.0530 | 0.0055 | 0.0100 | 0.0162 | 0.0106 | 0.83 |
| F a | 0.5483 | 0.4810 | 0.4195 | 0.0056 | 0.0103 | 0.0194 | 0.0118 | 0.93 |
| F a | 0.3477 | 0.2812 | 0.3768 | 0.0052 | 0.0136 | 0.0196 | 0.0128 | 1.01 |
| F a | 0.5883 | 0.9565 | 0.0550 | 0.0063 | 0.0069 | 0.0151 | 0.0094 | 0.74 |
| F a | 0.9177 | 0.8386 | 0.9120 | 0.0081 | 0.0187 | 0.0268 | 0.0179 | 1.41 |
| F a | 0.5688 | 0.1102 | 0.8546 | 0.0083 | 0.0211 | 0.0295 | 0.0196 | 1.55 |
| F a | 0.9149 | 0.8827 | 0.5228 | 0.0066 | 0.0148 | 0.0232 | 0.0149 | 1.17 |
| F a | 0.0668 | 0.6394 | 0.7101 | 0.0072 | 0.0216 | 0.0549 | 0.0279 | 2.20 |
| F a | 0.1144 | 0.2609 | 0.2349 | 0.0078 | 0.0194 | 0.0205 | 0.0159 | 1.26 |
| F a | 0.1864 | 0.9046 | 0.7103 | 0.0067 | 0.0238 | 0.0646 | 0.0317 | 2.50 |
| F a | 0.3828 | 0.6344 | 0.2431 | 0.0068 | 0.0091 | 0.0189 | 0.0116 | 0.92 |
| F a | 0.2196 | 0.0606 | 0.0733 | 0.0049 | 0.0108 | 0.0261 | 0.0139 | 1.10 |
| F a | 0.3536 | 0.7032 | 0.5611 | 0.0076 | 0.0141 | 0.0202 | 0.0140 | 1.10 |
| F a | 0.1836 | 0.6067 | 0.4468 | 0.0063 | 0.0072 | 0.0206 | 0.0114 | 0.90 |
| F a | 0.4271 | 0.2643 | 0.1060 | 0.0051 | 0.0110 | 0.0322 | 0.0161 | 1.27 |
| Ti a | 0.0693 | 0.1376 | 0.7293 | 0.0052 | 0.0056 | 0.0088 | 0.0065 | 0.51 |
| Ti a | 0.8185 | 0.6396 | 0.7343 | 0.0054 | 0.0056 | 0.0079 | 0.0063 | 0.50 |
| Mn a | 0.6583 | 0.3066 | 0.0743 | 0.0043 | 0.0044 | 0.0089 | 0.0059 | 0.46 |
| Mn a | 0.5696 | 0.1476 | 0.7110 | 0.0053 | 0.0065 | 0.0085 | 0.0067 | 0.53 |
| Mn a | 0.3213 | 0.6407 | 0.7185 | 0.0048 | 0.0066 | 0.0076 | 0.0064 | 0.50 |
| Fe a | 0.1090 | 0.2454 | 0.4025 | 0.0047 | 0.0049 | 0.0070 | 0.0055 | 0.44 |
| Fe a | 0.6106 | 0.2494 | 0.3923 | 0.0047 | 0.0052 | 0.0071 | 0.0057 | 0.45 |
| Zr a | 0.8893 | 0.7581 | 0.4149 | 0.0041 | 0.0049 | 0.0063 | 0.0051 | 0.40 |
| Zr a | 0.4249 | 0.7962 | 0.0874 | 0.0042 | 0.0047 | 0.0069 | 0.0053 | 0.42 |
| Sn a | 0.1620 | 0.3076 | 0.0674 | 0.0043 | 0.0049 | 0.0084 | 0.0059 | 0.46 |
| Sn a | 0.3568 | 0.7447 | 0.3855 | 0.0039 | 0.0045 | 0.0063 | 0.0049 | 0.39 |
| Sn a | 0.8769 | 0.8173 | 0.0710 | 0.0041 | 0.0051 | 0.0068 | 0.0053 | 0.42 |

| T (K) | Mean U of F | Mean U of Ti | Mean U of Mn | Mean U of Fe | Mean U of Zr | Mean U of Sn |
| --- | --- | --- | --- | --- | --- | --- |
| 0 | 0.0043 | 0.0016 | 0.0015 | 0.0015 | 0.0011 | 0.0010 |
| 100 | 0.0073 | 0.0027 | 0.0026 | 0.0024 | 0.0020 | 0.0020 |
| 200 | 0.0122 | 0.0045 | 0.0044 | 0.0039 | 0.0036 | 0.0037 |
| 300 | 0.0176 | 0.0064 | 0.0063 | 0.0056 | 0.0052 | 0.0054 |
| 400 | 0.0231 | 0.0084 | 0.0083 | 0.0073 | 0.0068 | 0.0071 |
| 600 | 0.0342 | 0.0124 | 0.0123 | 0.0108 | 0.0101 | 0.0106 |
| 900 | 0.0509 | 0.0185 | 0.0183 | 0.0162 | 0.0151 | 0.0158 |

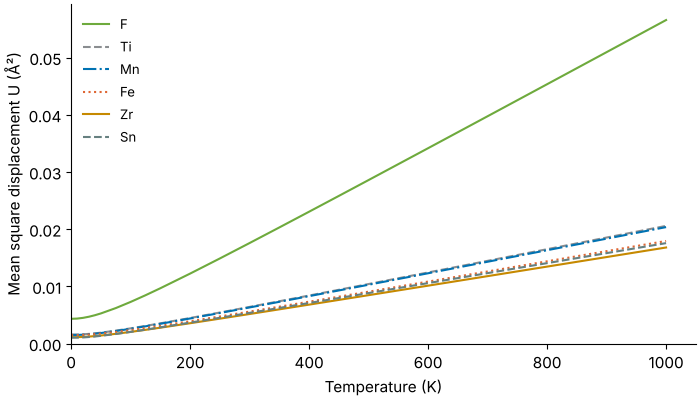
The harmonic mean square displacement along one direction in ordering F1-6, averaged over directions and over each element's atoms. What remains at 0 K is zero-point motion.

#### The strongest X-ray line, worked through

For 0 0 3, d = 4.0105 Å, so 2θ = 22.15° and sin θ/λ = 0.1247 per Å. Each element's sum is over its atoms in the calculated cell of 56, and holds their phases and thermal factors.

| Element | f (electrons) | Sum, real part | Imaginary part |
| --- | --- | --- | --- |
| F | 7.96 | 1.132 | 5.518 |
| Ti | 18.51 | 0.665 | 1.862 |
| Mn | 21.69 | 1.385 | 2.531 |
| Fe | 22.76 | 0.701 | 1.845 |
| Zr | 35.04 | −0.041 | 1.981 |
| Sn | 44.86 | 1.071 | 2.737 |

Adding f times each sum gives |F| = 384.7 electrons. The line's strength is |F|² times the number of equivalent reflections, 2, times the Lorentz and polarisation factor (1 + cos²2θ)/(sin²θ·cos θ) = 51.3. Neutrons have the same form without the factor 1 + cos²2θ.

#### Lines

From 2θ = 3.1° to 70°, 258 distinct reflections reach 1% of the strongest for X-rays or for neutrons. These are the 150 strongest. Reflections that overlap are listed apart.

| h k l | d (Å) | 2θ (°) | Equivalents | X-ray F (electrons) | X-ray strength (strongest = 100) | Neutron F (fm) | Neutron strength (strongest = 100) |
| --- | --- | --- | --- | --- | --- | --- | --- |
| 0 0 1 | 12.0315 | 7.34 | 2 | 73.3 | 34.3 | 42.3 | 100.0 |
| 0 1 0 | 7.6845 | 11.51 | 2 | 57.8 | 8.6 | 11.4 | 3.0 |
| 0 1 1 | 7.0200 | 12.60 | 2 | 47.5 | 4.8 | 9.2 | 1.6 |
| 1 1 1 | 6.4023 | 13.82 | 2 | 54.4 | 5.3 | 14.8 | 3.5 |
| 0 1 −1 | 6.0420 | 14.65 | 2 | 35.4 | 2.0 | 13.6 | 2.6 |
| 0 0 2 | 6.0157 | 14.71 | 2 | 55.4 | 4.8 | 42.2 | 25.1 |
| 0 1 2 | 5.1663 | 17.15 | 2 | 18.8 | 0.4 | 16.5 | 2.8 |
| 1 1 2 | 4.9934 | 17.75 | 2 | 60.1 | 3.9 | 18.2 | 3.2 |
| 0 1 −2 | 4.3994 | 20.17 | 2 | 25.1 | 0.5 | 17.7 | 2.4 |
| 0 0 3 | 4.0105 | 22.15 | 2 | 384.7 | 100.0 | 65.1 | 26.8 |
| 0 2 1 | 3.8477 | 23.10 | 2 | 268.4 | 44.6 | 52.9 | 16.3 |
| 0 2 0 | 3.8422 | 23.13 | 2 | 268.3 | 44.4 | 57.7 | 19.3 |
| 2 1 0 | 3.7767 | 23.54 | 2 | 270.5 | 43.5 | 61.8 | 21.4 |
| 2 1 1 | 3.7653 | 23.61 | 2 | 266.9 | 42.1 | 53.8 | 16.1 |
| 0 2 2 | 3.5100 | 25.35 | 2 | 111.0 | 6.3 | 27.6 | 3.7 |
| 0 2 −1 | 3.4976 | 25.45 | 2 | 119.6 | 7.2 | 22.3 | 2.4 |
| 2 1 −1 | 3.4607 | 25.72 | 2 | 105.9 | 5.5 | 29.0 | 4.0 |
| 2 1 2 | 3.4344 | 25.92 | 2 | 114.7 | 6.4 | 20.4 | 1.9 |
| 0 2 3 | 3.0344 | 29.41 | 2 | 179.5 | 12.0 | 32.8 | 4.0 |
| 0 2 −2 | 3.0210 | 29.55 | 2 | 157.6 | 9.1 | 12.7 | 0.6 |
| 0 0 4 | 3.0079 | 29.68 | 2 | 100.4 | 3.7 | 59.8 | 12.9 |
| 2 1 −2 | 3.0055 | 29.70 | 2 | 177.2 | 11.4 | 22.5 | 1.8 |
| 2 1 3 | 2.9770 | 29.99 | 2 | 144.9 | 7.5 | 15.7 | 0.9 |
| 2 −1 0 | 2.7535 | 32.49 | 2 | 292.4 | 25.6 | 17.4 | 0.9 |
| 2 3 1 | 2.7005 | 33.15 | 2 | 242.3 | 16.9 | 16.2 | 0.8 |
| 2 −1 1 | 2.6781 | 33.43 | 2 | 77.1 | 1.7 | 47.2 | 6.4 |
| 2 3 0 | 2.6371 | 33.97 | 2 | 101.9 | 2.8 | 28.2 | 2.2 |
| 2 3 2 | 2.6328 | 34.02 | 2 | 44.6 | 0.5 | 32.1 | 2.9 |
| 0 2 4 | 2.5832 | 34.70 | 2 | 183.7 | 8.8 | 22.4 | 1.3 |
| 0 2 −3 | 2.5716 | 34.86 | 2 | 150.7 | 5.8 | 43.8 | 5.1 |
| 2 1 −3 | 2.5673 | 34.92 | 2 | 178.2 | 8.1 | 31.0 | 2.6 |
| 0 3 0 | 2.5615 | 35.00 | 2 | 11.9 | 0.0 | 37.1 | 3.6 |
| 2 1 4 | 2.5424 | 35.27 | 2 | 133.0 | 4.4 | 51.9 | 7.1 |
| −2 1 2 | 2.5135 | 35.69 | 2 | 52.7 | 0.7 | 56.9 | 8.3 |
| 2 −1 2 | 2.4940 | 35.98 | 2 | 66.0 | 1.0 | 79.3 | 15.9 |
| 2 3 −1 | 2.4672 | 36.39 | 2 | 41.8 | 0.4 | 73.4 | 13.3 |
| 2 3 3 | 2.4602 | 36.49 | 2 | 84.6 | 1.7 | 79.1 | 15.4 |
| 3 1 2 | 2.4148 | 37.20 | 2 | 21.6 | 0.1 | 46.0 | 5.0 |
| 0 0 5 | 2.4063 | 37.34 | 2 | 109.6 | 2.7 | 38.9 | 3.6 |
| 2 2 −3 | 2.3422 | 38.40 | 2 | 93.1 | 1.8 | 46.1 | 4.8 |
| 1 0 5 | 2.3162 | 38.85 | 2 | 29.8 | 0.2 | 33.9 | 2.5 |
| 1 2 5 | 2.3080 | 38.99 | 2 | 92.5 | 1.7 | 62.3 | 8.4 |
| 3 0 1 | 2.2842 | 39.42 | 2 | 102.8 | 2.1 | 49.9 | 5.3 |
| −2 1 3 | 2.2809 | 39.48 | 2 | 63.0 | 0.8 | 175.9 | 65.9 |
| 2 −1 3 | 2.2592 | 39.87 | 2 | 106.7 | 2.2 | 121.9 | 31.1 |
| 3 1 3 | 2.2469 | 40.10 | 2 | 51.6 | 0.5 | 36.9 | 2.8 |
| 2 3 −2 | 2.2440 | 40.15 | 2 | 125.1 | 3.0 | 111.3 | 25.6 |
| 2 3 4 | 2.2361 | 40.30 | 2 | 107.6 | 2.2 | 127.2 | 33.2 |
| 3 3 0 | 2.2220 | 40.57 | 2 | 85.8 | 1.4 | 53.5 | 5.8 |
| 1 2 −4 | 2.2214 | 40.58 | 2 | 133.8 | 3.3 | 107.1 | 23.2 |
| 3 1 −2 | 2.2180 | 40.64 | 2 | 29.9 | 0.2 | 34.2 | 2.4 |
| 0 2 5 | 2.2090 | 40.82 | 2 | 50.4 | 0.5 | 62.3 | 7.8 |
| 2 1 −4 | 2.2003 | 40.99 | 2 | 54.3 | 0.5 | 63.3 | 8.0 |
| 0 2 −4 | 2.1997 | 41.00 | 2 | 47.9 | 0.4 | 65.5 | 8.5 |
| 0 1 −5 | 2.1959 | 41.07 | 2 | 26.0 | 0.1 | 47.2 | 4.4 |
| −1 2 4 | 2.1946 | 41.10 | 2 | 51.0 | 0.5 | 33.8 | 2.3 |
| 3 0 2 | 2.1927 | 41.13 | 2 | 162.6 | 4.7 | 97.5 | 18.8 |
| 2 1 5 | 2.1801 | 41.38 | 2 | 49.5 | 0.4 | 57.7 | 6.5 |
| −2 2 1 | 2.1500 | 41.99 | 2 | 63.2 | 0.7 | 33.8 | 2.2 |
| 3 3 −1 | 2.1106 | 42.81 | 2 | 99.9 | 1.6 | 76.3 | 10.7 |
| 1 4 2 | 2.1013 | 43.01 | 2 | 89.5 | 1.3 | 91.7 | 15.4 |
| 1 −3 1 | 2.0591 | 43.94 | 2 | 62.8 | 0.6 | 86.0 | 13.0 |
| 1 3 5 | 2.0446 | 44.26 | 2 | 102.5 | 1.6 | 46.6 | 3.8 |
| 1 1 6 | 2.0366 | 44.45 | 2 | 64.3 | 0.6 | 51.7 | 4.6 |
| 2 −1 4 | 2.0207 | 44.82 | 2 | 85.4 | 1.1 | 55.1 | 5.2 |
| 1 4 3 | 2.0189 | 44.86 | 2 | 74.1 | 0.8 | 76.9 | 10.1 |
| 2 3 −3 | 2.0133 | 44.99 | 2 | 136.2 | 2.7 | 78.5 | 10.4 |
| 2 3 5 | 2.0057 | 45.17 | 2 | 50.1 | 0.4 | 47.1 | 3.7 |
| 0 0 6 | 2.0052 | 45.18 | 2 | 400.4 | 23.2 | 174.5 | 51.1 |
| 1 2 6 | 1.9797 | 45.80 | 2 | 97.3 | 1.3 | 39.2 | 2.5 |
| 0 4 1 | 1.9475 | 46.60 | 2 | 395.2 | 21.1 | 160.4 | 40.9 |
| 3 0 −3 | 1.9443 | 46.68 | 2 | 46.1 | 0.3 | 38.2 | 2.3 |
| 1 −3 2 | 1.9397 | 46.80 | 2 | 43.8 | 0.3 | 51.4 | 4.2 |
| 0 4 2 | 1.9239 | 47.21 | 2 | 55.9 | 0.4 | 40.0 | 2.5 |
| 0 4 0 | 1.9211 | 47.28 | 2 | 116.0 | 1.8 | 47.3 | 3.5 |
| 1 2 −5 | 1.9125 | 47.50 | 2 | 86.2 | 1.0 | 56.0 | 4.8 |
| 0 2 6 | 1.9110 | 47.54 | 2 | 151.3 | 3.0 | 61.5 | 5.8 |
| 4 2 1 | 1.9091 | 47.59 | 2 | 413.0 | 21.9 | 190.4 | 55.6 |
| 2 1 −5 | 1.9062 | 47.67 | 2 | 150.8 | 2.9 | 50.2 | 3.9 |
| 1 4 4 | 1.8965 | 47.93 | 2 | 79.6 | 0.8 | 39.7 | 2.4 |
| 3 −1 2 | 1.8953 | 47.96 | 2 | 86.2 | 0.9 | 39.3 | 2.3 |
| 2 1 6 | 1.8901 | 48.10 | 2 | 126.3 | 2.0 | 42.7 | 2.8 |
| 3 4 3 | 1.8861 | 48.21 | 2 | 96.9 | 1.2 | 57.5 | 5.0 |
| 2 −2 3 | 1.8625 | 48.86 | 2 | 59.8 | 0.4 | 40.5 | 2.4 |
| 0 4 3 | 1.8553 | 49.06 | 2 | 101.6 | 1.2 | 63.5 | 5.9 |
| 2 4 −2 | 1.8464 | 49.32 | 2 | 65.3 | 0.5 | 39.4 | 2.2 |
| 3 3 5 | 1.8257 | 49.91 | 2 | 91.8 | 1.0 | 49.6 | 3.5 |
| 3 4 −1 | 1.8250 | 49.93 | 2 | 93.3 | 1.0 | 63.1 | 5.6 |
| 4 2 −1 | 1.8248 | 49.94 | 2 | 14.1 | 0.0 | 40.0 | 2.3 |
| −2 1 5 | 1.8212 | 50.04 | 2 | 51.2 | 0.3 | 46.9 | 3.1 |
| 1 3 6 | 1.8164 | 50.18 | 2 | 70.3 | 0.6 | 43.1 | 2.6 |
| 4 2 3 | 1.8145 | 50.24 | 2 | 75.9 | 0.7 | 49.9 | 3.5 |
| 2 −1 5 | 1.8028 | 50.59 | 2 | 33.2 | 0.1 | 50.1 | 3.5 |
| 0 4 4 | 1.7550 | 52.07 | 2 | 274.4 | 7.9 | 71.6 | 6.8 |
| 0 4 −2 | 1.7488 | 52.27 | 2 | 269.8 | 7.6 | 58.8 | 4.5 |
| −2 3 1 | 1.7451 | 52.39 | 2 | 214.0 | 4.7 | 71.9 | 6.8 |
| 2 −3 0 | 1.7430 | 52.46 | 2 | 233.8 | 5.6 | 94.8 | 11.7 |
| 4 2 −2 | 1.7303 | 52.87 | 2 | 288.6 | 8.4 | 79.6 | 8.2 |
| 4 0 0 | 1.7245 | 53.06 | 2 | 215.8 | 4.7 | 85.2 | 9.3 |
| 4 0 1 | 1.7218 | 53.15 | 2 | 216.2 | 4.7 | 77.9 | 7.7 |
| 0 0 7 | 1.7188 | 53.25 | 2 | 106.3 | 1.1 | 69.4 | 6.1 |
| 4 2 4 | 1.7172 | 53.30 | 2 | 240.3 | 5.7 | 51.9 | 3.4 |
| 2 5 1 | 1.7171 | 53.31 | 2 | 213.9 | 4.5 | 90.3 | 10.4 |
| 2 5 2 | 1.7169 | 53.31 | 2 | 192.1 | 3.7 | 59.3 | 4.5 |
| 1 4 −3 | 1.7166 | 53.32 | 2 | 70.9 | 0.5 | 43.6 | 2.4 |
| 3 0 5 | 1.7153 | 53.37 | 2 | 151.9 | 2.3 | 95.1 | 11.5 |
| 4 4 1 | 1.6978 | 53.96 | 2 | 179.0 | 3.1 | 59.5 | 4.4 |
| 4 4 2 | 1.6962 | 54.02 | 2 | 182.3 | 3.2 | 52.7 | 3.5 |
| 3 4 5 | 1.6797 | 54.59 | 2 | 112.9 | 1.2 | 56.4 | 3.9 |
| 0 2 7 | 1.6748 | 54.77 | 2 | 270.1 | 6.8 | 109.3 | 14.5 |
| 2 1 −6 | 1.6720 | 54.86 | 2 | 273.8 | 7.0 | 106.9 | 13.9 |
| 0 2 −6 | 1.6689 | 54.98 | 2 | 227.8 | 4.8 | 61.3 | 4.5 |
| 1 3 −5 | 1.6658 | 55.09 | 2 | 69.6 | 0.4 | 41.8 | 2.1 |
| 3 3 6 | 1.6645 | 55.13 | 2 | 104.1 | 1.0 | 59.6 | 4.3 |
| 2 1 7 | 1.6592 | 55.32 | 2 | 240.6 | 5.3 | 87.8 | 9.2 |
| −2 3 3 | 1.6481 | 55.73 | 2 | 169.3 | 2.6 | 56.2 | 3.7 |
| 2 −3 2 | 1.6390 | 56.06 | 2 | 152.1 | 2.0 | 50.8 | 3.0 |
| 0 4 5 | 1.6381 | 56.10 | 2 | 66.9 | 0.4 | 67.3 | 5.3 |
| 0 4 −3 | 1.6314 | 56.35 | 2 | 114.1 | 1.1 | 75.4 | 6.6 |
| −2 1 6 | 1.6289 | 56.44 | 2 | 207.0 | 3.7 | 6.2 | 0.0 |
| 2 5 −1 | 1.6210 | 56.74 | 2 | 149.9 | 1.9 | 47.3 | 2.6 |
| 2 5 4 | 1.6206 | 56.76 | 2 | 147.7 | 1.9 | 56.8 | 3.7 |
| 3 5 0 | 1.6205 | 56.76 | 2 | 78.6 | 0.5 | 68.1 | 5.3 |
| 4 2 −3 | 1.6190 | 56.82 | 2 | 119.9 | 1.2 | 89.7 | 9.2 |
| 2 −1 6 | 1.6131 | 57.05 | 2 | 226.7 | 4.4 | 49.0 | 2.7 |
| 2 3 −5 | 1.6129 | 57.06 | 2 | 203.0 | 3.5 | 4.6 | 0.0 |
| 2 3 7 | 1.6070 | 57.28 | 2 | 175.8 | 2.6 | 13.4 | 0.2 |
| 4 2 5 | 1.6047 | 57.37 | 2 | 54.4 | 0.2 | 55.5 | 3.5 |
| 4 4 4 | 1.6006 | 57.54 | 2 | 159.2 | 2.1 | 86.3 | 8.4 |
| 1 4 −4 | 1.5745 | 58.58 | 2 | 89.8 | 0.6 | 79.7 | 7.0 |
| −2 3 4 | 1.5640 | 59.01 | 2 | 166.7 | 2.2 | 22.3 | 0.5 |
| 3 0 6 | 1.5589 | 59.22 | 2 | 89.8 | 0.6 | 55.9 | 3.4 |
| 3 4 6 | 1.5582 | 59.25 | 2 | 107.7 | 0.9 | 55.2 | 3.3 |
| 2 −3 3 | 1.5532 | 59.46 | 2 | 170.5 | 2.3 | 38.4 | 1.6 |
| 2 5 −2 | 1.5395 | 60.05 | 2 | 182.7 | 2.5 | 60.1 | 3.8 |
| 0 4 6 | 1.5172 | 61.02 | 2 | 123.4 | 1.1 | 54.1 | 3.0 |
| 1 2 −7 | 1.4803 | 62.71 | 2 | 72.2 | 0.4 | 52.6 | 2.7 |
| 4 0 −4 | 1.4583 | 63.77 | 2 | 51.7 | 0.2 | 47.2 | 2.2 |
| 2 −3 4 | 1.4578 | 63.80 | 2 | 60.8 | 0.2 | 49.1 | 2.3 |
| 2 −1 7 | 1.4514 | 64.11 | 2 | 94.0 | 0.6 | 72.0 | 5.0 |
| 4 0 5 | 1.4439 | 64.48 | 2 | 44.4 | 0.1 | 47.1 | 2.1 |
| 5 1 −1 | 1.4390 | 64.73 | 2 | 98.6 | 0.6 | 58.1 | 3.2 |
| 0 4 7 | 1.4002 | 66.75 | 2 | 263.2 | 4.2 | 123.0 | 13.7 |
| 0 4 −5 | 1.3939 | 67.09 | 2 | 271.1 | 4.4 | 127.7 | 14.6 |
| 4 2 −5 | 1.3895 | 67.34 | 2 | 294.7 | 5.1 | 149.8 | 20.1 |
| 4 −2 0 | 1.3767 | 68.04 | 2 | 297.9 | 5.1 | 148.4 | 19.4 |
| 4 2 7 | 1.3760 | 68.09 | 2 | 212.5 | 2.6 | 85.8 | 6.5 |
| −2 3 6 | 1.3716 | 68.33 | 2 | 131.4 | 1.0 | 66.0 | 3.8 |
| 4 6 2 | 1.3503 | 69.57 | 2 | 241.6 | 3.2 | 102.8 | 9.0 |
| 5 5 3 | 1.3490 | 69.64 | 2 | 108.2 | 0.6 | 54.0 | 2.5 |

### Ordering F1-1

DFT's static cell, in P1, has a = 7.639, b = 8.632 and c = 12.123 Å, with α = 77.9°, β = 81.5° and γ = 64.5°. The thermal strain comes from the learned potential's phonons in twelve strained cells. To first order it is the elastic compliance times Σ E·γ/V, where E is a mode's energy with its zero-point part, γ its Grüneisen tensor and V the volume. At 300 K that gives 0.11%, 0.21% and 1.53% along a, b and c. The cell then has a = 7.648, b = 8.650 and c = 12.308 Å, with α = 78.0°, β = 81.7° and γ = 64.6°, which is 1.9% larger in volume. The fractional coordinates are left as DFT's.

#### Thermal motion

An atom of mass m has U = Σ E·e·e*/(m·ω²), averaged over the mesh's wave vectors and summed over the branches, where E is a mode's energy with its zero-point part and e the atom's part of its eigenvector. These come from the learned potential's harmonic phonons, on a mesh of 8×8×4. A finite mesh misses a little of the longest waves' motion. At 300 K the distinct sites have the following, in Å², with B = 8π²U for the mean.

| Element and Wyckoff letter | x | y | z | Least U | Middle | Greatest | Mean U | B |
| --- | --- | --- | --- | --- | --- | --- | --- | --- |
| F a | 0.6698 | 0.3095 | 0.9315 | 0.0078 | 0.0204 | 0.0313 | 0.0198 | 1.57 |
| F a | 0.2941 | 0.6034 | 0.8671 | 0.0086 | 0.0207 | 0.0259 | 0.0184 | 1.45 |
| F a | 0.0948 | 0.2257 | 0.5630 | 0.0076 | 0.0175 | 0.0258 | 0.0170 | 1.34 |
| F a | 0.8332 | 0.1485 | 0.6931 | 0.0072 | 0.0355 | 0.0461 | 0.0296 | 2.34 |
| F a | 0.8716 | 0.7693 | 0.2368 | 0.0070 | 0.0121 | 0.0193 | 0.0128 | 1.01 |
| F a | 0.9410 | 0.3845 | 0.7380 | 0.0066 | 0.0166 | 0.0462 | 0.0231 | 1.83 |
| F a | 0.8771 | 0.2086 | 0.4056 | 0.0051 | 0.0122 | 0.0232 | 0.0135 | 1.06 |
| F a | 0.0777 | 0.5522 | 0.0793 | 0.0054 | 0.0114 | 0.0289 | 0.0153 | 1.20 |
| F a | 0.8369 | 0.6273 | 0.5738 | 0.0076 | 0.0117 | 0.0243 | 0.0145 | 1.15 |
| F a | 0.5689 | 0.1756 | 0.5520 | 0.0076 | 0.0176 | 0.0220 | 0.0157 | 1.24 |
| F a | 0.1479 | 0.8050 | 0.0829 | 0.0056 | 0.0106 | 0.0215 | 0.0126 | 0.99 |
| F a | 0.4368 | 0.8368 | 0.9308 | 0.0081 | 0.0158 | 0.0200 | 0.0146 | 1.15 |
| F a | 0.0395 | 0.0955 | 0.8761 | 0.0096 | 0.0213 | 0.0322 | 0.0210 | 1.66 |
| F a | 0.2582 | 0.9974 | 0.4235 | 0.0052 | 0.0128 | 0.0154 | 0.0111 | 0.88 |
| F a | 0.5757 | 0.6370 | 0.7315 | 0.0072 | 0.0271 | 0.0620 | 0.0321 | 2.53 |
| F a | 0.0809 | 0.8750 | 0.3205 | 0.0061 | 0.0088 | 0.0154 | 0.0101 | 0.80 |
| F a | 0.6977 | 0.8795 | 0.7133 | 0.0072 | 0.0180 | 0.0433 | 0.0228 | 1.80 |
| F a | 0.4201 | 0.8906 | 0.2366 | 0.0074 | 0.0081 | 0.0209 | 0.0121 | 0.96 |
| F a | 0.8188 | 0.0699 | 0.0995 | 0.0060 | 0.0102 | 0.0253 | 0.0138 | 1.09 |
| F a | 0.6904 | 0.0152 | 0.3630 | 0.0053 | 0.0114 | 0.0191 | 0.0119 | 0.94 |
| F a | 0.6165 | 0.7486 | 0.4112 | 0.0048 | 0.0111 | 0.0211 | 0.0124 | 0.98 |
| F a | 0.8821 | 0.3467 | 0.0610 | 0.0052 | 0.0111 | 0.0218 | 0.0127 | 1.00 |
| F a | 0.1979 | 0.3354 | 0.9075 | 0.0088 | 0.0253 | 0.0307 | 0.0216 | 1.71 |
| F a | 0.8141 | 0.5965 | 0.8834 | 0.0090 | 0.0201 | 0.0305 | 0.0199 | 1.57 |
| F a | 0.9607 | 0.4931 | 0.3852 | 0.0054 | 0.0115 | 0.0183 | 0.0117 | 0.93 |
| F a | 0.3136 | 0.1372 | 0.7231 | 0.0072 | 0.0273 | 0.0556 | 0.0300 | 2.37 |
| F a | 0.7179 | 0.6566 | 0.1144 | 0.0067 | 0.0071 | 0.0179 | 0.0106 | 0.83 |
| F a | 0.4476 | 0.3964 | 0.7030 | 0.0108 | 0.0247 | 0.0449 | 0.0268 | 2.12 |
| F a | 0.6496 | 0.3083 | 0.2284 | 0.0077 | 0.0137 | 0.0208 | 0.0141 | 1.11 |
| F a | 0.5016 | 0.5368 | 0.0519 | 0.0068 | 0.0104 | 0.0165 | 0.0112 | 0.89 |
| F a | 0.5484 | 0.4786 | 0.4168 | 0.0053 | 0.0104 | 0.0186 | 0.0114 | 0.90 |
| F a | 0.3473 | 0.2833 | 0.3749 | 0.0051 | 0.0131 | 0.0201 | 0.0128 | 1.01 |
| F a | 0.5896 | 0.9576 | 0.0556 | 0.0069 | 0.0078 | 0.0152 | 0.0100 | 0.79 |
| F a | 0.9185 | 0.8402 | 0.9119 | 0.0080 | 0.0191 | 0.0266 | 0.0179 | 1.41 |
| F a | 0.5728 | 0.1085 | 0.8545 | 0.0082 | 0.0218 | 0.0310 | 0.0203 | 1.61 |
| F a | 0.9230 | 0.8808 | 0.5204 | 0.0065 | 0.0147 | 0.0267 | 0.0159 | 1.26 |
| F a | 0.0641 | 0.6390 | 0.7108 | 0.0070 | 0.0213 | 0.0421 | 0.0235 | 1.85 |
| F a | 0.1169 | 0.2636 | 0.2330 | 0.0079 | 0.0193 | 0.0196 | 0.0156 | 1.23 |
| F a | 0.1866 | 0.9052 | 0.7114 | 0.0068 | 0.0242 | 0.0483 | 0.0264 | 2.09 |
| F a | 0.3867 | 0.6364 | 0.2378 | 0.0069 | 0.0094 | 0.0182 | 0.0115 | 0.91 |
| F a | 0.2168 | 0.0587 | 0.0745 | 0.0055 | 0.0108 | 0.0257 | 0.0140 | 1.11 |
| F a | 0.3504 | 0.7003 | 0.5641 | 0.0074 | 0.0147 | 0.0180 | 0.0134 | 1.06 |
| F a | 0.1825 | 0.6022 | 0.4441 | 0.0059 | 0.0071 | 0.0221 | 0.0117 | 0.93 |
| F a | 0.4302 | 0.2661 | 0.1030 | 0.0051 | 0.0120 | 0.0327 | 0.0166 | 1.31 |
| Ti a | 0.0688 | 0.1375 | 0.7299 | 0.0054 | 0.0055 | 0.0091 | 0.0066 | 0.52 |
| Ti a | 0.8174 | 0.6387 | 0.7365 | 0.0053 | 0.0056 | 0.0080 | 0.0063 | 0.50 |
| Mn a | 0.6582 | 0.3072 | 0.0736 | 0.0045 | 0.0048 | 0.0089 | 0.0061 | 0.48 |
| Mn a | 0.5707 | 0.1464 | 0.7109 | 0.0053 | 0.0066 | 0.0084 | 0.0068 | 0.53 |
| Mn a | 0.3199 | 0.6391 | 0.7223 | 0.0048 | 0.0068 | 0.0075 | 0.0064 | 0.50 |
| Fe a | 0.1081 | 0.2486 | 0.4027 | 0.0047 | 0.0049 | 0.0072 | 0.0056 | 0.44 |
| Fe a | 0.6122 | 0.2467 | 0.3926 | 0.0047 | 0.0051 | 0.0071 | 0.0056 | 0.44 |
| Zr a | 0.8885 | 0.7575 | 0.4151 | 0.0040 | 0.0049 | 0.0065 | 0.0051 | 0.40 |
| Zr a | 0.3536 | 0.7448 | 0.3876 | 0.0039 | 0.0045 | 0.0063 | 0.0049 | 0.39 |
| Sn a | 0.1629 | 0.3049 | 0.0662 | 0.0046 | 0.0052 | 0.0084 | 0.0060 | 0.48 |
| Sn a | 0.8772 | 0.8170 | 0.0706 | 0.0046 | 0.0053 | 0.0067 | 0.0055 | 0.44 |
| Sn a | 0.4250 | 0.7959 | 0.0914 | 0.0046 | 0.0067 | 0.0070 | 0.0061 | 0.48 |

| T (K) | Mean U of F | Mean U of Ti | Mean U of Mn | Mean U of Fe | Mean U of Zr | Mean U of Sn |
| --- | --- | --- | --- | --- | --- | --- |
| 0 | 0.0043 | 0.0016 | 0.0015 | 0.0015 | 0.0011 | 0.0011 |
| 100 | 0.0070 | 0.0027 | 0.0026 | 0.0024 | 0.0020 | 0.0022 |
| 200 | 0.0116 | 0.0045 | 0.0044 | 0.0039 | 0.0034 | 0.0040 |
| 300 | 0.0167 | 0.0065 | 0.0064 | 0.0056 | 0.0050 | 0.0059 |
| 400 | 0.0219 | 0.0085 | 0.0084 | 0.0073 | 0.0066 | 0.0078 |
| 600 | 0.0324 | 0.0125 | 0.0124 | 0.0109 | 0.0098 | 0.0116 |
| 900 | 0.0482 | 0.0187 | 0.0186 | 0.0162 | 0.0146 | 0.0174 |

#### The strongest X-ray line, worked through

For 0 0 3, d = 4.0052 Å, so 2θ = 22.18° and sin θ/λ = 0.1248 per Å. Each element's sum is over its atoms in the calculated cell of 56, and holds their phases and thermal factors.

| Element | f (electrons) | Sum, real part | Imaginary part |
| --- | --- | --- | --- |
| F | 7.96 | 1.274 | 5.478 |
| Ti | 18.50 | 0.615 | 1.877 |
| Mn | 21.68 | 1.339 | 2.566 |
| Fe | 22.75 | 0.692 | 1.848 |
| Zr | 35.03 | 0.547 | 1.838 |
| Sn | 44.85 | 0.399 | 2.882 |

Adding f times each sum gives |F| = 383.9 electrons. The line's strength is |F|² times the number of equivalent reflections, 2, times the Lorentz and polarisation factor (1 + cos²2θ)/(sin²θ·cos θ) = 51.2. Neutrons have the same form without the factor 1 + cos²2θ.

#### Lines

From 2θ = 3.1° to 70°, 253 distinct reflections reach 1% of the strongest for X-rays or for neutrons. These are the 150 strongest. Reflections that overlap are listed apart.

| h k l | d (Å) | 2θ (°) | Equivalents | X-ray F (electrons) | X-ray strength (strongest = 100) | Neutron F (fm) | Neutron strength (strongest = 100) |
| --- | --- | --- | --- | --- | --- | --- | --- |
| 0 0 1 | 12.0157 | 7.35 | 2 | 81.4 | 42.5 | 43.3 | 100.0 |
| 0 1 0 | 7.7053 | 11.47 | 2 | 56.9 | 8.5 | 10.9 | 2.6 |
| 0 1 1 | 7.0314 | 12.58 | 2 | 41.8 | 3.8 | 8.6 | 1.4 |
| 1 1 1 | 6.4222 | 13.78 | 2 | 50.5 | 4.6 | 14.6 | 3.2 |
| 0 0 2 | 6.0078 | 14.73 | 2 | 66.5 | 7.0 | 42.5 | 24.3 |
| 0 1 2 | 5.1666 | 17.15 | 2 | 2.8 | 0.0 | 15.3 | 2.3 |
| 1 1 2 | 4.9998 | 17.73 | 2 | 60.4 | 3.9 | 18.9 | 3.3 |
| 0 1 −2 | 4.4008 | 20.16 | 2 | 21.5 | 0.4 | 17.2 | 2.1 |
| 0 0 3 | 4.0052 | 22.18 | 2 | 383.9 | 100.0 | 64.8 | 25.4 |
| 0 2 1 | 3.8572 | 23.04 | 2 | 263.4 | 43.5 | 53.2 | 15.9 |
| 0 2 0 | 3.8526 | 23.07 | 2 | 267.5 | 44.7 | 58.4 | 19.0 |
| 2 1 0 | 3.7815 | 23.51 | 2 | 265.5 | 42.3 | 61.9 | 20.6 |
| 2 1 1 | 3.7700 | 23.58 | 2 | 265.9 | 42.2 | 54.3 | 15.8 |
| 0 2 2 | 3.5157 | 25.31 | 2 | 130.2 | 8.7 | 28.4 | 3.8 |
| 0 2 −1 | 3.5053 | 25.39 | 2 | 138.5 | 9.8 | 23.2 | 2.5 |
| 2 1 −1 | 3.4636 | 25.70 | 2 | 126.0 | 7.9 | 29.1 | 3.8 |
| 2 1 2 | 3.4373 | 25.90 | 2 | 131.8 | 8.5 | 21.5 | 2.1 |
| 0 2 3 | 3.0366 | 29.39 | 2 | 176.6 | 11.7 | 31.4 | 3.5 |
| 0 2 −2 | 3.0254 | 29.50 | 2 | 151.1 | 8.5 | 12.0 | 0.5 |
| 2 1 −2 | 3.0065 | 29.69 | 2 | 174.8 | 11.2 | 20.9 | 1.5 |
| 0 0 4 | 3.0039 | 29.72 | 2 | 97.9 | 3.5 | 62.3 | 13.4 |
| 2 1 3 | 2.9778 | 29.98 | 2 | 140.6 | 7.1 | 14.4 | 0.7 |
| 2 −1 0 | 2.7511 | 32.52 | 2 | 290.6 | 25.5 | 16.6 | 0.8 |
| 2 3 1 | 2.7134 | 32.98 | 2 | 244.1 | 17.4 | 14.8 | 0.6 |
| 2 −1 1 | 2.6760 | 33.46 | 2 | 84.6 | 2.0 | 47.5 | 6.2 |
| 2 3 0 | 2.6493 | 33.81 | 2 | 113.5 | 3.6 | 28.4 | 2.2 |
| 2 3 2 | 2.6443 | 33.87 | 2 | 57.0 | 0.9 | 30.4 | 2.5 |
| 0 2 4 | 2.5833 | 34.70 | 2 | 181.3 | 8.6 | 22.0 | 1.3 |
| 0 2 −3 | 2.5737 | 34.83 | 2 | 147.7 | 5.7 | 43.3 | 4.8 |
| 0 3 0 | 2.5684 | 34.90 | 2 | 18.8 | 0.1 | 36.1 | 3.3 |
| 2 1 −3 | 2.5670 | 34.93 | 2 | 175.5 | 8.0 | 28.0 | 2.0 |
| 2 1 4 | 2.5420 | 35.28 | 2 | 131.1 | 4.3 | 50.8 | 6.4 |
| −2 1 2 | 2.5106 | 35.74 | 2 | 60.7 | 0.9 | 58.6 | 8.4 |
| 2 −1 2 | 2.4921 | 36.01 | 2 | 63.8 | 1.0 | 81.5 | 16.0 |
| 2 3 −1 | 2.4770 | 36.24 | 2 | 48.6 | 0.6 | 75.3 | 13.5 |
| 2 3 3 | 2.4689 | 36.36 | 2 | 87.6 | 1.8 | 81.2 | 15.6 |
| 3 1 2 | 2.4157 | 37.19 | 2 | 14.2 | 0.0 | 47.7 | 5.2 |
| 0 0 5 | 2.4031 | 37.39 | 2 | 117.2 | 3.1 | 33.7 | 2.6 |
| 2 2 −3 | 2.3452 | 38.35 | 2 | 93.8 | 1.8 | 49.8 | 5.3 |
| 1 0 5 | 2.3136 | 38.89 | 2 | 22.8 | 0.1 | 36.1 | 2.7 |
| 1 2 5 | 2.3084 | 38.99 | 2 | 91.2 | 1.7 | 60.8 | 7.7 |
| 3 0 1 | 2.2827 | 39.44 | 2 | 101.8 | 2.0 | 50.3 | 5.2 |
| −2 1 3 | 2.2780 | 39.53 | 2 | 67.2 | 0.9 | 176.2 | 63.1 |
| 2 −1 3 | 2.2574 | 39.90 | 2 | 103.4 | 2.1 | 124.1 | 30.8 |
| 2 3 −2 | 2.2510 | 40.02 | 2 | 122.0 | 2.8 | 112.6 | 25.2 |
| 3 1 3 | 2.2472 | 40.09 | 2 | 36.3 | 0.3 | 36.1 | 2.6 |
| 2 3 4 | 2.2419 | 40.19 | 2 | 108.7 | 2.2 | 129.4 | 33.1 |
| 3 3 0 | 2.2302 | 40.41 | 2 | 80.4 | 1.2 | 53.7 | 5.6 |
| 1 2 −4 | 2.2228 | 40.55 | 2 | 135.2 | 3.4 | 104.3 | 21.2 |
| 3 1 −2 | 2.2180 | 40.64 | 2 | 40.1 | 0.3 | 36.0 | 2.5 |
| 0 2 5 | 2.2081 | 40.83 | 2 | 65.7 | 0.8 | 63.6 | 7.8 |
| 0 2 −4 | 2.2004 | 40.98 | 2 | 57.8 | 0.6 | 68.2 | 8.9 |
| 2 1 −4 | 2.1993 | 41.01 | 2 | 63.3 | 0.7 | 66.3 | 8.4 |
| 0 1 −5 | 2.1941 | 41.11 | 2 | 34.1 | 0.2 | 42.2 | 3.4 |
| −1 2 4 | 2.1932 | 41.13 | 2 | 49.5 | 0.4 | 36.2 | 2.5 |
| 3 0 2 | 2.1913 | 41.16 | 2 | 165.7 | 4.9 | 97.6 | 18.0 |
| 2 1 5 | 2.1791 | 41.40 | 2 | 60.5 | 0.6 | 58.6 | 6.4 |
| −1 1 5 | 2.1503 | 41.98 | 2 | 32.8 | 0.2 | 35.2 | 2.3 |
| 1 −3 0 | 2.1355 | 42.29 | 2 | 59.9 | 0.6 | 34.4 | 2.1 |
| 3 3 −1 | 2.1174 | 42.67 | 2 | 102.2 | 1.7 | 76.2 | 10.3 |
| 1 4 2 | 2.1094 | 42.84 | 2 | 90.3 | 1.3 | 90.9 | 14.6 |
| 1 4 0 | 2.0927 | 43.20 | 2 | 61.9 | 0.6 | 38.3 | 2.5 |
| 1 −3 1 | 2.0613 | 43.89 | 2 | 55.5 | 0.5 | 83.1 | 11.7 |
| 1 3 5 | 2.0472 | 44.21 | 2 | 102.2 | 1.6 | 45.3 | 3.4 |
| 1 1 6 | 2.0346 | 44.49 | 2 | 79.4 | 1.0 | 50.2 | 4.2 |
| 1 4 3 | 2.0256 | 44.70 | 2 | 68.2 | 0.7 | 76.7 | 9.6 |
| 2 −1 4 | 2.0191 | 44.86 | 2 | 83.8 | 1.0 | 53.5 | 4.7 |
| 2 3 −3 | 2.0180 | 44.88 | 2 | 134.9 | 2.7 | 76.9 | 9.6 |
| 2 3 5 | 2.0092 | 45.09 | 2 | 48.8 | 0.3 | 43.7 | 3.1 |
| 0 0 6 | 2.0026 | 45.24 | 2 | 398.4 | 23.1 | 175.6 | 49.4 |
| 1 2 6 | 1.9792 | 45.81 | 2 | 94.0 | 1.2 | 39.8 | 2.5 |
| 0 4 1 | 1.9528 | 46.47 | 2 | 395.3 | 21.4 | 160.7 | 39.6 |
| 3 0 −3 | 1.9424 | 46.73 | 2 | 45.7 | 0.3 | 38.7 | 2.3 |
| 1 −3 2 | 1.9415 | 46.75 | 2 | 54.2 | 0.4 | 51.4 | 4.0 |
| 0 4 2 | 1.9286 | 47.08 | 2 | 58.0 | 0.4 | 44.5 | 3.0 |
| 0 4 0 | 1.9263 | 47.14 | 2 | 125.5 | 2.1 | 47.3 | 3.3 |
| 1 2 −5 | 1.9129 | 47.49 | 2 | 88.2 | 1.0 | 56.1 | 4.6 |
| 4 2 1 | 1.9116 | 47.53 | 2 | 415.3 | 22.4 | 193.3 | 55.1 |
| 0 2 6 | 1.9097 | 47.58 | 2 | 149.5 | 2.9 | 57.9 | 4.9 |
| 2 1 −5 | 1.9049 | 47.70 | 2 | 153.1 | 3.0 | 51.8 | 3.9 |
| 1 4 4 | 1.9016 | 47.79 | 2 | 70.4 | 0.6 | 39.1 | 2.2 |
| 3 4 3 | 1.8938 | 48.00 | 2 | 99.6 | 1.3 | 56.7 | 4.7 |
| 3 −1 2 | 1.8938 | 48.00 | 2 | 87.6 | 1.0 | 39.3 | 2.2 |
| 2 1 6 | 1.8888 | 48.14 | 2 | 123.4 | 1.9 | 42.7 | 2.6 |
| 2 −2 3 | 1.8618 | 48.88 | 2 | 56.6 | 0.4 | 40.3 | 2.3 |
| 0 4 3 | 1.8592 | 48.95 | 2 | 107.9 | 1.4 | 63.9 | 5.7 |
| 2 4 −2 | 1.8530 | 49.13 | 2 | 65.1 | 0.5 | 43.1 | 2.6 |
| 3 4 −1 | 1.8323 | 49.72 | 2 | 91.7 | 1.0 | 65.4 | 5.8 |
| 3 3 5 | 1.8291 | 49.81 | 2 | 92.7 | 1.0 | 51.3 | 3.6 |
| −2 1 5 | 1.8186 | 50.12 | 2 | 61.7 | 0.4 | 48.9 | 3.2 |
| 1 3 6 | 1.8176 | 50.15 | 2 | 69.8 | 0.6 | 42.6 | 2.4 |
| 4 2 3 | 1.8165 | 50.18 | 2 | 80.5 | 0.7 | 49.1 | 3.2 |
| 2 −1 5 | 1.8012 | 50.64 | 2 | 35.7 | 0.1 | 52.5 | 3.6 |
| 0 4 4 | 1.7579 | 51.98 | 2 | 272.8 | 7.9 | 68.9 | 6.0 |
| 0 4 −2 | 1.7527 | 52.14 | 2 | 268.4 | 7.6 | 61.3 | 4.7 |
| −2 3 1 | 1.7452 | 52.38 | 2 | 205.8 | 4.4 | 71.2 | 6.3 |
| 2 −3 0 | 1.7432 | 52.45 | 2 | 234.9 | 5.7 | 96.6 | 11.7 |
| 4 2 −2 | 1.7318 | 52.82 | 2 | 286.3 | 8.4 | 77.2 | 7.4 |
| 2 5 1 | 1.7251 | 53.04 | 2 | 212.8 | 4.6 | 90.1 | 10.0 |
| 2 5 2 | 1.7248 | 53.05 | 2 | 188.3 | 3.6 | 58.7 | 4.2 |
| 4 0 0 | 1.7232 | 53.10 | 2 | 207.8 | 4.4 | 85.0 | 8.8 |
| 1 4 −3 | 1.7210 | 53.18 | 2 | 68.8 | 0.5 | 42.4 | 2.2 |
| 4 0 1 | 1.7207 | 53.19 | 2 | 217.3 | 4.7 | 78.7 | 7.6 |
| 4 2 4 | 1.7186 | 53.26 | 2 | 238.1 | 5.7 | 51.7 | 3.3 |
| 0 0 7 | 1.7165 | 53.33 | 2 | 102.1 | 1.0 | 70.1 | 6.0 |
| 3 0 5 | 1.7139 | 53.41 | 2 | 152.8 | 2.3 | 92.3 | 10.3 |
| 4 4 1 | 1.7043 | 53.74 | 2 | 176.3 | 3.1 | 61.1 | 4.5 |
| 4 4 2 | 1.7026 | 53.80 | 2 | 181.1 | 3.2 | 51.6 | 3.2 |
| 3 4 5 | 1.6844 | 54.43 | 2 | 113.5 | 1.2 | 57.0 | 3.8 |
| 0 2 7 | 1.6733 | 54.82 | 2 | 264.7 | 6.6 | 108.6 | 13.7 |
| 2 1 −6 | 1.6707 | 54.91 | 2 | 270.1 | 6.8 | 107.7 | 13.5 |
| 0 2 −6 | 1.6684 | 54.99 | 2 | 223.6 | 4.7 | 61.0 | 4.3 |
| 1 3 −5 | 1.6674 | 55.03 | 2 | 56.5 | 0.3 | 43.5 | 2.2 |
| 3 3 6 | 1.6666 | 55.06 | 2 | 104.0 | 1.0 | 60.8 | 4.3 |
| 2 1 7 | 1.6579 | 55.37 | 2 | 236.9 | 5.2 | 89.1 | 9.1 |
| −2 3 3 | 1.6476 | 55.75 | 2 | 168.9 | 2.6 | 54.9 | 3.4 |
| 0 4 5 | 1.6400 | 56.03 | 2 | 55.2 | 0.3 | 66.6 | 5.0 |
| 2 −3 2 | 1.6393 | 56.06 | 2 | 146.5 | 1.9 | 51.6 | 3.0 |
| 0 4 −3 | 1.6344 | 56.24 | 2 | 116.0 | 1.2 | 77.0 | 6.6 |
| 3 5 0 | 1.6281 | 56.47 | 2 | 76.3 | 0.5 | 66.8 | 5.0 |
| 2 5 −1 | 1.6279 | 56.48 | 2 | 146.4 | 1.9 | 45.5 | 2.3 |
| 2 5 4 | 1.6267 | 56.53 | 2 | 147.5 | 1.9 | 56.5 | 3.5 |
| −2 1 6 | 1.6266 | 56.53 | 2 | 205.4 | 3.7 | 6.2 | 0.0 |
| 4 2 −3 | 1.6200 | 56.78 | 2 | 114.8 | 1.1 | 86.9 | 8.3 |
| 2 3 −5 | 1.6147 | 56.99 | 2 | 202.1 | 3.5 | 6.1 | 0.0 |
| 2 −1 6 | 1.6116 | 57.10 | 2 | 220.5 | 4.2 | 46.0 | 2.3 |
| 2 3 7 | 1.6079 | 57.25 | 2 | 171.1 | 2.5 | 17.4 | 0.3 |
| 4 2 5 | 1.6056 | 57.34 | 2 | 51.0 | 0.2 | 56.0 | 3.4 |
| 4 4 4 | 1.6055 | 57.34 | 2 | 155.1 | 2.0 | 83.8 | 7.6 |
| 1 4 −4 | 1.5777 | 58.45 | 2 | 95.6 | 0.7 | 80.6 | 6.8 |
| 3 4 6 | 1.5617 | 59.11 | 2 | 104.4 | 0.9 | 54.6 | 3.1 |
| 3 0 6 | 1.5576 | 59.28 | 2 | 99.6 | 0.8 | 59.5 | 3.6 |
| 2 −3 3 | 1.5534 | 59.46 | 2 | 168.3 | 2.2 | 41.7 | 1.8 |
| 2 5 −2 | 1.5452 | 59.80 | 2 | 179.6 | 2.5 | 59.3 | 3.6 |
| 0 4 6 | 1.5183 | 60.97 | 2 | 131.7 | 1.3 | 53.1 | 2.8 |
| 1 2 −7 | 1.4798 | 62.74 | 2 | 77.3 | 0.4 | 54.4 | 2.8 |
| 2 −3 4 | 1.4577 | 63.80 | 2 | 68.7 | 0.3 | 49.7 | 2.3 |
| 4 0 −4 | 1.4568 | 63.84 | 2 | 61.1 | 0.2 | 52.3 | 2.5 |
| 2 −1 7 | 1.4500 | 64.18 | 2 | 88.8 | 0.5 | 70.9 | 4.6 |
| 4 0 5 | 1.4428 | 64.54 | 2 | 46.9 | 0.1 | 52.1 | 2.5 |
| 5 1 −1 | 1.4387 | 64.74 | 2 | 97.0 | 0.6 | 59.5 | 3.2 |
| 0 4 7 | 1.4007 | 66.72 | 2 | 261.7 | 4.2 | 124.0 | 13.3 |
| 0 4 −5 | 1.3955 | 67.01 | 2 | 268.2 | 4.3 | 129.8 | 14.5 |
| 4 2 −5 | 1.3896 | 67.33 | 2 | 297.3 | 5.3 | 152.3 | 19.9 |
| 4 2 7 | 1.3760 | 68.08 | 2 | 206.6 | 2.5 | 86.5 | 6.3 |
| 4 −2 0 | 1.3755 | 68.11 | 2 | 295.9 | 5.1 | 149.3 | 18.8 |
| −2 3 6 | 1.3705 | 68.39 | 2 | 134.0 | 1.0 | 64.5 | 3.5 |
| 4 0 −5 | 1.3615 | 68.91 | 2 | 125.6 | 0.9 | 50.8 | 2.1 |
| 4 6 2 | 1.3567 | 69.19 | 2 | 242.1 | 3.3 | 103.4 | 8.8 |
| 4 6 1 | 1.3488 | 69.65 | 2 | 132.7 | 1.0 | 61.5 | 3.1 |

### Limits

As a test, six supercells were drawn from the harmonic phonons' own distribution of displacements, with zero-point motion. This is the rms force that the harmonic constants miss in them, as a share of the whole, at the first of 100, 300 and 600 K where it passes 40%. The test's supercell is smaller than the phonons', and has harmonic constants of its own. A large share need not shift an element's mean frequency much.

| T (K) | All atoms of ordering F1-6 | F | Ti | Mn | Fe | Zr | Sn |
| --- | --- | --- | --- | --- | --- | --- | --- |
| 600 | 49% | 53% | 49% | 42% | 37% | 36% | 41% |

| T (K) | All atoms of ordering F1-1 | F | Ti | Mn | Fe | Zr | Sn |
| --- | --- | --- | --- | --- | --- | --- | --- |
| 600 | 45% | 47% | 46% | 44% | 38% | 32% | 44% |

Texture, absorption, anomalous scattering and diffuse scattering are left out. Each ordering is periodic, so lines that come only from its order would be weaker, broader or absent in a disordered sample. The neutron pattern is the nuclei's alone, with no magnetic lines. With the force constants interpolated between the supercell's own wave vectors, ordering F1-6 has imaginary modes down to 1.16i THz, which are left out of any sum that meets them. At q = (0, 1/2, 0) in the conventional cell's reciprocal axes, interpolation gives 1.16i THz, and a supercell that holds that wave vector gives 1.16i THz. So the structure may distort when cold, and values that hang on the lowest modes are unsure. With the force constants interpolated between the supercell's own wave vectors, ordering F1-1 has imaginary modes down to 1.12i THz, which are left out of any sum that meets them. At q = (0, 1/2, 0) in the conventional cell's reciprocal axes, interpolation gives 1.12i THz, and a supercell that holds that wave vector gives 1.12i THz. So the structure may distort when cold, and values that hang on the lowest modes are unsure. In ordering F1-6 49% of the rms force at 600 K isn't harmonic, so its values at that temperature and above are rough. In ordering F1-1 45% of the rms force at 600 K isn't harmonic, so its values at that temperature and above are rough. No separate long-range electric term is added to the phonons, so the splitting of longitudinal from transverse optical modes is missing at Γ and rough near it. Fluorescence from Fe and Mn would raise the background at this wavelength (copper Kα₁).

## Local structure and the atoms' vibrations of polymorph F1

The phonons here are calculated in the learned interatomic potential that was used for the structure search.

Total scattering and X-ray absorption fine structure see distances between atoms, blurred by vibration. Neighbours tend to move together, so the blur is less than their separate motions would give. For two atoms joined by the unit vector d, the mean square relative displacement is σ² = d·U₁·d + d·U₂·d − 2⟨(d·u₁)(d·u₂)⟩, where U is an atom's own mean square displacement and the last term is summed over all the phonons with their phases.

Polymorph F1 is an ensemble of orderings. This covers ordering F1-6 (P1, 56 atoms) and ordering F1-1 (P1, 56 atoms), which stand for 79% and 21% of its weight at 300 K, each for itself and for any uncalculated orderings that are assigned to it.

### Ordering F1-6

The phonons are the learned potential's, from a supercell of 3416 atoms and a mesh of 8×8×4 wave vectors. Distances are those of its static structure, with no thermal expansion.

#### Near contacts

Each row is a set of contacts that symmetry makes equal, in the first shell of its two elements. Two elements are listed if their shortest distance is within 1.25 times the larger of their nearest-neighbour distances. A shell ends at the widest gap in their distances that begins within 1.35 times the shortest. σ² is in Å². The last column is the share of the two atoms' separate motion at 300 K that their moving together removes.

| Pair | Length (Å) | In the primitive cell | σ² at 20 K | σ² at 100 K | σ² at 200 K | σ² at 300 K | σ² at 450 K | σ² at 600 K | Correlation |
| --- | --- | --- | --- | --- | --- | --- | --- | --- | --- |
| Ti–F | 1.727 | 1 | 0.0016 | 0.0016 | 0.0016 | 0.0017 | 0.0020 | 0.0023 | 90% |
| Ti–F | 1.731 | 1 | 0.0016 | 0.0016 | 0.0017 | 0.0018 | 0.0020 | 0.0023 | 90% |
| Ti–F | 1.840 | 1 | 0.0023 | 0.0024 | 0.0026 | 0.0030 | 0.0038 | 0.0047 | 77% |
| Ti–F | 1.846 | 1 | 0.0022 | 0.0023 | 0.0025 | 0.0028 | 0.0035 | 0.0044 | 78% |
| Ti–F | 1.847 | 1 | 0.0022 | 0.0023 | 0.0025 | 0.0029 | 0.0037 | 0.0045 | 77% |
| Ti–F | 1.847 | 1 | 0.0022 | 0.0023 | 0.0026 | 0.0030 | 0.0038 | 0.0047 | 78% |
| Ti–F | 1.849 | 1 | 0.0023 | 0.0024 | 0.0026 | 0.0031 | 0.0039 | 0.0048 | 75% |
| Ti–F | 1.860 | 1 | 0.0023 | 0.0024 | 0.0026 | 0.0030 | 0.0038 | 0.0048 | 78% |
| Ti–F | 1.931 | 1 | 0.0027 | 0.0029 | 0.0033 | 0.0040 | 0.0053 | 0.0068 | 66% |
| Ti–F | 1.973 | 1 | 0.0028 | 0.0029 | 0.0033 | 0.0040 | 0.0052 | 0.0066 | 75% |
| Ti–F | 1.975 | 1 | 0.0029 | 0.0032 | 0.0038 | 0.0047 | 0.0064 | 0.0081 | 61% |
| Ti–F | 2.004 | 1 | 0.0029 | 0.0030 | 0.0036 | 0.0044 | 0.0059 | 0.0075 | 74% |
| Mn–F | 1.700 | 1 | 0.0016 | 0.0016 | 0.0016 | 0.0017 | 0.0020 | 0.0023 | 90% |
| Mn–F | 1.705 | 1 | 0.0016 | 0.0016 | 0.0016 | 0.0017 | 0.0019 | 0.0023 | 90% |
| Mn–F | 1.713 | 1 | 0.0016 | 0.0016 | 0.0017 | 0.0018 | 0.0020 | 0.0024 | 89% |
| Mn–F | 1.795 | 1 | 0.0021 | 0.0021 | 0.0022 | 0.0024 | 0.0030 | 0.0036 | 76% |
| Mn–F | 1.840 | 1 | 0.0023 | 0.0023 | 0.0025 | 0.0029 | 0.0036 | 0.0045 | 72% |
| Mn–F | 1.842 | 1 | 0.0022 | 0.0022 | 0.0024 | 0.0028 | 0.0035 | 0.0043 | 72% |
| Mn–F | 1.859 | 1 | 0.0022 | 0.0023 | 0.0024 | 0.0028 | 0.0035 | 0.0043 | 83% |
| Mn–F | 1.860 | 1 | 0.0023 | 0.0024 | 0.0026 | 0.0030 | 0.0038 | 0.0047 | 72% |
| Mn–F | 1.895 | 1 | 0.0023 | 0.0024 | 0.0026 | 0.0030 | 0.0038 | 0.0048 | 81% |
| Mn–F | 1.905 | 1 | 0.0024 | 0.0025 | 0.0027 | 0.0032 | 0.0041 | 0.0052 | 79% |
| Mn–F | 1.933 | 1 | 0.0030 | 0.0033 | 0.0041 | 0.0052 | 0.0071 | 0.0091 | 70% |
| Mn–F | 1.937 | 1 | 0.0030 | 0.0034 | 0.0043 | 0.0055 | 0.0076 | 0.0098 | 69% |
| Mn–F | 1.972 | 1 | 0.0029 | 0.0033 | 0.0044 | 0.0056 | 0.0078 | 0.0100 | 55% |
| Mn–F | 1.985 | 1 | 0.0029 | 0.0034 | 0.0044 | 0.0057 | 0.0078 | 0.0100 | 56% |
| Mn–F | 1.988 | 1 | 0.0030 | 0.0034 | 0.0045 | 0.0058 | 0.0080 | 0.0104 | 52% |
| Mn–F | 1.991 | 1 | 0.0030 | 0.0035 | 0.0045 | 0.0058 | 0.0081 | 0.0104 | 58% |
| Mn–F | 2.046 | 1 | 0.0035 | 0.0043 | 0.0061 | 0.0083 | 0.0117 | 0.0152 | 40% |
| Mn–F | 2.079 | 1 | 0.0037 | 0.0047 | 0.0068 | 0.0092 | 0.0130 | 0.0170 | 36% |
| Fe–F | 1.896 | 1 | 0.0025 | 0.0025 | 0.0028 | 0.0033 | 0.0043 | 0.0054 | 77% |
| Fe–F | 1.907 | 1 | 0.0026 | 0.0027 | 0.0029 | 0.0035 | 0.0045 | 0.0057 | 66% |
| Fe–F | 1.912 | 1 | 0.0025 | 0.0025 | 0.0028 | 0.0034 | 0.0043 | 0.0055 | 77% |
| Fe–F | 1.915 | 1 | 0.0025 | 0.0026 | 0.0029 | 0.0034 | 0.0044 | 0.0056 | 66% |
| Fe–F | 1.923 | 1 | 0.0026 | 0.0027 | 0.0030 | 0.0036 | 0.0047 | 0.0059 | 67% |
| Fe–F | 1.924 | 1 | 0.0026 | 0.0027 | 0.0030 | 0.0036 | 0.0047 | 0.0059 | 64% |
| Fe–F | 1.925 | 1 | 0.0027 | 0.0028 | 0.0033 | 0.0040 | 0.0053 | 0.0067 | 65% |
| Fe–F | 1.931 | 1 | 0.0027 | 0.0027 | 0.0031 | 0.0037 | 0.0049 | 0.0062 | 65% |
| Fe–F | 1.937 | 1 | 0.0027 | 0.0028 | 0.0032 | 0.0038 | 0.0050 | 0.0063 | 63% |
| Fe–F | 1.939 | 1 | 0.0028 | 0.0029 | 0.0034 | 0.0041 | 0.0054 | 0.0069 | 61% |
| Fe–F | 1.969 | 1 | 0.0028 | 0.0030 | 0.0035 | 0.0044 | 0.0058 | 0.0074 | 71% |
| Fe–F | 2.039 | 1 | 0.0030 | 0.0033 | 0.0043 | 0.0055 | 0.0075 | 0.0096 | 63% |
| Zr–F | 1.888 | 1 | 0.0017 | 0.0017 | 0.0017 | 0.0018 | 0.0022 | 0.0026 | 88% |
| Zr–F | 1.921 | 1 | 0.0018 | 0.0018 | 0.0019 | 0.0021 | 0.0026 | 0.0031 | 82% |
| Zr–F | 2.078 | 1 | 0.0025 | 0.0026 | 0.0031 | 0.0038 | 0.0050 | 0.0064 | 73% |
| Zr–F | 2.098 | 1 | 0.0026 | 0.0027 | 0.0031 | 0.0038 | 0.0051 | 0.0065 | 66% |
| Zr–F | 2.098 | 1 | 0.0026 | 0.0028 | 0.0033 | 0.0041 | 0.0055 | 0.0070 | 62% |
| Zr–F | 2.102 | 1 | 0.0026 | 0.0027 | 0.0032 | 0.0039 | 0.0053 | 0.0067 | 63% |
| Zr–F | 2.117 | 1 | 0.0025 | 0.0026 | 0.0031 | 0.0038 | 0.0051 | 0.0065 | 58% |
| Zr–F | 2.128 | 1 | 0.0024 | 0.0026 | 0.0030 | 0.0038 | 0.0050 | 0.0064 | 63% |
| Zr–F | 2.138 | 1 | 0.0027 | 0.0029 | 0.0035 | 0.0044 | 0.0060 | 0.0077 | 68% |
| Zr–F | 2.139 | 1 | 0.0029 | 0.0030 | 0.0037 | 0.0047 | 0.0064 | 0.0082 | 69% |
| Zr–F | 2.143 | 1 | 0.0027 | 0.0030 | 0.0037 | 0.0047 | 0.0064 | 0.0082 | 49% |
| Zr–F | 2.169 | 1 | 0.0025 | 0.0027 | 0.0033 | 0.0042 | 0.0056 | 0.0072 | 68% |
| Zr–F | 2.171 | 1 | 0.0030 | 0.0031 | 0.0039 | 0.0049 | 0.0067 | 0.0086 | 56% |
| Zr–F | 2.187 | 1 | 0.0033 | 0.0036 | 0.0047 | 0.0061 | 0.0085 | 0.0110 | 52% |
| Zr–F | 2.187 | 1 | 0.0030 | 0.0032 | 0.0041 | 0.0052 | 0.0072 | 0.0093 | 53% |
| Zr–F | 2.187 | 1 | 0.0029 | 0.0032 | 0.0040 | 0.0052 | 0.0072 | 0.0093 | 52% |
| Sn–F | 1.861 | 1 | 0.0015 | 0.0015 | 0.0015 | 0.0016 | 0.0019 | 0.0022 | 91% |
| Sn–F | 1.865 | 1 | 0.0015 | 0.0015 | 0.0015 | 0.0016 | 0.0019 | 0.0023 | 89% |
| Sn–F | 1.942 | 1 | 0.0018 | 0.0018 | 0.0020 | 0.0022 | 0.0028 | 0.0034 | 84% |
| Sn–F | 1.946 | 1 | 0.0018 | 0.0018 | 0.0020 | 0.0022 | 0.0027 | 0.0034 | 77% |
| Sn–F | 1.953 | 1 | 0.0019 | 0.0019 | 0.0020 | 0.0023 | 0.0029 | 0.0035 | 77% |
| Sn–F | 1.953 | 1 | 0.0019 | 0.0019 | 0.0021 | 0.0024 | 0.0030 | 0.0038 | 86% |
| Sn–F | 2.010 | 1 | 0.0023 | 0.0023 | 0.0026 | 0.0031 | 0.0041 | 0.0051 | 71% |
| Sn–F | 2.019 | 1 | 0.0022 | 0.0023 | 0.0026 | 0.0032 | 0.0041 | 0.0052 | 65% |
| Sn–F | 2.029 | 1 | 0.0022 | 0.0023 | 0.0027 | 0.0033 | 0.0043 | 0.0054 | 68% |
| Sn–F | 2.030 | 1 | 0.0023 | 0.0024 | 0.0028 | 0.0033 | 0.0044 | 0.0056 | 70% |
| Sn–F | 2.032 | 1 | 0.0023 | 0.0024 | 0.0028 | 0.0034 | 0.0046 | 0.0058 | 76% |
| Sn–F | 2.037 | 1 | 0.0024 | 0.0026 | 0.0031 | 0.0038 | 0.0051 | 0.0065 | 59% |
| Sn–F | 2.059 | 1 | 0.0027 | 0.0028 | 0.0034 | 0.0043 | 0.0058 | 0.0075 | 61% |
| Sn–F | 2.062 | 1 | 0.0026 | 0.0029 | 0.0035 | 0.0045 | 0.0061 | 0.0078 | 68% |
| Sn–F | 2.073 | 1 | 0.0026 | 0.0028 | 0.0035 | 0.0044 | 0.0059 | 0.0076 | 58% |
| Sn–F | 2.076 | 1 | 0.0028 | 0.0030 | 0.0037 | 0.0047 | 0.0064 | 0.0082 | 58% |
| Sn–F | 2.079 | 1 | 0.0027 | 0.0029 | 0.0037 | 0.0047 | 0.0064 | 0.0082 | 57% |
| Sn–F | 2.086 | 1 | 0.0029 | 0.0032 | 0.0041 | 0.0052 | 0.0072 | 0.0093 | 63% |
| Sn–F | 2.091 | 1 | 0.0028 | 0.0030 | 0.0036 | 0.0046 | 0.0063 | 0.0081 | 59% |
| Sn–F | 2.118 | 1 | 0.0029 | 0.0032 | 0.0041 | 0.0053 | 0.0073 | 0.0094 | 52% |
| Sn–F | 2.124 | 1 | 0.0027 | 0.0029 | 0.0038 | 0.0048 | 0.0066 | 0.0086 | 55% |

Where a shell is narrow, a measurement sees its thermal σ² and the static variance of its lengths added together. By kind, and split at any gap of over 0.2 Å, these are:

| Pair | Contacts in the primitive cell | Mean length (Å) | Static variance (Å²) | Thermal σ² at 20 K (Å²) | At 300 K | Range of lengths (Å) | Range of σ² at 300 K |
| --- | --- | --- | --- | --- | --- | --- | --- |
| Ti–F | 12 | 1.869 | 0.0072 | 0.0023 | 0.0032 | 1.727 to 2.004 | 0.0017 to 0.0047 |
| Mn–F | 18 | 1.891 | 0.0121 | 0.0025 | 0.0042 | 1.700 to 2.079 | 0.0017 to 0.0092 |
| Fe–F | 12 | 1.935 | 0.0013 | 0.0027 | 0.0038 | 1.896 to 2.039 | 0.0033 to 0.0055 |
| Zr–F | 16 | 2.109 | 0.0072 | 0.0026 | 0.0042 | 1.888 to 2.187 | 0.0018 to 0.0061 |
| Sn–F | 21 | 2.021 | 0.0054 | 0.0023 | 0.0036 | 1.861 to 2.124 | 0.0016 to 0.0053 |

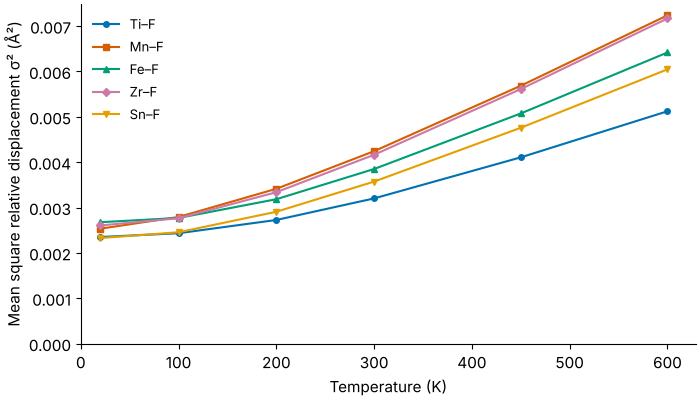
The mean σ² of each kind of near contact in ordering F1-6. A stiff bond has a small value that rises slowly.

#### Pair distribution

Every pair within 13.5 Å adds a Gaussian of variance σ² at its distance. With ρᵢⱼ(r) the pairs of two elements per Å and per atom, each counted from both of its atoms, ρ the atoms per Å³ and w an element's weight, G(r) = Σ wᵢ·wⱼ·ρᵢⱼ(r)/(⟨w⟩²·r) − 4πr·ρ. Here ρ = 1/12.629. For X-rays w is taken as the atomic number, and for neutrons it is the natural element's scattering length in pymatgen's table. That length is negative for Mn and Ti, whose pairs with the other elements give negative peaks. At 300 K, in 1/Å²:

| r (Å) | X-rays | neutrons |
| --- | --- | --- |
| 1.20 | −1.19 | −1.19 |
| 1.30 | −1.29 | −1.29 |
| 1.40 | −1.39 | −1.39 |
| 1.50 | −1.49 | −1.49 |
| 1.60 | −1.56 | −1.62 |
| 1.70 | −0.65 | −2.47 |
| 1.80 | 0.23 | −2.30 |
| 1.90 | 3.68 | 0.73 |
| 2.00 | 3.65 | 1.03 |
| 2.10 | 2.95 | 1.24 |
| 2.20 | −0.10 | −0.46 |
| 2.30 | −1.80 | −1.36 |
| 2.40 | −1.66 | −0.13 |
| 2.50 | −0.86 | 2.62 |
| 2.60 | −0.38 | 4.35 |
| 2.70 | −0.58 | 3.93 |
| 2.80 | −1.23 | 2.11 |
| 2.90 | −1.88 | 0.26 |
| 3.00 | −2.28 | −0.84 |
| 3.10 | −2.45 | −1.32 |
| 3.20 | −2.46 | −1.48 |
| 3.30 | −2.30 | −1.52 |
| 3.40 | −1.60 | −1.45 |
| 3.50 | 0.28 | −1.16 |
| 3.60 | −1.17 | −1.34 |
| 3.70 | −0.39 | −1.18 |
| 3.80 | 3.12 | 0.07 |
| 3.90 | 3.76 | 0.93 |
| 4.00 | 2.56 | 0.76 |
| 4.10 | 2.20 | 0.21 |
| 4.20 | 1.77 | −0.18 |
| 4.30 | 0.95 | −0.15 |
| 4.40 | 0.73 | 0.17 |
| 4.50 | 0.48 | 0.45 |
| 4.60 | −0.32 | 0.41 |
| 4.70 | −1.25 | 0.30 |
| 4.80 | −1.61 | 0.28 |
| 4.90 | −1.41 | 0.23 |
| 5.00 | −1.03 | 0.35 |
| 5.10 | −0.54 | 0.70 |
| 5.20 | 0.42 | 1.07 |
| 5.30 | 1.98 | 1.32 |
| 5.40 | 3.31 | 1.39 |
| 5.50 | 3.13 | 0.89 |
| 5.60 | 1.87 | 0.04 |
| 5.70 | 0.86 | −0.53 |
| 5.80 | 0.42 | −0.73 |
| 5.90 | −0.01 | −0.59 |
| 6.00 | −0.95 | −0.59 |
| 6.10 | −1.85 | −0.70 |
| 6.20 | −2.31 | −0.71 |
| 6.30 | −2.28 | −0.83 |
| 6.40 | −1.73 | −1.09 |
| 6.50 | −1.09 | −1.24 |
| 6.60 | −0.55 | −0.97 |
| 6.70 | 0.45 | −0.31 |
| 6.80 | 1.23 | 0.31 |
| 6.90 | 0.68 | 0.69 |
| 7.00 | −0.53 | 0.82 |
| 7.10 | −1.46 | 0.68 |
| 7.20 | −1.84 | 0.39 |
| 7.30 | −1.69 | 0.10 |
| 7.40 | −1.30 | −0.09 |
| 7.50 | −0.51 | 0.11 |
| 7.60 | 1.03 | 0.76 |
| 7.70 | 0.39 | 0.55 |
| 7.80 | −0.44 | −0.03 |
| 7.90 | −0.71 | −0.37 |
| 8.00 | −1.15 | −0.65 |

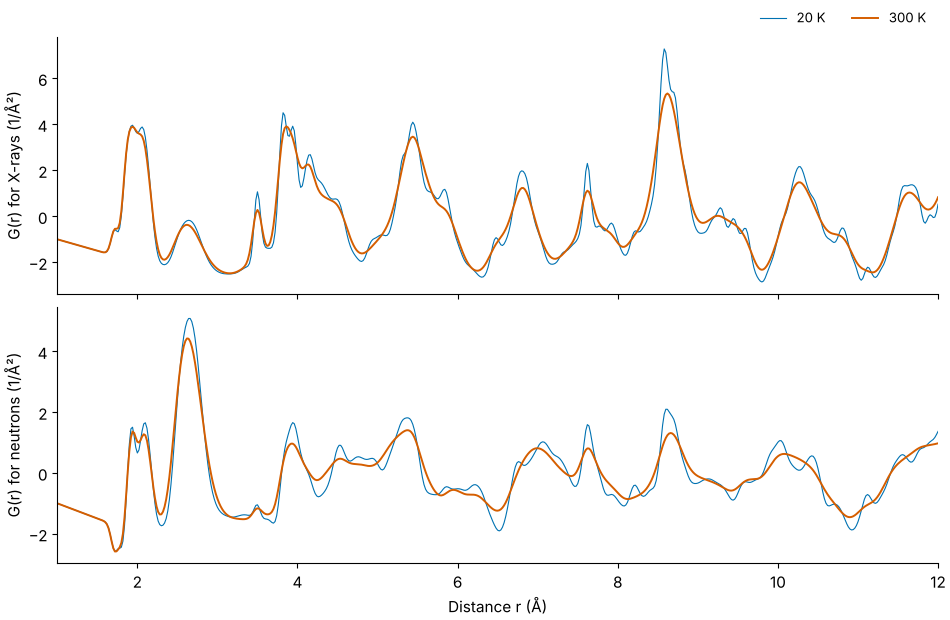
The reduced pair distribution function of ordering F1-6 at 20 and 300 K, weighted for X-rays and for neutrons. The peaks' widths come from harmonic vibration alone, with no instrument's blur.

#### Kinetic energies and isotopes

An atom's kinetic energy K is half of its share of every mode's energy, and its mean force constant is its mass times its mean square angular frequency. K exceeds the classical 3kT/2 by an amount that, when hot, goes as the force constant over the mass, so among one element's sites the stiffest draws the heavy isotopes most. Modes too soft to count elsewhere are given their classical energy here. For a nominal isotope one unit heavier than the element's mean mass m, whether or not it has one, ln β = (K/kT − 3/2)/(m + 1), to first order in the mass. For the first site below at 300 K that is (49.918/25.852 − 1.5)/(19.00 + 1) = 21.55×10⁻³. Between two phases at equilibrium the difference of their 1000 ln β is the vibrational part of the fractionation, per thousand. In the heaviest elements the nucleus's size matters more.

| Element | Atoms | Nearest neighbour (Å) | K at 20 K (meV) | K at 300 K | K at 600 K | Force constant (N/m) | 1000 ln β at 300 K | At 600 K |
| --- | --- | --- | --- | --- | --- | --- | --- | --- |
| F | 1 | 1.700 | 31.338 | 49.918 | 83.730 | 194 | 21.55 | 5.97 |
| F | 1 | 1.713 | 29.915 | 49.236 | 83.353 | 182 | 20.23 | 5.61 |
| F | 1 | 1.896 | 27.678 | 46.849 | 81.852 | 132 | 15.61 | 4.15 |
| F | 1 | 1.860 | 27.388 | 47.162 | 82.060 | 139 | 16.22 | 4.36 |
| F | 1 | 1.942 | 30.828 | 48.686 | 82.899 | 166 | 19.16 | 5.17 |
| F | 1 | 1.931 | 28.344 | 47.154 | 82.015 | 138 | 16.20 | 4.31 |
| F | 1 | 1.915 | 27.853 | 46.828 | 81.837 | 132 | 15.57 | 4.14 |
| F | 1 | 1.953 | 30.409 | 48.454 | 82.759 | 161 | 18.72 | 5.03 |
| F | 1 | 1.973 | 30.357 | 47.875 | 82.375 | 148 | 17.60 | 4.66 |
| F | 1 | 1.895 | 28.485 | 47.354 | 82.139 | 142 | 16.59 | 4.43 |
| F | 1 | 2.019 | 29.760 | 47.594 | 82.241 | 144 | 17.05 | 4.53 |
| F | 1 | 1.888 | 28.654 | 48.261 | 82.735 | 161 | 18.34 | 5.01 |
| F | 1 | 1.727 | 29.964 | 49.657 | 83.656 | 192 | 21.04 | 5.90 |
| F | 1 | 1.939 | 28.634 | 46.850 | 81.817 | 131 | 15.61 | 4.12 |
| F | 1 | 1.847 | 27.740 | 47.672 | 82.373 | 150 | 17.20 | 4.66 |
| F | 1 | 2.059 | 31.711 | 48.056 | 82.429 | 149 | 17.95 | 4.71 |
| F | 1 | 1.840 | 27.384 | 46.862 | 81.883 | 134 | 15.64 | 4.19 |
| F | 1 | 2.062 | 32.357 | 48.722 | 82.814 | 162 | 19.23 | 5.08 |
| F | 1 | 1.840 | 30.202 | 47.806 | 82.347 | 148 | 17.46 | 4.63 |
| F | 1 | 1.923 | 29.766 | 47.464 | 82.147 | 141 | 16.80 | 4.44 |
| F | 1 | 2.037 | 29.213 | 47.152 | 81.981 | 136 | 16.20 | 4.28 |
| F | 1 | 1.842 | 30.714 | 48.268 | 82.627 | 157 | 18.36 | 4.90 |
| F | 1 | 1.861 | 29.576 | 49.236 | 83.333 | 181 | 20.23 | 5.59 |
| F | 1 | 1.731 | 30.042 | 49.605 | 83.614 | 191 | 20.94 | 5.86 |
| F | 1 | 1.907 | 27.832 | 46.422 | 81.583 | 124 | 14.79 | 3.89 |
| F | 1 | 1.846 | 27.657 | 47.505 | 82.274 | 146 | 16.88 | 4.56 |
| F | 1 | 2.091 | 31.643 | 48.361 | 82.621 | 156 | 18.54 | 4.90 |
| F | 1 | 1.933 | 24.203 | 45.357 | 81.047 | 108 | 12.72 | 3.38 |
| F | 1 | 1.859 | 29.262 | 47.460 | 82.172 | 142 | 16.79 | 4.46 |
| F | 1 | 1.795 | 31.745 | 48.739 | 82.888 | 165 | 19.27 | 5.16 |
| F | 1 | 1.925 | 29.589 | 47.322 | 82.070 | 139 | 16.53 | 4.37 |
| F | 1 | 1.931 | 27.298 | 46.407 | 81.593 | 124 | 14.76 | 3.90 |
| F | 1 | 2.010 | 33.775 | 49.381 | 83.176 | 173 | 20.51 | 5.44 |
| F | 1 | 1.865 | 30.076 | 49.211 | 83.296 | 179 | 20.18 | 5.55 |
| F | 1 | 1.705 | 30.694 | 49.778 | 83.686 | 193 | 21.28 | 5.93 |
| F | 1 | 1.921 | 30.472 | 48.521 | 82.793 | 162 | 18.85 | 5.06 |
| F | 1 | 1.847 | 27.898 | 47.404 | 82.204 | 144 | 16.68 | 4.50 |
| F | 1 | 1.953 | 28.504 | 47.530 | 82.254 | 145 | 16.93 | 4.54 |
| F | 1 | 1.849 | 27.064 | 46.892 | 81.908 | 135 | 15.69 | 4.21 |
| F | 1 | 2.086 | 31.664 | 48.249 | 82.548 | 153 | 18.32 | 4.83 |
| F | 1 | 1.946 | 32.122 | 49.325 | 83.246 | 176 | 20.40 | 5.50 |
| F | 1 | 1.905 | 29.827 | 47.872 | 82.410 | 150 | 17.59 | 4.69 |
| F | 1 | 2.076 | 32.648 | 48.775 | 82.838 | 162 | 19.34 | 5.11 |
| F | 1 | 1.860 | 30.387 | 47.967 | 82.442 | 151 | 17.77 | 4.73 |
| Ti | 1 | 1.727 | 35.358 | 51.430 | 84.469 | 543 | 10.02 | 2.74 |
| Ti | 1 | 1.731 | 35.362 | 51.467 | 84.494 | 545 | 10.04 | 2.75 |
| Mn | 1 | 1.700 | 35.785 | 51.545 | 84.512 | 627 | 8.83 | 2.41 |
| Mn | 1 | 1.705 | 28.441 | 47.430 | 82.230 | 420 | 5.98 | 1.62 |
| Mn | 1 | 1.713 | 28.631 | 47.424 | 82.212 | 417 | 5.98 | 1.61 |
| Fe | 1 | 1.896 | 26.502 | 45.669 | 81.159 | 324 | 4.69 | 1.23 |
| Fe | 1 | 1.912 | 26.345 | 45.608 | 81.124 | 321 | 4.65 | 1.21 |
| Zr | 1 | 1.921 | 23.735 | 44.818 | 80.732 | 468 | 2.53 | 0.67 |
| Zr | 1 | 1.888 | 23.551 | 44.874 | 80.780 | 476 | 2.56 | 0.68 |
| Sn | 1 | 1.861 | 20.886 | 44.276 | 80.505 | 570 | 1.78 | 0.48 |
| Sn | 1 | 2.032 | 20.460 | 43.284 | 79.893 | 446 | 1.46 | 0.38 |
| Sn | 1 | 1.865 | 20.377 | 43.868 | 80.271 | 524 | 1.64 | 0.44 |

### Ordering F1-1

The phonons are the learned potential's, from a supercell of 3416 atoms and a mesh of 8×8×4 wave vectors. Distances are those of its static structure, with no thermal expansion.

#### Near contacts

Each row is a set of contacts that symmetry makes equal, in the first shell of its two elements. Two elements are listed if their shortest distance is within 1.25 times the larger of their nearest-neighbour distances. A shell ends at the widest gap in their distances that begins within 1.35 times the shortest. σ² is in Å². The last column is the share of the two atoms' separate motion at 300 K that their moving together removes.

| Pair | Length (Å) | In the primitive cell | σ² at 20 K | σ² at 100 K | σ² at 200 K | σ² at 300 K | σ² at 450 K | σ² at 600 K | Correlation |
| --- | --- | --- | --- | --- | --- | --- | --- | --- | --- |
| Ti–F | 1.723 | 1 | 0.0016 | 0.0016 | 0.0016 | 0.0017 | 0.0019 | 0.0022 | 91% |
| Ti–F | 1.728 | 1 | 0.0016 | 0.0016 | 0.0016 | 0.0017 | 0.0020 | 0.0023 | 90% |
| Ti–F | 1.842 | 1 | 0.0023 | 0.0024 | 0.0026 | 0.0030 | 0.0038 | 0.0047 | 77% |
| Ti–F | 1.845 | 1 | 0.0022 | 0.0022 | 0.0024 | 0.0028 | 0.0035 | 0.0043 | 78% |
| Ti–F | 1.848 | 1 | 0.0023 | 0.0024 | 0.0026 | 0.0030 | 0.0038 | 0.0048 | 75% |
| Ti–F | 1.849 | 1 | 0.0022 | 0.0023 | 0.0025 | 0.0029 | 0.0036 | 0.0045 | 77% |
| Ti–F | 1.850 | 1 | 0.0022 | 0.0023 | 0.0026 | 0.0030 | 0.0037 | 0.0046 | 77% |
| Ti–F | 1.858 | 1 | 0.0023 | 0.0023 | 0.0026 | 0.0030 | 0.0037 | 0.0046 | 79% |
| Ti–F | 1.942 | 1 | 0.0028 | 0.0029 | 0.0034 | 0.0042 | 0.0056 | 0.0071 | 65% |
| Ti–F | 1.968 | 1 | 0.0029 | 0.0031 | 0.0037 | 0.0046 | 0.0062 | 0.0079 | 62% |
| Ti–F | 1.982 | 1 | 0.0028 | 0.0029 | 0.0034 | 0.0041 | 0.0054 | 0.0068 | 75% |
| Ti–F | 2.011 | 1 | 0.0030 | 0.0031 | 0.0037 | 0.0045 | 0.0061 | 0.0078 | 73% |
| Mn–F | 1.701 | 1 | 0.0016 | 0.0016 | 0.0016 | 0.0017 | 0.0020 | 0.0023 | 90% |
| Mn–F | 1.703 | 1 | 0.0016 | 0.0016 | 0.0016 | 0.0017 | 0.0019 | 0.0022 | 90% |
| Mn–F | 1.710 | 1 | 0.0016 | 0.0016 | 0.0016 | 0.0017 | 0.0020 | 0.0023 | 89% |
| Mn–F | 1.772 | 1 | 0.0020 | 0.0021 | 0.0022 | 0.0025 | 0.0031 | 0.0038 | 79% |
| Mn–F | 1.842 | 1 | 0.0022 | 0.0022 | 0.0024 | 0.0027 | 0.0034 | 0.0042 | 73% |
| Mn–F | 1.858 | 1 | 0.0024 | 0.0024 | 0.0026 | 0.0031 | 0.0039 | 0.0049 | 73% |
| Mn–F | 1.863 | 1 | 0.0023 | 0.0024 | 0.0026 | 0.0030 | 0.0038 | 0.0047 | 73% |
| Mn–F | 1.866 | 1 | 0.0023 | 0.0023 | 0.0025 | 0.0029 | 0.0036 | 0.0045 | 83% |
| Mn–F | 1.899 | 1 | 0.0023 | 0.0024 | 0.0026 | 0.0031 | 0.0039 | 0.0049 | 81% |
| Mn–F | 1.903 | 1 | 0.0024 | 0.0024 | 0.0027 | 0.0032 | 0.0040 | 0.0051 | 79% |
| Mn–F | 1.934 | 1 | 0.0029 | 0.0033 | 0.0040 | 0.0051 | 0.0069 | 0.0089 | 71% |
| Mn–F | 1.944 | 1 | 0.0030 | 0.0034 | 0.0043 | 0.0055 | 0.0076 | 0.0097 | 70% |
| Mn–F | 1.968 | 1 | 0.0028 | 0.0033 | 0.0042 | 0.0054 | 0.0075 | 0.0096 | 55% |
| Mn–F | 1.985 | 1 | 0.0029 | 0.0033 | 0.0043 | 0.0055 | 0.0076 | 0.0098 | 57% |
| Mn–F | 1.985 | 1 | 0.0029 | 0.0034 | 0.0044 | 0.0057 | 0.0078 | 0.0101 | 53% |
| Mn–F | 1.990 | 1 | 0.0030 | 0.0034 | 0.0044 | 0.0057 | 0.0078 | 0.0101 | 59% |
| Mn–F | 2.061 | 1 | 0.0036 | 0.0045 | 0.0064 | 0.0086 | 0.0122 | 0.0160 | 39% |
| Mn–F | 2.083 | 1 | 0.0037 | 0.0047 | 0.0067 | 0.0092 | 0.0130 | 0.0170 | 36% |
| Fe–F | 1.896 | 1 | 0.0025 | 0.0026 | 0.0028 | 0.0033 | 0.0043 | 0.0054 | 77% |
| Fe–F | 1.899 | 1 | 0.0025 | 0.0026 | 0.0028 | 0.0033 | 0.0043 | 0.0054 | 67% |
| Fe–F | 1.913 | 1 | 0.0025 | 0.0025 | 0.0028 | 0.0034 | 0.0044 | 0.0055 | 77% |
| Fe–F | 1.915 | 1 | 0.0025 | 0.0026 | 0.0029 | 0.0034 | 0.0044 | 0.0056 | 66% |
| Fe–F | 1.916 | 1 | 0.0026 | 0.0026 | 0.0029 | 0.0034 | 0.0045 | 0.0056 | 68% |
| Fe–F | 1.919 | 1 | 0.0026 | 0.0027 | 0.0030 | 0.0036 | 0.0048 | 0.0060 | 67% |
| Fe–F | 1.923 | 1 | 0.0026 | 0.0026 | 0.0030 | 0.0036 | 0.0046 | 0.0058 | 64% |
| Fe–F | 1.929 | 1 | 0.0027 | 0.0027 | 0.0031 | 0.0037 | 0.0048 | 0.0061 | 65% |
| Fe–F | 1.938 | 1 | 0.0027 | 0.0028 | 0.0032 | 0.0038 | 0.0050 | 0.0064 | 62% |
| Fe–F | 1.940 | 1 | 0.0027 | 0.0028 | 0.0032 | 0.0038 | 0.0050 | 0.0064 | 62% |
| Fe–F | 1.962 | 1 | 0.0028 | 0.0029 | 0.0034 | 0.0042 | 0.0057 | 0.0072 | 71% |
| Fe–F | 2.039 | 1 | 0.0031 | 0.0034 | 0.0043 | 0.0055 | 0.0075 | 0.0097 | 64% |
| Zr–F | 1.928 | 1 | 0.0019 | 0.0019 | 0.0020 | 0.0022 | 0.0027 | 0.0033 | 81% |
| Zr–F | 2.066 | 1 | 0.0023 | 0.0024 | 0.0028 | 0.0033 | 0.0044 | 0.0055 | 76% |
| Zr–F | 2.069 | 1 | 0.0024 | 0.0025 | 0.0029 | 0.0036 | 0.0047 | 0.0060 | 60% |
| Zr–F | 2.074 | 1 | 0.0025 | 0.0026 | 0.0030 | 0.0037 | 0.0049 | 0.0062 | 73% |
| Zr–F | 2.080 | 1 | 0.0026 | 0.0027 | 0.0031 | 0.0038 | 0.0050 | 0.0064 | 64% |
| Zr–F | 2.091 | 1 | 0.0026 | 0.0027 | 0.0031 | 0.0038 | 0.0051 | 0.0065 | 62% |
| Zr–F | 2.091 | 1 | 0.0025 | 0.0026 | 0.0030 | 0.0037 | 0.0049 | 0.0062 | 67% |
| Zr–F | 2.092 | 1 | 0.0026 | 0.0027 | 0.0031 | 0.0038 | 0.0050 | 0.0064 | 65% |
| Zr–F | 2.098 | 1 | 0.0026 | 0.0027 | 0.0032 | 0.0039 | 0.0052 | 0.0066 | 64% |
| Zr–F | 2.106 | 1 | 0.0026 | 0.0027 | 0.0032 | 0.0040 | 0.0054 | 0.0069 | 61% |
| Zr–F | 2.118 | 1 | 0.0026 | 0.0027 | 0.0033 | 0.0041 | 0.0055 | 0.0070 | 54% |
| Zr–F | 2.139 | 1 | 0.0028 | 0.0030 | 0.0037 | 0.0047 | 0.0064 | 0.0082 | 66% |
| Zr–F | 2.152 | 1 | 0.0029 | 0.0032 | 0.0040 | 0.0051 | 0.0071 | 0.0091 | 63% |
| Zr–F | 2.167 | 1 | 0.0025 | 0.0027 | 0.0033 | 0.0042 | 0.0057 | 0.0072 | 68% |
| Zr–F | 2.179 | 1 | 0.0032 | 0.0035 | 0.0045 | 0.0058 | 0.0080 | 0.0104 | 55% |
| Zr–F | 2.184 | 1 | 0.0030 | 0.0032 | 0.0040 | 0.0051 | 0.0070 | 0.0090 | 53% |
| Sn–F | 1.862 | 1 | 0.0015 | 0.0015 | 0.0015 | 0.0016 | 0.0019 | 0.0022 | 91% |
| Sn–F | 1.864 | 1 | 0.0015 | 0.0015 | 0.0015 | 0.0017 | 0.0019 | 0.0023 | 89% |
| Sn–F | 1.874 | 1 | 0.0016 | 0.0016 | 0.0016 | 0.0017 | 0.0020 | 0.0024 | 88% |
| Sn–F | 1.943 | 1 | 0.0018 | 0.0019 | 0.0020 | 0.0023 | 0.0028 | 0.0035 | 84% |
| Sn–F | 1.950 | 1 | 0.0019 | 0.0019 | 0.0020 | 0.0023 | 0.0029 | 0.0036 | 78% |
| Sn–F | 1.956 | 1 | 0.0019 | 0.0020 | 0.0021 | 0.0025 | 0.0031 | 0.0038 | 85% |
| Sn–F | 1.962 | 1 | 0.0019 | 0.0020 | 0.0021 | 0.0024 | 0.0030 | 0.0038 | 77% |
| Sn–F | 2.001 | 1 | 0.0023 | 0.0024 | 0.0027 | 0.0033 | 0.0043 | 0.0055 | 72% |
| Sn–F | 2.026 | 1 | 0.0023 | 0.0023 | 0.0027 | 0.0032 | 0.0043 | 0.0054 | 71% |
| Sn–F | 2.027 | 1 | 0.0022 | 0.0023 | 0.0027 | 0.0032 | 0.0042 | 0.0053 | 69% |
| Sn–F | 2.039 | 1 | 0.0025 | 0.0026 | 0.0031 | 0.0039 | 0.0052 | 0.0066 | 74% |
| Sn–F | 2.040 | 1 | 0.0025 | 0.0027 | 0.0032 | 0.0040 | 0.0054 | 0.0069 | 75% |
| Sn–F | 2.044 | 1 | 0.0025 | 0.0026 | 0.0030 | 0.0037 | 0.0050 | 0.0064 | 67% |
| Sn–F | 2.048 | 1 | 0.0025 | 0.0027 | 0.0032 | 0.0040 | 0.0054 | 0.0069 | 61% |
| Sn–F | 2.092 | 1 | 0.0027 | 0.0030 | 0.0037 | 0.0048 | 0.0066 | 0.0084 | 54% |
| Sn–F | 2.106 | 1 | 0.0029 | 0.0031 | 0.0040 | 0.0052 | 0.0071 | 0.0092 | 57% |
| Sn–F | 2.110 | 1 | 0.0026 | 0.0029 | 0.0037 | 0.0048 | 0.0066 | 0.0085 | 61% |
| Sn–F | 2.122 | 1 | 0.0027 | 0.0029 | 0.0038 | 0.0048 | 0.0067 | 0.0086 | 57% |
| Sn–F | 2.139 | 1 | 0.0032 | 0.0036 | 0.0047 | 0.0062 | 0.0086 | 0.0112 | 50% |
| Sn–F | 2.185 | 1 | 0.0036 | 0.0042 | 0.0059 | 0.0080 | 0.0114 | 0.0148 | 42% |
| Sn–F | 2.262 | 1 | 0.0039 | 0.0053 | 0.0083 | 0.0116 | 0.0169 | 0.0222 | 21% |

Where a shell is narrow, a measurement sees its thermal σ² and the static variance of its lengths added together. By kind, and split at any gap of over 0.2 Å, these are:

| Pair | Contacts in the primitive cell | Mean length (Å) | Static variance (Å²) | Thermal σ² at 20 K (Å²) | At 300 K | Range of lengths (Å) | Range of σ² at 300 K |
| --- | --- | --- | --- | --- | --- | --- | --- |
| Ti–F | 12 | 1.870 | 0.0077 | 0.0024 | 0.0032 | 1.723 to 2.011 | 0.0017 to 0.0046 |
| Mn–F | 18 | 1.893 | 0.0126 | 0.0025 | 0.0042 | 1.701 to 2.083 | 0.0017 to 0.0092 |
| Fe–F | 12 | 1.932 | 0.0013 | 0.0026 | 0.0038 | 1.896 to 2.039 | 0.0033 to 0.0055 |
| Zr–F | 16 | 2.102 | 0.0035 | 0.0026 | 0.0040 | 1.928 to 2.184 | 0.0022 to 0.0058 |
| Sn–F | 21 | 2.031 | 0.0105 | 0.0024 | 0.0041 | 1.862 to 2.262 | 0.0016 to 0.0116 |

#### Pair distribution

Every pair within 13.5 Å adds a Gaussian of variance σ² at its distance. With ρᵢⱼ(r) the pairs of two elements per Å and per atom, each counted from both of its atoms, ρ the atoms per Å³ and w an element's weight, G(r) = Σ wᵢ·wⱼ·ρᵢⱼ(r)/(⟨w⟩²·r) − 4πr·ρ. Here ρ = 1/12.674. For X-rays w is taken as the atomic number, and for neutrons it is the natural element's scattering length in pymatgen's table. That length is negative for Mn and Ti, whose pairs with the other elements give negative peaks. At 300 K, in 1/Å²:

| r (Å) | X-rays | neutrons |
| --- | --- | --- |
| 1.20 | −1.19 | −1.19 |
| 1.30 | −1.29 | −1.29 |
| 1.40 | −1.39 | −1.39 |
| 1.50 | −1.49 | −1.49 |
| 1.60 | −1.55 | −1.61 |
| 1.70 | −0.59 | −2.51 |
| 1.80 | 0.17 | −2.18 |
| 1.90 | 3.67 | 0.65 |
| 2.00 | 3.58 | 1.04 |
| 2.10 | 2.94 | 1.33 |
| 2.20 | −0.18 | −0.63 |
| 2.30 | −1.69 | −1.36 |
| 2.40 | −1.63 | −0.20 |
| 2.50 | −0.88 | 2.51 |
| 2.60 | −0.34 | 4.43 |
| 2.70 | −0.51 | 4.13 |
| 2.80 | −1.18 | 2.21 |
| 2.90 | −1.89 | 0.21 |
| 3.00 | −2.30 | −0.95 |
| 3.10 | −2.46 | −1.39 |
| 3.20 | −2.46 | −1.50 |
| 3.30 | −2.29 | −1.50 |
| 3.40 | −1.36 | −1.37 |
| 3.50 | 0.21 | −1.17 |
| 3.60 | −1.27 | −1.31 |
| 3.70 | −0.40 | −1.06 |
| 3.80 | 2.84 | −0.02 |
| 3.90 | 3.54 | 0.77 |
| 4.00 | 2.86 | 0.91 |
| 4.10 | 2.29 | 0.29 |
| 4.20 | 1.84 | −0.21 |
| 4.30 | 1.04 | −0.26 |
| 4.40 | 0.80 | 0.08 |
| 4.50 | 0.45 | 0.42 |
| 4.60 | −0.36 | 0.45 |
| 4.70 | −1.26 | 0.35 |
| 4.80 | −1.61 | 0.31 |
| 4.90 | −1.41 | 0.28 |
| 5.00 | −1.01 | 0.36 |
| 5.10 | −0.53 | 0.67 |
| 5.20 | 0.44 | 1.07 |
| 5.30 | 1.92 | 1.34 |
| 5.40 | 3.30 | 1.39 |
| 5.50 | 3.27 | 0.90 |
| 5.60 | 1.81 | 0.00 |
| 5.70 | 0.75 | −0.50 |
| 5.80 | 0.37 | −0.68 |
| 5.90 | 0.05 | −0.54 |
| 6.00 | −0.88 | −0.50 |
| 6.10 | −1.84 | −0.69 |
| 6.20 | −2.28 | −0.79 |
| 6.30 | −2.21 | −0.87 |
| 6.40 | −1.66 | −1.08 |
| 6.50 | −1.11 | −1.28 |
| 6.60 | −0.69 | −1.07 |
| 6.70 | 0.15 | −0.40 |
| 6.80 | 1.00 | 0.25 |
| 6.90 | 0.77 | 0.71 |
| 7.00 | −0.31 | 0.88 |
| 7.10 | −1.34 | 0.73 |
| 7.20 | −1.85 | 0.38 |
| 7.30 | −1.71 | 0.05 |
| 7.40 | −1.30 | −0.10 |
| 7.50 | −0.50 | 0.17 |
| 7.60 | 0.96 | 0.82 |
| 7.70 | 0.45 | 0.58 |
| 7.80 | −0.25 | −0.02 |
| 7.90 | −0.59 | −0.39 |
| 8.00 | −1.16 | −0.66 |

#### Kinetic energies and isotopes

An atom's kinetic energy K is half of its share of every mode's energy, and its mean force constant is its mass times its mean square angular frequency. K exceeds the classical 3kT/2 by an amount that, when hot, goes as the force constant over the mass, so among one element's sites the stiffest draws the heavy isotopes most. Modes too soft to count elsewhere are given their classical energy here. For a nominal isotope one unit heavier than the element's mean mass m, whether or not it has one, ln β = (K/kT − 3/2)/(m + 1), to first order in the mass. For the first site below at 300 K that is (49.911/25.852 − 1.5)/(19.00 + 1) = 21.53×10⁻³. Between two phases at equilibrium the difference of their 1000 ln β is the vibrational part of the fractionation, per thousand. In the heaviest elements the nucleus's size matters more.

| Element | Atoms | Nearest neighbour (Å) | K at 20 K (meV) | K at 300 K | K at 600 K | Force constant (N/m) | 1000 ln β at 300 K | At 600 K |
| --- | --- | --- | --- | --- | --- | --- | --- | --- |
| F | 1 | 1.701 | 31.288 | 49.911 | 83.726 | 194 | 21.53 | 5.97 |
| F | 1 | 1.710 | 29.992 | 49.353 | 83.432 | 185 | 20.46 | 5.68 |
| F | 1 | 1.896 | 27.528 | 46.769 | 81.806 | 131 | 15.46 | 4.11 |
| F | 1 | 1.858 | 27.438 | 47.216 | 82.092 | 140 | 16.32 | 4.39 |
| F | 1 | 1.943 | 30.960 | 48.735 | 82.923 | 166 | 19.26 | 5.19 |
| F | 1 | 1.942 | 28.158 | 47.027 | 81.942 | 135 | 15.95 | 4.24 |
| F | 1 | 1.915 | 27.919 | 46.871 | 81.861 | 133 | 15.65 | 4.16 |
| F | 1 | 1.962 | 29.941 | 48.101 | 82.554 | 155 | 18.03 | 4.83 |
| F | 1 | 1.982 | 30.059 | 47.741 | 82.303 | 146 | 17.34 | 4.59 |
| F | 1 | 1.899 | 28.287 | 47.262 | 82.088 | 140 | 16.41 | 4.38 |
| F | 1 | 2.048 | 28.685 | 46.844 | 81.812 | 131 | 15.60 | 4.12 |
| F | 1 | 1.874 | 30.105 | 48.950 | 83.118 | 173 | 19.68 | 5.38 |
| F | 1 | 1.723 | 30.112 | 49.803 | 83.750 | 196 | 21.32 | 5.99 |
| F | 1 | 1.938 | 28.487 | 46.805 | 81.797 | 130 | 15.53 | 4.10 |
| F | 1 | 1.849 | 27.721 | 47.645 | 82.357 | 149 | 17.15 | 4.64 |
| F | 1 | 2.080 | 31.677 | 48.035 | 82.419 | 149 | 17.91 | 4.70 |
| F | 1 | 1.842 | 27.241 | 46.793 | 81.844 | 133 | 15.50 | 4.15 |
| F | 1 | 2.039 | 33.085 | 49.136 | 83.044 | 169 | 20.03 | 5.31 |
| F | 1 | 1.858 | 30.086 | 47.719 | 82.292 | 146 | 17.29 | 4.58 |
| F | 1 | 1.916 | 29.928 | 47.634 | 82.248 | 144 | 17.13 | 4.54 |
| F | 1 | 2.069 | 29.026 | 47.125 | 81.974 | 136 | 16.15 | 4.27 |
| F | 1 | 1.842 | 30.858 | 48.422 | 82.721 | 160 | 18.65 | 5.00 |
| F | 1 | 1.862 | 29.586 | 49.212 | 83.317 | 180 | 20.18 | 5.57 |
| F | 1 | 1.728 | 30.038 | 49.682 | 83.670 | 193 | 21.09 | 5.91 |
| F | 1 | 1.899 | 28.113 | 46.626 | 81.699 | 127 | 15.18 | 4.01 |
| F | 1 | 1.845 | 27.614 | 47.519 | 82.283 | 147 | 16.91 | 4.57 |
| F | 1 | 2.044 | 31.562 | 48.296 | 82.586 | 155 | 18.41 | 4.86 |
| F | 1 | 1.934 | 24.116 | 45.312 | 81.021 | 107 | 12.64 | 3.35 |
| F | 1 | 1.866 | 29.180 | 47.417 | 82.149 | 142 | 16.71 | 4.44 |
| F | 1 | 1.772 | 31.481 | 48.763 | 82.923 | 166 | 19.31 | 5.19 |
| F | 1 | 1.919 | 29.447 | 47.258 | 82.039 | 138 | 16.40 | 4.34 |
| F | 1 | 1.929 | 27.343 | 46.419 | 81.599 | 124 | 14.78 | 3.91 |
| F | 1 | 2.001 | 33.121 | 49.096 | 83.026 | 168 | 19.96 | 5.29 |
| F | 1 | 1.864 | 29.974 | 49.166 | 83.270 | 179 | 20.09 | 5.53 |
| F | 1 | 1.703 | 30.621 | 49.811 | 83.714 | 194 | 21.34 | 5.96 |
| F | 1 | 1.928 | 30.041 | 48.323 | 82.679 | 159 | 18.46 | 4.95 |
| F | 1 | 1.850 | 27.883 | 47.383 | 82.191 | 144 | 16.64 | 4.48 |
| F | 1 | 1.956 | 28.434 | 47.441 | 82.201 | 144 | 16.76 | 4.49 |
| F | 1 | 1.848 | 26.942 | 46.830 | 81.873 | 134 | 15.58 | 4.18 |
| F | 1 | 2.040 | 32.715 | 48.854 | 82.884 | 164 | 19.49 | 5.15 |
| F | 1 | 1.950 | 31.816 | 49.052 | 83.079 | 171 | 19.87 | 5.34 |
| F | 1 | 1.903 | 29.422 | 47.605 | 82.260 | 145 | 17.07 | 4.55 |
| F | 1 | 2.092 | 32.680 | 48.850 | 82.880 | 164 | 19.48 | 5.15 |
| F | 1 | 1.863 | 30.602 | 48.143 | 82.544 | 154 | 18.11 | 4.82 |
| Ti | 1 | 1.723 | 35.302 | 51.442 | 84.482 | 544 | 10.02 | 2.74 |
| Ti | 1 | 1.728 | 35.356 | 51.463 | 84.494 | 545 | 10.04 | 2.75 |
| Mn | 1 | 1.701 | 35.720 | 51.569 | 84.532 | 628 | 8.85 | 2.41 |
| Mn | 1 | 1.703 | 28.412 | 47.424 | 82.228 | 420 | 5.98 | 1.62 |
| Mn | 1 | 1.710 | 28.628 | 47.459 | 82.237 | 420 | 6.00 | 1.62 |
| Fe | 1 | 1.896 | 26.620 | 45.748 | 81.203 | 328 | 4.74 | 1.24 |
| Fe | 1 | 1.913 | 26.545 | 45.720 | 81.186 | 327 | 4.72 | 1.23 |
| Zr | 1 | 1.928 | 23.939 | 44.922 | 80.787 | 476 | 2.58 | 0.68 |
| Zr | 1 | 2.066 | 24.001 | 44.727 | 80.659 | 456 | 2.50 | 0.65 |
| Sn | 1 | 1.862 | 20.843 | 44.239 | 80.482 | 566 | 1.76 | 0.47 |
| Sn | 1 | 1.864 | 20.077 | 43.732 | 80.199 | 510 | 1.60 | 0.43 |
| Sn | 1 | 1.874 | 19.116 | 43.339 | 79.976 | 466 | 1.47 | 0.39 |

### Limits

As a test, six supercells were drawn from the harmonic phonons' own distribution of displacements, with zero-point motion. This is the rms force that the harmonic constants miss in them, as a share of the whole, at the first of 100, 300 and 600 K where it passes 40%. The test's supercell is smaller than the phonons', and has harmonic constants of its own. A large share need not shift an element's mean frequency much.

| T (K) | All atoms of ordering F1-6 | F | Ti | Mn | Fe | Zr | Sn |
| --- | --- | --- | --- | --- | --- | --- | --- |
| 600 | 49% | 53% | 49% | 42% | 37% | 36% | 41% |

| T (K) | All atoms of ordering F1-1 | F | Ti | Mn | Fe | Zr | Sn |
| --- | --- | --- | --- | --- | --- | --- | --- |
| 600 | 45% | 47% | 46% | 44% | 38% | 32% | 44% |

The motion is harmonic, so the peaks are symmetric. These values have no error bar of their own. With the force constants interpolated between the supercell's own wave vectors, ordering F1-6 has imaginary modes down to 1.16i THz, which are left out of any sum that meets them. At q = (0, 1/2, 0) in the conventional cell's reciprocal axes, interpolation gives 1.16i THz, and a supercell that holds that wave vector gives 1.16i THz. So the structure may distort when cold, and values that hang on the lowest modes are unsure. The potential has no spins, so magnetic order, its heat capacity and its coupling to the lattice are left out. With the force constants interpolated between the supercell's own wave vectors, ordering F1-1 has imaginary modes down to 1.12i THz, which are left out of any sum that meets them. At q = (0, 1/2, 0) in the conventional cell's reciprocal axes, interpolation gives 1.12i THz, and a supercell that holds that wave vector gives 1.12i THz. So the structure may distort when cold, and values that hang on the lowest modes are unsure. In ordering F1-6 49% of the rms force at 600 K isn't harmonic, so its values at that temperature and above are rough. In ordering F1-1 45% of the rms force at 600 K isn't harmonic, so its values at that temperature and above are rough. No separate long-range electric term is added to the phonons, so the splitting of longitudinal from transverse optical modes is missing at Γ and rough near it.

## Carrier masses and polarons of Zr2Ti2Mn3Fe2Sn3F44 (F1)

The bands are VASP's, in r²SCAN, with a Hubbard U where the polymorph has one.

The values are those of one ordering, F1-1, which stands for 21% of the polymorph at 300 K. The other orderings are left out, and so is the scattering by disorder.

### The bands

The cell, in Å, is the one relaxed in r²SCAN+rVV10, with 56 atoms. Tensors below are in its Cartesian frame, directions in square brackets are the nearest short multiples of its vectors, within 8°, and k-points are fractions of its reciprocal vectors.

```
    7.6393     0.0028     0.0075
    3.7123     7.7932    -0.0039
    1.7739     1.9798    11.8279
```

The density was found in r²SCAN+U without spin–orbit coupling, in VASP, with plane waves to 500 eV on a 4×4×3 mesh. rVV10, which serves the forces, is left out. U − J is 4 eV on Mn d, as fixed by matching half of HSE06's gap in this compound; 4 eV on Fe d, as fixed by matching half of HSE06's gap in this compound. In the run that relaxed it, with no Hubbard term, the cell was a metal. The moments were started opposed, as in the lowest of the calculated orders, with a net 11 μB, and the cell ended with 11.0. That state is kept at every temperature. That parts the two spins' edges by 1108 meV for holes and over 1.2 eV for electrons. Once heat disorders the moments both spins would count alike, which can double a band's effective density of states and add up to (k/e) ln 2 to the size of its Seebeck coefficient.

VASP printed these iterations, with the energy, its change and the residuals:

```
       N       E                     dE             d eps       ncg     rms          rms(c)
DAV:   1     0.114220480593E+05    0.11422E+05   -0.19838E+05 55275   0.604E+03
DAV:   2     0.308722314520E+04   -0.83348E+04   -0.76032E+04 57765   0.163E+03
DAV:   3     0.628666594275E+02   -0.30244E+04   -0.28017E+04 61320   0.797E+02
DAV:   4    -0.633608895953E+03   -0.69648E+03   -0.66750E+03 60870   0.444E+02
DAV:   5    -0.761216412124E+03   -0.12761E+03   -0.12514E+03 62340   0.284E+02
DAV:   6    -0.788698059542E+03   -0.27482E+02   -0.27023E+02 62400   0.125E+02    0.710E+01
DAV:   7    -0.553386087185E+03    0.23531E+03   -0.17424E+02 60000   0.133E+02    0.492E+01
DAV:   8    -0.540668348341E+03    0.12718E+02   -0.15075E+02 62280   0.104E+02    0.449E+01
DAV:   9    -0.529796196370E+03    0.10872E+02   -0.50153E+01 61800   0.715E+01    0.285E+01
DAV:  10    -0.532780794741E+03   -0.29846E+01   -0.12288E+01 62400   0.355E+01    0.225E+01
DAV:  11    -0.533540244589E+03   -0.75945E+00   -0.65922E+00 61935   0.367E+01    0.131E+01
DAV:  12    -0.533921267233E+03   -0.38102E+00   -0.33165E+00 61170   0.186E+01    0.470E+00
DAV:  13    -0.533980937730E+03   -0.59670E-01   -0.75556E-01 62340   0.815E+00    0.221E+00
DAV:  14    -0.533946051719E+03    0.34886E-01   -0.16737E-01 62385   0.441E+00    0.123E+00
DAV:  15    -0.533928470249E+03    0.17581E-01   -0.82293E-02 60585   0.271E+00    0.853E-01
DAV:  16    -0.533909422058E+03    0.19048E-01   -0.27265E-02 62400   0.293E+00    0.329E-01
DAV:  17    -0.533908021255E+03    0.14008E-02   -0.30481E-02 62385   0.144E+00    0.230E-01
DAV:  18    -0.533904434442E+03    0.35868E-02   -0.53343E-03 58875   0.146E+00    0.156E-01
DAV:  19    -0.533902090297E+03    0.23441E-02   -0.72923E-03 55845   0.119E+00    0.147E-01
DAV:  20    -0.533902032003E+03    0.58294E-04   -0.58499E-03 55695   0.546E-01    0.955E-02
DAV:  21    -0.533901755287E+03    0.27672E-03   -0.89512E-04 39510   0.533E-01    0.544E-02
DAV:  22    -0.533901829377E+03   -0.74090E-04   -0.78133E-04 39225   0.293E-01    0.294E-02
DAV:  23    -0.533901890628E+03   -0.61250E-04   -0.49430E-04 31230   0.197E-01    0.213E-02
DAV:  24    -0.533901903491E+03   -0.12863E-04   -0.11036E-04 24120   0.159E-01    0.178E-02
DAV:  25    -0.533901933949E+03   -0.30458E-04   -0.10294E-04 24690   0.112E-01    0.971E-03
DAV:  26    -0.533901951899E+03   -0.17950E-04   -0.58036E-05 23790   0.108E-01    0.648E-03
DAV:  27    -0.533901965002E+03   -0.13103E-04   -0.46374E-05 23430   0.813E-02    0.384E-03
DAV:  28    -0.533901977220E+03   -0.12218E-04   -0.39601E-05 22725   0.771E-02    0.331E-03
DAV:  29    -0.533901981318E+03   -0.40982E-05   -0.33130E-05 22620   0.668E-02
   1 F= -.53390198E+03 E0= -.53390198E+03  d E =-.959199E-13  mag=    11.0000
```

Transport needs the bands' slopes within a few kT of each edge, which a uniform mesh smooths over where a valley is narrow. So the levels were found on a 6×6×4 mesh, and its spacing was then halved at some of the places where a band bends sharply near an edge, the sharpest first. That gave 169 distinct k-points, 76 of them on the uniform mesh. 7 valence and 2 conduction levels come within 1.2 eV of the edges, and BoltzTraP2 fitted each by a Fourier series that reaches 87 Å in real space.

These are the levels in eV that VASP returned at the 160 k-points that come nearest to either edge, with the nearest first. V1 is the highest valence level and C1 the lowest conduction level.

| k | V3 | V2 | V1 | C1 | C2 |
| --- | --- | --- | --- | --- | --- |
| (0.5, 0.5, 0) | −0.1711 | −0.1572 | 0.6054 | 1.1751 | 2.0258 |
| (0.5, 0.5, 0.25) | −0.1710 | −0.1555 | 0.6055 | 1.1751 | 2.0255 |
| (0.5, 0.5, 0.375) | −0.1710 | −0.1544 | 0.6054 | 1.1751 | 2.0253 |
| (0.5, 0.5, 0.5) | −0.1710 | −0.1538 | 0.6054 | 1.1752 | 2.0252 |
| (0.5, 0.5, 0.125) | −0.1710 | −0.1566 | 0.6054 | 1.1752 | 2.0257 |
| (0, 0, 0) | −0.1777 | −0.1696 | 0.3381 | 1.1755 | 1.9914 |
| (0, 0, 0.25) | −0.1757 | −0.1698 | 0.3381 | 1.1755 | 1.9917 |
| (0, 0, 0.5) | −0.1737 | −0.1699 | 0.3382 | 1.1756 | 1.9918 |
| (0.417, 0.417, 0) | −0.1728 | −0.1558 | 0.5895 | 1.1760 | 2.0236 |
| (0.417, 0.417, −0.375) | −0.1725 | −0.1533 | 0.5895 | 1.1760 | 2.0232 |
| (0.417, 0.417, −0.25) | −0.1727 | −0.1544 | 0.5895 | 1.1760 | 2.0234 |
| (0.417, 0.417, −0.125) | −0.1728 | −0.1554 | 0.5895 | 1.1760 | 2.0236 |
| (0.5, 0.25, −0.375) | −0.1732 | −0.1552 | 0.6220 | 1.1941 | 2.0445 |
| (0.5, 0.25, −0.25) | −0.1738 | −0.1558 | 0.6220 | 1.1941 | 2.0447 |
| (0.5, 0.25, −0.125) | −0.1743 | −0.1564 | 0.6220 | 1.1940 | 2.0448 |
| (0.417, 0.417, 0.125) | −0.1727 | −0.1553 | 0.5896 | 1.1761 | 2.0235 |
| (0.417, 0.417, 0.25) | −0.1725 | −0.1543 | 0.5896 | 1.1761 | 2.0233 |
| (0.417, 0.417, 0.375) | −0.1724 | −0.1532 | 0.5895 | 1.1761 | 2.0231 |
| (0.417, 0.417, 0.5) | −0.1723 | −0.1527 | 0.5895 | 1.1761 | 2.0231 |
| (0.5, 0.25, 0) | −0.1744 | −0.1568 | 0.6219 | 1.1940 | 2.0448 |
| (0.5, 0.25, 0.125) | −0.1740 | −0.1568 | 0.6219 | 1.1940 | 2.0447 |
| (0.5, 0.25, 0.25) | −0.1734 | −0.1563 | 0.6219 | 1.1940 | 2.0445 |
| (0.5, 0.25, 0.375) | −0.1730 | −0.1556 | 0.6219 | 1.1939 | 2.0443 |
| (0.5, 0.25, 0.5) | −0.1730 | −0.1551 | 0.6219 | 1.1940 | 2.0444 |
| (0.417, 0.5, 0) | −0.1712 | −0.1568 | 0.5854 | 1.1769 | 2.0274 |
| (0.417, 0.5, −0.375) | −0.1711 | −0.1539 | 0.5855 | 1.1769 | 2.0269 |
| (0.417, 0.5, −0.25) | −0.1712 | −0.1551 | 0.5854 | 1.1769 | 2.0271 |
| (0.417, 0.5, −0.125) | −0.1712 | −0.1563 | 0.5854 | 1.1769 | 2.0273 |
| (0.417, 0.5, 0.125) | −0.1711 | −0.1564 | 0.5854 | 1.1770 | 2.0273 |
| (0.417, 0.5, 0.25) | −0.1711 | −0.1552 | 0.5854 | 1.1770 | 2.0270 |
| (0.417, 0.5, 0.375) | −0.1711 | −0.1540 | 0.5854 | 1.1770 | 2.0268 |
| (0.417, 0.5, 0.5) | −0.1711 | −0.1534 | 0.5854 | 1.1770 | 2.0267 |
| (0.5, 0.167, 0) | −0.1769 | −0.1577 | 0.6207 | 1.2031 | 2.0547 |
| (0.5, 0.167, 0.25) | −0.1754 | −0.1577 | 0.6207 | 1.2030 | 2.0545 |
| (0.5, 0.167, −0.25) | −0.1760 | −0.1571 | 0.6207 | 1.2032 | 2.0546 |
| (0.5, 0.167, 0.125) | −0.1763 | −0.1578 | 0.6207 | 1.2030 | 2.0546 |
| (0.5, 0.167, −0.125) | −0.1768 | −0.1574 | 0.6207 | 1.2031 | 2.0547 |
| (0.5, 0.167, 0.5) | −0.1746 | −0.1569 | 0.6206 | 1.2031 | 2.0544 |
| (0.5, 0.167, 0.375) | −0.1747 | −0.1572 | 0.6206 | 1.2030 | 2.0543 |
| (0.333, 0.333, −0.25) | −0.1748 | −0.1532 | 0.5447 | 1.1776 | 2.0175 |
| (0.5, 0.417, 0) | −0.1712 | −0.1569 | 0.6092 | 1.1777 | 2.0283 |
| (0.5, 0.417, 0.125) | −0.1712 | −0.1565 | 0.6092 | 1.1777 | 2.0281 |
| (0.5, 0.417, 0.25) | −0.1711 | −0.1554 | 0.6092 | 1.1777 | 2.0280 |
| (0.5, 0.417, 0.375) | −0.1711 | −0.1543 | 0.6092 | 1.1777 | 2.0278 |
| (0.5, 0.417, 0.5) | −0.1711 | −0.1539 | 0.6091 | 1.1777 | 2.0277 |
| (0.5, 0.417, −0.375) | −0.1711 | −0.1543 | 0.6092 | 1.1777 | 2.0278 |
| (0.5, 0.417, −0.25) | −0.1712 | −0.1555 | 0.6092 | 1.1777 | 2.0280 |
| (0.5, 0.417, −0.125) | −0.1712 | −0.1565 | 0.6092 | 1.1777 | 2.0283 |
| (0.333, 0.333, 0) | −0.1751 | −0.1546 | 0.5447 | 1.1778 | 2.0176 |
| (0.167, 0.167, −0.25) | −0.1744 | −0.1596 | 0.4113 | 1.1779 | 2.0006 |
| (0.333, 0.333, 0.25) | −0.1745 | −0.1532 | 0.5448 | 1.1779 | 2.0172 |
| (0.333, 0.333, 0.5) | −0.1741 | −0.1517 | 0.5447 | 1.1779 | 2.0172 |
| (0.167, 0.167, 0) | −0.1750 | −0.1608 | 0.4112 | 1.1780 | 2.0003 |
| (0.167, 0.167, 0.5) | −0.1737 | −0.1584 | 0.4113 | 1.1780 | 2.0004 |
| (0.167, 0.167, 0.25) | −0.1740 | −0.1597 | 0.4113 | 1.1781 | 2.0002 |
| (0.417, 0.333, −0.125) | −0.1745 | −0.1546 | 0.5994 | 1.1798 | 2.0251 |
| (0.417, 0.333, 0) | −0.1747 | −0.1550 | 0.5994 | 1.1799 | 2.0251 |
| (0.417, 0.333, 0.125) | −0.1744 | −0.1546 | 0.5994 | 1.1799 | 2.0249 |
| (0.417, 0.333, 0.375) | −0.1737 | −0.1528 | 0.5994 | 1.1799 | 2.0246 |
| (0.417, 0.333, 0.5) | −0.1737 | −0.1524 | 0.5994 | 1.1799 | 2.0246 |
| (0.417, 0.333, −0.375) | −0.1739 | −0.1527 | 0.5994 | 1.1799 | 2.0247 |
| (0.417, 0.333, −0.25) | −0.1741 | −0.1536 | 0.5994 | 1.1799 | 2.0249 |
| (0.417, 0.333, 0.25) | −0.1740 | −0.1537 | 0.5994 | 1.1800 | 2.0247 |
| (0, 0.167, 0) | −0.1700 | −0.1655 | 0.3166 | 1.1809 | 2.0076 |
| (0, 0.167, 0.25) | −0.1689 | −0.1652 | 0.3167 | 1.1810 | 2.0074 |
| (0, 0.167, −0.25) | −0.1692 | −0.1647 | 0.3167 | 1.1810 | 2.0078 |
| (0, 0.167, 0.5) | −0.1687 | −0.1637 | 0.3167 | 1.1811 | 2.0077 |
| (0.5, 0.333, 0) | −0.1723 | −0.1568 | 0.6169 | 1.1846 | 2.0352 |
| (0.5, 0.333, 0.25) | −0.1719 | −0.1556 | 0.6169 | 1.1847 | 2.0348 |
| (0.5, 0.333, 0.5) | −0.1716 | −0.1542 | 0.6169 | 1.1847 | 2.0346 |
| (0.5, 0.333, −0.25) | −0.1721 | −0.1554 | 0.6169 | 1.1847 | 2.0350 |
| (0.5, 0.333, 0.125) | −0.1722 | −0.1565 | 0.6169 | 1.1846 | 2.0350 |
| (0.5, 0.333, 0.375) | −0.1717 | −0.1546 | 0.6169 | 1.1847 | 2.0347 |
| (0.5, 0.333, −0.375) | −0.1718 | −0.1545 | 0.6169 | 1.1847 | 2.0348 |
| (0.5, 0.333, −0.125) | −0.1723 | −0.1564 | 0.6169 | 1.1847 | 2.0352 |
| (0.333, 0.5, −0.25) | −0.1710 | −0.1543 | 0.5292 | 1.1814 | 2.0316 |
| (0.333, 0.5, 0) | −0.1708 | −0.1560 | 0.5292 | 1.1815 | 2.0319 |
| (0.333, 0.5, 0.5) | −0.1710 | −0.1527 | 0.5293 | 1.1816 | 2.0313 |
| (0.333, 0.5, 0.25) | −0.1709 | −0.1546 | 0.5292 | 1.1817 | 2.0315 |
| (0.167, 0.333, −0.25) | −0.1711 | −0.1535 | 0.3799 | 1.1820 | 2.0186 |
| (0.167, 0.333, 0) | −0.1707 | −0.1552 | 0.3799 | 1.1821 | 2.0185 |
| (0.167, 0.333, 0.5) | −0.1713 | −0.1517 | 0.3799 | 1.1822 | 2.0183 |
| (0.417, −0.417, −0.25) | −0.1698 | −0.1562 | 0.5883 | 1.1822 | 2.0349 |
| (0.417, −0.417, −0.125) | −0.1696 | −0.1574 | 0.5884 | 1.1822 | 2.0351 |
| (0.167, 0.333, 0.25) | −0.1709 | −0.1535 | 0.3800 | 1.1823 | 2.0182 |
| (0.417, −0.417, 0) | −0.1695 | −0.1579 | 0.5884 | 1.1823 | 2.0353 |
| (0.417, −0.417, −0.375) | −0.1697 | −0.1550 | 0.5884 | 1.1823 | 2.0348 |
| (0.5, 0.083, 0) | −0.1791 | −0.1589 | 0.6157 | 1.2095 | 2.0621 |
| (0.5, 0.083, 0.125) | −0.1784 | −0.1591 | 0.6157 | 1.2095 | 2.0621 |
| (0.5, 0.083, 0.25) | −0.1772 | −0.1591 | 0.6157 | 1.2096 | 2.0620 |
| (0.5, 0.083, −0.125) | −0.1788 | −0.1588 | 0.6157 | 1.2096 | 2.0622 |
| (0.417, −0.417, 0.125) | −0.1696 | −0.1576 | 0.5883 | 1.1824 | 2.0352 |
| (0.417, −0.417, 0.25) | −0.1697 | −0.1565 | 0.5883 | 1.1824 | 2.0350 |
| (0.417, −0.417, 0.375) | −0.1697 | −0.1552 | 0.5883 | 1.1824 | 2.0348 |
| (0.417, −0.417, 0.5) | −0.1698 | −0.1546 | 0.5884 | 1.1824 | 2.0347 |
| (0.167, 0, 0) | −0.1788 | −0.1602 | 0.4128 | 1.1843 | 2.0103 |
| (0.167, 0, 0.25) | −0.1768 | −0.1601 | 0.4128 | 1.1844 | 2.0104 |
| (0.167, 0, −0.25) | −0.1774 | −0.1600 | 0.4128 | 1.1844 | 2.0103 |
| (0.167, 0, 0.5) | −0.1755 | −0.1597 | 0.4128 | 1.1845 | 2.0105 |
| (0.5, 0, 0) | −0.1798 | −0.1594 | 0.6130 | 1.2119 | 2.0649 |
| (0.5, 0, 0.25) | −0.1781 | −0.1596 | 0.6130 | 1.2120 | 2.0649 |
| (0.5, 0, 0.5) | −0.1763 | −0.1597 | 0.6130 | 1.2120 | 2.0646 |
| (0.417, 0.25, 0.5) | −0.1754 | −0.1526 | 0.6082 | 1.1874 | 2.0309 |
| (0.417, 0.25, −0.375) | −0.1758 | −0.1528 | 0.6082 | 1.1874 | 2.0311 |
| (0.417, 0.25, 0) | −0.1770 | −0.1545 | 0.6083 | 1.1875 | 2.0313 |
| (0.417, 0.25, 0.125) | −0.1766 | −0.1544 | 0.6083 | 1.1875 | 2.0312 |
| (0.417, 0.25, 0.25) | −0.1760 | −0.1538 | 0.6082 | 1.1875 | 2.0310 |
| (0.417, 0.25, 0.375) | −0.1755 | −0.1530 | 0.6082 | 1.1875 | 2.0309 |
| (0.417, 0.25, −0.25) | −0.1764 | −0.1534 | 0.6083 | 1.1875 | 2.0313 |
| (0.417, 0.25, −0.125) | −0.1769 | −0.1541 | 0.6083 | 1.1875 | 2.0314 |
| (0.417, 0.167, 0) | −0.1794 | −0.1549 | 0.6101 | 1.1965 | 2.0411 |
| (0.417, 0.167, 0.125) | −0.1788 | −0.1549 | 0.6101 | 1.1965 | 2.0410 |
| (0.417, 0.167, 0.25) | −0.1779 | −0.1546 | 0.6101 | 1.1965 | 2.0408 |
| (0.417, 0.167, −0.125) | −0.1793 | −0.1545 | 0.6101 | 1.1965 | 2.0411 |
| (0.333, 0.167, −0.25) | −0.1791 | −0.1530 | 0.5634 | 1.1886 | 2.0246 |
| (0.333, 0.167, 0) | −0.1798 | −0.1540 | 0.5634 | 1.1887 | 2.0246 |
| (0.333, 0.167, 0.25) | −0.1783 | −0.1535 | 0.5633 | 1.1887 | 2.0244 |
| (0.333, 0.167, 0.5) | −0.1776 | −0.1523 | 0.5634 | 1.1887 | 2.0244 |
| (0.417, −0.333, −0.25) | −0.1688 | −0.1579 | 0.5934 | 1.1904 | 2.0452 |
| (0.417, −0.333, −0.125) | −0.1689 | −0.1588 | 0.5934 | 1.1904 | 2.0453 |
| (0.417, −0.333, 0) | −0.1690 | −0.1591 | 0.5934 | 1.1905 | 2.0455 |
| (0.417, −0.333, 0.125) | −0.1691 | −0.1586 | 0.5934 | 1.1906 | 2.0455 |
| (0.417, −0.333, 0.25) | −0.1691 | −0.1577 | 0.5934 | 1.1906 | 2.0453 |
| (0.417, −0.333, 0.375) | −0.1691 | −0.1567 | 0.5934 | 1.1906 | 2.0451 |
| (0.417, −0.333, 0.5) | −0.1690 | −0.1563 | 0.5934 | 1.1906 | 2.0450 |
| (0.417, −0.333, −0.375) | −0.1688 | −0.1568 | 0.5934 | 1.1906 | 2.0450 |
| (0, 0.333, 0) | −0.1638 | −0.1516 | 0.2836 | 1.1915 | 2.0393 |
| (0, 0.333, −0.25) | −0.1641 | −0.1505 | 0.2836 | 1.1916 | 2.0392 |
| (0, 0.333, 0.25) | −0.1639 | −0.1505 | 0.2837 | 1.1917 | 2.0390 |
| (0, 0.333, 0.5) | −0.1645 | −0.1493 | 0.2837 | 1.1917 | 2.0389 |
| (0.167, 0.5, 0) | −0.1645 | −0.1523 | 0.3642 | 1.1921 | 2.0464 |
| (0.167, 0.5, −0.25) | −0.1653 | −0.1505 | 0.3642 | 1.1922 | 2.0462 |
| (0.167, 0.5, 0.5) | −0.1659 | −0.1487 | 0.3642 | 1.1924 | 2.0459 |
| (0.167, 0.5, 0.25) | −0.1652 | −0.1506 | 0.3642 | 1.1925 | 2.0462 |
| (0.417, 0.083, 0) | −0.1809 | −0.1562 | 0.6045 | 1.2045 | 2.0517 |
| (0.417, 0.083, 0.125) | −0.1802 | −0.1564 | 0.6045 | 1.2045 | 2.0516 |
| (0.417, 0.083, 0.25) | −0.1791 | −0.1563 | 0.6045 | 1.2045 | 2.0515 |
| (0.417, 0.083, −0.125) | −0.1808 | −0.1560 | 0.6045 | 1.2045 | 2.0517 |
| (0.167, −0.167, 0) | −0.1718 | −0.1578 | 0.3833 | 1.1943 | 2.0390 |
| (0.167, −0.167, 0.25) | −0.1701 | −0.1584 | 0.3832 | 1.1943 | 2.0391 |
| (0.167, −0.167, −0.25) | −0.1698 | −0.1585 | 0.3833 | 1.1944 | 2.0387 |
| (0.167, −0.167, 0.5) | −0.1679 | −0.1590 | 0.3833 | 1.1945 | 2.0388 |
| (0.333, −0.333, 0) | −0.1656 | −0.1607 | 0.5336 | 1.1954 | 2.0538 |
| (0.333, −0.333, −0.25) | −0.1656 | −0.1593 | 0.5336 | 1.1954 | 2.0535 |
| (0.333, −0.333, 0.5) | −0.1664 | −0.1576 | 0.5335 | 1.1956 | 2.0533 |
| (0.333, −0.333, 0.25) | −0.1661 | −0.1592 | 0.5336 | 1.1957 | 2.0536 |
| (0, 0.5, 0) | −0.1602 | −0.1458 | 0.2737 | 1.1966 | 2.0549 |
| (0, 0.5, 0.25) | −0.1606 | −0.1444 | 0.2737 | 1.1968 | 2.0547 |
| (0, 0.5, 0.5) | −0.1612 | −0.1431 | 0.2737 | 1.1969 | 2.0544 |
| (0.167, −0.333, 0) | −0.1616 | −0.1561 | 0.3660 | 1.1979 | 2.0569 |
| (0.167, −0.333, −0.25) | −0.1612 | −0.1557 | 0.3660 | 1.1980 | 2.0566 |
| (0.167, −0.333, 0.25) | −0.1611 | −0.1555 | 0.3661 | 1.1983 | 2.0568 |
| (0.167, −0.333, 0.5) | −0.1611 | −0.1546 | 0.3661 | 1.1983 | 2.0565 |
| (0.417, −0.25, −0.125) | −0.1701 | −0.1598 | 0.5953 | 1.1992 | 2.0553 |
| (0.417, −0.25, 0) | −0.1706 | −0.1598 | 0.5953 | 1.1993 | 2.0554 |
| (0.417, −0.25, −0.375) | −0.1693 | −0.1588 | 0.5953 | 1.1993 | 2.0550 |
| (0.417, −0.25, −0.25) | −0.1695 | −0.1594 | 0.5953 | 1.1993 | 2.0551 |
| (0.333, 0, 0) | −0.1809 | −0.1560 | 0.5502 | 1.2026 | 2.0470 |
| (0.333, 0, 0.25) | −0.1788 | −0.1562 | 0.5502 | 1.2026 | 2.0470 |
| (0.333, 0, 0.5) | −0.1777 | −0.1558 | 0.5502 | 1.2026 | 2.0469 |

BoltzTraP2 returned 0.6230 eV for the valence band's top and 1.1751 eV for the conduction band's bottom. Their difference is a gap of 0.552 eV, against 0.000 eV in the run that relaxed the cell, which had rVV10 and other settings, and no Hubbard term. The gap is left as it is, with no hybrid's correction.

A series can swing between its points, so 40 further k-points beside the edges were calculated and kept out of the fit:

| k | V1 calculated | V1 fitted | C1 calculated | C1 fitted |
| --- | --- | --- | --- | --- |
| (0.005, −0.012, −0.011) | 0.3380 | 0.3380 | 1.1755 | 1.1756 |
| (−0.026, −0.009, 0.028) | 0.3403 | 0.3403 | 1.1757 | 1.1757 |
| (−0.016, 0.032, −0.071) | 0.3376 | 0.3376 | 1.1760 | 1.1760 |
| (−0.068, 0.059, 0.057) | 0.3457 | 0.3459 | 1.1793 | 1.1794 |
| (0.005, −0.012, 0.239) | 0.3381 | 0.3380 | 1.1756 | 1.1756 |
| (−0.026, −0.009, 0.278) | 0.3403 | 0.3403 | 1.1757 | 1.1757 |
| (−0.016, 0.032, 0.179) | 0.3376 | 0.3376 | 1.1760 | 1.1760 |
| (−0.068, 0.059, 0.307) | 0.3459 | 0.3459 | 1.1795 | 1.1795 |
| (0.005, −0.012, 0.489) | 0.3381 | 0.3381 | 1.1756 | 1.1757 |
| (−0.026, −0.009, −0.472) | 0.3404 | 0.3404 | 1.1757 | 1.1758 |
| (−0.016, 0.032, 0.429) | 0.3376 | 0.3377 | 1.1761 | 1.1761 |
| (−0.068, 0.059, −0.443) | 0.3459 | 0.3459 | 1.1795 | 1.1795 |
| (−0.495, 0.155, −0.011) | 0.6195 | 0.6195 | 1.2045 | 1.2045 |
| (0.474, 0.158, 0.028) | 0.6211 | 0.6211 | 1.2022 | 1.2022 |
| (0.484, 0.199, −0.071) | 0.6227 | 0.6228 | 1.1986 | 1.1986 |
| (0.432, 0.226, 0.057) | 0.6149 | 0.6150 | 1.1914 | 1.1914 |
| (−0.495, 0.155, 0.239) | 0.6195 | 0.6195 | 1.2044 | 1.2044 |
| (0.474, 0.158, 0.278) | 0.6210 | 0.6211 | 1.2021 | 1.2021 |
| (0.484, 0.199, 0.179) | 0.6228 | 0.6228 | 1.1986 | 1.1986 |
| (0.432, 0.226, 0.307) | 0.6149 | 0.6149 | 1.1913 | 1.1914 |
| (−0.495, 0.155, 0.489) | 0.6195 | 0.6194 | 1.2045 | 1.2045 |
| (0.474, 0.158, −0.472) | 0.6211 | 0.6210 | 1.2022 | 1.2022 |
| (0.484, 0.199, 0.429) | 0.6227 | 0.6227 | 1.1986 | 1.1986 |
| (0.432, 0.226, −0.443) | 0.6149 | 0.6149 | 1.1913 | 1.1913 |
| (−0.495, 0.155, −0.261) | 0.6195 | 0.6195 | 1.2046 | 1.2046 |
| (0.474, 0.158, −0.222) | 0.6211 | 0.6211 | 1.2022 | 1.2022 |
| (0.484, 0.199, −0.321) | 0.6228 | 0.6228 | 1.1987 | 1.1988 |
| (0.432, 0.226, −0.193) | 0.6149 | 0.6150 | 1.1913 | 1.1914 |
| (−0.495, 0.322, −0.011) | 0.6176 | 0.6176 | 1.1862 | 1.1862 |
| (0.474, 0.325, 0.028) | 0.6167 | 0.6167 | 1.1838 | 1.1837 |
| (0.484, 0.365, −0.071) | 0.6135 | 0.6135 | 1.1807 | 1.1806 |
| (0.432, 0.392, 0.057) | 0.5985 | 0.5985 | 1.1769 | 1.1770 |
| (−0.495, 0.488, −0.011) | 0.6054 | 0.6054 | 1.1752 | 1.1752 |
| (0.474, 0.491, 0.028) | 0.6035 | 0.6034 | 1.1752 | 1.1752 |
| (0.484, −0.468, −0.071) | 0.6052 | 0.6052 | 1.1759 | 1.1759 |
| (0.432, −0.441, 0.057) | 0.5936 | 0.5936 | 1.1795 | 1.1795 |
| (−0.495, 0.488, 0.239) | 0.6055 | 0.6055 | 1.1752 | 1.1752 |
| (0.474, 0.491, 0.278) | 0.6035 | 0.6035 | 1.1753 | 1.1752 |
| (0.484, −0.468, 0.179) | 0.6053 | 0.6053 | 1.1759 | 1.1759 |
| (0.432, −0.441, 0.307) | 0.5936 | 0.5936 | 1.1795 | 1.1795 |

Over all the bands, weighted by how near each level is to its edge, the root mean square miss is 0.1 meV. The series overshoots the calculated edges by 1 meV at most.

### Valleys and band edges

A valley is a minimum of a band's distance from the gap. Minima with a barrier of under 15 meV between them count as one valley, which is placed at a point of symmetry if it holds one, and its depth is that of its lowest point. These lie within 0.3 eV of their edge. Copies are those that symmetry makes, less any that are joined in that way, and more copies or bands hold more carriers at the same energy. Each band here holds one electron to a cell, since the two spins are counted apart.

| Carriers | k | Depth (eV) | Copies | Bands |
| --- | --- | --- | --- | --- |
| holes | (0.5, 0, 0.5) | 0.000 | 1 | 1 |
| electrons | (0.5, 0.5, 0) | 0.000 | 1 | 1 |

The highest valence band is 0.35 eV wide among the calculated points, and the lowest conduction band 0.04 eV.

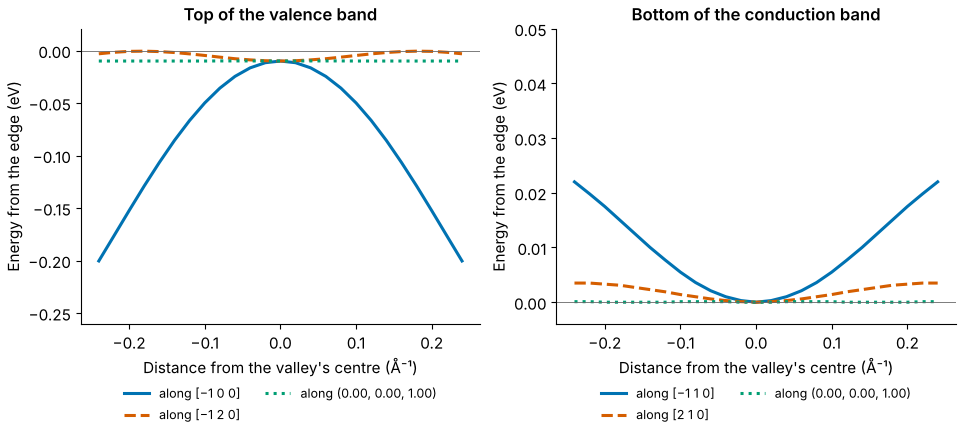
The interpolated bands of Zr2Ti2Mn3Fe2Sn3F44 (F1) near each edge, in r²SCAN+U, along the three principal axes of that side's conductivity. Thick lines are the band at the edge, and thin ones any of the next three that come into view. The two panels have their own scales.

The band at the holes' edge, in eV from that edge, through k = (0.5, 0, 0.5):

| Distance (Å⁻¹) | Along [−1 0 0] | Along [−1 2 0] | Along (0.00, 0.00, 1.00) |
| --- | --- | --- | --- |
| −0.24 | −0.2004 | −0.0031 | −0.0100 |
| −0.22 | −0.1765 | −0.0017 | −0.0100 |
| −0.20 | −0.1525 | −0.0008 | −0.0100 |
| −0.18 | −0.1290 | −0.0006 | −0.0100 |
| −0.16 | −0.1066 | −0.0010 | −0.0100 |
| −0.14 | −0.0856 | −0.0019 | −0.0100 |
| −0.12 | −0.0666 | −0.0032 | −0.0100 |
| −0.10 | −0.0499 | −0.0047 | −0.0100 |
| −0.08 | −0.0358 | −0.0063 | −0.0099 |
| −0.06 | −0.0246 | −0.0078 | −0.0099 |
| −0.04 | −0.0165 | −0.0089 | −0.0099 |
| −0.02 | −0.0116 | −0.0097 | −0.0100 |
| 0.00 | −0.0100 | −0.0100 | −0.0100 |
| 0.02 | −0.0116 | −0.0097 | −0.0100 |
| 0.04 | −0.0165 | −0.0089 | −0.0099 |
| 0.06 | −0.0246 | −0.0078 | −0.0099 |
| 0.08 | −0.0358 | −0.0063 | −0.0099 |
| 0.10 | −0.0499 | −0.0047 | −0.0100 |
| 0.12 | −0.0666 | −0.0032 | −0.0100 |
| 0.14 | −0.0856 | −0.0019 | −0.0100 |
| 0.16 | −0.1066 | −0.0010 | −0.0100 |
| 0.18 | −0.1290 | −0.0006 | −0.0100 |
| 0.20 | −0.1525 | −0.0008 | −0.0100 |
| 0.22 | −0.1765 | −0.0017 | −0.0100 |
| 0.24 | −0.2004 | −0.0031 | −0.0100 |

Its rise is its mean move away from the gap at ±0.04 Å⁻¹, and a parabola has m/mₑ = 3.81 eV Å² × k² over that rise. These masses are the fitted series' at this one point, and the next section's average over all the warm carriers.

| Along | Rise (meV) | Mass (mₑ) |
| --- | --- | --- |
| [−1 0 0] | 6.50 | 0.94 |
| [−1 2 0] | −1.10 | bends towards the gap |
| (0.00, 0.00, 1.00) | −0.10 | flat |

The band at the electrons' edge, in eV from that edge, through k = (0.5, 0.5, 0):

| Distance (Å⁻¹) | Along [−1 1 0] | Along [2 1 0] | Along (0.00, 0.00, 1.00) |
| --- | --- | --- | --- |
| −0.24 | 0.0220 | 0.0035 | 0.0001 |
| −0.22 | 0.0198 | 0.0035 | 0.0001 |
| −0.20 | 0.0175 | 0.0033 | 0.0000 |
| −0.18 | 0.0150 | 0.0031 | 0.0000 |
| −0.16 | 0.0125 | 0.0027 | 0.0000 |
| −0.14 | 0.0100 | 0.0023 | 0.0000 |
| −0.12 | 0.0077 | 0.0019 | 0.0000 |
| −0.10 | 0.0055 | 0.0014 | 0.0001 |
| −0.08 | 0.0036 | 0.0010 | 0.0001 |
| −0.06 | 0.0021 | 0.0006 | 0.0001 |
| −0.04 | 0.0010 | 0.0003 | 0.0001 |
| −0.02 | 0.0003 | 0.0001 | 0.0000 |
| 0.00 | 0.0000 | 0.0000 | 0.0000 |
| 0.02 | 0.0003 | 0.0001 | 0.0000 |
| 0.04 | 0.0010 | 0.0003 | 0.0001 |
| 0.06 | 0.0021 | 0.0006 | 0.0001 |
| 0.08 | 0.0036 | 0.0010 | 0.0001 |
| 0.10 | 0.0055 | 0.0014 | 0.0001 |
| 0.12 | 0.0077 | 0.0019 | 0.0000 |
| 0.14 | 0.0100 | 0.0023 | 0.0000 |
| 0.16 | 0.0125 | 0.0027 | 0.0000 |
| 0.18 | 0.0150 | 0.0031 | 0.0000 |
| 0.20 | 0.0175 | 0.0033 | 0.0000 |
| 0.22 | 0.0198 | 0.0035 | 0.0001 |
| 0.24 | 0.0220 | 0.0035 | 0.0001 |

Its rises and masses are found in the same way.

| Along | Rise (meV) | Mass (mₑ) |
| --- | --- | --- |
| [−1 1 0] | 1.00 | 6.1 |
| [2 1 0] | 0.30 | 20 |
| (0.00, 0.00, 1.00) | 0.10 | flat |

### Effective masses

The mass that counts for conduction averages over every valley and band that the carriers occupy. With one time τ between collisions, σ = ne²τ/m, so the calculated σ/τ and n give the tensor 1/m without any knowledge of τ.

For holes at 300 K, BoltzTraP2 returned these densities and conductivities, with σ/τ in 10¹⁶ S/(m s):

| Fermi level into the band (eV) | Holes per cm³ | xx | xy | xz | yy | yz | zz |
| --- | --- | --- | --- | --- | --- | --- | --- |
| −0.250 | 1.21×10¹⁶ | 0.0345 | 0.0003 | 0.0000 | 0.0011 | 0.0000 | 0.0000 |
| −0.230 | 2.62×10¹⁶ | 0.0749 | 0.0006 | 0.0001 | 0.0025 | 0.0000 | 0.0000 |
| −0.210 | 5.68×10¹⁶ | 0.1623 | 0.0012 | 0.0002 | 0.0054 | 0.0000 | 0.0000 |
| −0.190 | 1.23×10¹⁷ | 0.3517 | 0.0026 | 0.0003 | 0.0117 | 0.0000 | 0.0000 |
| −0.170 | 2.67×10¹⁷ | 0.7620 | 0.0057 | 0.0007 | 0.0253 | 0.0000 | 0.0000 |
| −0.150 | 5.78×10¹⁷ | 1.6502 | 0.0123 | 0.0016 | 0.0547 | 0.0000 | 0.0000 |
| −0.130 | 1.25×10¹⁸ | 3.5695 | 0.0265 | 0.0035 | 0.1182 | −0.0001 | 0.0000 |
| −0.110 | 2.70×10¹⁸ | 7.7028 | 0.0570 | 0.0075 | 0.2544 | −0.0002 | 0.0000 |
| −0.090 | 5.79×10¹⁸ | 16.5371 | 0.1217 | 0.0162 | 0.5426 | −0.0004 | 0.0000 |
| −0.070 | 1.23×10¹⁹ | 35.1209 | 0.2553 | 0.0343 | 1.1367 | −0.0008 | 0.0001 |
| −0.050 | 2.56×10¹⁹ | 72.9620 | 0.5172 | 0.0713 | 2.2959 | −0.0017 | 0.0002 |
| −0.030 | 5.12×10¹⁹ | 145.3110 | 0.9795 | 0.1420 | 4.3294 | −0.0032 | 0.0004 |
| −0.010 | 9.55×10¹⁹ | 269.2320 | 1.6530 | 0.2633 | 7.2873 | −0.0054 | 0.0007 |

Between those rows, the 1.0×10¹⁷ holes per cm³ of a net doping of 10¹⁷ have this σ/τ, in the same unit:

```
    0.2881     0.0021     0.0003
    0.0021     0.0096     0.0000
    0.0003     0.0000     0.0000
```

Dividing by ne²/mₑ = 0.2842, also in that unit, gives 1/m in 1/mₑ:

```
    1.014     0.008     0.001
    0.008     0.034     0.000
    0.001     0.000     0.000
```

Its principal masses are 0.99 along [1 0 0], 30 along [−1 2 0] and over 30 along (0.00, 0.00, 1.00). The conductivity mass of grains side by side is their harmonic mean, 2.86 mₑ. The Fermi level lies 0.195 eV from the edge, inside the gap, where one parabolic band of free electrons would hold 1.32×10¹⁶ per cm³. The density-of-states mass is therefore (1.01×10¹⁷/1.32×10¹⁶)^(2/3) = 3.88 mₑ.

With four different tenths of the k-points left out of the fit, though never the two at the edges, the conductivity mass is 2.865, 2.864, 2.864 and 2.864. Its largest change, 7.3×10⁻⁴ mₑ, is taken as the error from the sampling.

For electrons at 300 K, BoltzTraP2 returned these densities and conductivities, with σ/τ in 10¹⁶ S/(m s):

| Fermi level into the band (eV) | Electrons per cm³ | xx | xy | xz | yy | yz | zz |
| --- | --- | --- | --- | --- | --- | --- | --- |
| −0.292 | 1.06×10¹⁶ | 0.0003 | −0.0003 | 0.0000 | 0.0008 | 0.0000 | 0.0000 |
| −0.272 | 2.29×10¹⁶ | 0.0006 | −0.0007 | 0.0000 | 0.0017 | 0.0000 | 0.0000 |
| −0.252 | 4.96×10¹⁶ | 0.0012 | −0.0016 | 0.0000 | 0.0037 | 0.0000 | 0.0000 |
| −0.232 | 1.08×10¹⁷ | 0.0027 | −0.0034 | 0.0000 | 0.0079 | 0.0000 | 0.0000 |
| −0.212 | 2.33×10¹⁷ | 0.0058 | −0.0073 | 0.0000 | 0.0172 | 0.0000 | 0.0000 |
| −0.192 | 5.05×10¹⁷ | 0.0125 | −0.0158 | 0.0000 | 0.0372 | −0.0001 | 0.0000 |
| −0.172 | 1.09×10¹⁸ | 0.0271 | −0.0342 | 0.0001 | 0.0806 | −0.0001 | 0.0000 |
| −0.152 | 2.37×10¹⁸ | 0.0587 | −0.0740 | 0.0001 | 0.1745 | −0.0002 | 0.0000 |
| −0.132 | 5.12×10¹⁸ | 0.1267 | −0.1597 | 0.0003 | 0.3767 | −0.0005 | 0.0001 |
| −0.112 | 1.11×10¹⁹ | 0.2724 | −0.3432 | 0.0007 | 0.8095 | −0.0011 | 0.0002 |
| −0.092 | 2.37×10¹⁹ | 0.5802 | −0.7301 | 0.0014 | 1.7225 | −0.0024 | 0.0005 |
| −0.072 | 5.03×10¹⁹ | 1.2111 | −1.5203 | 0.0029 | 3.5898 | −0.0050 | 0.0009 |

Between those rows, the 1.0×10¹⁷ electrons per cm³ of a net doping of 10¹⁷ have this σ/τ, in the same unit:

```
    0.002502    -0.003155     0.000006
   -0.003155     0.007438    -0.000010
    0.000006    -0.000010     0.000002
```

Dividing by ne²/mₑ = 0.2842, also in that unit, gives 1/m in 1/mₑ:

```
    0.00880    -0.01110     0.00002
   -0.01110     0.02617    -0.00004
    0.00002    -0.00004     0.00001
```

Its principal masses are over 30 along [−1 1 0], over 30 along [2 1 0] and over 30 along (0.00, 0.00, 1.00). The conductivity mass of grains side by side is their harmonic mean, 85.8 mₑ, which says only that the band is flat and its carriers are localised. The Fermi level lies 0.234 eV from the edge, inside the gap, where one parabolic band of free electrons would hold 2.97×10¹⁵ per cm³. The density-of-states mass is therefore (1.01×10¹⁷/2.97×10¹⁵)^(2/3) = 10.5 mₑ.

With four different tenths of the k-points left out of the fit, though never the two at the edges, the conductivity mass is 85.81, 85.82, 85.78 and 85.84. Its largest change, 0.079 mₑ, is taken as the error from the sampling. BoltzTraP2's four fits and sums, for both carriers, took 7 s on 4 CPUs (AMD EPYC).

Hotter carriers reach further from the edge, where a band is no longer a parabola and other valleys begin:

| Carriers | T (K) | Lightest | Middle | Heaviest | Conductivity mass | Density-of-states mass |
| --- | --- | --- | --- | --- | --- | --- |
| holes | 300 | 0.986 | 29.8 | over 30 | 2.86 | 3.88 |
| holes | 600 | 1.10 | over 30 | over 30 | 3.22 | 2.69 |
| holes | 900 | 1.26 | over 30 | over 30 | 3.71 | 2.14 |
| electrons | 300 | over 30 | over 30 | over 30 | over 30 | 10.5 |
| electrons | 600 | over 30 | over 30 | over 30 | over 30 | 6.14 |
| electrons | 900 | over 30 | over 30 | over 30 | over 30 | 4.32 |

### Polarons

A carrier in a polar crystal polarises the ions round it, and drags that cloud along. The coupling comes from the gap between the electronic permittivity ε∞ and the static one ε₀, which were calculated with the infrared response:

```
    2.497     0.001     0.002
    0.001     2.487     0.000
    0.002     0.000     2.534
```

```
    9.166    -0.005    -0.223
   -0.005    10.212     0.020
   -0.223     0.020     6.008
```

For long waves along x, y and z the longitudinal modes are the zeros of ε(ω), and each contributes a part of 1/ε∞ − 1/ε₀, here divided by three for the mean over the directions. The strongest are:

| Wave along | Energy (meV) | Frequency (THz) | Part of 1/ε∞ − 1/ε₀ |
| --- | --- | --- | --- |
| y | 84.9 | 20.53 | 0.0308 |
| x | 89.0 | 21.51 | 0.0276 |
| x | 88.3 | 21.35 | 0.0216 |
| z | 99.1 | 23.97 | 0.0170 |
| y | 84.5 | 20.44 | 0.0155 |
| z | 79.9 | 19.33 | 0.0093 |
| y | 69.0 | 16.68 | 0.0051 |
| z | 36.2 | 8.76 | 0.0047 |
| z | 90.7 | 21.92 | 0.0044 |
| z | 91.4 | 22.11 | 0.0037 |
| x | 63.2 | 15.29 | 0.0035 |
| x | 42.9 | 10.37 | 0.0034 |
| x | 34.0 | 8.21 | 0.0029 |
| z | 79.0 | 19.09 | 0.0027 |
| z | 79.2 | 19.15 | 0.0027 |
| x | 38.4 | 9.29 | 0.0027 |
| y | 37.4 | 9.03 | 0.0024 |
| x | 70.8 | 17.11 | 0.0023 |
| x | 34.7 | 8.40 | 0.0022 |
| y | 67.7 | 16.38 | 0.0020 |
| x | 37.0 | 8.93 | 0.0020 |
| z | 73.1 | 17.69 | 0.0018 |
| y | 87.4 | 21.13 | 0.0017 |
| x | 38.7 | 9.36 | 0.0016 |
| z | 42.6 | 10.30 | 0.0016 |
| z | 81.2 | 19.62 | 0.0016 |
| x | 36.6 | 8.85 | 0.0016 |
| y | 35.6 | 8.61 | 0.0014 |
| y | 34.9 | 8.45 | 0.0014 |
| z | 85.0 | 20.55 | 0.0014 |

All of them add up to 0.2746. They are replaced by the one phonon that a slow carrier would absorb as often, which is 51.5 meV at 300 K.

The electrons have a mass over 30, so they are localised already, and the models of a polaron and a hydrogen-like dopant don't apply to them.

For holes, with their conductivity mass at 300 K, Fröhlich's coupling is α = (1/ε∞ − 1/ε₀) √(m Ry/ħω) = 0.2746 × √(2.86 × 13.606/0.0515) = 7.55. Feynman's model ties the carrier by a spring to a second particle that stands for the cloud, and chooses its two frequencies v and w, in units of ω, to make the energy least. At 0 K they are 6.72 and 1.48, which binds the polaron by 462 meV. At 300 K the free energy is least for 9.90 and 1.94. The length √(ħ/mω) is 7.2 Å, so the radius is 7.2 × √(3v/(2(v² − w²))) = 2.9 Å. That is under 5 Å, no more than a few bonds, so the continuum fails: its binding isn't to be believed, and its mass and mobility aren't given. Such a carrier is likely to trap itself on one site and move by hopping.

| Carriers | T (K) | Phonon (meV) | α | v | w | Radius (Å) |
| --- | --- | --- | --- | --- | --- | --- |
| holes | 300 | 51.5 | 7.55 | 9.90 | 1.94 | 2.9 |
| holes | 600 | 54.9 | 7.32 | 12.21 | 3.88 | 2.6 |
| holes | 900 | 55.4 | 7.28 | 15.28 | 6.30 | 2.4 |

The model takes one round, parabolic band, with its mass at 300 K in every row, and one phonon, and leaves out the short-range pull of the lattice, which can trap a carrier even where the radius is large.

### The undoped crystal, and its dopants

A band holds carriers as N = 2(m kT/2πħ²)^(3/2) levels at its edge would, with m the density-of-states mass above. Heat then excites nᵢ = √(N_c N_v) exp(−E_g/2kT) of each kind. The gap is 0.552 eV, as these bands have it, and is kept at its value for atoms at rest.

| T (K) | N_c (per cm³) | N_v (per cm³) | E_g/2kT | nᵢ (per cm³) | Fermi level above the valence top (eV) |
| --- | --- | --- | --- | --- | --- |
| 300 | 8.52×10²⁰ | 1.92×10²⁰ | 10.68 | 9.31×10¹⁵ | 0.257 |
| 600 | 1.08×10²¹ | 3.12×10²⁰ | 5.34 | 2.79×10¹⁸ | 0.244 |
| 900 | 1.17×10²¹ | 4.07×10²⁰ | 3.56 | 1.97×10¹⁹ | 0.235 |

A singly charged acceptor that kept the band's shape would hold one of its holes as a hydrogen atom does. With the mean static permittivity of 8.462, it is bound by 13.606 eV × 2.86/8.462² = 544 meV, at a radius of 0.529 Å × 8.462/2.86 = 1.6 Å. That is under 5 Å, too small for this picture, so the real level depends on the dopant and is likely to be deep.

Doping fills the band, which moves the absorption edge up once the Fermi level is inside it, and the free carriers reflect light below their plasma energy ħ√((σ/τ)/(ε_vac ε∞)), where ε_vac is the vacuum's permittivity. Carriers with a mass over 3 are left out. With a mean ε∞ of 2.51, at 300 K:

| Carriers | Per cm³ | Fermi level into the band (eV) | Mean σ/τ (10¹⁶ S/(m s)) | Plasma energy (eV) |
| --- | --- | --- | --- | --- |
| holes | 10¹⁸ | −0.136 | 0.984 | 0.0139 |
| holes | 10¹⁹ | −0.076 | 9.82 | 0.0438 |
| holes | 10²⁰ | −0.008 | 96.4 | 0.137 |
| holes | 10²¹ | +0.246 | 407 | 0.282 |

### Limits

A mass's error bar is its largest change when a tenth of the k-points is left out of the fit. That covers the sampling alone, and not the functional or the model. Along [−1 2 0] and (0.00, 0.00, 1.00) the holes' mass is over 3, so their motion that way would be by hopping, and band transport's values along it aren't to be believed. Any open shell's filling is the one in which the run settled, and wasn't compared with others. Ordering F1-6 was tried too, and gave no values. Its bands have no gap, or almost none, in this calculation. No Boltzmann mobility is given. Moments that heat has disordered would scatter the carriers and change their bands, which this calculation leaves out. Whether the crystal can be doped is a question for its defects.
